# Simulated properties of Cs8Na8LiGaCuAgCl20, polymorph F2 (part 1 of 3)

The nominal charges in Cs8Na8LiGaCuAgCl20 are Cs +1, Na +1, Li +1, Ga +1, Cu +1, Ag +1 and Cl -1. A structure search gave the polymorphs and their orderings their names. “The learned potential” is the interatomic potential of that search. PET-MAD and PET-OMat are open learned potentials, and are named wherever they're used. Our DFT code, like VASP, is a plane-wave DFT code. These logs supplement a report on the compound, whose other calculations supply the inputs that aren't derived here.

F1-1, one ordering of polymorph F2, as relaxed in r²SCAN+rVV10 with no U, in fractional coordinates:
P1; a 9.187, b 10.240, c 13.166, α 101.3, β 106.6, γ 91.7
Cs 0.195 0.696 0.351
Cs 0.778 0.321 0.595
Cs 0.793 0.116 0.872
Cs 0.290 0.973 0.102
Cs 0.277 0.242 0.869
Cs 0.693 0.811 0.084
Cs 0.722 0.515 0.315
Cs 0.248 0.491 0.634
Na 0.623 0.728 0.621
Na 0.386 0.062 0.597
Na 0.997 0.097 0.367
Na 0.605 0.947 0.381
Na 0.387 0.273 0.348
Na 0.988 0.898 0.599
Na 0.274 0.561 0.057
Na 0.987 0.678 0.840
Li 0.312 0.851 0.815
Ga 0.007 0.327 0.163
Cu 0.621 0.489 0.872
Ag 0.889 0.474 0.041
Cl 0.498 0.009 0.934
Cl 0.964 0.094 0.143
Cl 0.880 0.852 0.371
Cl 0.308 0.037 0.381
Cl 0.463 0.731 0.230
Cl 0.657 0.173 0.318
Cl 0.312 0.823 0.632
Cl 0.075 0.937 0.827
Cl 0.101 0.153 0.592
Cl 0.681 0.978 0.597
Cl 0.486 0.509 0.475
Cl 0.906 0.640 0.605
Cl 0.976 0.414 0.863
Cl 0.302 0.665 0.892
Cl 0.528 0.299 0.735
Cl 0.679 0.668 0.816
Cl 0.274 0.331 0.150
Cl 0.082 0.361 0.358
Cl 0.034 0.710 0.076
Cl 0.588 0.462 0.027
Cs has 6 to 9 Cl at 3.25–3.93 Å; Na has 5 or 6 Cl at 2.62–3.20 Å (uncounted ones from 3.24); Li has 4 Cl at 2.30–2.40 Å; Ga has 3 Cl at 2.36–2.51 Å; Cu has 3 Cl at 2.21–2.32 Å; Ag has 3 Cl at 2.61–2.71 Å; Ga–Ag contacts of 2.47 Å.
By those neighbours, the Cs polyhedra share corners, edges and faces with one another and form a three-dimensional network; the Na polyhedra share corners and edges with one another and form a three-dimensional network; no two Li share an anion; no two Ga share an anion; no two Cu share an anion; no two Ag share an anion. All the bonds between cations and anions together form a three-dimensional network.

F2-1, one ordering of polymorph F2, as relaxed in r²SCAN+rVV10 with no U, in fractional coordinates:
P1; a 9.187, b 10.240, c 13.170, α 101.4, β 106.6, γ 91.7
Cs 0.289 0.607 0.021
Cs 0.790 0.686 0.747
Cs 0.302 0.338 0.254
Cs 0.805 0.481 0.024
Cs 0.207 0.061 0.503
Cs 0.705 0.176 0.236
Cs 0.260 0.857 0.786
Cs 0.734 0.880 0.467
Na 0.399 0.428 0.749
Na 0.999 0.044 0.992
Na 0.287 0.927 0.209
Na 0.617 0.312 0.533
Na 0.009 0.462 0.519
Na 0.400 0.638 0.500
Na 0.635 0.094 0.773
Na 0.000 0.265 0.752
Li 0.325 0.217 0.967
Ga 0.019 0.691 0.315
Cu 0.633 0.854 0.024
Ag 0.901 0.839 0.193
Cl 0.113 0.519 0.744
Cl 0.987 0.779 0.015
Cl 0.693 0.343 0.749
Cl 0.540 0.665 0.887
Cl 0.314 0.031 0.044
Cl 0.088 0.303 0.979
Cl 0.976 0.459 0.295
Cl 0.690 0.034 0.969
Cl 0.511 0.375 0.086
Cl 0.286 0.697 0.302
Cl 0.047 0.074 0.229
Cl 0.892 0.217 0.523
Cl 0.600 0.827 0.179
Cl 0.476 0.096 0.382
Cl 0.321 0.403 0.533
Cl 0.094 0.725 0.510
Cl 0.918 0.006 0.758
Cl 0.670 0.538 0.470
Cl 0.498 0.874 0.627
Cl 0.325 0.189 0.784
Cs has 6 to 9 Cl at 3.25–3.94 Å; Na has 5 or 6 Cl at 2.63–3.18 Å (uncounted ones from 3.26); Li has 4 Cl at 2.30–2.41 Å; Ga has 3 Cl at 2.36–2.51 Å; Cu has 3 Cl at 2.21–2.32 Å; Ag has 3 Cl at 2.61–2.72 Å; Ga–Ag contacts of 2.47 Å.
By those neighbours, the Cs polyhedra share corners, edges and faces with one another and form a three-dimensional network; the Na polyhedra share corners and edges with one another and form a three-dimensional network; no two Li share an anion; no two Ga share an anion; no two Cu share an anion; no two Ag share an anion. All the bonds between cations and anions together form a three-dimensional network.

A calculation below may use another cell or other axes, or relax the structure again.

## Charges and bonding of Cs8Na8LiGaCuAgCl20 in polymorph F2

Values are for ordering F1-1 (P1) alone. It stands for 95% of this polymorph's weight at 300 K, which includes any orderings that have no DFT of their own or relax to nearly the same structure.

Bader's analysis divides space at the surfaces across which the electron density has no gradient, so that each nucleus has a basin. The basins were found in the density of all electrons, rebuilt from the projector-augmented waves, with the weights of Yu and Trinkle in critic2. The smooth valence density was then added up in them, since a grid can't resolve the cusps at the nuclei.

The cell has 40 atoms, and these vectors in Å, which fix the axes x, y and z and all fractional coordinates: a₁ = (9.1862, -0.0395, -0.0679); a₂ = (-0.2619, 10.2370, -0.0372); a₃ = (-3.6840, -2.6410, 12.3607). The density is that of r²SCAN+rVV10 in VASP at 600 eV, on a 2×2×2 mesh of k-points, and is tabulated on a grid of 160×180×240 points.

```
       N       E                     dE             d eps       ncg     rms          rms(c)
DAV:   1    -0.474641266885E+03   -0.47464E+03   -0.12232E+01  4480   0.196E+01    0.841E+00
DAV:   2    -0.474246357446E+03    0.39491E+00   -0.47859E+00  4128   0.216E+01    0.506E+00
DAV:   3    -0.474228425443E+03    0.17932E-01   -0.11567E+00  5600   0.479E+00    0.313E+00
DAV:   4    -0.474227003443E+03    0.14220E-02   -0.93148E-02  4912   0.108E+00    0.205E+00
DAV:   5    -0.474226814184E+03    0.18926E-03   -0.44309E-02  5440   0.101E+00    0.121E+00
DAV:   6    -0.474225533015E+03    0.12812E-02   -0.23351E-02  5184   0.828E-01    0.703E-01
DAV:   7    -0.474224836698E+03    0.69632E-03   -0.13841E-02  5368   0.678E-01    0.236E-01
DAV:   8    -0.474224585694E+03    0.25100E-03   -0.37106E-03  4880   0.454E-01    0.258E-01
DAV:   9    -0.474224378574E+03    0.20712E-03   -0.72740E-04  4440   0.787E-02    0.995E-02
DAV:  10    -0.474224554865E+03   -0.17629E-03   -0.40304E-04  4272   0.103E-01    0.247E-01
DAV:  11    -0.474224460060E+03    0.94805E-04   -0.77591E-05  3800   0.320E-02    0.732E-02
DAV:  12    -0.474224457649E+03    0.24101E-05   -0.93514E-06  2688   0.265E-02
   1 F= -.47422446E+03 E0= -.47422446E+03  d E =-.923120E-15
```

This is critic2's table, with the atoms in order of atomic number. Volumes are in bohr³, each of 0.14818 Å³. The last column has the valence electrons in each basin, and the columns cp, ncp and mult, which label the sites, aren't used. Nor are Pop and Lap, the sums of the whole density and its Laplacian, which the cusps spoil.

```
* Integrated atomic properties
# Integrable properties 1 to 4
# Id   cp   ncp   Name  Z   mult     Volume            Pop             Lap          electrons
  1    1    1      Li   3   --   2.43589779E+01  2.10613492E+00 -1.76548780E-01  2.10620280E+00
  2    2    2      Na   11  --   6.80610736E+01  1.01661212E+01 -1.98017686E-01  6.12536685E+00
  3    3    3      Na   11  --   6.64575225E+01  1.01931357E+01  5.95967245E-02  6.12700529E+00
  4    4    4      Na   11  --   6.65252122E+01  1.00456856E+01  4.70083252E-01  6.11773504E+00
  5    5    5      Na   11  --   6.48632143E+01  1.00624808E+01 -3.78080759E-02  6.13216140E+00
  6    6    6      Na   11  --   6.58132021E+01  1.01223829E+01 -2.88617558E-01  6.13037843E+00
  7    7    7      Na   11  --   6.53141695E+01  1.01298656E+01 -3.23116459E-02  6.11913819E+00
  8    8    8      Na   11  --   6.54056059E+01  1.01785428E+01  3.55146774E-01  6.12215271E+00
  9    9    9      Na   11  --   6.44096426E+01  1.01404772E+01 -5.97457939E-01  6.12278127E+00
  10   10   10     Cl   17  --   2.52890663E+02  1.77651749E+01  4.75892124E-01  7.85482923E+00
  11   11   11     Cl   17  --   2.35522683E+02  1.79781516E+01 -5.41784192E-01  7.72225129E+00
  12   12   12     Cl   17  --   2.53886344E+02  1.77313414E+01  1.28252688E+00  7.86516377E+00
  13   13   13     Cl   17  --   2.53361097E+02  1.76315323E+01 -4.52679671E-01  7.86791957E+00
  14   14   14     Cl   17  --   2.34197464E+02  1.77821311E+01 -2.57371766E+00  7.84974992E+00
  15   15   15     Cl   17  --   2.80836299E+02  1.80244047E+01  4.81307552E-01  7.86876595E+00
  16   16   16     Cl   17  --   2.56062146E+02  1.78968950E+01  4.95162382E-01  7.88027202E+00
  17   17   17     Cl   17  --   2.43814476E+02  1.77180790E+01 -3.36809612E-01  7.87053585E+00
  18   18   18     Cl   17  --   2.51701058E+02  1.77974479E+01 -1.18705856E-01  7.86524679E+00
  19   19   19     Cl   17  --   2.61870003E+02  1.87248469E+01 -1.03073597E+00  7.86971418E+00
  20   20   20     Cl   17  --   2.46902676E+02  1.77300256E+01  5.55452849E-01  7.85250928E+00
  21   21   21     Cl   17  --   2.52991278E+02  1.80769149E+01  8.35041949E-01  7.86664029E+00
  22   22   22     Cl   17  --   2.19620832E+02  1.76872196E+01 -7.86209840E-01  7.78012036E+00
  23   23   23     Cl   17  --   2.29664175E+02  1.76792752E+01  7.72519331E-01  7.86766940E+00
  24   24   24     Cl   17  --   2.17286757E+02  1.75253334E+01  3.81247869E-01  7.78170817E+00
  25   25   25     Cl   17  --   2.36884002E+02  1.75918060E+01 -5.53685894E-01  7.75311234E+00
  26   26   26     Cl   17  --   2.44391550E+02  1.77843825E+01 -1.87747062E+00  7.77358627E+00
  27   27   27     Cl   17  --   2.26078405E+02  1.87267456E+01  3.77944448E-01  7.75377528E+00
  28   28   28     Cl   17  --   2.23939631E+02  1.74902389E+01 -5.64581527E+00  7.77512512E+00
  29   29   29     Cl   17  --   2.17916383E+02  1.77209478E+01 -7.11804709E+00  7.69044445E+00
  30   30   30     Cu   29  --   1.01735175E+02  2.87786723E+01  5.19555440E+00  1.04151888E+01
  31   31   31     Ga   31  --   1.35159365E+02  3.25428897E+01 -5.92009039E-02  1.21417363E+01
  32   32   32     Ag   47  --   1.61372884E+02  4.54134704E+01  1.61791714E+00  1.87418888E+01
  33   33   33     Cs   55  --   2.57935986E+02  5.44872321E+01  6.59291365E-01  8.14580067E+00
  34   34   34     Cs   55  --   2.55907235E+02  5.24845769E+01  4.05853496E-01  8.15078792E+00
  35   35   35     Cs   55  --   2.59613766E+02  5.29859041E+01  3.54030487E-01  8.14897028E+00
  36   36   36     Cs   55  --   2.45658685E+02  5.24901977E+01  6.06771329E-02  8.15003249E+00
  37   37   37     Cs   55  --   2.47193524E+02  5.23143965E+01  1.37132770E-02  8.15816327E+00
  38   38   38     Cs   55  --   2.47339143E+02  7.55161055E+01  8.04226423E+00  8.14766093E+00
  39   39   39     Cs   55  --   2.65252075E+02  5.23416508E+01 -5.33378192E-01  8.14078887E+00
  40   40   40     Cs   55  --   2.51418635E+02  5.24161710E+01  6.77788028E-02  8.14692076E+00
------------------------------------------------------------------------------------------------
  Sum                            7.81961301E+03  9.91978988E+02  3.77338438E-11  3.14000000E+02
```

critic2 took 30.3 s, reading the grids included, with 16 threads (AMD EPYC).

The basins hold 314.000 of the cell's 314 valence electrons, and fill 1158.75 of its 1158.75 Å³. An atom's charge is the valence count that the calculation gives it, less the electrons N in its basin. Its radius is that of a sphere of the basin's volume.

| Site | Atoms | Fractional position | Valence | N | Charge (e) | Volume (Å³) | Radius (Å) |
| --- | --- | --- | --- | --- | --- | --- | --- |
| Cs1 | 1 | 0.195 0.696 0.351 | 9 | 8.146 | +0.854 | 38.22 | 2.09 |
| Cs2 | 1 | 0.778 0.321 0.595 | 9 | 8.151 | +0.849 | 37.92 | 2.08 |
| Cs3 | 1 | 0.793 0.116 0.872 | 9 | 8.149 | +0.851 | 38.47 | 2.09 |
| Cs4 | 1 | 0.290 0.973 0.102 | 9 | 8.150 | +0.850 | 36.40 | 2.06 |
| Cs5 | 1 | 0.277 0.242 0.869 | 9 | 8.158 | +0.842 | 36.63 | 2.06 |
| Cs6 | 1 | 0.693 0.811 0.084 | 9 | 8.148 | +0.852 | 36.65 | 2.06 |
| Cs7 | 1 | 0.722 0.515 0.315 | 9 | 8.141 | +0.859 | 39.31 | 2.11 |
| Cs8 | 1 | 0.248 0.491 0.634 | 9 | 8.147 | +0.853 | 37.26 | 2.07 |
| Na1 | 1 | 0.623 0.728 0.621 | 7 | 6.125 | +0.875 | 10.09 | 1.34 |
| Na2 | 1 | 0.386 0.062 0.597 | 7 | 6.127 | +0.873 | 9.85 | 1.33 |
| Na3 | 1 | 0.997 0.097 0.367 | 7 | 6.118 | +0.882 | 9.86 | 1.33 |
| Na4 | 1 | 0.605 0.947 0.381 | 7 | 6.132 | +0.868 | 9.61 | 1.32 |
| Na5 | 1 | 0.387 0.273 0.348 | 7 | 6.130 | +0.870 | 9.75 | 1.33 |
| Na6 | 1 | 0.988 0.898 0.599 | 7 | 6.119 | +0.881 | 9.68 | 1.32 |
| Na7 | 1 | 0.274 0.561 0.057 | 7 | 6.122 | +0.878 | 9.69 | 1.32 |
| Na8 | 1 | 0.987 0.678 0.840 | 7 | 6.123 | +0.877 | 9.54 | 1.32 |
| Li | 1 | 0.312 0.851 0.815 | 3 | 2.106 | +0.894 | 3.61 | 0.95 |
| Ga | 1 | 0.007 0.327 0.163 | 13 | 12.142 | +0.858 | 20.03 | 1.68 |
| Cu | 1 | 0.621 0.489 0.872 | 11 | 10.415 | +0.585 | 15.08 | 1.53 |
| Ag | 1 | 0.889 0.474 0.041 | 19 | 18.742 | +0.258 | 23.91 | 1.79 |
| Cl1 | 1 | 0.498 0.009 0.934 | 7 | 7.855 | -0.855 | 37.47 | 2.08 |
| Cl2 | 1 | 0.964 0.094 0.143 | 7 | 7.722 | -0.722 | 34.90 | 2.03 |
| Cl3 | 1 | 0.880 0.852 0.371 | 7 | 7.865 | -0.865 | 37.62 | 2.08 |
| Cl4 | 1 | 0.308 0.037 0.381 | 7 | 7.868 | -0.868 | 37.54 | 2.08 |
| Cl5 | 1 | 0.463 0.731 0.230 | 7 | 7.850 | -0.850 | 34.70 | 2.02 |
| Cl6 | 1 | 0.657 0.173 0.318 | 7 | 7.869 | -0.869 | 41.62 | 2.15 |
| Cl7 | 1 | 0.312 0.823 0.632 | 7 | 7.880 | -0.880 | 37.94 | 2.08 |
| Cl8 | 1 | 0.075 0.937 0.827 | 7 | 7.870 | -0.870 | 36.13 | 2.05 |
| Cl9 | 1 | 0.101 0.153 0.592 | 7 | 7.865 | -0.865 | 37.30 | 2.07 |
| Cl10 | 1 | 0.681 0.978 0.597 | 7 | 7.870 | -0.870 | 38.81 | 2.10 |
| Cl11 | 1 | 0.486 0.509 0.475 | 7 | 7.853 | -0.853 | 36.59 | 2.06 |
| Cl12 | 1 | 0.906 0.640 0.605 | 7 | 7.867 | -0.867 | 37.49 | 2.08 |
| Cl13 | 1 | 0.976 0.414 0.863 | 7 | 7.780 | -0.780 | 32.54 | 1.98 |
| Cl14 | 1 | 0.302 0.665 0.892 | 7 | 7.868 | -0.868 | 34.03 | 2.01 |
| Cl15 | 1 | 0.528 0.299 0.735 | 7 | 7.782 | -0.782 | 32.20 | 1.97 |
| Cl16 | 1 | 0.679 0.668 0.816 | 7 | 7.753 | -0.753 | 35.10 | 2.03 |
| Cl17 | 1 | 0.274 0.331 0.150 | 7 | 7.774 | -0.774 | 36.22 | 2.05 |
| Cl18 | 1 | 0.082 0.361 0.358 | 7 | 7.754 | -0.754 | 33.50 | 2.00 |
| Cl19 | 1 | 0.034 0.710 0.076 | 7 | 7.775 | -0.775 | 33.18 | 1.99 |
| Cl20 | 1 | 0.588 0.462 0.027 | 7 | 7.690 | -0.690 | 32.29 | 1.98 |

For an error bar the charges were found again in r²SCAN with lighter settings: 500 eV, a 1×1×1 mesh, a grid of 128×144×192 points and no rVV10.

```
* Integrated atomic properties
# Integrable properties 1 to 4
# Id   cp   ncp   Name  Z   mult     Volume            Pop             Lap          electrons
  1    1    1      Li   3   --   2.45140248E+01  2.10554486E+00  1.42261569E-02  2.10622435E+00
  2    2    2      Na   11  --   6.82706656E+01  1.01352868E+01 -4.10606589E-01  6.12463683E+00
  3    3    3      Na   11  --   6.66410430E+01  1.00257023E+01 -2.78438156E-01  6.12626878E+00
  4    4    4      Na   11  --   6.66943090E+01  1.00256512E+01 -2.28516463E-01  6.11693769E+00
  5    5    5      Na   11  --   6.50289818E+01  9.99692245E+00 -1.13777378E-02  6.13150866E+00
  6    6    6      Na   11  --   6.60211634E+01  9.99091965E+00  9.08313205E-02  6.12984234E+00
  7    7    7      Na   11  --   6.54792843E+01  9.98806753E+00  5.34782254E-01  6.11840574E+00
  8    8    8      Na   11  --   6.56044918E+01  1.05299176E+01  1.30012506E+00  6.12183693E+00
  9    9    9      Na   11  --   6.45346213E+01  9.99003047E+00 -1.47632590E-01  6.12175569E+00
  10   10   10     Cl   17  --   2.52825831E+02  1.76418391E+01 -9.52312039E-02  7.85630844E+00
  11   11   11     Cl   17  --   2.35484128E+02  1.71695063E+01  3.87860940E-01  7.72095466E+00
  12   12   12     Cl   17  --   2.53740999E+02  1.74645187E+01 -4.30717951E-01  7.86731360E+00
  13   13   13     Cl   17  --   2.53214929E+02  1.74522696E+01  3.02146762E-01  7.86967354E+00
  14   14   14     Cl   17  --   2.34066198E+02  1.81866489E+01 -4.04295212E-01  7.85166940E+00
  15   15   15     Cl   17  --   2.80810100E+02  1.94286280E+01  5.10098044E-01  7.87101001E+00
  16   16   16     Cl   17  --   2.55904933E+02  1.75688464E+01 -2.09326289E-01  7.88160567E+00
  17   17   17     Cl   17  --   2.43675246E+02  1.79579022E+01 -2.68125290E-01  7.87247626E+00
  18   18   18     Cl   17  --   2.51604298E+02  1.83933511E+01 -7.89878763E-02  7.86739793E+00
  19   19   19     Cl   17  --   2.61698455E+02  1.75930309E+01 -2.59312882E-01  7.87109924E+00
  20   20   20     Cl   17  --   2.46723538E+02  1.79434282E+01 -1.07422887E+00  7.85376070E+00
  21   21   21     Cl   17  --   2.52873142E+02  1.87437297E+01  8.83451519E-01  7.86901232E+00
  22   22   22     Cl   17  --   2.19596806E+02  1.77014211E+01  7.80237165E-01  7.78241408E+00
  23   23   23     Cl   17  --   2.29650952E+02  1.74871287E+01 -2.02483915E-01  7.86936807E+00
  24   24   24     Cl   17  --   2.17180392E+02  1.76816044E+01  1.28861747E-01  7.78236197E+00
  25   25   25     Cl   17  --   2.36854852E+02  1.80139701E+01 -1.08743923E+00  7.75348703E+00
  26   26   26     Cl   17  --   2.44361504E+02  1.82750445E+01  1.10747673E+00  7.77306110E+00
  27   27   27     Cl   17  --   2.26007627E+02  1.75046598E+01  3.44394250E-01  7.75475490E+00
  28   28   28     Cl   17  --   2.23831025E+02  1.73625818E+01 -1.36817052E+00  7.77363297E+00
  29   29   29     Cl   17  --   2.17883067E+02  1.73123505E+01 -1.76165762E+00  7.68892971E+00
  30   30   30     Cu   29  --   1.01761453E+02  2.70581852E+01  2.03716636E+00  1.04161975E+01
  31   31   31     Ga   31  --   1.34892352E+02  3.08073791E+01  1.64917703E+00  1.21388162E+01
  32   32   32     Ag   47  --   1.61646316E+02  4.55675818E+01  1.12060896E-02  1.87453163E+01
  33   33   33     Cs   55  --   2.57968968E+02  5.31597002E+01  3.66766882E-01  8.14292601E+00
  34   34   34     Cs   55  --   2.55951189E+02  5.22839052E+01  4.16964289E-02  8.14807393E+00
  35   35   35     Cs   55  --   2.59724966E+02  5.14322226E+01 -2.00600224E-01  8.14704225E+00
  36   36   36     Cs   55  --   2.45675412E+02  5.29352863E+01 -1.67481244E+00  8.14936091E+00
  37   37   37     Cs   55  --   2.47130567E+02  5.23989810E+01 -1.58329310E+00  8.15617432E+00
  38   38   38     Cs   55  --   2.47360123E+02  5.30921897E+01  1.24766509E+00  8.14629032E+00
  39   39   39     Cs   55  --   2.65322010E+02  5.22313598E+01 -2.02979450E+00  8.13790161E+00
  40   40   40     Cs   55  --   2.51403049E+02  5.30763187E+01  2.06687883E+00  8.14419478E+00
------------------------------------------------------------------------------------------------
  Sum                            7.81961301E+03  9.63713613E+02 -1.76125781E-11  3.14000003E+02
```

critic2 took 17.1 s, reading the grids included, with 16 threads (Intel(R) Xeon(R) Processor).

Then they were found with those settings in the hybrid HSE06.

```
       N       E                     dE             d eps       ncg     rms          rms(c)
DAV:   1    -0.166235628099E+03   -0.16624E+03   -0.42351E+00   496   0.108E+01    0.335E+01
DAV:   2    -0.166285241514E+03   -0.49613E-01   -0.49704E-01   544   0.313E+00    0.286E+01
DAV:   3    -0.166279324324E+03    0.59172E-02   -0.39301E-02   608   0.118E+00    0.230E+01
DAV:   4    -0.166277924249E+03    0.14001E-02   -0.10715E-02   512   0.445E-01    0.176E+01
DAV:   5    -0.166277531296E+03    0.39295E-03   -0.20588E-03   368   0.224E-01    0.134E+01
DAV:   6    -0.166277500117E+03    0.31179E-04   -0.90744E-04   256   0.117E-01    0.103E+01
DAV:   7    -0.166277571395E+03   -0.71279E-04   -0.47435E-04   240   0.983E-02    0.783E+00
DAV:   8    -0.166277669351E+03   -0.97955E-04   -0.47896E-04   304   0.826E-02    0.600E+00
DAV:   9    -0.166277756056E+03   -0.86705E-04   -0.24487E-04   240   0.707E-02    0.459E+00
DAV:  10    -0.166277824408E+03   -0.68352E-04   -0.19667E-04   240   0.611E-02    0.352E+00
DAV:  11    -0.166277874913E+03   -0.50506E-04   -0.12574E-04   240   0.470E-02    0.270E+00
DAV:  12    -0.166277910914E+03   -0.36001E-04   -0.91766E-05   240   0.439E-02    0.207E+00
DAV:  13    -0.166277936883E+03   -0.25968E-04   -0.65270E-05   240   0.319E-02    0.159E+00
DAV:  14    -0.166277955077E+03   -0.18195E-04   -0.46858E-05   240   0.302E-02
   1 F= -.16627796E+03 E0= -.16627796E+03  d E =-.175160E-21
```

```
* Integrated atomic properties
# Integrable properties 1 to 4
# Id   cp   ncp   Name  Z   mult     Volume            Pop             Lap          electrons
  1    1    1      Li   3   --   2.47620076E+01  2.10996765E+00 -4.21973141E-02  2.11048005E+00
  2    2    2      Na   11  --   6.86312240E+01  1.01384209E+01 -4.72666815E-01  6.12756211E+00
  3    3    3      Na   11  --   6.69956311E+01  1.00286765E+01 -2.80028224E-01  6.12905722E+00
  4    4    4      Na   11  --   6.70437554E+01  1.00284831E+01 -1.89249950E-01  6.11981711E+00
  5    5    5      Na   11  --   6.53643709E+01  1.00001558E+01  3.35312916E-02  6.13470138E+00
  6    6    6      Na   11  --   6.63812576E+01  9.99411761E+00  1.11800534E-01  6.13306033E+00
  7    7    7      Na   11  --   6.58152753E+01  9.99099211E+00  5.43129352E-01  6.12118433E+00
  8    8    8      Na   11  --   6.59766392E+01  1.05327322E+01  1.30627680E+00  6.12457500E+00
  9    9    9      Na   11  --   6.48447909E+01  9.99292737E+00 -1.37500565E-01  6.12442115E+00
  10   10   10     Cl   17  --   2.52868929E+02  1.76421615E+01 -9.77291230E-02  7.85635964E+00
  11   11   11     Cl   17  --   2.35858091E+02  1.71760248E+01  4.12493042E-01  7.72790793E+00
  12   12   12     Cl   17  --   2.53625588E+02  1.74633914E+01 -4.62226461E-01  7.86655106E+00
  13   13   13     Cl   17  --   2.53063008E+02  1.74506469E+01  3.09475990E-01  7.86837999E+00
  14   14   14     Cl   17  --   2.34002087E+02  1.81861746E+01 -4.68733925E-01  7.85136209E+00
  15   15   15     Cl   17  --   2.80888867E+02  1.94289989E+01  4.11690135E-01  7.87197207E+00
  16   16   16     Cl   17  --   2.55732491E+02  1.75674684E+01 -8.53687799E-02  7.87995452E+00
  17   17   17     Cl   17  --   2.43599711E+02  1.79569333E+01 -2.23760369E-01  7.87118863E+00
  18   18   18     Cl   17  --   2.51502315E+02  1.83926149E+01 -3.61071331E-02  7.86672682E+00
  19   19   19     Cl   17  --   2.61473786E+02  1.75912801E+01 -2.48854833E-01  7.86931431E+00
  20   20   20     Cl   17  --   2.46681915E+02  1.79429861E+01 -9.27811751E-01  7.85351719E+00
  21   21   21     Cl   17  --   2.52777006E+02  1.87433562E+01  8.00698304E-01  7.86853897E+00
  22   22   22     Cl   17  --   2.19854356E+02  1.77027948E+01  6.10160193E-01  7.78365202E+00
  23   23   23     Cl   17  --   2.29749349E+02  1.74861891E+01 -1.88040371E-01  7.86820142E+00
  24   24   24     Cl   17  --   2.17418144E+02  1.76801691E+01  1.25739954E-01  7.78044255E+00
  25   25   25     Cl   17  --   2.37202391E+02  1.80126103E+01 -1.13665874E+00  7.75150910E+00
  26   26   26     Cl   17  --   2.44682526E+02  1.82808914E+01  9.96947487E-01  7.77932298E+00
  27   27   27     Cl   17  --   2.26284370E+02  1.75105140E+01  3.89159629E-01  7.76104787E+00
  28   28   28     Cl   17  --   2.23976702E+02  1.73634126E+01 -1.27344502E+00  7.77441528E+00
  29   29   29     Cl   17  --   2.18335769E+02  1.73113001E+01 -1.87789735E+00  7.68763431E+00
  30   30   30     Cu   29  --   1.00688707E+02  2.70736868E+01  1.91594066E+00  1.04313217E+01
  31   31   31     Ga   31  --   1.33990606E+02  3.07772890E+01  1.65397324E+00  1.21095180E+01
  32   32   32     Ag   47  --   1.61196203E+02  4.55696243E+01  2.88712714E-01  1.87475277E+01
  33   33   33     Cs   55  --   2.57762361E+02  5.31572212E+01  2.90678885E-01  8.14069629E+00
  34   34   34     Cs   55  --   2.55718247E+02  5.22810400E+01  6.29187890E-02  8.14520725E+00
  35   35   35     Cs   55  --   2.59561919E+02  5.14295388E+01 -1.98937153E-01  8.14430512E+00
  36   36   36     Cs   55  --   2.45247594E+02  5.29321852E+01 -1.68959656E+00  8.14620445E+00
  37   37   37     Cs   55  --   2.46769916E+02  5.23956294E+01 -1.59255669E+00  8.15261177E+00
  38   38   38     Cs   55  --   2.47055724E+02  5.30885756E+01  1.23956298E+00  8.14259993E+00
  39   39   39     Cs   55  --   2.65048473E+02  5.22291130E+01 -1.88176904E+00  8.13608553E+00
  40   40   40     Cs   55  --   2.51180910E+02  5.30733720E+01  2.00824618E+00  8.14106753E+00
------------------------------------------------------------------------------------------------
  Sum                            7.81961301E+03  9.63713667E+02 -3.92352817E-12  3.14000003E+02
```

The error bar is the root of the sum of the squares of the two changes in each element's mean. It covers the settings and the choice between these two functionals, and not the choice of how to divide space.

| Element | First run (e) | Lighter settings (e) | HSE06 (e) | ± |
| --- | --- | --- | --- | --- |
| Cs | +0.851 | +0.854 | +0.856 | 0.004 |
| Na | +0.875 | +0.876 | +0.873 | 0.003 |
| Li | +0.894 | +0.894 | +0.889 | 0.004 |
| Ga | +0.858 | +0.861 | +0.890 | 0.029 |
| Cu | +0.585 | +0.584 | +0.569 | 0.015 |
| Ag | +0.258 | +0.255 | +0.253 | 0.004 |
| Cl | -0.820 | -0.822 | -0.822 | 0.001 |

Hirshfeld's rule divides space otherwise. It shares the density at each point among the atoms in proportion to their free, neutral densities, and usually gives smaller charges. Here it was applied to the smooth valence density of the first run.

```
* Integrated atomic properties
# Integrable properties 1 to 4
# Id   cp   ncp   Name  Z   mult     Volume            Pop             Lap          electrons
  1    1    1      Li   3   --   1.10967534E+02  2.90481222E+00  1.62582563E+00  2.88397884E+00
  2    2    2      Na   11  --   1.64858804E+02  1.08161459E+01  1.23254656E+00  6.77134532E+00
  3    3    3      Na   11  --   1.58146472E+02  1.08474634E+01  1.21651165E+00  6.77714087E+00
  4    4    4      Na   11  --   1.61646124E+02  1.07194082E+01  1.34598927E+00  6.78726304E+00
  5    5    5      Na   11  --   1.55439523E+02  1.07277399E+01  1.21518734E+00  6.79266294E+00
  6    6    6      Na   11  --   1.55660229E+02  1.07896553E+01  1.23361035E+00  6.79251586E+00
  7    7    7      Na   11  --   1.55911011E+02  1.08023661E+01  1.30755328E+00  6.78816933E+00
  8    8    8      Na   11  --   1.46213501E+02  1.08631714E+01  1.31537550E+00  6.80160437E+00
  9    9    9      Na   11  --   1.49506845E+02  1.08240150E+01  1.33486891E+00  6.80232800E+00
  10   10   10     Cl   17  --   1.72510840E+02  1.72019243E+01 -1.29842546E+00  7.29815336E+00
  11   11   11     Cl   17  --   1.67569862E+02  1.74076416E+01 -1.21622675E+00  7.15444285E+00
  12   12   12     Cl   17  --   1.70571516E+02  1.71256880E+01 -1.32930975E+00  7.26358028E+00
  13   13   13     Cl   17  --   1.66532830E+02  1.69949364E+01 -1.35252314E+00  7.23563617E+00
  14   14   14     Cl   17  --   1.64512042E+02  1.72078581E+01 -1.28934601E+00  7.27961087E+00
  15   15   15     Cl   17  --   1.82342078E+02  1.74228808E+01 -1.33094300E+00  7.27113206E+00
  16   16   16     Cl   17  --   1.66656476E+02  1.72299990E+01 -1.44879643E+00  7.22002118E+00
  17   17   17     Cl   17  --   1.64530722E+02  1.70827352E+01 -1.40791229E+00  7.24163729E+00
  18   18   18     Cl   17  --   1.69560041E+02  1.71890517E+01 -1.35035995E+00  7.26092198E+00
  19   19   19     Cl   17  --   1.68358837E+02  1.80835474E+01 -1.37253956E+00  7.23259999E+00
  20   20   20     Cl   17  --   1.69038313E+02  1.71526768E+01 -1.27221751E+00  7.27925805E+00
  21   21   21     Cl   17  --   1.70413783E+02  1.74711473E+01 -1.35302633E+00  7.26488326E+00
  22   22   22     Cl   17  --   1.58256182E+02  1.71419392E+01 -1.19519655E+00  7.23878814E+00
  23   23   23     Cl   17  --   1.60769227E+02  1.70397989E+01 -1.37302898E+00  7.23517792E+00
  24   24   24     Cl   17  --   1.56016043E+02  1.69680846E+01 -1.11636225E+00  7.22646203E+00
  25   25   25     Cl   17  --   1.61905366E+02  1.70125584E+01 -1.01675539E+00  7.17512573E+00
  26   26   26     Cl   17  --   1.67126762E+02  1.71668104E+01 -1.32810870E+00  7.15946348E+00
  27   27   27     Cl   17  --   1.60787241E+02  1.81201193E+01 -1.30456489E+00  7.15042439E+00
  28   28   28     Cl   17  --   1.60749992E+02  1.69439993E+01 -1.16939691E+00  7.23302708E+00
  29   29   29     Cl   17  --   1.58879148E+02  1.72032481E+01 -9.06464036E-01  7.17420546E+00
  30   30   30     Cu   29  --   1.28606426E+02  2.91845059E+01 -1.21782897E-02  1.08296913E+01
  31   31   31     Ga   31  --   1.78895073E+02  3.32001136E+01  1.19964868E+00  1.28014186E+01
  32   32   32     Ag   47  --   1.65134619E+02  4.55043171E+01 -3.36827695E-01  1.88276566E+01
  33   33   33     Cs   55  --   3.34681936E+02  5.50579306E+01  1.58738362E+00  8.71229699E+00
  34   34   34     Cs   55  --   3.31012332E+02  5.30511086E+01  1.58301508E+00  8.71309076E+00
  35   35   35     Cs   55  --   3.43884363E+02  5.35651350E+01  1.59382584E+00  8.72373469E+00
  36   36   36     Cs   55  --   3.25903143E+02  5.30558981E+01  1.59231449E+00  8.71291591E+00
  37   37   37     Cs   55  --   3.26433756E+02  5.28855500E+01  1.59487488E+00  8.72593312E+00
  38   38   38     Cs   55  --   3.29818614E+02  7.61146842E+01  1.66463347E+00  8.74162837E+00
  39   39   39     Cs   55  --   3.53133034E+02  5.29113452E+01  1.55166626E+00  8.70615606E+00
  40   40   40     Cs   55  --   3.26672375E+02  5.29869775E+01  1.58567909E+00  8.71391786E+00
------------------------------------------------------------------------------------------------
  Sum                            7.81961301E+03  9.91978988E+02  4.95652719E-09  3.14000000E+02
```

critic2 took 66.3 s, reading the grids included, with 16 threads (AMD EPYC).

| Element | Valence | Mean N | Hirshfeld charge (e) | Bader charge (e) |
| --- | --- | --- | --- | --- |
| Cs | 9 | 8.719 | +0.281 | +0.851 |
| Na | 7 | 6.789 | +0.211 | +0.875 |
| Li | 3 | 2.884 | +0.116 | +0.894 |
| Ga | 13 | 12.801 | +0.199 | +0.858 |
| Cu | 11 | 10.830 | +0.170 | +0.585 |
| Ag | 19 | 18.828 | +0.172 | +0.258 |
| Cl | 7 | 7.230 | -0.230 | -0.820 |

The nominal charges are oxidation states that were assumed with the composition, and not calculated, so they need not be this structure's. Against them the mean Bader charges are Cs +0.85 for +1 (85%), Na +0.88 for +1 (88%), Li +0.89 for +1 (89%), Ga +0.86 for +1 (86%), Cu +0.58 for +1 (58%), Ag +0.26 for +1 (26%) and Cl -0.82 for -1 (82%).

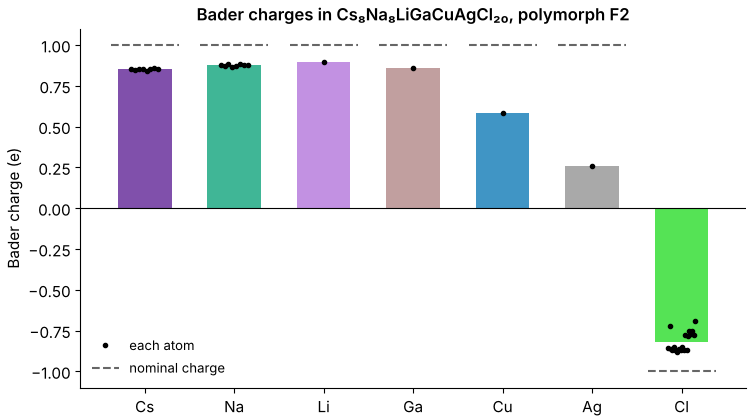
The Bader charge of each atom (dots) and each element's mean (bars), with the assumed nominal charges (dashed).

Neighbours are pairs with no third atom in the sphere that they span, and within 1.2 times either atom's nearest distance, with each distance scaled by the two covalent radii. A contact with under a fifth of the density of the densest one between the same elements is left out, as is one whose line dips twice. Along each pair's straight line the density of all electrons was interpolated, and its least value found. That lies close to the bond critical point of an unbent bond. It is low where closed shells touch, and higher where electrons are shared. Its place divides the distance into two radii.

| Pair | Distance (Å) | In the cell | Least density (e/Å³) | First radius (Å) | Second radius (Å) |
| --- | --- | --- | --- | --- | --- |
| Cu–Cl16 | 2.210 | 1 | 0.548 | 1.02 | 1.19 |
| Cu–Cl20 | 2.214 | 1 | 0.547 | 1.02 | 1.20 |
| Cu–Cl15 | 2.323 | 1 | 0.426 | 1.07 | 1.25 |
| Ga–Ag | 2.469 | 1 | 0.431 | 1.19 | 1.28 |
| Ga–Cl2 | 2.356 | 1 | 0.443 | 1.04 | 1.32 |
| Ga–Cl18 | 2.410 | 1 | 0.396 | 1.06 | 1.35 |
| Ga–Cl17 | 2.505 | 1 | 0.328 | 1.10 | 1.40 |
| Ag–Cl19 | 2.613 | 1 | 0.311 | 1.25 | 1.36 |
| Ag–Cl13 | 2.650 | 1 | 0.288 | 1.30 | 1.35 |
| Ag–Cl20 | 2.711 | 1 | 0.256 | 1.33 | 1.38 |
| Cu–Ag | 2.838 | 1 | 0.171 | 1.36 | 1.48 |
| Li–Cl1 | 2.301 | 1 | 0.150 | 0.78 | 1.52 |
| Li–Cl14 | 2.345 | 1 | 0.132 | 0.80 | 1.55 |
| Li–Cl7 | 2.373 | 1 | 0.124 | 0.81 | 1.57 |
| Li–Cl8 | 2.402 | 1 | 0.116 | 0.82 | 1.59 |
| Na5–Cl11 | 2.624 | 1 | 0.126 | 1.08 | 1.55 |
| Na5–Cl4 | 2.654 | 1 | 0.119 | 1.09 | 1.57 |
| Na1–Cl11 | 2.658 | 1 | 0.115 | 1.09 | 1.57 |
| Na7–Cl14 | 2.668 | 1 | 0.112 | 1.09 | 1.57 |
| Na4–Cl10 | 2.671 | 1 | 0.113 | 1.10 | 1.58 |
| Na1–Cl16 | 2.674 | 1 | 0.109 | 1.10 | 1.58 |
| Na4–Cl6 | 2.678 | 1 | 0.113 | 1.10 | 1.58 |
| Na2–Cl7 | 2.679 | 1 | 0.111 | 1.10 | 1.58 |
| Na2–Cl4 | 2.679 | 1 | 0.110 | 1.10 | 1.58 |
| Na4–Cl5 | 2.682 | 1 | 0.109 | 1.10 | 1.58 |
| Na7–Cl5 | 2.687 | 1 | 0.108 | 1.10 | 1.59 |
| Na1–Cl10 | 2.692 | 1 | 0.108 | 1.10 | 1.59 |
| Na5–Cl17 | 2.706 | 1 | 0.102 | 1.11 | 1.60 |
| Na3–Cl3 | 2.712 | 1 | 0.103 | 1.11 | 1.60 |
| Na7–Cl19 | 2.750 | 1 | 0.095 | 1.13 | 1.62 |
| Na6–Cl12 | 2.754 | 1 | 0.093 | 1.13 | 1.62 |
| Na2–Cl15 | 2.760 | 1 | 0.088 | 1.13 | 1.63 |
| Na8–Cl16 | 2.760 | 1 | 0.091 | 1.13 | 1.63 |
| Na4–Cl3 | 2.764 | 1 | 0.091 | 1.13 | 1.63 |
| Na3–Cl9 | 2.776 | 1 | 0.089 | 1.14 | 1.64 |
| Na8–Cl13 | 2.783 | 1 | 0.086 | 1.14 | 1.64 |
| Na8–Cl14 | 2.791 | 1 | 0.087 | 1.14 | 1.65 |
| Na2–Cl9 | 2.797 | 1 | 0.085 | 1.15 | 1.65 |
| Na8–Cl8 | 2.804 | 1 | 0.083 | 1.15 | 1.65 |
| Na6–Cl9 | 2.809 | 1 | 0.082 | 1.15 | 1.66 |
| Na6–Cl8 | 2.812 | 1 | 0.081 | 1.15 | 1.66 |
| Na5–Cl6 | 2.816 | 1 | 0.084 | 1.13 | 1.69 |
| Na3–Cl18 | 2.823 | 1 | 0.076 | 1.16 | 1.67 |
| Na6–Cl3 | 2.824 | 1 | 0.080 | 1.16 | 1.67 |
| Na1–Cl12 | 2.825 | 1 | 0.080 | 1.13 | 1.70 |
| Na7–Cl17 | 2.857 | 1 | 0.073 | 1.17 | 1.69 |
| Na2–Cl10 | 2.867 | 1 | 0.072 | 1.15 | 1.72 |
| Na3–Cl2 | 2.874 | 1 | 0.068 | 1.18 | 1.70 |
| Na4–Cl4 | 2.902 | 1 | 0.066 | 1.16 | 1.74 |
| Na8–Cl12 | 2.902 | 1 | 0.068 | 1.16 | 1.74 |
| Na3–Cl4 | 2.906 | 1 | 0.065 | 1.16 | 1.74 |
| Na6–Cl10 | 2.953 | 1 | 0.058 | 1.18 | 1.77 |
| Na8–Cl19 | 2.970 | 1 | 0.057 | 1.19 | 1.78 |
| Na5–Cl18 | 2.999 | 1 | 0.052 | 1.20 | 1.80 |
| Na6–Cl7 | 3.029 | 1 | 0.049 | 1.21 | 1.82 |
| Na1–Cl7 | 3.074 | 1 | 0.045 | 1.23 | 1.84 |
| Na3–Cl6 | 3.148 | 1 | 0.039 | 1.26 | 1.89 |
| Cs3–Cl1 | 3.253 | 1 | 0.116 | 1.66 | 1.59 |
| Cs5–Cl1 | 3.259 | 1 | 0.116 | 1.66 | 1.60 |
| Cs6–Cl1 | 3.315 | 1 | 0.104 | 1.69 | 1.62 |
| Cs5–Cl13 | 3.320 | 1 | 0.104 | 1.69 | 1.63 |
| Cs1–Cl5 | 3.340 | 1 | 0.099 | 1.70 | 1.64 |
| Cs3–Cl8 | 3.346 | 1 | 0.096 | 1.71 | 1.64 |
| Cs6–Cl19 | 3.354 | 1 | 0.094 | 1.71 | 1.64 |
| Cs2–Cl15 | 3.362 | 1 | 0.093 | 1.71 | 1.65 |
| Cs5–Cl15 | 3.373 | 1 | 0.093 | 1.72 | 1.65 |
| Cs4–Cl1 | 3.381 | 1 | 0.093 | 1.72 | 1.66 |
| Cs7–Cl5 | 3.400 | 1 | 0.087 | 1.73 | 1.67 |
| Cs1–Cl3 | 3.402 | 1 | 0.088 | 1.74 | 1.67 |
| Cs2–Cl12 | 3.402 | 1 | 0.088 | 1.74 | 1.67 |
| Cs8–Cl14 | 3.403 | 1 | 0.088 | 1.74 | 1.67 |
| Cs2–Cl13 | 3.406 | 1 | 0.086 | 1.74 | 1.67 |
| Cs8–Cl15 | 3.411 | 1 | 0.086 | 1.74 | 1.67 |
| Cs6–Cl5 | 3.419 | 1 | 0.086 | 1.74 | 1.68 |
| Cs4–Cl2 | 3.421 | 1 | 0.082 | 1.74 | 1.68 |
| Cs4–Cl19 | 3.424 | 1 | 0.081 | 1.75 | 1.68 |
| Cs3–Cl15 | 3.432 | 1 | 0.082 | 1.75 | 1.68 |
| Cs4–Cl5 | 3.441 | 1 | 0.083 | 1.75 | 1.69 |
| Cs8–Cl7 | 3.441 | 1 | 0.081 | 1.75 | 1.69 |
| Cs7–Cl11 | 3.443 | 1 | 0.081 | 1.76 | 1.69 |
| Cs5–Cl8 | 3.447 | 1 | 0.081 | 1.76 | 1.69 |
| Cs8–Cl11 | 3.452 | 1 | 0.080 | 1.76 | 1.69 |
| Cs5–Cl20 | 3.454 | 1 | 0.078 | 1.76 | 1.69 |
| Cs5–Cl9 | 3.457 | 1 | 0.079 | 1.76 | 1.69 |
| Cs3–Cl10 | 3.459 | 1 | 0.078 | 1.76 | 1.69 |
| Cs2–Cl9 | 3.477 | 1 | 0.076 | 1.77 | 1.70 |
| Cs3–Cl13 | 3.478 | 1 | 0.076 | 1.77 | 1.70 |
| Cs8–Cl18 | 3.483 | 1 | 0.070 | 1.81 | 1.67 |
| Cs8–Cl12 | 3.490 | 1 | 0.075 | 1.78 | 1.71 |
| Cs2–Cl6 | 3.493 | 1 | 0.077 | 1.78 | 1.71 |
| Cs6–Cl16 | 3.496 | 1 | 0.072 | 1.78 | 1.71 |
| Cs1–Cl7 | 3.502 | 1 | 0.072 | 1.79 | 1.72 |
| Cs3–Cl2 | 3.515 | 1 | 0.070 | 1.79 | 1.72 |
| Cs1–Cl19 | 3.527 | 1 | 0.069 | 1.80 | 1.73 |
| Cs1–Cl4 | 3.532 | 1 | 0.067 | 1.80 | 1.73 |
| Cs1–Cl11 | 3.534 | 1 | 0.069 | 1.80 | 1.73 |
| Cs2–Cl11 | 3.535 | 1 | 0.069 | 1.80 | 1.73 |
| Cs4–Cl8 | 3.541 | 1 | 0.068 | 1.81 | 1.74 |
| Cs7–Cl6 | 3.546 | 1 | 0.067 | 1.81 | 1.74 |
| Cs6–Cl20 | 3.550 | 1 | 0.066 | 1.81 | 1.74 |
| Cs4–Cl4 | 3.554 | 1 | 0.066 | 1.81 | 1.74 |
| Cs7–Cl20 | 3.555 | 1 | 0.062 | 1.81 | 1.74 |
| Cs8–Cl9 | 3.555 | 1 | 0.067 | 1.81 | 1.74 |
| Cs7–Cl3 | 3.558 | 1 | 0.065 | 1.81 | 1.74 |
| Cs6–Cl2 | 3.570 | 1 | 0.059 | 1.82 | 1.75 |
| Cs1–Cl18 | 3.581 | 1 | 0.062 | 1.83 | 1.75 |
| Cs2–Cl10 | 3.606 | 1 | 0.059 | 1.84 | 1.77 |
| Cs6–Cl3 | 3.608 | 1 | 0.060 | 1.84 | 1.77 |
| Cs4–Cl17 | 3.616 | 1 | 0.058 | 1.84 | 1.77 |
| Cs5–Cl17 | 3.646 | 1 | 0.055 | 1.86 | 1.79 |
| Cs7–Cl18 | 3.653 | 1 | 0.054 | 1.86 | 1.79 |
| Cs7–Cl12 | 3.659 | 1 | 0.054 | 1.87 | 1.79 |
| Cs4–Cl14 | 3.787 | 1 | 0.044 | 1.93 | 1.86 |
| Cs6–Cl14 | 3.804 | 1 | 0.040 | 1.94 | 1.86 |
| Cs4–Cl6 | 3.933 | 1 | 0.034 | 1.97 | 1.97 |
| Cs6–Cu | 3.781 | 1 | 0.044 | 1.93 | 1.85 |
| Cs8–Cu | 3.928 | 1 | 0.033 | 2.04 | 1.89 |
| Cs5–Cu | 3.969 | 1 | 0.039 | 1.98 | 1.98 |
| Cs3–Ag | 3.830 | 1 | 0.045 | 1.95 | 1.88 |
| Cs6–Ag | 3.954 | 1 | 0.035 | 2.02 | 1.94 |
| Cs7–Ag | 4.255 | 1 | 0.027 | 2.08 | 2.17 |
| Cs3–Ga | 3.923 | 1 | 0.039 | 2.00 | 1.92 |
| Cs7–Ga | 4.040 | 1 | 0.032 | 2.06 | 1.98 |
| Na8–Li | 3.555 | 1 | 0.039 | 1.35 | 2.20 |
| Na6–Li | 3.597 | 1 | 0.031 | 1.40 | 2.19 |
| Cs4–Li | 3.807 | 1 | 0.028 | 2.17 | 1.64 |
| Cs8–Li | 3.901 | 1 | 0.027 | 2.18 | 1.72 |
| Cs5–Li | 3.961 | 1 | 0.033 | 2.14 | 1.82 |
| Na7–Na8 | 3.710 | 1 | 0.028 | 2.19 | 1.52 |
| Na1–Na6 | 3.844 | 1 | 0.026 | 2.34 | 1.50 |
| Cs5–Na7 | 3.703 | 1 | 0.015 | 2.26 | 1.44 |
| Cs4–Na5 | 3.871 | 1 | 0.015 | 2.32 | 1.55 |
| Cs4–Na4 | 4.033 | 1 | 0.016 | 2.38 | 1.65 |
| Cs2–Na5 | 4.038 | 1 | 0.016 | 2.38 | 1.66 |
| Cs7–Na5 | 4.065 | 1 | 0.017 | 2.36 | 1.71 |
| Cs5–Na2 | 4.099 | 1 | 0.016 | 2.42 | 1.68 |
| Cs1–Na7 | 4.116 | 1 | 0.018 | 2.39 | 1.73 |
| Cs4–Na7 | 4.133 | 1 | 0.019 | 2.36 | 1.78 |
| Cs6–Na4 | 4.207 | 1 | 0.017 | 2.40 | 1.81 |
| Cs8–Na1 | 4.220 | 1 | 0.016 | 2.41 | 1.81 |
| Cs2–Na4 | 4.232 | 1 | 0.017 | 2.37 | 1.86 |
| Cs8–Na8 | 4.319 | 1 | 0.017 | 2.46 | 1.86 |
| Cs4–Na8 | 4.326 | 1 | 0.016 | 2.42 | 1.90 |
| Cs3–Na2 | 4.330 | 1 | 0.016 | 2.47 | 1.86 |
| Cs2–Na8 | 4.342 | 1 | 0.017 | 2.47 | 1.87 |
| Cs1–Na2 | 4.380 | 1 | 0.018 | 2.32 | 2.06 |
| Cs2–Na3 | 4.391 | 1 | 0.014 | 2.55 | 1.84 |
| Cs6–Na3 | 4.421 | 1 | 0.014 | 2.43 | 1.99 |
| Cs4–Cs6 | 4.149 | 1 | 0.024 | 2.07 | 2.07 |
| Cs5–Cs8 | 4.336 | 1 | 0.017 | 2.17 | 2.17 |
| Cs2–Cs7 | 4.436 | 1 | 0.015 | 2.22 | 2.22 |
| Cs2–Cs8 | 4.456 | 1 | 0.014 | 2.23 | 2.23 |
| Cs4–Cs5 | 4.493 | 1 | 0.015 | 2.25 | 2.25 |
| Cs2–Cs3 | 4.529 | 1 | 0.014 | 2.26 | 2.26 |
| Cs1–Cs7 | 4.531 | 1 | 0.012 | 2.27 | 2.27 |
| Cs1–Cs8 | 4.540 | 1 | 0.013 | 2.27 | 2.27 |

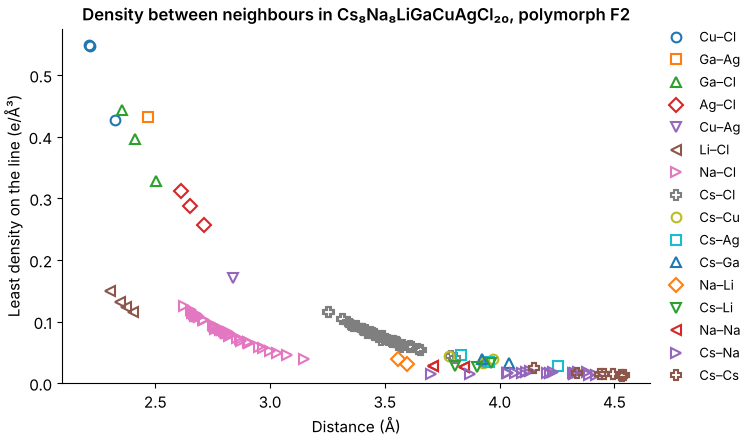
The least electron density on the straight line between each pair of neighbours, against their distance.

This is the density in e/Å³ along the densest contact of each pair of elements, against the share of the way from the first atom to the second.

| Share | Cu–Cl, 2.21 Å | Ga–Ag, 2.47 Å | Ga–Cl, 2.36 Å | Ag–Cl, 2.61 Å | Cu–Ag, 2.84 Å | Li–Cl, 2.30 Å | Na–Cl, 2.62 Å | Cs–Cl, 3.26 Å | Cs–Cu, 3.78 Å | Cs–Ag, 3.83 Å | Cs–Ga, 3.92 Å | Na–Li, 3.56 Å | Cs–Li, 3.96 Å | Na–Na, 3.71 Å | Cs–Na, 4.13 Å | Cs–Cs, 4.15 Å |
| --- | --- | --- | --- | --- | --- | --- | --- | --- | --- | --- | --- | --- | --- | --- | --- | --- |
| 0.15 | 31.2 | 24.8 | 28.9 | 17.5 | 14.9 | 2.41 | 8.06 | 12.2 | 6 | 5.64 | 5.03 | 2.7 | 4.81 | 2.25 | 3.96 | 3.9 |
| 0.20 | 13.2 | 7.73 | 9.64 | 10 | 4.62 | 0.819 | 2.89 | 3.19 | 1.88 | 1.8 | 1.68 | 0.674 | 1.63 | 0.53 | 1.45 | 1.44 |
| 0.25 | 5.13 | 2.62 | 3.26 | 4.58 | 1.6 | 0.319 | 1.04 | 1.5 | 0.971 | 0.936 | 0.87 | 0.185 | 0.83 | 0.141 | 0.718 | 0.722 |
| 0.30 | 2.12 | 1.16 | 1.3 | 1.99 | 0.684 | 0.171 | 0.396 | 0.867 | 0.497 | 0.476 | 0.431 | 0.0664 | 0.401 | 0.0514 | 0.33 | 0.335 |
| 0.35 | 1.03 | 0.69 | 0.676 | 0.922 | 0.357 | 0.151 | 0.182 | 0.485 | 0.24 | 0.229 | 0.203 | 0.0412 | 0.184 | 0.0327 | 0.144 | 0.147 |
| 0.40 | 0.65 | 0.514 | 0.482 | 0.49 | 0.227 | 0.187 | 0.127 | 0.265 | 0.115 | 0.11 | 0.0959 | 0.0393 | 0.0861 | 0.0294 | 0.0641 | 0.0647 |
| 0.45 | 0.55 | 0.443 | 0.444 | 0.335 | 0.179 | 0.259 | 0.142 | 0.156 | 0.062 | 0.0602 | 0.052 | 0.0429 | 0.0474 | 0.0291 | 0.0329 | 0.0324 |
| 0.50 | 0.591 | 0.436 | 0.494 | 0.315 | 0.173 | 0.373 | 0.202 | 0.117 | 0.0452 | 0.0455 | 0.0394 | 0.0476 | 0.0351 | 0.0289 | 0.0221 | 0.0243 |
| 0.55 | 0.733 | 0.506 | 0.616 | 0.381 | 0.214 | 0.545 | 0.311 | 0.132 | 0.0482 | 0.052 | 0.0444 | 0.0515 | 0.0336 | 0.0282 | 0.0193 | 0.0328 |
| 0.60 | 0.963 | 0.729 | 0.818 | 0.533 | 0.33 | 0.793 | 0.489 | 0.2 | 0.0664 | 0.0796 | 0.0641 | 0.0536 | 0.0361 | 0.0277 | 0.0195 | 0.0656 |
| 0.65 | 1.28 | 1.29 | 1.11 | 0.79 | 0.62 | 1.13 | 0.766 | 0.344 | 0.107 | 0.146 | 0.104 | 0.0537 | 0.0394 | 0.0307 | 0.0218 | 0.149 |
| 0.70 | 1.65 | 2.63 | 1.49 | 1.17 | 1.34 | 1.54 | 1.16 | 0.613 | 0.192 | 0.307 | 0.177 | 0.0532 | 0.0419 | 0.0496 | 0.0301 | 0.337 |
| 0.75 | 2.01 | 5.72 | 1.88 | 1.63 | 3.19 | 1.95 | 1.64 | 1.06 | 0.414 | 0.768 | 0.334 | 0.0588 | 0.0456 | 0.14 | 0.0713 | 0.724 |
| 0.80 | 2.89 | 11.6 | 2.48 | 2.1 | 7.66 | 2.63 | 2.12 | 1.66 | 1.17 | 2.28 | 0.818 | 0.108 | 0.0692 | 0.531 | 0.281 | 1.44 |
| 0.85 | 9.46 | 19 | 6.96 | 4.35 | 15.3 | 7.78 | 4.29 | 2.34 | 4.65 | 7.37 | 3.31 | 0.419 | 0.247 | 2.25 | 1.36 | 3.9 |

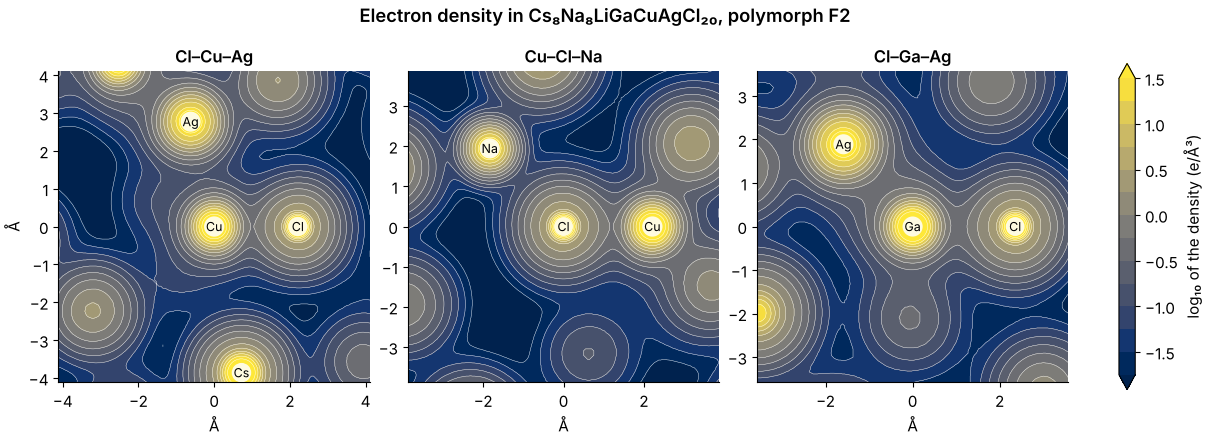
The density of all electrons in planes through Cl–Cu–Ag, Cu–Cl–Na and Cl–Ga–Ag, with contours a quarter of a decade apart. Atoms within 0.35 Å of a plane are labelled.

The electron localisation function, ELF, is near 1 where electrons pair, 0.5 in a uniform gas, and near 0 between closed shells. It was found from the smooth valence orbitals on a grid of 56×64×80 points, so it is only qualitative near a nucleus, and means nothing inside the cores. These are its values along the same lines.

| Share | Cu–Cl | Ga–Ag | Ga–Cl | Ag–Cl | Cu–Ag | Li–Cl | Na–Cl | Cs–Cl | Cs–Cu | Cs–Ag | Cs–Ga | Na–Li | Cs–Li | Na–Na | Cs–Na | Cs–Cs |
| --- | --- | --- | --- | --- | --- | --- | --- | --- | --- | --- | --- | --- | --- | --- | --- | --- |
| 0.25 | 0.09 | 0.19 | 0.13 | 0.58 | 0.22 | 0.14 | 0.33 | 0.90 | 0.90 | 0.90 | 0.90 | 0.11 | 0.89 | 0.08 | 0.89 | 0.90 |
| 0.30 | 0.14 | 0.27 | 0.17 | 0.46 | 0.22 | 0.02 | 0.18 | 0.89 | 0.85 | 0.85 | 0.84 | 0.01 | 0.82 | 0.01 | 0.81 | 0.83 |
| 0.35 | 0.15 | 0.31 | 0.16 | 0.29 | 0.18 | 0.05 | 0.04 | 0.81 | 0.71 | 0.71 | 0.68 | 0.01 | 0.57 | 0.01 | 0.56 | 0.66 |
| 0.40 | 0.13 | 0.38 | 0.17 | 0.15 | 0.16 | 0.28 | 0.02 | 0.56 | 0.34 | 0.33 | 0.29 | 0.02 | 0.18 | 0.02 | 0.17 | 0.25 |
| 0.45 | 0.21 | 0.41 | 0.32 | 0.11 | 0.13 | 0.65 | 0.14 | 0.17 | 0.07 | 0.07 | 0.05 | 0.03 | 0.03 | 0.02 | 0.03 | 0.03 |
| 0.50 | 0.44 | 0.31 | 0.54 | 0.17 | 0.11 | 0.81 | 0.49 | 0.07 | 0.03 | 0.03 | 0.03 | 0.04 | 0.02 | 0.02 | 0.01 | 0.01 |
| 0.55 | 0.68 | 0.21 | 0.73 | 0.41 | 0.13 | 0.85 | 0.75 | 0.13 | 0.04 | 0.06 | 0.05 | 0.04 | 0.03 | 0.02 | 0.01 | 0.03 |
| 0.60 | 0.81 | 0.23 | 0.81 | 0.69 | 0.18 | 0.88 | 0.83 | 0.45 | 0.10 | 0.13 | 0.17 | 0.04 | 0.03 | 0.01 | 0.01 | 0.27 |
| 0.65 | 0.85 | 0.34 | 0.85 | 0.82 | 0.27 | 0.88 | 0.87 | 0.74 | 0.16 | 0.20 | 0.32 | 0.04 | 0.04 | 0.01 | 0.01 | 0.67 |
| 0.70 | 0.84 | 0.49 | 0.85 | 0.86 | 0.41 | 0.87 | 0.88 | 0.85 | 0.19 | 0.26 | 0.37 | 0.03 | 0.03 | 0.01 | 0.01 | 0.83 |
| 0.75 | 0.79 | 0.59 | 0.81 | 0.84 | 0.54 | 0.83 | 0.86 | 0.88 | 0.20 | 0.35 | 0.25 | 0.01 | 0.02 | 0.09 | 0.02 | 0.90 |

| Pair | Mean ELF where the density is least |
| --- | --- |
| Cu–Cl | 0.23 |
| Ga–Ag | 0.36 |
| Ga–Cl | 0.26 |
| Ag–Cl | 0.13 |
| Cu–Ag | 0.11 |
| Li–Cl | 0.02 |
| Na–Cl | 0.02 |
| Cs–Cl | 0.04 |
| Cs–Cu | 0.02 |
| Cs–Ag | 0.02 |
| Cs–Ga | 0.03 |
| Na–Li | 0.02 |
| Cs–Li | 0.02 |
| Na–Na | 0.02 |
| Cs–Na | 0.01 |
| Cs–Cs | 0.01 |

Its maxima above 0.6 that lie over 0.45 Å from every nucleus mark bonding pairs, lone pairs, or the closed outer shell of an anion or a cation. One this close to a heavy atom can lie inside its core. In a void with almost no density the function is unreliable. Those over 0.5 Å beyond the nearest atom's covalent radius aren't listed. This is the highest beside each site.

| Nearest site | ELF | Fractional position | Distance (Å) | Next nearest | Its distance (Å) |
| --- | --- | --- | --- | --- | --- |
| Cs6 | 0.91 | 0.732 0.844 0.038 | 0.90 | Cl1 | 2.97 |
| Cs2 | 0.91 | 0.750 0.391 0.638 | 0.91 | Cl15 | 2.92 |
| Cs3 | 0.91 | 0.750 0.172 0.912 | 0.88 | Cl1 | 2.92 |
| Cs5 | 0.91 | 0.304 0.172 0.825 | 0.91 | Cl1 | 2.77 |
| Cs1 | 0.91 | 0.161 0.766 0.325 | 0.88 | Cl4 | 2.92 |
| Cs7 | 0.91 | 0.696 0.578 0.362 | 0.90 | Cl11 | 2.90 |
| Cs8 | 0.91 | 0.286 0.422 0.600 | 0.90 | Cl15 | 2.91 |
| Cs4 | 0.91 | 0.250 0.953 0.150 | 0.87 | Cl4 | 2.88 |
| Cl20 | 0.90 | 0.589 0.391 0.038 | 0.77 | Cu | 2.66 |
| Cl16 | 0.90 | 0.661 0.734 0.850 | 0.78 | Cu | 2.61 |
| Cl2 | 0.90 | 0.875 0.078 0.112 | 0.79 | Ga | 2.66 |
| Cl18 | 0.90 | 0.089 0.438 0.388 | 0.80 | Ga | 2.82 |
| Cl17 | 0.89 | 0.286 0.406 0.138 | 0.83 | Na7 | 2.06 |
| Cl15 | 0.89 | 0.554 0.312 0.688 | 0.76 | Cu | 2.62 |
| Cl19 | 0.89 | 0.054 0.750 0.138 | 0.80 | Cs1 | 2.91 |
| Cl13 | 0.89 | 0.982 0.484 0.850 | 0.78 | Na8 | 2.01 |
| Cl6 | 0.89 | 0.661 0.188 0.262 | 0.78 | Na5 | 3.12 |
| Cl14 | 0.89 | 0.339 0.609 0.862 | 0.77 | Li | 2.67 |
| Cl8 | 0.88 | 0.089 0.000 0.875 | 0.79 | Li | 2.79 |
| Cl7 | 0.88 | 0.232 0.797 0.588 | 0.80 | Na6 | 2.53 |
| Cl1 | 0.88 | 0.589 0.000 0.950 | 0.81 | Cs3 | 2.72 |
| Cl12 | 0.88 | 0.946 0.703 0.600 | 0.76 | Na6 | 2.03 |
| Cl5 | 0.88 | 0.536 0.688 0.238 | 0.81 | Cs7 | 2.64 |
| Cl3 | 0.88 | 0.893 0.781 0.338 | 0.80 | Cs1 | 2.90 |
| Cl4 | 0.88 | 0.214 0.031 0.362 | 0.82 | Na3 | 2.14 |
| Cl9 | 0.88 | 0.107 0.219 0.638 | 0.79 | Cs5 | 2.96 |
| Cl10 | 0.88 | 0.768 0.000 0.625 | 0.78 | Na6 | 2.38 |
| Cl11 | 0.88 | 0.411 0.531 0.438 | 0.79 | Na5 | 2.65 |
| Ga | 0.67 | 0.875 0.391 0.162 | 1.39 | Ag | 1.99 |
| Ag | 0.63 | 0.929 0.516 0.062 | 0.53 | Cl19 | 2.14 |

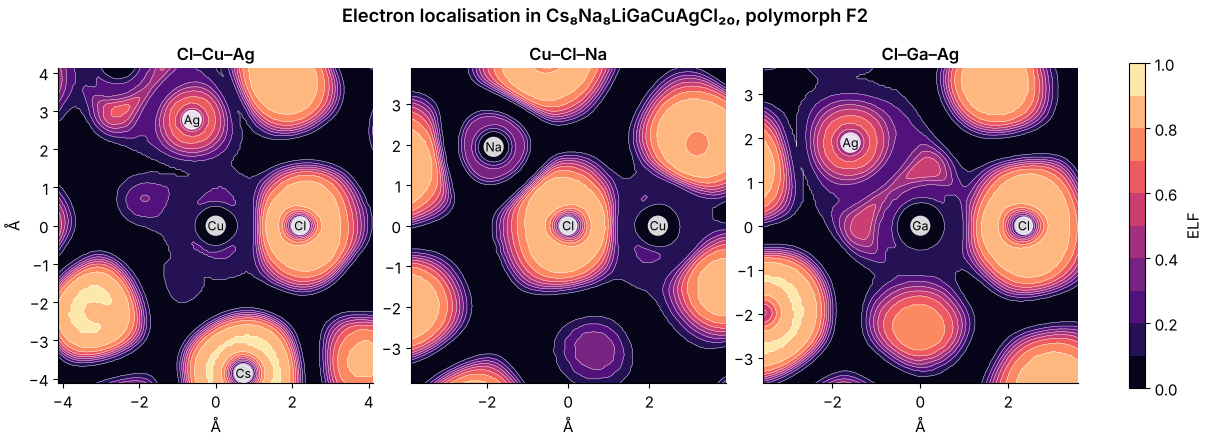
The electron localisation function of the valence electrons in planes through Cl–Cu–Ag, Cu–Cl–Na and Cl–Ga–Ag. Atoms within 0.35 Å of a plane are labelled, and values inside their cores mean nothing. Any specks or ragged edges where the density is low are numerical noise.

VASP averages an electron's electrostatic energy in the smooth density over a small sphere round each nucleus. Between atoms of one element, a lower energy tends to bind the core electrons more tightly. It isn't a core level, which also feels exchange and correlation, and the true shape of the atom's own shells inside its sphere. So calculated core levels can split by more or less. These are VASP's values in eV, with the atoms in order of atomic number.

```
 average (electrostatic) potential at core
       1 -42.9255       2 -51.6178       3 -51.6721       4 -51.6994       5 -51.4771
       6 -51.8376       7 -51.4322       8 -51.8961       9 -51.4391      10-150.7707
      11-151.9545      12-150.9683      13-151.2185      14-151.0076      15-150.9504
      16-151.2180      17-151.0709      18-151.0139      19-151.2337      20-151.0569
      21-150.8627      22-151.2733      23-151.0217      24-151.5554      25-151.4948
      26-151.9928      27-152.1101      28-151.3025      29-151.8264      30 -61.3442
      31-119.1895      32 -96.9691      33 -76.0563      34 -75.9670      35 -75.9606
      36 -75.9802      37 -75.9466      38 -75.8272      39 -76.1581      40 -76.0129
```

| Site | Energy at the core (eV) | Below the element's mean (eV) | Madelung potential of the Bader charges (V) | Of the nominal charges (V) |
| --- | --- | --- | --- | --- |
| Cs1 | -76.056 | +0.07 | -5.79 | -6.88 |
| Cs2 | -75.967 | -0.02 | -5.94 | -7.11 |
| Cs3 | -75.961 | -0.03 | -5.86 | -6.53 |
| Cs4 | -75.980 | -0.01 | -6.07 | -7.54 |
| Cs5 | -75.947 | -0.04 | -5.81 | -6.84 |
| Cs6 | -75.827 | -0.16 | -6.33 | -7.22 |
| Cs7 | -76.158 | +0.17 | -5.67 | -6.67 |
| Cs8 | -76.013 | +0.02 | -6.07 | -7.27 |
| Na1 | -51.618 | -0.02 | -8.12 | -9.60 |
| Na2 | -51.672 | +0.04 | -7.92 | -9.41 |
| Na3 | -51.699 | +0.07 | -8.23 | -10.14 |
| Na4 | -51.477 | -0.16 | -7.98 | -9.53 |
| Na5 | -51.838 | +0.20 | -7.72 | -9.60 |
| Na6 | -51.432 | -0.20 | -8.25 | -9.66 |
| Na7 | -51.896 | +0.26 | -7.53 | -8.41 |
| Na8 | -51.439 | -0.19 | -8.12 | -9.18 |
| Li | -42.925 | 0.00 | -9.56 | -10.95 |
| Ga | -119.189 | 0.00 | -6.38 | -6.81 |
| Cu | -61.344 | 0.00 | -6.86 | -9.07 |
| Ag | -96.969 | 0.00 | -1.26 | -4.37 |
| Cl1 | -150.771 | -0.52 | +6.70 | +7.72 |
| Cl2 | -151.954 | +0.66 | +5.88 | +7.43 |
| Cl3 | -150.968 | -0.33 | +6.91 | +7.76 |
| Cl4 | -151.219 | -0.08 | +7.17 | +7.72 |
| Cl5 | -151.008 | -0.29 | +6.88 | +7.90 |
| Cl6 | -150.950 | -0.34 | +6.76 | +7.35 |
| Cl7 | -151.218 | -0.08 | +7.37 | +8.13 |
| Cl8 | -151.071 | -0.22 | +7.26 | +8.17 |
| Cl9 | -151.014 | -0.28 | +6.92 | +7.67 |
| Cl10 | -151.234 | -0.06 | +7.25 | +8.11 |
| Cl11 | -151.057 | -0.24 | +6.85 | +7.64 |
| Cl12 | -150.863 | -0.43 | +6.75 | +7.57 |
| Cl13 | -151.273 | -0.02 | +6.37 | +9.40 |
| Cl14 | -151.022 | -0.27 | +7.23 | +8.44 |
| Cl15 | -151.555 | +0.26 | +6.47 | +8.82 |
| Cl16 | -151.495 | +0.20 | +5.90 | +8.52 |
| Cl17 | -151.993 | +0.70 | +6.90 | +8.50 |
| Cl18 | -152.110 | +0.81 | +6.72 | +8.10 |
| Cl19 | -151.303 | +0.01 | +6.09 | +8.81 |
| Cl20 | -151.826 | +0.53 | +5.70 | +9.64 |

The Madelung potentials are Ewald sums over point charges at the other nuclei. A higher one binds electrons more tightly, but it leaves out the atom's own charge and the shapes of its neighbours, so it need not follow small shifts. Their energy, E = ½ Σ qV, is -2.82 eV per atom with the Bader charges and -4.08 with the nominal ones.

## Elastic constants of Cs8Na8LiGaCuAgCl20, polymorph F2

The elastic tensor says how hard the crystal is to deform in each way, and so whether it is mechanically stable, how stiff a polycrystal or a film of it would be, and how fast sound travels in it. It is found here by straining the cell a little, relaxing the atoms and reading the stress.

The values are for this polymorph's structure F2-1.

### The set-up

The calculations are in VASP, with the projector augmented-wave method, plane waves up to 600 eV and r²SCAN+rVV10. The cell has 40 atoms, and its k-mesh is 2×2×2, centred on Γ. There is no spin polarisation or spin–orbit coupling. Every distorted cell keeps that mesh and the same Fourier grids, of which the finer is 240×270×360, so that the errors of the grids cancel between cells. VASP calculates one fixed geometry at a time, which is called a point, and a quasi-Newton optimiser outside it moves the atoms between points, with a first guess at the curvatures that it corrects as it goes. The first point of a run starts from rough orbitals in PBE.

These settings move the minimum a little, so the cell was relaxed again, from where an earlier relaxation had ended, and then the atoms alone. The points' volumes were 1158.75, 1182.07, 1159.65, 1159.65, 1159.65, 1159.65, 1159.65, 1159.65, 1159.65, 1159.65, 1159.65, 1159.65 and 1159.65 Å³. The second is a deliberate change, which tests the stress against the energy. A soft crystal's stress depends strongly on where its atoms sit, so the limit on forces is 3 meV/Å, or 6 after eight points. VASP's input for the last of these points was:

```
ENCUT = 600
PREC = Normal
LASPH = True
GGA_COMPAT = False
LMAXMIX = 6
LREAL = False
ISIF = 2
ALGO = Normal
EDIFF = 2e-06
NELM = 100
NELMIN = 14
NBANDS = 193
ISMEAR = 0
SIGMA = 0.03
NGXF = 240
NGYF = 270
NGZF = 360
NGX = 60
NGY = 64
NGZ = 90
AMIX = 0.4
AMIX_MAG = 0.6
BMIX_MAG = 0.3
AMIN = 0.1
METAGGA = R2SCAN
LUSE_VDW = True
IVDW_NL = 2
BPARAM = 11.95
CPARAM = 0.0093
```

At the first point the electrons settled in these cycles, whose columns are the step, the energy in eV, its change, the change of the band energy, the number of evaluations, and the residuals of the orbitals and of the density:

```
DAV:   1    -0.474635805708E+03   -0.47464E+03   -0.12226E+01  4480   0.196E+01    0.841E+00
DAV:   2    -0.474240766583E+03    0.39504E+00   -0.47861E+00  4128   0.216E+01    0.506E+00
DAV:   3    -0.474222874718E+03    0.17892E-01   -0.11570E+00  5600   0.479E+00    0.313E+00
DAV:   4    -0.474221455227E+03    0.14195E-02   -0.93145E-02  4920   0.107E+00    0.205E+00
DAV:   5    -0.474221276518E+03    0.17871E-03   -0.44249E-02  5432   0.101E+00    0.121E+00
DAV:   6    -0.474219997193E+03    0.12793E-02   -0.23395E-02  5192   0.829E-01    0.703E-01
DAV:   7    -0.474219299512E+03    0.69768E-03   -0.13882E-02  5384   0.679E-01    0.236E-01
DAV:   8    -0.474219046832E+03    0.25268E-03   -0.37162E-03  5000   0.455E-01    0.258E-01
DAV:   9    -0.474218840348E+03    0.20648E-03   -0.72646E-04  4760   0.781E-02    0.986E-02
DAV:  10    -0.474219016255E+03   -0.17591E-03   -0.40399E-04  4656   0.103E-01    0.248E-01
DAV:  11    -0.474218921588E+03    0.94667E-04   -0.78571E-05  4440   0.316E-02    0.745E-02
DAV:  12    -0.474218918044E+03    0.35439E-05   -0.16457E-05  4496   0.250E-02    0.672E-02
DAV:  13    -0.474218910168E+03    0.78760E-05   -0.39711E-06  3072   0.888E-03    0.394E-02
DAV:  14    -0.474218904806E+03    0.53628E-05   -0.14417E-06  2576   0.777E-03    0.211E-02
DAV:  15    -0.474218903472E+03    0.13335E-05   -0.99901E-07  2592   0.555E-03
```

For each point the next listing has VASP's last cycle, its energy in eV and its stress, and then the largest force. The stress is in kbar, in the order xx, yy, zz, xy, yz, zx, and is positive in compression. Below, stresses are multiplied by −0.1, to be in GPa and positive in tension, and are put in the order xx, yy, zz, yz, xz, xy.

```
point 1
DAV:  15    -0.474218903472E+03    0.13335E-05   -0.99901E-07  2592   0.555E-03
   1 F= -.47421890E+03 E0= -.47421890E+03  d E =-.418653E-12
  in kB      -0.51028    -0.44854    -0.53676     0.01392     0.05803     0.03642
  largest force 27.0 meV/Å
point 2
DAV:  11    -0.474195240428E+03    0.17068E-05   -0.47332E-06  3160   0.108E-02
   1 F= -.47419524E+03 E0= -.47419524E+03  d E =-.198037E-58
  in kB      -3.98798    -3.97436    -4.04228     0.05026     0.05313     0.04563
  largest force 24.0 meV/Å
point 3
DAV:  12    -0.474219547420E+03    0.15785E-05   -0.10595E-05  3680   0.118E-02
   1 F= -.47421955E+03 E0= -.47421955E+03  d E =-.736286E-70
  in kB      -0.66473    -0.68929    -0.67997     0.00945     0.00115     0.02159
  largest force 9.8 meV/Å
point 4
DAV:   5    -0.474219543765E+03    0.14642E-06   -0.25816E-07  1872   0.230E-03
   1 F= -.47421954E+03 E0= -.47421954E+03  d E =-.138773E-68
  in kB      -0.68117    -0.70507    -0.69569     0.00922     0.00009     0.02202
  largest force 9.9 meV/Å
point 5
DAV:  10    -0.474219679251E+03   -0.13082E-05   -0.12302E-06  2000   0.671E-03
   1 F= -.47421968E+03 E0= -.47421968E+03  d E =-.605423E-68
  in kB      -0.65384    -0.70492    -0.68572     0.00347     0.01174     0.04545
  largest force 14.4 meV/Å
point 6
DAV:   8    -0.474219773628E+03    0.59834E-06   -0.92842E-06  3040   0.120E-02
   1 F= -.47421977E+03 E0= -.47421977E+03  d E =-.154944E-67
  in kB      -0.68882    -0.70327    -0.72119     0.00166    -0.01141     0.03262
  largest force 9.3 meV/Å
point 7
DAV:   7    -0.474219787124E+03   -0.14482E-05   -0.61983E-06  2896   0.108E-02
   1 F= -.47421979E+03 E0= -.47421979E+03  d E =-.499656E-67
  in kB      -0.67228    -0.71925    -0.70212    -0.00341     0.00183     0.03130
  largest force 13.4 meV/Å
point 8
DAV:  14    -0.474214448087E+03   -0.36256E-06   -0.22400E-06  2296   0.640E-03
   1 F= -.47421445E+03 E0= -.47421445E+03  d E =-.571478E-68
  in kB      -0.56666    -0.83663    -0.48643    -0.01330     0.12954     0.02223
  largest force 54.3 meV/Å
point 9
DAV:  14    -0.474219712794E+03   -0.62515E-07   -0.54434E-07  1864   0.477E-03
   1 F= -.47421971E+03 E0= -.47421971E+03  d E =-.221173E-67
  in kB      -0.66818    -0.72266    -0.69363     0.00410     0.01860     0.04245
  largest force 21.3 meV/Å
point 10
DAV:  14    -0.474219788796E+03    0.13337E-07   -0.57508E-08  1712   0.140E-03
   1 F= -.47421979E+03 E0= -.47421979E+03  d E =-.370365E-67
  in kB      -0.67158    -0.72065    -0.70376     0.00494     0.01031     0.03945
  largest force 5.3 meV/Å
point 11
DAV:  14    -0.474219798962E+03    0.22337E-08   -0.29690E-08  1660   0.994E-04
   1 F= -.47421980E+03 E0= -.47421980E+03  d E =-.175290E-67
  in kB      -0.68708    -0.70424    -0.71470     0.01330     0.01074     0.04121
  largest force 3.6 meV/Å
point 12
DAV:  14    -0.474219797955E+03    0.15840E-07   -0.15976E-08  1660   0.598E-04
   1 F= -.47421980E+03 E0= -.47421980E+03  d E =-.195105E-67
  in kB      -0.69044    -0.70522    -0.71567     0.01568     0.00666     0.04079
  largest force 0.7 meV/Å
point 13
DAV:  14    -0.474219797869E+03   -0.97862E-09   -0.10699E-09  1652   0.196E-04
   1 F= -.47421980E+03 E0= -.47421980E+03  d E =-.195808E-67
  in kB      -0.69059    -0.70537    -0.71589     0.01564     0.00669     0.04076
  largest force 1.3 meV/Å
```

The last point's cell, and its atoms' positions in Å and forces in eV/Å, follow. The atoms are in the order 1 Li, 8 Na, 20 Cl, 1 Cu, 1 Ga, 1 Ag and 8 Cs.

```
  volume of cell :     1159.65
      direct lattice vectors                 reciprocal lattice vectors
     9.188609894  0.000402369  0.000844110     0.108827130  0.003239160  0.033949126
    -0.305272085 10.240891134  0.001472694    -0.000006244  0.097644485  0.021424394
    -3.763690752 -2.704027588 12.322863416    -0.000007454 -0.000011891  0.081145084

 POSITION                                       TOTAL-FORCE (eV/Angst)
 -----------------------------------------------------------------------------------
     -0.44100      6.51675     10.04475         0.000171     -0.000139      0.000142
      3.16004      5.77759      7.65955         0.000098     -0.000372     -0.000303
      1.27883     -0.98355      7.34840        -0.000010     -0.000682      0.000138
      7.73714      0.00132      4.52599        -0.000116      0.000239      0.000030
      3.82983      8.66393      4.69860        -0.000101     -0.000636     -0.000217
      2.16126      1.84913      4.28784        -0.000221      0.000101      0.000166
      6.54846      7.58265      7.38390         0.000118     -0.000150     -0.000039
      2.12960      5.59261      0.69934        -0.000053     -0.000305      0.000121
      5.71595      4.68316     10.35295         0.000285      0.000549      0.000297
      1.07194     -2.42561     11.50679         0.000014      0.000089      0.000128
      8.28780      0.57959      1.75570         0.000088      0.000026      0.000145
      6.42541      7.72201      4.56483         0.000221      0.000087     -0.000004
      1.37675     -0.65524      4.68988         0.000196      0.000188      0.000002
      3.16439      6.85962      2.82966         0.000129      0.000206      0.000278
      4.78715      0.90713      3.93030         0.000099      0.000112     -0.000070
      0.24241      6.71691      7.78340         0.000046     -0.000050      0.000010
     -2.69319      7.36486     10.18703         0.000039     -0.000032     -0.000099
     -1.35040     -0.02935      7.30048        -0.000001     -0.000061      0.000124
      3.71091      8.39808      7.35396         0.000095      0.000015      0.000038
      2.51423      3.92400      5.85966         0.000015     -0.000112     -0.000020
      5.84571      4.91878      7.45967         0.000133     -0.000036     -0.000190
      5.59528      1.91202     10.64534        -0.000411      0.000120     -0.000008
     -0.77834      4.40149     10.99901        -0.000230     -0.000027      0.000065
      1.98778      1.06974      9.05245         0.000007     -0.000074      0.000187
      2.96825      4.63919     10.06717        -0.000348      0.000145     -0.000141
      1.84854      2.98536      1.85127         0.000005      0.000150     -0.000014
     -0.70986      2.72277      4.40902        -0.000051      0.000125      0.000004
     -0.18749      7.06214      0.94304        -0.000135     -0.000085      0.000097
      5.17073      4.66434      0.33310         0.000091      0.000356      0.000180
      2.27827      2.64626     10.73767        -0.000224      0.000324     -0.000105
     -0.64939      2.90652      2.00817         0.000112      0.000302      0.000169
      7.87056      4.75115      0.51142        -0.000138     -0.000517     -0.001182
      0.25536      6.17132      4.32333        -0.000067      0.000237     -0.000058
      4.81092      1.68032      7.33468         0.000093      0.000066     -0.000167
      3.97487     -1.16403     10.74116         0.000008     -0.000290      0.000001
      1.98475      9.68497      1.25860        -0.000089      0.000090      0.000255
     -0.79422      0.12711     10.71077         0.000107     -0.000116      0.000080
      5.80653      8.08105      1.03303         0.000149     -0.000032      0.000114
      5.28499      4.41801      3.87727        -0.000049      0.000162     -0.000078
     -0.26129      3.31640      7.81513        -0.000076      0.000029     -0.000077
 -----------------------------------------------------------------------------------
    total drift:                                0.013461     -0.003891      0.011717
```

This is the unstrained structure of polymorph F2. Reduced by its symmetry, with the conventional cell in Å and degrees and one atom of each site, it is:

```
P1; a 9.189, b 10.245, c 13.165, α 101.3, β 106.6, γ 91.7
Cs 0.195 0.695 0.351
Cs 0.778 0.321 0.595
Cs 0.793 0.116 0.872
Cs 0.290 0.973 0.102
Cs 0.278 0.242 0.869
Cs 0.693 0.811 0.084
Cs 0.721 0.514 0.315
Cs 0.248 0.491 0.634
Na 0.623 0.728 0.621
Na 0.385 0.061 0.596
Na 0.996 0.097 0.367
Na 0.604 0.947 0.381
Na 0.387 0.272 0.348
Na 0.988 0.899 0.599
Na 0.274 0.561 0.057
Na 0.989 0.679 0.840
Li 0.314 0.852 0.815
Ga 0.007 0.327 0.163
Cu 0.621 0.488 0.871
Ag 0.889 0.475 0.041
Cl 0.499 0.010 0.934
Cl 0.963 0.094 0.142
Cl 0.879 0.852 0.370
Cl 0.307 0.036 0.381
Cl 0.463 0.730 0.230
Cl 0.657 0.173 0.319
Cl 0.312 0.823 0.632
Cl 0.077 0.937 0.827
Cl 0.101 0.154 0.592
Cl 0.681 0.978 0.597
Cl 0.485 0.509 0.475
Cl 0.905 0.640 0.605
Cl 0.977 0.415 0.864
Cl 0.303 0.665 0.892
Cl 0.527 0.298 0.735
Cl 0.680 0.669 0.817
Cl 0.274 0.331 0.150
Cl 0.081 0.360 0.358
Cl 0.034 0.710 0.076
Cl 0.589 0.463 0.027
Cs has 6 to 9 Cl at 3.26–3.94 Å; Na has 5 or 6 Cl at 2.63–3.20 Å; Li has 4 Cl at 2.30–2.41 Å; Ga has 3 Cl at 2.35–2.50 Å; Cu has 3 Cl at 2.21–2.33 Å; Ag has 3 Cl at 2.61–2.71 Å; Ga–Ag contacts of 2.47 Å.
```

Tensors and directions refer to the frame that has x along a and y in the plane of a and b. In it the conventional cell's vectors, in Å, are:

```
a = 9.1886 0.0004 0.0008
b = -0.3053 10.2409 0.0015
c = -3.7637 -2.7040 12.3229
```

### The strained cells

Hooke's law in Voigt's notation is σ = C ε, where the indices 1 to 6 stand for xx, yy, zz, yz, xz and xy, and a shear is the engineering strain, twice the tensor's entry. The symmetry of this cell leaves 21 independent constants. Each strain gives six stresses, and 6 strains fix them all. Each is taken with both signs, and half the difference of the two stresses is used, which cancels the stress at rest and the term of second order. In each run the first point has the atoms carried along by the strain, and the later ones relax them at a fixed cell. The last geometry is calculated again, from its own orbitals, since the stress settles later than the energy. The forces' change between such repeats is their noise, and can take them a little over the limit.

Strain 1 is ε₁ = 1%.

```
point 1
DAV:  12    -0.474205479090E+03    0.74509E-07   -0.16436E-05  4456   0.246E-02
   1 F= -.47420548E+03 E0= -.47420548E+03  d E =-.465857E-11
  in kB      -4.60758    -2.15284    -1.85202     0.14876     0.21124     0.15952
  largest force 75.6 meV/Å
point 2
DAV:  11    -0.474210274649E+03    0.18533E-05   -0.87542E-06  3540   0.957E-03
   1 F= -.47421027E+03 E0= -.47421027E+03  d E =-.332907E-73
  in kB      -3.19072    -2.19784    -1.65110    -0.03709     0.05947    -0.00686
  largest force 13.2 meV/Å
point 3
DAV:   9    -0.474210397217E+03    0.10571E-05   -0.46895E-06  3064   0.122E-02
   1 F= -.47421040E+03 E0= -.47421040E+03  d E =-.332619E-65
  in kB      -3.22978    -2.18816    -1.65332     0.00516     0.02489    -0.05469
  largest force 24.8 meV/Å
point 4
DAV:   9    -0.474210561628E+03    0.31318E-06   -0.93308E-07  1876   0.765E-03
   1 F= -.47421056E+03 E0= -.47421056E+03  d E =-.869958E-64
  in kB      -3.27418    -2.16813    -1.65105    -0.03079     0.04250    -0.01232
  largest force 14.9 meV/Å
point 5
DAV:  14    -0.474210552710E+03    0.17139E-07   -0.92127E-08  1736   0.193E-03
   1 F= -.47421055E+03 E0= -.47421055E+03  d E =-.289141E-62
  in kB      -3.23644    -2.17179    -1.71711    -0.07642     0.02806    -0.00839
  largest force 15.5 meV/Å
point 6
DAV:  14    -0.474210648910E+03   -0.21701E-07   -0.53868E-08  1664   0.145E-03
   1 F= -.47421065E+03 E0= -.47421065E+03  d E =-.683117E-62
  in kB      -3.21885    -2.20040    -1.69131    -0.05221     0.02985    -0.02697
  largest force 9.3 meV/Å
point 7
DAV:  14    -0.474210629577E+03   -0.12638E-07   -0.37573E-08  1664   0.126E-03
   1 F= -.47421063E+03 E0= -.47421063E+03  d E =-.297576E-62
  in kB      -3.22598    -2.18610    -1.66425    -0.03846     0.03321    -0.02127
  largest force 8.3 meV/Å
point 8
DAV:  14    -0.474210668033E+03   -0.46639E-08   -0.24571E-08  1664   0.103E-03
   1 F= -.47421067E+03 E0= -.47421067E+03  d E =-.531556E-62
  in kB      -3.22862    -2.18879    -1.69228    -0.05203     0.02830    -0.02306
  largest force 2.2 meV/Å
point 9
DAV:  14    -0.474210668217E+03   -0.93642E-08   -0.24838E-09  1664   0.380E-04
   1 F= -.47421067E+03 E0= -.47421067E+03  d E =-.557193E-62
  in kB      -3.22902    -2.18920    -1.69283    -0.05217     0.02811    -0.02292
  largest force 2.1 meV/Å
```

The last point's cell, positions and forces are:

```
  volume of cell :     1171.24
      direct lattice vectors                 reciprocal lattice vectors
     9.280496000  0.000402400  0.000844100     0.107749633  0.003239160  0.033949126
    -0.308324800 10.240891100  0.001472700    -0.000006182  0.097644485  0.021424394
    -3.801327700 -2.704027600 12.322863400    -0.000007380 -0.000011891  0.081145084

 POSITION                                       TOTAL-FORCE (eV/Angst)
 -----------------------------------------------------------------------------------
     -0.47503      6.53133     10.04237        -0.001183      0.000889      0.000300
      3.22836      5.76385      7.65869         0.000354     -0.000342      0.000178
      1.29321     -0.98572      7.34906        -0.000260     -0.001241     -0.000090
      7.84712     -0.01205      4.52736         0.000296     -0.000099     -0.000297
      3.88041      8.65884      4.69524         0.000287      0.000062     -0.000304
      2.18061      1.85155      4.28970        -0.000083      0.000905     -0.001590
      6.62334      7.58192      7.38455         0.000743     -0.000211      0.000329
      2.10365      5.60190      0.69775         0.001010      0.001102      0.001539
      5.77386      4.68258     10.35222         0.000178      0.000102      0.000135
      1.06383     -2.42449     11.50295        -0.000073     -0.000295     -0.000161
      8.37795      0.57754      1.75991         0.000048     -0.000023      0.000067
      6.49109      7.72137      4.56254        -0.000061     -0.000036     -0.000053
      1.39514     -0.65557      4.69119        -0.000081     -0.000078     -0.000028
      3.19190      6.85650      2.82159        -0.000014     -0.000073     -0.000053
      4.80780      0.91038      3.93100         0.000116     -0.000074      0.000068
      0.22544      6.72366      7.78538        -0.000092     -0.000194     -0.000066
     -2.72731      7.38040     10.18937         0.000109      0.000051     -0.000007
     -1.35354     -0.02647      7.29985        -0.000041     -0.000108     -0.000127
      3.74398      8.38721      7.35078         0.000061      0.000033     -0.000078
      2.54533      3.92503      5.86290        -0.000009     -0.000029     -0.000053
      5.91304      4.91023      7.46497        -0.000188      0.000298      0.000251
      5.65587      1.89944     10.65796         0.000094      0.000062     -0.000072
     -0.80559      4.40500     11.00142        -0.000157     -0.000096     -0.000102
      2.01561      1.06860      9.04562        -0.000012     -0.000050     -0.000120
      3.01592      4.63811     10.06906        -0.000286      0.000056      0.000012
      1.84773      2.98978      1.85135         0.000038      0.000053     -0.000111
     -0.71343      2.72521      4.41123         0.000222     -0.000146     -0.000325
     -0.20716      7.06884      0.94486         0.000043      0.000182     -0.000055
      5.25102      4.66883      0.32485         0.000191     -0.000030      0.000268
      2.32252      2.64233     10.72780         0.000013     -0.000113     -0.000060
     -0.65188      2.90789      2.01008        -0.000405     -0.000078     -0.000252
      7.94671      4.74925      0.51208        -0.000515      0.000099      0.001142
      0.26539      6.17872      4.32546        -0.000136     -0.000048     -0.000057
      4.86524      1.66780      7.34053         0.000043     -0.000131     -0.000107
      3.99602     -1.17986     10.74485         0.000007     -0.000142     -0.000006
      1.99532      9.68588      1.25692        -0.000031     -0.000046     -0.000059
     -0.79008      0.14647     10.71258        -0.000082      0.000016     -0.000011
      5.85599      8.08134      1.02805        -0.000088     -0.000086      0.000043
      5.33310      4.41448      3.87417        -0.000013     -0.000072      0.000043
     -0.24941      3.32241      7.81611        -0.000041     -0.000069     -0.000130
 -----------------------------------------------------------------------------------
    total drift:                                0.012690      0.008768     -0.002971
```

Strain 1 reversed is ε₁ = −1%.

```
point 1
DAV:  15    -0.474204499276E+03    0.15620E-05   -0.10846E-06  2592   0.615E-03
   1 F= -.47420450E+03 E0= -.47420450E+03  d E =-.169477E-17
  in kB       3.65562     0.87353     0.52146    -0.17194    -0.21261    -0.09652
  largest force 85.9 meV/Å
point 2
DAV:   9    -0.474208616139E+03   -0.16760E-05   -0.14054E-05  3920   0.183E-02
   1 F= -.47420862E+03 E0= -.47420862E+03  d E =-.605409E-83
  in kB       2.15396     1.04339     0.15594    -0.06037    -0.09398     0.10159
  largest force 17.4 meV/Å
point 3
DAV:   9    -0.474208994545E+03   -0.10291E-05   -0.20851E-06  2624   0.121E-02
   1 F= -.47420899E+03 E0= -.47420899E+03  d E =-.337871E-73
  in kB       2.13253     0.78129     0.12680    -0.15679    -0.10611     0.03131
  largest force 14.8 meV/Å
point 4
DAV:   8    -0.474209243404E+03    0.27621E-06   -0.41566E-06  2464   0.757E-03
   1 F= -.47420924E+03 E0= -.47420924E+03  d E =-.298761E-71
  in kB       2.31795     0.87661     0.18368    -0.14731    -0.11718     0.03339
  largest force 5.6 meV/Å
point 5
DAV:  14    -0.474209247969E+03   -0.49313E-07   -0.29647E-08  1752   0.123E-03
   1 F= -.47420925E+03 E0= -.47420925E+03  d E =-.132730E-71
  in kB       2.32731     0.95111     0.19560    -0.12340    -0.10769     0.05073
  largest force 6.8 meV/Å
point 6
DAV:  14    -0.474209289474E+03   -0.12675E-07   -0.18023E-08  1664   0.109E-03
   1 F= -.47420929E+03 E0= -.47420929E+03  d E =-.336197E-71
  in kB       2.31167     0.91510     0.19412    -0.13724    -0.11191     0.04080
  largest force 1.6 meV/Å
point 7
DAV:  14    -0.474209289448E+03   -0.33651E-08   -0.10637E-09  1660   0.187E-04
   1 F= -.47420929E+03 E0= -.47420929E+03  d E =-.342523E-71
  in kB       2.31118     0.91465     0.19371    -0.13725    -0.11190     0.04074
  largest force 1.6 meV/Å
```

The last point's cell, positions and forces are:

```
  volume of cell :     1148.05
      direct lattice vectors                 reciprocal lattice vectors
     9.096723800  0.000402400  0.000844100     0.109926394  0.003239161  0.033949126
    -0.302219400 10.240891100  0.001472700    -0.000006307  0.097644485  0.021424394
    -3.726053900 -2.704027600 12.322863400    -0.000007529 -0.000011891  0.081145084

 POSITION                                       TOTAL-FORCE (eV/Angst)
 -----------------------------------------------------------------------------------
     -0.42360      6.51429     10.04344        -0.000767     -0.000188     -0.000313
      3.11618      5.79162      7.65607        -0.000791     -0.000613      0.001230
      1.27731     -0.98060      7.34546         0.000381     -0.000232     -0.001368
      7.63402      0.00256      4.52031         0.000399      0.000278      0.000039
      3.78455      8.66081      4.70118         0.000725      0.000712      0.000493
      2.14363      1.83550      4.29426        -0.000595     -0.000250     -0.000302
      6.48640      7.58364      7.38088        -0.000931      0.000259      0.000129
      2.12084      5.58442      0.69725         0.001478      0.000092      0.000163
      5.64573      4.68928     10.35217         0.000307      0.000068     -0.000259
      1.07170     -2.42112     11.50756         0.000261      0.000052     -0.000006
      8.19621      0.58230      1.75203         0.000112      0.000022      0.000178
      6.36030      7.71606      4.56475         0.000090      0.000007      0.000085
      1.35894     -0.66579      4.68566         0.000041     -0.000210      0.000133
      3.13170      6.85539      2.83287         0.000044     -0.000223      0.000019
      4.76121      0.89801      3.92912         0.000338      0.000079     -0.000011
      0.25075      6.71781      7.78049        -0.000156     -0.000137      0.000048
     -2.66904      7.35729     10.18311        -0.000364      0.000141     -0.000132
     -1.33696     -0.03027      7.29866        -0.000100     -0.000086     -0.000135
      3.68488      8.41016      7.35753         0.000022      0.000081      0.000120
      2.49017      3.91961      5.85928         0.000051      0.000041     -0.000060
      5.78756      4.92659      7.45387         0.000197      0.000077     -0.000216
      5.53091      1.93026     10.64099        -0.000591     -0.000021      0.000467
     -0.76514      4.40743     11.00318         0.000275     -0.000086     -0.000134
      1.96848      1.07170      9.05441         0.000031      0.000131      0.000046
      2.91433      4.64808     10.06009        -0.000388      0.000442     -0.000025
      1.85308      2.97699      1.85802        -0.000002      0.000139      0.000096
     -0.70253      2.71215      4.41327        -0.000068      0.000235      0.000192
     -0.18458      7.06170      0.94718         0.000148      0.000467     -0.000101
      5.10001      4.66200      0.33339        -0.000330     -0.000044      0.000197
      2.24605      2.65083     10.73980         0.000009     -0.000241     -0.000043
     -0.64033      2.90388      2.01427         0.000074     -0.000712     -0.000607
      7.79208      4.75103      0.52355         0.000041      0.000371     -0.000043
      0.24628      6.15577      4.32529        -0.000136     -0.000119      0.000219
      4.76989      1.69096      7.32820         0.000089      0.000005     -0.000036
      3.94816     -1.14385     10.74281        -0.000112     -0.000737     -0.000080
      1.97061      9.68178      1.26017        -0.000038      0.000102      0.000186
     -0.79744      0.11689     10.70652         0.000027     -0.000127     -0.000009
      5.74432      8.08323      1.03331        -0.000162      0.000063     -0.000091
      5.23580      4.41533      3.87162         0.000029     -0.000061     -0.000199
     -0.26260      3.31678      7.82233         0.000365      0.000224      0.000128
 -----------------------------------------------------------------------------------
    total drift:                               -0.010458     -0.012410      0.011829
```

Strain 2 is ε₂ = 1%.

```
point 1
DAV:  15    -0.474201822929E+03    0.92165E-07   -0.75014E-07  2624   0.598E-03
   1 F= -.47420182E+03 E0= -.47420182E+03  d E =-.112992E-10
  in kB      -2.13133    -5.50574    -2.03669    -0.31741     0.17753    -0.06581
  largest force 124.7 meV/Å
point 2
DAV:  11    -0.474208169016E+03    0.11544E-05   -0.90455E-06  3560   0.127E-02
   1 F= -.47420817E+03 E0= -.47420817E+03  d E =-.435604E-71
  in kB      -2.11676    -3.62573    -1.98431    -0.22172     0.06009     0.05042
  largest force 19.5 meV/Å
point 3
DAV:   8    -0.474208618517E+03   -0.69274E-07   -0.56835E-06  2864   0.910E-03
   1 F= -.47420862E+03 E0= -.47420862E+03  d E =-.380148E-66
  in kB      -2.11693    -3.63555    -2.00501    -0.20298     0.04484     0.00393
  largest force 12.9 meV/Å
point 4
DAV:   9    -0.474208865396E+03   -0.76555E-06   -0.92039E-07  2064   0.568E-03
   1 F= -.47420887E+03 E0= -.47420887E+03  d E =-.401686E-65
  in kB      -2.15640    -3.66696    -2.05229    -0.19273     0.04721     0.00361
  largest force 8.4 meV/Å
point 5
DAV:  14    -0.474208899285E+03   -0.48789E-07   -0.28026E-07  1824   0.224E-03
   1 F= -.47420890E+03 E0= -.47420890E+03  d E =-.548379E-66
  in kB      -2.20551    -3.59922    -2.04101    -0.14192     0.07014     0.01840
  largest force 10.2 meV/Å
point 6
DAV:  14    -0.474208976705E+03   -0.25895E-07   -0.41590E-08  1664   0.187E-03
   1 F= -.47420898E+03 E0= -.47420898E+03  d E =-.588762E-65
  in kB      -2.19281    -3.54926    -2.05463    -0.16964     0.06268     0.01977
  largest force 5.5 meV/Å
point 7
DAV:  14    -0.474208977222E+03   -0.37660E-07   -0.26747E-08  1664   0.111E-03
   1 F= -.47420898E+03 E0= -.47420898E+03  d E =-.162326E-64
  in kB      -2.19687    -3.54544    -2.04153    -0.16226     0.06067     0.01619
  largest force 3.9 meV/Å
point 8
DAV:  14    -0.474208986295E+03    0.24484E-08   -0.20593E-08  1664   0.857E-04
   1 F= -.47420899E+03 E0= -.47420899E+03  d E =-.107147E-64
  in kB      -2.20064    -3.55220    -2.04567    -0.15815     0.06693     0.01839
  largest force 1.2 meV/Å
point 9
DAV:  14    -0.474208986199E+03    0.54206E-08   -0.18155E-09  1664   0.181E-04
   1 F= -.47420899E+03 E0= -.47420899E+03  d E =-.114142E-64
  in kB      -2.20015    -3.55156    -2.04526    -0.15805     0.06695     0.01840
  largest force 1.1 meV/Å
```

The last point's cell, positions and forces are:

```
  volume of cell :     1171.24
      direct lattice vectors                 reciprocal lattice vectors
     9.188609900  0.000406400  0.000844100     0.108827130  0.003207090  0.033949126
    -0.305272100 10.343300000  0.001472700    -0.000006244  0.096677708  0.021424394
    -3.763690800 -2.731067900 12.322863400    -0.000007454 -0.000011774  0.081145084

 POSITION                                       TOTAL-FORCE (eV/Angst)
 -----------------------------------------------------------------------------------
     -0.44784      6.58476     10.04393         0.000810     -0.000337      0.000596
      3.15360      5.84732      7.65652        -0.000172     -0.000445      0.000067
      1.27522     -1.00363      7.34569        -0.000084      0.000024      0.000068
      7.73291      0.00347      4.52551        -0.000178      0.000478     -0.000172
      3.83193      8.76310      4.69512         0.000098      0.000239     -0.000064
      2.15840      1.86906      4.30265         0.000098     -0.000008     -0.000090
      6.54327      7.66757      7.37867        -0.000135      0.000159      0.000001
      2.13730      5.64970      0.69261        -0.000416     -0.000193      0.000182
      5.71732      4.72139     10.35002        -0.000020      0.000146     -0.000083
      1.08417     -2.46556     11.49889         0.000091      0.000183     -0.000098
      8.28184      0.60883      1.75117        -0.000125      0.000066      0.000101
      6.42844      7.81321      4.55636        -0.000061      0.000012      0.000073
      1.37430     -0.65299      4.68582        -0.000084      0.000045      0.000084
      3.16643      6.93926      2.82741        -0.000054     -0.000004      0.000042
      4.78387      0.92489      3.95789         0.000018      0.000184     -0.000001
      0.24111      6.78550      7.78119        -0.000036     -0.000082     -0.000009
     -2.70413      7.42906     10.18789         0.000043      0.000072     -0.000099
     -1.35463     -0.03214      7.30677        -0.000019      0.000132      0.000022
      3.70656      8.47899      7.35344        -0.000005      0.000129      0.000010
      2.51095      3.96751      5.86227        -0.000075      0.000032      0.000017
      5.84859      4.98040      7.45506         0.000105     -0.000144     -0.000121
      5.62749      1.93432     10.65764         0.000021     -0.000084     -0.000031
     -0.77928      4.47056     11.00752         0.000079     -0.000063     -0.000137
      1.98113      1.06778      9.04950        -0.000071     -0.000103     -0.000066
      2.97125      4.63331     10.03898        -0.000017     -0.000114     -0.000213
      1.84870      3.01057      1.85699         0.000045      0.000059      0.000003
     -0.71310      2.75159      4.40922        -0.000086     -0.000018     -0.000008
     -0.18934      7.11312      0.94148        -0.000008     -0.000068     -0.000111
      5.16655      4.71508      0.32920        -0.000201     -0.000127      0.000134
      2.27837      2.64976     10.73196         0.000094     -0.000011     -0.000120
     -0.64672      2.93841      2.01011         0.000311      0.000040      0.000019
      7.87860      4.79079      0.51434         0.000202     -0.000093     -0.000056
      0.25520      6.23691      4.32519         0.000023     -0.000119      0.000136
      4.81259      1.71857      7.34947        -0.000006      0.000021     -0.000003
      3.98172     -1.15191     10.73876        -0.000104      0.000119     -0.000056
      1.97316      9.77172      1.25769        -0.000040      0.000054      0.000001
     -0.78915      0.09351     10.72208         0.000043     -0.000041      0.000004
      5.81178      8.14942      1.00936        -0.000040      0.000010     -0.000008
      5.27811      4.47397      3.88137        -0.000021     -0.000131      0.000036
     -0.25718      3.35372      7.82858        -0.000026     -0.000019     -0.000049
 -----------------------------------------------------------------------------------
    total drift:                                0.014153      0.005628      0.022214
```

Strain 2 reversed is ε₂ = −1%.

```
point 1
DAV:  14    -0.474201346370E+03   -0.87381E-06   -0.14422E-06  2608   0.822E-03
   1 F= -.47420135E+03 E0= -.47420135E+03  d E =-.281019E-22
  in kB       0.88316     4.66165     0.72965     0.42397    -0.17373     0.16702
  largest force 136.4 meV/Å
point 2
DAV:  10    -0.474208488915E+03   -0.12355E-05   -0.76039E-06  3104   0.121E-02
   1 F= -.47420849E+03 E0= -.47420849E+03  d E =-.155937E-16
  in kB       0.85236     2.47747     0.68844     0.24774    -0.02208     0.01268
  largest force 22.8 meV/Å
point 3
DAV:  10    -0.474208652014E+03   -0.18259E-05   -0.28113E-06  2472   0.122E-02
   1 F= -.47420865E+03 E0= -.47420865E+03  d E =-.288234E-13
  in kB       0.90375     2.35720     0.59472     0.16934    -0.05829     0.02646
  largest force 30.2 meV/Å
point 4
DAV:   8    -0.474209146688E+03   -0.55852E-06   -0.23783E-06  2328   0.864E-03
   1 F= -.47420915E+03 E0= -.47420915E+03  d E =-.117792E-81
  in kB       0.93203     2.48129     0.61470     0.15165    -0.07838     0.03904
  largest force 12.1 meV/Å
point 5
DAV:  14    -0.474209209141E+03   -0.50335E-07   -0.61130E-08  1784   0.129E-03
   1 F= -.47420921E+03 E0= -.47420921E+03  d E =-.117571E-74
  in kB       0.90967     2.46015     0.63122     0.17383    -0.05154     0.06724
  largest force 7.4 meV/Å
point 6
DAV:  14    -0.474209254594E+03   -0.26939E-07   -0.32676E-08  1664   0.136E-03
   1 F= -.47420925E+03 E0= -.47420925E+03  d E =-.748924E-75
  in kB       0.92301     2.42208     0.60518     0.16647    -0.06380     0.04741
  largest force 3.1 meV/Å
point 7
DAV:  14    -0.474209260244E+03    0.79526E-08   -0.25162E-08  1664   0.857E-04
   1 F= -.47420926E+03 E0= -.47420926E+03  d E =-.676349E-75
  in kB       0.91838     2.42713     0.60689     0.16963    -0.06371     0.04893
  largest force 2.0 meV/Å
point 8
DAV:  14    -0.474209260146E+03    0.60754E-09   -0.12835E-09  1664   0.187E-04
   1 F= -.47420926E+03 E0= -.47420926E+03  d E =-.692384E-75
  in kB       0.91945     2.42813     0.60796     0.16957    -0.06370     0.04897
  largest force 2.0 meV/Å
```

The last point's cell, positions and forces are:

```
  volume of cell :     1148.05
      direct lattice vectors                 reciprocal lattice vectors
     9.188609900  0.000398400  0.000844100     0.108827130  0.003271879  0.033949126
    -0.305272100 10.138482200  0.001472700    -0.000006245  0.098630793  0.021424394
    -3.763690800 -2.676987300 12.322863400    -0.000007454 -0.000012011  0.081145084

 POSITION                                       TOTAL-FORCE (eV/Angst)
 -----------------------------------------------------------------------------------
     -0.43888      6.46127     10.04729         0.000718     -0.000773      0.000139
      3.16151      5.71796      7.66280        -0.000434      0.000822      0.000967
      1.29370     -0.95373      7.35026         0.000442      0.000377      0.000477
      7.74765     -0.01897      4.51856         0.000226     -0.000858     -0.000363
      3.82633      8.54761      4.70146         0.000300     -0.000204     -0.000354
      2.16953      1.82388      4.28405         0.000074      0.000064      0.000142
      6.55351      7.50754      7.38634         0.000016     -0.000285      0.000328
      2.10232      5.53450      0.69979        -0.001897     -0.000189     -0.000495
      5.70691      4.64378     10.35300         0.000026      0.000087     -0.000034
      1.05646     -2.37864     11.51989        -0.000118     -0.000165     -0.000208
      8.29458      0.54861      1.75840         0.000289      0.000584      0.000149
      6.42088      7.62043      4.57097         0.000071      0.000084     -0.000053
      1.38164     -0.66500      4.69168         0.000160      0.000174     -0.000066
      3.15729      6.76894      2.82731         0.000062     -0.000017      0.000013
      4.79033      0.87604      3.90572         0.000035     -0.000116      0.000257
      0.24954      6.65794      7.78839         0.000092      0.000222     -0.000102
     -2.68483      7.30677     10.18491         0.000133     -0.000072     -0.000005
     -1.33871     -0.02457      7.28926        -0.000012     -0.000003     -0.000005
      3.72040      8.32220      7.35497         0.000066     -0.000003      0.000013
      2.52054      3.88213      5.85986         0.000156      0.000042     -0.000022
      5.84320      4.86405      7.46490         0.000067      0.000193      0.000000
      5.56350      1.89089     10.63787        -0.000044      0.000082      0.000082
     -0.78372      4.34034     10.99305         0.000058      0.000104     -0.000011
      2.00117      1.07829      9.05202         0.000056     -0.000003      0.000089
      2.96203      4.65228     10.09346        -0.000293      0.000059      0.000479
      1.85145      2.95514      1.85196         0.000099     -0.000009     -0.000006
     -0.70495      2.68462      4.41159         0.000117     -0.000176     -0.000213
     -0.19649      7.01236      0.94652        -0.000208     -0.000634     -0.000109
      5.17837      4.61493      0.33233         0.000791      0.000251     -0.000388
      2.28305      2.64745     10.74113        -0.000002     -0.000045     -0.000079
     -0.64662      2.87131      2.01050        -0.000006      0.000239     -0.000348
      7.86131      4.70717      0.51557        -0.001679      0.000426     -0.000169
      0.25367      6.09875      4.32278         0.000004      0.000003      0.000025
      4.81988      1.64796      7.31875         0.000337     -0.000213     -0.000359
      3.96549     -1.17625     10.74508         0.000207      0.000234     -0.000058
      1.99413      9.59360      1.26035        -0.000156     -0.000182      0.000094
     -0.79669      0.16635     10.69555         0.000048     -0.000209      0.000054
      5.79206      8.01196      1.05510         0.000093     -0.000067     -0.000072
      5.29069      4.35288      3.86643        -0.000006      0.000038      0.000233
     -0.26277      3.28730      7.80445         0.000110      0.000139     -0.000022
 -----------------------------------------------------------------------------------
    total drift:                               -0.004431     -0.014025      0.002775
```

Strain 3 is ε₃ = 1%.

```
point 1
DAV:  15    -0.474203102902E+03   -0.31451E-06   -0.83744E-07  2608   0.665E-03
   1 F= -.47420310E+03 E0= -.47420310E+03  d E =-.135916E-77
  in kB      -1.82018    -2.02499    -5.20569    -0.00813     0.08224     0.18447
  largest force 104.2 meV/Å
point 2
DAV:  12    -0.474208569075E+03    0.61813E-07   -0.40381E-06  2800   0.806E-03
   1 F= -.47420857E+03 E0= -.47420857E+03  d E =-.977622E-62
  in kB      -1.53694    -2.03248    -3.52320     0.18358     0.07228    -0.04862
  largest force 21.2 meV/Å
point 3
DAV:   9    -0.474208742513E+03   -0.11105E-05   -0.12658E-06  2588   0.657E-03
   1 F= -.47420874E+03 E0= -.47420874E+03  d E =-.244327E-59
  in kB      -1.51924    -2.02482    -3.53496     0.16417     0.05353    -0.02034
  largest force 15.7 meV/Å
point 4
DAV:   8    -0.474208996963E+03    0.54181E-06   -0.24351E-06  2392   0.919E-03
   1 F= -.47420900E+03 E0= -.47420900E+03  d E =-.259760E-58
  in kB      -1.59507    -2.03259    -3.66416     0.18173     0.06481    -0.00548
  largest force 6.8 meV/Å
point 5
DAV:  14    -0.474209000770E+03   -0.25684E-07   -0.67689E-08  1736   0.211E-03
   1 F= -.47420900E+03 E0= -.47420900E+03  d E =-.252286E-56
  in kB      -1.55708    -2.03806    -3.65565     0.17095     0.06989    -0.00980
  largest force 6.2 meV/Å
point 6
DAV:  14    -0.474209056657E+03   -0.94624E-08   -0.27646E-08  1660   0.978E-04
   1 F= -.47420906E+03 E0= -.47420906E+03  d E =-.753323E-56
  in kB      -1.56136    -2.03804    -3.63586     0.17445     0.06477    -0.01723
  largest force 3.5 meV/Å
point 7
DAV:  14    -0.474209064547E+03   -0.16320E-07   -0.15499E-08  1664   0.719E-04
   1 F= -.47420906E+03 E0= -.47420906E+03  d E =-.131454E-55
  in kB      -1.55799    -2.04372    -3.62208     0.17765     0.06115    -0.01743
  largest force 2.6 meV/Å
point 8
DAV:  14    -0.474209064603E+03   -0.20700E-08   -0.64676E-10  1664   0.148E-04
   1 F= -.47420906E+03 E0= -.47420906E+03  d E =-.257848E-55
  in kB      -1.55774    -2.04352    -3.62179     0.17767     0.06115    -0.01743
  largest force 2.5 meV/Å
```

The last point's cell, positions and forces are:

```
  volume of cell :     1171.24
      direct lattice vectors                 reciprocal lattice vectors
     9.188609900  0.000402400  0.000852500     0.108827130  0.003239161  0.033612996
    -0.305272100 10.240891100  0.001487400    -0.000006244  0.097644486  0.021212271
    -3.763690800 -2.704027600 12.446092000    -0.000007453 -0.000011891  0.080341668

 POSITION                                       TOTAL-FORCE (eV/Angst)
 -----------------------------------------------------------------------------------
     -0.45209      6.50169     10.14679         0.001102      0.000070     -0.001013
      3.16110      5.77276      7.74950         0.000820     -0.001570     -0.000659
      1.28293     -0.97313      7.41151         0.000228     -0.000080      0.000397
      7.73825      0.01629      4.57507        -0.001878     -0.000605      0.001568
      3.84273      8.66677      4.75103         0.000079     -0.000049     -0.000034
      2.17567      1.86682      4.32361        -0.001942     -0.000280     -0.000041
      6.55131      7.58133      7.46469         0.000088      0.000077     -0.000349
      2.15988      5.59708      0.71655         0.000206      0.000627      0.000225
      5.70047      4.66096     10.44463         0.000623     -0.000520     -0.000029
      1.04396     -2.44151     11.63232         0.000122      0.000179     -0.000057
      8.28174      0.58317      1.78322         0.000005     -0.000016     -0.000213
      6.43686      7.72704      4.62134         0.000011     -0.000004     -0.000067
      1.38833     -0.63768      4.74329        -0.000011     -0.000001     -0.000251
      3.17962      6.87924      2.85132         0.000008     -0.000051      0.000072
      4.80356      0.92099      4.00317         0.000090      0.000020     -0.000134
      0.24140      6.72618      7.87471         0.000096      0.000133     -0.000166
     -2.70445      7.35328     10.28472         0.000052      0.000271      0.000210
     -1.34712     -0.02275      7.36661         0.000002      0.000064      0.000174
      3.71074      8.39639      7.42006        -0.000049     -0.000131      0.000242
      2.52322      3.93695      5.91619        -0.000005      0.000118      0.000001
      5.84282      4.91402      7.54330        -0.000151      0.000417      0.000467
      5.55281      1.88876     10.74263         0.000331      0.000136     -0.000383
     -0.79456      4.37104     11.08482        -0.000030      0.000207     -0.000080
      1.97887      1.06859      9.15685        -0.000034     -0.000028     -0.000308
      2.95414      4.64223     10.17045         0.000010     -0.000046     -0.000104
      1.85746      2.98679      1.87040         0.000034      0.000060     -0.000201
     -0.69385      2.74105      4.43378         0.000422     -0.000308     -0.000039
     -0.17445      7.04051      0.94906         0.000070      0.000249     -0.000062
      5.17035      4.66721      0.32819        -0.000349     -0.000086      0.000545
      2.27230      2.64374     10.84805         0.000292      0.000390     -0.000331
     -0.64332      2.91187      2.02684         0.000056      0.000020     -0.000214
      7.87040      4.73364      0.50446        -0.000080     -0.000082      0.000595
      0.27558      6.19315      4.37203         0.000038      0.000181      0.000072
      4.79983      1.67445      7.41642        -0.000149      0.000306      0.000169
      3.95094     -1.19190     10.84632        -0.000005      0.000011      0.000026
      1.96877      9.68456      1.26885         0.000014      0.000072     -0.000115
     -0.80892      0.12975     10.80634        -0.000093     -0.000006      0.000207
      5.82202      8.07840      1.03947         0.000050      0.000100     -0.000036
      5.29415      4.43026      3.91898        -0.000222      0.000119     -0.000231
     -0.25396      3.32051      7.87548         0.000148      0.000035      0.000147
 -----------------------------------------------------------------------------------
    total drift:                               -0.006991     -0.033274     -0.010344
```

Strain 3 reversed is ε₃ = −1%.

```
point 1
DAV:  14    -0.474202306713E+03   -0.20673E-06   -0.16058E-06  2600   0.863E-03
   1 F= -.47420231E+03 E0= -.47420231E+03  d E =-.126491E-20
  in kB       0.53711     0.73548     4.30857     0.04846    -0.07467    -0.11398
  largest force 113.0 meV/Å
point 2
DAV:  11    -0.474208544756E+03    0.13965E-05   -0.44837E-06  2816   0.131E-02
   1 F= -.47420854E+03 E0= -.47420854E+03  d E =-.172407E-20
  in kB       0.22589     0.82392     2.45280    -0.17344    -0.07822     0.13435
  largest force 13.7 meV/Å
point 3
DAV:   9    -0.474208398878E+03   -0.84262E-06   -0.74632E-06  3164   0.170E-02
   1 F= -.47420840E+03 E0= -.47420840E+03  d E =-.242670E-17
  in kB       0.26158     0.52801     2.39651    -0.22072    -0.02232     0.10214
  largest force 19.8 meV/Å
point 4
DAV:   9    -0.474208851829E+03   -0.14083E-05   -0.30083E-06  2648   0.920E-03
   1 F= -.47420885E+03 E0= -.47420885E+03  d E =-.327356E-14
  in kB       0.27003     0.76433     2.49355    -0.18124    -0.05972     0.12918
  largest force 12.9 meV/Å
point 5
DAV:  14    -0.474208736938E+03   -0.14697E-08   -0.89782E-08  1792   0.162E-03
   1 F= -.47420874E+03 E0= -.47420874E+03  d E =-.169285E-11
  in kB       0.26995     0.67503     2.45464    -0.16483    -0.05392     0.11974
  largest force 18.6 meV/Å
point 6
DAV:  14    -0.474208934782E+03   -0.61737E-08   -0.50266E-08  1688   0.125E-03
   1 F= -.47420893E+03 E0= -.47420893E+03  d E =-.196282E-11
  in kB       0.29087     0.69975     2.48050    -0.18550    -0.06858     0.11436
  largest force 3.9 meV/Å
point 7
DAV:  14    -0.474208956047E+03    0.23807E-07   -0.29388E-08  1664   0.102E-03
   1 F= -.47420896E+03 E0= -.47420896E+03  d E =-.225008E-11
  in kB       0.28555     0.71253     2.46137    -0.18884    -0.07849     0.12314
  largest force 3.7 meV/Å
point 8
DAV:  14    -0.474208967988E+03    0.42201E-09   -0.24462E-08  1664   0.100E-03
   1 F= -.47420897E+03 E0= -.47420897E+03  d E =-.333911E-11
  in kB       0.29344     0.69634     2.44132    -0.20235    -0.08828     0.11877
  largest force 4.7 meV/Å
point 9
DAV:  14    -0.474208672228E+03    0.16880E-08   -0.10903E-07  1728   0.216E-03
   1 F= -.47420867E+03 E0= -.47420867E+03  d E =-.132952E-10
  in kB       0.34834     0.61770     2.37700    -0.27031    -0.13155     0.08315
  largest force 18.5 meV/Å
point 10
DAV:  14    -0.474208987942E+03    0.18517E-07   -0.82165E-08  1728   0.132E-03
   1 F= -.47420899E+03 E0= -.47420899E+03  d E =-.451397E-11
  in kB       0.30473     0.68173     2.44446    -0.21236    -0.09369     0.10540
  largest force 3.9 meV/Å
point 11
DAV:  14    -0.474208987912E+03   -0.18201E-07   -0.24153E-09  1648   0.221E-04
   1 F= -.47420899E+03 E0= -.47420899E+03  d E =-.457233E-11
  in kB       0.30184     0.67890     2.44173    -0.21243    -0.09375     0.10532
  largest force 3.9 meV/Å
```

The last point's cell, positions and forces are:

```
  volume of cell :     1148.05
      direct lattice vectors                 reciprocal lattice vectors
     9.188609900  0.000402400  0.000835700     0.108827129  0.003239160  0.034292047
    -0.305272100 10.240891100  0.001458000    -0.000006244  0.097644485  0.021640802
    -3.763690800 -2.704027600 12.199634800    -0.000007454 -0.000011892  0.081964731

 POSITION                                       TOTAL-FORCE (eV/Angst)
 -----------------------------------------------------------------------------------
     -0.44087      6.53535      9.94343         0.001036      0.000036      0.000866
      3.15268      5.78544      7.57114        -0.000353     -0.000293     -0.000070
      1.28208     -0.99203      7.28915        -0.000238     -0.000530     -0.000264
      7.74885     -0.02284      4.46446         0.000109     -0.000037      0.001095
      3.82280      8.64878      4.64280         0.000933     -0.001016      0.000245
      2.16342      1.82294      4.25683        -0.001335      0.000811     -0.000037
      6.54731      7.58213      7.30409        -0.000899      0.000327      0.000701
      2.07881      5.59183      0.67796        -0.002518      0.000188     -0.002901
      5.71089      4.70694     10.25134         0.000585     -0.000030      0.000206
      1.09355     -2.40514     11.37915        -0.000135      0.000253     -0.000229
      8.29766      0.57910      1.72671         0.000266     -0.000142      0.000031
      6.41888      7.71019      4.50818         0.000111      0.000007      0.000090
      1.37355     -0.67818      4.63773         0.000077      0.000210      0.000075
      3.14823      6.83369      2.80352         0.000072     -0.000213      0.000065
      4.78022      0.88438      3.85693         0.000113      0.000104      0.000190
      0.24462      6.70966      7.69500         0.000016      0.000036      0.000066
     -2.68834      7.38164     10.08906        -0.000163     -0.000182     -0.000071
     -1.34606     -0.03771      7.23014         0.000027      0.000163      0.000051
      3.71505      8.39920      7.28685         0.000118      0.000172     -0.000059
      2.50970      3.90684      5.80660         0.000291     -0.000094     -0.000079
      5.84636      4.92271      7.37891         0.000181     -0.000067      0.000096
      5.62805      1.93816     10.54953         0.000078     -0.000101     -0.000238
     -0.77739      4.43434     10.91321         0.000019      0.000163     -0.000265
      2.00180      1.07503      8.94526         0.000144     -0.000012     -0.000223
      2.96901      4.64812      9.96596         0.000090     -0.000642     -0.000234
      1.84569      2.98447      1.83920         0.000138     -0.000011     -0.000110
     -0.72090      2.70049      4.38724         0.000094     -0.000130     -0.000004
     -0.21121      7.08823      0.94071        -0.000161      0.000146     -0.000072
      5.17593      4.66822      0.33465         0.000120     -0.000050      0.000051
      2.28910      2.65168     10.62222         0.000089     -0.000016     -0.000119
     -0.64721      2.90386      1.99537        -0.000369      0.000530      0.000137
      7.86763      4.76808      0.52684         0.000225      0.000107      0.001128
      0.23920      6.14498      4.27770         0.000112      0.000002      0.000018
      4.83219      1.68085      7.24914         0.000189     -0.000108      0.000031
      3.99420     -1.13378     10.63752         0.000027      0.000348      0.000029
      1.99868      9.68356      1.24800         0.000092      0.000010     -0.000036
     -0.78050      0.13295     10.61432         0.000060      0.000024      0.000071
      5.78484      8.08975      1.02601         0.000209     -0.000060      0.000052
      5.27799      4.40200      3.83400         0.000217      0.000005     -0.000100
     -0.26704      3.31459      7.75872         0.000333      0.000091     -0.000186
 -----------------------------------------------------------------------------------
    total drift:                               -0.005153      0.001880     -0.000277
```

Strain 4 is ε₄ = 1.5%.

```
point 1
DAV:  14    -0.474209069366E+03    0.13078E-05   -0.15658E-06  2608   0.869E-03
   1 F= -.47420907E+03 E0= -.47420907E+03  d E =-.242421E-19
  in kB      -0.34633    -0.37424    -0.52390    -0.21023    -2.02400     0.01919
  largest force 84.6 meV/Å
point 2
DAV:  11    -0.474213700921E+03    0.39768E-06   -0.31071E-06  2512   0.773E-03
   1 F= -.47421370E+03 E0= -.47421370E+03  d E =-.194479E-13
  in kB      -0.56413    -0.75103    -0.54257    -0.10168    -0.99544     0.19675
  largest force 17.6 meV/Å
point 3
DAV:   9    -0.474213789612E+03   -0.76457E-06   -0.35048E-06  2776   0.683E-03
   1 F= -.47421379E+03 E0= -.47421379E+03  d E =-.482906E-13
  in kB      -0.61943    -0.49902    -0.64303    -0.08618    -1.00109     0.25163
  largest force 17.5 meV/Å
point 4
DAV:   8    -0.474214097781E+03    0.64050E-07   -0.15849E-06  2280   0.579E-03
   1 F= -.47421410E+03 E0= -.47421410E+03  d E =-.202019E-12
  in kB      -0.57822    -0.62145    -0.61512    -0.11350    -1.07716     0.18783
  largest force 12.8 meV/Å
point 5
DAV:  14    -0.474213998204E+03    0.54824E-08   -0.92109E-08  1800   0.186E-03
   1 F= -.47421400E+03 E0= -.47421400E+03  d E =-.772281E-12
  in kB      -0.51761    -0.69987    -0.58897    -0.15111    -1.10091     0.16564
  largest force 16.1 meV/Å
point 6
DAV:  14    -0.474214139035E+03    0.19951E-07   -0.33536E-08  1680   0.999E-04
   1 F= -.47421414E+03 E0= -.47421414E+03  d E =-.738505E-11
  in kB      -0.55324    -0.63553    -0.59242    -0.12438    -1.07097     0.18551
  largest force 2.4 meV/Å
point 7
DAV:  14    -0.474214138987E+03    0.36525E-08   -0.88388E-10  1664   0.194E-04
   1 F= -.47421414E+03 E0= -.47421414E+03  d E =-.194579E-80
  in kB      -0.55227    -0.63448    -0.59146    -0.12427    -1.07099     0.18555
  largest force 2.4 meV/Å
```

The last point's cell, positions and forces are:

```
  volume of cell :     1159.58
      direct lattice vectors                 reciprocal lattice vectors
     9.188609900  0.000408700  0.000847100     0.108827130  0.002984710  0.033926741
    -0.305272100 10.240902100  0.078279400    -0.000006244  0.097489287  0.020693224
    -3.763690800 -2.611606100 12.302583200    -0.000007454 -0.000620514  0.081149738

 POSITION                                       TOTAL-FORCE (eV/Angst)
 -----------------------------------------------------------------------------------
     -0.43661      6.59404     10.08684        -0.001142     -0.001785     -0.001089
      3.15101      5.83583      7.69736        -0.000192      0.000098     -0.000385
      1.28585     -0.91993      7.35349        -0.000080      0.000627     -0.000097
      7.73285      0.03533      4.53073         0.000531      0.000199     -0.000366
      3.82390      8.70003      4.76530        -0.000238     -0.000289     -0.000197
      2.16497      1.88903      4.31465         0.000811      0.000253     -0.000498
      6.54814      7.64455      7.44229         0.000041      0.000013      0.000166
      2.14912      5.59637      0.75311         0.000443      0.000419     -0.000008
      5.72016      4.75703     10.37839         0.000380     -0.000207      0.000042
      1.07504     -2.34816     11.47133        -0.000156      0.000155     -0.000261
      8.27929      0.58802      1.77555         0.000061      0.000412      0.000188
      6.41963      7.76234      4.62575        -0.000027      0.000009      0.000432
      1.37879     -0.62240      4.68669        -0.000066      0.000024      0.000356
      3.16492      6.88671      2.88847        -0.000105      0.000014      0.000392
      4.78729      0.95291      3.95006        -0.000091      0.000164      0.000260
      0.24430      6.77355      7.82387         0.000010     -0.000130     -0.000062
     -2.68769      7.43938     10.23661        -0.000227     -0.000161     -0.000344
     -1.34369      0.02654      7.30315        -0.000032      0.000191      0.000170
      3.71271      8.46052      7.42594        -0.000079      0.000007      0.000183
      2.51277      3.97119      5.89049        -0.000003     -0.000159      0.000367
      5.83924      4.98151      7.49611        -0.000108     -0.000165      0.000280
      5.59411      1.99093     10.64727        -0.000111      0.000148     -0.000636
     -0.77181      4.47384     11.01878        -0.000201     -0.000241     -0.000281
      1.98832      1.14472      9.06840         0.000051      0.000367     -0.000154
      2.96790      4.71603     10.10889         0.000088     -0.000452     -0.000340
      1.84277      2.99185      1.86804        -0.000044      0.000217      0.000130
     -0.70573      2.75029      4.42997        -0.000031      0.000010      0.000411
     -0.17551      7.05754      0.98032        -0.000065     -0.000342     -0.000194
      5.15561      4.65465      0.37741        -0.000166      0.000107      0.000026
      2.26289      2.72028     10.75639         0.000237     -0.000466     -0.000032
     -0.65619      2.91827      2.02728        -0.000053     -0.000846     -0.000012
      7.86566      4.75503      0.52089         0.001167      0.000664      0.000643
      0.24650      6.21081      4.36934        -0.000108     -0.000062      0.000323
      4.81764      1.73419      7.34580         0.000056      0.000019     -0.000021
      3.98676     -1.09075     10.73640         0.000221      0.000860     -0.000166
      1.97757      9.70017      1.32861        -0.000246      0.000071      0.000184
     -0.79818      0.20973     10.71879        -0.000212      0.000368     -0.000089
      5.81681      8.07172      1.08782         0.000004     -0.000021      0.000224
      5.29584      4.45482      3.92125        -0.000125     -0.000105      0.000382
     -0.27348      3.37857      7.83680        -0.000192      0.000013      0.000075
 -----------------------------------------------------------------------------------
    total drift:                                0.012805      0.009262      0.017846
```

Strain 4 reversed is ε₄ = −1.5%.

```
point 1
DAV:  17    -0.474208811711E+03    0.11449E-05   -0.66590E-07  2424   0.300E-03
   1 F= -.47420881E+03 E0= -.47420881E+03  d E =-.539175E-12
  in kB      -0.99822    -0.91411    -0.77950     0.25116     2.02899     0.07748
  largest force 77.5 meV/Å
point 2
DAV:  11    -0.474214297953E+03    0.68960E-06   -0.52263E-06  2776   0.876E-03
   1 F= -.47421430E+03 E0= -.47421430E+03  d E =-.181304E-77
  in kB      -0.83418    -0.64076    -0.82017     0.13468     1.01441    -0.12933
  largest force 12.4 meV/Å
point 3
DAV:   9    -0.474214403191E+03   -0.75104E-06   -0.17550E-06  2532   0.828E-03
   1 F= -.47421440E+03 E0= -.47421440E+03  d E =-.950514E-69
  in kB      -0.78754    -0.87850    -0.81226     0.06154     0.95461    -0.20959
  largest force 10.0 meV/Å
point 4
DAV:   7    -0.474214595329E+03   -0.73021E-06   -0.53966E-06  2664   0.155E-02
   1 F= -.47421460E+03 E0= -.47421460E+03  d E =-.670759E-66
  in kB      -0.74245    -0.79364    -0.76937     0.08110     0.99670    -0.16620
  largest force 9.9 meV/Å
point 5
DAV:  14    -0.474213745542E+03    0.82022E-07   -0.36023E-07  1856   0.347E-03
   1 F= -.47421375E+03 E0= -.47421375E+03  d E =-.300271E-66
  in kB      -0.83786    -0.64606    -0.89891     0.10567     1.06226    -0.07606
  largest force 15.8 meV/Å
point 6
DAV:  14    -0.474214626022E+03   -0.15280E-09   -0.75720E-07  1832   0.290E-03
   1 F= -.47421463E+03 E0= -.47421463E+03  d E =-.666847E-65
  in kB      -0.76550    -0.76897    -0.80801     0.08400     1.00503    -0.15067
  largest force 8.0 meV/Å
point 7
DAV:  14    -0.474214640626E+03    0.11896E-08   -0.24758E-08  1664   0.101E-03
   1 F= -.47421464E+03 E0= -.47421464E+03  d E =-.125802E-65
  in kB      -0.76807    -0.74872    -0.82639     0.08180     1.00059    -0.14773
  largest force 6.9 meV/Å
point 8
DAV:  14    -0.474214658176E+03   -0.13570E-07   -0.38162E-08  1664   0.139E-03
   1 F= -.47421466E+03 E0= -.47421466E+03  d E =-.162541E-65
  in kB      -0.74531    -0.76368    -0.81690     0.07323     0.99754    -0.15250
  largest force 2.1 meV/Å
point 9
DAV:  14    -0.474214658226E+03    0.34597E-08   -0.82065E-10  1664   0.142E-04
   1 F= -.47421466E+03 E0= -.47421466E+03  d E =-.166656E-65
  in kB      -0.75020    -0.76895    -0.82191     0.07315     0.99762    -0.15252
  largest force 2.1 meV/Å
```

The last point's cell, positions and forces are:

```
  volume of cell :     1159.58
      direct lattice vectors                 reciprocal lattice vectors
     9.188609900  0.000396100  0.000841100     0.108827129  0.003493975  0.033975331
    -0.305272100 10.240880100 -0.075334000    -0.000006245  0.097810670  0.022157974
    -3.763690800 -2.796449100 12.343143600    -0.000007454  0.000596730  0.081149560

 POSITION                                       TOTAL-FORCE (eV/Angst)
 -----------------------------------------------------------------------------------
     -0.45315      6.45432     10.00825         0.001880     -0.000319     -0.000048
      3.17563      5.72225      7.63282        -0.000823      0.000141     -0.000140
      1.28278     -1.03927      7.33671        -0.000989      0.001114     -0.000012
      7.74772     -0.03911      4.51263        -0.001564     -0.001421     -0.000310
      3.84061      8.62161      4.62751        -0.000117      0.000222      0.000265
      2.16074      1.81361      4.26717         0.000093      0.000075      0.000039
      6.54998      7.52316      7.32604         0.000112     -0.000161     -0.000383
      2.09534      5.58733      0.63216        -0.001080     -0.000039      0.000693
      5.71068      4.60520     10.32529         0.000324      0.000130      0.000324
      1.06334     -2.49891     11.55403         0.000093     -0.000148      0.000168
      8.29140      0.56903      1.73353         0.000287     -0.000084      0.000062
      6.43295      7.67682      4.50177         0.000117     -0.000059      0.000094
      1.37948     -0.68772      4.68821        -0.000089      0.000102      0.000087
      3.16016      6.82578      2.76439        -0.000045     -0.000078      0.000086
      4.78883      0.85918      3.91338        -0.000098     -0.000096     -0.000170
      0.24322      6.67090      7.75045         0.000051      0.000034      0.000002
     -2.70619      7.29239     10.13923         0.000569      0.000081     -0.000126
     -1.35061     -0.08422      7.29222         0.000144     -0.000034      0.000020
      3.71399      8.33655      7.27984         0.000043     -0.000062      0.000021
      2.52055      3.88096      5.83478         0.000056     -0.000150      0.000000
      5.85557      4.85659      7.42490         0.000012     -0.000060     -0.000000
      5.59708      1.83049     10.64713         0.000442      0.000034     -0.000630
     -0.78743      4.33478     10.97687         0.000103     -0.000042     -0.000309
      1.99053      0.99754      9.03329         0.000077      0.000103      0.000121
      2.96866      4.56251     10.03033        -0.000338      0.000811      0.000119
      1.85239      2.97423      1.83419        -0.000045      0.000075     -0.000048
     -0.71070      2.69249      4.38854        -0.000162      0.000242     -0.000201
     -0.20698      7.06388      0.90854         0.000104     -0.000317     -0.000094
      5.18318      4.67074      0.28588        -0.000064      0.000101      0.000058
      2.29196      2.57146     10.71798        -0.000029      0.000103     -0.000077
     -0.64207      2.89245      1.98979         0.000213     -0.000144     -0.000170
      7.86954      4.74292      0.50371         0.000065      0.000905      0.001039
      0.26731      6.13099      4.28186        -0.000000     -0.000034     -0.000099
      4.81200      1.62498      7.32322        -0.000006     -0.000131     -0.000246
      3.95575     -1.23880     10.74719         0.000369     -0.000692     -0.000250
      1.98510      9.66711      1.19166        -0.000023      0.000004     -0.000132
     -0.78954      0.04357     10.69703         0.000109     -0.000077      0.000005
      5.79068      8.08706      0.97797         0.000210     -0.000086      0.000338
      5.27448      4.37874      3.82972         0.000010     -0.000046      0.000044
     -0.24547      3.26037      7.79381        -0.000016      0.000004     -0.000138
 -----------------------------------------------------------------------------------
    total drift:                                0.017652      0.013207     -0.002726
```

Strain 5 is ε₅ = 1.5%.

```
point 1
DAV:  15    -0.474211269957E+03    0.65096E-06   -0.94167E-07  2624   0.585E-03
   1 F= -.47421127E+03 E0= -.47421127E+03  d E =-.578150E-15
  in kB      -0.44356    -0.85150    -0.43203     0.28231    -0.02855    -1.61738
  largest force 66.6 meV/Å
point 2
DAV:  10    -0.474214103385E+03    0.17631E-06   -0.46018E-06  2872   0.135E-02
   1 F= -.47421410E+03 E0= -.47421410E+03  d E =-.204067E-13
  in kB      -0.81394    -0.49595    -0.95848     0.18180     0.18455    -0.81439
  largest force 21.4 meV/Å
point 3
DAV:  10    -0.474214492683E+03   -0.26284E-06   -0.14563E-06  2208   0.120E-02
   1 F= -.47421449E+03 E0= -.47421449E+03  d E =-.348797E-77
  in kB      -0.76529    -0.79673    -0.75153     0.18541     0.23149    -0.82863
  largest force 18.3 meV/Å
point 4
DAV:   8    -0.474214837939E+03   -0.15858E-05   -0.68024E-06  3000   0.129E-02
   1 F= -.47421484E+03 E0= -.47421484E+03  d E =-.236643E-69
  in kB      -0.70076    -0.74278    -0.73133     0.19294     0.16926    -0.93598
  largest force 6.7 meV/Å
point 5
DAV:  14    -0.474214860680E+03    0.15312E-07   -0.28063E-08  1672   0.122E-03
   1 F= -.47421486E+03 E0= -.47421486E+03  d E =-.838209E-64
  in kB      -0.74021    -0.69782    -0.76728     0.20401     0.17326    -0.91753
  largest force 3.8 meV/Å
point 6
DAV:  14    -0.474214883642E+03   -0.12973E-07   -0.52619E-08  1664   0.177E-03
   1 F= -.47421488E+03 E0= -.47421488E+03  d E =-.633032E-63
  in kB      -0.72394    -0.72369    -0.76186     0.19353     0.17572    -0.91510
  largest force 1.6 meV/Å
point 7
DAV:  14    -0.474214883925E+03   -0.32924E-08   -0.12390E-09  1664   0.200E-04
   1 F= -.47421488E+03 E0= -.47421488E+03  d E =-.924217E-63
  in kB      -0.72789    -0.72748    -0.76592     0.19342     0.17563    -0.91500
  largest force 1.6 meV/Å
```

The last point's cell, positions and forces are:

```
  volume of cell :     1159.58
      direct lattice vectors                 reciprocal lattice vectors
     9.188616200  0.000402400  0.069758700     0.108578619  0.003239161  0.033134787
    -0.305261100 10.240891100 -0.000816800    -0.000166937  0.097644485  0.021425646
    -3.671269300 -2.704027600 12.294635700    -0.000616077 -0.000011892  0.081149705

 POSITION                                       TOTAL-FORCE (eV/Angst)
 -----------------------------------------------------------------------------------
     -0.36735      6.51371     10.03828        -0.000258     -0.000274      0.001513
      3.21107      5.78028      7.68049         0.000118      0.000308      0.000867
      1.33472     -0.98480      7.36658        -0.000443     -0.000121     -0.000644
      7.78608     -0.00364      4.58793         0.000001     -0.000001     -0.000251
      3.86365      8.66867      4.72797        -0.000080     -0.000515     -0.000262
      2.19682      1.85206      4.30521        -0.000137      0.000106      0.000079
      6.59818      7.58688      7.43570         0.000046     -0.000011     -0.000059
      2.15776      5.59643      0.73424         0.000892     -0.000964      0.000050
      5.79468      4.68241     10.39804        -0.000307     -0.000026     -0.000270
      1.15099     -2.43022     11.49841         0.000161      0.000224      0.000000
      8.30420      0.57924      1.81565         0.000004      0.000050      0.000132
      6.45869      7.72922      4.60934         0.000173     -0.000178      0.000025
      1.41323     -0.65504      4.70557         0.000150     -0.000194     -0.000061
      3.19106      6.86261      2.86220        -0.000080     -0.000093      0.000048
      4.81740      0.91130      3.95325         0.000099     -0.000031      0.000138
      0.30627      6.70891      7.77998        -0.000101     -0.000044      0.000447
     -2.61922      7.36052     10.17504        -0.000656      0.000231     -0.000225
     -1.29720     -0.03609      7.30080         0.000089      0.000023     -0.000184
      3.76390      8.40372      7.38457        -0.000042     -0.000191      0.000005
      2.55688      3.92444      5.87926        -0.000157     -0.000049      0.000199
      5.90515      4.92658      7.49067        -0.000031      0.000015     -0.000071
      5.66460      1.91424     10.65933         0.000646      0.000512      0.000273
     -0.69645      4.39736     10.99214        -0.000194      0.000597      0.000254
      2.05042      1.07601      9.06347         0.000178     -0.000265     -0.000069
      3.05401      4.64499     10.09229        -0.000144     -0.000323     -0.000301
      1.86104      2.98833      1.86759        -0.000110     -0.000091      0.000059
     -0.68707      2.71947      4.40816         0.000126      0.000388     -0.000172
     -0.17723      7.04340      0.95418        -0.000386      0.000296     -0.000056
      5.17249      4.66056      0.37447         0.000037      0.000042      0.000159
      2.36355      2.64825     10.74849        -0.000194      0.000827     -0.000496
     -0.63326      2.90580      2.00539         0.000295      0.000046     -0.000500
      7.87130      4.73845      0.56735         0.000107     -0.000341     -0.000326
      0.28018      6.16242      4.33733        -0.000147     -0.000056      0.000055
      4.87118      1.68982      7.35272         0.000261      0.000001      0.000085
      4.05040     -1.15130     10.76890         0.000106     -0.000250     -0.000223
      1.98867      9.67218      1.27667        -0.000158     -0.000009     -0.000005
     -0.72472      0.12576     10.71575        -0.000208      0.000060     -0.000162
      5.82361      8.09531      1.07299         0.000074      0.000137      0.000007
      5.32380      4.42823      3.91245         0.000155      0.000036      0.000108
     -0.21739      3.30407      7.81514         0.000114      0.000126     -0.000161
 -----------------------------------------------------------------------------------
    total drift:                                0.006455     -0.000797      0.002948
```

Strain 5 reversed is ε₅ = −1.5%.

```
point 1
DAV:  15    -0.474210666205E+03    0.17867E-05   -0.80216E-07  2624   0.447E-03
   1 F= -.47421067E+03 E0= -.47421067E+03  d E =-.595688E-15
  in kB      -0.83491    -0.50861    -0.88777    -0.26099     0.03133     1.68038
  largest force 61.8 meV/Å
point 2
DAV:   9    -0.474214255450E+03   -0.19226E-05   -0.80457E-06  3164   0.113E-02
   1 F= -.47421426E+03 E0= -.47421426E+03  d E =-.497351E-11
  in kB      -0.64014    -0.87219    -0.57403    -0.19748    -0.14896     0.95936
  largest force 13.6 meV/Å
point 3
DAV:  10    -0.474214375404E+03    0.15028E-05   -0.29921E-06  2648   0.161E-02
   1 F= -.47421438E+03 E0= -.47421438E+03  d E =-.230946E-78
  in kB      -0.60292    -0.65731    -0.60826    -0.17826    -0.23244     0.89740
  largest force 25.6 meV/Å
point 4
DAV:   9    -0.474214583113E+03    0.14634E-06   -0.43997E-06  3024   0.122E-02
   1 F= -.47421458E+03 E0= -.47421458E+03  d E =-.793430E-75
  in kB      -0.56927    -0.61669    -0.56689    -0.20786    -0.20164     0.97319
  largest force 25.2 meV/Å
point 5
DAV:  14    -0.474214598995E+03    0.11823E-08   -0.56237E-08  1712   0.171E-03
   1 F= -.47421460E+03 E0= -.47421460E+03  d E =-.190697E-71
  in kB      -0.59585    -0.69910    -0.64454    -0.24479    -0.18303     1.02018
  largest force 8.6 meV/Å
point 6
DAV:  14    -0.474214658151E+03    0.13202E-07   -0.29116E-08  1664   0.867E-04
   1 F= -.47421466E+03 E0= -.47421466E+03  d E =-.514996E-72
  in kB      -0.60893    -0.66482    -0.63320    -0.21847    -0.19500     0.99893
  largest force 5.9 meV/Å
point 7
DAV:  14    -0.474214635905E+03    0.62151E-07   -0.35696E-08  1664   0.135E-03
   1 F= -.47421464E+03 E0= -.47421464E+03  d E =-.226518E-72
  in kB      -0.60019    -0.63512    -0.64381    -0.22623    -0.21245     0.98140
  largest force 14.7 meV/Å
point 8
DAV:  14    -0.474214680788E+03   -0.51012E-07   -0.21525E-08  1664   0.111E-03
   1 F= -.47421468E+03 E0= -.47421468E+03  d E =-.858468E-72
  in kB      -0.60037    -0.65687    -0.64043    -0.22488    -0.19910     0.98986
  largest force 2.0 meV/Å
point 9
DAV:  14    -0.474214680740E+03    0.53733E-08   -0.10052E-09  1664   0.152E-04
   1 F= -.47421468E+03 E0= -.47421468E+03  d E =-.877231E-72
  in kB      -0.60077    -0.65734    -0.64077    -0.22481    -0.19907     0.98982
  largest force 2.0 meV/Å
```

The last point's cell, positions and forces are:

```
  volume of cell :     1159.58
      direct lattice vectors                 reciprocal lattice vectors
     9.188603600  0.000402400 -0.068070500     0.109087884  0.003239160  0.034767285
    -0.305283100 10.240891100  0.003762200     0.000154447  0.097644486  0.021425552
    -3.856112300 -2.704027600 12.351091100     0.000601168 -0.000011891  0.081149593

 POSITION                                       TOTAL-FORCE (eV/Angst)
 -----------------------------------------------------------------------------------
     -0.52611      6.53286     10.05042        -0.000943      0.000441      0.000827
      3.11746      5.77678      7.63707        -0.000423      0.000257      0.000273
      1.22687     -0.98177      7.32778         0.000265      0.000054      0.000075
      7.69628      0.00334      4.46360         0.000187      0.000112     -0.000367
      3.79828      8.65313      4.66985         0.000824     -0.000393     -0.000427
      2.13088      1.83850      4.27703         0.000241     -0.001890      0.000594
      6.49965      7.57932      7.32536        -0.000085      0.000042      0.000000
      2.09901      5.59110      0.65865         0.000869     -0.000753      0.000383
      5.62967      4.68637     10.30578        -0.000284      0.000004      0.000251
      0.98614     -2.41657     11.51881        -0.000078      0.000022     -0.000354
      8.27250      0.57934      1.69744        -0.000035      0.000113     -0.000130
      6.39474      7.71265      4.51774         0.000014      0.000095     -0.000121
      1.34242     -0.66158      4.67292         0.000086      0.000091      0.000017
      3.13770      6.85299      2.79597        -0.000059      0.000201     -0.000106
      4.75779      0.89790      3.90804        -0.000013      0.000070     -0.000026
      0.17763      6.72902      7.78835         0.000053     -0.000006     -0.000155
     -2.77494      7.37428     10.19660         0.000362      0.000101      0.000055
     -1.39990     -0.02224      7.29922         0.000006     -0.000010      0.000063
      3.66068      8.39362      7.32376        -0.000069      0.000151      0.000011
      2.47471      3.92102      5.84242        -0.000010     -0.000099     -0.000059
      5.78955      4.91102      7.42704         0.000005      0.000115     -0.000168
      5.52010      1.91077     10.63109         0.000078      0.000145     -0.000654
     -0.86679      4.41362     11.00515         0.000016     -0.000070     -0.000046
      1.92683      1.06349      9.03987         0.000005      0.000175     -0.000035
      2.87763      4.63680     10.03992         0.000084      0.000211     -0.000010
      1.83803      2.98186      1.84167         0.000002      0.000028     -0.000063
     -0.73191      2.72259      4.41356        -0.000070      0.000318      0.000025
     -0.20116      7.07974      0.93323         0.000001     -0.000075      0.000010
      5.17085      4.67014      0.28897        -0.000041     -0.000085      0.000236
      2.19621      2.64416     10.72381         0.000247      0.000097     -0.000289
     -0.66199      2.90607      2.01510        -0.000015     -0.000182     -0.000211
      7.87032      4.76097      0.45990        -0.001369      0.000031      0.000485
      0.23189      6.17498      4.31028        -0.000086     -0.000031      0.000020
      4.75577      1.66909      7.31553         0.000144      0.000173     -0.000054
      3.89312     -1.17728     10.71673        -0.000031      0.000183     -0.000024
      1.97871      9.69524      1.24171         0.000004     -0.000022      0.000012
     -0.86680      0.13250     10.70415        -0.000057      0.000036     -0.000032
      5.78747      8.06860      0.99258         0.000053      0.000215     -0.000058
      5.24575      4.40355      3.83870         0.000190      0.000190      0.000053
     -0.30212      3.33256      7.81882        -0.000067     -0.000052      0.000004
 -----------------------------------------------------------------------------------
    total drift:                                0.013920      0.008162     -0.004029
```

Strain 6 is ε₆ = 1.5%.

```
point 1
DAV:  14    -0.474208545867E+03    0.15914E-05   -0.15429E-06  2600   0.774E-03
   1 F= -.47420855E+03 E0= -.47420855E+03  d E =-.996637E-78
  in kB      -0.37744    -1.18260    -0.72919    -2.09244    -0.22829     0.32012
  largest force 63.0 meV/Å
point 2
DAV:  11    -0.474211482766E+03    0.12649E-05   -0.52812E-06  3016   0.124E-02
   1 F= -.47421148E+03 E0= -.47421148E+03  d E =-.574602E-73
  in kB      -0.65896    -0.83948    -0.48126    -1.09605    -0.14056     0.19295
  largest force 53.4 meV/Å
point 3
DAV:  11    -0.474211196550E+03   -0.13420E-05   -0.72407E-06  3272   0.816E-03
   1 F= -.47421120E+03 E0= -.47421120E+03  d E =-.329952E-70
  in kB      -0.51485    -1.02933    -0.32062    -1.11293    -0.03531     0.26545
  largest force 41.6 meV/Å
point 4
DAV:   9    -0.474212599765E+03   -0.37442E-06   -0.63997E-06  3216   0.117E-02
   1 F= -.47421260E+03 E0= -.47421260E+03  d E =-.149633E-70
  in kB      -0.59889    -0.96221    -0.49536    -1.22554    -0.10554     0.20516
  largest force 8.9 meV/Å
point 5
DAV:  14    -0.474212731131E+03   -0.41895E-07   -0.14289E-07  1776   0.223E-03
   1 F= -.47421273E+03 E0= -.47421273E+03  d E =-.511365E-70
  in kB      -0.52987    -0.95460    -0.42692    -1.27653    -0.10028     0.23144
  largest force 10.1 meV/Å
point 6
DAV:  14    -0.474212806598E+03    0.24014E-07   -0.26004E-08  1664   0.100E-03
   1 F= -.47421281E+03 E0= -.47421281E+03  d E =-.107329E-68
  in kB      -0.52277    -0.99705    -0.44180    -1.27672    -0.10924     0.21503
  largest force 6.5 meV/Å
point 7
DAV:  14    -0.474212830925E+03    0.63555E-08   -0.62974E-08  1664   0.143E-03
   1 F= -.47421283E+03 E0= -.47421283E+03  d E =-.278220E-68
  in kB      -0.52025    -0.97524    -0.43508    -1.26015    -0.10861     0.22640
  largest force 5.1 meV/Å
point 8
DAV:  14    -0.474212834009E+03   -0.16771E-07   -0.19929E-08  1664   0.769E-04
   1 F= -.47421283E+03 E0= -.47421283E+03  d E =-.520219E-68
  in kB      -0.52269    -0.98446    -0.42644    -1.25502    -0.10326     0.22738
  largest force 7.3 meV/Å
point 9
DAV:  14    -0.474212837516E+03    0.28216E-07   -0.24670E-08  1664   0.715E-04
   1 F= -.47421284E+03 E0= -.47421284E+03  d E =-.491237E-68
  in kB      -0.51992    -0.98924    -0.43409    -1.26596    -0.10481     0.22146
  largest force 2.2 meV/Å
point 10
DAV:  14    -0.474212837471E+03    0.10550E-09   -0.88598E-10  1664   0.162E-04
   1 F= -.47421284E+03 E0= -.47421284E+03  d E =-.507100E-68
  in kB      -0.51976    -0.98911    -0.43395    -1.26599    -0.10482     0.22148
  largest force 2.2 meV/Å
```

The last point's cell, positions and forces are:

```
  volume of cell :     1159.58
      direct lattice vectors                 reciprocal lattice vectors
     9.188612900  0.069317000  0.000844100     0.108808957  0.002423093  0.033949126
    -0.228465400 10.238601600  0.001472700    -0.000738620  0.097650025  0.021424394
    -3.783971000 -2.732255300 12.322863400    -0.000007365 -0.000011836  0.081145084

 POSITION                                       TOTAL-FORCE (eV/Angst)
 -----------------------------------------------------------------------------------
     -0.38893      6.50158     10.03932        -0.000156     -0.000737      0.002070
      3.17941      5.80533      7.66804        -0.000020     -0.000151     -0.000091
      1.26849     -0.97394      7.34660        -0.001023     -0.001133     -0.000296
      7.72459      0.06443      4.52282        -0.000022     -0.000589     -0.000517
      3.89619      8.69297      4.70645        -0.000154     -0.000216     -0.000236
      2.17885      1.86686      4.29117         0.000352      0.000103     -0.000358
      6.60204      7.63089      7.38591         0.000006     -0.000044      0.000126
      2.21841      5.60447      0.70286         0.000262      0.000478      0.000457
      5.75013      4.72759     10.35289        -0.000385      0.002047     -0.000639
      1.06140     -2.44561     11.49545        -0.000082     -0.000042      0.000089
      8.28577      0.65725      1.75457         0.000025      0.000024      0.000159
      6.49222      7.76876      4.56990         0.000043      0.000065     -0.000086
      1.37568     -0.63644      4.68621         0.000082      0.000021     -0.000112
      3.23194      6.89053      2.83239         0.000004      0.000133     -0.000200
      4.80366      0.93609      3.94225         0.000003     -0.000046     -0.000147
      0.29004      6.71964      7.77579         0.000057      0.000075      0.000190
     -2.63926      7.34834     10.18653        -0.000030     -0.000265     -0.000042
     -1.35937     -0.03891      7.29614         0.000170      0.000002      0.000008
      3.76504      8.42379      7.36269         0.000091      0.000056     -0.000082
      2.54121      3.94706      5.85918        -0.000053      0.000019     -0.000105
      5.86503      4.96602      7.46590         0.000125     -0.000024     -0.000112
      5.60965      1.95179     10.63564         0.000123     -0.000012      0.000071
     -0.73972      4.38193     10.98617         0.000061      0.000006      0.000074
      1.97724      1.09189      9.05316         0.000057      0.000036      0.000213
      2.99597      4.64281     10.06971         0.000289     -0.000261      0.000187
      1.87353      2.99539      1.84983         0.000090     -0.000006      0.000043
     -0.68222      2.72489      4.40527         0.000034     -0.000059     -0.000019
     -0.11041      7.06284      0.93313         0.000151      0.000065      0.000156
      5.19966      4.68012      0.33979        -0.000018      0.000133     -0.000058
      2.27275      2.66838     10.75381         0.000305      0.000241      0.000011
     -0.62624      2.91636      2.00547         0.000093      0.000027     -0.000244
      7.92104      4.83150      0.49559        -0.001100     -0.000630     -0.000536
      0.31975      6.17904      4.30908         0.000097      0.000064     -0.000097
      4.80535      1.71968      7.34823        -0.000002      0.000060      0.000122
      3.95123     -1.11876     10.75330         0.000203      0.000445      0.000060
      2.05603      9.69905      1.24841         0.000051     -0.000055     -0.000011
     -0.79081      0.11081     10.70421         0.000086     -0.000036      0.000033
      5.88041      8.11787      1.05016         0.000010      0.000106     -0.000013
      5.32450      4.44995      3.89590         0.000059      0.000035     -0.000076
     -0.25055      3.31795      7.79442         0.000115      0.000067      0.000011
 -----------------------------------------------------------------------------------
    total drift:                                0.013699     -0.003179      0.011482
```

Strain 6 reversed is ε₆ = −1.5%.

```
point 1
DAV:  15    -0.474208604863E+03    0.81159E-06   -0.10261E-06  2616   0.643E-03
   1 F= -.47420860E+03 E0= -.47420860E+03  d E =-.966424E-20
  in kB      -0.84904    -0.07195    -0.64276     2.08789     0.23279    -0.22305
  largest force 64.8 meV/Å
point 2
DAV:  11    -0.474213558286E+03    0.41407E-06   -0.77588E-06  3264   0.114E-02
   1 F= -.47421356E+03 E0= -.47421356E+03  d E =-.195339E-72
  in kB      -0.78559    -0.44506    -1.04257     1.20177     0.12580    -0.13455
  largest force 12.2 meV/Å
point 3
DAV:   9    -0.474213812560E+03    0.34516E-06   -0.17105E-06  2456   0.113E-02
   1 F= -.47421381E+03 E0= -.47421381E+03  d E =-.146848E-69
  in kB      -0.72697    -0.45493    -1.05610     1.18589     0.07448    -0.17872
  largest force 13.1 meV/Å
point 4
DAV:   8    -0.474213920131E+03   -0.15519E-05   -0.59861E-06  3040   0.824E-03
   1 F= -.47421392E+03 E0= -.47421392E+03  d E =-.163625E-67
  in kB      -0.73092    -0.44888    -1.03920     1.20282     0.07474    -0.17105
  largest force 14.6 meV/Å
point 5
DAV:  14    -0.474213953967E+03    0.31832E-08   -0.10490E-07  1680   0.145E-03
   1 F= -.47421395E+03 E0= -.47421395E+03  d E =-.442377E-65
  in kB      -0.74165    -0.42635    -1.03488     1.20843     0.07259    -0.16303
  largest force 7.8 meV/Å
point 6
DAV:  14    -0.474213982674E+03   -0.19078E-07   -0.42787E-08  1672   0.102E-03
   1 F= -.47421398E+03 E0= -.47421398E+03  d E =-.117489E-64
  in kB      -0.73548    -0.42750    -1.03853     1.18136     0.06815    -0.15816
  largest force 3.7 meV/Å
point 7
DAV:  14    -0.474213996489E+03    0.40018E-10   -0.49275E-08  1664   0.139E-03
   1 F= -.47421400E+03 E0= -.47421400E+03  d E =-.781619E-65
  in kB      -0.73956    -0.42599    -1.04667     1.18855     0.06684    -0.15310
  largest force 5.7 meV/Å
point 8
DAV:  14    -0.474213911495E+03    0.92477E-08   -0.27776E-07  1688   0.324E-03
   1 F= -.47421391E+03 E0= -.47421391E+03  d E =-.476478E-65
  in kB      -0.72100    -0.44428    -1.06009     1.20340     0.07232    -0.15195
  largest force 4.1 meV/Å
point 9
DAV:  14    -0.474213997259E+03   -0.31650E-09   -0.61819E-08  1664   0.100E-03
   1 F= -.47421400E+03 E0= -.47421400E+03  d E =-.958006E-65
  in kB      -0.71916    -0.44281    -1.04539     1.19535     0.07048    -0.15511
  largest force 7.7 meV/Å
point 10
DAV:  14    -0.474206809390E+03    0.54453E-07   -0.19081E-06  2424   0.733E-03
   1 F= -.47420681E+03 E0= -.47420681E+03  d E =-.441911E-60
  in kB      -0.70760    -0.43224    -0.93771     1.05042     0.02779    -0.17414
  largest force 103.1 meV/Å
point 11
DAV:  14    -0.474214013642E+03    0.17910E-06   -0.93400E-07  1944   0.479E-03
   1 F= -.47421401E+03 E0= -.47421401E+03  d E =-.130496E-64
  in kB      -0.71456    -0.44261    -1.05512     1.17247     0.05981    -0.15159
  largest force 5.2 meV/Å
point 12
DAV:  14    -0.474213714335E+03    0.16542E-07   -0.28987E-07  1768   0.399E-03
   1 F= -.47421371E+03 E0= -.47421371E+03  d E =-.840023E-64
  in kB      -0.70853    -0.46093    -1.04301     1.13924     0.04265    -0.14598
  largest force 18.7 meV/Å
point 13
DAV:  14    -0.474214012742E+03   -0.45278E-07   -0.18483E-07  1768   0.323E-03
   1 F= -.47421401E+03 E0= -.47421401E+03  d E =-.200868E-64
  in kB      -0.72449    -0.45372    -1.05429     1.17332     0.06048    -0.14827
  largest force 4.1 meV/Å
point 14
DAV:  14    -0.474214012768E+03   -0.16043E-08   -0.24802E-09  1664   0.299E-04
   1 F= -.47421401E+03 E0= -.47421401E+03  d E =-.207891E-64
  in kB      -0.71602    -0.44501    -1.04525     1.17337     0.06075    -0.14846
  largest force 4.7 meV/Å
```

The last point's cell, positions and forces are:

```
  volume of cell :     1159.58
      direct lattice vectors                 reciprocal lattice vectors
     9.188606900 -0.068512200  0.000844100     0.108857546  0.004055592  0.033949126
    -0.382078800 10.243180600  0.001472700     0.000726130  0.097649932  0.021424394
    -3.743410600 -2.675799900 12.322863400    -0.000007543 -0.000011948  0.081145084

 POSITION                                       TOTAL-FORCE (eV/Angst)
 -----------------------------------------------------------------------------------
     -0.49837      6.54143     10.04697        -0.000311      0.000422      0.000845
      3.14808      5.75132      7.65041        -0.002355      0.000159      0.000913
      1.30087     -0.99348      7.35168         0.000340      0.000062     -0.000154
      7.76384     -0.07668      4.52546         0.001397     -0.000588      0.000149
      3.76616      8.62926      4.69044         0.000108     -0.000179      0.000439
      2.14847      1.82438      4.28829         0.000596     -0.000163     -0.000631
      6.49831      7.53277      7.38063        -0.000895     -0.000315      0.000586
      2.02236      5.58334      0.69206        -0.001039     -0.000328      0.000103
      5.67383      4.64159     10.35389         0.000433      0.001256      0.000206
      1.07835     -2.39883     11.51671        -0.000159      0.000066      0.000160
      8.29027      0.50244      1.75715        -0.000295     -0.000125      0.000026
      6.35816      7.66797      4.55916        -0.000013     -0.000213      0.000011
      1.38185     -0.68106      4.69316        -0.000191     -0.000300      0.000112
      3.09277      6.82568      2.82355         0.000031     -0.000089      0.000075
      4.76987      0.87327      3.91582        -0.000153     -0.000097     -0.000143
      0.19497      6.71709      7.79005        -0.000142     -0.000151      0.000170
     -2.75061      7.38710     10.18517        -0.000062     -0.000242      0.000079
     -1.33305     -0.02112      7.30189         0.000095     -0.000292     -0.000120
      3.66221      8.37293      7.34589        -0.000104     -0.000194      0.000053
      2.49065      3.89793      5.86201        -0.000111      0.000049      0.000054
      5.82793      4.87044      7.45510         0.000043      0.000198     -0.000060
      5.57496      1.87505     10.66060         0.000413      0.000036     -0.000627
     -0.82461      4.42825     11.01351         0.000048      0.000174     -0.000004
      2.00428      1.05012      9.04970        -0.000140     -0.000247     -0.000152
      2.93396      4.64303     10.06468         0.000079      0.000194     -0.000397
      1.82421      2.97542      1.85614         0.000110     -0.000170      0.000064
     -0.73511      2.71417      4.41609        -0.000034     -0.000128      0.000038
     -0.27567      7.06524      0.95558         0.000282      0.000489      0.000326
      5.14294      4.65107      0.32175        -0.000267     -0.000553      0.000707
      2.28782      2.62776     10.71857        -0.000301      0.000020      0.000166
     -0.67011      2.89633      2.01640        -0.000250      0.000897     -0.000452
      7.81445      4.66944      0.53742         0.003660      0.000743     -0.002812
      0.19091      6.15811      4.33813        -0.000232     -0.000037      0.000045
      4.82625      1.63781      7.31915        -0.000164     -0.000193     -0.000096
      3.99596     -1.20861     10.73211        -0.000088      0.000070     -0.000012
      1.91137      9.67031      1.26697         0.000089      0.000257      0.000286
     -0.79798      0.15073     10.71399        -0.000220     -0.000283      0.000195
      5.72417      8.04874      1.01557         0.000043      0.000017     -0.000066
      5.24162      4.38144      3.85346         0.000168     -0.000027     -0.000558
     -0.26720      3.31860      7.83899        -0.000411     -0.000194      0.000476
 -----------------------------------------------------------------------------------
    total drift:                                0.010644     -0.011475      0.012793
```

### From the stresses to their changes

With a finite basis, VASP's normal stresses carry an offset, which its energies don't, and which falls as one over the volume. It can be read from any strain that changes the volume, provided that both its cells settled and stayed in the same state. Between the two signs, Simpson's rule gives the work per volume as (σ₊ + 4σ₀ + σ₋)·ε/3, and the excess of that over the rise in energy per volume, divided by the change in relative volume, is the offset.

| strain | work (MPa) | rise in energy (MPa) | change in relative volume | offset (GPa) |
| --- | --- | --- | --- | --- |
| 1 | 1.23 | -0.19 | 0.020 | 0.071 |
| 2 | 1.31 | 0.04 | 0.020 | 0.064 |
| 3 | 1.35 | -0.01 | 0.020 | 0.068 |

Their median, 0.068 GPa, times the unstrained volume over the cell's own, is taken off every normal stress from here on. The values span 0.007 GPa. That leaves the unstrained cell with a stress of 0.001 0.003 0.004 -0.001 -0.004 -0.002 GPa.

Strain 1. Less the offset, the relaxed stress is 0.256 0.152 0.102 -0.003 0.002 0.005 GPa, and the opposite strain's -0.300 -0.160 -0.088 0.011 -0.004 0.014. Half their difference is 0.278 0.156 0.095 -0.007 0.003 -0.004 GPa. From the first points, with the atoms clamped, it is 0.414 0.152 0.119 -0.021 -0.013 -0.016 GPa. The atoms relaxed away from where the strain put them. Taking half the difference between the two signs, the root mean square and the largest shift of each element are, in mÅ: Li 23.0 and 23.0; Na 19.3 and 31.1; Cl 14.3 and 25.4; Cu 17.1 and 17.1; Ga 3.0 and 3.0; Ag 6.0 and 6.0; Cs 13.6 and 24.0.

Strain 2. Less the offset, the relaxed stress is 0.153 0.288 0.137 -0.007 -0.002 0.016 GPa, and the opposite strain's -0.161 -0.311 -0.129 0.006 -0.005 -0.017. Half their difference is 0.157 0.300 0.133 -0.007 0.002 0.016 GPa. From the first points, with the atoms clamped, it is 0.151 0.509 0.139 -0.018 0.012 0.037 GPa. The atoms relaxed away from where the strain put them. Taking half the difference between the two signs, the root mean square and the largest shift of each element are, in mÅ: Li 5.9 and 5.9; Na 14.4 and 21.5; Cl 22.6 and 62.3; Cu 25.8 and 25.8; Ga 4.5 and 4.5; Ag 10.4 and 10.4; Cs 23.3 and 40.1.

Strain 3. Less the offset, the relaxed stress is 0.089 0.137 0.295 -0.006 0.002 -0.018 GPa, and the opposite strain's -0.099 -0.136 -0.313 0.009 -0.011 0.021. Half their difference is 0.094 0.137 0.304 -0.008 0.006 -0.020 GPa. From the first points, with the atoms clamped, it is 0.119 0.139 0.476 -0.008 -0.015 0.003 GPa. The atoms relaxed away from where the strain put them. Taking half the difference between the two signs, the root mean square and the largest shift of each element are, in mÅ: Li 17.8 and 17.8; Na 23.1 and 42.4; Cl 24.2 and 46.1; Cu 10.8 and 10.8; Ga 6.2 and 6.2; Ag 23.8 and 23.8; Cs 23.2 and 36.3.

Strain 4. Less the offset, the relaxed stress is -0.013 -0.004 -0.009 0.107 -0.019 0.012 GPa, and the opposite strain's 0.007 0.009 0.014 -0.100 0.015 -0.007. Half their difference is -0.010 -0.007 -0.012 0.103 -0.017 0.010 GPa. From the first points, with the atoms clamped, it is -0.033 -0.027 -0.013 0.203 0.003 0.023 GPa. The atoms relaxed away from where the strain put them. Taking half the difference between the two signs, the root mean square and the largest shift of each element are, in mÅ: Li 13.8 and 13.8; Na 16.3 and 32.7; Cl 14.8 and 26.3; Cu 15.8 and 15.8; Ga 8.0 and 8.0; Ag 27.2 and 27.2; Cs 14.5 and 21.0.

Strain 5. Less the offset, the relaxed stress is 0.005 0.005 0.009 -0.018 0.092 -0.019 GPa, and the opposite strain's -0.008 -0.002 -0.004 0.020 -0.099 0.022. Half their difference is 0.006 0.004 0.006 -0.019 0.095 -0.021 GPa. From the first points, with the atoms clamped, it is -0.020 0.017 -0.023 0.003 0.165 -0.027 GPa. The atoms relaxed away from where the strain put them. Taking half the difference between the two signs, the root mean square and the largest shift of each element are, in mÅ: Li 10.8 and 10.8; Na 14.5 and 32.6; Cl 13.3 and 28.9; Cu 6.0 and 6.0; Ga 0.7 and 0.7; Ag 12.9 and 12.9; Cs 16.8 and 21.6.

Strain 6. Less the offset, the relaxed stress is -0.016 0.031 -0.025 0.010 -0.022 0.127 GPa, and the opposite strain's 0.004 -0.023 0.037 -0.006 0.015 -0.117. Half their difference is -0.010 0.027 -0.031 0.008 -0.018 0.122 GPa. From the first points, with the atoms clamped, it is -0.024 0.056 0.004 0.023 -0.027 0.209 GPa. The atoms relaxed away from where the strain put them. Taking half the difference between the two signs, the root mean square and the largest shift of each element are, in mÅ: Li 18.0 and 18.0; Na 24.6 and 56.6; Cl 18.8 and 34.6; Cu 32.7 and 32.7; Ga 15.9 and 15.9; Ag 35.1 and 35.1; Cs 23.0 and 27.8.

### Checks

The energies give a second estimate of each strain's stiffness, ε·Cε/|ε|², which owes nothing to the stresses. It can be much noisier, since the number of plane waves changes in steps with the cell, and so is only a check against gross errors. The sag is the work done on a cell, by the trapezoid rule, less its rise in energy, as a mean over the two signs. It is near zero if the response is linear, and large if the atoms or electrons fell into another state.

| strain | stiffness from the stresses (GPa) | from the energies (GPa) | mean sag (meV/atom) | largest shift of an atom (mÅ) | largest stress that the fit misses (GPa) |
| --- | --- | --- | --- | --- | --- |
| 1 | 27.8 | 27.1 | 0.006 | 48.2 | 0.002 |
| 2 | 30.0 | 29.5 | 0.004 | 65.3 | 0.002 |
| 3 | 30.4 | 29.8 | 0.006 | 52.8 | 0.002 |
| 4 | 6.9 | 6.6 | 0.005 | 42.6 | 0.001 |
| 5 | 6.3 | 6.2 | 0.004 | 35.4 | 0.001 |
| 6 | 8.1 | 7.8 | 0.006 | 66.0 | 0.001 |

To test the k-mesh, strain 1's relaxed cells were calculated again on a 3×3×2 mesh, without relaxing further. Less the offset, the stress came out, in GPa, as:

```
strain 1          0.2562 0.1523 0.1020 -0.0027 0.0022 0.0053
strain 1 reversed -0.2991 -0.1593 -0.0878 0.0113 -0.0040 0.0137
```

Divided by the strain's smallest component, 1%, the change in half their difference moves a constant by at most 0.01 GPa.

To test the strain's size, strain 6 was repeated at half of it.

For ε₆ = 0.75%, the points were:

```
point 1
DAV:  17    -0.474217050760E+03    0.13655E-05   -0.69589E-07  2432   0.289E-03
   1 F= -.47421705E+03 E0= -.47421705E+03  d E =-.143592E-11
  in kB      -0.55677    -0.96632    -0.73355    -1.03437    -0.11060     0.17897
  largest force 31.4 meV/Å
point 2
DAV:  11    -0.474217975817E+03    0.18620E-06   -0.32513E-06  2392   0.639E-03
   1 F= -.47421798E+03 E0= -.47421798E+03  d E =-.651123E-72
  in kB      -0.64384    -0.87511    -0.57809    -0.58858    -0.05678     0.13293
  largest force 11.3 meV/Å
point 3
DAV:   9    -0.474217994744E+03    0.34168E-06   -0.79136E-07  1872   0.684E-03
   1 F= -.47421799E+03 E0= -.47421799E+03  d E =-.881092E-70
  in kB      -0.63521    -0.85365    -0.61335    -0.64224    -0.05806     0.13647
  largest force 11.8 meV/Å
point 4
DAV:   7    -0.474218063111E+03   -0.11731E-05   -0.16661E-06  2184   0.107E-02
   1 F= -.47421806E+03 E0= -.47421806E+03  d E =-.879379E-69
  in kB      -0.60611    -0.85034    -0.61923    -0.67767    -0.06292     0.11878
  largest force 8.6 meV/Å
point 5
DAV:  14    -0.474218036776E+03   -0.24560E-07   -0.50977E-08  1688   0.117E-03
   1 F= -.47421804E+03 E0= -.47421804E+03  d E =-.425317E-68
  in kB      -0.59860    -0.86086    -0.62654    -0.66868    -0.06073     0.12368
  largest force 7.0 meV/Å
point 6
DAV:  14    -0.474218078916E+03    0.10117E-07   -0.33896E-08  1664   0.112E-03
   1 F= -.47421808E+03 E0= -.47421808E+03  d E =-.545750E-68
  in kB      -0.61134    -0.85224    -0.62325    -0.64171    -0.05731     0.11760
  largest force 4.9 meV/Å
point 7
DAV:  14    -0.474218084632E+03   -0.10696E-08   -0.12042E-07  1664   0.160E-03
   1 F= -.47421808E+03 E0= -.47421808E+03  d E =-.995606E-68
  in kB      -0.61121    -0.84140    -0.61819    -0.64601    -0.06382     0.12352
  largest force 2.0 meV/Å
point 8
DAV:  14    -0.474218084521E+03    0.59772E-08   -0.18551E-09  1664   0.266E-04
   1 F= -.47421808E+03 E0= -.47421808E+03  d E =-.127170E-67
  in kB      -0.61176    -0.84187    -0.61858    -0.64596    -0.06378     0.12348
  largest force 3.0 meV/Å
```

For ε₆ = −0.75%, the points were:

```
point 1
DAV:  15    -0.474216988920E+03    0.43141E-06   -0.85698E-07  2624   0.615E-03
   1 F= -.47421699E+03 E0= -.47421699E+03  d E =-.415085E-81
  in kB      -0.78258    -0.40201    -0.67984     1.05681     0.12039    -0.09257
  largest force 32.7 meV/Å
point 2
DAV:   9    -0.474218362719E+03   -0.35982E-06   -0.10305E-05  3480   0.178E-02
   1 F= -.47421836E+03 E0= -.47421836E+03  d E =-.857537E-77
  in kB      -0.70615    -0.58223    -0.83902     0.58960     0.07219    -0.05681
  largest force 13.7 meV/Å
point 3
DAV:   9    -0.474218377113E+03   -0.13349E-05   -0.29548E-06  2584   0.107E-02
   1 F= -.47421838E+03 E0= -.47421838E+03  d E =-.139110E-72
  in kB      -0.71527    -0.57947    -0.95401     0.53218     0.02315    -0.07408
  largest force 20.9 meV/Å
point 4
DAV:   9    -0.474218520629E+03    0.59110E-06   -0.17380E-06  1960   0.107E-02
   1 F= -.47421852E+03 E0= -.47421852E+03  d E =-.240037E-68
  in kB      -0.72329    -0.58829    -0.88886     0.58834     0.04943    -0.07374
  largest force 21.9 meV/Å
point 5
DAV:  14    -0.474218521788E+03   -0.16702E-07   -0.73942E-08  1720   0.163E-03
   1 F= -.47421852E+03 E0= -.47421852E+03  d E =-.551836E-66
  in kB      -0.73360    -0.55592    -0.89207     0.61469     0.03837    -0.06800
  largest force 7.7 meV/Å
point 6
DAV:  14    -0.474218531948E+03   -0.12442E-08   -0.59460E-08  1672   0.177E-03
   1 F= -.47421853E+03 E0= -.47421853E+03  d E =-.919795E-66
  in kB      -0.71933    -0.56465    -0.91536     0.56412     0.01828    -0.07501
  largest force 11.7 meV/Å
point 7
DAV:  14    -0.474218555989E+03    0.32676E-07   -0.31182E-08  1664   0.121E-03
   1 F= -.47421856E+03 E0= -.47421856E+03  d E =-.756724E-66
  in kB      -0.72878    -0.56878    -0.89938     0.57279     0.02993    -0.06824
  largest force 6.5 meV/Å
point 8
DAV:  14    -0.474218563941E+03   -0.16869E-07   -0.23422E-08  1664   0.954E-04
   1 F= -.47421856E+03 E0= -.47421856E+03  d E =-.500769E-66
  in kB      -0.73621    -0.56432    -0.89207     0.59016     0.03783    -0.06536
  largest force 3.5 meV/Å
point 9
DAV:  14    -0.474218568736E+03   -0.34961E-08   -0.12966E-08  1664   0.592E-04
   1 F= -.47421857E+03 E0= -.47421857E+03  d E =-.642557E-66
  in kB      -0.72427    -0.56797    -0.89912     0.58111     0.03231    -0.06996
  largest force 2.1 meV/Å
point 10
DAV:  14    -0.474218568791E+03   -0.36380E-09   -0.13780E-09  1664   0.169E-04
   1 F= -.47421857E+03 E0= -.47421857E+03  d E =-.640320E-66
  in kB      -0.72583    -0.56953    -0.90074     0.58111     0.03231    -0.06994
  largest force 1.8 meV/Å
```

Less the offset, the relaxed stress is -0.007 0.016 -0.006 0.006 -0.012 0.065 GPa, and the opposite strain's 0.005 -0.011 0.022 -0.003 0.007 -0.058. Half their difference is -0.006 0.014 -0.014 0.005 -0.010 0.061 GPa. Doubled, that is -0.011 0.027 -0.028 0.010 -0.019 0.123 GPa, against the whole strain's -0.010 0.027 -0.031 0.008 -0.018 0.122. The difference has a part of 0.0003 GPa that is common to the three normal stresses, and at most 0.0021 GPa besides. The first is read as noise in the pressure, which any strain would have, and over a normal strain of 1% it is 0.03 GPa in a constant. The second holds noise as well as any curvature, and over the whole strain's smallest component, 1.5%, it is 0.14 GPa.

### The tensor

A least-squares fit of a tensor with the crystal's symmetry to all these stresses has 15 to spare. It leaves at most 0.17 GPa unexplained in a constant, and a standard deviation of 0.12 GPa. With the atoms relaxed it is, in GPa:

```
    27.8     15.6      9.4     -0.7      0.4     -0.6
    15.6     30.0     13.5     -0.5      0.2      1.8
     9.4     13.5     30.4     -0.8      0.5     -2.0
    -0.7     -0.5     -0.8      6.9     -1.2      0.6
     0.4      0.2      0.5     -1.2      6.3     -1.3
    -0.6      1.8     -2.0      0.6     -1.3      8.1
```

With the atoms clamped it is:

```
    41.4     15.2     11.9     -2.2     -1.3     -1.6
    15.2     50.9     13.9     -1.8      1.1      3.7
    11.9     13.9     47.6     -0.8     -1.5      0.3
    -2.2     -1.8     -0.8     13.5      0.2      1.5
    -1.3      1.1     -1.5      0.2     11.0     -1.8
    -1.6      3.7      0.3      1.5     -1.8     13.9
```

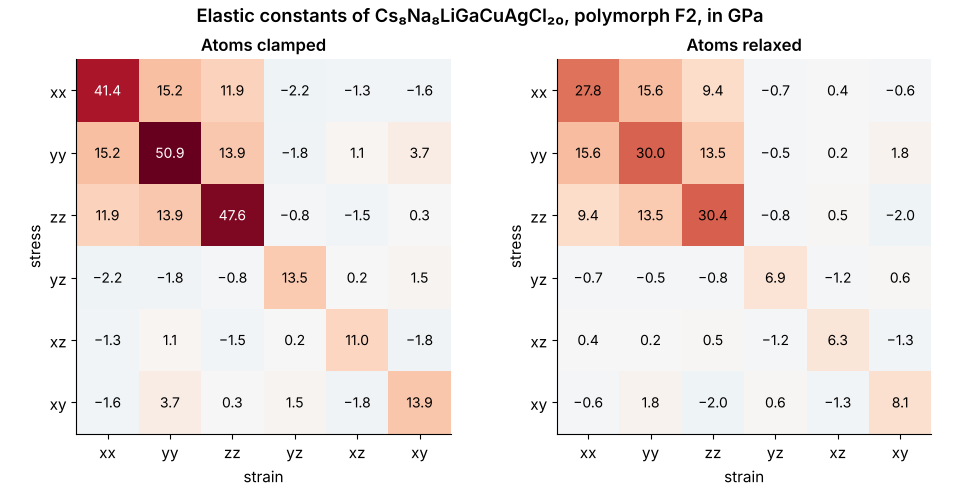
The elastic constants of polymorph F2 in GPa, with the atoms carried along by the strain (left) and after they relax (right). The atoms' own relaxation lowers the six diagonal constants by 33 to 49%.

The error bar of a constant is taken as the root of the summed squares of the fit's scatter, the change with the mesh and the change with the size of the strain, which is √(0.12² + 0.01² + 0.14²) = 0.18 GPa. A constant with an index of 1, 2 or 3 also has the noise in the pressure, which makes √(0.18² + 0.03²) = 0.18 GPa. It covers those alone, as far as the runs here test them. It leaves out the cutoff, the Fourier grids, the limit on forces, the stress left in the unstrained cell, the functional's error and the effect of temperature.

A crystal is mechanically stable if every strain costs energy, which needs all six eigenvalues to be positive in Kelvin's form, where each shear's row and column is multiplied by √2. They are 9.9, 11.3, 14.3, 18.1, 22.0 and 55.4 GPa. It is mechanically stable, since the tensor's least eigenvalue is 9.9 GPa, for a strain in the proportions ε₁ = 0.29, ε₂ = −0.44, ε₃ = 0.23, ε₄ = 0.44, ε₅ = 1, ε₆ = 0.77. This tests uniform strains only. The atoms relax within each strained cell's own size and symmetry, so an unstable vibration need not show.

### A polycrystal's moduli

The compliance is the tensor's inverse. In 1/TPa it is:

```
   52.14   -25.76    -4.14     2.00     0.01     8.15
  -25.76    56.13   -18.15     0.83    -2.66   -18.98
   -4.14   -18.15    43.25     1.98     0.93    14.33
    2.00     0.83     1.98   150.64    26.55    -6.47
    0.01    -2.66     0.93    26.55   167.85    25.95
    8.15   -18.98    14.33    -6.47    25.95   135.89
```

Voigt's bound gives every grain the same strain. With A = C₁₁ + C₂₂ + C₃₃ = 88.1, B = C₁₂ + C₁₃ + C₂₃ = 38.6 and D = C₄₄ + C₅₅ + C₆₆ = 21.4 GPa, the bulk modulus is (A + 2B)/9 = 18.4 GPa and the shear modulus (A − B + 3D)/15 = 7.6 GPa. Reuss's bound gives every grain the same stress. The same sums of the compliance are A′ = 151.52, B′ = -48.05 and D′ = 454.38 per TPa, so the bulk modulus is 1/(A′ + 2B′) = 18.0 GPa and the shear modulus 15/(4A′ − 4B′ + 3D′) = 6.9 GPa.

Hill's means of the two bounds are K = 18.2 GPa and G = 7.3 GPa. Young's modulus is then 9KG/(3K + G) = 19.2 GPa, and Poisson's ratio (3K − 2G)/(6K + 2G) = 0.324. The universal index of anisotropy comes from the ratios of the bounds, as 5 × 7.579/6.940 + 18.362/18.048 − 6 = 0.48, where an isotropic solid has 0.

Pugh's ratio K/G is 2.51. The larger it is, the more easily the crystal shears for its resistance to compression.

### How it depends on direction

Written with four indices, C_ijkl is the entry of Voigt's matrix, and S_ijkl is that of the compliance above, halved for each of its two pairs of indices that is a shear. Along a unit vector n, Young's modulus is 1/(S_ijkl n_i n_j n_k n_l), and the linear compressibility, by which a pressure shortens that direction, is S_ijkk n_i n_j. The shear modulus and Poisson's ratio also depend on a second direction at right angles, so the table has their ranges. The squares of the three sound speeds are the eigenvalues of C_ijkl n_j n_l over the density. The directions are those of the conventional cell.

| direction | Young's modulus (GPa) | linear compressibility (1/TPa) | shear modulus (GPa) | Poisson's ratio | sound speeds (km/s) |
| --- | --- | --- | --- | --- | --- |
| [1 0 0] | 19.2 | 22.23 | 5.5 to 8.2 | 0.08 to 0.50 | 1.34, 1.67, 2.97 |
| [0 1 0] | 17.5 | 12.13 | 6.6 to 7.7 | 0.32 to 0.47 | 1.45, 1.64, 3.08 |
| [0 0 1] | 19.2 | 20.43 | 7.0 to 7.4 | 0.20 to 0.40 | 1.52, 1.58, 3.01 |
| [1 1 0] | 24.2 | 18.25 | 5.4 to 6.0 | 0.08 to 0.48 | 1.32, 1.41, 3.19 |
| [1 −1 0] | 18.3 | 15.10 | 6.4 to 7.6 | 0.29 to 0.43 | 1.46, 1.56, 3.05 |
| [1 0 1] | 21.5 | 19.08 | 5.5 to 8.8 | 0.08 to 0.50 | 1.33, 1.68, 3.13 |
| [1 0 −1] | 15.4 | 22.14 | 7.1 to 9.8 | 0.24 to 0.42 | 1.51, 1.79, 2.80 |
| [0 1 1] | 20.1 | 20.74 | 5.7 to 6.6 | 0.24 to 0.35 | 1.36, 1.52, 2.97 |
| [0 1 −1] | 18.0 | 14.96 | 6.3 to 10.7 | 0.24 to 0.49 | 1.44, 1.85, 3.03 |
| [1 1 1] | 15.6 | 21.00 | 6.2 to 9.5 | 0.26 to 0.42 | 1.44, 1.78, 2.87 |
| [1 1 −1] | 17.4 | 18.48 | 6.6 to 9.3 | 0.25 to 0.43 | 1.44, 1.77, 2.98 |
| [1 −1 1] | 21.8 | 13.66 | 6.5 to 7.6 | 0.32 to 0.39 | 1.53, 1.58, 3.17 |
| [1 −1 −1] | 17.1 | 21.23 | 5.7 to 9.1 | 0.23 to 0.41 | 1.34, 1.71, 2.86 |

Over all directions, given as Cartesian unit vectors, Young's modulus runs from 13.3 GPa along (0.68, 0.33, 0.65) to 25.1 GPa along (0.54, 0.84, -0.05), and the linear compressibility runs from 11.27 per TPa along (-0.17, 0.95, -0.25) to 22.70 per TPa along (0.93, 0.07, -0.36). The shear modulus runs from 5.0 to 11.0 GPa, and Poisson's ratio from 0.01 to 0.56.

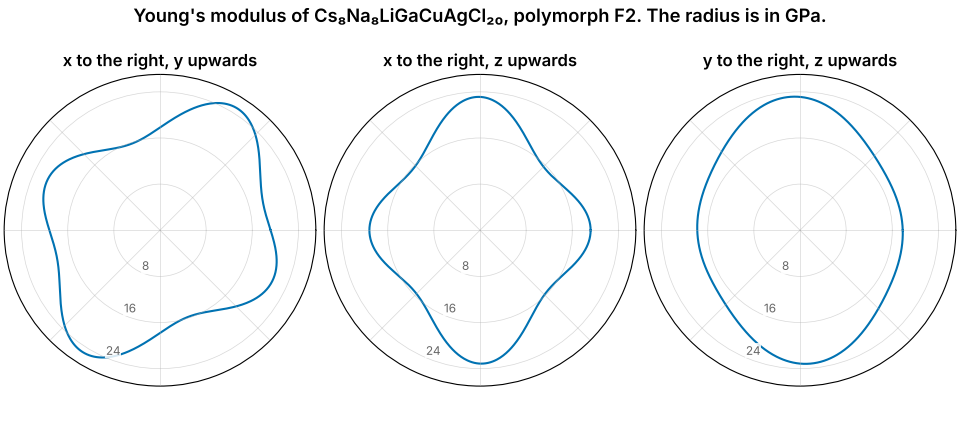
Young's modulus of polymorph F2 along each direction in the three Cartesian planes. An isotropic solid would give three equal circles. Over all directions, in these planes or not, it runs from 13.3 to 25.1 GPa.

### Sound and the Debye temperature

With the standard atomic masses, the cell's 2204.24 u in 1159.65 Å³ make a density ρ of 3.156 g/cm³. In a polycrystal the longitudinal speed is √((K + 4G/3)/ρ) = 2.972 km/s and the transverse √(G/ρ) = 1.517 km/s. With these as v_l and v_t, Debye's mean speed is v = [(2/v_t³ + 1/v_l³)/3]^(−1/3) = 1.699 km/s. Averaging the single crystal's own 1/v³ over directions gives 1.687 km/s instead. With 40 atoms in the cell, Debye's wave number is k_D = (6π² N/V)^(1/3) = 1.2688 per Å, and the Debye temperature is ħ k_D v/k_B = 165 K. It governs the lattice's heat capacity at low temperatures, and ignores the optical branches.

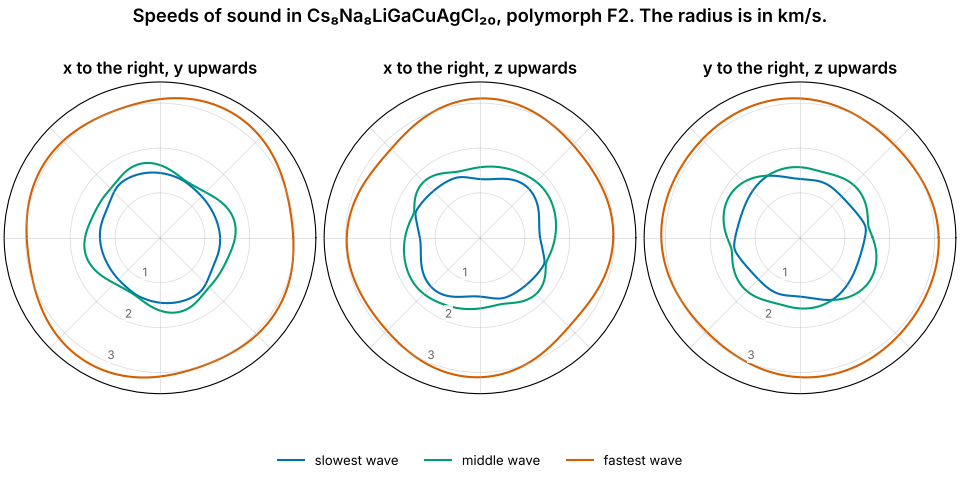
The phase speeds of the three sound waves of polymorph F2 along each direction in the three Cartesian planes. In these planes the slowest falls to 1.30 km/s, and the fastest reaches 3.21 km/s.

For error bars, the working above was repeated on 1,000 tensors. In each, every independent constant was shifted by a Gaussian draw with a standard deviation of 0.18 GPa. The noise in the pressure, 0.03 GPa, was drawn once for all the constants whose indices are both at most 3, and separately for each that has one such index. Half the range that holds the middle 68% of the results gives K = 18.2 ± 0.1 GPa, G = 7.3 ± 0.1 GPa, a Young's modulus of 19.2 ± 0.2 GPa, a Poisson's ratio of 0.324 ± 0.002, a longitudinal speed of 2.97 ± 0.01 km/s, a transverse speed of 1.52 ± 0.01 km/s and a Debye temperature of 165 ± 1 K. These leave out the uncertainty of Hill's mean itself, which the bounds put within ±0.2 GPa for K and ±0.3 GPa for G.

### Films

A film that is held to a substrate has an equal strain e in its plane and no stress on its faces. Its energy per volume is M e², where M is the plane's biaxial modulus, and its strain along the normal is proportional to e. The tensor gives these for the low-index planes:

| plane | biaxial modulus (GPa) | normal strain over e | energy at a misfit of 2% (meV/atom) |
| --- | --- | --- | --- |
| (1 0 0) | 29.0 | -1.01 | 2.1 |
| (0 1 0) | 24.0 | -1.01 | 1.7 |
| (0 0 1) | 35.8 | -0.75 | 2.6 |
| (1 1 0) | 27.9 | -1.03 | 2.0 |
| (1 0 1) | 25.6 | -1.13 | 1.9 |
| (1 0 −1) | 29.4 | -1.04 | 2.1 |
| (1 −1 0) | 27.5 | -0.91 | 2.0 |
| (0 1 1) | 28.8 | -0.97 | 2.1 |
| (0 1 −1) | 23.9 | -0.98 | 1.7 |
| (1 1 1) | 23.8 | -1.20 | 1.7 |
| (1 1 −1) | 33.6 | -0.78 | 2.4 |
| (1 −1 1) | 31.1 | -0.77 | 2.2 |
| (1 −1 −1) | 26.6 | -1.04 | 1.9 |

### How far to trust it

These are the constants of a perfect crystal at 0 K without vibrations. Warming usually softens a crystal, and pores soften a polycrystal much more. No error bar here covers the functional's own error. The cell has no centre of inversion, so a strain may polarise it. These constants are at zero electric field, and the sound speeds leave out the stiffening that such a polarisation would bring.

## Compression and biaxial strain of Cs8Na8LiGaCuAgCl20, polymorph F2

The elastic constants hold for small strains. These calculations go further, to see how the crystal stiffens under pressure, which of its bonds give way, and what it would cost to hold it to a substrate. They also follow its gap.

The values are for this polymorph's structure F2-1.

### The set-up

The settings and the unstrained structure are those of the elastic constants: VASP with plane waves up to 600 eV and r²SCAN+rVV10, in a cell of 40 atoms with a 2×2×2 k-mesh. There is no spin polarisation or spin–orbit coupling. Normal stresses first have the finite basis's offset taken off, which the strained cells put at 0.068 GPa, with tension positive, times the unstrained volume over the cell's own. The unstrained cell keeps a stress of 0.001 0.003 0.004 -0.001 -0.004 -0.002 GPa, with tension positive and in the order xx, yy, zz, yz, xz, xy. All pressures, stresses and energies here are counted from the unstrained cell's. A gap is the least over the k-mesh and the two k-points at which an earlier k-mesh had its band edges, so an edge that moved elsewhere, or to another k-point that was equivalent before the strain, would be missed. The k-points are in the calculated cell's reciprocal vectors. A relaxation starts from a guess in the open learned potential PET-OMat, as far as that stays near the start, and DFT takes it to forces under 10 meV/Å, or 20 after eight points. One that doesn't get there may end by repeating its best geometry. For each point the listings have VASP's last cycle, its energy in eV and its stress, and then the largest force. The stress is in kbar, in the order xx, yy, zz, xy, yz, zx, and is positive in compression, so a tenth of the mean of the first three is a pressure in GPa. The unstrained cell's last point was:

```
DAV:  14    -0.474219797869E+03   -0.97862E-09   -0.10699E-09  1652   0.196E-04
   1 F= -.47421980E+03 E0= -.47421980E+03  d E =-.195808E-67
  in kB      -0.69059    -0.70537    -0.71589     0.01564     0.00669     0.04076
```

The levels, in eV, are:

```
on the mesh  k = 0.5000 0.5000 0.0000  highest filled 1.6295  lowest empty 4.6912
at an edge   k = 0.3333 0.3333 0.0000  highest filled 1.6288  lowest empty 4.7413
at an edge   k = -0.3333 0.3333 0.0000  highest filled 1.6286  lowest empty 4.7227
```

The gap is 4.6912 − 1.6295 = 3.0617 eV.

### Under pressure

At each pressure the cell and the atoms relax to the least enthalpy, E + PV. The cell keeps its atoms and whatever symmetry it has, so a transition that needs a larger or less symmetric one would not show. Space groups are those found within 0.01 Å.

At a target of 0.50 GPa the points were:

```
point 1
DAV:  13    -0.474181297180E+03    0.16631E-05   -0.28821E-06  2752   0.733E-03
   1 F= -.47418130E+03 E0= -.47418130E+03  d E =-.101713E-12
  in kB       3.96495     3.86632     3.87406     0.02965     0.04264     0.04329
  largest force 26.1 meV/Å
point 2
DAV:  10    -0.474175720161E+03    0.19751E-05   -0.13289E-05  4112   0.175E-02
   1 F= -.47417572E+03 E0= -.47417572E+03  d E =-.188953E-22
  in kB       4.23732     4.21174     4.19484    -0.01111     0.00853     0.01596
  largest force 33.2 meV/Å
point 3
DAV:  10    -0.474174080073E+03   -0.37693E-06   -0.52136E-07  1904   0.486E-03
   1 F= -.47417408E+03 E0= -.47417408E+03  d E =-.644523E-17
  in kB       4.36557     4.34208     4.34982     0.00028     0.00332     0.02106
  largest force 6.8 meV/Å
```

The last point's cell, positions and forces are:

```
  volume of cell :     1129.61
      direct lattice vectors                 reciprocal lattice vectors
     9.092728201 -0.008382886  0.002975565     0.109969917  0.003406320  0.034274665
    -0.311883292 10.184164123 -0.011458540     0.000083428  0.098218708  0.021767761
    -3.718961050 -2.700818281 12.200664399    -0.000026742  0.000091414  0.081974834

 POSITION                                       TOTAL-FORCE (eV/Angst)
 -----------------------------------------------------------------------------------
     -0.41240      6.48579      9.93219         0.001107      0.006664     -0.000517
      3.11389      5.74852      7.56302        -0.000172      0.000460     -0.000124
      1.28373     -0.98957      7.28496        -0.001559     -0.000496      0.000246
      7.63425     -0.03564      4.46340         0.000511     -0.005064     -0.001449
      3.76300      8.57766      4.63353         0.000088     -0.003961      0.000791
      2.13482      1.79396      4.25239         0.003709      0.000547      0.000063
      6.47823      7.52456      7.29550         0.001421     -0.000767     -0.005713
      2.05545      5.54473      0.66219        -0.000438     -0.000731      0.000278
      5.64136      4.67609     10.24546         0.003575      0.000776      0.002884
      1.09653     -2.38825     11.39198        -0.001035      0.000147      0.000935
      8.20520      0.55407      1.72594         0.000929      0.000303     -0.000816
      6.33854      7.64002      4.50366         0.000112     -0.000938     -0.000775
      1.35215     -0.69694      4.63580        -0.000171      0.000209     -0.000992
      3.10326      6.77480      2.79425        -0.000275     -0.000481     -0.000513
      4.75125      0.85386      3.84452        -0.000443      0.000625     -0.000841
      0.25206      6.66312      7.68405         0.000020      0.000117     -0.001043
     -2.65636      7.32710     10.07481        -0.000367      0.001570     -0.000079
     -1.32989     -0.04439      7.22555         0.000513     -0.000025     -0.001004
      3.68429      8.35380      7.27741        -0.000203     -0.000073      0.001337
      2.48367      3.87134      5.79964        -0.000143     -0.000132     -0.000137
      5.78646      4.88314      7.36904         0.000199      0.000269     -0.000343
      5.54840      1.92639     10.54215         0.002885      0.001427     -0.002821
     -0.76064      4.39305     10.90527         0.001067      0.002885      0.000813
      1.98785      1.06033      8.94684        -0.000175      0.000496      0.000951
      2.91492      4.63686      9.96247         0.000047      0.004929      0.003762
      1.84561      2.95799      1.83961        -0.001273      0.000185     -0.000034
     -0.71753      2.66911      4.38883        -0.000451     -0.000583     -0.000437
     -0.21582      7.05900      0.93819        -0.000060      0.000327      0.000289
      5.09906      4.63460      0.33329        -0.001193     -0.001115      0.000096
      2.25773      2.63510     10.62610         0.000119      0.000348     -0.000179
     -0.64352      2.87950      1.99767        -0.001138      0.001437     -0.000244
      7.77496      4.73538      0.54014         0.001295     -0.000346      0.001540
      0.22140      6.08693      4.27018         0.000113      0.000156      0.000412
      4.78841      1.66207      7.23531        -0.001470     -0.001151     -0.001270
      3.97249     -1.13444     10.63953        -0.002969     -0.005119      0.000090
      1.98249      9.62803      1.23966        -0.001237     -0.001350     -0.000357
     -0.78270      0.12578     10.60108         0.000731     -0.001027      0.001206
      5.70806      8.04777      1.02821         0.000178     -0.000768     -0.000566
      5.22341      4.35801      3.81922        -0.001368     -0.000445      0.000211
     -0.26607      3.28365      7.75382        -0.002479      0.000695      0.004350
 -----------------------------------------------------------------------------------
    total drift:                               -0.010216     -0.009673     -0.026410
```

The levels, in eV, are:

```
on the mesh  k = 0.5000 0.5000 0.0000  highest filled 1.7878  lowest empty 4.8840
at an edge   k = 0.3333 0.3333 0.0000  highest filled 1.7871  lowest empty 4.9358
at an edge   k = -0.3333 0.3333 0.0000  highest filled 1.7868  lowest empty 4.9180
```

The gap is 4.8840 − 1.7878 = 3.0962 eV.

At a target of 1.50 GPa the points were:

```
point 1
DAV:  14    -0.473925989765E+03   -0.19359E-06   -0.22995E-06  2696   0.104E-02
   1 F= -.47392599E+03 E0= -.47392599E+03  d E =-.471456E-29
  in kB      13.25251    13.25361    13.04337    -0.02829     0.11516     0.03314
  largest force 27.1 meV/Å
point 2
DAV:  11    -0.473885809399E+03    0.75776E-06   -0.34663E-06  2860   0.713E-03
   1 F= -.47388581E+03 E0= -.47388581E+03  d E =-.248903E-24
  in kB      14.20140    14.22424    14.17541    -0.04067     0.00821     0.00933
  largest force 14.2 meV/Å
point 3
DAV:   9    -0.473880564589E+03   -0.60300E-06   -0.22788E-06  2260   0.103E-02
   1 F= -.47388056E+03 E0= -.47388056E+03  d E =-.212410E-23
  in kB      14.31654    14.29953    14.32102    -0.00313    -0.01391     0.04143
  largest force 14.6 meV/Å
point 4
DAV:   9    -0.473883126063E+03    0.87844E-06   -0.12203E-06  1936   0.735E-03
   1 F= -.47388313E+03 E0= -.47388313E+03  d E =-.112154E-21
  in kB      14.30465    14.24025    14.28441     0.02124    -0.01424     0.04701
  largest force 12.5 meV/Å
point 5
DAV:   8    -0.473887433705E+03    0.10558E-05   -0.51703E-06  2672   0.845E-03
   1 F= -.47388743E+03 E0= -.47388743E+03  d E =-.121230E-20
  in kB      14.19832    14.11973    14.17289     0.02883    -0.00256     0.04352
  largest force 21.3 meV/Å
point 6
DAV:   7    -0.473885573768E+03    0.14300E-06   -0.57808E-06  2712   0.155E-02
   1 F= -.47388557E+03 E0= -.47388557E+03  d E =-.363903E-20
  in kB      14.14719    14.14342    14.14099     0.02088     0.00476     0.04393
  largest force 4.9 meV/Å
```

The last point's cell, positions and forces are:

```
  volume of cell :     1082.31
      direct lattice vectors                 reciprocal lattice vectors
     8.938166519 -0.024509345  0.021776096     0.111805463  0.003651005  0.034608567
    -0.324860203 10.091768572 -0.015139320     0.000217837  0.099130916  0.022160599
    -3.625598544 -2.673454115 11.994790688    -0.000202704  0.000118491  0.083334664

 POSITION                                       TOTAL-FORCE (eV/Angst)
 -----------------------------------------------------------------------------------
     -0.36034      6.44247      9.77254        -0.001931      0.001890      0.002005
      3.05939      5.71241      7.41297        -0.001436     -0.000912     -0.000865
      1.29329     -0.99198      7.19053        -0.000434      0.000654      0.000112
      7.50374     -0.09109      4.38758        -0.000021      0.000131      0.000486
      3.66924      8.46812      4.56307        -0.000149     -0.000586     -0.000919
      2.08614      1.72630      4.20582         0.000008      0.000392     -0.000279
      6.39119      7.44174      7.17914        -0.000012      0.000314      0.000024
      1.98789      5.47046      0.65040         0.000631      0.000057     -0.000515
      5.54969      4.65912     10.09955         0.001544     -0.000220      0.000606
      1.14042     -2.31715     11.20934         0.000705     -0.000229      0.000903
      8.07456      0.51324      1.69528         0.000630     -0.000718      0.000057
      6.20784      7.52368      4.43191         0.000546     -0.000021      0.000577
      1.31937     -0.75047      4.55672        -0.000716     -0.000789      0.000480
      3.02046      6.65935      2.77511        -0.000064     -0.000524     -0.000305
      4.68941      0.79491      3.71316        -0.000751      0.000075      0.000905
      0.26536      6.58595      7.53854        -0.000552      0.000453      0.000256
     -2.58788      7.27347      9.90511         0.001535      0.000193      0.000198
     -1.28553     -0.05431      7.10661        -0.000292      0.000423      0.000419
      3.64727      8.29490      7.17919        -0.001054      0.000275     -0.000585
      2.43146      3.80325      5.71602        -0.001613     -0.000368     -0.000452
      5.69974      4.83712      7.23490        -0.001061      0.000662      0.000058
      5.47328      1.95369     10.35300         0.001075     -0.000473     -0.001797
     -0.71548      4.38415     10.76274         0.000371     -0.000882     -0.000184
      1.99560      1.06316      8.78197        -0.000406      0.000945      0.000242
      2.85364      4.66579      9.81388         0.000550      0.002557      0.000138
      1.84139      2.92093      1.82917        -0.000251     -0.000331     -0.000697
     -0.72968      2.59331      4.35551        -0.000409      0.000724     -0.000991
     -0.23950      7.03085      0.93952         0.000485     -0.000646     -0.000867
      4.98389      4.58773      0.34053         0.001718     -0.000285     -0.000920
      2.25010      2.64107     10.43996         0.002844     -0.002277     -0.000248
     -0.63529      2.83938      1.97795         0.000418     -0.001172     -0.001005
      7.62683      4.69793      0.58245        -0.001561      0.002105      0.004098
      0.17060      5.96082      4.20044         0.000328      0.000043      0.000095
      4.75450      1.64280      7.06665        -0.000327      0.000044      0.000084
      3.97456     -1.08403     10.47690        -0.000316     -0.001227     -0.000064
      1.96443      9.53574      1.23036        -0.000483     -0.000780     -0.000153
     -0.75883      0.13950     10.42936         0.000262      0.000467     -0.000619
      5.56741      7.98892      1.04203         0.000043     -0.000131      0.000110
      5.13090      4.27233      3.74847        -0.000067     -0.000079      0.000083
     -0.27843      3.24104      7.66633         0.000214      0.000245     -0.000471
 -----------------------------------------------------------------------------------
    total drift:                               -0.016087     -0.003514      0.005517
```

The levels, in eV, are:

```
on the mesh  k = 0.5000 0.5000 0.0000  highest filled 2.0654  lowest empty 5.2077
at an edge   k = 0.3333 0.3333 0.0000  highest filled 2.0648  lowest empty 5.2613
at an edge   k = -0.3333 0.3333 0.0000  highest filled 2.0645  lowest empty 5.2450
```

The gap is 5.2077 − 2.0654 = 3.1423 eV.

At a target of 3.00 GPa the points were:

```
point 1
DAV:  15    -0.473230716319E+03   -0.17267E-05   -0.55181E-07  2624   0.404E-03
   1 F= -.47323072E+03 E0= -.47323072E+03  d E =-.122106E-66
  in kB      27.44877    27.39481    27.27500    -0.06073     0.19394     0.04258
  largest force 32.5 meV/Å
point 2
DAV:  12    -0.473117929709E+03    0.57660E-06   -0.21389E-06  2640   0.931E-03
   1 F= -.47311793E+03 E0= -.47311793E+03  d E =-.737664E-56
  in kB      29.16361    29.31632    29.25554    -0.06338     0.06232     0.03596
  largest force 14.9 meV/Å
point 3
DAV:   8    -0.473112137836E+03    0.34270E-06   -0.83998E-06  3528   0.131E-02
   1 F= -.47311214E+03 E0= -.47311214E+03  d E =-.154035E-53
  in kB      29.25004    29.29478    29.30790    -0.00885     0.00510     0.04334
  largest force 12.2 meV/Å
point 4
DAV:  10    -0.473118700838E+03    0.19398E-07   -0.10725E-06  1920   0.527E-03
   1 F= -.47311870E+03 E0= -.47311870E+03  d E =-.212729E-51
  in kB      29.15458    29.11200    29.13723     0.02710    -0.03271     0.02808
  largest force 6.1 meV/Å
```

The last point's cell, positions and forces are:

```
  volume of cell :     1026.54
      direct lattice vectors                 reciprocal lattice vectors
     8.749808220 -0.048895103  0.064405722     0.114054190  0.003920923  0.034770644
    -0.346079344  9.986305467  0.009095732     0.000394885  0.100130443  0.022369507
    -3.483969948 -2.604957517 11.721819400    -0.000626979 -0.000099241  0.085102583

 POSITION                                       TOTAL-FORCE (eV/Angst)
 -----------------------------------------------------------------------------------
     -0.24593      6.42551      9.59389        -0.001281     -0.002760     -0.000239
      3.01345      5.69188      7.22540        -0.000390     -0.000745      0.000244
      1.32857     -0.97250      7.09003         0.000593     -0.000935      0.001270
      7.34506     -0.16229      4.31741         0.000446     -0.000502      0.000100
      3.55479      8.34692      4.50241        -0.001316      0.000534     -0.003054
      2.02539      1.63815      4.18166        -0.000810     -0.001298      0.000318
      6.30179      7.36454      7.07835         0.000859      0.001859      0.000019
      1.89869      5.38852      0.66073        -0.000012      0.000922     -0.000818
      5.45262      4.68662      9.92179         0.003201      0.000776      0.001397
      1.22581     -2.18772     10.97709        -0.000703     -0.000880      0.001060
      7.91260      0.46122      1.68049         0.000497     -0.000678      0.000173
      6.04270      7.39063      4.38126        -0.000308     -0.000250     -0.000248
      1.27685     -0.82461      4.46817        -0.000295      0.001133     -0.000013
      2.91486      6.52746      2.77806        -0.000463     -0.000340     -0.000658
      4.61419      0.73741      3.58525        -0.001089      0.000572     -0.002008
      0.29631      6.51727      7.37102        -0.000860     -0.000167      0.000628
     -2.46583      7.25101      9.71017         0.000038      0.000844      0.000701
     -1.20858     -0.04602      6.96740        -0.000325      0.000950      0.000681
      3.61743      8.24961      7.08618        -0.000498      0.000993      0.000755
      2.37048      3.73033      5.63212        -0.001137     -0.000108     -0.000074
      5.60567      4.80684      7.08842         0.000369     -0.000441     -0.000284
      5.39718      2.03019     10.11841         0.000757     -0.000371      0.000174
     -0.65080      4.40999     10.59061         0.001252      0.000548     -0.000304
      2.02827      1.09712      8.58128        -0.000434      0.000658      0.000597
      2.79807      4.75135      9.63582         0.000143     -0.000305      0.001440
      1.83905      2.87489      1.84697        -0.000007      0.000935      0.000273
     -0.74916      2.50401      4.32135        -0.000063      0.001658     -0.000145
     -0.27398      6.99414      0.95816         0.000235     -0.000469      0.000268
      4.85384      4.54717      0.35798        -0.001391      0.001475      0.001552
      2.29192      2.68763     10.19583         0.000595      0.000713     -0.001784
     -0.62159      2.78979      1.96178         0.000041     -0.000402     -0.001569
      7.44964      4.64103      0.65636         0.003000     -0.004893     -0.002194
      0.09934      5.81193      4.13665         0.000188      0.001046      0.000151
      4.73993      1.64253      6.86509        -0.000729      0.000306      0.000612
      4.01828     -0.98618     10.27384         0.000125     -0.000186      0.000261
      1.92488      9.43232      1.24853         0.000032     -0.004275      0.002961
     -0.71036      0.19858     10.22745         0.000482      0.004073     -0.002699
      5.39556      7.91734      1.08601        -0.000241     -0.000366     -0.000473
      5.01634      4.17644      3.67909        -0.000617      0.000551      0.000405
     -0.28611      3.21427      7.57139         0.000117     -0.000175      0.000525
 -----------------------------------------------------------------------------------
    total drift:                                0.007181      0.007389     -0.003950
```

The levels, in eV, are:

```
on the mesh  k = 0.0000 0.5000 0.0000  highest filled 2.4363  lowest empty 5.7417
on the mesh  k = 0.5000 0.5000 0.0000  highest filled 2.4361  lowest empty 5.6346
at an edge   k = 0.3333 0.3333 0.0000  highest filled 2.4358  lowest empty 5.6897
at an edge   k = -0.3333 0.3333 0.0000  highest filled 2.4357  lowest empty 5.6749
```

The gap is 5.6346 − 2.4363 = 3.1983 eV.

Together, the points are:

| pressure (GPa) | volume (Å³/atom) | energy (meV/atom) | a, b, c (Å) | space group | gap (eV) | Ag–Cl (Å) | Cs–Cl (Å) | Cu–Cl (Å) | Ga–Cl (Å) | Li–Cl (Å) | Na–Cl (Å) |
| --- | --- | --- | --- | --- | --- | --- | --- | --- | --- | --- | --- |
| 0.000 | 28.991 | 0.00 | 9.1886, 10.2454, 13.1655 | P1 | 3.062 | 2.6556 | 3.4901 | 2.2515 | 2.4224 | 2.3564 | 2.8103 |
| 0.507 | 28.240 | 1.14 | 9.0927, 10.1889, 13.0377 | P1 | 3.096 | 2.6469 | 3.4597 | 2.2470 | 2.4143 | 2.3441 | 2.7904 |
| 1.490 | 27.058 | 8.36 | 8.9382, 10.0970, 12.8128 | P1 | 3.142 | 2.6325 | 3.4113 | 2.2412 | 2.4025 | 2.3232 | 2.7563 |
| 2.993 | 25.664 | 27.53 | 8.7502, 9.9923, 12.5030 | P1 | 3.198 | 2.6128 | 3.3548 | 2.2350 | 2.3869 | 2.3005 | 2.7162 |

By 2.99 GPa the crystal's lengths have changed by -3.98% on average, and its mean bond lengths by -1.61% for Ag–Cl, -3.88% for Cs–Cl, -0.73% for Cu–Cl, -1.46% for Ga–Cl, -2.37% for Li–Cl and -3.35% for Na–Cl. The columns of bonds follow the same pairs of atoms at every pressure, those that at rest are within 1.2 times an atom's nearest distance and under 1 Å longer than the sum of the covalent radii, or else under 1.1 times that sum, counting only a cation's distances to anions.

The Birch–Murnaghan equation of third order is P = (3K/2)(x⁷ − x⁵)[1 + (3/4)(K′ − 4)(x² − 1)], with x = (V₀/V)^(1/3). With V₀ held at 28.991 Å³/atom, a fit to 4 points gives K = 18.2 ± 0.1 GPa and K′ = 4.88 ± 0.07, where the error bars are the standard errors of the fit. It returns the pressures 0.000 0.510 1.488 2.993 GPa, and misses none by more than 0.002. A single crystal under pressure has the same stress everywhere, so K should equal Reuss's bound from the elastic tensor, which is 18.0 GPa.

The parabola through the three points nearest to zero pressure gives the gap a slope of +75.2 ± 12.0 meV/GPa. Against the logarithm of the volume the slope, which is the gap's deformation potential, is -1.40 ± 0.15 eV. The error bar is the largest change as further points join the fit.

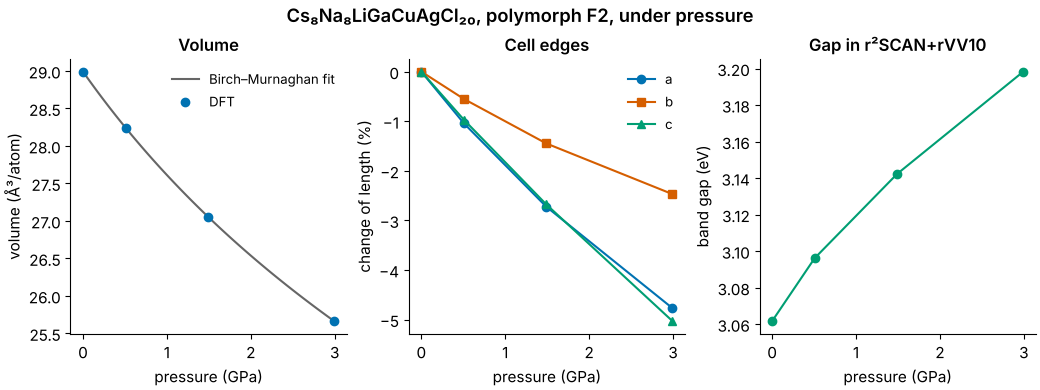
The volume of polymorph F2 against pressure (left), and the change in its cell's edges (middle) and its gap in DFT (right). That is the conventional P1 cell of these runs, whose a, b and c at rest are 9.19, 10.25 and 13.17 Å. At 2.99 GPa the volume is 11.5% smaller than at rest.

### As a strained film

The (0 0 1) planes are the lattice's most widely spaced, with the normal (0.00, 0.00, 1.00), and are the one orientation tried for a film. That plane is stretched or squeezed equally in all directions, as a substrate would hold it, with a positive misfit for a stretch, while the atoms, the thickness and the tilt of the cell's third axis relax. The cell is bulk crystal, with no surface or interface.

At a misfit of -2.0% the points were:

```
point 1
DAV:  15    -0.474105178308E+03   -0.11474E-05   -0.98077E-07  2624   0.752E-03
   1 F= -.47410518E+03 E0= -.47410518E+03  d E =-.978176E-12
  in kB       7.47769     6.84464    -1.39805     0.69646    -0.08462    -0.02051
  largest force 23.8 meV/Å
point 2
DAV:  10    -0.474107542256E+03    0.18723E-05   -0.26796E-06  2720   0.124E-02
   1 F= -.47410754E+03 E0= -.47410754E+03  d E =-.994597E-77
  in kB       7.64044     7.04999    -0.74331     0.56634    -0.01267     0.04658
  largest force 11.6 meV/Å
point 3
DAV:   8    -0.474107729606E+03   -0.18752E-05   -0.29494E-06  2744   0.838E-03
   1 F= -.47410773E+03 E0= -.47410773E+03  d E =-.741340E-76
  in kB       7.66047     7.12886    -0.71487     0.53098    -0.01557     0.04340
  largest force 10.8 meV/Å
point 4
DAV:   7    -0.474107812489E+03   -0.43109E-06   -0.15329E-05  3844   0.165E-02
   1 F= -.47410781E+03 E0= -.47410781E+03  d E =-.228568E-75
  in kB       7.66150     7.11715    -0.70364     0.53433     0.00591     0.04522
  largest force 5.8 meV/Å
```

The last point's cell, positions and forces are:

```
  volume of cell :     1131.57
      direct lattice vectors                 reciprocal lattice vectors
     9.004835062  0.000399828 -0.001059851     0.111055238  0.003344041  0.033440219
    -0.299166888 10.036077360 -0.010077718    -0.000001930  0.099661756  0.021202010
    -3.690953699 -2.664451619 12.524133780     0.000009396  0.000080477  0.079865732

 POSITION                                       TOTAL-FORCE (eV/Angst)
 -----------------------------------------------------------------------------------
     -0.38834      6.34864     10.20276         0.002783      0.000754      0.003988
      3.07337      5.65306      7.80615        -0.000263     -0.000095     -0.000758
      1.27137     -0.93050      7.45793         0.001016      0.001892      0.001211
      7.54849     -0.00106      4.60056        -0.002596     -0.001793     -0.004843
      3.73894      8.45496      4.80276        -0.000007     -0.000099      0.001017
      2.13150      1.81538      4.33637        -0.000407      0.000050     -0.003246
      6.43875      7.41722      7.50491        -0.000297      0.000121     -0.000524
      2.16753      5.47660      0.71866        -0.000913     -0.001189      0.000937
      5.58262      4.57126     10.50203         0.000445      0.000821     -0.000172
      1.01064     -2.37169     11.74048        -0.000263      0.001395     -0.000312
      8.11003      0.53122      1.79760         0.001145     -0.000286      0.000073
      6.29574      7.52638      4.66366         0.000233     -0.000086     -0.000402
      1.34897     -0.65489      4.78786        -0.000502      0.000278      0.000103
      3.11458      6.72530      2.86970        -0.000517     -0.000819     -0.000347
      4.73647      0.86072      3.98548        -0.000475      0.000432     -0.000368
      0.25935      6.58686      7.92044        -0.000518     -0.000226      0.000159
     -2.62463      7.19098     10.32566         0.000768      0.000473     -0.000178
     -1.32633     -0.02395      7.39377         0.000224      0.000626      0.000772
      3.65708      8.24314      7.46585        -0.000057      0.001076      0.000843
      2.47582      3.85736      5.93643         0.000103     -0.001151      0.001136
      5.71511      4.80349      7.58420         0.000289     -0.000549      0.000591
      5.34597      1.85327     10.75464         0.000795      0.000886      0.000101
     -0.75433      4.21530     11.11458        -0.000102      0.000363     -0.000357
      1.93822      1.06149      9.22490        -0.000336      0.000513     -0.000282
      2.85640      4.64973     10.27002         0.000090     -0.000650      0.000068
      1.86709      2.92986      1.89266        -0.000736     -0.000073     -0.000469
     -0.68091      2.66477      4.45044         0.000174     -0.000070     -0.000108
     -0.14531      6.92239      0.93963         0.000065     -0.000058     -0.000202
      5.04024      4.55451      0.32510         0.000873      0.000602     -0.001770
      2.20169      2.62957     10.92581         0.000197     -0.000481     -0.000759
     -0.63086      2.84461      2.03872        -0.000639      0.000476     -0.000527
      7.71236      4.63917      0.49521        -0.000016     -0.004152      0.002762
      0.25962      6.03548      4.37877         0.000201     -0.000147      0.000398
      4.69190      1.62348      7.41718        -0.000379      0.000550      0.001084
      3.87493     -1.21405     10.90934        -0.000157      0.000944      0.000087
      1.96311      9.51033      1.28418        -0.001196     -0.000670      0.000025
     -0.83436      0.15928     10.83858         0.000168      0.001344     -0.000820
      5.69814      7.93005      1.07631         0.000371     -0.000349      0.000322
      5.19625      4.30727      3.90649         0.000205     -0.000746     -0.000080
     -0.26655      3.23942      7.88661         0.000233      0.000096      0.000845
 -----------------------------------------------------------------------------------
    total drift:                                0.000872     -0.012922      0.011881
```

The levels, in eV, are:

```
on the mesh  k = 0.5000 0.5000 0.0000  highest filled 1.8399  lowest empty 4.9162
at an edge   k = 0.3333 0.3333 0.0000  highest filled 1.8392  lowest empty 4.9647
at an edge   k = -0.3333 0.3333 0.0000  highest filled 1.8390  lowest empty 4.9485
```

The gap is 4.9162 − 1.8399 = 3.0763 eV.

At a misfit of +2.0% the points were:

```
point 1
DAV:  17    -0.474123015121E+03    0.50100E-06   -0.22914E-07  2384   0.262E-03
   1 F= -.47412302E+03 E0= -.47412302E+03  d E =-.235804E-12
  in kB      -6.88700    -6.53074    -0.02234    -0.51171     0.08441     0.03232
  largest force 21.6 meV/Å
point 2
DAV:  10    -0.474125337286E+03    0.15701E-05   -0.17273E-05  4200   0.240E-02
   1 F= -.47412534E+03 E0= -.47412534E+03  d E =-.691309E-78
  in kB      -6.86182    -6.97192    -0.68137    -0.55247    -0.00431     0.01356
  largest force 13.3 meV/Å
point 3
DAV:   8    -0.474125557816E+03   -0.20260E-07   -0.66944E-06  3064   0.103E-02
   1 F= -.47412556E+03 E0= -.47412556E+03  d E =-.288178E-72
  in kB      -6.86726    -7.03287    -0.84686    -0.60274    -0.02388     0.00783
  largest force 12.4 meV/Å
point 4
DAV:   8    -0.474125665277E+03   -0.17018E-05   -0.23704E-06  2248   0.669E-03
   1 F= -.47412567E+03 E0= -.47412567E+03  d E =-.152723E-67
  in kB      -6.79454    -6.92885    -0.70395    -0.59526     0.00327     0.04787
  largest force 10.3 meV/Å
point 5
DAV:   8    -0.474125743024E+03   -0.14989E-05   -0.19281E-06  2032   0.828E-03
   1 F= -.47412574E+03 E0= -.47412574E+03  d E =-.483211E-66
  in kB      -6.81377    -6.93924    -0.64334    -0.58247     0.02403     0.05294
  largest force 6.8 meV/Å
```

The last point's cell, positions and forces are:

```
  volume of cell :     1189.15
      direct lattice vectors                 reciprocal lattice vectors
     9.372370027  0.000407776  0.000070269     0.106696204  0.003129864  0.034446895
    -0.311398102 10.445702494  0.015425754    -0.000004326  0.095701112  0.021607053
    -3.839744103 -2.741635010 12.142373438    -0.000000612 -0.000121597  0.082328573

 POSITION                                       TOTAL-FORCE (eV/Angst)
 -----------------------------------------------------------------------------------
     -0.50227      6.69845      9.90516        -0.003520      0.004736      0.002540
      3.27630      5.88717      7.52211         0.001942      0.002519      0.000213
      1.29419     -1.04936      7.26570        -0.003146     -0.000158     -0.002792
     -1.40739     -0.02536      4.46662         0.000923     -0.000907      0.001235
      3.92636      8.86057      4.61998         0.000488      0.001538      0.001062
      2.17454      1.86831      4.27491         0.002485      0.000149      0.001323
      6.66674      7.75384      7.28005        -0.004767     -0.001439     -0.004552
      2.08440      5.72848      0.68323        -0.002796      0.001902     -0.000425
      5.83745      4.80846     10.21039        -0.000109      0.000529      0.000183
      1.11760     -2.46607     11.28929        -0.000110     -0.000420      0.003444
      8.47344      0.63957      1.72441         0.001061     -0.001077      0.000133
      6.55213      7.91608      4.47780         0.000505     -0.000668     -0.000095
      1.39256     -0.66948      4.61944         0.000204     -0.000939      0.000185
      3.21163      7.00210      2.79614         0.000148     -0.000534      0.000012
      4.78699      0.94379      3.87821        -0.000341      0.000268     -0.004266
      0.19555      6.85343      7.66046         0.000823     -0.000933      0.000567
     -2.76330      7.55203     10.06705        -0.001255     -0.000090     -0.000085
     -1.37370     -0.03448      7.22413        -0.000147      0.000235      0.000464
      3.76340      8.53270      7.26145         0.000062      0.000494     -0.000305
      2.55262      3.99912      5.78708        -0.000672      0.000184      0.000118
      5.97822      5.03727      7.34851         0.000761     -0.000707      0.000117
      5.82184      1.98079     10.53467        -0.000076     -0.001027      0.001330
     -0.82249      4.58863     10.89268        -0.000694      0.000714      0.000226
      2.03944      1.07472      8.88031        -0.000009     -0.000141      0.000059
      3.07724      4.64055      9.87587         0.000455      0.000325     -0.001643
      1.83693      3.05888      1.84957         0.000301     -0.001116     -0.000931
     -0.75045      2.77428      4.38265         0.001377     -0.000386      0.000215
     -0.23464      7.20761      0.93448         0.000286     -0.000206      0.000054
      5.32716      4.77526      0.32325         0.001360      0.000541     -0.000442
      2.37382      2.65602     10.54118        -0.000988      0.000376      0.000449
     -0.65601      2.97745      1.99303         0.000580      0.001207      0.000181
      8.04902      4.85572      0.51947         0.002230     -0.002591      0.003441
      0.24868      6.29918      4.26673         0.000326     -0.000117     -0.000292
      4.93352      1.74573      7.24900         0.001133     -0.000811     -0.000205
      4.06621     -1.12285     10.58593         0.000633      0.000392     -0.000854
      2.01017      9.87184      1.25791         0.000268      0.000542      0.000209
     -0.76227      0.11825     10.60697        -0.000188     -0.000913     -0.000292
      5.90515      8.22420      0.97353         0.000371     -0.000762      0.000055
      5.35417      4.51496      3.82703        -0.000005     -0.000059     -0.000028
     -0.24456      3.40481      7.75897         0.000101     -0.000652     -0.000611
 -----------------------------------------------------------------------------------
    total drift:                                0.009234      0.009378      0.021914
```

The levels, in eV, are:

```
on the mesh  k = 0.5000 0.5000 0.0000  highest filled 1.4310  lowest empty 4.4795
at an edge   k = 0.3333 0.3333 0.0000  highest filled 1.4303  lowest empty 4.5276
at an edge   k = -0.3333 0.3333 0.0000  highest filled 1.4301  lowest empty 4.5082
```

The gap is 4.4795 − 1.4310 = 3.0485 eV.

The stress that the unstrained cell keeps does work on any strain, which would favour one sign. So the strain energy is the energy less V₀ σ₀:ε, where ε is the whole strain of the relaxed cell. Together, the points are:

| misfit (%) | energy (meV/atom) | strain energy (meV/atom) | from the elastic tensor (meV/atom) | mean tension in the plane (GPa) | strain along the normal (%) | space group | gap (eV) |
| --- | --- | --- | --- | --- | --- | --- | --- |
| -2.0 | 2.80 | 2.80 | 2.59 | -0.810 | 1.60 | P1 | 3.076 |
| 0.0 | 0.00 | 0.00 | 0.00 | 0.000 | 0.00 | P1 | 3.062 |
| 2.0 | 2.35 | 2.35 | 2.59 | 0.620 | -1.44 | P1 | 3.049 |

The elastic tensor gives this plane a biaxial modulus M of 35.8 GPa, an energy of M e² per volume, and a strain along the normal of -0.75 e. The strain energies depart from that as the response stops being linear.

A strain can split a band edge or change which band it is, so the gap's slope is given for each side, from the unstrained point and the nearest other. For each 1% by which the misfit rises it is -7 meV when squeezed and -7 meV when stretched.

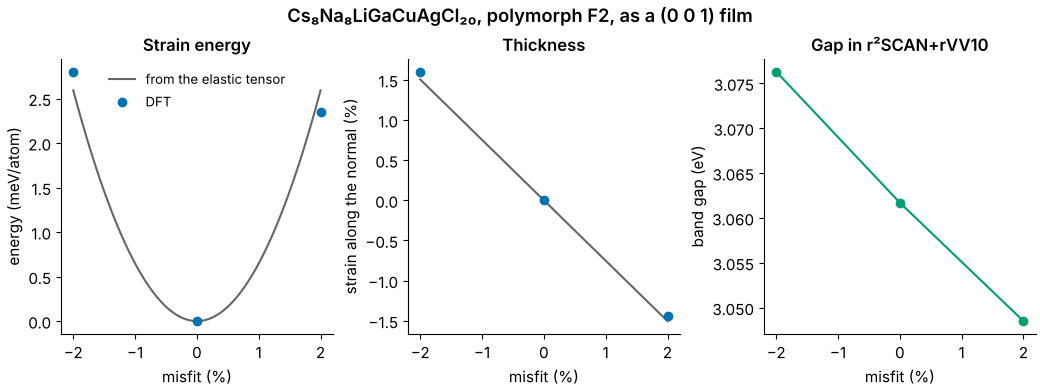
The strain energy of polymorph F2 when its (0 0 1) plane is stretched or squeezed equally in all directions (left), and its strain along the normal (middle) and its gap in DFT (right). The grey lines are what the elastic tensor predicts.

### How far to trust it

The error bars are those of the fits, and leave out the functional's error and the effect of temperature. These runs follow this polymorph alone, in its own cell and symmetry, so they would miss most transitions. These gaps are those of r²SCAN+rVV10, which are usually too small, so their changes mean more than their sizes.

## Ideal strength of Cs8Na8LiGaCuAgCl20, polymorph F2

The ideal strength is the highest stress that a perfect crystal bears before it gives way. A real one fails at its flaws far sooner, but the ideal strength sets the limit, and shows which bonds go first and whether shear or tension is the easier way to fail.

The values are for this polymorph's structure F2-1.

The settings and the unstrained structure are those of the elastic constants: VASP with plane waves up to 600 eV and r²SCAN+rVV10, in a cell of 40 atoms with a 2×2×2 k-mesh. There is no spin polarisation or spin–orbit coupling. A load is applied in steps, each to the last one's relaxed cell. One strain is imposed, and the other five and the atoms relax until those stresses match the unstrained cell's, to forces under 10 meV/Å, or 20 after eight points. A relaxation starts from a guess in the open learned potential PET-OMat, where that stays near the start. That guess could break a bond too soon, so where the stress falls by over 3% straight after its highest, the step is done again without it. A load ends once its stress has fallen by about 2% from its highest, or after twelve steps, or at a step that doesn't settle. So only the first peak is found, which may be a slip or a change of structure rather than a fracture. The first pull is across the most widely spaced planes. The shear slides the most widely spaced planes along their shortest repeat, in one sense only. The cell keeps whatever symmetry the load leaves it, so a weaker way of failing that breaks that symmetry, or needs a larger cell, would be missed. The numbers of k-points and of points in the Fourier grids stay as they were, so along a stretch the k-mesh gets finer and the grids coarser.

For each point the listings have VASP's last cycle, its energy in eV and its stress, and then the largest force. The stress is in kbar, in the order xx, yy, zz, xy, yz, zx, and is positive in compression. In the tables it is multiplied by −0.1 and resolved on the load. It is the true stress, and the strain is the engineering one. Normal stresses first have the finite basis's offset taken off, which is 0.068 GPa, with tension positive, times the unstrained volume over the cell's own. The unstrained cell keeps a stress of 0.001 0.003 0.004 -0.001 -0.004 -0.002 GPa, with tension positive and in the order xx, yy, zz, yz, xz, xy. Indices are the conventional cell's, and Cartesian directions refer to the frame that has x along a and y in the plane of a and b. The unstrained cell's last point was:

```
DAV:  14    -0.474219797869E+03   -0.97862E-09   -0.10699E-09  1652   0.196E-04
   1 F= -.47421980E+03 E0= -.47421980E+03  d E =-.195808E-67
  in kB      -0.69059    -0.70537    -0.71589     0.01564     0.00669     0.04076
```

Gaps are followed on the k-mesh alone, whose points are in the calculated cell's reciprocal vectors, so the true one may be smaller.

The levels, in eV, are:

```
on the mesh  k = 0.5000 0.5000 0.0000  highest filled 1.6295  lowest empty 4.6912
```

The gap is 4.6912 − 1.6295 = 3.0617 eV.

### The pull across (0 0 1)

In Cartesian axes the pull is along (0.00, 0.00, 1.00). Each step adds a strain of 4% to the last cell. Step 8, where the stress falls, started without a guess.

Step 1:

```
point 1
DAV:  14    -0.474102483514E+03   -0.17891E-05   -0.12282E-06  2552   0.813E-03
   1 F= -.47410248E+03 E0= -.47410248E+03  d E =-.217230E-43
  in kB      -0.00473     0.06517    -7.89664    -0.02154    -0.08186    -0.03660
  largest force 24.2 meV/Å
point 2
DAV:  10    -0.474104849829E+03    0.55471E-06   -0.29548E-06  2744   0.152E-02
   1 F= -.47410485E+03 E0= -.47410485E+03  d E =-.676439E-41
  in kB      -0.61486    -0.66131    -8.37472     0.00478     0.02462     0.02058
  largest force 16.2 meV/Å
point 3
DAV:   8    -0.474105038011E+03    0.12836E-06   -0.19083E-06  2168   0.616E-03
   1 F= -.47410504E+03 E0= -.47410504E+03  d E =-.559427E-39
  in kB      -0.80665    -0.84844    -8.47055     0.01419     0.04998     0.04033
  largest force 12.2 meV/Å
point 4
DAV:   7    -0.474105129986E+03   -0.83097E-06   -0.53041E-06  2968   0.123E-02
   1 F= -.47410513E+03 E0= -.47410513E+03  d E =-.769087E-39
  in kB      -0.64208    -0.68058    -8.28883     0.00950     0.03207     0.04398
  largest force 7.0 meV/Å
```

The last point's cell, positions and forces are:

```
  volume of cell :     1183.30
      direct lattice vectors                 reciprocal lattice vectors
     9.173935325  0.068541000  0.022202914     0.108908437  0.002364491  0.032382241
    -0.228729221 10.062394498  0.034528303    -0.000790913  0.099292370  0.020275936
    -3.747937271 -2.643287585 12.798126516    -0.000186807 -0.000271985  0.078025555

 POSITION                                       TOTAL-FORCE (eV/Angst)
 -----------------------------------------------------------------------------------
     -0.36976      6.34390     10.47998        -0.003173      0.000728      0.000422
      3.16688      5.69978      8.05803         0.002136      0.001951      0.003380
      1.28404     -0.88588      7.62315        -0.000516      0.000253     -0.001002
      7.71094      0.13661      4.77176         0.001102      0.000990      0.000650
      3.92671      8.57800      4.98045         0.000551     -0.000823      0.001125
      2.21729      1.93070      4.43900        -0.000658     -0.001179     -0.001906
      6.61719      7.51525      7.75559        -0.001201     -0.001342     -0.001122
      2.41541      5.55255      0.81222         0.000377     -0.000034     -0.000210
      5.75129      4.60359     10.76427        -0.001987     -0.000666      0.000655
      0.97726     -2.42498     12.00291         0.000218      0.000261     -0.000126
      8.25789      0.62778      1.90621         0.001167     -0.000646      0.000741
      6.52286      7.65538      4.85451         0.000101      0.000858      0.000012
      1.41207     -0.55082      4.92865        -0.000105      0.000799      0.000148
      3.30629      6.87177      2.96834        -0.000519     -0.000391      0.000408
      4.85418      0.99491      4.21317         0.000749     -0.000615     -0.000467
      0.31269      6.64433      8.17269         0.000297      0.000150     -0.000344
     -2.61740      7.21121     10.60069         0.000417     -0.000487     -0.000506
     -1.34804      0.00636      7.56387        -0.000182     -0.000607      0.000641
      3.76891      8.30270      7.67092        -0.000107      0.000135      0.000387
      2.56761      3.95524      6.10005         0.000674     -0.000461      0.000643
      5.84351      4.88104      7.83267        -0.000316      0.000342     -0.000189
      5.41442      1.84787     10.98106         0.000755      0.000122      0.000040
     -0.74233      4.14519     11.28984         0.000478      0.000423      0.000287
      1.94916      1.11995      9.47360        -0.000075     -0.000276      0.000265
      2.99296      4.68853     10.55725        -0.000013     -0.000097      0.000398
      1.90499      2.98464      1.94886        -0.000351      0.000439      0.000718
     -0.63157      2.76349      4.50492         0.000640     -0.000534     -0.000009
     -0.00190      6.86642      0.94722        -0.000004      0.000414     -0.000012
      5.19878      4.60076      0.35115        -0.000340      0.000907      0.000423
      2.26142      2.68089     11.19643         0.000194      0.000299     -0.000214
     -0.61187      2.89231      2.07343        -0.001331      0.001046     -0.000450
      7.91466      4.68504      0.45204         0.000697     -0.001911     -0.006675
      0.39639      6.16155      4.49156         0.000136      0.000162      0.000525
      4.74939      1.68092      7.65929         0.000518     -0.000304     -0.000748
      3.87978     -1.21987     11.15671        -0.000350     -0.000300      0.000285
      2.01392      9.57279      1.34338        -0.000804      0.000861      0.000106
     -0.83621      0.19785     11.09278         0.000209      0.000037      0.000260
      5.97388      7.97828      1.15284         0.000431      0.000473      0.000633
      5.36184      4.43028      4.10695         0.000004     -0.000542      0.000534
     -0.24321      3.28244      8.00388         0.000178     -0.000436      0.000291
 -----------------------------------------------------------------------------------
    total drift:                               -0.006207      0.017951      0.016986
```

The levels, in eV, are:

```
on the mesh  k = 0.5000 0.5000 0.5000  highest filled 1.6043  lowest empty 4.5973
on the mesh  k = 0.5000 0.5000 0.0000  highest filled 1.6042  lowest empty 4.5914
```

The gap is 4.5914 − 1.6043 = 2.9871 eV.

Step 2:

```
point 1
DAV:  16    -0.473798735035E+03    0.12282E-05   -0.63931E-07  2600   0.352E-03
   1 F= -.47379874E+03 E0= -.47379874E+03  d E =-.108139E-13
  in kB       0.00993     0.06115   -12.82361     0.00860    -0.02012    -0.00114
  largest force 26.9 meV/Å
point 2
DAV:  10    -0.473800930321E+03    0.67151E-06   -0.46359E-06  2864   0.165E-02
   1 F= -.47380093E+03 E0= -.47380093E+03  d E =-.804646E-24
  in kB      -0.59814    -0.64027   -13.04399     0.00672     0.01570     0.05019
  largest force 15.2 meV/Å
point 3
DAV:  10    -0.473801086250E+03    0.30958E-06   -0.13285E-06  1976   0.756E-03
   1 F= -.47380109E+03 E0= -.47380109E+03  d E =-.308551E-21
  in kB      -0.80915    -0.82633   -13.11424     0.02478     0.02473     0.04929
  largest force 15.0 meV/Å
point 4
DAV:  10    -0.473801338214E+03   -0.31711E-06   -0.10999E-06  1856   0.515E-03
   1 F= -.47380134E+03 E0= -.47380134E+03  d E =-.353584E-21
  in kB      -0.72978    -0.72811   -13.09378     0.02147     0.00673     0.04180
  largest force 10.4 meV/Å
point 5
DAV:   9    -0.473801250266E+03   -0.12334E-05   -0.10984E-05  3816   0.188E-02
   1 F= -.47380125E+03 E0= -.47380125E+03  d E =-.211272E-21
  in kB      -0.54356    -0.52863   -13.01752     0.00679    -0.00112     0.03796
  largest force 24.1 meV/Å
point 6
DAV:   8    -0.473801424239E+03   -0.17039E-05   -0.96647E-06  3056   0.168E-02
   1 F= -.47380142E+03 E0= -.47380142E+03  d E =-.296869E-21
  in kB      -0.68500    -0.67815   -13.11752     0.01799     0.00469     0.02838
  largest force 6.2 meV/Å
```

The last point's cell, positions and forces are:

```
  volume of cell :     1207.83
      direct lattice vectors                 reciprocal lattice vectors
     9.149763812  0.117599430 -0.009044074     0.109301180  0.001743863  0.031518628
    -0.173324563  9.901610658  0.053223346    -0.001277319  0.100867432  0.019325492
    -3.799217262 -2.599914688 13.318879947     0.000079324 -0.000401890  0.075025565

 POSITION                                       TOTAL-FORCE (eV/Angst)
 -----------------------------------------------------------------------------------
     -0.38681      6.19579     10.95801        -0.001506      0.000911     -0.000690
      3.10626      5.63188      8.42697        -0.000084      0.000269     -0.000360
      1.23729     -0.82965      7.87749        -0.000282      0.000619     -0.000008
      7.65177      0.20763      4.98579         0.000299      0.000182     -0.000146
      3.96718      8.44642      5.20988         0.001386      0.003772     -0.000079
      2.20441      1.95991      4.65212         0.000853      0.000680     -0.001103
      6.61654      7.44542      8.11586        -0.000252      0.000192      0.000244
      2.60122      5.49653      0.80744         0.001209     -0.002075      0.005747
      5.71763      4.53011     11.17327         0.000281     -0.000174      0.001383
      0.66917      7.47228     12.59751        -0.000414     -0.000610     -0.000728
      8.19995      0.67037      2.04152        -0.000126     -0.001184      0.000008
      6.57604      7.54437      5.12911         0.000529      0.000537     -0.000005
      1.38980     -0.51919      5.15884         0.000630      0.000342     -0.000294
      3.41724      6.85662      3.01596         0.000771      0.000230      0.000557
      4.84540      1.04340      4.52397         0.000131      0.000699     -0.000724
      0.32695      6.60026      8.66647        -0.000431     -0.000442     -0.000201
     -2.63015      7.08302     11.04654        -0.001190     -0.000234     -0.000036
     -1.38555      0.03993      7.83653        -0.000119      0.000275     -0.000458
      3.76725      8.19970      7.93543        -0.000554      0.000252     -0.000530
      2.53508      3.98647      6.34837        -0.000594     -0.000021     -0.000371
      5.77848      4.84299      8.21347         0.000069     -0.000132     -0.000507
      5.24952      1.77362     11.38583        -0.001004     -0.000320     -0.000720
     -0.76814      3.94039     11.62275         0.000062      0.000125      0.001415
      1.87554      1.15337      9.81747        -0.000553      0.000109     -0.000451
      2.96519      4.70747     10.99601        -0.000391     -0.000074     -0.000549
      1.93040      3.02312      2.14462         0.000432     -0.000966     -0.000341
     -0.63235      2.77840      4.64593         0.000678      0.000436     -0.000344
      0.14780      6.73419      0.88316         0.000553     -0.001423      0.001330
      5.25781      4.51767      0.23715         0.000096     -0.001441     -0.000675
      2.21768      2.67830     11.58277         0.000008     -0.000222     -0.000230
     -0.60349      2.88504      2.19218        -0.000529     -0.000892     -0.001573
      7.96906      4.60798      0.39245         0.001782      0.000690      0.001658
      0.47652      6.10155      4.48453        -0.000212     -0.000010     -0.000612
      4.67371      1.68178      7.99718        -0.000432     -0.000031     -0.000742
      3.71057     -1.27667     11.50015        -0.000142     -0.000317      0.000527
      2.02826      9.51592      1.42507        -0.000291     -0.000682     -0.000021
     -0.88913      0.22133     11.44076        -0.000273      0.000198      0.000047
      6.09321      7.84843      1.15664        -0.000363      0.000059     -0.000202
      5.34001      4.41817      4.37394        -0.000186      0.000817     -0.000284
     -0.27482      3.28794      8.24282         0.000156     -0.000143      0.000070
 -----------------------------------------------------------------------------------
    total drift:                               -0.009041      0.009443      0.022915
```

The levels, in eV, are:

```
on the mesh  k = 0.5000 0.5000 0.5000  highest filled 1.5849  lowest empty 4.4830
on the mesh  k = 0.5000 0.5000 0.0000  highest filled 1.5848  lowest empty 4.4764
```

The gap is 4.4764 − 1.5849 = 2.8915 eV.

Step 3:

```
point 1
DAV:  15    -0.473418341914E+03    0.51928E-06   -0.67961E-07  2624   0.567E-03
   1 F= -.47341834E+03 E0= -.47341834E+03  d E =-.166559E-61
  in kB      -0.20482     0.01917   -12.72542     0.08665     0.03323     0.11292
  largest force 39.3 meV/Å
point 2
DAV:  12    -0.473426084107E+03    0.11241E-05   -0.30721E-06  2832   0.996E-03
   1 F= -.47342608E+03 E0= -.47342608E+03  d E =-.681664E-45
  in kB      -0.78510    -0.73270   -13.51400    -0.05464    -0.06404     0.13943
  largest force 28.8 meV/Å
point 3
DAV:  11    -0.473430422435E+03   -0.33738E-06   -0.48013E-06  2968   0.117E-02
   1 F= -.47343042E+03 E0= -.47343042E+03  d E =-.338392E-38
  in kB      -0.88232    -0.88178   -13.37786    -0.06649    -0.04295    -0.00071
  largest force 25.0 meV/Å
point 4
DAV:  11    -0.473431988707E+03    0.11156E-06   -0.78569E-06  3528   0.881E-03
   1 F= -.47343199E+03 E0= -.47343199E+03  d E =-.287249E-27
  in kB      -0.50793    -0.68224   -13.03777    -0.06426     0.03209    -0.11630
  largest force 75.9 meV/Å
point 5
DAV:  11    -0.473433512246E+03    0.85409E-06   -0.24514E-06  2504   0.845E-03
   1 F= -.47343351E+03 E0= -.47343351E+03  d E =-.572845E-41
  in kB      -0.52818    -0.50022   -13.05388     0.07948     0.07930    -0.07807
  largest force 28.9 meV/Å
point 6
DAV:  10    -0.473435256357E+03   -0.13375E-05   -0.75564E-06  3432   0.123E-02
   1 F= -.47343526E+03 E0= -.47343526E+03  d E =-.212918E-38
  in kB      -0.70277    -0.69566   -13.20736    -0.00604     0.03719     0.04365
  largest force 22.0 meV/Å
point 7
DAV:   9    -0.473435611201E+03   -0.83543E-06   -0.36441E-06  2792   0.123E-02
   1 F= -.47343561E+03 E0= -.47343561E+03  d E =-.337684E-37
  in kB      -0.60661    -0.66178   -13.09475    -0.01842     0.02588     0.05233
  largest force 34.4 meV/Å
point 8
DAV:   9    -0.473436099293E+03   -0.18962E-05   -0.29051E-06  2432   0.795E-03
   1 F= -.47343610E+03 E0= -.47343610E+03  d E =-.354444E-39
  in kB      -0.61820    -0.64081   -13.06107     0.02392     0.03488     0.03031
  largest force 12.3 meV/Å
point 9
DAV:   9    -0.473436312041E+03   -0.10720E-05   -0.12335E-05  3544   0.137E-02
   1 F= -.47343631E+03 E0= -.47343631E+03  d E =-.254992E-39
  in kB      -0.56578    -0.62724   -13.02418     0.03670     0.04690     0.00782
  largest force 25.6 meV/Å
point 10
DAV:   8    -0.473436498184E+03   -0.24257E-06   -0.54006E-06  2848   0.113E-02
   1 F= -.47343650E+03 E0= -.47343650E+03  d E =-.939908E-41
  in kB      -0.61092    -0.63766   -13.02230     0.01403     0.02195     0.04071
  largest force 9.9 meV/Å
```

The last point's cell, positions and forces are:

```
  volume of cell :     1228.01
      direct lattice vectors                 reciprocal lattice vectors
     9.053224794  0.092397387 -0.044616942     0.110586679  0.002220698  0.030733792
    -0.197369265  9.783435536  0.003265452    -0.000948669  0.102188061  0.019127220
    -3.804568493 -2.633315993 13.879914221     0.000355704 -0.000016903  0.072140848

 POSITION                                       TOTAL-FORCE (eV/Angst)
 -----------------------------------------------------------------------------------
     -0.51667      6.14959     11.49219        -0.000266     -0.006199     -0.007666
      3.05818      5.53717      8.71553        -0.000936     -0.000219     -0.002261
      1.20158     -0.84370      8.09069         0.000474      0.002658     -0.000817
      7.54454      0.12374      5.25650         0.001653     -0.001183     -0.000296
      3.92651      8.25851      5.34418         0.003675     -0.001928      0.002241
      2.14879      1.89250      4.92096         0.000004      0.000569      0.001311
      6.52594      7.33546      8.38520        -0.000292      0.000418      0.000860
      2.63841      5.36918      0.77704         0.004966      0.002788      0.005623
      5.54107      4.42002     11.57651        -0.002196     -0.001399      0.001681
      0.69443     -2.30433     13.12754        -0.000278      0.000165      0.000245
      8.08912      0.46370      2.36408        -0.000464     -0.002434     -0.001117
      6.53047      7.31277      5.48180        -0.000350     -0.000338     -0.000600
      1.37025     -0.60249      5.39120        -0.000175      0.000440     -0.000358
      3.47588      6.79647      2.96838        -0.000522      0.000143     -0.000442
      4.80028      1.00418      4.85990        -0.000597      0.000060     -0.000145
      0.30502      6.64811      9.26842        -0.000040      0.000871     -0.001559
     -2.75056      7.01274     11.52891         0.001100     -0.000433      0.000630
     -1.39239      0.08957      8.12692         0.000198     -0.000383      0.000432
      3.70501      8.06029      8.09143         0.001060      0.000591      0.000060
      2.47231      4.00977      6.55430         0.000647     -0.000505     -0.001216
      5.69645      4.75229      8.67681         0.000301      0.000656      0.000476
      4.90214      1.63833     11.88412        -0.003508      0.001881     -0.000044
     -0.89390      3.88961     12.14972         0.001055      0.000766      0.000217
      1.79400      1.08077     10.01752        -0.000436     -0.000716      0.001125
      2.82245      4.60990     11.28364         0.000782     -0.000487      0.000621
      1.92049      2.94285      2.39558         0.000925     -0.000328     -0.000333
     -0.65761      2.73700      4.84549         0.000248     -0.001013      0.001142
      0.12529      6.52089      0.86321        -0.000325      0.001065      0.000440
      1.46614      1.79951     13.80543        -0.000048      0.000728     -0.002506
      2.53369      2.39881     11.85038         0.000714     -0.000813      0.002042
     -0.61489      2.69149      2.39938        -0.000537      0.002939     -0.001376
      7.85844      4.33824      0.54255        -0.005669      0.000842      0.006412
      0.46627      5.99800      4.37464        -0.000337      0.000410     -0.001164
      4.59471      1.64682      8.28736        -0.000114      0.000131     -0.000887
      3.42846     -1.44989     11.60366         0.000024      0.001108     -0.000461
      1.92406      9.37944      1.36620        -0.000251      0.000779     -0.001410
     -0.97639      0.26639     11.69973         0.000164      0.000793      0.000499
      5.98771      7.71918      0.80259         0.000210     -0.000662      0.001473
      5.23413      4.32303      4.47726        -0.000771     -0.001244     -0.003121
     -0.24808      3.36244      8.62473        -0.000089     -0.000514      0.000248
 -----------------------------------------------------------------------------------
    total drift:                               -0.007000     -0.013368      0.001431
```

The levels, in eV, are:

```
on the mesh  k = 0.5000 0.5000 0.5000  highest filled 1.6607  lowest empty 4.4149
on the mesh  k = 0.0000 0.0000 0.5000  highest filled 1.6470  lowest empty 4.3617
```

The gap is 4.3617 − 1.6607 = 2.7010 eV.

Step 4:

```
point 1
DAV:  16    -0.473063494954E+03   -0.73282E-06   -0.22904E-06  2792   0.640E-03
   1 F= -.47306349E+03 E0= -.47306349E+03  d E =-.358146E-19
  in kB      -0.41633    -0.34623   -13.34870     0.00832     0.04197    -0.01402
  largest force 40.2 meV/Å
point 2
DAV:  10    -0.473067898684E+03   -0.98882E-06   -0.15133E-05  3832   0.142E-02
   1 F= -.47306790E+03 E0= -.47306790E+03  d E =-.266628E-16
  in kB      -0.65091    -0.64997   -13.54761    -0.04186    -0.01039     0.06245
  largest force 17.3 meV/Å
point 3
DAV:  10    -0.473069345247E+03   -0.47071E-06   -0.43685E-06  2456   0.108E-02
   1 F= -.47306935E+03 E0= -.47306935E+03  d E =-.150285E-16
  in kB      -0.67916    -0.71131   -13.52592    -0.04000     0.01490     0.04715
  largest force 13.4 meV/Å
point 4
DAV:  11    -0.473070381912E+03   -0.53786E-06   -0.27416E-06  2360   0.101E-02
   1 F= -.47307038E+03 E0= -.47307038E+03  d E =-.200305E-17
  in kB      -0.67912    -0.74807   -13.50782     0.01840     0.00044     0.01610
  largest force 30.1 meV/Å
point 5
DAV:  10    -0.473071903364E+03   -0.19555E-05   -0.84716E-06  3736   0.101E-02
   1 F= -.47307190E+03 E0= -.47307190E+03  d E =-.923175E-17
  in kB      -0.62319    -0.68515   -13.41074     0.03799     0.01696     0.00646
  largest force 22.0 meV/Å
point 6
DAV:   8    -0.473071767763E+03   -0.23326E-06   -0.10529E-05  3568   0.140E-02
   1 F= -.47307177E+03 E0= -.47307177E+03  d E =-.103762E-15
  in kB      -0.54413    -0.52917   -13.33485     0.03815     0.02930     0.02180
  largest force 18.7 meV/Å
point 7
DAV:   8    -0.473072254129E+03    0.37031E-07   -0.11316E-06  2120   0.646E-03
   1 F= -.47307225E+03 E0= -.47307225E+03  d E =-.926908E-16
  in kB      -0.62740    -0.64785   -13.42633    -0.01398     0.01579     0.04815
  largest force 15.9 meV/Å
point 8
DAV:  10    -0.473072034211E+03   -0.88854E-06   -0.18683E-06  2064   0.650E-03
   1 F= -.47307203E+03 E0= -.47307203E+03  d E =-.115438E-15
  in kB      -0.59898    -0.63170   -13.32711     0.02274     0.00993     0.04499
  largest force 19.7 meV/Å
point 9
DAV:   7    -0.473072301149E+03    0.67844E-06   -0.12866E-05  3416   0.178E-02
   1 F= -.47307230E+03 E0= -.47307230E+03  d E =-.182631E-15
  in kB      -0.58166    -0.58774   -13.33944     0.01583     0.01422     0.04365
  largest force 12.4 meV/Å
```

The last point's cell, positions and forces are:

```
  volume of cell :     1242.21
      direct lattice vectors                 reciprocal lattice vectors
     8.941683249  0.014478969 -0.027163153     0.111919357  0.003388759  0.029322990
    -0.277625657  9.636408435 -0.054011468    -0.000110489  0.103876407  0.018998849
    -3.703761177 -2.645389366 14.442154815     0.000210087  0.000394856  0.069367949

 POSITION                                       TOTAL-FORCE (eV/Angst)
 -----------------------------------------------------------------------------------
     -0.70420      6.04409     12.07919         0.010813     -0.002306     -0.000311
      3.15612      5.36523      8.99130        -0.000171     -0.000143     -0.003182
      1.20354     -0.87551      8.38780         0.000379     -0.000305     -0.000446
      7.45604      0.01160      5.51644        -0.000235     -0.000764      0.001371
      3.80770      8.00593      5.49185        -0.000128      0.000051     -0.000253
      2.09760      1.82907      5.17673        -0.000300      0.000277      0.000395
      6.42885      7.17225      8.44608         0.001000      0.000309     -0.000840
      2.62319      5.24924      0.72435        -0.000472      0.000695      0.000777
      5.41129      4.17688     12.17575         0.000066     -0.000291     -0.000543
      0.74373     -2.26094     13.68904         0.000011     -0.000412      0.000504
      8.03498      0.22145      2.66827        -0.000571      0.000260      0.000377
      6.38914      7.00288      5.68413        -0.001034     -0.000087      0.000266
      1.36527     -0.67474      5.69661        -0.000260     -0.000380      0.000568
      3.48264      6.70104      2.92917        -0.000709      0.000199      0.000508
      4.74866      0.91870      5.17802        -0.000590     -0.000019      0.000600
      0.05298      6.73628      9.84824        -0.000245     -0.000225     -0.000067
     -2.92310      6.80764     12.54974        -0.000924      0.000149     -0.000324
     -1.35864      0.15140      8.35154        -0.001217     -0.000016      0.000202
      3.62462      7.88303      8.29670        -0.000791     -0.000483      0.000473
      2.50829      4.01088      6.74732        -0.000455      0.000865      0.000739
      5.71763      4.70345      9.33129        -0.002294      0.000541     -0.000260
      4.77714      1.43841     12.46606        -0.000879      0.000573     -0.000286
     -0.88112      3.73546     12.63442        -0.000345      0.000435      0.001368
      1.78268      1.00380     10.31587        -0.000276      0.000688      0.000075
      2.70604      4.43183     11.53759        -0.001076      0.000913      0.000571
      1.93101      2.86092      2.61599        -0.000607      0.000347      0.000416
     -0.67136      2.70228      4.97812        -0.000460      0.000420     -0.000010
      0.09229      6.29306      0.89171        -0.000899     -0.000264      0.000725
      1.52282      1.65816     14.22932         0.000031      0.000549      0.000260
      2.47019      2.23665     12.19002        -0.000688      0.000621      0.000453
     -0.58809      2.52481      2.53753        -0.001103      0.000237      0.000385
      7.70771      3.99612      0.63673         0.009244     -0.004406     -0.006927
      0.43911      5.90042      4.34866        -0.000471      0.000458      0.000535
      4.56823      1.64893      8.58075        -0.000652      0.000491     -0.000009
      3.32323     -1.59111     11.83769        -0.000363      0.000029      0.000501
      1.86620      9.23147      1.38278        -0.000175     -0.000021      0.000586
     -0.98131      0.14207     12.01511        -0.000906      0.000729     -0.000034
      5.92995      7.58871      0.55400        -0.000812     -0.000402      0.000548
      5.12444      4.10611      4.25005        -0.000578      0.000268      0.000937
     -0.14734      3.41767      9.05592        -0.000860      0.000422     -0.000650
 -----------------------------------------------------------------------------------
    total drift:                                0.013488     -0.010770     -0.013671
```

The levels, in eV, are:

```
on the mesh  k = 0.0000 0.5000 0.0000  highest filled 1.6780  lowest empty 4.3537
on the mesh  k = 0.0000 0.0000 0.5000  highest filled 1.6737  lowest empty 4.2664
```

The gap is 4.2664 − 1.6780 = 2.5884 eV.

Step 5:

```
point 1
DAV:  16    -0.472651131346E+03    0.73005E-06   -0.59428E-07  2624   0.403E-03
   1 F= -.47265113E+03 E0= -.47265113E+03  d E =-.145517E-27
  in kB      -0.23064    -0.26270   -14.98182     0.07011     0.08460     0.02917
  largest force 30.3 meV/Å
point 2
DAV:  10    -0.472652784158E+03    0.11303E-05   -0.72393E-06  3424   0.164E-02
   1 F= -.47265278E+03 E0= -.47265278E+03  d E =-.215844E-22
  in kB      -0.53011    -0.54825   -15.27073     0.00599     0.02734     0.03752
  largest force 27.2 meV/Å
point 3
DAV:  11    -0.472652838314E+03    0.18486E-05   -0.10839E-05  3908   0.136E-02
   1 F= -.47265284E+03 E0= -.47265284E+03  d E =-.253864E-19
  in kB      -0.68344    -0.69940   -15.29902     0.01148    -0.00464     0.04234
  largest force 22.4 meV/Å
point 4
DAV:   9    -0.472653053704E+03   -0.26937E-06   -0.12356E-05  3792   0.191E-02
   1 F= -.47265305E+03 E0= -.47265305E+03  d E =-.255965E-18
  in kB      -0.61452    -0.62094   -15.22547     0.02070    -0.00917     0.04875
  largest force 25.8 meV/Å
point 5
DAV:   8    -0.472653136375E+03   -0.15009E-05   -0.16078E-05  3608   0.127E-02
   1 F= -.47265314E+03 E0= -.47265314E+03  d E =-.284365E-18
  in kB      -0.58902    -0.60490   -15.25003     0.01886     0.00359     0.03804
  largest force 15.5 meV/Å
point 6
DAV:   7    -0.472653134019E+03   -0.14232E-05   -0.45868E-06  2828   0.134E-02
   1 F= -.47265313E+03 E0= -.47265313E+03  d E =-.644419E-18
  in kB      -0.60011    -0.63639   -15.27801     0.01481     0.01573     0.03729
  largest force 17.1 meV/Å
point 7
DAV:   9    -0.472653076975E+03    0.80507E-06   -0.54819E-06  2944   0.154E-02
   1 F= -.47265308E+03 E0= -.47265308E+03  d E =-.291162E-17
  in kB      -0.60551    -0.61802   -15.25402     0.01478    -0.00952     0.05070
  largest force 27.1 meV/Å
point 8
DAV:   8    -0.472653191671E+03   -0.59733E-06   -0.68484E-06  3104   0.825E-03
   1 F= -.47265319E+03 E0= -.47265319E+03  d E =-.145542E-17
  in kB      -0.60156    -0.60508   -15.26063     0.01739    -0.00705     0.04982
  largest force 4.7 meV/Å
```

The last point's cell, positions and forces are:

```
  volume of cell :     1261.50
      direct lattice vectors                 reciprocal lattice vectors
     8.858896543 -0.015411183 -0.018476069     0.112945877  0.003725083  0.028059442
    -0.307091619  9.498390289 -0.024859957     0.000220618  0.105335032  0.017920080
    -3.644321584 -2.545458019 15.007181684     0.000139419  0.000179078  0.066698994

 POSITION                                       TOTAL-FORCE (eV/Angst)
 -----------------------------------------------------------------------------------
     -0.74075      5.99573     12.58974         0.002052      0.002738      0.001327
      3.12025      5.27384      9.34797        -0.000163     -0.000592     -0.000494
      1.18875     -0.81522      8.76734         0.000311     -0.000168      0.000197
      7.41215      0.01273      5.79780        -0.000036      0.000122      0.000376
      3.74638      7.88240      5.80898         0.000606     -0.000101     -0.000505
      2.06222      1.82897      5.40159        -0.000442     -0.000064      0.000008
      6.34665      7.09441      8.78974        -0.000094      0.000347     -0.000050
      2.63952      5.18675      0.74276        -0.000504     -0.000135     -0.000458
      5.33213      4.08996     12.59510         0.000552     -0.000237     -0.001126
      0.77379     -2.16816     14.13739        -0.000122     -0.000188      0.000342
      8.05249      0.08082      2.92894        -0.000022     -0.000602      0.000113
      6.30436      6.86753      6.03780        -0.000407      0.000363     -0.000447
      1.36636     -0.65337      6.07376        -0.000138     -0.000489      0.000255
      3.50032      6.66930      2.99072        -0.000081      0.000106     -0.000359
      4.72277      0.92630      5.44804        -0.000582     -0.000015     -0.000205
     -0.04893      6.74599     10.33958         0.000225     -0.000112      0.000486
     -2.96192      6.71937     13.14733        -0.000009     -0.000541     -0.000243
     -1.34302      0.24186      8.65507         0.000058      0.000351      0.000272
      3.56713      7.78537      8.66219         0.000263      0.000266     -0.000405
      2.46038      4.01710      7.02499        -0.000024     -0.000362      0.000505
      5.65376      4.65245      9.79681        -0.000098     -0.000533     -0.000457
      4.70015      1.40890     13.10725        -0.000562      0.000504     -0.000485
     -0.89837      3.69418     13.13186        -0.000150     -0.000634      0.000083
      1.80270      1.04398     10.73675         0.000069      0.000252     -0.000114
      2.63912      4.40117     11.94546        -0.000273      0.000043     -0.000445
      1.92842      2.79508      2.80246        -0.000315     -0.000439      0.000142
     -0.67774      2.71142      5.10439        -0.000250      0.000164     -0.000463
      0.10513      6.12414      1.02003        -0.000981      0.000784      0.000638
      1.54051      1.69848     14.75964        -0.000067      0.000149      0.000430
      2.44864      2.21432     12.67501         0.000187     -0.000149      0.000020
     -0.56938      2.42598      2.67853        -0.001526      0.000267      0.001957
      7.59203      3.79587      0.73986         0.004519      0.000497     -0.001181
      0.41657      5.92056      4.45446        -0.001159      0.000068     -0.000101
      4.49395      1.66447      8.80311        -0.000978     -0.000013      0.000893
      3.30821     -1.57150     12.18227        -0.000121      0.000081      0.000032
      1.84058      9.12344      1.35190         0.000233      0.000168     -0.000069
     -0.98463      0.19104     12.43752        -0.000331     -0.000276      0.000064
      5.96135      7.51801      0.49239         0.000367     -0.000978     -0.000102
      5.05754      4.07832      4.40468        -0.000534     -0.000234     -0.001050
     -0.12891      3.44765      9.48987         0.000525     -0.000407      0.000618
 -----------------------------------------------------------------------------------
    total drift:                               -0.002919     -0.023392     -0.027403
```

The levels, in eV, are:

```
on the mesh  k = 0.0000 0.5000 0.0000  highest filled 1.6548  lowest empty 4.2838
on the mesh  k = 0.0000 0.0000 0.5000  highest filled 1.6521  lowest empty 4.1696
```

The gap is 4.1696 − 1.6548 = 2.5148 eV.

Step 6:

```
point 1
DAV:  16    -0.472189765742E+03   -0.77188E-06   -0.79103E-07  2592   0.774E-03
   1 F= -.47218977E+03 E0= -.47218977E+03  d E =-.136591E-16
  in kB      -0.32495    -0.13593   -15.27729     0.04209     0.01354     0.07921
  largest force 30.7 meV/Å
point 2
DAV:  10    -0.472192973643E+03   -0.29866E-06   -0.60898E-06  3088   0.165E-02
   1 F= -.47219297E+03 E0= -.47219297E+03  d E =-.805786E-11
  in kB      -0.57103    -0.53314   -15.46075     0.04483     0.02274     0.06971
  largest force 20.8 meV/Å
point 3
DAV:  12    -0.472192995581E+03   -0.63212E-06   -0.22670E-06  2088   0.508E-03
   1 F= -.47219300E+03 E0= -.47219300E+03  d E =-.118603E-75
  in kB      -0.60021    -0.64796   -15.44408     0.01426     0.03554     0.03748
  largest force 19.8 meV/Å
point 4
DAV:   8    -0.472193380730E+03    0.14740E-05   -0.78294E-06  3328   0.131E-02
   1 F= -.47219338E+03 E0= -.47219338E+03  d E =-.160944E-71
  in kB      -0.60472    -0.62237   -15.37991     0.01625     0.04458     0.03057
  largest force 10.7 meV/Å
point 5
DAV:   8    -0.472193522002E+03    0.37389E-06   -0.11463E-06  2384   0.672E-03
   1 F= -.47219352E+03 E0= -.47219352E+03  d E =-.172158E-69
  in kB      -0.57976    -0.55385   -15.39716     0.01452     0.02373     0.03238
  largest force 8.8 meV/Å
```

The last point's cell, positions and forces are:

```
  volume of cell :     1286.68
      direct lattice vectors                 reciprocal lattice vectors
     8.802161227 -0.008904814 -0.038224161     0.113729983  0.003417976  0.027187184
    -0.298180066  9.376010940  0.068599595     0.000178038  0.106542464  0.016177603
    -3.655838905 -2.361107909 15.590018714     0.000278064 -0.000460431  0.064139078

 POSITION                                       TOTAL-FORCE (eV/Angst)
 -----------------------------------------------------------------------------------
     -0.76686      6.01017     13.13436         0.000936     -0.000058     -0.002375
      3.05831      5.31232      9.80213        -0.001107      0.000084      0.003772
      1.15584     -0.65469      9.19469         0.000558      0.003592     -0.000098
     -1.44587      0.12499      6.11213        -0.003073     -0.001444     -0.006257
      3.70504      7.93973      6.51759         0.000088     -0.001625     -0.002841
      1.99953      1.90870      5.68027         0.000066     -0.001824      0.001194
      6.31350      7.12918      9.23851         0.003261      0.003207     -0.004859
      2.65052      5.09878      0.62682        -0.000132      0.008150      0.002142
      5.25799      4.12535     13.02635         0.000052     -0.003781      0.007934
      0.71031     -2.04972     14.60697        -0.000723     -0.000498      0.000663
     -0.72948      0.01207      3.21915         0.000509     -0.000306     -0.001105
      6.21335      6.86104      6.46782         0.001230     -0.000137      0.001261
      1.34902     -0.57589      6.48469         0.000028     -0.000096      0.000633
      3.53139      6.53324      2.79303        -0.000913     -0.005710     -0.003473
      4.67294      1.03864      5.79695         0.001415      0.003186      0.003560
     -0.10204      6.81305     10.87267        -0.000018     -0.000314      0.000114
     -2.99237      6.70587     13.71955         0.001095     -0.000539     -0.000258
     -1.35453      0.39407      8.97932        -0.000236     -0.000105      0.000130
      3.54600      7.83738      9.24792         0.000335      0.000110     -0.000661
      2.39529      4.14104      7.37036         0.000508     -0.000124     -0.000595
      5.58685      4.71189     10.26007        -0.000153     -0.000126      0.000212
      4.65527      1.48929     13.71023        -0.000353     -0.000973     -0.000932
     -0.92903      3.70371     13.56686         0.000194     -0.000140      0.001281
      1.80647      1.18101     11.17314         0.000107     -0.000545     -0.000440
      2.58000      4.46938     12.41066         0.000596     -0.000036      0.000504
      1.92798      2.68600      3.01821        -0.000914     -0.000605     -0.000711
     -0.70294      2.78812      5.21542         0.000589     -0.001453     -0.000793
      0.12710      5.95022      1.12952        -0.000349     -0.000294     -0.000082
      1.53192      1.75875     15.25292         0.000074     -0.001673     -0.000940
      2.42982      2.28782     13.17503         0.000000      0.000176      0.000287
     -0.52702      2.34732      2.81140         0.000369      0.000403     -0.000511
      7.53187      3.62639      0.78651        -0.004900      0.006568      0.001806
      0.44364      6.04039      4.56561        -0.000950     -0.000253      0.001064
      4.42503      1.81266      9.11079         0.000792     -0.000181     -0.000058
      3.23880     -1.42649     12.65196        -0.000717     -0.000174      0.000610
      1.77362      9.03072      1.34877        -0.000581     -0.000460     -0.000787
     -1.01469      0.28794     12.84756         0.000489     -0.000884     -0.000094
      6.00614      7.39283      0.45476         0.000986     -0.000389     -0.001138
      4.97475      4.17177      4.63783         0.000099     -0.001142      0.001451
     -0.14587      3.54922      9.92645         0.000743      0.000413      0.000391
 -----------------------------------------------------------------------------------
    total drift:                                0.007268      0.008977      0.007089
```

The levels, in eV, are:

```
on the mesh  k = 0.0000 0.5000 0.0000  highest filled 1.5884  lowest empty 4.1661
on the mesh  k = 0.0000 0.0000 0.5000  highest filled 1.5853  lowest empty 4.0263
```

The gap is 4.0263 − 1.5884 = 2.4379 eV.

Step 7:

```
point 1
DAV:  16    -0.471703194458E+03    0.59307E-06   -0.46068E-07  2520   0.465E-03
   1 F= -.47170319E+03 E0= -.47170319E+03  d E =-.280330E-71
  in kB      -0.29413    -0.01217   -16.48564    -0.05182     0.09542    -0.00793
  largest force 34.5 meV/Å
point 2
DAV:  13    -0.471707568793E+03   -0.36716E-06   -0.52928E-06  2800   0.579E-03
   1 F= -.47170757E+03 E0= -.47170757E+03  d E =-.362189E-65
  in kB      -0.55776    -0.56825   -16.59085     0.03338     0.00160     0.04430
  largest force 18.9 meV/Å
point 3
DAV:   8    -0.471707811048E+03    0.57733E-06   -0.25199E-06  2328   0.912E-03
   1 F= -.47170781E+03 E0= -.47170781E+03  d E =-.104757E-63
  in kB      -0.63497    -0.64207   -16.72831     0.03777    -0.00639     0.05910
  largest force 13.3 meV/Å
point 4
DAV:   8    -0.471707826356E+03    0.16125E-05   -0.13307E-05  3712   0.142E-02
   1 F= -.47170783E+03 E0= -.47170783E+03  d E =-.157285E-62
  in kB      -0.55222    -0.56513   -16.67833     0.01610    -0.00852     0.06445
  largest force 8.9 meV/Å
```

The last point's cell, positions and forces are:

```
  volume of cell :     1310.87
      direct lattice vectors                 reciprocal lattice vectors
     8.734763483 -0.044373492 -0.088432768     0.114774507  0.003680884  0.026741702
    -0.333865586  9.258996783  0.158477651     0.000695082  0.107778667  0.014574512
    -3.707856801 -2.168440946 16.212476850     0.000619256 -0.001033463  0.061684289

 POSITION                                       TOTAL-FORCE (eV/Angst)
 -----------------------------------------------------------------------------------
     -0.89487      6.02974     13.73198        -0.002563     -0.002089     -0.004261
      2.91844      5.30365     10.23184        -0.002430     -0.000779      0.004524
      1.05194     -0.51536      9.61169        -0.001774      0.000241      0.001292
      7.20038      0.14435      6.28755         0.003003      0.002065     -0.000202
      3.52889      7.91057      7.08898        -0.005782      0.002198      0.003303
      1.86146      1.93701      5.97610         0.000777      0.000888      0.001703
      6.15529      7.14325      9.64646         0.000421     -0.001941      0.001699
      2.71683      5.14804      0.46749         0.002031     -0.000278      0.001014
      5.10667      4.12564     13.42787         0.001898      0.000931     -0.001943
      0.64850     -1.97145     15.11827         0.000438      0.001114     -0.000631
     -0.65256     -0.03625      3.40666        -0.000488     -0.001150     -0.001028
      5.99155      6.80935      6.88882        -0.000006      0.000434     -0.000907
      1.23125     -0.54051      6.86132        -0.000276     -0.000178     -0.000344
      3.67386      6.44900      2.64965        -0.000978     -0.000019      0.000782
      4.53208      1.09025      6.11137         0.000169     -0.000282     -0.001308
     -0.28709      6.89839     11.44655        -0.001495     -0.000412      0.000905
     -3.12027      6.65488     14.46562         0.000312      0.000378      0.000868
     -1.42116      0.55102      9.29419        -0.000060     -0.000445     -0.001242
      3.39220      7.84496      9.78695        -0.000650     -0.000522      0.000420
      2.24631      4.21493      7.72195        -0.000606     -0.000039     -0.000126
      5.43313      4.73950     10.70737         0.000700     -0.000304     -0.000504
      4.54816      1.56294     14.32242         0.000153      0.000609     -0.000204
     -1.01884      3.72074     13.97953        -0.000761     -0.000171     -0.000592
      1.74902      1.28721     11.63300        -0.000450      0.000171     -0.000420
      2.44978      4.52005     12.86491         0.000444     -0.000253      0.001615
      1.90703      2.62265      3.29007         0.001413      0.000665     -0.002173
     -0.80695      2.81882      5.31423        -0.000208      0.000399      0.001053
      0.22823      5.79794      1.30241         0.000447     -0.000664      0.000011
      1.46701      1.86044     15.78079         0.000241     -0.001152      0.001396
      2.34077      2.34762     13.68615         0.001021      0.000250     -0.001131
     -0.50618      2.29903      2.92704        -0.000978      0.000803      0.002255
      7.47877      3.48891      0.80084         0.006429     -0.005022     -0.003515
      0.49071      6.05674      4.72497         0.000401      0.000629     -0.000261
      4.29306      1.90953      9.39422        -0.000030      0.000924     -0.001157
      3.15162     -1.31643     13.10728         0.000361      0.000137     -0.000917
      1.79418      8.99038      1.46837        -0.001278      0.001289      0.000644
     -1.08394      0.36256     13.36902        -0.000720      0.000338      0.000343
      6.16706      7.28766      0.35198         0.000728      0.002011     -0.000448
      4.82884      4.22893      4.86182        -0.000218     -0.000108     -0.000901
     -0.23682      3.64535     10.42192         0.000362     -0.000667      0.000387
 -----------------------------------------------------------------------------------
    total drift:                               -0.008981     -0.015341     -0.008103
```

The levels, in eV, are:

```
on the mesh  k = 0.0000 0.5000 0.0000  highest filled 1.4915  lowest empty 4.0733
on the mesh  k = 0.0000 0.0000 0.5000  highest filled 1.4875  lowest empty 3.8981
```

The gap is 3.8981 − 1.4915 = 2.4066 eV.

Step 8:

```
point 1
DAV:  16    -0.471010556668E+03   -0.29118E-06   -0.92922E-07  2400   0.338E-03
   1 F= -.47101056E+03 E0= -.47101056E+03  d E =-.643141E-46
  in kB      -4.32638    -4.46927   -26.16447     0.34011     0.56790    -0.13026
  largest force 247.1 meV/Å
point 2
DAV:  11    -0.471124678200E+03    0.16650E-05   -0.16250E-05  4232   0.165E-02
   1 F= -.47112468E+03 E0= -.47112468E+03  d E =-.357322E-38
  in kB      -0.68147    -0.87992   -20.52340    -0.20025     0.15983    -0.16235
  largest force 33.8 meV/Å
point 3
DAV:  12    -0.471142467391E+03    0.24653E-06   -0.62517E-06  3148   0.176E-02
   1 F= -.47114247E+03 E0= -.47114247E+03  d E =-.183892E-45
  in kB      -0.30614    -0.39019   -19.42633    -0.06018     0.02214    -0.07242
  largest force 38.0 meV/Å
point 4
DAV:  14    -0.471154921083E+03    0.94934E-06   -0.46051E-06  2944   0.801E-03
   1 F= -.47115492E+03 E0= -.47115492E+03  d E =-.121236E-64
  in kB      -0.09751    -0.14704   -17.70876     0.06974    -0.08739     0.00083
  largest force 61.8 meV/Å
point 5
DAV:  17    -0.471168022158E+03    0.83001E-06   -0.77650E-07  2296   0.724E-03
   1 F= -.47116802E+03 E0= -.47116802E+03  d E =-.502622E-56
  in kB      -0.31248    -0.12788   -16.56645     0.13866    -0.16366     0.20246
  largest force 64.8 meV/Å
point 6
DAV:  13    -0.471181740206E+03   -0.12461E-05   -0.20109E-06  2720   0.145E-02
   1 F= -.47118174E+03 E0= -.47118174E+03  d E =-.372643E-53
  in kB      -0.56323    -0.56983   -16.30993     0.10050    -0.11267     0.34370
  largest force 37.3 meV/Å
point 7
DAV:  13    -0.471178373270E+03    0.19226E-05   -0.30798E-06  2664   0.123E-02
   1 F= -.47117837E+03 E0= -.47117837E+03  d E =-.538711E-36
  in kB      -0.94133    -0.97343   -16.55299    -0.01237    -0.02923     0.40183
  largest force 85.8 meV/Å
point 8
DAV:  11    -0.471187332774E+03   -0.52690E-06   -0.23679E-06  2600   0.108E-02
   1 F= -.47118733E+03 E0= -.47118733E+03  d E =-.181219E-45
  in kB      -0.57990    -0.56218   -16.34308     0.03908    -0.09728     0.27314
  largest force 17.8 meV/Å
point 9
DAV:  11    -0.471188774136E+03   -0.10719E-06   -0.60794E-06  3176   0.944E-03
   1 F= -.47118877E+03 E0= -.47118877E+03  d E =-.128424E-42
  in kB      -0.54082    -0.54250   -16.22214     0.02105    -0.06247     0.25822
  largest force 34.6 meV/Å
point 10
DAV:  14    -0.471190076945E+03   -0.21536E-06   -0.17731E-06  2400   0.626E-03
   1 F= -.47119008E+03 E0= -.47119008E+03  d E =-.926674E-39
  in kB      -0.61703    -0.58456   -16.22020    -0.00305    -0.00670     0.25145
  largest force 25.7 meV/Å
point 11
DAV:  15    -0.471190076760E+03   -0.27879E-06   -0.45083E-07  2600   0.430E-03
   1 F= -.47119008E+03 E0= -.47119008E+03  d E =-.703692E-61
  in kB      -0.61353    -0.57866   -16.21679    -0.00314    -0.00712     0.25141
  largest force 25.8 meV/Å
point 12
DAV:  10    -0.471192126393E+03    0.13291E-05   -0.17618E-05  3912   0.186E-02
   1 F= -.47119213E+03 E0= -.47119213E+03  d E =-.855373E-43
  in kB      -0.53655    -0.56711   -16.00106     0.01406     0.01801     0.04906
  largest force 15.6 meV/Å
```

The last point's cell, positions and forces are:

```
  volume of cell :     1340.46
      direct lattice vectors                 reciprocal lattice vectors
     8.766446254 -0.182329769 -0.359567604     0.115377219  0.005246079  0.029178594
    -0.485699462  9.094285973  0.285459683     0.002806331  0.109707593  0.012789214
    -4.201033484 -1.868200182 16.947501986     0.002400638 -0.001736585  0.059409397

 POSITION                                       TOTAL-FORCE (eV/Angst)
 -----------------------------------------------------------------------------------
     -1.44180      6.21999     14.44236        -0.006197     -0.004685     -0.007342
      2.48853      5.13984     10.61618        -0.006477     -0.004180     -0.011062
      0.57362     -0.34684     10.07785        -0.001971     -0.002428     -0.004500
      6.75261      0.02550      6.65936         0.004672     -0.005862      0.004044
      2.79677      7.63084      7.64700         0.003921     -0.003516      0.000566
      1.46622      1.87013      6.16395         0.002587      0.002534     -0.005295
      5.53059      7.08334     10.15399         0.001706     -0.001610      0.000017
      2.89253      5.13538      0.28993         0.003826     -0.000804      0.003235
      4.66356      4.18705     13.87445        -0.002741     -0.000417      0.001590
      0.35304     -1.71642     15.67473         0.000125      0.001447      0.001242
     -0.44467     -0.16841      3.20066         0.003371      0.001141     -0.002332
      5.27902      6.61781      7.46575         0.000364     -0.000469      0.000315
      0.72368     -0.46432      7.29535         0.001014     -0.000440      0.000368
      3.85198      6.24418      2.56388        -0.001514     -0.000110     -0.001680
      4.10585      0.94539      6.33579         0.001162      0.001008     -0.000269
     -0.97004      7.06217     12.17046         0.000465      0.000920      0.000210
     -3.63314      6.82426     15.28276        -0.000914      0.000902     -0.000085
     -1.88171      0.78091      9.79100        -0.000075      0.001759      0.002796
      2.74805      7.72577     10.34154        -0.000035      0.000160     -0.000192
      1.83669      4.28328      7.95961         0.000585      0.003771     -0.000008
      4.95887      4.59921     11.13799        -0.000915      0.000025      0.001349
      4.14562      1.64379     14.75518         0.002554      0.000803     -0.001931
     -1.47329      3.92869     14.56663        -0.000191     -0.000334      0.002118
      1.38000      1.47361     12.02605         0.000505      0.000688      0.000266
      2.00044      4.62635     13.32269        -0.002118      0.000004     -0.000168
      1.84318      2.59654      3.50357         0.000920      0.003273     -0.001086
     -1.11676      2.63207      5.20432        -0.000880     -0.001664     -0.000557
      0.40476      5.70441      1.17465         0.000443     -0.001930     -0.002461
      1.07348      2.03546     16.24598         0.001425      0.000856      0.001981
      1.94094      2.46377     14.14771        -0.001603     -0.000248      0.001586
     -0.50486      2.17142      2.85254        -0.002195      0.000915      0.015447
      7.64737      3.26218      0.44316        -0.002310      0.002546      0.002305
      0.58608      5.83669      4.52783         0.001440      0.001492      0.000161
      3.82134      1.90627      9.55912        -0.000229     -0.000634     -0.000754
      2.75983     -1.15337     13.50250         0.000236      0.002212      0.001973
      2.45881     -0.16356      1.26275        -0.000855      0.000337     -0.001222
     -1.45549      0.63226     13.96901        -0.001007      0.000860     -0.000069
      6.34162      7.11261      0.16143        -0.002701      0.000111      0.000398
      4.65566      4.14990      5.12968         0.002876      0.001350      0.000032
     -0.71775      3.85716     11.04777         0.000729      0.000218     -0.000985
 -----------------------------------------------------------------------------------
    total drift:                                0.011378     -0.018219      0.000235
```

The levels, in eV, are:

```
on the mesh  k = 0.0000 0.5000 0.0000  highest filled 1.3820  lowest empty 3.9961
on the mesh  k = 0.0000 0.0000 0.5000  highest filled 1.3737  lowest empty 3.7777
```

The gap is 3.7777 − 1.3820 = 2.3957 eV.

The table follows the longest of each kind of bond that the unstrained crystal has, which are the contacts within 1.2 times an atom's nearest distance and under 1 Å longer than the sum of the covalent radii, or else under 1.1 times that sum, counting only a cation's distances to anions. Together, the steps are:

| strain (%) | stress (GPa) | energy (meV/atom) | volume (Å³/atom) | space group | gap on the mesh (eV) | longest Ag–Cl (Å) | longest Cs–Cl (Å) | longest Cu–Cl (Å) | longest Ga–Cl (Å) | longest Li–Cl (Å) | longest Na–Cl (Å) |
| --- | --- | --- | --- | --- | --- | --- | --- | --- | --- | --- | --- |
| 0.00 | 0.004 | 0.00 | 28.991 | P1 | 3.062 | 2.707 | 3.940 | 2.326 | 2.504 | 2.411 | 3.201 |
| 4.00 | 0.762 | 2.87 | 29.582 | P1 | 2.987 | 2.719 | 4.178 | 2.346 | 2.522 | 2.425 | 3.037 |
| 8.16 | 1.247 | 10.46 | 30.196 | P1 | 2.892 | 2.717 | 4.427 | 2.358 | 2.538 | 2.434 | 3.040 |
| 12.48 | 1.238 | 19.58 | 30.700 | P1 | 2.701 | 2.677 | 4.939 | 2.376 | 2.548 | 2.423 | 3.157 |
| 16.98 | 1.271 | 28.69 | 31.055 | P1 | 2.588 | 2.726 | 5.576 | 2.346 | 2.543 | 2.456 | 4.112 |
| 21.66 | 1.464 | 39.17 | 31.537 | P1 | 2.515 | 2.750 | 5.961 | 2.355 | 2.528 | 2.471 | 4.380 |
| 26.52 | 1.478 | 50.66 | 32.167 | P1 | 2.438 | 2.787 | 6.378 | 2.371 | 2.487 | 2.490 | 4.492 |
| 31.60 | 1.608 | 62.80 | 32.772 | P1 | 2.407 | 2.811 | 6.819 | 2.385 | 2.462 | 2.519 | 4.791 |
| 36.91 | 1.541 | 75.69 | 33.512 | P1 | 2.396 | 2.751 | 7.895 | 2.408 | 2.473 | 2.468 | 5.373 |

In the relaxed steps the other five stresses stay within 0.008 GPa of the unstrained cell's. The first step's rise in stress over its strain is 19.0 GPa, where the elastic tensor, calculated separately, gives 23.1 for a very small one. The work of a step is the mean of stress times volume at its two ends, times its logarithmic strain, summed over the components. Up to step 7 that comes to 63.1 meV per atom, against a rise in energy of 62.8.

The highest stress is 1.61 GPa, at step 7, so the peak lies at a strain between 26.5 and 36.9%. The curve doesn't bend steadily downwards before it, so the steps set no upper limit, and the strength is at least that. At step 8 the bond that has stretched most in proportion, which need not be the longest, is Cs–Cl, from 3.50 Å at rest to 7.90. By the last relaxed step a new bond has formed, Cs–Cl, from 4.28 Å at rest to 3.35, so the structure is rearranging and not only stretching. A contact that was no bond at rest counts as a new one once it comes from beyond 1.25 to within 1.15 times its atom's nearest distance at rest, or from beyond 1.5 to within 1.2, if it is then under 1 Å longer than the sum of the covalent radii.

### The shear on (0 0 −1) along [1 0 0]

In Cartesian axes the plane's normal is (0.00, 0.00, -1.00), and the side that it faces slides along (1.00, 0.00, 0.00). Each step adds a strain of 5.3% to the last cell. At step 4 the stress fell when the relaxation started from the guess, so that run is set aside, and from that step on the listings are of runs without one.

Step 1:

```
point 1
DAV:  17    -0.474152526442E+03    0.65145E-06   -0.33346E-07  2472   0.387E-03
   1 F= -.47415253E+03 E0= -.47415253E+03  d E =-.435041E-20
  in kB      -0.73902    -0.66531    -0.75774    -0.05353    -0.06044     3.53154
  largest force 19.2 meV/Å
point 2
DAV:  11    -0.474154190167E+03    0.50670E-07   -0.66336E-06  3192   0.119E-02
   1 F= -.47415419E+03 E0= -.47415419E+03  d E =-.207020E-19
  in kB      -0.69024    -0.71146    -0.71554     0.00024    -0.01395     3.50710
  largest force 9.4 meV/Å
point 3
DAV:   8    -0.474154494312E+03   -0.11011E-05   -0.21581E-06  2296   0.783E-03
   1 F= -.47415449E+03 E0= -.47415449E+03  d E =-.970413E-19
  in kB      -0.67077    -0.71622    -0.69919     0.01616    -0.01133     3.47410
  largest force 6.1 meV/Å
```

The last point's cell, positions and forces are:

```
  volume of cell :     1160.67
      direct lattice vectors                 reciprocal lattice vectors
     9.178846934 -0.031397115  0.000858066     0.108955275  0.003753753  0.039704699
    -0.340397336 10.246194308 -0.034595225     0.000332097  0.097681630  0.021734711
    -4.406879463 -2.733297276 12.351507500    -0.000006639  0.000273335  0.081019896

 POSITION                                       TOTAL-FORCE (eV/Angst)
 -----------------------------------------------------------------------------------
     -0.99974      6.50373     10.06894        -0.005705     -0.001949      0.000792
      2.77463      5.74018      7.66917         0.001350     -0.002287     -0.000486
      0.88296     -1.00081      7.32396        -0.000101      0.000986      0.000680
      7.44634     -0.02247      4.50740         0.001437     -0.001732     -0.001146
      3.55672      8.61468      4.67870         0.004152     -0.001234     -0.001213
      1.90636      1.81558      4.29086        -0.002680     -0.003976     -0.000774
      6.14918      7.53135      7.35522         0.000794      0.000806     -0.000027
      2.00346      5.56817      0.61257        -0.003784      0.001788      0.002932
      5.12828      4.62828     10.34719        -0.001550     -0.000783     -0.000741
      0.47128     -2.43619     11.62612         0.000113     -0.000042     -0.000869
      8.18500      0.54078      1.75701         0.001135     -0.000392      0.000574
      6.16054      7.66248      4.55603         0.000432      0.000035     -0.000983
      1.12245     -0.67701      4.68537        -0.000251     -0.000295      0.000327
      2.97236      6.83182      2.77839         0.000052     -0.000025      0.000396
      4.55924      0.85502      3.97017         0.000546      0.001020      0.000635
     -0.21114      6.73683      7.81644         0.000328      0.000119      0.000272
     -3.26092      7.34996     10.15297         0.001319      0.000995      0.001009
     -1.73502     -0.01898      7.26853        -0.000331      0.000778     -0.000317
      3.29909      8.34749      7.31931         0.000179      0.000891     -0.000363
      2.19081      3.90026      5.85712         0.000863      0.000530     -0.000386
      5.42654      4.84999      7.48968        -0.000052      0.000485     -0.000644
      5.02108      1.83841     10.72840         0.001027      0.000365     -0.001549
     -1.38670      4.38101     11.00401         0.000839      0.000540      0.001238
      1.51657      1.01203      9.07563         0.001024     -0.000207     -0.000294
      2.37149      4.59264     10.05211        -0.000626      0.001698      0.000197
      1.75371      2.97088      1.85676         0.000565      0.000039      0.001040
     -0.93278      2.72562      4.38395        -0.002021     -0.000297     -0.000169
     -0.27014      7.10856      0.88152        -0.000620      0.002733     -0.000041
      5.14638      4.67188      0.29819        -0.000149      0.001091      0.000652
      1.68581      2.60393     10.75813         0.000904      0.000316     -0.000501
     -0.76175      2.89978      1.99139         0.000934      0.000021      0.000659
      7.83863      4.74390      0.50622        -0.002009     -0.002328      0.002195
      0.03304      6.18388      4.27521         0.000667     -0.000099      0.001007
      4.38885      1.60745      7.38388         0.001069      0.000203     -0.000376
      3.40210     -1.27854     10.75891        -0.001202     -0.001521     -0.000786
      1.90380      9.71567      1.22901         0.000086     -0.002044      0.000574
     -1.34184      0.09788     10.67959         0.000891      0.002902     -0.002675
      5.69475      8.02396      1.02321        -0.000671      0.000124     -0.000694
      5.01307      4.35340      3.86927         0.000670      0.000283     -0.000331
     -0.63505      3.33958      7.81220         0.000379      0.000461      0.000187
 -----------------------------------------------------------------------------------
    total drift:                                0.004015     -0.009355      0.005653
```

The levels, in eV, are:

```
on the mesh  k = 0.5000 0.5000 0.0000  highest filled 1.5871  lowest empty 4.6870
```

The gap is 4.6870 − 1.5871 = 3.0999 eV.

Step 2:

```
point 1
DAV:  15    -0.473951582654E+03    0.66280E-06   -0.56311E-07  2600   0.490E-03
   1 F= -.47395158E+03 E0= -.47395158E+03  d E =-.776514E-24
  in kB      -0.52899    -0.66431    -0.70053     0.07659    -0.04782     6.94538
  largest force 19.3 meV/Å
point 2
DAV:  10    -0.473952660153E+03   -0.84708E-06   -0.69121E-06  3120   0.129E-02
   1 F= -.47395266E+03 E0= -.47395266E+03  d E =-.194181E-19
  in kB      -0.64094    -0.72275    -0.72794    -0.00278     0.00452     6.92760
  largest force 32.5 meV/Å
point 3
DAV:   8    -0.473953055199E+03    0.52250E-06   -0.30162E-06  2280   0.117E-02
   1 F= -.47395306E+03 E0= -.47395306E+03  d E =-.663092E-18
  in kB      -0.75456    -0.77952    -0.78350    -0.00531     0.01349     6.96814
  largest force 11.0 meV/Å
point 4
DAV:   9    -0.473953075838E+03   -0.14594E-05   -0.10878E-06  1868   0.597E-03
   1 F= -.47395308E+03 E0= -.47395308E+03  d E =-.378787E-17
  in kB      -0.64022    -0.64912    -0.65600     0.02047     0.00330     6.94589
  largest force 10.4 meV/Å
point 5
DAV:   7    -0.473953100727E+03   -0.49246E-06   -0.46623E-06  2496   0.148E-02
   1 F= -.47395310E+03 E0= -.47395310E+03  d E =-.116346E-16
  in kB      -0.67577    -0.68266    -0.69253     0.02344     0.01204     6.94393
  largest force 4.7 meV/Å
```

The last point's cell, positions and forces are:

```
  volume of cell :     1162.93
      direct lattice vectors                 reciprocal lattice vectors
     9.164942288 -0.062005031  0.000965588     0.109135564  0.004272421  0.045325587
    -0.372230072 10.237106561 -0.068696139     0.000659721  0.097855321  0.021977631
    -5.048809703 -2.754563896 12.416239581    -0.000004837  0.000541078  0.080657755

 POSITION                                       TOTAL-FORCE (eV/Angst)
 -----------------------------------------------------------------------------------
     -1.57386      6.46137     10.12410        -0.001102      0.002204      0.000396
      2.38438      5.68870      7.71426         0.000305      0.000496      0.000464
      0.46256     -1.00864      7.33312        -0.001167      0.000653     -0.000450
      7.16684     -0.02522      4.51656         0.000457     -0.002078     -0.000315
      3.30512      8.58331      4.69989        -0.000974      0.000275      0.000267
      1.63860      1.80424      4.29097        -0.000021     -0.000811     -0.000004
      5.73990      7.46356      7.36961         0.000346      0.000013      0.000360
      1.96924      5.54915      0.56370        -0.000237      0.000022      0.000303
      4.54830      4.53879     10.36880        -0.000724      0.000441     -0.000033
     -0.14988     -2.46116     11.77265        -0.000264      0.000252      0.001379
      8.09857      0.49724      1.76595         0.000267     -0.000233     -0.000238
      5.91585      7.60951      4.57848        -0.000049      0.000149      0.000062
      0.86877     -0.67190      4.72379        -0.000109      0.000129      0.000149
      2.81067      6.83419      2.75722         0.000280     -0.000413     -0.000021
      4.32617      0.82911      4.02708         0.000283     -0.000406     -0.000714
     -0.66894      6.75371      7.89840         0.000066     -0.000093      0.000020
     -3.83925      7.30208     10.16034         0.000073      0.000163      0.000191
     -2.14287     -0.00482      7.26126         0.000245     -0.000071      0.000339
      2.88062      8.28017      7.31105         0.000185     -0.000161     -0.000196
      1.85336      3.88340      5.87047         0.000085     -0.000340      0.000075
      5.00370      4.77151      7.53671        -0.000211     -0.000156      0.000006
      4.42795      1.74008     10.79847         0.000530     -0.000397     -0.000302
     -1.97487      4.32028     11.01608        -0.000007      0.000361      0.000138
      1.02276      0.96452      9.13829         0.000249      0.000520      0.000100
      1.78387      4.54003     10.06842        -0.000214      0.000445      0.001016
      1.66288      2.97781      1.87987         0.000081     -0.000100      0.000292
     -1.18028      2.74710      4.34276         0.000756     -0.000884      0.000903
     -0.30846      7.12189      0.80770        -0.000349     -0.000284      0.000624
      5.11683      4.66211      0.27425         0.000975      0.000177     -0.000135
      1.06080      2.57197     10.81870        -0.000287     -0.000348      0.000258
     -0.88016      2.89068      1.95621        -0.000815      0.001193     -0.000539
      7.82837      4.71894      0.45582         0.001643      0.000273     -0.004440
     -0.17201      6.20092      4.23018        -0.000066      0.000441     -0.000024
      3.93458      1.53179      7.44129        -0.000242     -0.000515     -0.000762
      2.79945     -1.41798     10.79581        -0.000008     -0.000706     -0.000118
      1.83158      9.74107      1.20745         0.000011     -0.000169      0.000162
     -1.90039      0.06271     10.66715         0.000005      0.000004      0.000441
      5.62048      7.96249      1.02905         0.000201      0.000247      0.000472
      4.74267      4.30724      3.89537         0.000017     -0.000105     -0.000069
     -1.02919      3.35146      7.80326        -0.000214     -0.000189     -0.000058
 -----------------------------------------------------------------------------------
    total drift:                               -0.003201      0.028685      0.004936
```

The levels, in eV, are:

```
on the mesh  k = 0.5000 0.5000 0.0000  highest filled 1.5551  lowest empty 4.6674
```

The gap is 4.6674 − 1.5551 = 3.1123 eV.

Step 3:

```
point 1
DAV:  15    -0.473626410145E+03    0.10257E-05   -0.61953E-07  2616   0.505E-03
   1 F= -.47362641E+03 E0= -.47362641E+03  d E =-.119927E-23
  in kB      -0.38836    -0.49798    -0.62507     0.10257     0.06388     9.31402
  largest force 28.9 meV/Å
point 2
DAV:  12    -0.473628497564E+03   -0.67408E-07   -0.72950E-06  3568   0.990E-03
   1 F= -.47362850E+03 E0= -.47362850E+03  d E =-.863331E-17
  in kB      -0.68848    -0.64322    -0.72270    -0.00154     0.00273     9.69745
  largest force 20.7 meV/Å
point 3
DAV:   8    -0.473628877210E+03    0.11344E-05   -0.22122E-06  2216   0.904E-03
   1 F= -.47362888E+03 E0= -.47362888E+03  d E =-.129989E-15
  in kB      -0.79366    -0.78327    -0.81542     0.00415     0.00200     9.66210
  largest force 16.2 meV/Å
point 4
DAV:  10    -0.473628984539E+03   -0.35573E-06   -0.10442E-06  1976   0.615E-03
   1 F= -.47362898E+03 E0= -.47362898E+03  d E =-.182214E-15
  in kB      -0.60906    -0.66167    -0.62110     0.01357     0.01127     9.59446
  largest force 18.2 meV/Å
point 5
DAV:   8    -0.473629184330E+03    0.12067E-05   -0.80084E-06  3048   0.127E-02
   1 F= -.47362918E+03 E0= -.47362918E+03  d E =-.437118E-15
  in kB      -0.69361    -0.74642    -0.71723     0.02206     0.01160     9.60408
  largest force 9.6 meV/Å
```

The last point's cell, positions and forces are:

```
  volume of cell :     1166.36
      direct lattice vectors                 reciprocal lattice vectors
     9.139938846 -0.092077056  0.001236144     0.109452303  0.004887994  0.050731794
    -0.401244344 10.209426380 -0.118002793     0.000986721  0.098245089  0.022288383
    -5.686263448 -2.786976769 12.536464918    -0.000001505  0.000924276  0.079972096

 POSITION                                       TOTAL-FORCE (eV/Angst)
 -----------------------------------------------------------------------------------
     -2.16252      6.39098     10.25276         0.001916     -0.002535      0.009048
      1.99347      5.61866      7.81191         0.001284     -0.000624     -0.000971
      0.01938     -1.01419      7.36680        -0.000103      0.000958     -0.000905
      6.87537     -0.02852      4.55170        -0.001488     -0.000644      0.000457
      3.07480      8.52788      4.73143        -0.000067      0.001279      0.000351
      1.34770      1.79677      4.31250         0.000961     -0.000388     -0.000946
      5.31653      7.37193      7.41817        -0.000092     -0.000109     -0.002153
      2.00534      5.50122      0.50167         0.002181     -0.000085     -0.001135
      3.98584      4.39735     10.44032         0.000320      0.000028      0.000952
     -0.79160     -2.50672     12.01556         0.000140      0.000418     -0.000137
      8.01193      0.45222      1.76936        -0.000893     -0.000788     -0.001703
      5.69441      7.53003      4.62959        -0.000131     -0.000226      0.000687
      0.59131     -0.65952      4.80004        -0.000493      0.000271     -0.000386
      2.68140      6.84582      2.71918         0.000312      0.000109     -0.000256
      4.07152      0.80660      4.11441        -0.000174      0.000153      0.000948
     -1.12644      6.79229      8.10095        -0.000263      0.000108      0.001573
     -4.43692      7.20348     10.21709        -0.000957     -0.000203      0.000634
     -2.56969      0.01287      7.27301        -0.000207      0.001045      0.000128
      2.46311      8.18292      7.30242        -0.000269      0.000193      0.000917
      1.49126      3.87219      5.91076         0.000162      0.000091      0.000242
      4.57750      4.67643      7.60791        -0.000248      0.000575      0.000305
      3.85590      1.59361     10.89070         0.000310     -0.000667     -0.001578
     -2.52422      4.21444     11.04657        -0.000186      0.000572     -0.000940
      0.50991      0.92307      9.23086        -0.000196      0.000073     -0.000532
      1.21824      4.45512     10.12415        -0.001014      0.000234      0.000538
      1.55511      3.01387      1.94660         0.000436      0.000325     -0.000898
     -1.45534      2.77408      4.27865         0.000532      0.000008      0.002231
     -0.30499      7.09856      0.70466         0.000506     -0.001127     -0.000708
      5.07266      4.62000      0.23768        -0.001973      0.000364     -0.000183
      0.39685      2.53582     10.92402         0.000524      0.000060     -0.000422
      8.12425      2.78604      1.90134        -0.000325      0.000742     -0.001176
      7.83293      4.66520      0.34872         0.001643     -0.003150     -0.003628
     -0.34671      6.19505      4.12600        -0.000134      0.000185     -0.000326
      3.45291      1.45041      7.51980         0.000645     -0.000073      0.000630
      2.14559     -1.59472     10.84990        -0.000579      0.000828     -0.000993
      1.74987      9.76963      1.18512        -0.001524      0.000251      0.000357
     -2.44227     -0.02165     10.66126        -0.000347      0.000471      0.000434
      5.57562      7.87739      1.03983         0.000116      0.000650     -0.000283
      4.45593      4.26411      3.96358        -0.000215     -0.000047     -0.000180
     -1.43263      3.36509      7.79429        -0.000114      0.000674      0.000009
 -----------------------------------------------------------------------------------
    total drift:                               -0.002136     -0.011318      0.030288
```

The levels, in eV, are:

```
on the mesh  k = 0.5000 0.5000 0.0000  highest filled 1.5292  lowest empty 4.6397
```

The gap is 4.6397 − 1.5292 = 3.1105 eV.

Step 4:

```
point 1
DAV:  15    -0.473136896264E+03    0.79432E-07   -0.57361E-07  2584   0.411E-03
   1 F= -.47313690E+03 E0= -.47313690E+03  d E =-.774330E-29
  in kB      -1.49938    -0.29857    -0.56912    -1.29260    -0.28244    15.71019
  largest force 200.7 meV/Å
point 2
DAV:  14    -0.473216058926E+03    0.21153E-06   -0.10215E-06  2480   0.496E-03
   1 F= -.47321606E+03 E0= -.47321606E+03  d E =-.105645E-15
  in kB      -0.24841    -0.97279     0.03997    -0.03985    -0.17864    12.01744
  largest force 75.1 meV/Å
point 3
DAV:  11    -0.473228651760E+03    0.18944E-05   -0.93154E-06  3704   0.261E-02
   1 F= -.47322865E+03 E0= -.47322865E+03  d E =-.128927E-10
  in kB      -0.44561    -0.90604    -0.66528     0.06845    -0.05271    11.00989
  largest force 38.5 meV/Å
point 4
DAV:  11    -0.473232796402E+03   -0.19601E-06   -0.15916E-05  4176   0.156E-02
   1 F= -.47323280E+03 E0= -.47323280E+03  d E =-.296349E-11
  in kB      -0.69519    -0.77532    -0.95477    -0.02246     0.09550    10.55282
  largest force 52.0 meV/Å
point 5
DAV:  11    -0.473233603621E+03    0.16458E-05   -0.17221E-05  3892   0.175E-02
   1 F= -.47323360E+03 E0= -.47323360E+03  d E =-.193561E-11
  in kB      -0.72305    -0.65741    -0.81609    -0.05249    -0.05025    10.80396
  largest force 21.9 meV/Å
point 6
DAV:  10    -0.473234197500E+03    0.21448E-06   -0.11250E-06  1888   0.804E-03
   1 F= -.47323420E+03 E0= -.47323420E+03  d E =-.970462E-12
  in kB      -0.60612    -0.63985    -0.67310    -0.04566    -0.05477    10.71032
  largest force 16.9 meV/Å
point 7
DAV:  10    -0.473234710214E+03    0.14661E-05   -0.15335E-05  3560   0.164E-02
   1 F= -.47323471E+03 E0= -.47323471E+03  d E =-.333977E-12
  in kB      -0.66004    -0.73548    -0.69273    -0.03302    -0.03150    10.56910
  largest force 14.4 meV/Å
point 8
DAV:   7    -0.473235074800E+03   -0.16431E-05   -0.16072E-05  3832   0.155E-02
   1 F= -.47323507E+03 E0= -.47323507E+03  d E =-.452290E-12
  in kB      -0.82430    -0.83467    -0.83973    -0.04542    -0.03899    10.48803
  largest force 19.7 meV/Å
point 9
DAV:  11    -0.473234666276E+03    0.83726E-06   -0.38756E-06  2688   0.115E-02
   1 F= -.47323467E+03 E0= -.47323467E+03  d E =-.340343E-14
  in kB      -0.61047    -0.47482    -0.71181    -0.12124    -0.07338    10.20035
  largest force 39.0 meV/Å
point 10
DAV:  11    -0.473235653744E+03    0.79651E-06   -0.21172E-06  2252   0.799E-03
   1 F= -.47323565E+03 E0= -.47323565E+03  d E =-.422117E-12
  in kB      -0.66121    -0.61813    -0.72918    -0.07111    -0.06757    10.44858
  largest force 12.2 meV/Å
```

The last point's cell, positions and forces are:

```
  volume of cell :     1172.93
      direct lattice vectors                 reciprocal lattice vectors
     9.157832384 -0.167448120  0.002048798     0.109299297  0.006327557  0.056079908
    -0.480386724 10.154730306 -0.209499323     0.001805700  0.099036078  0.022994003
    -6.343727256 -2.829069443 12.683081285     0.000012171  0.001634857  0.079215950

 POSITION                                       TOTAL-FORCE (eV/Angst)
 -----------------------------------------------------------------------------------
     -2.85168      6.28469     10.41700         0.011618      0.002744     -0.002543
      1.70342      5.43633      7.91063         0.001070     -0.009677      0.003204
     -0.57940     -1.03382      7.42248        -0.003283      0.000894     -0.002431
      6.63164     -0.03992      4.60891        -0.000617      0.002925     -0.004360
      2.97502      8.41084      4.75173         0.005530      0.000330     -0.000161
      1.03915      1.79148      4.26979        -0.005876      0.002824      0.001417
      4.84456      7.18197      7.47526         0.001750     -0.000679      0.000284
      2.03957      5.42072      0.42849        -0.000602      0.000120      0.007756
      3.41407      4.13941     10.53795         0.001783      0.005251     -0.001198
     -1.44876     -2.57099     12.31870        -0.003626     -0.000341     -0.000077
      8.00712      0.34838      1.77550         0.003438     -0.003004     -0.001548
      5.55278      7.37378      4.70036        -0.001622      0.002637      0.001400
      0.25313     -0.57962      4.97360        -0.001734     -0.000261      0.000926
      2.60338      6.84527      2.65200         0.000384      0.000772     -0.001164
      3.82316      0.75821      4.18480         0.000864     -0.002221      0.000971
     -1.72238      6.85676      8.39129        -0.002849     -0.002142      0.002022
     -5.15359      7.02498     10.27779        -0.000758      0.000657     -0.001088
     -3.10837      0.04236      7.29620         0.000606     -0.002334     -0.000982
      2.03865      7.94322      7.20423         0.003923      0.000669      0.000075
      1.11177      3.82385      5.93456        -0.000295     -0.001046     -0.001133
      4.19481      4.46011      7.66601        -0.001233      0.000753      0.000473
      3.29975      1.35592     10.94799        -0.005986      0.002654      0.006386
     -3.10316      4.06848     11.08442        -0.000745      0.001386      0.001027
     -0.05091      0.83994      9.33068        -0.002833     -0.001446     -0.000227
      0.64894      4.32807     10.16617        -0.000051     -0.000039     -0.000058
      1.42463      3.07564      1.98172         0.000260     -0.002630      0.000811
     -1.76026      2.83496      4.14663        -0.000012     -0.000464     -0.000622
     -0.31409      7.01427      0.58541         0.000412      0.000963     -0.002724
      5.04119      4.54357      0.16471         0.000428      0.001209     -0.000831
     -0.29450      2.47304     11.01481        -0.002628     -0.000303      0.000012
      7.97664      2.68255      1.78591        -0.002472     -0.000143      0.002707
      7.85341      4.51149      0.15404         0.005961      0.002977     -0.002812
     -0.46260      6.19552      3.99667        -0.001448     -0.000421      0.001060
      2.89421      1.27843      7.55881        -0.002817     -0.000857     -0.000021
      1.44796     -1.85080     10.87604        -0.000155     -0.000050     -0.000087
      1.62855      9.75808      1.12607         0.002170     -0.000883     -0.003863
     -3.01023     -0.16600     10.67499         0.002173      0.001408     -0.000790
      5.55529      7.74939      1.02025        -0.002024     -0.000357     -0.000736
      4.18128      4.19266      4.04843         0.000095     -0.000410     -0.001487
     -1.84264      3.36621      7.77716         0.001201     -0.001466      0.000414
 -----------------------------------------------------------------------------------
    total drift:                                0.012614      0.001688     -0.003706
```

The levels, in eV, are:

```
on the mesh  k = 0.5000 0.0000 0.0000  highest filled 1.4900  lowest empty 4.6135
on the mesh  k = 0.5000 0.5000 0.0000  highest filled 1.4891  lowest empty 4.6043
```

The gap is 4.6043 − 1.4900 = 3.1143 eV.

Step 5:

```
point 1
DAV:  15    -0.472704178191E+03    0.26876E-06   -0.51000E-07  2576   0.429E-03
   1 F= -.47270418E+03 E0= -.47270418E+03  d E =-.383513E-28
  in kB      -1.59369    -0.33810    -0.47110    -1.42466    -0.41395    16.71940
  largest force 196.5 meV/Å
point 2
DAV:  13    -0.472812920965E+03   -0.71923E-07   -0.32921E-06  2816   0.756E-03
   1 F= -.47281292E+03 E0= -.47281292E+03  d E =-.232679E-13
  in kB      -0.03816    -0.97939    -0.07912    -0.13313    -0.23319    11.93545
  largest force 80.0 meV/Å
point 3
DAV:  11    -0.472848875331E+03    0.14094E-05   -0.18484E-05  4552   0.218E-02
   1 F= -.47284888E+03 E0= -.47284888E+03  d E =-.971197E-18
  in kB      -0.09487    -0.96273    -0.90421     0.02330    -0.20755    10.32931
  largest force 43.3 meV/Å
point 4
DAV:  13    -0.472875577467E+03    0.76417E-06   -0.41235E-06  2880   0.778E-03
   1 F= -.47287558E+03 E0= -.47287558E+03  d E =-.158997E-19
  in kB      -0.55150    -0.89605    -1.41456     0.01529    -0.10099     9.56863
  largest force 48.7 meV/Å
point 5
DAV:  14    -0.472895624289E+03    0.12742E-05   -0.15949E-06  2328   0.732E-03
   1 F= -.47289562E+03 E0= -.47289562E+03  d E =-.365013E-18
  in kB      -0.84328    -0.55667    -1.21786    -0.00585     0.02981     9.11472
  largest force 67.0 meV/Å
point 6
DAV:  11    -0.472898078029E+03    0.14125E-05   -0.13252E-05  3928   0.153E-02
   1 F= -.47289808E+03 E0= -.47289808E+03  d E =-.347172E-17
  in kB      -0.86218    -0.35394    -0.60268     0.00072    -0.08240     8.83282
  largest force 59.2 meV/Å
point 7
DAV:  10    -0.472901742694E+03    0.97535E-06   -0.20742E-06  2352   0.828E-03
   1 F= -.47290174E+03 E0= -.47290174E+03  d E =-.208319E-17
  in kB      -0.92033    -0.41744    -0.45247    -0.15336    -0.06815     8.97018
  largest force 59.6 meV/Å
point 8
DAV:  10    -0.472902842054E+03    0.21729E-06   -0.29103E-06  2400   0.766E-03
   1 F= -.47290284E+03 E0= -.47290284E+03  d E =-.305275E-16
  in kB      -0.57748    -0.74145    -0.73422    -0.04477    -0.03459     8.83659
  largest force 27.8 meV/Å
point 9
DAV:   8    -0.472904114064E+03    0.14844E-05   -0.39718E-06  2576   0.132E-02
   1 F= -.47290411E+03 E0= -.47290411E+03  d E =-.652566E-16
  in kB      -0.67825    -0.61243    -0.68699    -0.09175    -0.05575     8.87518
  largest force 19.2 meV/Å
```

The last point's cell, positions and forces are:

```
  volume of cell :     1182.56
      direct lattice vectors                 reciprocal lattice vectors
     9.243806727 -0.289249605  0.005185803     0.108425437  0.008939072  0.062061809
    -0.608570812 10.158225760 -0.399932756     0.003102937  0.099610651  0.024952017
    -7.046814060 -2.971596607 12.739190442     0.000053276  0.003123527  0.079256001

 POSITION                                       TOTAL-FORCE (eV/Angst)
 -----------------------------------------------------------------------------------
     -3.55751      6.14937     10.40344         0.006169      0.001624     -0.000631
      1.30303      5.12776      7.88038         0.000173     -0.004336     -0.002148
     -1.52252     -1.30713      7.28937         0.004208      0.000370     -0.002368
      6.41734      0.05341      4.61899        -0.002632      0.011500      0.005048
      3.12554      8.38700      4.77025        -0.005988     -0.006726      0.003401
      0.70661      1.71838      4.04253         0.006008      0.017906     -0.003683
      4.26991      6.73728      7.43703         0.003386     -0.001022     -0.002521
      2.04778      5.44355      0.38994         0.001195     -0.001883     -0.003803
      2.83483      3.79971     10.48974        -0.004294     -0.008205      0.003519
     -1.99135     -2.66833     12.45618        -0.000109      0.000843      0.000363
     -1.02904      0.52228      1.82753         0.001337     -0.007031      0.000357
      5.55850      7.13927      4.81415        -0.007762     -0.011237      0.004435
     -0.22493     -0.38537      5.23434        -0.000259     -0.004167      0.005939
      2.65985      6.94086      2.56789         0.000540      0.000590      0.002514
      3.59887      0.69179      4.17909        -0.004892     -0.001818      0.001573
     -2.42998      6.72112      8.41495         0.002343      0.005206     -0.003893
     -5.92365      6.83408     10.12541         0.000380     -0.000749      0.001403
     -3.88041     -0.03127      7.23365         0.000705     -0.000051     -0.004460
      1.63292      7.50284      6.80438         0.006980      0.001582     -0.003084
      0.64594      3.63928      5.85106        -0.001160      0.000018     -0.001813
      3.72976      4.04223      7.66924        -0.000463     -0.001420     -0.002405
      2.72200      1.05607     10.86066        -0.002065      0.001678      0.002779
     -3.80221      3.97354     11.12645        -0.001954     -0.000833      0.000612
     -0.74240      0.56254      9.25179         0.000662      0.003429     -0.000084
      0.06497      4.07773     10.07582        -0.000333      0.000823      0.000099
      1.32586      3.19050      1.91183        -0.001730      0.000719      0.002117
     -2.15926      2.97508      3.87359        -0.000603      0.002058      0.003174
     -0.32724      6.96680      0.48437         0.000819      0.000372      0.001599
      5.11740      4.52842      0.01296        -0.002001     -0.000434      0.000358
     -0.89883      2.21232     10.89506         0.000829     -0.000661      0.000908
      7.87436      2.54197      1.59598         0.001991      0.006964     -0.001989
      7.94636      4.35459     -0.05607         0.004166     -0.001511     -0.002639
     -0.45031      6.29751      3.95625        -0.001478     -0.001414     -0.001085
      2.18104      0.95736      7.46961        -0.004785     -0.000374     -0.004292
      0.85583     -2.10595     10.78184        -0.000775      0.000449      0.002275
      1.60537      9.74194      0.87570         0.002153     -0.000915      0.000429
     -3.66302     -0.35038     10.66336        -0.000843     -0.001327     -0.000364
      5.61691      7.69242      0.86870         0.000878     -0.000500     -0.002027
      3.87815      4.13086      4.10217        -0.001549      0.000532     -0.000348
     -2.35372      3.21967      7.66438         0.000753     -0.000048      0.000737
 -----------------------------------------------------------------------------------
    total drift:                               -0.006447     -0.012175     -0.007764
```

The levels, in eV, are:

```
on the mesh  k = 0.5000 0.0000 0.0000  highest filled 1.4418  lowest empty 4.5715
on the mesh  k = 0.5000 0.5000 0.0000  highest filled 1.4403  lowest empty 4.5631
```

The gap is 4.5631 − 1.4418 = 3.1213 eV.

The table follows the longest of each kind of bond that the unstrained crystal has, which are the contacts within 1.2 times an atom's nearest distance and under 1 Å longer than the sum of the covalent radii, or else under 1.1 times that sum, counting only a cation's distances to anions. Together, the steps are:

| strain (%) | stress (GPa) | energy (meV/atom) | volume (Å³/atom) | space group | gap on the mesh (eV) | longest Ag–Cl (Å) | longest Cs–Cl (Å) | longest Cu–Cl (Å) | longest Ga–Cl (Å) | longest Li–Cl (Å) | longest Na–Cl (Å) |
| --- | --- | --- | --- | --- | --- | --- | --- | --- | --- | --- | --- |
| 0.00 | 0.004 | 0.00 | 28.991 | P1 | 3.062 | 2.707 | 3.940 | 2.326 | 2.504 | 2.411 | 3.201 |
| 5.33 | 0.347 | 1.63 | 29.017 | P1 | 3.100 | 2.701 | 3.828 | 2.322 | 2.520 | 2.416 | 3.283 |
| 10.65 | 0.694 | 6.67 | 29.073 | P1 | 3.112 | 2.718 | 3.931 | 2.326 | 2.546 | 2.420 | 3.283 |
| 15.97 | 0.960 | 14.77 | 29.159 | P1 | 3.111 | 2.763 | 4.186 | 2.341 | 2.575 | 2.422 | 3.346 |
| 21.41 | 1.045 | 24.60 | 29.323 | P1 | 3.114 | 2.812 | 4.619 | 2.359 | 2.623 | 2.422 | 3.740 |
| 27.10 | 0.888 | 32.89 | 29.564 | P1 | 3.121 | 2.835 | 4.897 | 2.334 | 2.738 | 2.479 | 4.195 |

In the relaxed steps the other five stresses stay within 0.011 GPa of the unstrained cell's. The first step's rise in stress over its strain is 6.4 GPa, where the elastic tensor, calculated separately, gives 6.0 for a very small one. The work of a step is the mean of stress times volume at its two ends, times its logarithmic strain, summed over the components. Up to step 4 that comes to 24.4 meV per atom, against a rise in energy of 24.6.

The highest stress is 1.04 GPa, at step 4, so the peak lies at a strain between 16.0 and 27.1%. If the curve bends downwards, no step rises by more than the one before it, so the peak is at most 2 × 0.960 − 0.694 = 1.23 GPa. The strength is then 1.04 to 1.23 GPa. At step 5 the bond that has stretched most in proportion, which need not be the longest, is Na–Cl, from 2.91 Å at rest to 4.20. By the last relaxed step a new bond has formed, Cs–Cl, from 4.92 Å at rest to 3.55, so the structure is rearranging and not only stretching. A contact that was no bond at rest counts as a new one once it comes from beyond 1.25 to within 1.15 times its atom's nearest distance at rest, or from beyond 1.5 to within 1.2, if it is then under 1 Å longer than the sum of the covalent radii.

### All the loads

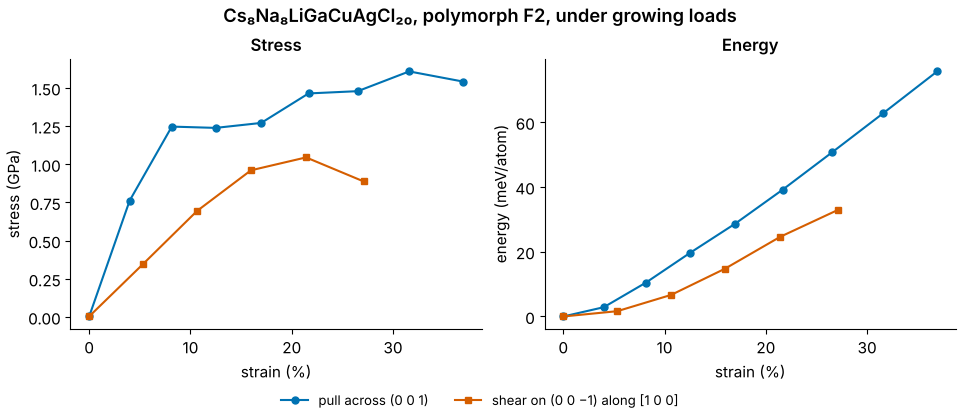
The stress (left) and the energy (right) of polymorph F2 along each load, with the other strains and the atoms relaxed at every step. A curve's peak, which lies near its highest point, is its ideal strength.

These strengths are for a perfect crystal at 0 K, with its symmetry kept, and along these loads alone. The weakest direction may be another, and vibrations and flaws would lower them all. Their ranges come from the steps' size alone, and leave out the k-mesh and the functional's error.

## Vibrations at the zone centre, in DFT: polymorph F2 of Cs8Na8LiGaCuAgCl20

The state of this polymorph that was run is F2-1.

### The relaxed cell

Frequencies are curvatures of the energy at its minimum, and a low one moves a lot with a small error in the structure. So the cell and the atoms were relaxed again with the settings that give the forces: r²SCAN+rVV10 in our DFT code, with projector-augmented waves up to 500 eV and a mesh of 3×3×2 k-points through Γ. All the runs here are without spin polarisation or spin–orbit coupling. Our DFT code's steps follow, between which the energy can also shift slightly as the basis follows the cell. The aim was forces under 0.004 eV/Å and stresses under 0.01 GPa.

| Step | Energy above the lowest (meV/atom) | Largest force component (eV/Å) | Pressure (GPa) |
| --- | --- | --- | --- |
| 1 | 0.064 | 0.0256 | 0.056 |
| 2 | 0.016 | 0.0137 | 0.007 |
| 3 | 0.007 | 0.0260 | -0.006 |
| 4 | 0.002 | 0.0079 | -0.002 |
| 5 | 0.000 | 0.0030 | 0.000 |

The volume went from 28.983 to 29.061 Å³ per atom. The total energy at rest is -2433.4046 eV per atom, which compares only with runs of the same build and settings. The space group is P1 and the point group 1. The gap on this mesh is 3.11 eV. The primitive cell that it returned, averaged over that symmetry, has these vectors, as rows in Å. They fix the Cartesian axes x, y and z of every tensor below:

```
 9.2009  -0.0025  -0.0002
-0.3037  10.2469  -0.0020
-3.7631  -2.7088  12.3302
```

| Atom | Fractional coordinates in the primitive cell |
| --- | --- |
| Li1 | 0.32594 0.21776 0.96736 |
| Na1 | 0.39795 0.42716 0.74819 |
| Na2 | 0.99995 0.04461 0.99185 |
| Na3 | 0.28355 0.92617 0.20833 |
| Na4 | 0.61677 0.31114 0.53321 |
| Na5 | 0.00731 0.46191 0.51904 |
| Na6 | 0.39958 0.63723 0.50040 |
| Na7 | 0.63556 0.09396 0.77354 |
| Na8 | 0.00044 0.26423 0.75104 |
| Cl1 | 0.11322 0.51965 0.74457 |
| Cl2 | 0.98849 0.78007 0.01644 |
| Cl3 | 0.69348 0.34354 0.74899 |
| Cl4 | 0.53962 0.66417 0.88664 |
| Cl5 | 0.31457 0.03120 0.04464 |
| Cl6 | 0.08848 0.30364 0.97896 |
| Cl7 | 0.97547 0.45963 0.29419 |
| Cl8 | 0.69158 0.03452 0.96906 |
| Cl9 | 0.51118 0.37569 0.08645 |
| Cl10 | 0.28566 0.69568 0.30225 |
| Cl11 | 0.04546 0.07533 0.22913 |
| Cl12 | 0.89152 0.21622 0.52204 |
| Cl13 | 0.60198 0.82796 0.17898 |
| Cl14 | 0.47437 0.09493 0.38130 |
| Cl15 | 0.31885 0.40107 0.53226 |
| Cl16 | 0.09344 0.72580 0.50971 |
| Cl17 | 0.91811 0.00523 0.75713 |
| Cl18 | 0.67020 0.53780 0.47147 |
| Cl19 | 0.49793 0.87400 0.62761 |
| Cl20 | 0.32465 0.18842 0.78377 |
| Cu1 | 0.63377 0.85404 0.02344 |
| Ga1 | 0.01978 0.69199 0.31514 |
| Ag1 | 0.90143 0.84000 0.19429 |
| Cs1 | 0.28997 0.60777 0.02118 |
| Cs2 | 0.79082 0.68681 0.74757 |
| Cs3 | 0.30160 0.33734 0.25410 |
| Cs4 | 0.80498 0.48206 0.02399 |
| Cs5 | 0.20695 0.06025 0.50301 |
| Cs6 | 0.70451 0.17653 0.23573 |
| Cs7 | 0.26054 0.85712 0.78629 |
| Cs8 | 0.73310 0.87921 0.46620 |

### Displaced cells and force constants

Each atom that symmetry doesn't relate to an earlier one was moved by 0.015 Å, in as many directions as its site's symmetry needs, and in both senses unless symmetry turns one into the other. That takes 240 cells, where there would be 240 without symmetry. Our DFT code returned these energies in eV (at zero smearing) and forces along x, y and z in eV/Å, with the shifts in Å:

```
at rest; energy -97336.184713
Li1 -0.00031 -0.00007 -0.00018
Na1 0.00003 -0.00006 0.00027
Na2 -0.00049 -0.00114 0.00034
Na3 0.00037 0.00014 -0.00029
Na4 0.00014 0.00000 0.00045
Na5 -0.00004 0.00029 0.00035
Na6 -0.00010 -0.00014 0.00047
Na7 0.00002 -0.00011 0.00021
Na8 -0.00001 -0.00004 0.00026
Cl1 0.00029 0.00003 -0.00035
Cl2 0.00030 -0.00001 -0.00062
Cl3 0.00004 0.00001 -0.00042
Cl4 0.00007 0.00064 0.00049
Cl5 0.00003 -0.00035 0.00077
Cl6 0.00024 0.00020 0.00024
Cl7 0.00027 -0.00013 0.00004
Cl8 -0.00053 0.00085 -0.00128
Cl9 -0.00013 -0.00022 0.00046
Cl10 -0.00058 -0.00016 -0.00031
Cl11 -0.00010 0.00063 0.00013
Cl12 0.00007 -0.00026 -0.00045
Cl13 -0.00188 0.00017 0.00160
Cl14 0.00003 -0.00011 -0.00034
Cl15 0.00005 0.00002 -0.00009
Cl16 0.00041 -0.00051 -0.00024
Cl17 0.00015 0.00004 -0.00035
Cl18 -0.00025 -0.00008 -0.00038
Cl19 -0.00005 0.00014 -0.00058
Cl20 0.00005 0.00006 -0.00001
Cu1 0.00303 -0.00058 -0.00157
Ga1 -0.00026 0.00014 0.00239
Ag1 0.00023 -0.00038 -0.00061
Cs1 -0.00048 0.00055 0.00001
Cs2 -0.00005 0.00005 0.00056
Cs3 -0.00030 -0.00049 -0.00049
Cs4 0.00027 0.00036 -0.00105
Cs5 -0.00008 -0.00008 0.00017
Cs6 -0.00011 0.00059 -0.00040
Cs7 -0.00028 -0.00004 0.00006
Cs8 -0.00004 0.00006 0.00074

Li1 moved by 0.01500 0.00000 0.00000; energy -97336.184446
Li1 -0.03512 -0.00926 -0.00262
Na1 0.00022 0.00099 -0.00039
Na2 0.00253 0.00229 -0.00025
Na3 0.00052 0.00036 -0.00064
Na4 0.00012 -0.00002 0.00055
Na5 -0.00002 0.00037 0.00045
Na6 -0.00015 -0.00017 0.00040
Na7 0.00174 -0.00014 -0.00057
Na8 -0.00017 -0.00069 0.00379
Cl1 0.00079 0.00031 -0.00080
Cl2 0.00002 0.00012 -0.00049
Cl3 -0.00104 0.00004 -0.00069
Cl4 0.00006 0.00066 0.00052
Cl5 0.00346 0.00179 -0.00008
Cl6 0.01349 -0.00301 0.00018
Cl7 -0.00005 -0.00015 0.00023
Cl8 -0.00233 0.00196 -0.00151
Cl9 0.01153 0.00871 0.01077
Cl10 -0.00054 -0.00007 -0.00017
Cl11 -0.00055 0.00027 0.00052
Cl12 0.00022 -0.00025 -0.00070
Cl13 -0.00146 0.00005 0.00178
Cl14 0.00016 -0.00016 -0.00020
Cl15 -0.00003 -0.00017 0.00015
Cl16 0.00046 -0.00046 -0.00018
Cl17 -0.00047 -0.00089 -0.00170
Cl18 -0.00021 -0.00010 -0.00061
Cl19 -0.00031 0.00031 -0.00044
Cl20 0.00532 0.00044 -0.00502
Cu1 0.00262 -0.00116 -0.00146
Ga1 -0.00017 0.00003 0.00231
Ag1 0.00042 -0.00033 -0.00059
Cs1 -0.00253 -0.00019 -0.00060
Cs2 0.00023 0.00005 0.00062
Cs3 -0.00134 -0.00082 -0.00295
Cs4 0.00348 0.00035 -0.00146
Cs5 -0.00004 -0.00013 -0.00035
Cs6 0.00059 -0.00042 0.00113
Cs7 -0.00142 -0.00057 0.00010
Cs8 -0.00001 0.00008 0.00099

Li1 moved by -0.01500 0.00000 0.00000; energy -97336.184448
Li1 0.03578 0.00800 0.00179
Na1 -0.00017 -0.00111 0.00093
Na2 -0.00354 -0.00463 0.00094
Na3 0.00021 -0.00007 0.00006
Na4 0.00016 0.00002 0.00034
Na5 -0.00006 0.00021 0.00026
Na6 -0.00005 -0.00012 0.00055
Na7 -0.00171 -0.00007 0.00097
Na8 0.00017 0.00063 -0.00330
Cl1 -0.00023 -0.00025 0.00011
Cl2 0.00057 -0.00014 -0.00076
Cl3 0.00112 -0.00002 -0.00014
Cl4 0.00008 0.00063 0.00046
Cl5 -0.00336 -0.00236 0.00158
Cl6 -0.01439 0.00397 0.00040
Cl7 0.00060 -0.00011 -0.00016
Cl8 0.00125 -0.00022 -0.00105
Cl9 -0.01162 -0.00873 -0.00941
Cl10 -0.00062 -0.00025 -0.00045
Cl11 0.00036 0.00099 -0.00027
Cl12 -0.00008 -0.00028 -0.00019
Cl13 -0.00229 0.00030 0.00143
Cl14 -0.00009 -0.00007 -0.00048
Cl15 0.00014 0.00020 -0.00033
Cl16 0.00037 -0.00056 -0.00029
Cl17 0.00077 0.00099 0.00101
Cl18 -0.00029 -0.00007 -0.00015
Cl19 0.00022 -0.00004 -0.00073
Cl20 -0.00528 -0.00029 0.00496
Cu1 0.00343 -0.00002 -0.00168
Ga1 -0.00035 0.00025 0.00247
Ag1 0.00004 -0.00042 -0.00062
Cs1 0.00158 0.00129 0.00062
Cs2 -0.00034 0.00005 0.00050
Cs3 0.00075 -0.00017 0.00196
Cs4 -0.00296 0.00038 -0.00064
Cs5 -0.00012 -0.00002 0.00070
Cs6 -0.00081 0.00159 -0.00192
Cs7 0.00085 0.00051 0.00003
Cs8 -0.00008 0.00004 0.00049

Li1 moved by -0.00044 0.01499 0.00000; energy -97336.184358
Li1 -0.00785 -0.04726 -0.00371
Na1 0.00050 0.00058 -0.00102
Na2 0.00252 -0.00231 0.00047
Na3 0.00114 0.00179 -0.00212
Na4 0.00012 -0.00021 0.00023
Na5 -0.00002 0.00030 0.00029
Na6 -0.00017 0.00004 0.00060
Na7 0.00007 -0.00083 0.00041
Na8 -0.00066 -0.00059 -0.00139
Cl1 0.00037 -0.00094 0.00032
Cl2 -0.00023 -0.00154 -0.00069
Cl3 0.00014 0.00001 0.00009
Cl4 0.00000 -0.00058 0.00049
Cl5 0.00215 0.01918 -0.00605
Cl6 -0.00385 0.00631 0.00021
Cl7 0.00012 -0.00070 -0.00034
Cl8 0.00079 0.00115 -0.00128
Cl9 0.00840 0.01249 0.01043
Cl10 -0.00039 -0.00054 -0.00044
Cl11 -0.00088 0.00076 0.00078
Cl12 0.00010 -0.00007 -0.00026
Cl13 -0.00134 -0.00069 0.00198
Cl14 0.00011 0.00019 0.00045
Cl15 0.00006 0.00006 -0.00010
Cl16 0.00042 -0.00068 -0.00054
Cl17 -0.00051 0.00071 -0.00089
Cl18 -0.00023 -0.00020 -0.00064
Cl19 0.00005 0.00022 -0.00080
Cl20 0.00014 0.00454 -0.00064
Cu1 0.00236 0.00032 -0.00131
Ga1 -0.00034 0.00089 0.00256
Ag1 0.00023 -0.00024 -0.00084
Cs1 -0.00156 0.00609 0.00072
Cs2 -0.00003 0.00059 0.00075
Cs3 -0.00076 -0.00235 0.00041
Cs4 0.00083 0.00146 -0.00119
Cs5 -0.00002 -0.00015 -0.00007
Cs6 -0.00084 -0.00088 -0.00109
Cs7 -0.00083 0.00286 0.00344
Cs8 -0.00009 0.00022 0.00076

Li1 moved by 0.00044 -0.01499 0.00000; energy -97336.184353
Li1 0.00734 0.04846 0.00193
Na1 -0.00043 -0.00070 0.00153
Na2 -0.00351 0.00003 0.00020
Na3 -0.00041 -0.00152 0.00155
Na4 0.00016 0.00021 0.00066
Na5 -0.00007 0.00028 0.00041
Na6 -0.00003 -0.00032 0.00034
Na7 -0.00004 0.00063 0.00002
Na8 0.00065 0.00051 0.00192
Cl1 0.00020 0.00101 -0.00100
Cl2 0.00084 0.00152 -0.00056
Cl3 -0.00005 0.00001 -0.00093
Cl4 0.00012 0.00186 0.00049
Cl5 -0.00239 -0.02147 0.00842
Cl6 0.00420 -0.00590 0.00029
Cl7 0.00042 0.00044 0.00042
Cl8 -0.00186 0.00055 -0.00127
Cl9 -0.00827 -0.01270 -0.00902
Cl10 -0.00077 0.00022 -0.00019
Cl11 0.00070 0.00049 -0.00053
Cl12 0.00003 -0.00045 -0.00063
Cl13 -0.00242 0.00104 0.00123
Cl14 -0.00004 -0.00042 -0.00114
Cl15 0.00005 -0.00003 -0.00008
Cl16 0.00041 -0.00035 0.00007
Cl17 0.00082 -0.00064 0.00019
Cl18 -0.00027 0.00004 -0.00013
Cl19 -0.00015 0.00005 -0.00036
Cl20 -0.00009 -0.00443 0.00076
Cu1 0.00371 -0.00149 -0.00183
Ga1 -0.00019 -0.00061 0.00222
Ag1 0.00023 -0.00052 -0.00038
Cs1 0.00058 -0.00490 -0.00067
Cs2 -0.00008 -0.00049 0.00036
Cs3 0.00016 0.00136 -0.00142
Cs4 -0.00030 -0.00074 -0.00092
Cs5 -0.00014 -0.00001 0.00042
Cs6 0.00062 0.00206 0.00029
Cs7 0.00026 -0.00297 -0.00337
Cs8 0.00000 -0.00010 0.00072

Li1 moved by -0.00429 -0.00308 0.01404; energy -97336.184341
Li1 0.00923 0.00980 -0.04764
Na1 -0.00106 -0.00333 0.00096
Na2 -0.00274 -0.00175 -0.00086
Na3 -0.00015 -0.00075 0.00116
Na4 0.00009 -0.00013 0.00117
Na5 0.00008 0.00002 0.00100
Na6 -0.00013 -0.00003 0.00111
Na7 -0.00252 0.00075 -0.00001
Na8 0.00329 -0.00101 0.00050
Cl1 -0.00042 0.00109 -0.00025
Cl2 0.00108 0.00036 -0.00033
Cl3 0.00139 0.00073 -0.00014
Cl4 0.00023 0.00095 0.00146
Cl5 -0.00243 -0.01226 0.00959
Cl6 -0.00368 0.00024 0.00488
Cl7 0.00037 -0.00044 -0.00039
Cl8 -0.00028 0.00017 0.00006
Cl9 0.00381 0.00423 0.01024
Cl10 -0.00048 -0.00032 -0.00076
Cl11 0.00042 0.00110 -0.00062
Cl12 -0.00044 -0.00007 -0.00145
Cl13 -0.00256 0.00043 0.00134
Cl14 0.00019 0.00020 -0.00164
Cl15 0.00035 0.00068 -0.00136
Cl16 0.00035 -0.00056 -0.00136
Cl17 -0.00066 -0.00051 0.00025
Cl18 -0.00029 -0.00012 -0.00099
Cl19 0.00042 -0.00079 -0.00129
Cl20 -0.00560 -0.00205 0.01913
Cu1 0.00370 -0.00065 -0.00210
Ga1 -0.00033 0.00033 0.00341
Ag1 0.00028 -0.00054 -0.00059
Cs1 -0.00028 0.00024 -0.00143
Cs2 -0.00004 0.00006 0.00017
Cs3 -0.00230 0.00032 0.00440
Cs4 -0.00001 0.00041 -0.00193
Cs5 -0.00024 0.00009 0.00262
Cs6 0.00124 0.00008 0.00100
Cs7 0.00014 0.00287 -0.00077
Cs8 -0.00002 0.00015 0.00147

Li1 moved by 0.00429 0.00308 -0.01404; energy -97336.184334
Li1 -0.01045 -0.00950 0.04902
Na1 0.00113 0.00324 -0.00044
Na2 0.00176 -0.00053 0.00153
Na3 0.00089 0.00102 -0.00174
Na4 0.00019 0.00013 -0.00028
Na5 -0.00016 0.00055 -0.00030
Na6 -0.00007 -0.00025 -0.00017
Na7 0.00257 -0.00097 0.00043
Na8 -0.00334 0.00095 0.00002
Cl1 0.00100 -0.00103 -0.00045
Cl2 -0.00049 -0.00038 -0.00091
Cl3 -0.00132 -0.00071 -0.00071
Cl4 -0.00010 0.00033 -0.00049
Cl5 0.00242 0.01088 -0.00786
Cl6 0.00419 0.00016 -0.00444
Cl7 0.00017 0.00018 0.00047
Cl8 -0.00077 0.00154 -0.00262
Cl9 -0.00398 -0.00459 -0.00936
Cl10 -0.00069 -0.00001 0.00014
Cl11 -0.00061 0.00015 0.00089
Cl12 0.00058 -0.00046 0.00056
Cl13 -0.00120 -0.00008 0.00188
Cl14 -0.00012 -0.00043 0.00095
Cl15 -0.00024 -0.00065 0.00118
Cl16 0.00048 -0.00046 0.00090
Cl17 0.00097 0.00059 -0.00096
Cl18 -0.00021 -0.00004 0.00023
Cl19 -0.00053 0.00107 0.00012
Cl20 0.00627 0.00232 -0.02108
Cu1 0.00236 -0.00051 -0.00104
Ga1 -0.00020 -0.00005 0.00136
Ag1 0.00018 -0.00022 -0.00063
Cs1 -0.00068 0.00085 0.00146
Cs2 -0.00007 0.00004 0.00095
Cs3 0.00166 -0.00128 -0.00531
Cs4 0.00054 0.00031 -0.00017
Cs5 0.00008 -0.00026 -0.00229
Cs6 -0.00145 0.00109 -0.00181
Cs7 -0.00071 -0.00296 0.00091
Cs8 -0.00007 -0.00003 0.00000

Na1 moved by 0.01500 0.00000 0.00000; energy -97336.184512
Li1 -0.00011 0.00040 -0.00120
Na1 -0.02674 -0.00425 0.00074
Na2 -0.00026 -0.00116 0.00045
Na3 0.00034 0.00005 -0.00043
Na4 0.00138 -0.00006 -0.00240
Na5 0.00054 0.00002 0.00290
Na6 -0.00045 0.00021 -0.00001
Na7 -0.00070 -0.00239 0.00050
Na8 0.00436 0.00182 0.00019
Cl1 0.00803 -0.00193 -0.00036
Cl2 -0.00027 0.00000 -0.00059
Cl3 0.00508 -0.00099 -0.00047
Cl4 0.00229 0.00254 0.00211
Cl5 0.00002 -0.00043 0.00107
Cl6 -0.00088 -0.00012 0.00053
Cl7 0.00028 -0.00023 -0.00018
Cl8 -0.00045 0.00085 -0.00143
Cl9 0.00053 -0.00025 0.00074
Cl10 -0.00065 -0.00016 -0.00018
Cl11 -0.00015 0.00063 0.00009
Cl12 -0.00121 -0.00072 -0.00078
Cl13 -0.00167 0.00025 0.00124
Cl14 0.00011 -0.00001 -0.00003
Cl15 0.00232 0.00006 -0.00052
Cl16 0.00050 -0.00022 -0.00105
Cl17 -0.00067 0.00044 -0.00038
Cl18 -0.00074 -0.00032 -0.00003
Cl19 0.00033 0.00011 -0.00056
Cl20 0.00356 0.00498 -0.00089
Cu1 0.00336 -0.00012 -0.00086
Ga1 -0.00016 0.00025 0.00295
Ag1 0.00038 -0.00042 -0.00060
Cs1 -0.00044 -0.00012 -0.00252
Cs2 0.00262 0.00148 0.00055
Cs3 -0.00027 -0.00044 -0.00068
Cs4 0.00117 0.00043 0.00122
Cs5 -0.00069 0.00017 0.00078
Cs6 -0.00012 0.00060 -0.00032
Cs7 -0.00072 -0.00093 -0.00023
Cs8 0.00015 0.00001 0.00067

Na1 moved by -0.01500 0.00000 0.00000; energy -97336.184510
Li1 -0.00050 -0.00055 0.00082
Na1 0.02699 0.00405 -0.00033
Na2 -0.00073 -0.00113 0.00023
Na3 0.00039 0.00023 -0.00014
Na4 -0.00110 0.00006 0.00326
Na5 -0.00062 0.00056 -0.00221
Na6 0.00024 -0.00050 0.00096
Na7 0.00073 0.00216 -0.00008
Na8 -0.00440 -0.00192 0.00033
Cl1 -0.00834 0.00233 -0.00035
Cl2 0.00088 -0.00003 -0.00066
Cl3 -0.00430 0.00079 -0.00037
Cl4 -0.00219 -0.00125 -0.00113
Cl5 0.00004 -0.00028 0.00048
Cl6 0.00136 0.00054 -0.00006
Cl7 0.00026 -0.00003 0.00026
Cl8 -0.00060 0.00087 -0.00112
Cl9 -0.00079 -0.00018 0.00019
Cl10 -0.00051 -0.00016 -0.00045
Cl11 -0.00004 0.00062 0.00017
Cl12 0.00134 0.00020 -0.00010
Cl13 -0.00210 0.00010 0.00197
Cl14 -0.00004 -0.00022 -0.00066
Cl15 -0.00222 -0.00004 0.00047
Cl16 0.00033 -0.00080 0.00058
Cl17 0.00097 -0.00036 -0.00033
Cl18 0.00025 0.00014 -0.00073
Cl19 -0.00043 0.00017 -0.00060
Cl20 -0.00343 -0.00488 0.00089
Cu1 0.00270 -0.00105 -0.00229
Ga1 -0.00036 0.00003 0.00183
Ag1 0.00008 -0.00034 -0.00062
Cs1 -0.00051 0.00123 0.00256
Cs2 -0.00273 -0.00136 0.00057
Cs3 -0.00034 -0.00055 -0.00030
Cs4 -0.00064 0.00030 -0.00331
Cs5 0.00054 -0.00032 -0.00043
Cs6 -0.00010 0.00057 -0.00049
Cs7 0.00016 0.00085 0.00035
Cs8 -0.00024 0.00011 0.00081

Na1 moved by -0.00044 0.01499 0.00000; energy -97336.184422
Li1 0.00073 0.00058 -0.00319
Na1 -0.00317 -0.03868 -0.00113
Na2 -0.00030 -0.00071 0.00016
Na3 0.00033 0.00045 -0.00012
Na4 -0.00001 -0.00085 0.00138
Na5 -0.00052 -0.00020 -0.00053
Na6 0.00023 0.00061 -0.00096
Na7 -0.00200 0.00216 0.00000
Na8 0.00154 -0.00095 0.00038
Cl1 -0.00244 0.00387 -0.00043
Cl2 0.00004 -0.00023 -0.00094
Cl3 -0.00049 0.00324 -0.00047
Cl4 0.00241 0.00778 0.00506
Cl5 -0.00004 -0.00122 0.00120
Cl6 -0.00043 0.00061 0.00106
Cl7 0.00029 0.00002 0.00015
Cl8 -0.00056 -0.00061 -0.00093
Cl9 -0.00012 0.00029 0.00178
Cl10 -0.00060 -0.00017 -0.00042
Cl11 -0.00022 0.00044 -0.00012
Cl12 -0.00011 0.00018 -0.00091
Cl13 -0.00166 -0.00014 0.00057
Cl14 0.00016 -0.00011 -0.00070
Cl15 0.00010 0.00273 -0.00214
Cl16 0.00049 -0.00093 0.00011
Cl17 -0.00022 -0.00100 -0.00034
Cl18 -0.00036 0.00011 -0.00005
Cl19 0.00006 -0.00170 -0.00066
Cl20 0.00471 0.01818 -0.00244
Cu1 0.00318 0.00166 0.00015
Ga1 -0.00023 -0.00009 0.00222
Ag1 0.00044 -0.00017 -0.00038
Cs1 -0.00128 -0.00047 0.00119
Cs2 0.00137 0.00073 0.00025
Cs3 -0.00016 -0.00057 -0.00084
Cs4 0.00025 -0.00095 -0.00147
Cs5 0.00010 0.00095 0.00260
Cs6 -0.00021 0.00083 -0.00036
Cs7 -0.00126 0.00393 0.00025
Cs8 -0.00003 0.00042 0.00099

Na1 moved by 0.00044 -0.01499 0.00000; energy -97336.184418
Li1 -0.00136 -0.00073 0.00284
Na1 0.00358 0.03962 0.00088
Na2 -0.00068 -0.00157 0.00051
Na3 0.00040 -0.00017 -0.00045
Na4 0.00028 0.00086 -0.00048
Na5 0.00044 0.00076 0.00124
Na6 -0.00043 -0.00090 0.00189
Na7 0.00206 -0.00239 0.00043
Na8 -0.00156 0.00089 0.00014
Cl1 0.00292 -0.00380 -0.00026
Cl2 0.00056 0.00020 -0.00030
Cl3 0.00061 -0.00323 -0.00037
Cl4 -0.00210 -0.00607 -0.00365
Cl5 0.00011 0.00051 0.00034
Cl6 0.00092 -0.00020 -0.00058
Cl7 0.00025 -0.00027 -0.00008
Cl8 -0.00049 0.00233 -0.00162
Cl9 -0.00014 -0.00073 -0.00087
Cl10 -0.00057 -0.00015 -0.00021
Cl11 0.00003 0.00081 0.00039
Cl12 0.00025 -0.00072 0.00001
Cl13 -0.00210 0.00049 0.00264
Cl14 -0.00009 -0.00012 0.00001
Cl15 0.00000 -0.00273 0.00205
Cl16 0.00034 -0.00009 -0.00057
Cl17 0.00053 0.00108 -0.00037
Cl18 -0.00013 -0.00027 -0.00071
Cl19 -0.00016 0.00197 -0.00050
Cl20 -0.00509 -0.01947 0.00271
Cu1 0.00287 -0.00283 -0.00330
Ga1 -0.00030 0.00037 0.00255
Ag1 0.00002 -0.00059 -0.00083
Cs1 0.00031 0.00157 -0.00117
Cs2 -0.00147 -0.00063 0.00087
Cs3 -0.00044 -0.00041 -0.00014
Cs4 0.00028 0.00168 -0.00065
Cs5 -0.00026 -0.00111 -0.00228
Cs6 -0.00001 0.00035 -0.00045
Cs7 0.00067 -0.00398 -0.00012
Cs8 -0.00006 -0.00030 0.00048

Na1 moved by -0.00429 -0.00308 0.01404; energy -97336.184437
Li1 -0.00120 -0.00157 0.00097
Na1 0.00904 0.00825 -0.03468
Na2 -0.00050 -0.00125 0.00045
Na3 0.00027 0.00033 0.00046
Na4 -0.00278 0.00094 0.00154
Na5 0.00220 -0.00033 0.00028
Na6 -0.00072 -0.00281 0.00180
Na7 0.00091 0.00005 -0.00074
Na8 -0.00178 -0.00018 -0.00066
Cl1 -0.00155 -0.00010 0.00270
Cl2 0.00053 -0.00028 -0.00088
Cl3 -0.00098 -0.00061 0.00267
Cl4 0.00070 0.00323 0.00417
Cl5 0.00025 -0.00016 0.00029
Cl6 0.00105 0.00063 -0.00015
Cl7 0.00000 0.00042 -0.00082
Cl8 -0.00086 0.00059 -0.00146
Cl9 0.00003 0.00074 -0.00207
Cl10 -0.00057 0.00016 -0.00104
Cl11 -0.00030 0.00040 -0.00048
Cl12 -0.00022 -0.00058 -0.00020
Cl13 -0.00207 0.00000 0.00102
Cl14 0.00043 -0.00078 -0.00129
Cl15 -0.00121 -0.00235 0.01925
Cl16 -0.00002 0.00011 -0.00081
Cl17 0.00061 0.00009 0.00009
Cl18 0.00094 0.00052 -0.00076
Cl19 -0.00009 0.00084 0.00015
Cl20 -0.00299 -0.00826 0.00358
Cu1 0.00302 -0.00005 -0.00073
Ga1 -0.00019 -0.00054 0.00319
Ag1 0.00043 -0.00029 -0.00020
Cs1 -0.00272 0.00201 0.00279
Cs2 -0.00093 -0.00074 -0.00067
Cs3 -0.00092 -0.00072 0.00159
Cs4 0.00207 0.00035 0.00001
Cs5 0.00053 0.00192 0.00017
Cs6 -0.00001 0.00048 0.00051
Cs7 -0.00028 -0.00048 -0.00086
Cs8 -0.00013 0.00004 0.00083

Na1 moved by 0.00429 0.00308 -0.01404; energy -97336.184422
Li1 0.00058 0.00140 -0.00135
Na1 -0.00900 -0.00842 0.03689
Na2 -0.00049 -0.00103 0.00022
Na3 0.00046 -0.00005 -0.00103
Na4 0.00309 -0.00095 -0.00065
Na5 -0.00230 0.00090 0.00044
Na6 0.00052 0.00255 -0.00086
Na7 -0.00088 -0.00025 0.00116
Na8 0.00177 0.00012 0.00117
Cl1 0.00214 0.00016 -0.00341
Cl2 0.00008 0.00025 -0.00036
Cl3 0.00106 0.00063 -0.00351
Cl4 -0.00053 -0.00186 -0.00316
Cl5 -0.00018 -0.00055 0.00126
Cl6 -0.00055 -0.00021 0.00063
Cl7 0.00054 -0.00069 0.00089
Cl8 -0.00020 0.00113 -0.00108
Cl9 -0.00030 -0.00116 0.00295
Cl10 -0.00059 -0.00048 0.00041
Cl11 0.00011 0.00085 0.00075
Cl12 0.00036 0.00006 -0.00070
Cl13 -0.00169 0.00034 0.00220
Cl14 -0.00037 0.00056 0.00061
Cl15 0.00133 0.00255 -0.02103
Cl16 0.00085 -0.00114 0.00034
Cl17 -0.00031 -0.00001 -0.00080
Cl18 -0.00144 -0.00069 0.00000
Cl19 -0.00001 -0.00057 -0.00133
Cl20 0.00304 0.00816 -0.00364
Cu1 0.00304 -0.00113 -0.00242
Ga1 -0.00034 0.00082 0.00159
Ag1 0.00002 -0.00047 -0.00102
Cs1 0.00173 -0.00087 -0.00275
Cs2 0.00082 0.00084 0.00179
Cs3 0.00031 -0.00027 -0.00257
Cs4 -0.00153 0.00038 -0.00213
Cs5 -0.00069 -0.00209 0.00018
Cs6 -0.00021 0.00069 -0.00131
Cs7 -0.00029 0.00040 0.00098
Cs8 0.00005 0.00009 0.00065

Na2 moved by 0.01500 0.00000 0.00000; energy -97336.184421
Li1 0.00274 0.00306 -0.00098
Na1 0.00027 0.00014 0.00037
Na2 -0.03845 -0.00278 -0.00416
Na3 0.00006 -0.00154 0.00211
Na4 0.00020 0.00006 0.00059
Na5 -0.00007 0.00027 0.00024
Na6 -0.00006 -0.00006 0.00059
Na7 0.00077 -0.00116 0.00290
Na8 -0.00026 0.00017 -0.00040
Cl1 0.00030 0.00003 -0.00017
Cl2 0.00241 0.00048 -0.00074
Cl3 0.00018 0.00020 -0.00065
Cl4 -0.00049 -0.00031 0.00002
Cl5 0.01025 -0.00118 0.00299
Cl6 0.00327 0.00185 0.00006
Cl7 0.00042 -0.00013 0.00012
Cl8 0.01220 -0.00096 0.00068
Cl9 -0.00114 -0.00064 0.00040
Cl10 -0.00035 -0.00022 -0.00041
Cl11 0.00211 0.00040 0.00007
Cl12 0.00006 -0.00027 -0.00031
Cl13 -0.00306 -0.00001 0.00168
Cl14 -0.00005 -0.00006 -0.00081
Cl15 0.00006 0.00001 -0.00021
Cl16 0.00043 -0.00054 0.00012
Cl17 0.00291 -0.00009 -0.00053
Cl18 -0.00031 -0.00013 -0.00051
Cl19 -0.00024 0.00005 -0.00094
Cl20 -0.00091 -0.00016 0.00050
Cu1 0.00481 0.00226 -0.00227
Ga1 -0.00062 0.00041 0.00200
Ag1 0.00046 0.00034 -0.00093
Cs1 -0.00004 0.00039 0.00006
Cs2 -0.00066 0.00060 0.00118
Cs3 -0.00058 0.00031 0.00095
Cs4 0.00002 -0.00022 -0.00114
Cs5 -0.00013 -0.00008 -0.00002
Cs6 0.00162 0.00046 -0.00135
Cs7 0.00188 -0.00096 -0.00175
Cs8 0.00000 0.00001 0.00066

Na2 moved by -0.01500 0.00000 0.00000; energy -97336.184434
Li1 -0.00333 -0.00316 0.00061
Na1 -0.00020 -0.00025 0.00016
Na2 0.03770 0.00052 0.00471
Na3 0.00065 0.00181 -0.00266
Na4 0.00008 -0.00005 0.00030
Na5 -0.00002 0.00030 0.00046
Na6 -0.00014 -0.00023 0.00036
Na7 -0.00074 0.00095 -0.00250
Na8 0.00024 -0.00024 0.00093
Cl1 0.00027 0.00004 -0.00052
Cl2 -0.00180 -0.00043 -0.00051
Cl3 -0.00010 -0.00018 -0.00018
Cl4 0.00062 0.00160 0.00096
Cl5 -0.00917 0.00036 -0.00119
Cl6 -0.00279 -0.00143 0.00042
Cl7 0.00012 -0.00014 -0.00005
Cl8 -0.01450 0.00265 -0.00338
Cl9 0.00088 0.00020 0.00052
Cl10 -0.00082 -0.00010 -0.00021
Cl11 -0.00231 0.00085 0.00019
Cl12 0.00008 -0.00025 -0.00059
Cl13 -0.00070 0.00035 0.00153
Cl14 0.00012 -0.00016 0.00012
Cl15 0.00005 0.00002 0.00003
Cl16 0.00040 -0.00048 -0.00059
Cl17 -0.00262 0.00017 -0.00015
Cl18 -0.00019 -0.00004 -0.00025
Cl19 0.00014 0.00022 -0.00022
Cl20 0.00100 0.00028 -0.00050
Cu1 0.00124 -0.00344 -0.00087
Ga1 0.00009 -0.00012 0.00278
Ag1 0.00001 -0.00109 -0.00029
Cs1 -0.00094 0.00071 -0.00003
Cs2 0.00056 -0.00049 -0.00006
Cs3 -0.00004 -0.00129 -0.00194
Cs4 0.00052 0.00094 -0.00097
Cs5 -0.00003 -0.00008 0.00036
Cs6 -0.00184 0.00071 0.00056
Cs7 -0.00244 0.00087 0.00184
Cs8 -0.00008 0.00011 0.00082

Na2 moved by -0.00044 0.01499 0.00000; energy -97336.184453
Li1 0.00307 -0.00124 0.00001
Na1 0.00001 0.00037 0.00024
Na2 -0.00117 -0.03352 0.00260
Na3 -0.00107 0.00023 -0.00237
Na4 0.00019 0.00004 0.00027
Na5 -0.00007 0.00039 0.00036
Na6 -0.00011 0.00003 0.00052
Na7 -0.00088 -0.00074 -0.00074
Na8 0.00024 0.00049 -0.00207
Cl1 0.00034 -0.00084 -0.00021
Cl2 -0.00060 0.00985 0.00006
Cl3 0.00042 -0.00063 0.00017
Cl4 -0.00022 0.00038 0.00041
Cl5 -0.00132 0.00280 0.00011
Cl6 0.00187 0.00953 -0.00016
Cl7 0.00039 -0.00124 -0.00038
Cl8 -0.00056 0.00323 -0.00170
Cl9 -0.00083 -0.00033 0.00012
Cl10 -0.00031 -0.00061 -0.00013
Cl11 -0.00019 0.00300 0.00022
Cl12 0.00002 -0.00022 -0.00022
Cl13 -0.00225 0.00030 0.00164
Cl14 0.00008 0.00021 -0.00020
Cl15 0.00014 -0.00008 -0.00015
Cl16 0.00047 -0.00080 0.00043
Cl17 -0.00008 0.00309 -0.00031
Cl18 -0.00031 -0.00030 -0.00067
Cl19 0.00000 0.00044 -0.00058
Cl20 -0.00064 0.00042 0.00059
Cu1 0.00409 -0.00129 -0.00149
Ga1 -0.00068 0.00171 0.00201
Ag1 0.00214 -0.00057 -0.00304
Cs1 -0.00091 0.00276 0.00017
Cs2 0.00050 0.00119 0.00269
Cs3 0.00049 -0.00040 0.00158
Cs4 -0.00073 0.00296 -0.00081
Cs5 -0.00011 -0.00021 -0.00018
Cs6 -0.00031 0.00006 -0.00017
Cs7 -0.00111 -0.00041 0.00087
Cs8 0.00000 -0.00003 0.00049

Na2 moved by 0.00044 -0.01499 0.00000; energy -97336.184486
Li1 -0.00367 0.00107 -0.00038
Na1 0.00005 -0.00048 0.00030
Na2 -0.00010 0.03137 -0.00201
Na3 0.00181 0.00006 0.00182
Na4 0.00009 -0.00004 0.00062
Na5 -0.00001 0.00018 0.00034
Na6 -0.00009 -0.00031 0.00043
Na7 0.00091 0.00051 0.00116
Na8 -0.00024 -0.00057 0.00257
Cl1 0.00023 0.00091 -0.00048
Cl2 0.00117 -0.01094 -0.00119
Cl3 -0.00033 0.00065 -0.00100
Cl4 0.00035 0.00090 0.00056
Cl5 0.00133 -0.00349 0.00142
Cl6 -0.00110 -0.00821 0.00058
Cl7 0.00015 0.00097 0.00046
Cl8 -0.00041 -0.00153 -0.00085
Cl9 0.00056 -0.00010 0.00080
Cl10 -0.00086 0.00029 -0.00050
Cl11 -0.00001 -0.00176 0.00003
Cl12 0.00011 -0.00030 -0.00067
Cl13 -0.00151 0.00004 0.00157
Cl14 -0.00001 -0.00044 -0.00049
Cl15 -0.00003 0.00011 -0.00003
Cl16 0.00036 -0.00023 -0.00091
Cl17 0.00038 -0.00300 -0.00037
Cl18 -0.00018 0.00013 -0.00009
Cl19 -0.00010 -0.00017 -0.00059
Cl20 0.00073 -0.00028 -0.00061
Cu1 0.00197 0.00015 -0.00165
Ga1 0.00015 -0.00142 0.00277
Ag1 -0.00169 -0.00017 0.00185
Cs1 -0.00005 -0.00164 -0.00015
Cs2 -0.00062 -0.00109 -0.00160
Cs3 -0.00109 -0.00060 -0.00256
Cs4 0.00125 -0.00222 -0.00129
Cs5 -0.00005 0.00005 0.00052
Cs6 0.00009 0.00111 -0.00064
Cs7 0.00054 0.00035 -0.00074
Cs8 -0.00009 0.00015 0.00099

Na2 moved by -0.00429 -0.00308 0.01404; energy -97336.184572
Li1 -0.00244 -0.00063 -0.00132
Na1 0.00007 -0.00036 0.00036
Na2 0.00659 0.00805 -0.01699
Na3 0.00291 -0.00135 0.00072
Na4 0.00031 0.00000 0.00110
Na5 -0.00023 0.00028 0.00093
Na6 0.00006 0.00006 0.00100
Na7 0.00266 -0.00049 0.00033
Na8 -0.00063 -0.00236 0.00124
Cl1 0.00051 0.00004 -0.00041
Cl2 -0.00015 -0.00323 0.00170
Cl3 -0.00049 0.00073 -0.00057
Cl4 0.00022 0.00085 0.00124
Cl5 -0.00081 -0.00123 0.00373
Cl6 -0.00112 -0.00239 0.00296
Cl7 0.00025 -0.00001 -0.00024
Cl8 -0.00356 0.00031 0.00048
Cl9 0.00028 -0.00033 0.00112
Cl10 -0.00100 0.00002 -0.00059
Cl11 0.00008 0.00206 0.00194
Cl12 0.00038 0.00018 -0.00170
Cl13 -0.00130 0.00028 0.00173
Cl14 -0.00052 0.00000 -0.00117
Cl15 -0.00007 -0.00008 -0.00069
Cl16 0.00049 -0.00047 -0.00192
Cl17 -0.00058 -0.00061 0.00288
Cl18 -0.00032 -0.00029 -0.00094
Cl19 -0.00067 -0.00010 -0.00130
Cl20 0.00095 0.00043 -0.00021
Cu1 0.00244 -0.00085 -0.00178
Ga1 0.00040 -0.00032 0.00407
Ag1 -0.00168 -0.00304 -0.00071
Cs1 -0.00048 0.00001 -0.00054
Cs2 0.00066 0.00194 0.00066
Cs3 0.00100 0.00104 -0.00016
Cs4 0.00051 0.00003 -0.00189
Cs5 -0.00016 -0.00049 0.00191
Cs6 -0.00181 0.00096 0.00005
Cs7 -0.00275 0.00127 0.00054
Cs8 0.00001 0.00007 0.00245

Na2 moved by 0.00429 0.00308 -0.01404; energy -97336.184551
Li1 0.00183 0.00049 0.00098
Na1 -0.00001 0.00025 0.00018
Na2 -0.00754 -0.01032 0.01785
Na3 -0.00215 0.00161 -0.00129
Na4 -0.00003 0.00001 -0.00021
Na5 0.00014 0.00029 -0.00022
Na6 -0.00026 -0.00034 -0.00006
Na7 -0.00265 0.00028 0.00010
Na8 0.00063 0.00231 -0.00073
Cl1 0.00006 0.00003 -0.00028
Cl2 0.00076 0.00315 -0.00295
Cl3 0.00057 -0.00071 -0.00028
Cl4 -0.00009 0.00043 -0.00028
Cl5 0.00081 0.00053 -0.00220
Cl6 0.00162 0.00286 -0.00248
Cl7 0.00029 -0.00025 0.00032
Cl8 0.00255 0.00140 -0.00305
Cl9 -0.00054 -0.00010 -0.00019
Cl10 -0.00017 -0.00034 -0.00003
Cl11 -0.00034 -0.00086 -0.00121
Cl12 -0.00024 -0.00071 0.00080
Cl13 -0.00246 0.00006 0.00149
Cl14 0.00058 -0.00023 0.00048
Cl15 0.00017 0.00011 0.00051
Cl16 0.00033 -0.00056 0.00146
Cl17 0.00091 0.00074 -0.00423
Cl18 -0.00018 0.00012 0.00018
Cl19 0.00057 0.00038 0.00013
Cl20 -0.00087 -0.00030 0.00019
Cu1 0.00363 -0.00030 -0.00136
Ga1 -0.00092 0.00060 0.00071
Ag1 0.00212 0.00225 -0.00052
Cs1 -0.00049 0.00110 0.00056
Cs2 -0.00077 -0.00184 0.00047
Cs3 -0.00159 -0.00202 -0.00083
Cs4 0.00003 0.00069 -0.00022
Cs5 0.00000 0.00033 -0.00156
Cs6 0.00158 0.00022 -0.00087
Cs7 0.00221 -0.00136 -0.00041
Cs8 -0.00010 0.00005 -0.00097

Na3 moved by 0.01500 0.00000 0.00000; energy -97336.184563
Li1 -0.00016 0.00070 -0.00052
Na1 0.00001 -0.00010 0.00015
Na2 -0.00078 -0.00259 0.00262
Na3 -0.02019 -0.00132 0.00213
Na4 0.00038 0.00055 0.00094
Na5 0.00008 0.00039 0.00010
Na6 -0.00027 -0.00013 0.00029
Na7 0.00003 -0.00014 0.00030
Na8 -0.00001 0.00000 0.00024
Cl1 0.00044 -0.00004 -0.00021
Cl2 -0.00041 -0.00099 -0.00211
Cl3 -0.00003 -0.00009 -0.00059
Cl4 -0.00025 0.00089 0.00109
Cl5 0.00338 0.00385 -0.00463
Cl6 0.00079 0.00011 0.00009
Cl7 0.00041 -0.00111 0.00015
Cl8 -0.00130 0.00073 -0.00125
Cl9 -0.00034 -0.00032 0.00043
Cl10 0.00061 0.00041 -0.00059
Cl11 0.00938 -0.00647 -0.00107
Cl12 -0.00048 -0.00034 -0.00039
Cl13 -0.00635 -0.00005 0.00275
Cl14 0.00420 0.00324 0.00552
Cl15 0.00042 -0.00014 0.00001
Cl16 0.00049 -0.00071 0.00087
Cl17 0.00022 0.00016 -0.00049
Cl18 -0.00027 -0.00014 -0.00048
Cl19 0.00013 0.00027 -0.00060
Cl20 0.00000 -0.00002 0.00036
Cu1 0.00422 -0.00032 -0.00335
Ga1 -0.00119 0.00142 0.00114
Ag1 0.00654 0.00218 -0.00065
Cs1 -0.00195 -0.00073 -0.00119
Cs2 0.00012 0.00005 0.00100
Cs3 -0.00174 -0.00062 -0.00048
Cs4 0.00083 0.00057 -0.00088
Cs5 -0.00037 -0.00031 -0.00187
Cs6 0.00273 0.00189 -0.00024
Cs7 -0.00036 -0.00015 -0.00047
Cs8 0.00103 -0.00058 0.00188

Na3 moved by -0.01500 0.00000 0.00000; energy -97336.184548
Li1 -0.00046 -0.00085 0.00016
Na1 0.00006 -0.00002 0.00038
Na2 -0.00019 0.00031 -0.00196
Na3 0.02172 0.00091 -0.00282
Na4 -0.00010 -0.00056 -0.00006
Na5 -0.00017 0.00019 0.00060
Na6 0.00007 -0.00015 0.00065
Na7 0.00000 -0.00007 0.00012
Na8 0.00000 -0.00007 0.00028
Cl1 0.00013 0.00010 -0.00048
Cl2 0.00095 0.00096 0.00084
Cl3 0.00011 0.00011 -0.00024
Cl4 0.00038 0.00040 -0.00011
Cl5 -0.00337 -0.00450 0.00609
Cl6 -0.00030 0.00030 0.00039
Cl7 0.00013 0.00087 -0.00008
Cl8 0.00025 0.00097 -0.00130
Cl9 0.00008 -0.00011 0.00050
Cl10 -0.00181 -0.00071 -0.00004
Cl11 -0.01031 0.00827 0.00142
Cl12 0.00062 -0.00019 -0.00050
Cl13 0.00268 0.00037 0.00046
Cl14 -0.00414 -0.00338 -0.00606
Cl15 -0.00032 0.00017 -0.00018
Cl16 0.00033 -0.00031 -0.00137
Cl17 0.00008 -0.00008 -0.00022
Cl18 -0.00022 -0.00002 -0.00028
Cl19 -0.00023 0.00000 -0.00056
Cl20 0.00010 0.00015 -0.00037
Cu1 0.00185 -0.00083 0.00018
Ga1 0.00072 -0.00117 0.00366
Ag1 -0.00615 -0.00295 -0.00057
Cs1 0.00096 0.00186 0.00123
Cs2 -0.00023 0.00005 0.00011
Cs3 0.00114 -0.00039 -0.00051
Cs4 -0.00029 0.00015 -0.00123
Cs5 0.00023 0.00015 0.00222
Cs6 -0.00294 -0.00069 -0.00056
Cs7 -0.00021 0.00008 0.00060
Cs8 -0.00112 0.00070 -0.00039

Na3 moved by -0.00044 0.01499 0.00000; energy -97336.184463
Li1 -0.00010 0.00156 -0.00069
Na1 -0.00006 0.00025 0.00051
Na2 -0.00216 -0.00107 -0.00182
Na3 -0.00011 -0.03347 0.00247
Na4 0.00033 0.00091 0.00111
Na5 -0.00004 0.00084 0.00034
Na6 -0.00037 0.00069 -0.00089
Na7 0.00005 -0.00020 0.00021
Na8 -0.00002 0.00018 0.00034
Cl1 0.00025 -0.00015 -0.00085
Cl2 -0.00085 0.00176 -0.00138
Cl3 0.00003 -0.00024 -0.00069
Cl4 0.00025 0.00080 0.00006
Cl5 0.00384 0.00760 -0.00760
Cl6 0.00039 -0.00110 0.00048
Cl7 -0.00021 -0.00191 -0.00010
Cl8 -0.00070 0.00134 -0.00112
Cl9 -0.00020 -0.00163 0.00068
Cl10 -0.00376 0.00542 -0.00190
Cl11 -0.00533 0.00752 0.00082
Cl12 -0.00017 -0.00047 -0.00085
Cl13 -0.00082 0.00186 0.00102
Cl14 0.00342 0.00542 0.00609
Cl15 0.00024 -0.00073 -0.00031
Cl16 -0.00010 -0.00061 0.00113
Cl17 0.00032 0.00023 -0.00008
Cl18 -0.00010 -0.00076 -0.00030
Cl19 -0.00006 0.00069 -0.00011
Cl20 -0.00005 -0.00024 0.00017
Cu1 0.00344 -0.00133 -0.00084
Ga1 0.00506 0.00169 0.00165
Ag1 -0.00039 -0.00251 -0.00147
Cs1 -0.00200 0.00365 0.00376
Cs2 -0.00002 -0.00001 0.00075
Cs3 -0.00062 0.00482 0.00019
Cs4 0.00046 0.00099 -0.00076
Cs5 -0.00054 -0.00122 0.00101
Cs6 0.00106 0.00121 -0.00046
Cs7 -0.00014 -0.00074 -0.00062
Cs8 -0.00019 -0.00102 0.00005

Na3 moved by 0.00044 -0.01499 0.00000; energy -97336.184458
Li1 -0.00052 -0.00172 0.00032
Na1 0.00013 -0.00036 0.00002
Na2 0.00117 -0.00123 0.00248
Na3 0.00090 0.03395 -0.00312
Na4 -0.00005 -0.00091 -0.00021
Na5 -0.00004 -0.00027 0.00037
Na6 0.00018 -0.00097 0.00184
Na7 -0.00001 -0.00001 0.00022
Na8 0.00001 -0.00025 0.00017
Cl1 0.00032 0.00022 0.00016
Cl2 0.00144 -0.00181 0.00012
Cl3 0.00005 0.00027 -0.00015
Cl4 -0.00012 0.00048 0.00091
Cl5 -0.00360 -0.00812 0.00874
Cl6 0.00010 0.00152 0.00000
Cl7 0.00076 0.00165 0.00018
Cl8 -0.00035 0.00037 -0.00143
Cl9 -0.00006 0.00120 0.00024
Cl10 0.00256 -0.00633 0.00156
Cl11 0.00482 -0.00613 -0.00052
Cl12 0.00031 -0.00005 -0.00004
Cl13 -0.00292 -0.00152 0.00219
Cl14 -0.00323 -0.00560 -0.00655
Cl15 -0.00013 0.00076 0.00013
Cl16 0.00093 -0.00042 -0.00160
Cl17 -0.00002 -0.00015 -0.00062
Cl18 -0.00040 0.00060 -0.00047
Cl19 -0.00004 -0.00042 -0.00106
Cl20 0.00015 0.00037 -0.00018
Cu1 0.00261 0.00017 -0.00229
Ga1 -0.00563 -0.00141 0.00314
Ag1 0.00086 0.00176 0.00025
Cs1 0.00106 -0.00256 -0.00379
Cs2 -0.00009 0.00011 0.00037
Cs3 0.00001 -0.00575 -0.00116
Cs4 0.00007 -0.00027 -0.00135
Cs5 0.00039 0.00106 -0.00069
Cs6 -0.00127 -0.00004 -0.00035
Cs7 -0.00043 0.00066 0.00074
Cs8 0.00010 0.00115 0.00142

Na3 moved by -0.00429 -0.00308 0.01404; energy -97336.184425
Li1 -0.00072 -0.00237 0.00098
Na1 -0.00008 0.00005 0.00099
Na2 0.00216 -0.00262 0.00137
Na3 0.00857 0.00963 -0.03564
Na4 0.00038 0.00067 0.00150
Na5 -0.00011 0.00030 0.00080
Na6 0.00002 -0.00060 0.00147
Na7 0.00007 -0.00014 0.00096
Na8 0.00007 -0.00009 0.00100
Cl1 0.00025 -0.00015 -0.00123
Cl2 -0.00236 -0.00131 0.00006
Cl3 0.00000 -0.00007 -0.00110
Cl4 0.00024 0.00041 -0.00001
Cl5 -0.00628 -0.01103 0.01587
Cl6 -0.00046 0.00089 0.00023
Cl7 0.00066 0.00084 0.00028
Cl8 -0.00007 0.00119 -0.00129
Cl9 0.00036 0.00017 0.00121
Cl10 0.00142 -0.00353 0.00264
Cl11 -0.00270 0.00221 0.00290
Cl12 -0.00007 -0.00057 -0.00091
Cl13 0.00009 -0.00021 0.00325
Cl14 0.00340 0.00377 0.00928
Cl15 0.00022 -0.00031 -0.00065
Cl16 0.00070 -0.00036 -0.00077
Cl17 -0.00016 0.00025 -0.00142
Cl18 -0.00049 -0.00007 -0.00076
Cl19 -0.00006 0.00040 -0.00188
Cl20 0.00032 0.00040 -0.00132
Cu1 0.00247 -0.00033 -0.00144
Ga1 -0.00371 -0.00057 0.00276
Ag1 -0.00072 -0.00113 -0.00220
Cs1 -0.00112 0.00393 0.00062
Cs2 0.00012 0.00011 0.00162
Cs3 0.00028 -0.00101 -0.00255
Cs4 0.00025 0.00062 -0.00153
Cs5 -0.00220 0.00064 0.00360
Cs6 -0.00102 0.00025 -0.00218
Cs7 -0.00073 0.00020 0.00211
Cs8 0.00103 -0.00046 0.00137

Na3 moved by 0.00429 0.00308 -0.01404; energy -97336.184432
Li1 0.00011 0.00222 -0.00136
Na1 0.00014 -0.00016 -0.00045
Na2 -0.00316 0.00035 -0.00071
Na3 -0.00850 -0.01026 0.03583
Na4 -0.00011 -0.00067 -0.00061
Na5 0.00003 0.00028 -0.00009
Na6 -0.00022 0.00031 -0.00053
Na7 -0.00004 -0.00008 -0.00053
Na8 -0.00008 0.00002 -0.00048
Cl1 0.00033 0.00022 0.00054
Cl2 0.00296 0.00128 -0.00135
Cl3 0.00009 0.00009 0.00026
Cl4 -0.00011 0.00087 0.00098
Cl5 0.00682 0.01125 -0.01539
Cl6 0.00095 -0.00048 0.00025
Cl7 -0.00013 -0.00109 -0.00020
Cl8 -0.00099 0.00052 -0.00127
Cl9 -0.00063 -0.00060 -0.00030
Cl10 -0.00260 0.00296 -0.00318
Cl11 0.00253 -0.00096 -0.00267
Cl12 0.00022 0.00004 0.00002
Cl13 -0.00384 0.00056 -0.00006
Cl14 -0.00313 -0.00377 -0.00971
Cl15 -0.00011 0.00034 0.00047
Cl16 0.00013 -0.00067 0.00030
Cl17 0.00046 -0.00017 0.00072
Cl18 -0.00001 -0.00009 0.00000
Cl19 -0.00004 -0.00013 0.00071
Cl20 -0.00022 -0.00028 0.00130
Cu1 0.00359 -0.00083 -0.00170
Ga1 0.00317 0.00084 0.00202
Ag1 0.00120 0.00039 0.00099
Cs1 0.00016 -0.00284 -0.00058
Cs2 -0.00023 -0.00001 -0.00051
Cs3 -0.00088 0.00001 0.00157
Cs4 0.00028 0.00010 -0.00058
Cs5 0.00201 -0.00078 -0.00322
Cs6 0.00080 0.00092 0.00138
Cs7 0.00017 -0.00027 -0.00199
Cs8 -0.00111 0.00058 0.00010

Na4 moved by 0.01500 0.00000 0.00000; energy -97336.184508
Li1 -0.00033 -0.00009 -0.00024
Na1 0.00127 -0.00016 -0.00250
Na2 -0.00043 -0.00109 0.00055
Na3 0.00061 0.00034 0.00010
Na4 -0.02750 -0.00358 -0.00002
Na5 0.00455 0.00236 0.00022
Na6 -0.00101 -0.00241 0.00100
Na7 -0.00047 0.00027 -0.00020
Na8 0.00083 -0.00045 0.00304
Cl1 -0.00119 -0.00045 -0.00076
Cl2 0.00029 0.00002 -0.00077
Cl3 0.00230 0.00002 -0.00129
Cl4 0.00011 0.00082 0.00075
Cl5 0.00009 -0.00041 0.00060
Cl6 0.00022 0.00019 -0.00007
Cl7 -0.00034 -0.00020 -0.00010
Cl8 -0.00050 0.00091 -0.00115
Cl9 0.00015 -0.00029 0.00055
Cl10 -0.00065 -0.00003 -0.00042
Cl11 -0.00063 0.00051 0.00010
Cl12 0.01102 -0.00350 -0.00082
Cl13 -0.00176 0.00020 0.00167
Cl14 0.00283 0.00303 0.00296
Cl15 0.00263 -0.00009 -0.00025
Cl16 -0.00015 -0.00016 -0.00038
Cl17 0.00022 0.00050 -0.00096
Cl18 0.00373 0.00409 -0.00185
Cl19 0.00032 -0.00001 -0.00057
Cl20 -0.00054 -0.00018 0.00036
Cu1 0.00301 -0.00069 -0.00164
Ga1 0.00002 0.00003 0.00265
Ag1 0.00028 -0.00038 -0.00060
Cs1 -0.00047 0.00051 0.00012
Cs2 -0.00075 0.00040 0.00115
Cs3 -0.00038 -0.00119 0.00191
Cs4 0.00031 0.00036 -0.00111
Cs5 0.00312 0.00143 0.00032
Cs6 -0.00018 0.00033 -0.00263
Cs7 -0.00002 -0.00011 -0.00002
Cs8 -0.00062 -0.00082 0.00029

Na4 moved by -0.01500 0.00000 0.00000; energy -97336.184507
Li1 -0.00029 -0.00005 -0.00012
Na1 -0.00121 0.00006 0.00306
Na2 -0.00055 -0.00119 0.00012
Na3 0.00013 -0.00006 -0.00066
Na4 0.02729 0.00378 0.00111
Na5 -0.00461 -0.00175 0.00048
Na6 0.00082 0.00214 -0.00005
Na7 0.00051 -0.00047 0.00062
Na8 -0.00084 0.00037 -0.00249
Cl1 0.00176 0.00051 0.00006
Cl2 0.00031 -0.00004 -0.00048
Cl3 -0.00221 0.00002 0.00032
Cl4 0.00001 0.00047 0.00022
Cl5 -0.00002 -0.00030 0.00094
Cl6 0.00027 0.00022 0.00055
Cl7 0.00088 -0.00006 0.00018
Cl8 -0.00055 0.00080 -0.00141
Cl9 -0.00042 -0.00014 0.00037
Cl10 -0.00053 -0.00030 -0.00020
Cl11 0.00044 0.00075 0.00017
Cl12 -0.00987 0.00258 -0.00013
Cl13 -0.00200 0.00014 0.00154
Cl14 -0.00272 -0.00326 -0.00365
Cl15 -0.00309 0.00030 0.00007
Cl16 0.00098 -0.00087 -0.00008
Cl17 0.00009 -0.00041 0.00026
Cl18 -0.00428 -0.00426 0.00109
Cl19 -0.00042 0.00028 -0.00060
Cl20 0.00063 0.00032 -0.00038
Cu1 0.00304 -0.00047 -0.00150
Ga1 -0.00055 0.00025 0.00212
Ag1 0.00018 -0.00038 -0.00062
Cs1 -0.00050 0.00060 -0.00009
Cs2 0.00063 -0.00030 -0.00005
Cs3 -0.00021 0.00020 -0.00291
Cs4 0.00022 0.00037 -0.00100
Cs5 -0.00328 -0.00162 0.00001
Cs6 -0.00005 0.00085 0.00181
Cs7 -0.00055 0.00003 0.00015
Cs8 0.00052 0.00094 0.00119

Na4 moved by -0.00044 0.01499 0.00000; energy -97336.184406
Li1 -0.00033 -0.00028 -0.00037
Na1 -0.00006 -0.00091 0.00115
Na2 -0.00044 -0.00110 0.00035
Na3 0.00091 0.00106 0.00079
Na4 -0.00288 -0.04115 -0.00102
Na5 0.00149 -0.00075 0.00037
Na6 -0.00241 0.00249 0.00034
Na7 0.00031 0.00080 -0.00150
Na8 -0.00063 -0.00053 -0.00082
Cl1 0.00004 0.00047 -0.00085
Cl2 0.00026 -0.00020 -0.00101
Cl3 0.00003 0.00269 -0.00211
Cl4 0.00018 0.00055 0.00008
Cl5 0.00002 -0.00025 0.00036
Cl6 0.00027 0.00035 0.00048
Cl7 0.00003 -0.00050 0.00047
Cl8 -0.00053 0.00072 -0.00133
Cl9 -0.00021 0.00004 0.00080
Cl10 -0.00032 -0.00094 0.00000
Cl11 -0.00047 0.00061 -0.00027
Cl12 -0.00350 0.00399 -0.00036
Cl13 -0.00154 -0.00015 0.00131
Cl14 0.00314 0.00983 0.00774
Cl15 0.00015 0.00313 -0.00012
Cl16 0.00018 -0.00123 0.00004
Cl17 0.00035 -0.00090 0.00014
Cl18 0.00437 0.01831 -0.00613
Cl19 -0.00003 -0.00197 -0.00062
Cl20 -0.00010 0.00023 0.00037
Cu1 0.00298 -0.00042 -0.00137
Ga1 -0.00014 0.00078 0.00195
Ag1 0.00013 -0.00011 -0.00058
Cs1 -0.00047 0.00065 0.00006
Cs2 0.00021 0.00194 0.00319
Cs3 -0.00094 -0.00189 -0.00195
Cs4 0.00028 0.00029 -0.00125
Cs5 0.00153 0.00045 0.00004
Cs6 -0.00058 -0.00058 0.00033
Cs7 -0.00025 0.00041 0.00020
Cs8 -0.00105 0.00408 0.00111

Na4 moved by 0.00044 -0.01499 0.00000; energy -97336.184411
Li1 -0.00029 0.00014 0.00001
Na1 0.00014 0.00079 -0.00062
Na2 -0.00054 -0.00118 0.00032
Na3 -0.00018 -0.00078 -0.00136
Na4 0.00290 0.04014 0.00301
Na5 -0.00156 0.00131 0.00034
Na6 0.00218 -0.00275 0.00060
Na7 -0.00028 -0.00101 0.00195
Na8 0.00062 0.00047 0.00134
Cl1 0.00053 -0.00040 0.00016
Cl2 0.00034 0.00017 -0.00024
Cl3 0.00005 -0.00264 0.00117
Cl4 -0.00005 0.00074 0.00089
Cl5 0.00005 -0.00046 0.00118
Cl6 0.00022 0.00006 0.00000
Cl7 0.00051 0.00024 -0.00039
Cl8 -0.00052 0.00099 -0.00122
Cl9 -0.00005 -0.00048 0.00012
Cl10 -0.00085 0.00061 -0.00063
Cl11 0.00027 0.00064 0.00053
Cl12 0.00375 -0.00452 -0.00054
Cl13 -0.00222 0.00049 0.00190
Cl14 -0.00327 -0.01044 -0.00897
Cl15 -0.00008 -0.00307 -0.00007
Cl16 0.00065 0.00020 -0.00051
Cl17 -0.00006 0.00098 -0.00085
Cl18 -0.00448 -0.01715 0.00491
Cl19 -0.00006 0.00225 -0.00055
Cl20 0.00019 -0.00011 -0.00039
Cu1 0.00308 -0.00075 -0.00177
Ga1 -0.00039 -0.00050 0.00283
Ag1 0.00032 -0.00064 -0.00064
Cs1 -0.00050 0.00046 -0.00003
Cs2 -0.00032 -0.00183 -0.00205
Cs3 0.00034 0.00090 0.00098
Cs4 0.00025 0.00043 -0.00086
Cs5 -0.00170 -0.00060 0.00030
Cs6 0.00036 0.00176 -0.00113
Cs7 -0.00032 -0.00049 -0.00008
Cs8 0.00098 -0.00398 0.00035

Na4 moved by -0.00429 -0.00308 0.01404; energy -97336.184376
Li1 -0.00020 -0.00022 0.00059
Na1 -0.00298 0.00095 0.00136
Na2 -0.00038 -0.00133 0.00093
Na3 0.00065 0.00052 0.00073
Na4 0.00822 0.00751 -0.04455
Na5 -0.00209 0.00001 -0.00058
Na6 0.00111 -0.00016 -0.00059
Na7 -0.00049 -0.00307 0.00153
Na8 0.00241 -0.00068 0.00005
Cl1 -0.00001 -0.00029 0.00003
Cl2 0.00026 -0.00023 -0.00122
Cl3 -0.00137 -0.00245 0.02143
Cl4 0.00036 -0.00019 -0.00040
Cl5 -0.00004 -0.00030 -0.00006
Cl6 -0.00029 0.00046 -0.00089
Cl7 0.00048 0.00030 -0.00011
Cl8 -0.00039 0.00111 -0.00213
Cl9 0.00005 0.00017 -0.00070
Cl10 -0.00106 -0.00012 -0.00045
Cl11 -0.00026 0.00028 -0.00020
Cl12 -0.00287 0.00000 0.00261
Cl13 -0.00165 -0.00001 0.00089
Cl14 0.00145 0.00484 0.00718
Cl15 -0.00055 -0.00076 0.00295
Cl16 0.00077 -0.00051 0.00011
Cl17 -0.00048 0.00075 -0.00019
Cl18 -0.00365 -0.00951 0.00542
Cl19 -0.00007 0.00097 0.00033
Cl20 0.00114 0.00065 -0.00036
Cu1 0.00292 -0.00047 -0.00093
Ga1 -0.00003 -0.00020 0.00219
Ag1 0.00015 -0.00017 -0.00023
Cs1 -0.00043 0.00063 0.00068
Cs2 0.00049 0.00198 0.00022
Cs3 0.00185 -0.00135 0.00208
Cs4 0.00011 0.00057 0.00086
Cs5 -0.00081 -0.00061 -0.00121
Cs6 -0.00186 0.00117 0.00280
Cs7 -0.00032 -0.00010 0.00005
Cs8 -0.00016 -0.00013 -0.00018

Na4 moved by 0.00429 0.00308 -0.01404; energy -97336.184371
Li1 -0.00042 0.00008 -0.00095
Na1 0.00301 -0.00105 -0.00082
Na2 -0.00060 -0.00096 -0.00026
Na3 0.00008 -0.00025 -0.00129
Na4 -0.00789 -0.00755 0.04392
Na5 0.00201 0.00056 0.00130
Na6 -0.00130 -0.00013 0.00154
Na7 0.00052 0.00283 -0.00109
Na8 -0.00241 0.00061 0.00047
Cl1 0.00058 0.00035 -0.00071
Cl2 0.00034 0.00021 -0.00002
Cl3 0.00142 0.00233 -0.02062
Cl4 -0.00023 0.00147 0.00137
Cl5 0.00011 -0.00040 0.00160
Cl6 0.00078 -0.00005 0.00137
Cl7 0.00006 -0.00056 0.00018
Cl8 -0.00067 0.00060 -0.00042
Cl9 -0.00032 -0.00060 0.00163
Cl10 -0.00011 -0.00020 -0.00018
Cl11 0.00006 0.00098 0.00046
Cl12 0.00301 -0.00053 -0.00348
Cl13 -0.00211 0.00036 0.00231
Cl14 -0.00148 -0.00528 -0.00798
Cl15 0.00066 0.00079 -0.00312
Cl16 0.00006 -0.00052 -0.00059
Cl17 0.00078 -0.00066 -0.00051
Cl18 0.00323 0.00974 -0.00620
Cl19 -0.00003 -0.00069 -0.00150
Cl20 -0.00104 -0.00052 0.00035
Cu1 0.00313 -0.00070 -0.00220
Ga1 -0.00050 0.00049 0.00260
Ag1 0.00031 -0.00059 -0.00099
Cs1 -0.00054 0.00049 -0.00065
Cs2 -0.00060 -0.00187 0.00088
Cs3 -0.00248 0.00037 -0.00308
Cs4 0.00042 0.00016 -0.00296
Cs5 0.00065 0.00046 0.00154
Cs6 0.00167 -0.00002 -0.00364
Cs7 -0.00025 0.00002 0.00007
Cs8 0.00007 0.00026 0.00166

Na5 moved by 0.01500 0.00000 0.00000; energy -97336.184592
Li1 -0.00029 -0.00005 -0.00005
Na1 0.00061 -0.00052 0.00276
Na2 -0.00052 -0.00117 0.00012
Na3 0.00049 0.00014 -0.00032
Na4 0.00471 0.00164 0.00002
Na5 -0.01608 -0.00928 0.00204
Na6 0.00356 0.00162 -0.00015
Na7 0.00026 -0.00017 0.00020
Na8 -0.00044 0.00018 -0.00082
Cl1 0.00292 -0.00004 0.00015
Cl2 0.00028 -0.00006 -0.00019
Cl3 -0.00112 -0.00009 -0.00028
Cl4 -0.00016 0.00048 0.00031
Cl5 -0.00003 -0.00035 0.00073
Cl6 0.00025 0.00026 0.00037
Cl7 0.00164 -0.00039 -0.00086
Cl8 -0.00054 0.00082 -0.00132
Cl9 -0.00027 -0.00020 0.00022
Cl10 -0.00121 -0.00029 -0.00023
Cl11 0.00008 0.00073 0.00040
Cl12 0.00451 0.00458 -0.00050
Cl13 -0.00170 0.00012 0.00145
Cl14 -0.00085 0.00010 -0.00022
Cl15 0.00276 -0.00080 0.00000
Cl16 0.00251 0.00128 0.00058
Cl17 0.00026 0.00005 -0.00001
Cl18 -0.00444 0.00116 -0.00077
Cl19 -0.00075 0.00025 -0.00047
Cl20 0.00018 0.00035 -0.00039
Cu1 0.00301 -0.00051 -0.00149
Ga1 -0.00028 0.00121 0.00102
Ag1 0.00005 -0.00031 -0.00078
Cs1 -0.00040 0.00056 0.00008
Cs2 0.00104 -0.00068 -0.00142
Cs3 0.00104 -0.00025 -0.00138
Cs4 0.00019 0.00038 -0.00124
Cs5 -0.00048 -0.00148 0.00013
Cs6 -0.00026 0.00113 0.00089
Cs7 -0.00049 0.00026 0.00049
Cs8 -0.00004 -0.00066 0.00093

Na5 moved by -0.01500 0.00000 0.00000; energy -97336.184596
Li1 -0.00033 -0.00010 -0.00032
Na1 -0.00055 0.00040 -0.00220
Na2 -0.00047 -0.00111 0.00055
Na3 0.00024 0.00014 -0.00025
Na4 -0.00446 -0.00168 0.00087
Na5 0.01560 0.01007 -0.00131
Na6 -0.00375 -0.00187 0.00109
Na7 -0.00023 -0.00005 0.00023
Na8 0.00044 -0.00025 0.00134
Cl1 -0.00235 0.00011 -0.00090
Cl2 0.00032 0.00003 -0.00106
Cl3 0.00120 0.00012 -0.00057
Cl4 0.00029 0.00081 0.00066
Cl5 0.00009 -0.00036 0.00082
Cl6 0.00024 0.00015 0.00011
Cl7 -0.00110 0.00015 0.00095
Cl8 -0.00052 0.00088 -0.00123
Cl9 0.00001 -0.00024 0.00071
Cl10 0.00005 -0.00004 -0.00039
Cl11 -0.00027 0.00052 -0.00013
Cl12 -0.00437 -0.00524 -0.00040
Cl13 -0.00207 0.00022 0.00176
Cl14 0.00092 -0.00032 -0.00046
Cl15 -0.00204 0.00070 -0.00015
Cl16 -0.00169 -0.00229 -0.00106
Cl17 0.00004 0.00003 -0.00069
Cl18 0.00374 -0.00129 -0.00002
Cl19 0.00065 0.00002 -0.00070
Cl20 -0.00008 -0.00022 0.00037
Cu1 0.00305 -0.00065 -0.00165
Ga1 -0.00027 -0.00094 0.00377
Ag1 0.00041 -0.00045 -0.00043
Cs1 -0.00056 0.00055 -0.00006
Cs2 -0.00114 0.00080 0.00256
Cs3 -0.00165 -0.00074 0.00037
Cs4 0.00035 0.00035 -0.00087
Cs5 0.00031 0.00131 0.00021
Cs6 0.00006 0.00004 -0.00170
Cs7 -0.00009 -0.00034 -0.00037
Cs8 -0.00004 0.00079 0.00054

Na5 moved by -0.00044 0.01499 0.00000; energy -97336.184449
Li1 -0.00023 -0.00006 -0.00044
Na1 -0.00026 -0.00053 -0.00066
Na2 -0.00050 -0.00103 0.00036
Na3 0.00046 0.00070 -0.00012
Na4 0.00205 -0.00101 0.00058
Na5 -0.00912 -0.03568 0.00197
Na6 0.00129 -0.00082 0.00070
Na7 0.00009 0.00037 0.00011
Na8 0.00023 0.00061 -0.00257
Cl1 0.00019 0.00290 -0.00011
Cl2 0.00011 -0.00030 -0.00025
Cl3 -0.00040 0.00028 0.00045
Cl4 0.00014 0.00084 0.00055
Cl5 0.00002 -0.00054 0.00057
Cl6 0.00018 0.00030 0.00051
Cl7 0.00048 0.00179 -0.00030
Cl8 -0.00052 0.00067 -0.00136
Cl9 -0.00012 0.00010 0.00053
Cl10 -0.00142 -0.00039 0.00030
Cl11 0.00003 -0.00010 -0.00048
Cl12 0.00504 0.01390 -0.00063
Cl13 -0.00152 -0.00016 0.00170
Cl14 -0.00048 -0.00064 -0.00102
Cl15 -0.00011 0.00303 -0.00030
Cl16 0.00264 0.00789 0.00360
Cl17 0.00020 -0.00100 -0.00008
Cl18 0.00135 0.00231 -0.00033
Cl19 -0.00050 -0.00064 -0.00089
Cl20 0.00026 -0.00041 0.00060
Cu1 0.00302 -0.00049 -0.00165
Ga1 0.00067 0.00133 -0.00413
Ag1 0.00013 0.00046 -0.00079
Cs1 -0.00040 0.00046 -0.00024
Cs2 -0.00090 -0.00014 0.00154
Cs3 -0.00032 -0.00119 -0.00020
Cs4 0.00017 0.00020 -0.00160
Cs5 -0.00173 0.00315 0.00031
Cs6 0.00040 0.00052 0.00157
Cs7 -0.00004 0.00069 0.00136
Cs8 -0.00058 0.00263 0.00085

Na5 moved by 0.00044 -0.01499 0.00000; energy -97336.184439
Li1 -0.00039 -0.00008 0.00008
Na1 0.00032 0.00042 0.00119
Na2 -0.00048 -0.00125 0.00031
Na3 0.00027 -0.00042 -0.00045
Na4 -0.00178 0.00103 0.00032
Na5 0.00931 0.03660 -0.00119
Na6 -0.00148 0.00052 0.00024
Na7 -0.00006 -0.00058 0.00031
Na8 -0.00025 -0.00068 0.00311
Cl1 0.00037 -0.00283 -0.00065
Cl2 0.00049 0.00027 -0.00099
Cl3 0.00049 -0.00026 -0.00129
Cl4 0.00000 0.00044 0.00043
Cl5 0.00005 -0.00017 0.00098
Cl6 0.00031 0.00010 -0.00003
Cl7 0.00006 -0.00204 0.00040
Cl8 -0.00053 0.00104 -0.00119
Cl9 -0.00014 -0.00053 0.00039
Cl10 0.00024 0.00007 -0.00092
Cl11 -0.00023 0.00135 0.00075
Cl12 -0.00543 -0.01560 -0.00024
Cl13 -0.00225 0.00051 0.00151
Cl14 0.00055 0.00041 0.00033
Cl15 0.00024 -0.00300 0.00012
Cl16 -0.00157 -0.00811 -0.00408
Cl17 0.00010 0.00108 -0.00063
Cl18 -0.00187 -0.00245 -0.00043
Cl19 0.00039 0.00092 -0.00028
Cl20 -0.00017 0.00054 -0.00062
Cu1 0.00304 -0.00067 -0.00149
Ga1 -0.00119 -0.00105 0.00884
Ag1 0.00033 -0.00122 -0.00042
Cs1 -0.00056 0.00065 0.00026
Cs2 0.00079 0.00023 -0.00042
Cs3 -0.00029 0.00021 -0.00078
Cs4 0.00036 0.00052 -0.00051
Cs5 0.00160 -0.00333 0.00003
Cs6 -0.00062 0.00067 -0.00239
Cs7 -0.00053 -0.00077 -0.00123
Cs8 0.00048 -0.00251 0.00063

Na5 moved by -0.00429 -0.00308 0.01404; energy -97336.184485
Li1 -0.00024 -0.00014 0.00049
Na1 0.00232 -0.00058 0.00021
Na2 -0.00059 -0.00115 0.00094
Na3 0.00008 0.00000 0.00006
Na4 -0.00172 -0.00026 -0.00044
Na5 0.00795 0.01198 -0.02774
Na6 -0.00143 -0.00052 -0.00035
Na7 0.00001 -0.00039 0.00030
Na8 -0.00086 -0.00282 0.00179
Cl1 -0.00039 -0.00064 0.01046
Cl2 0.00074 -0.00008 -0.00192
Cl3 0.00099 0.00035 -0.00074
Cl4 -0.00040 0.00032 -0.00044
Cl5 0.00004 -0.00041 0.00018
Cl6 0.00058 0.00058 -0.00091
Cl7 -0.00029 0.00316 0.00604
Cl8 -0.00057 0.00077 -0.00177
Cl9 -0.00050 -0.00003 -0.00036
Cl10 0.00064 0.00044 -0.00055
Cl11 0.00018 0.00048 -0.00031
Cl12 -0.00233 -0.00465 0.00228
Cl13 -0.00238 0.00013 0.00109
Cl14 0.00036 -0.00014 0.00018
Cl15 -0.00094 -0.00052 0.00267
Cl16 -0.00069 -0.00262 0.00154
Cl17 0.00027 0.00004 -0.00043
Cl18 -0.00002 -0.00073 0.00221
Cl19 0.00024 0.00019 0.00007
Cl20 -0.00043 0.00077 -0.00026
Cu1 0.00300 -0.00034 -0.00104
Ga1 -0.00188 -0.00686 0.00266
Ag1 0.00044 -0.00048 0.00038
Cs1 -0.00026 0.00050 0.00182
Cs2 -0.00216 0.00155 0.00150
Cs3 -0.00172 -0.00009 0.00017
Cs4 0.00029 0.00003 0.00059
Cs5 0.00030 -0.00043 -0.00083
Cs6 0.00098 0.00195 0.00025
Cs7 0.00019 0.00117 0.00007
Cs8 0.00020 -0.00053 0.00010

Na5 moved by 0.00429 0.00308 -0.01404; energy -97336.184477
Li1 -0.00037 -0.00001 -0.00086
Na1 -0.00224 0.00047 0.00031
Na2 -0.00040 -0.00114 -0.00027
Na3 0.00066 0.00028 -0.00063
Na4 0.00199 0.00027 0.00132
Na5 -0.00822 -0.01157 0.02817
Na6 0.00124 0.00023 0.00130
Na7 0.00003 0.00017 0.00012
Na8 0.00084 0.00272 -0.00126
Cl1 0.00103 0.00071 -0.01016
Cl2 -0.00014 0.00006 0.00067
Cl3 -0.00090 -0.00032 -0.00009
Cl4 0.00053 0.00096 0.00141
Cl5 0.00002 -0.00030 0.00137
Cl6 -0.00009 -0.00017 0.00139
Cl7 0.00096 -0.00330 -0.00667
Cl8 -0.00048 0.00094 -0.00078
Cl9 0.00024 -0.00040 0.00128
Cl10 -0.00182 -0.00077 -0.00008
Cl11 -0.00037 0.00077 0.00057
Cl12 0.00246 0.00407 -0.00321
Cl13 -0.00138 0.00021 0.00211
Cl14 -0.00029 -0.00009 -0.00087
Cl15 0.00104 0.00055 -0.00284
Cl16 0.00152 0.00162 -0.00202
Cl17 0.00004 0.00004 -0.00027
Cl18 -0.00049 0.00057 -0.00298
Cl19 -0.00034 0.00008 -0.00123
Cl20 0.00052 -0.00064 0.00025
Cu1 0.00305 -0.00082 -0.00210
Ga1 0.00137 0.00721 0.00214
Ag1 0.00001 -0.00028 -0.00161
Cs1 -0.00070 0.00061 -0.00179
Cs2 0.00203 -0.00144 -0.00039
Cs3 0.00113 -0.00090 -0.00115
Cs4 0.00024 0.00069 -0.00271
Cs5 -0.00046 0.00028 0.00117
Cs6 -0.00121 -0.00078 -0.00106
Cs7 -0.00076 -0.00124 0.00005
Cs8 -0.00028 0.00065 0.00139

Na6 moved by 0.01500 0.00000 0.00000; energy -97336.184552
Li1 -0.00036 -0.00014 -0.00024
Na1 -0.00031 0.00026 -0.00044
Na2 -0.00045 -0.00115 0.00052
Na3 0.00019 -0.00014 -0.00027
Na4 -0.00078 -0.00233 0.00095
Na5 0.00361 0.00177 0.00037
Na6 -0.02147 -0.00667 -0.00356
Na7 0.00003 0.00006 0.00046
Na8 0.00022 0.00005 0.00045
Cl1 -0.00065 -0.00026 -0.00004
Cl2 0.00036 0.00010 -0.00149
Cl3 0.00037 0.00037 -0.00075
Cl4 0.00046 0.00069 0.00045
Cl5 0.00005 -0.00025 0.00090
Cl6 0.00026 0.00013 0.00018
Cl7 -0.00074 -0.00069 -0.00091
Cl8 -0.00052 0.00089 -0.00139
Cl9 -0.00012 -0.00021 0.00073
Cl10 0.00114 -0.00074 0.00124
Cl11 -0.00007 0.00088 -0.00002
Cl12 -0.00076 0.00017 -0.00058
Cl13 -0.00223 0.00022 0.00174
Cl14 0.00058 -0.00005 -0.00020
Cl15 0.00420 0.00674 -0.00109
Cl16 0.00082 0.00031 -0.00329
Cl17 -0.00023 -0.00012 -0.00052
Cl18 0.00787 -0.00198 -0.00177
Cl19 0.00173 0.00258 0.00125
Cl20 0.00017 -0.00001 0.00011
Cu1 0.00306 -0.00062 -0.00156
Ga1 0.00127 -0.00125 0.00844
Ag1 0.00046 -0.00078 -0.00030
Cs1 -0.00061 0.00065 0.00002
Cs2 0.00137 0.00013 0.00372
Cs3 -0.00192 -0.00072 -0.00068
Cs4 0.00039 0.00038 -0.00067
Cs5 -0.00015 -0.00066 0.00006
Cs6 0.00028 0.00033 -0.00085
Cs7 -0.00011 -0.00070 -0.00130
Cs8 0.00261 0.00278 0.00033

Na6 moved by -0.01500 0.00000 0.00000; energy -97336.184557
Li1 -0.00026 0.00000 -0.00013
Na1 0.00038 -0.00037 0.00096
Na2 -0.00053 -0.00113 0.00016
Na3 0.00054 0.00042 -0.00030
Na4 0.00105 0.00232 -0.00005
Na5 -0.00371 -0.00122 0.00034
Na6 0.02077 0.00675 0.00460
Na7 0.00000 -0.00028 -0.00004
Na8 -0.00023 -0.00012 0.00007
Cl1 0.00122 0.00033 -0.00066
Cl2 0.00024 -0.00013 0.00025
Cl3 -0.00028 -0.00035 -0.00009
Cl4 -0.00032 0.00060 0.00053
Cl5 0.00001 -0.00046 0.00064
Cl6 0.00023 0.00028 0.00030
Cl7 0.00128 0.00043 0.00100
Cl8 -0.00053 0.00082 -0.00116
Cl9 -0.00014 -0.00023 0.00019
Cl10 -0.00230 0.00039 -0.00178
Cl11 -0.00013 0.00037 0.00028
Cl12 0.00090 -0.00070 -0.00031
Cl13 -0.00153 0.00013 0.00147
Cl14 -0.00051 -0.00018 -0.00048
Cl15 -0.00404 -0.00676 0.00091
Cl16 -0.00036 -0.00124 0.00286
Cl17 0.00054 0.00020 -0.00019
Cl18 -0.00751 0.00149 0.00088
Cl19 -0.00188 -0.00239 -0.00248
Cl20 -0.00008 0.00014 -0.00012
Cu1 0.00300 -0.00054 -0.00158
Ga1 -0.00178 0.00156 -0.00374
Ag1 0.00000 0.00003 -0.00092
Cs1 -0.00035 0.00046 0.00001
Cs2 -0.00149 -0.00003 -0.00257
Cs3 0.00131 -0.00025 -0.00028
Cs4 0.00014 0.00035 -0.00144
Cs5 0.00000 0.00051 0.00028
Cs6 -0.00050 0.00084 0.00004
Cs7 -0.00045 0.00063 0.00143
Cs8 -0.00269 -0.00262 0.00114

Na6 moved by -0.00044 0.01499 0.00000; energy -97336.184312
Li1 -0.00033 0.00010 -0.00003
Na1 0.00039 0.00070 -0.00229
Na2 -0.00041 -0.00097 0.00061
Na3 0.00038 0.00097 -0.00059
Na4 -0.00209 0.00261 0.00028
Na5 0.00158 -0.00037 0.00035
Na6 -0.00605 -0.05339 -0.00363
Na7 0.00032 0.00154 0.00121
Na8 -0.00006 0.00051 0.00011
Cl1 -0.00036 0.00050 0.00055
Cl2 0.00031 -0.00005 -0.00033
Cl3 0.00059 -0.00087 0.00045
Cl4 0.00004 0.00128 0.00100
Cl5 0.00010 -0.00074 0.00043
Cl6 0.00021 0.00014 -0.00003
Cl7 0.00010 0.00171 -0.00048
Cl8 -0.00055 0.00078 -0.00172
Cl9 0.00006 -0.00008 0.00011
Cl10 0.00018 0.00427 -0.00703
Cl11 -0.00029 -0.00004 0.00001
Cl12 -0.00009 -0.00133 -0.00050
Cl13 -0.00180 0.00003 0.00196
Cl14 0.00019 -0.00201 -0.00050
Cl15 0.00610 0.02073 -0.00311
Cl16 0.00050 0.00136 0.00054
Cl17 -0.00034 -0.00029 -0.00079
Cl18 -0.00176 0.00389 0.00018
Cl19 0.00321 0.01822 0.01223
Cl20 0.00018 -0.00093 0.00008
Cu1 0.00301 -0.00079 -0.00179
Ga1 -0.00330 -0.00182 0.00075
Ag1 0.00037 -0.00002 -0.00062
Cs1 -0.00034 0.00026 -0.00045
Cs2 0.00003 -0.00176 0.00003
Cs3 -0.00046 0.00062 0.00325
Cs4 0.00019 0.00015 -0.00126
Cs5 -0.00092 0.00331 -0.00001
Cs6 -0.00024 0.00105 -0.00006
Cs7 -0.00114 -0.00044 0.00107
Cs8 0.00248 0.00119 0.00004

Na6 moved by 0.00044 -0.01499 0.00000; energy -97336.184313
Li1 -0.00028 -0.00025 -0.00034
Na1 -0.00033 -0.00081 0.00284
Na2 -0.00058 -0.00132 0.00006
Na3 0.00035 -0.00070 0.00001
Na4 0.00240 -0.00263 0.00061
Na5 -0.00168 0.00096 0.00035
Na6 0.00616 0.05378 0.00367
Na7 -0.00029 -0.00176 -0.00079
Na8 0.00005 -0.00058 0.00041
Cl1 0.00094 -0.00044 -0.00125
Cl2 0.00029 0.00003 -0.00091
Cl3 -0.00052 0.00090 -0.00130
Cl4 0.00010 0.00000 -0.00002
Cl5 -0.00004 0.00003 0.00112
Cl6 0.00028 0.00027 0.00051
Cl7 0.00045 -0.00197 0.00055
Cl8 -0.00050 0.00093 -0.00083
Cl9 -0.00033 -0.00035 0.00082
Cl10 -0.00137 -0.00458 0.00621
Cl11 0.00010 0.00130 0.00026
Cl12 0.00023 0.00080 -0.00039
Cl13 -0.00196 0.00032 0.00125
Cl14 -0.00013 0.00178 -0.00019
Cl15 -0.00655 -0.02224 0.00321
Cl16 0.00031 -0.00237 -0.00101
Cl17 0.00064 0.00038 0.00008
Cl18 0.00133 -0.00407 -0.00095
Cl19 -0.00311 -0.01703 -0.01254
Cl20 -0.00009 0.00106 -0.00010
Cu1 0.00305 -0.00038 -0.00135
Ga1 0.00278 0.00209 0.00404
Ag1 0.00008 -0.00074 -0.00060
Cs1 -0.00062 0.00086 0.00048
Cs2 -0.00015 0.00187 0.00107
Cs3 -0.00014 -0.00160 -0.00427
Cs4 0.00034 0.00057 -0.00085
Cs5 0.00074 -0.00346 0.00036
Cs6 0.00003 0.00013 -0.00075
Cs7 0.00058 0.00036 -0.00095
Cs8 -0.00255 -0.00108 0.00144

Na6 moved by -0.00429 -0.00308 0.01404; energy -97336.184468
Li1 -0.00036 0.00003 0.00045
Na1 -0.00040 -0.00167 0.00190
Na2 -0.00042 -0.00113 0.00080
Na3 0.00024 -0.00124 0.00044
Na4 0.00136 0.00004 -0.00061
Na5 -0.00203 0.00019 -0.00062
Na6 0.00358 0.00911 -0.03207
Na7 0.00019 0.00020 0.00094
Na8 -0.00002 -0.00018 0.00034
Cl1 0.00097 0.00046 -0.00090
Cl2 0.00005 0.00012 -0.00149
Cl3 -0.00042 0.00036 -0.00081
Cl4 0.00007 0.00056 -0.00143
Cl5 0.00014 -0.00042 0.00001
Cl6 0.00018 0.00013 -0.00047
Cl7 -0.00039 -0.00067 0.00036
Cl8 -0.00057 0.00084 -0.00189
Cl9 0.00010 -0.00034 -0.00025
Cl10 -0.00290 -0.00647 0.01463
Cl11 -0.00027 0.00065 0.00015
Cl12 0.00050 -0.00028 0.00005
Cl13 -0.00177 0.00044 0.00079
Cl14 -0.00006 0.00036 0.00055
Cl15 -0.00331 -0.00923 0.00343
Cl16 0.00004 -0.00122 0.00381
Cl17 -0.00003 -0.00022 -0.00045
Cl18 -0.00319 -0.00004 0.00311
Cl19 0.00088 0.00725 0.00664
Cl20 0.00027 0.00002 -0.00047
Cu1 0.00296 -0.00033 -0.00072
Ga1 0.00612 0.00020 -0.00018
Ag1 0.00003 -0.00039 -0.00019
Cs1 -0.00082 0.00045 0.00150
Cs2 0.00216 0.00001 0.00181
Cs3 0.00005 0.00254 0.00107
Cs4 0.00044 0.00030 -0.00022
Cs5 -0.00021 -0.00068 -0.00088
Cs6 -0.00021 0.00080 -0.00026
Cs7 -0.00159 0.00097 0.00178
Cs8 -0.00135 -0.00151 -0.00064

Na6 moved by 0.00429 0.00308 -0.01404; energy -97336.184448
Li1 -0.00026 -0.00018 -0.00082
Na1 0.00045 0.00152 -0.00136
Na2 -0.00057 -0.00116 -0.00013
Na3 0.00049 0.00152 -0.00101
Na4 -0.00109 -0.00003 0.00149
Na5 0.00194 0.00039 0.00131
Na6 -0.00360 -0.00981 0.03415
Na7 -0.00015 -0.00042 -0.00053
Na8 0.00001 0.00010 0.00017
Cl1 -0.00039 -0.00038 0.00021
Cl2 0.00055 -0.00015 0.00024
Cl3 0.00050 -0.00033 -0.00002
Cl4 0.00006 0.00072 0.00239
Cl5 -0.00008 -0.00029 0.00154
Cl6 0.00031 0.00028 0.00095
Cl7 0.00094 0.00042 -0.00030
Cl8 -0.00048 0.00086 -0.00067
Cl9 -0.00036 -0.00009 0.00117
Cl10 0.00155 0.00669 -0.01633
Cl11 0.00008 0.00060 0.00011
Cl12 -0.00037 -0.00025 -0.00094
Cl13 -0.00199 -0.00010 0.00242
Cl14 0.00013 -0.00059 -0.00124
Cl15 0.00337 0.00903 -0.00367
Cl16 0.00077 0.00020 -0.00430
Cl17 0.00034 0.00031 -0.00025
Cl18 0.00275 -0.00016 -0.00386
Cl19 -0.00093 -0.00681 -0.00781
Cl20 -0.00018 0.00011 0.00046
Cu1 0.00311 -0.00083 -0.00242
Ga1 -0.00667 0.00007 0.00500
Ag1 0.00043 -0.00037 -0.00103
Cs1 -0.00015 0.00066 -0.00147
Cs2 -0.00226 0.00010 -0.00071
Cs3 -0.00067 -0.00356 -0.00205
Cs4 0.00010 0.00043 -0.00189
Cs5 0.00005 0.00051 0.00123
Cs6 0.00000 0.00037 -0.00054
Cs7 0.00101 -0.00102 -0.00164
Cs8 0.00126 0.00163 0.00214

Na7 moved by 0.01500 0.00000 0.00000; energy -97336.184578
Li1 0.00141 0.00003 -0.00234
Na1 -0.00067 -0.00210 0.00055
Na2 0.00026 -0.00202 0.00323
Na3 0.00038 0.00017 -0.00021
Na4 -0.00036 0.00028 -0.00018
Na5 0.00020 0.00037 0.00044
Na6 -0.00008 0.00017 0.00073
Na7 -0.01815 -0.00784 -0.00220
Na8 0.00427 0.00235 0.00017
Cl1 -0.00045 0.00040 -0.00047
Cl2 0.00041 0.00016 -0.00110
Cl3 0.00307 0.00343 -0.00083
Cl4 0.00039 0.00054 0.00046
Cl5 -0.00053 -0.00059 0.00098
Cl6 -0.00141 -0.00049 -0.00037
Cl7 0.00025 -0.00016 0.00000
Cl8 0.00057 0.00190 -0.00291
Cl9 -0.00025 0.00007 0.00124
Cl10 -0.00069 -0.00019 -0.00045
Cl11 -0.00008 0.00065 -0.00006
Cl12 -0.00076 -0.00075 0.00015
Cl13 -0.00194 0.00020 0.00166
Cl14 0.00041 -0.00008 -0.00032
Cl15 0.00028 0.00034 -0.00029
Cl16 0.00013 -0.00051 -0.00028
Cl17 0.00706 -0.00105 -0.00078
Cl18 -0.00001 -0.00015 -0.00019
Cl19 0.00283 0.00350 0.00285
Cl20 -0.00205 0.00100 0.00043
Cu1 0.00329 -0.00052 -0.00166
Ga1 -0.00014 0.00018 0.00243
Ag1 0.00016 -0.00031 -0.00052
Cs1 -0.00016 0.00043 -0.00012
Cs2 -0.00048 -0.00128 0.00038
Cs3 -0.00022 -0.00052 -0.00037
Cs4 -0.00042 0.00050 -0.00064
Cs5 0.00103 -0.00022 0.00205
Cs6 -0.00014 0.00067 -0.00067
Cs7 0.00286 0.00189 0.00000
Cs8 -0.00027 -0.00047 -0.00081

Na7 moved by -0.01500 0.00000 0.00000; energy -97336.184580
Li1 -0.00203 -0.00018 0.00200
Na1 0.00075 0.00201 -0.00002
Na2 -0.00125 -0.00028 -0.00253
Na3 0.00035 0.00011 -0.00036
Na4 0.00063 -0.00028 0.00108
Na5 -0.00029 0.00021 0.00027
Na6 -0.00012 -0.00045 0.00022
Na7 0.01759 0.00782 0.00279
Na8 -0.00425 -0.00237 0.00034
Cl1 0.00102 -0.00034 -0.00022
Cl2 0.00020 -0.00019 -0.00015
Cl3 -0.00303 -0.00344 0.00000
Cl4 -0.00027 0.00074 0.00051
Cl5 0.00060 -0.00011 0.00056
Cl6 0.00190 0.00088 0.00083
Cl7 0.00029 -0.00011 0.00008
Cl8 -0.00159 -0.00015 0.00024
Cl9 -0.00002 -0.00051 -0.00033
Cl10 -0.00048 -0.00014 -0.00018
Cl11 -0.00011 0.00060 0.00033
Cl12 0.00090 0.00021 -0.00104
Cl13 -0.00182 0.00014 0.00155
Cl14 -0.00034 -0.00014 -0.00037
Cl15 -0.00018 -0.00032 0.00011
Cl16 0.00070 -0.00052 -0.00019
Cl17 -0.00593 0.00086 0.00001
Cl18 -0.00048 -0.00002 -0.00058
Cl19 -0.00286 -0.00322 -0.00402
Cl20 0.00186 -0.00080 -0.00043
Cu1 0.00277 -0.00063 -0.00148
Ga1 -0.00039 0.00010 0.00235
Ag1 0.00030 -0.00045 -0.00070
Cs1 -0.00080 0.00068 0.00015
Cs2 0.00035 0.00137 0.00073
Cs3 -0.00039 -0.00047 -0.00061
Cs4 0.00094 0.00021 -0.00148
Cs5 -0.00119 0.00006 -0.00173
Cs6 -0.00008 0.00051 -0.00014
Cs7 -0.00344 -0.00201 0.00012
Cs8 0.00017 0.00059 0.00228

Na7 moved by -0.00044 0.01499 0.00000; energy -97336.184372
Li1 -0.00039 -0.00081 0.00062
Na1 -0.00223 0.00222 0.00021
Na2 -0.00157 -0.00177 -0.00063
Na3 0.00033 0.00004 -0.00035
Na4 0.00053 0.00091 -0.00238
Na5 -0.00011 0.00076 0.00014
Na6 0.00007 0.00151 0.00121
Na7 -0.00738 -0.04569 0.00101
Na8 0.00223 -0.00080 0.00000
Cl1 0.00007 -0.00100 -0.00037
Cl2 0.00050 -0.00069 -0.00049
Cl3 0.00384 0.01878 -0.00245
Cl4 0.00017 -0.00113 0.00019
Cl5 -0.00017 0.00011 0.00098
Cl6 -0.00029 0.00074 -0.00047
Cl7 0.00025 -0.00054 -0.00018
Cl8 0.00032 0.00530 -0.00904
Cl9 0.00009 -0.00007 -0.00019
Cl10 -0.00073 -0.00033 -0.00073
Cl11 0.00008 0.00070 0.00046
Cl12 -0.00061 0.00018 0.00044
Cl13 -0.00209 -0.00004 0.00160
Cl14 0.00004 0.00047 0.00022
Cl15 0.00064 -0.00085 0.00077
Cl16 0.00009 -0.00077 -0.00085
Cl17 -0.00166 0.00357 -0.00029
Cl18 -0.00016 -0.00110 -0.00027
Cl19 0.00368 0.01134 0.00889
Cl20 0.00161 0.00248 -0.00020
Cu1 0.00335 0.00071 -0.00170
Ga1 -0.00009 0.00059 0.00288
Ag1 0.00018 -0.00038 -0.00075
Cs1 -0.00042 0.00113 0.00025
Cs2 -0.00116 0.00420 0.00063
Cs3 -0.00032 -0.00055 -0.00046
Cs4 0.00035 0.00170 0.00120
Cs5 -0.00004 -0.00140 -0.00031
Cs6 0.00007 0.00026 -0.00092
Cs7 0.00167 0.00062 -0.00038
Cs8 -0.00074 -0.00040 0.00169

Na7 moved by 0.00044 -0.01499 0.00000; energy -97336.184381
Li1 -0.00022 0.00066 -0.00100
Na1 0.00227 -0.00231 0.00032
Na2 0.00058 -0.00051 0.00129
Na3 0.00040 0.00024 -0.00022
Na4 -0.00024 -0.00090 0.00326
Na5 0.00003 -0.00019 0.00057
Na6 -0.00027 -0.00179 -0.00026
Na7 0.00727 0.04445 0.00000
Na8 -0.00222 0.00072 0.00052
Cl1 0.00049 0.00107 -0.00032
Cl2 0.00010 0.00066 -0.00076
Cl3 -0.00341 -0.01728 0.00142
Cl4 -0.00004 0.00241 0.00078
Cl5 0.00023 -0.00082 0.00056
Cl6 0.00077 -0.00032 0.00095
Cl7 0.00029 0.00028 0.00026
Cl8 -0.00140 -0.00361 0.00672
Cl9 -0.00035 -0.00036 0.00111
Cl10 -0.00043 0.00001 0.00010
Cl11 -0.00028 0.00055 -0.00020
Cl12 0.00074 -0.00070 -0.00133
Cl13 -0.00168 0.00038 0.00161
Cl14 0.00002 -0.00070 -0.00091
Cl15 -0.00053 0.00087 -0.00094
Cl16 0.00074 -0.00026 0.00038
Cl17 0.00202 -0.00349 -0.00042
Cl18 -0.00034 0.00093 -0.00049
Cl19 -0.00400 -0.01155 -0.01067
Cl20 -0.00154 -0.00233 0.00018
Cu1 0.00271 -0.00185 -0.00143
Ga1 -0.00044 -0.00031 0.00190
Ag1 0.00028 -0.00038 -0.00047
Cs1 -0.00054 -0.00002 -0.00023
Cs2 0.00107 -0.00413 0.00048
Cs3 -0.00028 -0.00044 -0.00052
Cs4 0.00018 -0.00097 -0.00329
Cs5 -0.00011 0.00123 0.00066
Cs6 -0.00028 0.00091 0.00011
Cs7 -0.00226 -0.00069 0.00050
Cs8 0.00065 0.00053 -0.00021

Na7 moved by -0.00429 -0.00308 0.01404; energy -97336.184428
Li1 -0.00152 0.00021 -0.00013
Na1 0.00098 -0.00012 -0.00071
Na2 0.00204 -0.00157 0.00039
Na3 0.00045 0.00015 0.00048
Na4 -0.00018 -0.00188 0.00204
Na5 -0.00011 0.00007 0.00044
Na6 0.00010 0.00037 0.00127
Na7 0.00445 0.01226 -0.03702
Na8 -0.00219 -0.00070 -0.00072
Cl1 0.00073 0.00008 0.00017
Cl2 -0.00034 0.00057 -0.00054
Cl3 -0.00199 -0.00610 0.00293
Cl4 0.00020 0.00199 0.00172
Cl5 0.00076 -0.00021 0.00051
Cl6 -0.00011 -0.00010 0.00066
Cl7 0.00021 -0.00018 -0.00035
Cl8 -0.00197 -0.00705 0.01884
Cl9 0.00039 -0.00074 -0.00027
Cl10 -0.00083 -0.00015 -0.00085
Cl11 -0.00058 0.00074 -0.00092
Cl12 0.00086 0.00028 -0.00117
Cl13 -0.00133 0.00085 0.00073
Cl14 0.00000 0.00018 -0.00224
Cl15 -0.00036 0.00030 -0.00039
Cl16 0.00019 -0.00055 -0.00116
Cl17 -0.00170 -0.00039 0.00284
Cl18 -0.00006 -0.00020 -0.00079
Cl19 0.00165 0.00551 0.00699
Cl20 0.00031 -0.00074 0.00269
Cu1 0.00184 -0.00397 -0.00123
Ga1 0.00003 -0.00013 0.00342
Ag1 0.00042 -0.00059 -0.00022
Cs1 -0.00079 0.00056 -0.00008
Cs2 0.00002 -0.00018 -0.00072
Cs3 -0.00034 -0.00052 0.00028
Cs4 0.00079 0.00152 -0.00107
Cs5 0.00140 -0.00032 0.00116
Cs6 -0.00051 0.00067 0.00152
Cs7 -0.00163 -0.00088 -0.00147
Cs8 -0.00128 0.00097 0.00295

Na7 moved by 0.00429 0.00308 -0.01404; energy -97336.184429
Li1 0.00089 -0.00035 -0.00025
Na1 -0.00091 0.00000 0.00125
Na2 -0.00301 -0.00071 0.00027
Na3 0.00028 0.00013 -0.00105
Na4 0.00046 0.00192 -0.00115
Na5 0.00003 0.00051 0.00027
Na6 -0.00030 -0.00065 -0.00031
Na7 -0.00429 -0.01167 0.03604
Na8 0.00218 0.00062 0.00125
Cl1 -0.00016 -0.00002 -0.00087
Cl2 0.00094 -0.00059 -0.00071
Cl3 0.00208 0.00625 -0.00373
Cl4 -0.00006 -0.00069 -0.00074
Cl5 -0.00069 -0.00050 0.00103
Cl6 0.00060 0.00051 -0.00017
Cl7 0.00033 -0.00008 0.00043
Cl8 0.00084 0.00802 -0.02000
Cl9 -0.00064 0.00030 0.00118
Cl10 -0.00034 -0.00017 0.00022
Cl11 0.00038 0.00051 0.00118
Cl12 -0.00073 -0.00082 0.00028
Cl13 -0.00244 -0.00051 0.00249
Cl14 0.00007 -0.00041 0.00157
Cl15 0.00046 -0.00027 0.00020
Cl16 0.00063 -0.00048 0.00069
Cl17 0.00203 0.00045 -0.00354
Cl18 -0.00043 0.00003 0.00002
Cl19 -0.00184 -0.00544 -0.00824
Cl20 -0.00024 0.00087 -0.00269
Cu1 0.00422 0.00280 -0.00190
Ga1 -0.00056 0.00042 0.00137
Ag1 0.00004 -0.00016 -0.00100
Cs1 -0.00018 0.00055 0.00010
Cs2 -0.00013 0.00029 0.00183
Cs3 -0.00027 -0.00046 -0.00126
Cs4 -0.00026 -0.00079 -0.00105
Cs5 -0.00157 0.00016 -0.00081
Cs6 0.00029 0.00051 -0.00232
Cs7 0.00106 0.00081 0.00158
Cs8 0.00121 -0.00088 -0.00148

Na8 moved by 0.01500 0.00000 0.00000; energy -97336.184576
Li1 -0.00049 -0.00074 0.00318
Na1 0.00442 0.00164 0.00008
Na2 -0.00074 -0.00091 -0.00037
Na3 0.00036 0.00013 -0.00021
Na4 0.00097 -0.00060 0.00312
Na5 -0.00049 0.00051 -0.00063
Na6 0.00013 -0.00019 0.00052
Na7 0.00426 0.00223 -0.00031
Na8 -0.01820 -0.00652 -0.00020
Cl1 0.00371 0.00207 -0.00032
Cl2 0.00050 0.00005 -0.00040
Cl3 0.00055 0.00010 -0.00035
Cl4 -0.00061 0.00097 0.00066
Cl5 0.00029 -0.00009 0.00031
Cl6 0.00290 0.00019 -0.00020
Cl7 0.00031 -0.00006 0.00018
Cl8 -0.00107 0.00075 -0.00124
Cl9 -0.00044 -0.00040 -0.00024
Cl10 -0.00056 -0.00014 -0.00034
Cl11 -0.00003 0.00062 0.00027
Cl12 0.00281 -0.00032 -0.00021
Cl13 -0.00195 0.00014 0.00158
Cl14 -0.00024 -0.00022 -0.00063
Cl15 -0.00110 -0.00020 -0.00004
Cl16 0.00047 -0.00054 0.00017
Cl17 0.00340 0.00226 -0.00037
Cl18 -0.00021 0.00017 -0.00076
Cl19 -0.00079 0.00026 -0.00047
Cl20 -0.00104 0.00074 -0.00028
Cu1 0.00302 -0.00060 -0.00165
Ga1 -0.00034 0.00006 0.00210
Ag1 0.00023 -0.00039 -0.00065
Cs1 -0.00055 0.00099 0.00086
Cs2 -0.00041 -0.00087 0.00053
Cs3 -0.00031 -0.00048 -0.00043
Cs4 0.00094 0.00001 -0.00266
Cs5 0.00088 -0.00055 -0.00173
Cs6 -0.00004 0.00056 -0.00026
Cs7 -0.00042 -0.00097 0.00013
Cs8 -0.00014 0.00032 0.00126

Na8 moved by -0.01500 0.00000 0.00000; energy -97336.184576
Li1 -0.00014 0.00058 -0.00351
Na1 -0.00434 -0.00171 0.00046
Na2 -0.00024 -0.00137 0.00103
Na3 0.00037 0.00015 -0.00036
Na4 -0.00069 0.00061 -0.00226
Na5 0.00039 0.00006 0.00135
Na6 -0.00033 -0.00009 0.00043
Na7 -0.00425 -0.00249 0.00073
Na8 0.01832 0.00634 0.00069
Cl1 -0.00312 -0.00193 -0.00037
Cl2 0.00010 -0.00008 -0.00085
Cl3 -0.00096 0.00004 -0.00049
Cl4 0.00074 0.00030 0.00031
Cl5 -0.00022 -0.00062 0.00123
Cl6 -0.00241 0.00022 0.00062
Cl7 0.00023 -0.00020 -0.00010
Cl8 0.00001 0.00096 -0.00132
Cl9 0.00018 -0.00003 0.00116
Cl10 -0.00061 -0.00018 -0.00028
Cl11 -0.00017 0.00063 0.00000
Cl12 -0.00268 -0.00021 -0.00064
Cl13 -0.00181 0.00021 0.00162
Cl14 0.00030 -0.00001 -0.00005
Cl15 0.00121 0.00022 -0.00013
Cl16 0.00036 -0.00048 -0.00065
Cl17 -0.00308 -0.00219 -0.00033
Cl18 -0.00029 -0.00034 -0.00001
Cl19 0.00069 0.00002 -0.00070
Cl20 0.00147 -0.00069 0.00031
Cu1 0.00303 -0.00057 -0.00149
Ga1 -0.00019 0.00022 0.00268
Ag1 0.00023 -0.00036 -0.00057
Cs1 -0.00042 0.00012 -0.00084
Cs2 0.00031 0.00098 0.00058
Cs3 -0.00030 -0.00051 -0.00056
Cs4 -0.00040 0.00072 0.00057
Cs5 -0.00104 0.00039 0.00205
Cs6 -0.00018 0.00062 -0.00054
Cs7 -0.00016 0.00088 -0.00001
Cs8 0.00006 -0.00020 0.00022

Na8 moved by -0.00044 0.01499 0.00000; energy -97336.184467
Li1 -0.00097 -0.00062 -0.00166
Na1 0.00178 -0.00098 0.00049
Na2 -0.00028 -0.00061 -0.00194
Na3 0.00040 0.00035 -0.00029
Na4 -0.00029 -0.00050 -0.00056
Na5 0.00019 0.00093 -0.00238
Na6 -0.00002 0.00041 0.00047
Na7 0.00224 -0.00086 0.00009
Na8 -0.00592 -0.03283 0.00214
Cl1 0.00269 0.00822 -0.00068
Cl2 0.00049 -0.00078 -0.00072
Cl3 0.00017 0.00286 -0.00054
Cl4 -0.00034 -0.00013 -0.00003
Cl5 0.00018 -0.00059 0.00138
Cl6 0.00018 0.00294 -0.00016
Cl7 0.00024 -0.00028 0.00011
Cl8 -0.00106 0.00037 -0.00062
Cl9 -0.00007 0.00022 0.00063
Cl10 -0.00052 -0.00025 -0.00045
Cl11 -0.00015 0.00056 0.00019
Cl12 -0.00001 0.00278 -0.00044
Cl13 -0.00194 -0.00005 0.00141
Cl14 0.00009 0.00019 -0.00032
Cl15 -0.00046 0.00021 0.00068
Cl16 0.00045 -0.00115 -0.00012
Cl17 0.00293 0.01118 -0.00029
Cl18 -0.00001 -0.00059 0.00002
Cl19 -0.00059 -0.00058 -0.00101
Cl20 0.00101 0.00254 -0.00003
Cu1 0.00306 0.00007 -0.00137
Ga1 -0.00028 0.00025 0.00235
Ag1 0.00021 -0.00029 -0.00059
Cs1 0.00013 0.00092 0.00183
Cs2 -0.00108 0.00336 0.00063
Cs3 -0.00029 -0.00061 -0.00078
Cs4 -0.00016 0.00012 -0.00028
Cs5 -0.00076 -0.00054 0.00116
Cs6 -0.00014 0.00050 -0.00063
Cs7 -0.00133 0.00273 0.00005
Cs8 0.00023 0.00054 0.00224

Na8 moved by 0.00044 -0.01499 0.00000; energy -97336.184467
Li1 0.00035 0.00049 0.00129
Na1 -0.00170 0.00085 0.00004
Na2 -0.00071 -0.00167 0.00263
Na3 0.00033 -0.00007 -0.00028
Na4 0.00057 0.00049 0.00146
Na5 -0.00027 -0.00036 0.00306
Na6 -0.00018 -0.00069 0.00047
Na7 -0.00222 0.00066 0.00033
Na8 0.00590 0.03305 -0.00163
Cl1 -0.00180 -0.00734 -0.00004
Cl2 0.00012 0.00076 -0.00053
Cl3 -0.00013 -0.00283 -0.00030
Cl4 0.00047 0.00141 0.00101
Cl5 -0.00012 -0.00012 0.00016
Cl6 0.00031 -0.00253 0.00058
Cl7 0.00031 0.00002 -0.00003
Cl8 0.00001 0.00133 -0.00194
Cl9 -0.00019 -0.00065 0.00029
Cl10 -0.00064 -0.00007 -0.00018
Cl11 -0.00004 0.00069 0.00008
Cl12 0.00015 -0.00331 -0.00040
Cl13 -0.00182 0.00039 0.00180
Cl14 -0.00003 -0.00042 -0.00037
Cl15 0.00056 -0.00017 -0.00086
Cl16 0.00038 0.00013 -0.00035
Cl17 -0.00295 -0.01222 -0.00038
Cl18 -0.00048 0.00042 -0.00078
Cl19 0.00050 0.00086 -0.00016
Cl20 -0.00089 -0.00243 0.00002
Cu1 0.00299 -0.00123 -0.00177
Ga1 -0.00025 0.00003 0.00243
Ag1 0.00025 -0.00046 -0.00063
Cs1 -0.00109 0.00019 -0.00179
Cs2 0.00096 -0.00325 0.00049
Cs3 -0.00031 -0.00037 -0.00021
Cs4 0.00069 0.00060 -0.00183
Cs5 0.00060 0.00039 -0.00082
Cs6 -0.00007 0.00067 -0.00018
Cs7 0.00078 -0.00281 0.00008
Cs8 -0.00032 -0.00041 -0.00077

Na8 moved by -0.00429 -0.00308 0.01404; energy -97336.184481
Li1 0.00321 -0.00122 0.00007
Na1 -0.00167 -0.00025 -0.00063
Na2 -0.00109 -0.00352 0.00133
Na3 0.00034 0.00018 0.00045
Na4 0.00256 -0.00065 0.00025
Na5 -0.00097 -0.00259 0.00182
Na6 -0.00001 -0.00038 0.00057
Na7 -0.00177 -0.00088 -0.00068
Na8 0.00613 0.01036 -0.02913
Cl1 -0.00108 -0.00215 0.00267
Cl2 0.00049 -0.00018 -0.00090
Cl3 -0.00050 -0.00061 0.00252
Cl4 0.00031 0.00057 0.00093
Cl5 -0.00064 0.00066 0.00024
Cl6 -0.00069 -0.00069 0.00903
Cl7 0.00052 0.00006 -0.00072
Cl8 0.00000 0.00137 -0.00154
Cl9 -0.00088 -0.00004 -0.00016
Cl10 -0.00054 -0.00029 -0.00072
Cl11 0.00018 0.00084 -0.00087
Cl12 -0.00044 -0.00103 0.00658
Cl13 -0.00202 0.00012 0.00111
Cl14 -0.00049 -0.00020 -0.00129
Cl15 0.00102 0.00048 -0.00027
Cl16 0.00049 -0.00044 -0.00082
Cl17 -0.00154 -0.00327 0.00237
Cl18 -0.00086 0.00065 -0.00058
Cl19 0.00019 0.00013 -0.00002
Cl20 -0.00043 -0.00052 0.00302
Cu1 0.00301 -0.00089 -0.00146
Ga1 -0.00035 0.00010 0.00303
Ag1 0.00017 -0.00034 -0.00033
Cs1 0.00036 0.00206 0.00013
Cs2 0.00029 -0.00038 -0.00020
Cs3 -0.00008 -0.00086 0.00134
Cs4 -0.00148 0.00147 -0.00002
Cs5 -0.00228 0.00123 0.00123
Cs6 0.00010 0.00029 0.00142
Cs7 0.00002 -0.00054 -0.00060
Cs8 0.00039 0.00135 0.00085

Na8 moved by 0.00429 0.00308 -0.01404; energy -97336.184474
Li1 -0.00380 0.00107 -0.00045
Na1 0.00174 0.00013 0.00118
Na2 0.00010 0.00122 -0.00065
Na3 0.00039 0.00010 -0.00102
Na4 -0.00230 0.00066 0.00066
Na5 0.00089 0.00319 -0.00113
Na6 -0.00019 0.00010 0.00038
Na7 0.00179 0.00067 0.00109
Na8 -0.00611 -0.01043 0.02961
Cl1 0.00166 0.00226 -0.00335
Cl2 0.00011 0.00015 -0.00034
Cl3 0.00058 0.00064 -0.00336
Cl4 -0.00018 0.00071 0.00005
Cl5 0.00070 -0.00137 0.00131
Cl6 0.00118 0.00104 -0.00765
Cl7 0.00002 -0.00032 0.00080
Cl8 -0.00105 0.00034 -0.00101
Cl9 0.00061 -0.00039 0.00108
Cl10 -0.00063 -0.00003 0.00009
Cl11 -0.00037 0.00041 0.00114
Cl12 0.00053 0.00054 -0.00830
Cl13 -0.00174 0.00023 0.00210
Cl14 0.00056 -0.00003 0.00060
Cl15 -0.00092 -0.00045 0.00008
Cl16 0.00034 -0.00058 0.00034
Cl17 0.00184 0.00332 -0.00310
Cl18 0.00037 -0.00082 -0.00019
Cl19 -0.00029 0.00014 -0.00116
Cl20 0.00052 0.00065 -0.00303
Cu1 0.00305 -0.00027 -0.00169
Ga1 -0.00018 0.00018 0.00176
Ag1 0.00029 -0.00041 -0.00089
Cs1 -0.00132 -0.00094 -0.00011
Cs2 -0.00039 0.00048 0.00131
Cs3 -0.00053 -0.00013 -0.00232
Cs4 0.00199 -0.00073 -0.00208
Cs5 0.00215 -0.00140 -0.00089
Cs6 -0.00032 0.00089 -0.00223
Cs7 -0.00060 0.00047 0.00072
Cs8 -0.00048 -0.00124 0.00064

Cl1 moved by 0.01500 0.00000 0.00000; energy -97336.184478
Li1 0.00020 0.00003 -0.00076
Na1 0.00866 -0.00267 0.00026
Na2 -0.00048 -0.00109 0.00059
Na3 0.00053 0.00011 -0.00029
Na4 -0.00134 -0.00028 -0.00038
Na5 0.00259 0.00027 0.00041
Na6 -0.00104 -0.00082 0.00077
Na7 -0.00072 -0.00034 0.00041
Na8 0.00340 0.00226 0.00036
Cl1 -0.03166 0.00167 -0.00204
Cl2 0.00060 -0.00023 -0.00176
Cl3 0.00327 0.00107 -0.00045
Cl4 0.00401 0.00275 0.00283
Cl5 -0.00024 -0.00029 0.00102
Cl6 -0.00026 0.00080 -0.00064
Cl7 0.00010 -0.00012 -0.00003
Cl8 -0.00015 0.00117 -0.00129
Cl9 0.00003 -0.00032 0.00080
Cl10 -0.00065 -0.00012 -0.00014
Cl11 -0.00015 0.00053 0.00000
Cl12 -0.00051 0.00133 0.00129
Cl13 -0.00187 0.00028 0.00197
Cl14 0.00035 -0.00027 -0.00028
Cl15 0.00356 -0.00090 -0.00409
Cl16 -0.00005 -0.00023 -0.00071
Cl17 -0.00035 -0.00029 -0.00049
Cl18 0.00087 -0.00014 0.00078
Cl19 0.00096 -0.00030 -0.00038
Cl20 0.00079 -0.00220 0.00026
Cu1 0.00299 -0.00140 -0.00223
Ga1 -0.00014 0.00014 0.00258
Ag1 -0.00010 -0.00036 -0.00039
Cs1 0.00098 0.00068 0.00112
Cs2 0.00576 -0.00283 0.00098
Cs3 -0.00042 -0.00054 -0.00017
Cs4 -0.00072 0.00034 -0.00041
Cs5 0.00014 0.00036 0.00054
Cs6 -0.00018 0.00054 -0.00075
Cs7 0.00132 0.00121 0.00041
Cs8 -0.00009 0.00021 0.00032

Cl1 moved by -0.01500 0.00000 0.00000; energy -97336.184472
Li1 -0.00081 -0.00017 0.00040
Na1 -0.00771 0.00221 0.00029
Na2 -0.00051 -0.00120 0.00008
Na3 0.00020 0.00017 -0.00028
Na4 0.00162 0.00029 0.00128
Na5 -0.00268 0.00030 0.00033
Na6 0.00084 0.00054 0.00019
Na7 0.00076 0.00012 0.00001
Na8 -0.00342 -0.00243 0.00017
Cl1 0.03170 -0.00143 0.00130
Cl2 0.00000 0.00020 0.00052
Cl3 -0.00322 -0.00108 -0.00039
Cl4 -0.00383 -0.00143 -0.00180
Cl5 0.00031 -0.00042 0.00053
Cl6 0.00075 -0.00038 0.00111
Cl7 0.00044 -0.00014 0.00011
Cl8 -0.00090 0.00054 -0.00126
Cl9 -0.00029 -0.00011 0.00012
Cl10 -0.00052 -0.00020 -0.00049
Cl11 -0.00005 0.00072 0.00027
Cl12 0.00067 -0.00185 -0.00218
Cl13 -0.00189 0.00006 0.00124
Cl14 -0.00028 0.00004 -0.00041
Cl15 -0.00343 0.00091 0.00385
Cl16 0.00087 -0.00080 0.00025
Cl17 0.00066 0.00038 -0.00021
Cl18 -0.00137 -0.00002 -0.00155
Cl19 -0.00107 0.00058 -0.00079
Cl20 -0.00071 0.00232 -0.00027
Cu1 0.00308 0.00023 -0.00092
Ga1 -0.00038 0.00014 0.00219
Ag1 0.00056 -0.00040 -0.00083
Cs1 -0.00195 0.00043 -0.00111
Cs2 -0.00628 0.00318 0.00014
Cs3 -0.00019 -0.00045 -0.00081
Cs4 0.00125 0.00039 -0.00171
Cs5 -0.00029 -0.00052 -0.00020
Cs6 -0.00004 0.00063 -0.00006
Cs7 -0.00189 -0.00125 -0.00028
Cs8 -0.00001 -0.00010 0.00116

Cl1 moved by -0.00044 0.01499 0.00000; energy -97336.184484
Li1 -0.00004 -0.00104 0.00084
Na1 -0.00227 0.00378 0.00032
Na2 -0.00049 -0.00202 0.00014
Na3 0.00029 -0.00005 -0.00054
Na4 -0.00030 0.00042 0.00007
Na5 -0.00020 0.00315 0.00026
Na6 -0.00037 0.00035 0.00093
Na7 0.00041 -0.00113 0.00015
Na8 0.00173 0.00732 0.00025
Cl1 0.00287 -0.03045 -0.00289
Cl2 0.00003 -0.00002 0.00017
Cl3 0.00115 -0.00025 -0.00052
Cl4 0.00060 -0.00013 0.00144
Cl5 -0.00010 0.00045 0.00133
Cl6 0.00087 0.00149 -0.00186
Cl7 0.00027 -0.00075 -0.00016
Cl8 -0.00046 0.00139 -0.00121
Cl9 -0.00025 -0.00042 0.00004
Cl10 -0.00034 -0.00020 -0.00046
Cl11 -0.00007 0.00103 0.00038
Cl12 0.00152 0.00203 0.00338
Cl13 -0.00214 0.00026 0.00173
Cl14 0.00019 0.00018 -0.00003
Cl15 -0.00106 -0.00125 0.00106
Cl16 0.00088 0.00063 -0.00318
Cl17 -0.00006 0.00202 -0.00040
Cl18 -0.00062 -0.00075 -0.00090
Cl19 0.00015 0.00111 -0.00108
Cl20 -0.00246 0.00556 -0.00077
Cu1 0.00305 -0.00091 -0.00184
Ga1 -0.00042 0.00075 0.00399
Ag1 0.00042 -0.00077 -0.00088
Cs1 -0.00039 0.00194 0.00062
Cs2 -0.00392 0.00302 0.00051
Cs3 -0.00026 -0.00042 -0.00035
Cs4 -0.00002 0.00101 -0.00068
Cs5 0.00045 -0.00128 -0.00043
Cs6 -0.00013 0.00052 -0.00085
Cs7 0.00147 0.00424 0.00052
Cs8 0.00001 -0.00083 0.00092

Cl1 moved by 0.00044 -0.01499 0.00000; energy -97336.184481
Li1 -0.00057 0.00089 -0.00122
Na1 0.00246 -0.00391 0.00022
Na2 -0.00049 -0.00027 0.00052
Na3 0.00044 0.00033 -0.00003
Na4 0.00058 -0.00043 0.00082
Na5 0.00011 -0.00257 0.00049
Na6 0.00017 -0.00062 0.00003
Na7 -0.00038 0.00091 0.00027
Na8 -0.00208 -0.00822 0.00030
Cl1 -0.00206 0.03097 0.00210
Cl2 0.00057 -0.00001 -0.00141
Cl3 -0.00107 0.00028 -0.00032
Cl4 -0.00048 0.00139 -0.00047
Cl5 0.00017 -0.00116 0.00023
Cl6 -0.00039 -0.00108 0.00236
Cl7 0.00027 0.00049 0.00024
Cl8 -0.00059 0.00031 -0.00134
Cl9 -0.00001 -0.00001 0.00089
Cl10 -0.00082 -0.00012 -0.00017
Cl11 -0.00012 0.00022 -0.00011
Cl12 -0.00141 -0.00256 -0.00432
Cl13 -0.00162 0.00008 0.00148
Cl14 -0.00012 -0.00041 -0.00065
Cl15 0.00114 0.00130 -0.00122
Cl16 -0.00004 -0.00165 0.00268
Cl17 0.00035 -0.00194 -0.00031
Cl18 0.00013 0.00057 0.00014
Cl19 -0.00024 -0.00084 -0.00010
Cl20 0.00260 -0.00547 0.00077
Cu1 0.00300 -0.00024 -0.00130
Ga1 -0.00011 -0.00046 0.00080
Ag1 0.00004 0.00001 -0.00033
Cs1 -0.00058 -0.00083 -0.00063
Cs2 0.00366 -0.00287 0.00060
Cs3 -0.00035 -0.00057 -0.00064
Cs4 0.00055 -0.00029 -0.00143
Cs5 -0.00061 0.00112 0.00079
Cs6 -0.00009 0.00065 0.00004
Cs7 -0.00189 -0.00391 -0.00033
Cs8 -0.00010 0.00095 0.00056

Cl1 moved by -0.00429 -0.00308 0.01404; energy -97336.184460
Li1 -0.00094 0.00070 -0.00012
Na1 -0.00187 -0.00022 0.00331
Na2 -0.00033 -0.00084 0.00032
Na3 0.00046 -0.00029 -0.00118
Na4 0.00027 -0.00048 0.00091
Na5 -0.00032 -0.00004 0.01039
Na6 0.00051 0.00080 0.00002
Na7 0.00004 0.00014 0.00065
Na8 -0.00138 -0.00265 0.00318
Cl1 0.00742 0.00356 -0.03238
Cl2 -0.00087 0.00068 0.00053
Cl3 -0.00113 -0.00019 -0.00163
Cl4 0.00073 0.00109 -0.00026
Cl5 0.00027 -0.00043 0.00085
Cl6 -0.00036 -0.00204 0.00205
Cl7 0.00016 -0.00049 0.00104
Cl8 -0.00064 0.00091 -0.00131
Cl9 0.00041 -0.00107 0.00114
Cl10 -0.00124 -0.00037 0.00089
Cl11 -0.00011 0.00074 0.00085
Cl12 0.00139 0.00247 0.00094
Cl13 -0.00108 0.00056 0.00227
Cl14 0.00003 0.00021 0.00032
Cl15 -0.00458 0.00140 0.00319
Cl16 -0.00009 -0.00282 0.00356
Cl17 0.00024 -0.00023 -0.00110
Cl18 0.00050 -0.00058 0.00003
Cl19 -0.00038 -0.00007 -0.00115
Cl20 0.00079 -0.00091 -0.00121
Cu1 0.00309 -0.00069 -0.00165
Ga1 0.00020 0.00061 -0.00003
Ag1 0.00026 -0.00033 -0.00134
Cs1 -0.00008 0.00070 0.00794
Cs2 -0.00130 0.00046 0.00216
Cs3 -0.00010 -0.00024 -0.00206
Cs4 0.00107 0.00050 -0.00186
Cs5 0.00023 -0.00068 0.00013
Cs6 -0.00024 0.00056 -0.00135
Cs7 -0.00071 -0.00058 0.00143
Cs8 -0.00035 0.00014 0.00054

Cl1 moved by 0.00429 0.00308 -0.01404; energy -97336.184470
Li1 0.00032 -0.00084 -0.00024
Na1 0.00194 0.00010 -0.00276
Na2 -0.00065 -0.00144 0.00036
Na3 0.00027 0.00056 0.00061
Na4 0.00000 0.00049 -0.00002
Na5 0.00016 0.00060 -0.01068
Na6 -0.00072 -0.00109 0.00093
Na7 0.00000 -0.00036 -0.00022
Na8 0.00134 0.00250 -0.00268
Cl1 -0.00691 -0.00340 0.03229
Cl2 0.00147 -0.00070 -0.00177
Cl3 0.00121 0.00021 0.00079
Cl4 -0.00062 0.00018 0.00120
Cl5 -0.00020 -0.00028 0.00069
Cl6 0.00084 0.00242 -0.00155
Cl7 0.00038 0.00023 -0.00096
Cl8 -0.00041 0.00079 -0.00125
Cl9 -0.00067 0.00063 -0.00022
Cl10 0.00007 0.00005 -0.00151
Cl11 -0.00008 0.00051 -0.00058
Cl12 -0.00126 -0.00300 -0.00182
Cl13 -0.00267 -0.00021 0.00094
Cl14 0.00004 -0.00044 -0.00101
Cl15 0.00476 -0.00140 -0.00342
Cl16 0.00092 0.00183 -0.00407
Cl17 0.00006 0.00031 0.00039
Cl18 -0.00100 0.00041 -0.00079
Cl19 0.00028 0.00035 -0.00001
Cl20 -0.00071 0.00105 0.00119
Cu1 0.00297 -0.00047 -0.00148
Ga1 -0.00072 -0.00032 0.00482
Ag1 0.00020 -0.00043 0.00013
Cs1 -0.00079 0.00045 -0.00743
Cs2 0.00121 -0.00037 -0.00105
Cs3 -0.00050 -0.00075 0.00107
Cs4 -0.00053 0.00023 -0.00025
Cs5 -0.00039 0.00052 0.00020
Cs6 0.00002 0.00062 0.00054
Cs7 0.00014 0.00049 -0.00131
Cs8 0.00026 -0.00002 0.00093

Cl2 moved by 0.01500 0.00000 0.00000; energy -97336.184472
Li1 -0.00058 -0.00062 0.00045
Na1 -0.00054 -0.00033 0.00028
Na2 0.00161 -0.00199 0.00031
Na3 -0.00029 -0.00103 -0.00357
Na4 0.00013 -0.00004 0.00039
Na5 -0.00006 0.00010 0.00078
Na6 -0.00004 -0.00013 0.00023
Na7 0.00012 0.00010 -0.00039
Na8 0.00020 0.00016 0.00057
Cl1 0.00058 -0.00023 -0.00156
Cl2 -0.03246 0.00473 0.01055
Cl3 -0.00016 0.00009 -0.00022
Cl4 0.00317 0.00223 0.00201
Cl5 0.00447 0.00429 0.00108
Cl6 -0.00064 -0.00017 0.00021
Cl7 0.00005 0.00074 0.00006
Cl8 0.00154 -0.00354 -0.00008
Cl9 0.00162 -0.00146 0.00104
Cl10 -0.00192 -0.00065 0.00115
Cl11 -0.00240 -0.00178 -0.00121
Cl12 0.00005 -0.00039 -0.00068
Cl13 0.00181 0.00040 0.00007
Cl14 0.00020 -0.00016 -0.00007
Cl15 0.00011 0.00003 -0.00012
Cl16 0.00002 0.00018 -0.00230
Cl17 -0.00039 0.00032 -0.00088
Cl18 -0.00011 0.00006 -0.00018
Cl19 0.00011 0.00014 -0.00060
Cl20 0.00046 0.00002 -0.00029
Cu1 0.00091 0.00054 -0.00087
Ga1 0.00291 -0.00218 0.00156
Ag1 0.00720 0.00301 -0.01176
Cs1 0.01104 -0.00730 -0.00021
Cs2 0.00154 0.00014 0.00383
Cs3 0.00008 -0.00036 -0.00113
Cs4 0.00267 0.00428 -0.00113
Cs5 0.00011 0.00005 0.00045
Cs6 -0.00078 0.00100 -0.00027
Cs7 -0.00198 -0.00042 0.00136
Cs8 -0.00035 0.00016 0.00114

Cl2 moved by -0.01500 0.00000 0.00000; energy -97336.184465
Li1 -0.00003 0.00047 -0.00082
Na1 0.00060 0.00022 0.00027
Na2 -0.00259 -0.00033 0.00036
Na3 0.00108 0.00132 0.00304
Na4 0.00015 0.00004 0.00050
Na5 -0.00002 0.00048 -0.00007
Na6 -0.00016 -0.00016 0.00072
Na7 -0.00009 -0.00031 0.00082
Na8 -0.00021 -0.00022 -0.00004
Cl1 -0.00002 0.00030 0.00086
Cl2 0.03271 -0.00428 -0.01246
Cl3 0.00024 -0.00006 -0.00062
Cl4 -0.00309 -0.00098 -0.00109
Cl5 -0.00436 -0.00491 0.00047
Cl6 0.00112 0.00058 0.00027
Cl7 0.00049 -0.00098 0.00001
Cl8 -0.00262 0.00534 -0.00250
Cl9 -0.00186 0.00100 -0.00010
Cl10 0.00073 0.00032 -0.00177
Cl11 0.00222 0.00299 0.00143
Cl12 0.00008 -0.00014 -0.00022
Cl13 -0.00565 -0.00005 0.00318
Cl14 -0.00013 -0.00007 -0.00061
Cl15 -0.00001 0.00000 -0.00006
Cl16 0.00081 -0.00121 0.00181
Cl17 0.00069 -0.00025 0.00018
Cl18 -0.00039 -0.00023 -0.00057
Cl19 -0.00020 0.00013 -0.00057
Cl20 -0.00037 0.00010 0.00027
Cu1 0.00516 -0.00172 -0.00228
Ga1 -0.00340 0.00245 0.00323
Ag1 -0.00696 -0.00375 0.01120
Cs1 -0.01143 0.00798 0.00024
Cs2 -0.00162 -0.00004 -0.00271
Cs3 -0.00067 -0.00062 0.00014
Cs4 -0.00217 -0.00367 -0.00097
Cs5 -0.00026 -0.00021 -0.00011
Cs6 0.00055 0.00017 -0.00055
Cs7 0.00142 0.00033 -0.00122
Cs8 0.00026 -0.00004 0.00033

Cl2 moved by -0.00044 0.01499 0.00000; energy -97336.184422
Li1 -0.00017 -0.00158 -0.00010
Na1 0.00006 -0.00026 -0.00006
Na2 -0.00007 0.00983 -0.00071
Na3 -0.00058 0.00194 -0.00147
Na4 0.00017 -0.00018 0.00019
Na5 -0.00009 0.00001 0.00019
Na6 0.00002 -0.00018 0.00065
Na7 0.00019 -0.00078 0.00075
Na8 0.00005 -0.00081 -0.00007
Cl1 0.00006 0.00003 0.00036
Cl2 0.00567 -0.03870 -0.00416
Cl3 0.00009 0.00045 0.00023
Cl4 0.00011 -0.00054 0.00079
Cl5 0.00390 0.00274 0.00109
Cl6 -0.00002 0.00205 0.00033
Cl7 0.00020 0.00053 -0.00024
Cl8 -0.00368 0.00401 -0.00222
Cl9 0.00072 0.00168 -0.00006
Cl10 -0.00070 -0.00020 -0.00079
Cl11 -0.00086 0.00579 0.00718
Cl12 0.00001 0.00000 -0.00024
Cl13 -0.00250 -0.00049 0.00181
Cl14 0.00022 -0.00009 0.00004
Cl15 0.00001 0.00024 0.00010
Cl16 0.00033 -0.00028 -0.00172
Cl17 0.00021 0.00088 -0.00187
Cl18 -0.00020 0.00002 -0.00038
Cl19 -0.00003 -0.00018 -0.00088
Cl20 0.00002 0.00062 -0.00006
Cu1 0.00355 0.00016 -0.00144
Ga1 -0.00050 0.00018 0.00159
Ag1 0.00064 -0.00077 0.00035
Cs1 -0.00890 0.00578 -0.00001
Cs2 0.00010 0.00102 0.00150
Cs3 -0.00051 -0.00168 -0.00046
Cs4 0.00338 0.00749 -0.00111
Cs5 -0.00013 0.00020 -0.00019
Cs6 0.00016 0.00001 -0.00079
Cs7 -0.00081 0.00071 0.00094
Cs8 -0.00012 0.00037 0.00094

Cl2 moved by 0.00044 -0.01499 0.00000; energy -97336.184427
Li1 -0.00045 0.00144 -0.00026
Na1 0.00000 0.00015 0.00060
Na2 -0.00086 -0.01104 0.00125
Na3 0.00133 -0.00164 0.00092
Na4 0.00011 0.00018 0.00071
Na5 0.00000 0.00056 0.00052
Na6 -0.00021 -0.00011 0.00029
Na7 -0.00015 0.00057 -0.00032
Na8 -0.00007 0.00074 0.00060
Cl1 0.00051 0.00004 -0.00105
Cl2 -0.00523 0.03791 0.00298
Cl3 -0.00001 -0.00043 -0.00108
Cl4 0.00003 0.00184 0.00019
Cl5 -0.00378 -0.00343 0.00047
Cl6 0.00052 -0.00164 0.00015
Cl7 0.00034 -0.00077 0.00032
Cl8 0.00256 -0.00227 -0.00034
Cl9 -0.00100 -0.00212 0.00099
Cl10 -0.00048 -0.00012 0.00017
Cl11 0.00065 -0.00450 -0.00680
Cl12 0.00013 -0.00053 -0.00065
Cl13 -0.00125 0.00083 0.00139
Cl14 -0.00015 -0.00014 -0.00073
Cl15 0.00010 -0.00020 -0.00028
Cl16 0.00049 -0.00074 0.00122
Cl17 0.00010 -0.00079 0.00115
Cl18 -0.00029 -0.00018 -0.00038
Cl19 -0.00007 0.00045 -0.00029
Cl20 0.00007 -0.00050 0.00004
Cu1 0.00251 -0.00131 -0.00170
Ga1 0.00000 0.00007 0.00317
Ag1 -0.00011 0.00003 -0.00167
Cs1 0.00820 -0.00475 0.00004
Cs2 -0.00020 -0.00091 -0.00034
Cs3 -0.00009 0.00070 -0.00054
Cs4 -0.00310 -0.00718 -0.00099
Cs5 -0.00003 -0.00036 0.00053
Cs6 -0.00038 0.00118 -0.00002
Cs7 0.00025 -0.00078 -0.00081
Cs8 0.00003 -0.00025 0.00055

Cl2 moved by -0.00429 -0.00308 0.01404; energy -97336.184349
Li1 -0.00013 0.00034 -0.00008
Na1 0.00022 -0.00023 0.00001
Na2 -0.00129 -0.00243 0.00297
Na3 -0.00060 -0.00062 0.00108
Na4 0.00000 -0.00031 -0.00020
Na5 0.00038 0.00077 -0.00083
Na6 -0.00095 0.00011 -0.00054
Na7 -0.00049 0.00009 0.00025
Na8 0.00013 -0.00001 0.00000
Cl1 -0.00081 0.00081 0.00084
Cl2 0.02022 0.00341 -0.04447
Cl3 0.00041 0.00051 -0.00040
Cl4 0.00068 0.00066 -0.00035
Cl5 -0.00204 -0.00200 -0.00114
Cl6 0.00046 0.00008 -0.00046
Cl7 0.00042 -0.00310 -0.00028
Cl8 0.00057 0.00085 -0.00258
Cl9 -0.00083 0.00013 -0.00018
Cl10 0.00096 -0.00067 -0.00025
Cl11 0.00095 0.00843 0.00478
Cl12 -0.00014 -0.00007 0.00044
Cl13 -0.00390 0.00024 0.00237
Cl14 0.00027 0.00019 0.00005
Cl15 0.00026 0.00002 0.00069
Cl16 0.00103 -0.00219 0.00605
Cl17 0.00019 -0.00179 0.00137
Cl18 -0.00038 0.00008 0.00145
Cl19 0.00053 -0.00035 0.00056
Cl20 -0.00016 -0.00002 0.00023
Cu1 0.00238 -0.00080 -0.00126
Ga1 -0.00454 0.00372 0.00422
Ag1 -0.01426 -0.00389 0.01961
Cs1 -0.00096 0.00112 0.00092
Cs2 0.00143 0.00030 0.00832
Cs3 -0.00109 -0.00054 -0.00001
Cs4 -0.00168 -0.00319 0.00024
Cs5 -0.00035 -0.00041 -0.00115
Cs6 0.00077 0.00019 0.00000
Cs7 0.00174 0.00054 -0.00143
Cs8 0.00059 0.00006 -0.00084

Cl2 moved by 0.00429 0.00308 -0.01404; energy -97336.184378
Li1 -0.00049 -0.00048 -0.00030
Na1 -0.00016 0.00012 0.00051
Na2 0.00031 0.00021 -0.00229
Na3 0.00137 0.00092 -0.00158
Na4 0.00028 0.00032 0.00110
Na5 -0.00047 -0.00018 0.00154
Na6 0.00076 -0.00039 0.00150
Na7 0.00053 -0.00030 0.00016
Na8 -0.00014 -0.00006 0.00051
Cl1 0.00140 -0.00076 -0.00153
Cl2 -0.01810 -0.00365 0.04180
Cl3 -0.00033 -0.00049 -0.00043
Cl4 -0.00053 0.00062 0.00136
Cl5 0.00209 0.00127 0.00271
Cl6 0.00003 0.00034 0.00095
Cl7 0.00012 0.00281 0.00033
Cl8 -0.00161 0.00083 0.00005
Cl9 0.00057 -0.00055 0.00109
Cl10 -0.00213 0.00035 -0.00039
Cl11 -0.00112 -0.00705 -0.00447
Cl12 0.00028 -0.00046 -0.00134
Cl13 0.00011 0.00011 0.00087
Cl14 -0.00020 -0.00041 -0.00075
Cl15 -0.00016 0.00001 -0.00087
Cl16 -0.00019 0.00115 -0.00646
Cl17 0.00011 0.00190 -0.00209
Cl18 -0.00012 -0.00025 -0.00223
Cl19 -0.00063 0.00064 -0.00173
Cl20 0.00025 0.00014 -0.00023
Cu1 0.00366 -0.00035 -0.00189
Ga1 0.00397 -0.00346 0.00070
Ag1 0.01345 0.00325 -0.01926
Cs1 -0.00008 0.00003 -0.00089
Cs2 -0.00168 -0.00025 -0.00769
Cs3 0.00048 -0.00044 -0.00096
Cs4 0.00219 0.00387 -0.00238
Cs5 0.00019 0.00025 0.00150
Cs6 -0.00099 0.00099 -0.00080
Cs7 -0.00233 -0.00063 0.00155
Cs8 -0.00068 0.00005 0.00233

Cl3 moved by 0.01500 0.00000 0.00000; energy -97336.184516
Li1 -0.00139 -0.00001 0.00094
Na1 0.00437 -0.00035 0.00052
Na2 -0.00035 -0.00076 -0.00010
Na3 0.00030 0.00013 -0.00036
Na4 0.00239 0.00005 -0.00029
Na5 -0.00120 -0.00019 0.00091
Na6 0.00022 0.00042 0.00020
Na7 0.00310 0.00361 -0.00021
Na8 0.00100 0.00006 -0.00005
Cl1 0.00355 0.00125 -0.00034
Cl2 0.00010 0.00003 -0.00028
Cl3 -0.02629 -0.00100 0.00173
Cl4 0.00062 -0.00170 -0.00112
Cl5 0.00035 -0.00041 0.00068
Cl6 0.00195 -0.00049 0.00223
Cl7 0.00043 -0.00015 0.00015
Cl8 -0.00092 0.00079 -0.00152
Cl9 0.00008 -0.00023 -0.00002
Cl10 -0.00058 -0.00019 -0.00023
Cl11 -0.00005 0.00058 0.00021
Cl12 0.00273 -0.00103 -0.00383
Cl13 -0.00179 0.00015 0.00126
Cl14 -0.00035 -0.00005 -0.00017
Cl15 0.00253 -0.00159 0.00311
Cl16 0.00067 -0.00057 -0.00029
Cl17 0.00130 -0.00220 -0.00013
Cl18 -0.00087 0.00022 -0.00080
Cl19 -0.00048 0.00057 -0.00043
Cl20 0.00583 0.00280 -0.00099
Cu1 0.00320 -0.00016 -0.00098
Ga1 -0.00033 0.00018 0.00237
Ag1 0.00039 -0.00038 -0.00064
Cs1 -0.00128 0.00039 -0.00019
Cs2 0.00148 0.00070 0.00036
Cs3 -0.00024 -0.00044 -0.00103
Cs4 0.00147 0.00012 -0.00117
Cs5 -0.00113 -0.00056 -0.00072
Cs6 0.00000 0.00056 0.00008
Cs7 -0.00096 -0.00051 -0.00003
Cs8 0.00018 0.00038 0.00115

Cl3 moved by -0.01500 0.00000 0.00000; energy -97336.184513
Li1 0.00077 -0.00013 -0.00132
Na1 -0.00501 0.00047 0.00001
Na2 -0.00063 -0.00152 0.00077
Na3 0.00043 0.00015 -0.00022
Na4 -0.00212 -0.00006 0.00129
Na5 0.00112 0.00077 -0.00020
Na6 -0.00043 -0.00071 0.00074
Na7 -0.00301 -0.00381 0.00063
Na8 -0.00051 -0.00028 0.00058
Cl1 -0.00295 -0.00116 -0.00036
Cl2 0.00050 -0.00006 -0.00097
Cl3 0.02658 0.00097 -0.00262
Cl4 -0.00048 0.00300 0.00211
Cl5 -0.00029 -0.00030 0.00087
Cl6 -0.00145 0.00089 -0.00173
Cl7 0.00011 -0.00011 -0.00007
Cl8 -0.00013 0.00093 -0.00104
Cl9 -0.00034 -0.00020 0.00094
Cl10 -0.00058 -0.00013 -0.00040
Cl11 -0.00014 0.00067 0.00006
Cl12 -0.00257 0.00049 0.00288
Cl13 -0.00197 0.00020 0.00195
Cl14 0.00042 -0.00018 -0.00051
Cl15 -0.00243 0.00163 -0.00333
Cl16 0.00016 -0.00045 -0.00018
Cl17 -0.00101 0.00226 -0.00057
Cl18 0.00037 -0.00039 0.00004
Cl19 0.00038 -0.00029 -0.00074
Cl20 -0.00583 -0.00274 0.00100
Cu1 0.00286 -0.00100 -0.00216
Ga1 -0.00020 0.00010 0.00241
Ag1 0.00007 -0.00038 -0.00058
Cs1 0.00031 0.00071 0.00021
Cs2 -0.00159 -0.00060 0.00075
Cs3 -0.00037 -0.00054 0.00004
Cs4 -0.00093 0.00059 -0.00098
Cs5 0.00096 0.00040 0.00107
Cs6 -0.00022 0.00062 -0.00089
Cs7 0.00039 0.00043 0.00015
Cs8 -0.00027 -0.00026 0.00033

Cl3 moved by -0.00044 0.01499 0.00000; energy -97336.184438
Li1 -0.00025 -0.00008 0.00056
Na1 -0.00103 0.00317 0.00003
Na2 -0.00031 -0.00179 0.00103
Na3 0.00027 -0.00012 -0.00045
Na4 0.00007 0.00265 -0.00145
Na5 -0.00012 0.00057 0.00072
Na6 0.00025 -0.00103 0.00077
Na7 0.00319 0.01718 -0.00125
Na8 0.00003 0.00280 0.00024
Cl1 0.00126 -0.00024 -0.00028
Cl2 0.00038 0.00043 0.00002
Cl3 -0.00003 -0.03642 0.00252
Cl4 -0.00149 0.00351 0.00286
Cl5 0.00003 -0.00004 0.00054
Cl6 -0.00036 -0.00036 -0.00090
Cl7 0.00033 -0.00007 0.00011
Cl8 -0.00013 0.00248 -0.00221
Cl9 -0.00034 -0.00064 0.00015
Cl10 -0.00058 -0.00004 -0.00026
Cl11 -0.00006 0.00080 0.00019
Cl12 -0.00084 -0.00134 0.00061
Cl13 -0.00191 0.00047 0.00200
Cl14 0.00010 -0.00030 0.00030
Cl15 -0.00157 -0.00053 -0.00184
Cl16 0.00048 -0.00022 -0.00010
Cl17 -0.00205 0.00495 -0.00053
Cl18 -0.00002 0.00055 -0.00172
Cl19 0.00000 0.00242 -0.00004
Cl20 0.00282 0.00006 -0.00050
Cu1 0.00265 -0.00200 -0.00236
Ga1 -0.00035 0.00000 0.00230
Ag1 0.00027 -0.00055 -0.00079
Cs1 -0.00038 0.00086 -0.00032
Cs2 0.00060 0.00278 0.00025
Cs3 -0.00032 -0.00028 -0.00006
Cs4 -0.00001 0.00189 0.00065
Cs5 -0.00054 -0.00001 -0.00062
Cs6 -0.00010 0.00072 -0.00034
Cs7 -0.00016 -0.00130 0.00014
Cs8 0.00022 -0.00093 0.00003

Cl3 moved by 0.00044 -0.01499 0.00000; energy -97336.184432
Li1 -0.00037 -0.00007 -0.00092
Na1 0.00102 -0.00327 0.00051
Na2 -0.00068 -0.00050 -0.00037
Na3 0.00047 0.00040 -0.00012
Na4 0.00021 -0.00267 0.00244
Na5 0.00003 0.00001 -0.00001
Na6 -0.00045 0.00075 0.00018
Na7 -0.00351 -0.01887 0.00187
Na8 0.00001 -0.00288 0.00028
Cl1 -0.00069 0.00030 -0.00041
Cl2 0.00022 -0.00046 -0.00126
Cl3 0.00042 0.03760 -0.00368
Cl4 0.00160 -0.00220 -0.00185
Cl5 0.00004 -0.00067 0.00101
Cl6 0.00084 0.00078 0.00137
Cl7 0.00022 -0.00019 -0.00004
Cl8 -0.00093 -0.00078 -0.00034
Cl9 0.00008 0.00021 0.00077
Cl10 -0.00059 -0.00028 -0.00037
Cl11 -0.00013 0.00046 0.00008
Cl12 0.00097 0.00082 -0.00149
Cl13 -0.00185 -0.00012 0.00121
Cl14 -0.00003 0.00008 -0.00098
Cl15 0.00168 0.00054 0.00167
Cl16 0.00034 -0.00080 -0.00037
Cl17 0.00240 -0.00489 -0.00017
Cl18 -0.00048 -0.00072 0.00094
Cl19 -0.00011 -0.00215 -0.00113
Cl20 -0.00272 0.00008 0.00048
Cu1 0.00341 0.00084 -0.00078
Ga1 -0.00018 0.00029 0.00248
Ag1 0.00018 -0.00021 -0.00043
Cs1 -0.00058 0.00025 0.00035
Cs2 -0.00062 -0.00232 0.00086
Cs3 -0.00028 -0.00071 -0.00093
Cs4 0.00053 -0.00118 -0.00277
Cs5 0.00038 -0.00016 0.00096
Cs6 -0.00012 0.00045 -0.00047
Cs7 -0.00041 0.00122 -0.00002
Cs8 -0.00031 0.00105 0.00146

Cl3 moved by -0.00429 -0.00308 0.01404; energy -97336.184367
Li1 -0.00026 0.00039 -0.00035
Na1 -0.00118 -0.00064 0.00330
Na2 -0.00079 -0.00058 0.00023
Na3 0.00024 -0.00006 -0.00102
Na4 -0.00125 -0.00205 0.02071
Na5 0.00044 0.00119 0.00001
Na6 -0.00057 0.00069 0.00018
Na7 -0.00196 -0.00678 0.00344
Na8 -0.00015 -0.00078 0.00329
Cl1 -0.00089 -0.00036 -0.00159
Cl2 0.00053 0.00051 -0.00065
Cl3 0.00980 0.01079 -0.04331
Cl4 -0.00067 0.00230 0.00053
Cl5 -0.00001 -0.00066 0.00116
Cl6 0.00176 -0.00025 0.00096
Cl7 0.00036 -0.00045 0.00127
Cl8 -0.00066 -0.00012 -0.00070
Cl9 -0.00084 -0.00059 0.00141
Cl10 -0.00021 -0.00022 0.00010
Cl11 0.00008 0.00080 0.00078
Cl12 -0.00353 0.00098 0.00245
Cl13 -0.00206 0.00019 0.00225
Cl14 0.00039 0.00058 0.00135
Cl15 0.00273 -0.00105 0.00140
Cl16 0.00041 -0.00081 0.00060
Cl17 0.00026 -0.00043 -0.00158
Cl18 -0.00051 -0.00189 0.00103
Cl19 0.00022 -0.00004 -0.00129
Cl20 -0.00290 -0.00110 -0.00129
Cu1 0.00314 -0.00034 -0.00205
Ga1 -0.00059 0.00030 0.00146
Ag1 0.00012 -0.00048 -0.00090
Cs1 -0.00032 0.00013 -0.00002
Cs2 -0.00069 -0.00049 0.00229
Cs3 -0.00044 -0.00021 -0.00189
Cs4 0.00009 0.00171 0.00703
Cs5 -0.00027 -0.00088 0.00030
Cs6 0.00006 0.00083 -0.00191
Cs7 -0.00005 0.00036 0.00064
Cs8 0.00015 -0.00047 0.00036

Cl3 moved by 0.00429 0.00308 -0.01404; energy -97336.184373
Li1 -0.00035 -0.00053 -0.00001
Na1 0.00123 0.00054 -0.00278
Na2 -0.00019 -0.00171 0.00045
Na3 0.00049 0.00034 0.00045
Na4 0.00154 0.00219 -0.02146
Na5 -0.00054 -0.00061 0.00069
Na6 0.00038 -0.00097 0.00076
Na7 0.00198 0.00643 -0.00307
Na8 0.00016 0.00070 -0.00277
Cl1 0.00146 0.00042 0.00091
Cl2 0.00007 -0.00053 -0.00060
Cl3 -0.00977 -0.01092 0.04374
Cl4 0.00080 -0.00102 0.00043
Cl5 0.00008 -0.00005 0.00038
Cl6 -0.00126 0.00066 -0.00049
Cl7 0.00018 0.00019 -0.00119
Cl8 -0.00039 0.00182 -0.00186
Cl9 0.00058 0.00015 -0.00049
Cl10 -0.00095 -0.00010 -0.00072
Cl11 -0.00027 0.00046 -0.00052
Cl12 0.00372 -0.00153 -0.00338
Cl13 -0.00171 0.00016 0.00096
Cl14 -0.00032 -0.00081 -0.00204
Cl15 -0.00263 0.00108 -0.00158
Cl16 0.00042 -0.00022 -0.00106
Cl17 0.00003 0.00054 0.00087
Cl18 0.00001 0.00174 -0.00180
Cl19 -0.00032 0.00032 0.00013
Cl20 0.00298 0.00122 0.00125
Cu1 0.00292 -0.00082 -0.00109
Ga1 0.00006 -0.00003 0.00331
Ag1 0.00033 -0.00028 -0.00032
Cs1 -0.00064 0.00098 0.00005
Cs2 0.00058 0.00061 -0.00117
Cs3 -0.00017 -0.00078 0.00090
Cs4 0.00045 -0.00086 -0.00864
Cs5 0.00011 0.00072 0.00003
Cs6 -0.00028 0.00035 0.00111
Cs7 -0.00052 -0.00044 -0.00052
Cs8 -0.00023 0.00059 0.00111

Cl4 moved by 0.01500 0.00000 0.00000; energy -97336.184410
Li1 -0.00032 -0.00013 -0.00002
Na1 0.00228 0.00225 0.00210
Na2 -0.00104 -0.00145 0.00026
Na3 0.00005 0.00031 -0.00016
Na4 0.00019 0.00012 0.00080
Na5 -0.00027 0.00035 -0.00020
Na6 0.00029 -0.00016 0.00059
Na7 0.00035 0.00001 0.00047
Na8 -0.00068 -0.00046 0.00022
Cl1 0.00418 0.00068 0.00170
Cl2 0.00345 0.00013 0.00102
Cl3 0.00058 -0.00152 -0.00138
Cl4 -0.04045 -0.00266 0.00011
Cl5 0.00028 -0.00056 0.00032
Cl6 0.00127 0.00065 0.00020
Cl7 0.00040 -0.00003 0.00051
Cl8 -0.00089 0.00487 -0.00088
Cl9 -0.00096 0.00029 0.00017
Cl10 -0.00017 -0.00022 -0.00083
Cl11 -0.00003 0.00071 0.00028
Cl12 0.00031 -0.00014 -0.00031
Cl13 -0.00303 0.00094 0.00027
Cl14 -0.00005 -0.00010 -0.00040
Cl15 -0.00029 0.00008 0.00017
Cl16 0.00054 -0.00057 0.00048
Cl17 0.00120 0.00041 -0.00034
Cl18 -0.00033 -0.00028 -0.00104
Cl19 -0.00073 0.00038 -0.00070
Cl20 -0.00030 -0.00006 0.00003
Cu1 0.00662 -0.00090 0.00178
Ga1 -0.00077 0.00004 0.00193
Ag1 0.00075 -0.00054 -0.00078
Cs1 0.00854 0.00362 -0.00549
Cs2 0.01050 0.00261 -0.00602
Cs3 -0.00043 -0.00065 -0.00029
Cs4 0.00409 -0.00371 0.00188
Cs5 0.00000 -0.00003 -0.00007
Cs6 0.00009 0.00065 -0.00058
Cs7 0.00488 -0.00479 0.00317
Cs8 -0.00009 -0.00012 0.00098

Cl4 moved by -0.01500 0.00000 0.00000; energy -97336.184407
Li1 -0.00030 -0.00001 -0.00034
Na1 -0.00219 -0.00238 -0.00159
Na2 0.00007 -0.00084 0.00041
Na3 0.00068 -0.00004 -0.00042
Na4 0.00009 -0.00011 0.00009
Na5 0.00018 0.00023 0.00091
Na6 -0.00049 -0.00012 0.00035
Na7 -0.00031 -0.00022 -0.00006
Na8 0.00067 0.00039 0.00030
Cl1 -0.00365 -0.00064 -0.00243
Cl2 -0.00281 -0.00014 -0.00224
Cl3 -0.00051 0.00154 0.00054
Cl4 0.04067 0.00410 0.00113
Cl5 -0.00020 -0.00015 0.00123
Cl6 -0.00078 -0.00024 0.00027
Cl7 0.00014 -0.00023 -0.00043
Cl8 -0.00020 -0.00320 -0.00170
Cl9 0.00071 -0.00073 0.00075
Cl10 -0.00101 -0.00010 0.00022
Cl11 -0.00016 0.00054 -0.00001
Cl12 -0.00018 -0.00039 -0.00058
Cl13 -0.00072 -0.00061 0.00284
Cl14 0.00012 -0.00013 -0.00029
Cl15 0.00040 -0.00005 -0.00035
Cl16 0.00029 -0.00046 -0.00096
Cl17 -0.00091 -0.00031 -0.00037
Cl18 -0.00017 0.00011 0.00026
Cl19 0.00062 -0.00011 -0.00047
Cl20 0.00040 0.00019 -0.00004
Cu1 -0.00063 -0.00037 -0.00499
Ga1 0.00025 0.00023 0.00286
Ag1 -0.00028 -0.00021 -0.00044
Cs1 -0.00998 -0.00270 0.00584
Cs2 -0.01009 -0.00237 0.00676
Cs3 -0.00018 -0.00033 -0.00069
Cs4 -0.00346 0.00428 -0.00387
Cs5 -0.00016 -0.00013 0.00041
Cs6 -0.00031 0.00053 -0.00023
Cs7 -0.00563 0.00495 -0.00319
Cs8 0.00001 0.00023 0.00051

Cl4 moved by -0.00044 0.01499 0.00000; energy -97336.184329
Li1 -0.00029 -0.00129 -0.00012
Na1 0.00178 0.00665 0.00484
Na2 -0.00143 -0.00142 0.00020
Na3 0.00062 0.00031 -0.00042
Na4 0.00031 -0.00009 -0.00041
Na5 -0.00020 0.00048 0.00002
Na6 -0.00007 0.00051 0.00054
Na7 -0.00009 -0.00188 0.00122
Na8 0.00035 -0.00078 0.00012
Cl1 0.00226 -0.00068 0.00056
Cl2 0.00180 -0.00116 -0.00041
Cl3 -0.00230 0.00282 0.00126
Cl4 -0.00216 -0.05204 -0.02318
Cl5 -0.00043 0.00042 0.00115
Cl6 -0.00007 0.00129 0.00028
Cl7 0.00025 -0.00063 -0.00050
Cl8 0.00408 0.01406 0.00113
Cl9 0.00023 0.00119 -0.00055
Cl10 -0.00039 -0.00041 -0.00055
Cl11 0.00014 0.00073 0.00053
Cl12 -0.00005 0.00010 0.00003
Cl13 -0.00224 0.00138 0.00818
Cl14 -0.00012 0.00029 0.00005
Cl15 0.00018 0.00001 0.00092
Cl16 0.00044 -0.00079 -0.00056
Cl17 -0.00027 0.00081 -0.00062
Cl18 -0.00033 -0.00044 -0.00031
Cl19 0.00019 0.00054 -0.00153
Cl20 0.00033 0.00199 0.00011
Cu1 0.00317 0.01342 0.01574
Ga1 -0.00037 0.00097 0.00255
Ag1 -0.00043 -0.00027 -0.00079
Cs1 0.00234 0.00277 -0.00102
Cs2 0.00228 0.00186 -0.00066
Cs3 -0.00033 -0.00087 -0.00044
Cs4 -0.00333 0.00496 -0.00376
Cs5 -0.00006 -0.00058 0.00003
Cs6 0.00011 -0.00027 -0.00112
Cs7 -0.00577 0.00603 -0.00308
Cs8 -0.00011 0.00005 0.00054

Cl4 moved by 0.00044 -0.01499 0.00000; energy -97336.184313
Li1 -0.00032 0.00115 -0.00025
Na1 -0.00189 -0.00717 -0.00472
Na2 0.00044 -0.00086 0.00046
Na3 0.00011 -0.00002 -0.00014
Na4 -0.00003 0.00009 0.00131
Na5 0.00011 0.00009 0.00069
Na6 -0.00013 -0.00079 0.00040
Na7 0.00013 0.00168 -0.00079
Na8 -0.00036 0.00071 0.00040
Cl1 -0.00169 0.00076 -0.00125
Cl2 -0.00121 0.00114 -0.00083
Cl3 0.00243 -0.00284 -0.00213
Cl4 0.00223 0.05260 0.02299
Cl5 0.00050 -0.00114 0.00040
Cl6 0.00057 -0.00088 0.00020
Cl7 0.00029 0.00038 0.00058
Cl8 -0.00504 -0.01212 -0.00366
Cl9 -0.00050 -0.00163 0.00149
Cl10 -0.00077 0.00009 -0.00008
Cl11 -0.00034 0.00051 -0.00027
Cl12 0.00019 -0.00063 -0.00093
Cl13 -0.00149 -0.00104 -0.00499
Cl14 0.00019 -0.00052 -0.00074
Cl15 -0.00007 0.00003 -0.00111
Cl16 0.00039 -0.00023 0.00008
Cl17 0.00056 -0.00073 -0.00008
Cl18 -0.00017 0.00028 -0.00045
Cl19 -0.00028 -0.00027 0.00034
Cl20 -0.00024 -0.00187 -0.00012
Cu1 0.00306 -0.01366 -0.01732
Ga1 -0.00016 -0.00070 0.00224
Ag1 0.00091 -0.00048 -0.00042
Cs1 -0.00329 -0.00164 0.00103
Cs2 -0.00242 -0.00180 0.00179
Cs3 -0.00027 -0.00011 -0.00055
Cs4 0.00404 -0.00440 0.00179
Cs5 -0.00009 0.00042 0.00032
Cs6 -0.00033 0.00146 0.00031
Cs7 0.00495 -0.00592 0.00306
Cs8 0.00002 0.00007 0.00095

Cl4 moved by -0.00429 -0.00308 0.01404; energy -97336.184386
Li1 -0.00029 0.00020 0.00073
Na1 0.00051 0.00193 0.00376
Na2 -0.00057 -0.00108 0.00099
Na3 0.00097 -0.00033 -0.00070
Na4 0.00034 -0.00039 -0.00037
Na5 -0.00011 0.00028 -0.00038
Na6 -0.00025 0.00020 -0.00138
Na7 -0.00008 -0.00005 0.00108
Na8 0.00028 -0.00024 0.00069
Cl1 0.00091 0.00094 -0.00098
Cl2 0.00051 0.00051 -0.00149
Cl3 -0.00114 0.00202 -0.00043
Cl4 0.01174 -0.00955 -0.04549
Cl5 -0.00024 0.00000 0.00015
Cl6 0.00037 -0.00053 -0.00064
Cl7 0.00026 -0.00044 0.00061
Cl8 -0.00019 0.00201 -0.00051
Cl9 -0.00029 -0.00110 0.00067
Cl10 -0.00059 -0.00036 0.00060
Cl11 0.00014 0.00081 0.00044
Cl12 0.00006 -0.00006 0.00017
Cl13 -0.00425 0.00192 0.01579
Cl14 -0.00024 0.00024 0.00062
Cl15 0.00034 0.00062 0.00142
Cl16 0.00050 -0.00083 0.00153
Cl17 0.00025 -0.00082 -0.00073
Cl18 -0.00039 -0.00002 0.00084
Cl19 -0.00016 -0.00138 0.00068
Cl20 0.00023 0.00011 -0.00070
Cu1 0.00649 0.01413 0.00757
Ga1 -0.00012 0.00067 0.00083
Ag1 -0.00111 -0.00058 -0.00052
Cs1 -0.00923 -0.00234 0.00692
Cs2 -0.00904 -0.00182 0.00688
Cs3 -0.00018 -0.00030 -0.00128
Cs4 0.00306 -0.00304 0.00266
Cs5 -0.00024 -0.00015 -0.00053
Cs6 -0.00019 0.00011 -0.00102
Cs7 0.00181 -0.00164 0.00229
Cs8 0.00013 0.00034 -0.00076

Cl4 moved by 0.00429 0.00308 -0.01404; energy -97336.184378
Li1 -0.00034 -0.00034 -0.00110
Na1 -0.00047 -0.00212 -0.00326
Na2 -0.00040 -0.00120 -0.00032
Na3 -0.00023 0.00060 0.00013
Na4 -0.00006 0.00039 0.00127
Na5 0.00003 0.00030 0.00109
Na6 0.00006 -0.00049 0.00235
Na7 0.00011 -0.00016 -0.00068
Na8 -0.00030 0.00017 -0.00017
Cl1 -0.00032 -0.00088 0.00031
Cl2 0.00007 -0.00053 0.00024
Cl3 0.00123 -0.00202 -0.00040
Cl4 -0.01185 0.01021 0.04587
Cl5 0.00031 -0.00071 0.00140
Cl6 0.00012 0.00093 0.00112
Cl7 0.00028 0.00018 -0.00054
Cl8 -0.00090 -0.00038 -0.00203
Cl9 0.00003 0.00066 0.00025
Cl10 -0.00058 0.00005 -0.00123
Cl11 -0.00034 0.00044 -0.00018
Cl12 0.00008 -0.00047 -0.00106
Cl13 0.00044 -0.00156 -0.01236
Cl14 0.00031 -0.00046 -0.00131
Cl15 -0.00024 -0.00060 -0.00161
Cl16 0.00033 -0.00019 -0.00201
Cl17 0.00005 0.00091 0.00003
Cl18 -0.00010 -0.00015 -0.00161
Cl19 0.00007 0.00169 -0.00186
Cl20 -0.00014 0.00002 0.00070
Cu1 -0.00016 -0.01441 -0.01035
Ga1 -0.00040 -0.00040 0.00396
Ag1 0.00157 -0.00018 -0.00068
Cs1 0.00782 0.00331 -0.00670
Cs2 0.00936 0.00200 -0.00596
Cs3 -0.00043 -0.00068 0.00030
Cs4 -0.00245 0.00370 -0.00476
Cs5 0.00009 -0.00001 0.00087
Cs6 -0.00003 0.00107 0.00023
Cs7 -0.00240 0.00156 -0.00216
Cs8 -0.00022 -0.00022 0.00224

Cl5 moved by 0.01500 0.00000 0.00000; energy -97336.184467
Li1 0.00308 0.00225 -0.00120
Na1 0.00003 -0.00013 0.00048
Na2 0.00870 -0.00212 0.00207
Na3 0.00377 0.00393 -0.00537
Na4 0.00020 -0.00001 0.00039
Na5 -0.00010 0.00027 0.00034
Na6 -0.00008 -0.00007 0.00061
Na7 -0.00055 -0.00032 0.00077
Na8 0.00025 0.00012 -0.00034
Cl1 0.00001 -0.00011 -0.00021
Cl2 0.00469 0.00392 -0.00061
Cl3 0.00036 0.00002 -0.00037
Cl4 0.00031 0.00018 0.00016
Cl5 -0.03264 -0.00527 0.00592
Cl6 0.00193 -0.00532 0.00173
Cl7 0.00046 0.00010 -0.00002
Cl8 0.00496 0.00178 -0.00231
Cl9 0.00016 0.00290 0.00082
Cl10 -0.00048 -0.00014 -0.00046
Cl11 0.00402 0.00123 -0.00285
Cl12 0.00014 -0.00036 -0.00018
Cl13 0.00043 -0.00308 0.00449
Cl14 -0.00054 -0.00016 -0.00026
Cl15 0.00006 0.00003 -0.00030
Cl16 0.00038 -0.00049 -0.00066
Cl17 0.00072 -0.00005 0.00084
Cl18 -0.00034 -0.00007 -0.00028
Cl19 0.00008 0.00011 -0.00075
Cl20 -0.00031 0.00072 -0.00092
Cu1 0.00115 0.00036 -0.00146
Ga1 -0.00021 0.00006 0.00262
Ag1 -0.00150 -0.00097 -0.00038
Cs1 0.00093 0.00050 0.00016
Cs2 -0.00043 -0.00004 0.00024
Cs3 0.00101 -0.00019 -0.00024
Cs4 -0.00084 0.00025 -0.00091
Cs5 -0.00002 -0.00018 0.00065
Cs6 -0.00026 0.00077 -0.00102
Cs7 0.00057 -0.00044 -0.00155
Cs8 -0.00010 0.00007 0.00034

Cl5 moved by -0.01500 0.00000 0.00000; energy -97336.184462
Li1 -0.00374 -0.00248 0.00086
Na1 0.00004 0.00002 0.00005
Na2 -0.01071 -0.00005 -0.00167
Na3 -0.00298 -0.00371 0.00488
Na4 0.00008 0.00002 0.00051
Na5 0.00002 0.00030 0.00036
Na6 -0.00012 -0.00021 0.00033
Na7 0.00059 0.00011 -0.00034
Na8 -0.00026 -0.00019 0.00086
Cl1 0.00056 0.00018 -0.00048
Cl2 -0.00414 -0.00402 -0.00064
Cl3 -0.00028 0.00000 -0.00047
Cl4 -0.00018 0.00109 0.00081
Cl5 0.03363 0.00460 -0.00434
Cl6 -0.00143 0.00577 -0.00127
Cl7 0.00008 -0.00036 0.00010
Cl8 -0.00587 -0.00004 -0.00028
Cl9 -0.00044 -0.00333 0.00011
Cl10 -0.00068 -0.00018 -0.00017
Cl11 -0.00427 0.00002 0.00318
Cl12 0.00000 -0.00017 -0.00071
Cl13 -0.00418 0.00336 -0.00122
Cl14 0.00060 -0.00007 -0.00044
Cl15 0.00005 0.00000 0.00012
Cl16 0.00044 -0.00054 0.00019
Cl17 -0.00041 0.00014 -0.00156
Cl18 -0.00016 -0.00009 -0.00048
Cl19 -0.00018 0.00017 -0.00042
Cl20 0.00039 -0.00059 0.00091
Cu1 0.00490 -0.00151 -0.00168
Ga1 -0.00032 0.00023 0.00215
Ag1 0.00196 0.00021 -0.00084
Cs1 -0.00190 0.00061 -0.00014
Cs2 0.00032 0.00014 0.00088
Cs3 -0.00162 -0.00078 -0.00073
Cs4 0.00137 0.00048 -0.00120
Cs5 -0.00014 0.00002 -0.00031
Cs6 0.00013 0.00043 0.00027
Cs7 -0.00116 0.00037 0.00170
Cs8 0.00002 0.00005 0.00113

Cl5 moved by -0.00044 0.01499 0.00000; energy -97336.184338
Li1 0.00182 0.02102 -0.00780
Na1 -0.00005 -0.00092 0.00025
Na2 -0.00154 0.00200 -0.00021
Na3 0.00435 0.00791 -0.00878
Na4 0.00009 0.00011 0.00051
Na5 -0.00003 0.00010 0.00026
Na6 0.00001 -0.00052 0.00034
Na7 -0.00021 0.00036 0.00037
Na8 0.00025 -0.00027 0.00139
Cl1 0.00036 0.00085 -0.00023
Cl2 0.00473 0.00308 -0.00026
Cl3 -0.00003 0.00032 -0.00070
Cl4 -0.00015 0.00143 0.00098
Cl5 -0.00399 -0.05007 0.02010
Cl6 -0.00486 0.00798 -0.00200
Cl7 0.00017 0.00103 0.00032
Cl8 -0.00071 -0.00077 -0.00094
Cl9 0.00259 0.00574 0.00121
Cl10 -0.00077 0.00078 -0.00068
Cl11 0.00011 -0.00083 -0.00011
Cl12 0.00002 -0.00034 -0.00053
Cl13 -0.00606 0.00304 -0.00145
Cl14 -0.00004 -0.00106 -0.00094
Cl15 -0.00004 0.00014 0.00020
Cl16 0.00042 -0.00026 -0.00034
Cl17 0.00001 -0.00081 -0.00079
Cl18 -0.00012 0.00022 -0.00008
Cl19 -0.00029 -0.00016 -0.00054
Cl20 0.00079 0.00052 -0.00221
Cu1 0.00421 -0.00019 -0.00193
Ga1 -0.00033 -0.00121 0.00249
Ag1 0.00063 0.00013 0.00022
Cs1 -0.00012 -0.00366 -0.00027
Cs2 -0.00013 -0.00015 0.00000
Cs3 0.00023 0.00044 -0.00170
Cs4 0.00025 -0.00095 -0.00106
Cs5 -0.00014 0.00025 0.00060
Cs6 -0.00059 0.00226 -0.00089
Cs7 -0.00080 0.00236 0.00397
Cs8 -0.00004 0.00011 0.00123

Cl5 moved by 0.00044 -0.01499 0.00000; energy -97336.184356
Li1 -0.00215 -0.01962 0.00664
Na1 0.00011 0.00081 0.00028
Na2 0.00057 -0.00431 0.00088
Na3 -0.00380 -0.00783 0.00864
Na4 0.00019 -0.00010 0.00039
Na5 -0.00005 0.00048 0.00045
Na6 -0.00021 0.00024 0.00060
Na7 0.00024 -0.00057 0.00005
Na8 -0.00026 0.00020 -0.00087
Cl1 0.00021 -0.00078 -0.00046
Cl2 -0.00420 -0.00313 -0.00099
Cl3 0.00011 -0.00030 -0.00014
Cl4 0.00028 -0.00014 -0.00001
Cl5 0.00396 0.04779 -0.01820
Cl6 0.00525 -0.00745 0.00242
Cl7 0.00037 -0.00129 -0.00024
Cl8 -0.00036 0.00248 -0.00161
Cl9 -0.00279 -0.00609 -0.00028
Cl10 -0.00040 -0.00111 0.00006
Cl11 -0.00027 0.00209 0.00035
Cl12 0.00011 -0.00019 -0.00036
Cl13 0.00238 -0.00273 0.00473
Cl14 0.00011 0.00083 0.00023
Cl15 0.00015 -0.00011 -0.00038
Cl16 0.00040 -0.00077 -0.00012
Cl17 0.00030 0.00089 0.00010
Cl18 -0.00038 -0.00039 -0.00069
Cl19 0.00019 0.00044 -0.00062
Cl20 -0.00069 -0.00040 0.00220
Cu1 0.00185 -0.00098 -0.00121
Ga1 -0.00020 0.00150 0.00229
Ag1 -0.00019 -0.00090 -0.00145
Cs1 -0.00084 0.00476 0.00030
Cs2 0.00002 0.00024 0.00112
Cs3 -0.00086 -0.00134 0.00078
Cs4 0.00028 0.00167 -0.00105
Cs5 -0.00002 -0.00041 -0.00026
Cs6 0.00039 -0.00108 0.00009
Cs7 0.00024 -0.00242 -0.00389
Cs8 -0.00005 0.00001 0.00025

Cl5 moved by -0.00429 -0.00308 0.01404; energy -97336.184336
Li1 -0.00245 -0.01138 0.00849
Na1 0.00032 0.00055 -0.00011
Na2 -0.00113 -0.00205 0.00335
Na3 -0.00672 -0.01085 0.01592
Na4 -0.00002 -0.00041 -0.00051
Na5 -0.00007 0.00014 -0.00027
Na6 -0.00001 -0.00040 -0.00034
Na7 0.00042 0.00006 -0.00014
Na8 -0.00056 0.00052 -0.00035
Cl1 0.00058 0.00043 -0.00015
Cl2 -0.00161 -0.00151 -0.00248
Cl3 -0.00012 -0.00027 -0.00006
Cl4 -0.00038 0.00095 -0.00019
Cl5 0.01547 0.02943 -0.04349
Cl6 0.00220 -0.00217 -0.00127
Cl7 0.00006 -0.00009 0.00017
Cl8 -0.00328 0.00099 -0.00205
Cl9 -0.00040 -0.00130 -0.00139
Cl10 -0.00084 -0.00053 0.00012
Cl11 -0.00438 0.00004 0.00220
Cl12 0.00030 -0.00027 0.00048
Cl13 0.00127 -0.00164 0.00159
Cl14 0.00049 -0.00005 0.00326
Cl15 -0.00018 0.00009 0.00084
Cl16 0.00046 -0.00060 0.00195
Cl17 0.00136 -0.00014 0.00076
Cl18 -0.00010 0.00013 0.00016
Cl19 -0.00068 0.00010 0.00056
Cl20 -0.00084 -0.00216 0.00258
Cu1 0.00350 -0.00128 -0.00043
Ga1 0.00015 0.00031 0.00098
Ag1 0.00038 0.00048 -0.00011
Cs1 -0.00081 0.00156 0.00135
Cs2 -0.00025 -0.00034 0.00053
Cs3 -0.00051 -0.00167 0.00044
Cs4 0.00040 0.00076 -0.00045
Cs5 0.00032 0.00030 -0.00160
Cs6 -0.00060 -0.00007 0.00082
Cs7 -0.00140 0.00192 0.00918
Cs8 -0.00032 0.00046 -0.00033

Cl5 moved by 0.00429 0.00308 -0.01404; energy -97336.184315
Li1 0.00191 0.01194 -0.00906
Na1 -0.00026 -0.00067 0.00063
Na2 0.00019 -0.00025 -0.00267
Na3 0.00697 0.01022 -0.01543
Na4 0.00030 0.00041 0.00140
Na5 -0.00001 0.00044 0.00098
Na6 -0.00020 0.00012 0.00129
Na7 -0.00040 -0.00028 0.00056
Na8 0.00055 -0.00059 0.00086
Cl1 -0.00001 -0.00036 -0.00054
Cl2 0.00223 0.00150 0.00122
Cl3 0.00021 0.00030 -0.00077
Cl4 0.00052 0.00033 0.00118
Cl5 -0.01512 -0.02972 0.04456
Cl6 -0.00168 0.00253 0.00178
Cl7 0.00048 -0.00017 -0.00010
Cl8 0.00225 0.00072 -0.00049
Cl9 0.00011 0.00083 0.00231
Cl10 -0.00033 0.00021 -0.00075
Cl11 0.00412 0.00121 -0.00191
Cl12 -0.00016 -0.00025 -0.00137
Cl13 -0.00502 0.00199 0.00159
Cl14 -0.00041 -0.00018 -0.00390
Cl15 0.00029 -0.00005 -0.00102
Cl16 0.00037 -0.00042 -0.00244
Cl17 -0.00106 0.00023 -0.00146
Cl18 -0.00039 -0.00029 -0.00092
Cl19 0.00059 0.00017 -0.00173
Cl20 0.00094 0.00233 -0.00262
Cu1 0.00257 0.00012 -0.00271
Ga1 -0.00068 -0.00003 0.00381
Ag1 0.00008 -0.00123 -0.00109
Cs1 -0.00015 -0.00045 -0.00132
Cs2 0.00015 0.00045 0.00057
Cs3 -0.00012 0.00073 -0.00136
Cs4 0.00013 -0.00003 -0.00166
Cs5 -0.00048 -0.00046 0.00194
Cs6 0.00040 0.00125 -0.00160
Cs7 0.00091 -0.00220 -0.00957
Cs8 0.00023 -0.00034 0.00182

Cl6 moved by 0.01500 0.00000 0.00000; energy -97336.184368
Li1 0.01432 -0.00398 -0.00097
Na1 -0.00109 -0.00076 0.00063
Na2 0.00254 0.00040 0.00015
Na3 0.00091 0.00030 -0.00084
Na4 0.00011 0.00002 -0.00013
Na5 -0.00004 0.00022 0.00070
Na6 -0.00008 -0.00017 0.00040
Na7 -0.00164 -0.00068 -0.00080
Na8 0.00265 -0.00002 0.00009
Cl1 -0.00022 0.00064 -0.00100
Cl2 -0.00057 -0.00031 -0.00072
Cl3 0.00174 -0.00054 0.00158
Cl4 0.00108 0.00035 0.00087
Cl5 0.00171 -0.00538 0.00226
Cl6 -0.04640 0.00862 -0.00113
Cl7 0.00028 -0.00044 -0.00063
Cl8 0.00093 0.00210 -0.00139
Cl9 0.00787 0.00117 0.00342
Cl10 -0.00110 -0.00015 -0.00016
Cl11 -0.00032 0.00104 -0.00046
Cl12 -0.00016 -0.00027 -0.00040
Cl13 -0.00105 0.00024 0.00179
Cl14 0.00010 -0.00020 -0.00010
Cl15 0.00020 0.00009 0.00010
Cl16 0.00033 -0.00052 -0.00074
Cl17 -0.00106 0.00135 0.00112
Cl18 -0.00016 -0.00008 -0.00015
Cl19 0.00023 -0.00003 -0.00061
Cl20 0.00393 -0.00104 -0.00364
Cu1 0.00265 -0.00097 -0.00126
Ga1 0.00025 0.00062 0.00288
Ag1 -0.00001 -0.00044 -0.00062
Cs1 0.00231 0.00378 0.00064
Cs2 0.00011 0.00028 0.00026
Cs3 0.00176 -0.00061 0.00051
Cs4 0.00954 -0.00599 -0.00297
Cs5 -0.00002 -0.00002 0.00069
Cs6 -0.00112 0.00076 -0.00049
Cs7 -0.00037 0.00055 0.00057
Cs8 -0.00014 0.00008 0.00057

Cl6 moved by -0.01500 0.00000 0.00000; energy -97336.184366
Li1 -0.01356 0.00327 0.00052
Na1 0.00115 0.00065 -0.00009
Na2 -0.00352 -0.00274 0.00053
Na3 -0.00018 -0.00002 0.00027
Na4 0.00017 -0.00002 0.00103
Na5 -0.00005 0.00035 0.00000
Na6 -0.00012 -0.00011 0.00055
Na7 0.00167 0.00048 0.00123
Na8 -0.00266 -0.00005 0.00046
Cl1 0.00079 -0.00059 0.00032
Cl2 0.00118 0.00029 -0.00052
Cl3 -0.00166 0.00057 -0.00245
Cl4 -0.00096 0.00094 0.00010
Cl5 -0.00165 0.00465 -0.00071
Cl6 0.04585 -0.00807 0.00146
Cl7 0.00026 0.00018 0.00071
Cl8 -0.00199 -0.00041 -0.00116
Cl9 -0.00800 -0.00160 -0.00243
Cl10 -0.00006 -0.00018 -0.00047
Cl11 0.00014 0.00022 0.00073
Cl12 0.00029 -0.00026 -0.00049
Cl13 -0.00271 0.00011 0.00142
Cl14 -0.00004 -0.00002 -0.00059
Cl15 -0.00009 -0.00006 -0.00028
Cl16 0.00050 -0.00050 0.00027
Cl17 0.00138 -0.00124 -0.00180
Cl18 -0.00034 -0.00009 -0.00062
Cl19 -0.00033 0.00030 -0.00056
Cl20 -0.00381 0.00114 0.00358
Cu1 0.00341 -0.00019 -0.00188
Ga1 -0.00079 -0.00034 0.00190
Ag1 0.00046 -0.00032 -0.00060
Cs1 -0.00324 -0.00255 -0.00059
Cs2 -0.00023 -0.00018 0.00086
Cs3 -0.00237 -0.00038 -0.00148
Cs4 -0.00953 0.00709 0.00099
Cs5 -0.00013 -0.00014 -0.00035
Cs6 0.00091 0.00043 -0.00033
Cs7 -0.00019 -0.00063 -0.00045
Cs8 0.00005 0.00004 0.00090

Cl6 moved by -0.00044 0.01499 0.00000; energy -97336.184409
Li1 -0.00410 0.00603 0.00013
Na1 -0.00026 0.00037 0.00069
Na2 0.00092 0.00727 0.00003
Na3 0.00026 -0.00118 0.00014
Na4 0.00012 0.00015 0.00076
Na5 0.00001 0.00039 0.00078
Na6 -0.00017 -0.00020 0.00036
Na7 -0.00062 0.00041 -0.00019
Na8 -0.00010 0.00270 -0.00005
Cl1 0.00090 0.00132 -0.00225
Cl2 -0.00005 0.00182 -0.00047
Cl3 -0.00070 -0.00057 -0.00130
Cl4 0.00049 0.00175 0.00007
Cl5 -0.00550 0.00728 -0.00178
Cl6 0.00992 -0.04032 -0.00180
Cl7 0.00026 -0.00015 0.00039
Cl8 0.00026 0.00169 -0.00137
Cl9 -0.00004 -0.00224 0.00101
Cl10 -0.00085 -0.00005 0.00023
Cl11 0.00047 0.00172 -0.00085
Cl12 0.00006 -0.00068 -0.00061
Cl13 -0.00156 0.00120 0.00184
Cl14 -0.00002 -0.00016 -0.00062
Cl15 0.00019 -0.00012 -0.00042
Cl16 0.00036 -0.00035 0.00011
Cl17 0.00121 0.00317 0.00453
Cl18 -0.00034 -0.00005 -0.00045
Cl19 0.00012 0.00044 -0.00034
Cl20 -0.00101 -0.00108 0.00080
Cu1 0.00328 -0.00172 -0.00170
Ga1 0.00016 -0.00007 0.00199
Ag1 0.00003 -0.00095 -0.00084
Cs1 0.00314 0.00809 0.00093
Cs2 0.00011 -0.00121 0.00089
Cs3 -0.00045 0.00097 -0.00070
Cs4 -0.00665 0.00504 0.00025
Cs5 -0.00003 -0.00006 0.00013
Cs6 -0.00001 0.00096 -0.00004
Cs7 0.00026 -0.00147 -0.00054
Cs8 -0.00008 -0.00011 0.00024

Cl6 moved by 0.00044 -0.01499 0.00000; energy -97336.184400
Li1 0.00369 -0.00619 -0.00051
Na1 0.00033 -0.00047 -0.00016
Na2 -0.00219 -0.01048 0.00070
Na3 0.00048 0.00145 -0.00072
Na4 0.00015 -0.00014 0.00013
Na5 -0.00010 0.00019 -0.00007
Na6 -0.00003 -0.00008 0.00059
Na7 0.00065 -0.00063 0.00061
Na8 0.00009 -0.00277 0.00059
Cl1 -0.00032 -0.00125 0.00154
Cl2 0.00065 -0.00185 -0.00078
Cl3 0.00078 0.00058 0.00047
Cl4 -0.00034 -0.00046 0.00089
Cl5 0.00569 -0.00812 0.00338
Cl6 -0.00943 0.04133 0.00210
Cl7 0.00028 -0.00012 -0.00032
Cl8 -0.00132 0.00002 -0.00119
Cl9 -0.00027 0.00179 -0.00010
Cl10 -0.00031 -0.00027 -0.00085
Cl11 -0.00067 -0.00047 0.00112
Cl12 0.00007 0.00016 -0.00028
Cl13 -0.00218 -0.00085 0.00138
Cl14 0.00008 -0.00006 -0.00007
Cl15 -0.00008 0.00015 0.00024
Cl16 0.00046 -0.00068 -0.00058
Cl17 -0.00093 -0.00311 -0.00531
Cl18 -0.00016 -0.00013 -0.00031
Cl19 -0.00022 -0.00016 -0.00083
Cl20 0.00107 0.00122 -0.00079
Cu1 0.00277 0.00055 -0.00144
Ga1 -0.00069 0.00036 0.00279
Ag1 0.00042 0.00019 -0.00038
Cs1 -0.00384 -0.00653 -0.00082
Cs2 -0.00021 0.00131 0.00023
Cs3 -0.00016 -0.00195 -0.00029
Cs4 0.00697 -0.00424 -0.00232
Cs5 -0.00013 -0.00010 0.00020
Cs6 -0.00021 0.00021 -0.00077
Cs7 -0.00083 0.00139 0.00067
Cs8 -0.00001 0.00023 0.00123

Cl6 moved by -0.00429 -0.00308 0.01404; energy -97336.184491
Li1 -0.00365 -0.00033 0.00460
Na1 0.00070 0.00084 -0.00006
Na2 -0.00188 -0.00381 0.00304
Na3 0.00008 0.00059 -0.00021
Na4 -0.00014 0.00018 -0.00063
Na5 0.00007 0.00054 -0.00089
Na6 -0.00014 -0.00038 -0.00027
Na7 0.00006 -0.00072 0.00068
Na8 -0.00114 -0.00093 0.00807
Cl1 -0.00050 -0.00239 0.00134
Cl2 0.00060 -0.00022 -0.00132
Cl3 0.00155 -0.00072 0.00024
Cl4 -0.00035 0.00053 -0.00042
Cl5 0.00209 -0.00249 -0.00069
Cl6 0.01044 0.00435 -0.02748
Cl7 -0.00016 0.00078 0.00090
Cl8 -0.00106 0.00050 -0.00209
Cl9 0.00003 0.00005 -0.00113
Cl10 -0.00056 0.00032 -0.00010
Cl11 -0.00062 -0.00091 0.00105
Cl12 0.00014 -0.00033 0.00085
Cl13 -0.00215 -0.00007 0.00143
Cl14 0.00032 -0.00079 0.00049
Cl15 -0.00024 -0.00023 0.00141
Cl16 0.00038 -0.00048 0.00106
Cl17 0.00136 0.00375 0.00185
Cl18 0.00007 0.00007 0.00048
Cl19 0.00003 0.00051 -0.00004
Cl20 -0.00457 0.00166 0.00267
Cu1 0.00296 -0.00027 -0.00133
Ga1 -0.00024 -0.00097 0.00117
Ag1 0.00049 0.00012 -0.00017
Cs1 -0.00114 -0.00059 0.00130
Cs2 -0.00055 0.00026 0.00068
Cs3 0.00083 -0.00109 0.00430
Cs4 -0.00339 0.00247 0.00084
Cs5 0.00013 -0.00009 -0.00117
Cs6 0.00014 0.00094 -0.00078
Cs7 0.00014 -0.00053 0.00041
Cs8 -0.00012 -0.00007 -0.00008

Cl6 moved by 0.00429 0.00308 -0.01404; energy -97336.184484
Li1 0.00308 0.00016 -0.00494
Na1 -0.00064 -0.00095 0.00059
Na2 0.00087 0.00145 -0.00239
Na3 0.00064 -0.00031 -0.00034
Na4 0.00042 -0.00018 0.00152
Na5 -0.00016 0.00003 0.00160
Na6 -0.00006 0.00009 0.00121
Na7 -0.00004 0.00051 -0.00027
Na8 0.00113 0.00091 -0.00846
Cl1 0.00108 0.00249 -0.00205
Cl2 0.00001 0.00019 0.00007
Cl3 -0.00147 0.00074 -0.00108
Cl4 0.00048 0.00075 0.00140
Cl5 -0.00204 0.00182 0.00221
Cl6 -0.01004 -0.00385 0.02863
Cl7 0.00069 -0.00104 -0.00082
Cl8 0.00001 0.00121 -0.00047
Cl9 -0.00033 -0.00048 0.00203
Cl10 -0.00061 -0.00063 -0.00053
Cl11 0.00042 0.00214 -0.00078
Cl12 -0.00001 -0.00020 -0.00175
Cl13 -0.00162 0.00041 0.00177
Cl14 -0.00025 0.00056 -0.00117
Cl15 0.00035 0.00026 -0.00158
Cl16 0.00045 -0.00054 -0.00153
Cl17 -0.00107 -0.00369 -0.00255
Cl18 -0.00057 -0.00023 -0.00124
Cl19 -0.00012 -0.00023 -0.00113
Cl20 0.00473 -0.00156 -0.00271
Cu1 0.00310 -0.00089 -0.00181
Ga1 -0.00029 0.00124 0.00361
Ag1 -0.00003 -0.00087 -0.00104
Cs1 0.00016 0.00169 -0.00126
Cs2 0.00044 -0.00016 0.00043
Cs3 -0.00132 0.00007 -0.00494
Cs4 0.00391 -0.00172 -0.00297
Cs5 -0.00029 -0.00007 0.00151
Cs6 -0.00035 0.00024 -0.00002
Cs7 -0.00071 0.00046 -0.00030
Cs8 0.00003 0.00019 0.00156

Cl7 moved by 0.01500 0.00000 0.00000; energy -97336.184521
Li1 -0.00063 -0.00023 -0.00021
Na1 0.00004 -0.00004 -0.00002
Na2 -0.00034 -0.00101 0.00039
Na3 0.00051 -0.00034 0.00007
Na4 -0.00047 -0.00026 0.00042
Na5 0.00133 0.00053 0.00014
Na6 -0.00110 -0.00035 -0.00060
Na7 0.00000 -0.00013 0.00013
Na8 0.00003 -0.00007 0.00053
Cl1 0.00011 0.00003 -0.00052
Cl2 0.00007 -0.00009 -0.00053
Cl3 0.00020 0.00007 -0.00026
Cl4 0.00019 0.00063 0.00051
Cl5 0.00022 -0.00045 0.00058
Cl6 0.00025 0.00019 -0.00022
Cl7 -0.02600 -0.00689 -0.00105
Cl8 -0.00055 0.00095 -0.00114
Cl9 0.00120 0.00011 0.00080
Cl10 0.00174 0.00694 -0.00037
Cl11 -0.00066 0.00017 0.00013
Cl12 0.00013 0.00032 -0.00090
Cl13 -0.00214 0.00065 0.00140
Cl14 0.00051 -0.00024 -0.00011
Cl15 0.00102 -0.00079 0.00168
Cl16 -0.00135 0.00009 0.00088
Cl17 0.00010 0.00004 -0.00041
Cl18 0.00214 -0.00033 -0.00151
Cl19 0.00002 0.00011 -0.00043
Cl20 0.00008 0.00007 0.00007
Cu1 0.00299 -0.00063 -0.00150
Ga1 0.00852 0.00237 0.00241
Ag1 -0.00004 -0.00083 -0.00034
Cs1 -0.00084 0.00050 0.00042
Cs2 -0.00008 0.00015 0.00070
Cs3 0.01080 -0.00405 -0.00182
Cs4 0.00086 0.00002 -0.00027
Cs5 0.00024 -0.00010 0.00011
Cs6 0.00149 0.00267 0.00006
Cs7 -0.00029 -0.00004 0.00002
Cs8 -0.00029 0.00028 0.00073

Cl7 moved by -0.01500 0.00000 0.00000; energy -97336.184515
Li1 0.00002 0.00009 -0.00015
Na1 0.00003 -0.00007 0.00055
Na2 -0.00064 -0.00127 0.00028
Na3 0.00023 0.00062 -0.00064
Na4 0.00075 0.00026 0.00046
Na5 -0.00141 0.00003 0.00054
Na6 0.00091 0.00006 0.00153
Na7 0.00003 -0.00008 0.00029
Na8 -0.00005 0.00000 -0.00001
Cl1 0.00046 0.00004 -0.00017
Cl2 0.00052 0.00006 -0.00069
Cl3 -0.00012 -0.00005 -0.00057
Cl4 -0.00006 0.00066 0.00047
Cl5 -0.00016 -0.00027 0.00096
Cl6 0.00023 0.00022 0.00069
Cl7 0.02596 0.00726 0.00129
Cl8 -0.00050 0.00076 -0.00141
Cl9 -0.00147 -0.00054 0.00010
Cl10 -0.00279 -0.00709 -0.00025
Cl11 0.00046 0.00103 0.00014
Cl12 0.00001 -0.00086 0.00001
Cl13 -0.00159 -0.00031 0.00182
Cl14 -0.00045 -0.00001 -0.00057
Cl15 -0.00091 0.00081 -0.00183
Cl16 0.00217 -0.00115 -0.00141
Cl17 0.00020 0.00004 -0.00030
Cl18 -0.00268 0.00018 0.00078
Cl19 -0.00012 0.00017 -0.00074
Cl20 0.00001 0.00006 -0.00009
Cu1 0.00307 -0.00053 -0.00164
Ga1 -0.00911 -0.00243 0.00235
Ag1 0.00048 0.00011 -0.00093
Cs1 -0.00012 0.00060 -0.00039
Cs2 -0.00003 -0.00005 0.00040
Cs3 -0.01080 0.00282 0.00073
Cs4 -0.00032 0.00067 -0.00181
Cs5 -0.00039 -0.00005 0.00024
Cs6 -0.00176 -0.00159 -0.00089
Cs7 -0.00028 -0.00003 0.00011
Cs8 0.00019 -0.00016 0.00075

Cl7 moved by -0.00044 0.01499 0.00000; energy -97336.184038
Li1 -0.00031 -0.00064 -0.00065
Na1 -0.00007 0.00009 0.00087
Na2 -0.00049 -0.00225 0.00022
Na3 -0.00063 -0.00165 0.00004
Na4 0.00009 -0.00037 0.00080
Na5 -0.00036 0.00217 0.00416
Na6 -0.00062 0.00170 0.00016
Na7 -0.00001 -0.00051 0.00006
Na8 0.00007 -0.00018 0.00044
Cl1 0.00030 -0.00059 -0.00086
Cl2 0.00117 0.00065 -0.00338
Cl3 0.00002 0.00007 -0.00075
Cl4 0.00017 0.00013 0.00008
Cl5 0.00026 0.00082 0.00115
Cl6 -0.00007 0.00018 0.00113
Cl7 -0.00643 -0.09101 -0.00927
Cl8 -0.00058 0.00177 -0.00113
Cl9 0.00031 -0.00096 0.00178
Cl10 0.00542 -0.00017 -0.00021
Cl11 0.00078 0.01045 -0.00024
Cl12 0.00052 0.00177 -0.00174
Cl13 -0.00528 0.00152 0.00026
Cl14 0.00069 0.00162 -0.00060
Cl15 -0.00166 0.00032 -0.00250
Cl16 0.00059 0.00202 0.00850
Cl17 0.00008 0.00059 -0.00018
Cl18 0.00054 -0.00163 -0.00115
Cl19 0.00018 0.00018 -0.00014
Cl20 -0.00003 0.00048 0.00033
Cu1 0.00332 -0.00102 -0.00055
Ga1 0.00201 0.07687 0.00454
Ag1 0.00183 -0.00517 0.00543
Cs1 -0.00078 0.00167 0.00052
Cs2 0.00007 0.00052 0.00105
Cs3 -0.00211 0.00044 -0.00074
Cs4 -0.00032 0.00354 -0.00532
Cs5 -0.00040 -0.00285 -0.00083
Cs6 0.00109 0.00015 -0.00064
Cs7 -0.00035 -0.00021 -0.00042
Cs8 0.00103 -0.00049 -0.00025

Cl7 moved by 0.00044 -0.01499 0.00000; energy -97336.184068
Li1 -0.00030 0.00049 0.00028
Na1 0.00014 -0.00020 -0.00033
Na2 -0.00049 -0.00004 0.00046
Na3 0.00135 0.00193 -0.00061
Na4 0.00019 0.00036 0.00009
Na5 0.00026 -0.00163 -0.00342
Na6 0.00043 -0.00196 0.00080
Na7 0.00004 0.00030 0.00036
Na8 -0.00008 0.00011 0.00007
Cl1 0.00027 0.00065 0.00016
Cl2 -0.00056 -0.00070 0.00211
Cl3 0.00006 -0.00004 -0.00008
Cl4 -0.00003 0.00114 0.00090
Cl5 -0.00019 -0.00152 0.00039
Cl6 0.00055 0.00024 -0.00064
Cl7 0.00624 0.08542 0.00863
Cl8 -0.00047 -0.00006 -0.00143
Cl9 -0.00056 0.00054 -0.00086
Cl10 -0.00650 -0.00012 -0.00040
Cl11 -0.00095 -0.00924 0.00048
Cl12 -0.00039 -0.00230 0.00087
Cl13 0.00151 -0.00118 0.00294
Cl14 -0.00063 -0.00184 -0.00008
Cl15 0.00176 -0.00026 0.00231
Cl16 0.00025 -0.00299 -0.00880
Cl17 0.00023 -0.00051 -0.00053
Cl18 -0.00101 0.00146 0.00036
Cl19 -0.00028 0.00009 -0.00103
Cl20 0.00012 -0.00035 -0.00034
Cu1 0.00274 -0.00014 -0.00259
Ga1 -0.00189 -0.07116 0.00082
Ag1 -0.00135 0.00446 -0.00659
Cs1 -0.00018 -0.00055 -0.00049
Cs2 -0.00018 -0.00041 0.00007
Cs3 0.00155 -0.00145 -0.00025
Cs4 0.00085 -0.00283 0.00315
Cs5 0.00023 0.00269 0.00115
Cs6 -0.00143 0.00084 -0.00021
Cs7 -0.00022 0.00014 0.00055
Cs8 -0.00111 0.00063 0.00172

Cl7 moved by -0.00429 -0.00308 0.01404; energy -97336.184466
Li1 -0.00003 -0.00026 -0.00054
Na1 -0.00015 0.00001 -0.00067
Na2 -0.00046 -0.00134 0.00000
Na3 0.00064 0.00053 -0.00021
Na4 0.00020 0.00056 0.00029
Na5 -0.00129 -0.00060 0.00599
Na6 -0.00059 -0.00097 0.00080
Na7 -0.00001 -0.00022 -0.00018
Na8 0.00010 0.00008 -0.00056
Cl1 0.00026 -0.00002 0.00075
Cl2 0.00021 -0.00039 -0.00042
Cl3 0.00010 0.00005 0.00088
Cl4 0.00045 0.00026 0.00117
Cl5 -0.00013 -0.00031 0.00093
Cl6 -0.00032 0.00052 0.00093
Cl7 0.00816 0.01172 -0.03015
Cl8 -0.00043 0.00083 -0.00116
Cl9 0.00011 0.00012 0.00027
Cl10 -0.00225 -0.00177 -0.00161
Cl11 -0.00045 -0.00113 -0.00014
Cl12 -0.00048 -0.00167 0.00017
Cl13 -0.00108 -0.00012 0.00178
Cl14 -0.00017 -0.00030 -0.00097
Cl15 0.00232 -0.00113 0.00185
Cl16 0.00133 0.01056 0.00416
Cl17 0.00005 0.00013 0.00016
Cl18 -0.00253 0.00047 0.00038
Cl19 0.00021 0.00041 -0.00039
Cl20 0.00002 0.00004 0.00050
Cu1 0.00294 -0.00051 -0.00176
Ga1 -0.00285 -0.01511 0.01162
Ag1 0.00030 -0.00031 -0.00196
Cs1 -0.00021 0.00079 -0.00048
Cs2 0.00013 0.00005 -0.00037
Cs3 -0.00448 0.00063 0.00108
Cs4 0.00116 -0.00228 0.00607
Cs5 -0.00031 0.00045 0.00074
Cs6 -0.00022 0.00065 0.00047
Cs7 -0.00038 -0.00014 -0.00076
Cs8 0.00012 -0.00027 0.00133

Cl7 moved by 0.00429 0.00308 -0.01404; energy -97336.184470
Li1 -0.00059 0.00012 0.00017
Na1 0.00022 -0.00012 0.00120
Na2 -0.00052 -0.00094 0.00066
Na3 0.00010 -0.00024 -0.00036
Na4 0.00008 -0.00055 0.00061
Na5 0.00107 0.00104 -0.00459
Na6 0.00039 0.00068 0.00016
Na7 0.00005 0.00001 0.00060
Na8 -0.00011 -0.00015 0.00108
Cl1 0.00031 0.00009 -0.00144
Cl2 0.00038 0.00036 -0.00079
Cl3 -0.00002 -0.00004 -0.00172
Cl4 -0.00032 0.00103 -0.00019
Cl5 0.00019 -0.00040 0.00063
Cl6 0.00081 -0.00012 -0.00045
Cl7 -0.00741 -0.01187 0.02969
Cl8 -0.00062 0.00087 -0.00139
Cl9 -0.00038 -0.00056 0.00065
Cl10 0.00106 0.00147 0.00101
Cl11 0.00025 0.00233 0.00041
Cl12 0.00061 0.00111 -0.00106
Cl13 -0.00266 0.00046 0.00144
Cl14 0.00023 0.00007 0.00028
Cl15 -0.00217 0.00115 -0.00201
Cl16 -0.00046 -0.01144 -0.00454
Cl17 0.00025 -0.00005 -0.00086
Cl18 0.00199 -0.00063 -0.00113
Cl19 -0.00031 -0.00013 -0.00079
Cl20 0.00007 0.00008 -0.00051
Cu1 0.00311 -0.00065 -0.00139
Ga1 0.00230 0.01514 -0.00674
Ag1 0.00013 -0.00039 0.00069
Cs1 -0.00075 0.00031 0.00050
Cs2 -0.00023 0.00004 0.00148
Cs3 0.00390 -0.00164 -0.00204
Cs4 -0.00074 0.00313 -0.00863
Cs5 0.00015 -0.00059 -0.00039
Cs6 0.00002 0.00056 -0.00127
Cs7 -0.00019 0.00006 0.00088
Cs8 -0.00021 0.00039 0.00016

Cl8 moved by 0.01500 0.00000 0.00000; energy -97336.184419
Li1 -0.00210 0.00119 -0.00019
Na1 0.00011 -0.00009 -0.00007
Na2 0.01348 -0.00082 0.00129
Na3 -0.00041 -0.00005 -0.00007
Na4 0.00017 0.00000 0.00061
Na5 -0.00005 0.00029 0.00030
Na6 -0.00009 -0.00017 0.00042
Na7 0.00108 0.00077 -0.00070
Na8 -0.00055 -0.00058 0.00053
Cl1 0.00066 0.00011 -0.00034
Cl2 0.00239 -0.00310 0.00051
Cl3 -0.00036 0.00040 -0.00060
Cl4 -0.00026 0.00521 0.00176
Cl5 0.00539 -0.00038 -0.00051
Cl6 0.00171 0.00104 0.00029
Cl7 0.00024 -0.00019 0.00012
Cl8 -0.03893 -0.02332 0.00993
Cl9 0.00031 -0.00122 0.00002
Cl10 -0.00046 -0.00015 -0.00027
Cl11 0.00085 -0.00007 0.00246
Cl12 0.00006 -0.00008 -0.00075
Cl13 -0.00214 0.00377 -0.00162
Cl14 0.00025 -0.00011 -0.00049
Cl15 0.00004 0.00002 0.00003
Cl16 0.00049 -0.00056 0.00003
Cl17 0.00329 0.00025 -0.00379
Cl18 -0.00027 -0.00011 -0.00056
Cl19 -0.00049 0.00013 -0.00024
Cl20 0.00124 -0.00102 0.00114
Cu1 0.01469 0.01796 -0.00810
Ga1 -0.00047 0.00020 0.00219
Ag1 0.00153 0.00002 -0.00084
Cs1 -0.00125 0.00037 -0.00002
Cs2 0.00021 0.00099 0.00124
Cs3 -0.00084 -0.00052 -0.00051
Cs4 0.00114 -0.00024 -0.00113
Cs5 -0.00021 -0.00005 -0.00016
Cs6 0.00137 0.00047 -0.00198
Cs7 -0.00190 -0.00047 -0.00124
Cs8 0.00010 0.00010 0.00129

Cl8 moved by -0.01500 0.00000 0.00000; energy -97336.184442
Li1 0.00148 -0.00135 -0.00018
Na1 -0.00004 -0.00003 0.00060
Na2 -0.01323 -0.00145 -0.00047
Na3 0.00114 0.00034 -0.00050
Na4 0.00011 0.00000 0.00029
Na5 -0.00003 0.00028 0.00040
Na6 -0.00011 -0.00012 0.00053
Na7 -0.00107 -0.00102 0.00124
Na8 0.00053 0.00051 -0.00001
Cl1 -0.00009 -0.00004 -0.00035
Cl2 -0.00177 0.00302 -0.00174
Cl3 0.00044 -0.00038 -0.00024
Cl4 0.00043 -0.00388 -0.00078
Cl5 -0.00544 -0.00034 0.00210
Cl6 -0.00121 -0.00062 0.00019
Cl7 0.00030 -0.00007 -0.00004
Cl8 0.03642 0.02537 -0.01288
Cl9 -0.00057 0.00080 0.00091
Cl10 -0.00071 -0.00017 -0.00036
Cl11 -0.00104 0.00131 -0.00216
Cl12 0.00007 -0.00045 -0.00015
Cl13 -0.00159 -0.00341 0.00486
Cl14 -0.00018 -0.00012 -0.00019
Cl15 0.00007 0.00001 -0.00020
Cl16 0.00034 -0.00047 -0.00051
Cl17 -0.00295 -0.00016 0.00303
Cl18 -0.00023 -0.00005 -0.00020
Cl19 0.00039 0.00015 -0.00092
Cl20 -0.00115 0.00116 -0.00117
Cu1 -0.00840 -0.01945 0.00501
Ga1 -0.00006 0.00008 0.00259
Ag1 -0.00107 -0.00077 -0.00038
Cs1 0.00028 0.00074 0.00004
Cs2 -0.00031 -0.00089 -0.00012
Cs3 0.00024 -0.00047 -0.00048
Cs4 -0.00060 0.00096 -0.00098
Cs5 0.00005 -0.00011 0.00050
Cs6 -0.00158 0.00071 0.00118
Cs7 0.00131 0.00039 0.00136
Cs8 -0.00019 0.00003 0.00020

Cl8 moved by -0.00044 0.01499 0.00000; energy -97336.184100
Li1 0.00084 0.00023 -0.00051
Na1 0.00002 -0.00153 -0.00034
Na2 -0.00274 0.00119 -0.00032
Na3 0.00027 0.00062 0.00014
Na4 0.00019 -0.00013 0.00070
Na5 -0.00007 0.00010 0.00022
Na6 -0.00007 -0.00022 0.00046
Na7 0.00102 0.00436 -0.00660
Na8 -0.00010 -0.00050 0.00067
Cl1 0.00059 0.00058 -0.00007
Cl2 -0.00415 0.00306 -0.00133
Cl3 -0.00002 0.00164 -0.00112
Cl4 0.00407 0.01360 0.00579
Cl5 0.00078 -0.00196 0.00088
Cl6 0.00147 0.00105 0.00043
Cl7 0.00037 0.00079 0.00025
Cl8 -0.02269 -0.08246 0.03147
Cl9 -0.00154 0.00169 0.00152
Cl10 -0.00057 0.00012 -0.00057
Cl11 -0.00037 -0.00065 -0.00011
Cl12 0.00015 -0.00023 -0.00047
Cl13 0.00206 0.00643 -0.00198
Cl14 -0.00013 -0.00045 -0.00048
Cl15 -0.00001 0.00026 -0.00001
Cl16 0.00040 -0.00039 -0.00063
Cl17 0.00119 -0.00138 -0.00126
Cl18 -0.00025 0.00017 -0.00024
Cl19 -0.00009 -0.00066 -0.00056
Cl20 -0.00149 0.00086 -0.00128
Cu1 0.02261 0.05501 -0.02662
Ga1 -0.00010 -0.00128 0.00302
Ag1 -0.00001 0.00041 -0.00064
Cs1 -0.00086 -0.00054 0.00013
Cs2 0.00080 -0.00044 -0.00083
Cs3 -0.00018 -0.00046 -0.00090
Cs4 0.00014 -0.00297 -0.00129
Cs5 -0.00010 0.00007 0.00062
Cs6 -0.00044 0.00247 0.00099
Cs7 -0.00094 0.00126 -0.00051
Cs8 -0.00004 0.00028 0.00133

Cl8 moved by 0.00044 -0.01499 0.00000; energy -97336.184049
Li1 -0.00144 -0.00036 0.00014
Na1 0.00004 0.00141 0.00087
Na2 0.00166 -0.00344 0.00098
Na3 0.00046 -0.00035 -0.00071
Na4 0.00009 0.00014 0.00020
Na5 -0.00001 0.00047 0.00049
Na6 -0.00013 -0.00007 0.00049
Na7 -0.00096 -0.00456 0.00683
Na8 0.00008 0.00043 -0.00014
Cl1 -0.00002 -0.00051 -0.00063
Cl2 0.00484 -0.00313 0.00010
Cl3 0.00010 -0.00160 0.00026
Cl4 -0.00402 -0.01255 -0.00495
Cl5 -0.00071 0.00124 0.00067
Cl6 -0.00096 -0.00064 0.00005
Cl7 0.00018 -0.00104 -0.00017
Cl8 0.02384 0.08927 -0.03585
Cl9 0.00124 -0.00209 -0.00057
Cl10 -0.00060 -0.00044 -0.00006
Cl11 0.00017 0.00189 0.00036
Cl12 -0.00001 -0.00030 -0.00043
Cl13 -0.00591 -0.00616 0.00528
Cl14 0.00020 0.00022 -0.00022
Cl15 0.00012 -0.00022 -0.00017
Cl16 0.00043 -0.00063 0.00015
Cl17 -0.00090 0.00145 0.00057
Cl18 -0.00025 -0.00034 -0.00053
Cl19 -0.00001 0.00094 -0.00061
Cl20 0.00156 -0.00073 0.00125
Cu1 -0.01857 -0.06094 0.02556
Ga1 -0.00043 0.00155 0.00176
Ag1 0.00050 -0.00117 -0.00056
Cs1 -0.00012 0.00163 -0.00012
Cs2 -0.00090 0.00053 0.00194
Cs3 -0.00042 -0.00052 -0.00009
Cs4 0.00039 0.00364 -0.00083
Cs5 -0.00006 -0.00023 -0.00027
Cs6 0.00023 -0.00129 -0.00182
Cs7 0.00036 -0.00134 0.00063
Cs8 -0.00005 -0.00016 0.00015

Cl8 moved by -0.00429 -0.00308 0.01404; energy -97336.184172
Li1 -0.00024 -0.00052 0.00115
Na1 -0.00013 0.00057 0.00032
Na2 -0.00205 -0.00205 0.00249
Na3 0.00064 0.00025 -0.00040
Na4 0.00024 -0.00002 -0.00048
Na5 -0.00008 0.00024 -0.00013
Na6 -0.00021 -0.00053 -0.00024
Na7 -0.00194 -0.00835 0.01854
Na8 0.00020 0.00084 -0.00002
Cl1 0.00011 -0.00004 -0.00042
Cl2 0.00174 -0.00060 -0.00197
Cl3 -0.00005 -0.00131 0.00010
Cl4 -0.00027 -0.00108 0.00043
Cl5 -0.00266 0.00026 0.00012
Cl6 -0.00054 -0.00030 -0.00067
Cl7 0.00039 -0.00015 0.00016
Cl8 0.02622 0.05797 -0.05494
Cl9 -0.00033 0.00017 -0.00039
Cl10 -0.00049 -0.00036 0.00012
Cl11 0.00159 0.00049 0.00191
Cl12 0.00017 -0.00056 0.00086
Cl13 -0.00681 -0.00729 0.00917
Cl14 -0.00039 -0.00030 0.00065
Cl15 0.00014 0.00000 0.00043
Cl16 0.00051 -0.00055 0.00108
Cl17 -0.00409 0.00003 0.00293
Cl18 -0.00039 0.00013 0.00032
Cl19 0.00033 0.00107 0.00207
Cl20 0.00145 -0.00097 0.00043
Cu1 -0.00978 -0.03809 0.00904
Ga1 -0.00056 0.00074 0.00098
Ag1 0.00000 -0.00043 0.00032
Cs1 -0.00004 0.00107 0.00076
Cs2 0.00039 -0.00150 0.00037
Cs3 -0.00017 -0.00087 -0.00050
Cs4 0.00002 0.00131 0.00008
Cs5 -0.00022 0.00020 -0.00105
Cs6 -0.00214 0.00138 0.00654
Cs7 -0.00070 -0.00105 0.00081
Cs8 0.00013 0.00018 -0.00096

Cl8 moved by 0.00429 0.00308 -0.01404; energy -97336.184207
Li1 -0.00038 0.00037 -0.00153
Na1 0.00019 -0.00069 0.00020
Na2 0.00103 -0.00023 -0.00181
Na3 0.00010 0.00004 -0.00016
Na4 0.00004 0.00002 0.00137
Na5 -0.00001 0.00033 0.00084
Na6 0.00002 0.00026 0.00119
Na7 0.00204 0.00886 -0.01947
Na8 -0.00022 -0.00092 0.00054
Cl1 0.00047 0.00011 -0.00027
Cl2 -0.00116 0.00059 0.00071
Cl3 0.00013 0.00135 -0.00093
Cl4 0.00043 0.00245 0.00063
Cl5 0.00270 -0.00098 0.00142
Cl6 0.00103 0.00071 0.00116
Cl7 0.00016 -0.00010 -0.00009
Cl8 -0.02670 -0.05520 0.05322
Cl9 0.00008 -0.00061 0.00131
Cl10 -0.00068 0.00004 -0.00075
Cl11 -0.00176 0.00076 -0.00163
Cl12 -0.00003 0.00003 -0.00175
Cl13 0.00294 0.00753 -0.00578
Cl14 0.00045 0.00006 -0.00134
Cl15 -0.00004 0.00003 -0.00060
Cl16 0.00032 -0.00048 -0.00156
Cl17 0.00448 0.00005 -0.00369
Cl18 -0.00010 -0.00029 -0.00109
Cl19 -0.00044 -0.00081 -0.00327
Cl20 -0.00137 0.00110 -0.00043
Cu1 0.01536 0.03501 -0.01230
Ga1 0.00003 -0.00046 0.00380
Ag1 0.00047 -0.00033 -0.00152
Cs1 -0.00093 0.00003 -0.00073
Cs2 -0.00049 0.00161 0.00073
Cs3 -0.00043 -0.00011 -0.00048
Cs4 0.00052 -0.00060 -0.00219
Cs5 0.00006 -0.00036 0.00139
Cs6 0.00179 -0.00008 -0.00689
Cs7 0.00012 0.00098 -0.00070
Cs8 -0.00022 -0.00006 0.00244

Cl9 moved by 0.01500 0.00000 0.00000; energy -97336.184308
Li1 0.01117 0.00839 0.00918
Na1 0.00070 -0.00002 0.00064
Na2 -0.00150 -0.00186 0.00031
Na3 0.00015 0.00006 0.00016
Na4 0.00042 -0.00007 0.00072
Na5 -0.00018 0.00030 -0.00009
Na6 -0.00009 0.00005 0.00076
Na7 -0.00009 0.00011 0.00078
Na8 -0.00032 0.00001 -0.00061
Cl1 0.00045 -0.00008 0.00025
Cl2 0.00205 0.00091 -0.00064
Cl3 0.00024 -0.00019 -0.00116
Cl4 -0.00077 0.00098 0.00014
Cl5 0.00035 0.00235 0.00118
Cl6 0.00812 0.00053 0.00289
Cl7 0.00161 0.00034 0.00081
Cl8 -0.00009 -0.00053 -0.00167
Cl9 -0.05385 -0.00772 -0.00935
Cl10 0.00041 -0.00047 -0.00066
Cl11 0.00097 0.00126 0.00015
Cl12 0.00021 -0.00028 0.00005
Cl13 -0.00251 0.00002 0.00141
Cl14 -0.00060 0.00025 -0.00052
Cl15 0.00016 -0.00002 -0.00077
Cl16 0.00051 -0.00051 0.00030
Cl17 0.00042 0.00029 -0.00006
Cl18 -0.00067 -0.00012 -0.00042
Cl19 -0.00014 0.00016 -0.00066
Cl20 -0.00099 0.00021 0.00058
Cu1 0.00339 -0.00036 -0.00169
Ga1 -0.00140 -0.00064 0.00182
Ag1 -0.00002 -0.00058 -0.00061
Cs1 0.00620 -0.00862 0.00319
Cs2 -0.00034 -0.00015 0.00085
Cs3 0.00675 0.00187 -0.00535
Cs4 0.01668 0.00821 -0.00531
Cs5 -0.00025 -0.00019 0.00012
Cs6 0.00273 -0.00393 0.00302
Cs7 0.00004 -0.00009 -0.00031
Cs8 0.00010 0.00012 0.00055

Cl9 moved by -0.01500 0.00000 0.00000; energy -97336.184312
Li1 -0.01199 -0.00897 -0.01002
Na1 -0.00063 -0.00008 -0.00012
Na2 0.00052 -0.00041 0.00036
Na3 0.00057 0.00021 -0.00073
Na4 -0.00015 0.00007 0.00018
Na5 0.00010 0.00028 0.00079
Na6 -0.00011 -0.00034 0.00018
Na7 0.00013 -0.00032 -0.00035
Na8 0.00030 -0.00008 0.00114
Cl1 0.00013 0.00014 -0.00094
Cl2 -0.00143 -0.00091 -0.00060
Cl3 -0.00017 0.00021 0.00032
Cl4 0.00090 0.00030 0.00084
Cl5 -0.00026 -0.00304 0.00036
Cl6 -0.00776 -0.00016 -0.00249
Cl7 -0.00106 -0.00060 -0.00073
Cl8 -0.00097 0.00222 -0.00089
Cl9 0.05351 0.00719 0.01077
Cl10 -0.00156 0.00015 0.00003
Cl11 -0.00116 0.00000 0.00011
Cl12 -0.00007 -0.00025 -0.00094
Cl13 -0.00126 0.00033 0.00180
Cl14 0.00067 -0.00048 -0.00017
Cl15 -0.00005 0.00005 0.00060
Cl16 0.00032 -0.00051 -0.00077
Cl17 -0.00012 -0.00021 -0.00065
Cl18 0.00017 -0.00005 -0.00035
Cl19 0.00004 0.00012 -0.00051
Cl20 0.00109 -0.00007 -0.00054
Cu1 0.00268 -0.00080 -0.00145
Ga1 0.00087 0.00090 0.00295
Ag1 0.00049 -0.00017 -0.00061
Cs1 -0.00730 0.01005 -0.00327
Cs2 0.00024 0.00024 0.00027
Cs3 -0.00768 -0.00299 0.00468
Cs4 -0.01531 -0.00706 0.00295
Cs5 0.00009 0.00003 0.00022
Cs6 -0.00295 0.00502 -0.00376
Cs7 -0.00061 0.00001 0.00043
Cs8 -0.00019 0.00000 0.00093

Cl9 moved by -0.00044 0.01499 0.00000; energy -97336.184364
Li1 0.00785 0.01240 0.00947
Na1 -0.00002 0.00046 0.00137
Na2 -0.00088 -0.00126 0.00006
Na3 0.00027 -0.00128 -0.00024
Na4 0.00006 0.00026 0.00088
Na5 -0.00002 0.00060 0.00064
Na6 -0.00009 -0.00001 0.00037
Na7 0.00031 0.00004 -0.00024
Na8 -0.00018 0.00040 0.00051
Cl1 0.00017 -0.00017 -0.00136
Cl2 -0.00099 0.00182 -0.00022
Cl3 0.00002 -0.00041 -0.00089
Cl4 0.00060 0.00206 0.00002
Cl5 0.00311 0.00552 0.00188
Cl6 0.00142 -0.00178 0.00044
Cl7 0.00056 -0.00089 0.00031
Cl8 -0.00154 0.00275 -0.00075
Cl9 -0.00569 -0.04644 0.00304
Cl10 -0.00105 -0.00022 0.00024
Cl11 -0.00048 0.00140 0.00022
Cl12 0.00002 -0.00041 -0.00130
Cl13 -0.00137 0.00192 0.00203
Cl14 0.00040 0.00037 -0.00087
Cl15 0.00010 -0.00021 -0.00047
Cl16 0.00038 -0.00053 0.00012
Cl17 0.00018 0.00016 -0.00020
Cl18 -0.00027 -0.00046 -0.00035
Cl19 -0.00009 0.00044 -0.00050
Cl20 0.00029 -0.00064 0.00131
Cu1 0.00290 -0.00211 -0.00165
Ga1 0.00002 0.00054 0.00208
Ag1 -0.00004 -0.00106 -0.00103
Cs1 -0.00986 0.01395 -0.00433
Cs2 -0.00004 -0.00034 0.00086
Cs3 0.00162 0.00127 -0.00196
Cs4 0.00716 0.00360 -0.00288
Cs5 -0.00004 -0.00031 0.00020
Cs6 -0.00449 0.01021 -0.00711
Cs7 -0.00024 -0.00110 -0.00028
Cs8 -0.00004 -0.00052 0.00056

Cl9 moved by 0.00044 -0.01499 0.00000; energy -97336.184370
Li1 -0.00890 -0.01279 -0.01035
Na1 0.00009 -0.00056 -0.00084
Na2 -0.00010 -0.00105 0.00061
Na3 0.00047 0.00156 -0.00035
Na4 0.00022 -0.00026 0.00001
Na5 -0.00007 -0.00003 0.00007
Na6 -0.00011 -0.00027 0.00058
Na7 -0.00027 -0.00026 0.00066
Na8 0.00017 -0.00046 0.00001
Cl1 0.00040 0.00023 0.00066
Cl2 0.00157 -0.00185 -0.00102
Cl3 0.00006 0.00043 0.00005
Cl4 -0.00047 -0.00077 0.00094
Cl5 -0.00311 -0.00633 -0.00036
Cl6 -0.00087 0.00219 0.00006
Cl7 -0.00002 0.00062 -0.00024
Cl8 0.00050 -0.00105 -0.00181
Cl9 0.00604 0.04616 -0.00171
Cl10 -0.00011 -0.00010 -0.00086
Cl11 0.00029 -0.00014 0.00005
Cl12 0.00012 -0.00011 0.00042
Cl13 -0.00238 -0.00156 0.00119
Cl14 -0.00034 -0.00060 0.00019
Cl15 0.00000 0.00024 0.00029
Cl16 0.00045 -0.00050 -0.00059
Cl17 0.00012 -0.00007 -0.00051
Cl18 -0.00023 0.00029 -0.00043
Cl19 -0.00001 -0.00016 -0.00067
Cl20 -0.00019 0.00079 -0.00129
Cu1 0.00315 0.00095 -0.00149
Ga1 -0.00055 -0.00024 0.00269
Ag1 0.00049 0.00030 -0.00019
Cs1 0.00841 -0.01228 0.00414
Cs2 -0.00007 0.00044 0.00026
Cs3 -0.00223 -0.00223 0.00098
Cs4 -0.00655 -0.00289 0.00075
Cs5 -0.00012 0.00015 0.00013
Cs6 0.00452 -0.00941 0.00666
Cs7 -0.00033 0.00102 0.00041
Cs8 -0.00004 0.00065 0.00092

Cl9 moved by -0.00429 -0.00308 0.01404; energy -97336.184486
Li1 0.00396 0.00412 0.00972
Na1 0.00011 0.00107 -0.00222
Na2 -0.00017 -0.00124 0.00097
Na3 0.00041 0.00066 0.00037
Na4 0.00016 0.00029 -0.00079
Na5 -0.00024 0.00028 -0.00046
Na6 0.00015 -0.00055 -0.00030
Na7 0.00073 -0.00079 -0.00049
Na8 -0.00053 0.00000 -0.00033
Cl1 0.00058 -0.00028 0.00038
Cl2 0.00060 -0.00113 -0.00128
Cl3 -0.00046 -0.00014 0.00064
Cl4 -0.00007 -0.00070 0.00060
Cl5 -0.00035 -0.00164 -0.00117
Cl6 0.00045 0.00112 -0.00119
Cl7 0.00015 0.00114 -0.00006
Cl8 -0.00086 0.00184 -0.00203
Cl9 0.00739 0.01363 -0.02776
Cl10 -0.00105 0.00043 -0.00047
Cl11 0.00000 -0.00053 -0.00043
Cl12 0.00027 -0.00040 0.00071
Cl13 -0.00189 -0.00018 0.00072
Cl14 -0.00018 -0.00104 0.00044
Cl15 -0.00018 -0.00019 0.00142
Cl16 0.00042 -0.00033 0.00016
Cl17 0.00028 0.00021 -0.00006
Cl18 -0.00012 0.00025 0.00113
Cl19 -0.00022 0.00040 0.00013
Cl20 0.00124 0.00224 0.00466
Cu1 0.00268 -0.00043 -0.00075
Ga1 0.00000 -0.00096 0.00208
Ag1 0.00018 0.00011 0.00020
Cs1 0.00219 -0.00289 0.00169
Cs2 0.00008 0.00024 -0.00018
Cs3 -0.00824 -0.00330 0.00681
Cs4 -0.01028 -0.00437 0.00222
Cs5 0.00003 0.00012 -0.00096
Cs6 0.00340 -0.00667 0.00586
Cs7 -0.00048 -0.00039 -0.00014
Cs8 -0.00012 0.00000 0.00015

Cl9 moved by 0.00429 0.00308 -0.01404; energy -97336.184473
Li1 -0.00473 -0.00440 -0.01009
Na1 -0.00004 -0.00119 0.00277
Na2 -0.00081 -0.00105 -0.00029
Na3 0.00032 -0.00038 -0.00093
Na4 0.00012 -0.00028 0.00168
Na5 0.00015 0.00029 0.00116
Na6 -0.00035 0.00027 0.00124
Na7 -0.00069 0.00058 0.00091
Na8 0.00052 -0.00007 0.00084
Cl1 -0.00001 0.00035 -0.00106
Cl2 0.00002 0.00111 0.00003
Cl3 0.00055 0.00016 -0.00148
Cl4 0.00020 0.00200 0.00038
Cl5 0.00044 0.00096 0.00271
Cl6 0.00008 -0.00070 0.00168
Cl7 0.00039 -0.00139 0.00013
Cl8 -0.00020 -0.00012 -0.00052
Cl9 -0.00752 -0.01366 0.02820
Cl10 -0.00012 -0.00075 -0.00016
Cl11 -0.00019 0.00177 0.00069
Cl12 -0.00013 -0.00013 -0.00160
Cl13 -0.00188 0.00051 0.00248
Cl14 0.00025 0.00080 -0.00113
Cl15 0.00029 0.00022 -0.00160
Cl16 0.00041 -0.00069 -0.00063
Cl17 0.00002 -0.00013 -0.00064
Cl18 -0.00038 -0.00041 -0.00189
Cl19 0.00012 -0.00013 -0.00130
Cl20 -0.00118 -0.00216 -0.00474
Cu1 0.00338 -0.00074 -0.00239
Ga1 -0.00052 0.00123 0.00270
Ag1 0.00028 -0.00086 -0.00141
Cs1 -0.00316 0.00399 -0.00162
Cs2 -0.00019 -0.00014 0.00129
Cs3 0.00716 0.00216 -0.00747
Cs4 0.01111 0.00523 -0.00430
Cs5 -0.00019 -0.00027 0.00130
Cs6 -0.00346 0.00762 -0.00655
Cs7 -0.00009 0.00032 0.00025
Cs8 0.00003 0.00012 0.00133

Cl10 moved by 0.01500 0.00000 0.00000; energy -97336.184327
Li1 -0.00027 0.00012 -0.00002
Na1 -0.00004 -0.00008 0.00025
Na2 -0.00026 -0.00086 0.00003
Na3 0.00158 -0.00298 0.00154
Na4 0.00008 0.00027 -0.00002
Na5 -0.00068 -0.00056 0.00129
Na6 0.00162 0.00069 -0.00121
Na7 -0.00009 -0.00026 -0.00012
Na8 0.00002 0.00003 0.00033
Cl1 0.00022 0.00027 -0.00101
Cl2 -0.00101 -0.00016 0.00059
Cl3 0.00004 0.00002 -0.00002
Cl4 0.00048 0.00084 0.00065
Cl5 0.00013 -0.00054 0.00050
Cl6 -0.00027 -0.00008 0.00005
Cl7 0.00249 0.00586 0.00028
Cl8 -0.00040 0.00088 -0.00114
Cl9 0.00085 -0.00066 0.00016
Cl10 -0.05036 0.00221 0.00027
Cl11 -0.00158 -0.00112 0.00058
Cl12 0.00050 -0.00036 -0.00067
Cl13 0.00655 0.00017 0.00179
Cl14 0.00057 0.00137 0.00015
Cl15 -0.00076 -0.00018 0.00013
Cl16 0.00219 0.00022 -0.00614
Cl17 0.00033 -0.00007 -0.00031
Cl18 0.00264 -0.00158 0.00125
Cl19 -0.00037 0.00060 0.00098
Cl20 0.00000 -0.00002 -0.00009
Cu1 0.00302 -0.00067 -0.00132
Ga1 0.03393 -0.00645 0.00546
Ag1 0.00218 0.00135 -0.00354
Cs1 -0.00025 0.00035 0.00105
Cs2 -0.00030 0.00001 0.00001
Cs3 0.00111 0.00108 -0.00020
Cs4 0.00022 -0.00012 -0.00243
Cs5 0.00133 0.00014 0.00044
Cs6 -0.00129 0.00071 -0.00035
Cs7 -0.00005 0.00003 0.00051
Cs8 -0.00414 -0.00046 0.00032

Cl10 moved by -0.01500 0.00000 0.00000; energy -97336.184328
Li1 -0.00035 -0.00027 -0.00035
Na1 0.00010 -0.00004 0.00029
Na2 -0.00073 -0.00143 0.00064
Na3 -0.00083 0.00327 -0.00212
Na4 0.00020 -0.00026 0.00091
Na5 0.00058 0.00114 -0.00058
Na6 -0.00182 -0.00096 0.00213
Na7 0.00013 0.00005 0.00054
Na8 -0.00003 -0.00010 0.00019
Cl1 0.00035 -0.00020 0.00032
Cl2 0.00164 0.00014 -0.00184
Cl3 0.00004 0.00001 -0.00082
Cl4 -0.00036 0.00044 0.00032
Cl5 -0.00007 -0.00017 0.00105
Cl6 0.00076 0.00049 0.00044
Cl7 -0.00204 -0.00620 -0.00021
Cl8 -0.00065 0.00084 -0.00142
Cl9 -0.00112 0.00022 0.00075
Cl10 0.05243 -0.00247 -0.00105
Cl11 0.00141 0.00239 -0.00032
Cl12 -0.00036 -0.00016 -0.00022
Cl13 -0.01033 0.00020 0.00138
Cl14 -0.00052 -0.00160 -0.00084
Cl15 0.00087 0.00022 -0.00032
Cl16 -0.00142 -0.00126 0.00575
Cl17 -0.00003 0.00015 -0.00039
Cl18 -0.00313 0.00138 -0.00199
Cl19 0.00026 -0.00033 -0.00216
Cl20 0.00009 0.00015 0.00008
Cu1 0.00303 -0.00050 -0.00181
Ga1 -0.03748 0.00671 -0.00051
Ag1 -0.00183 -0.00209 0.00234
Cs1 -0.00069 0.00076 -0.00105
Cs2 0.00019 0.00009 0.00110
Cs3 -0.00170 -0.00208 -0.00079
Cs4 0.00030 0.00084 0.00032
Cs5 -0.00151 -0.00028 -0.00008
Cs6 0.00108 0.00046 -0.00045
Cs7 -0.00052 -0.00011 -0.00039
Cs8 0.00407 0.00056 0.00114

Cl10 moved by -0.00044 0.01499 0.00000; energy -97336.184500
Li1 -0.00022 -0.00045 -0.00041
Na1 0.00003 -0.00007 0.00060
Na2 -0.00056 -0.00160 0.00042
Na3 0.00092 0.00641 -0.00248
Na4 0.00027 -0.00078 0.00037
Na5 -0.00015 0.00007 0.00088
Na6 -0.00070 0.00424 -0.00561
Na7 0.00000 -0.00027 0.00018
Na8 0.00001 -0.00013 0.00011
Cl1 0.00032 -0.00001 -0.00055
Cl2 -0.00015 -0.00006 -0.00136
Cl3 0.00001 0.00013 -0.00048
Cl4 -0.00001 0.00039 0.00019
Cl5 0.00005 0.00059 0.00059
Cl6 0.00027 0.00033 0.00078
Cl7 0.00716 -0.00016 0.00048
Cl8 -0.00052 0.00113 -0.00143
Cl9 -0.00047 -0.00027 0.00099
Cl10 0.00318 -0.02821 0.01151
Cl11 -0.00032 0.00135 0.00015
Cl12 0.00008 0.00024 -0.00040
Cl13 -0.00199 0.00052 0.00090
Cl14 0.00085 0.00306 0.00024
Cl15 0.00021 0.00112 -0.00096
Cl16 0.00192 -0.00198 -0.00014
Cl17 0.00020 0.00013 -0.00030
Cl18 -0.00160 0.00022 -0.00138
Cl19 -0.00001 -0.00040 -0.00009
Cl20 0.00002 0.00024 0.00015
Cu1 0.00299 -0.00066 -0.00109
Ga1 -0.00891 0.00998 0.00107
Ag1 -0.00153 0.00008 -0.00191
Cs1 -0.00058 0.00153 0.00045
Cs2 -0.00008 0.00026 0.00099
Cs3 -0.00052 0.00305 -0.00007
Cs4 -0.00002 0.00085 -0.00135
Cs5 0.00071 -0.00115 -0.00094
Cs6 -0.00009 -0.00038 -0.00045
Cs7 -0.00023 0.00005 0.00024
Cs8 -0.00054 0.00059 0.00009

Cl10 moved by 0.00044 -0.01499 0.00000; energy -97336.184504
Li1 -0.00040 0.00031 0.00004
Na1 0.00003 -0.00004 -0.00007
Na2 -0.00042 -0.00068 0.00026
Na3 -0.00013 -0.00556 0.00163
Na4 0.00000 0.00078 0.00051
Na5 0.00006 0.00049 -0.00018
Na6 0.00053 -0.00453 0.00674
Na7 0.00004 0.00006 0.00024
Na8 -0.00002 0.00005 0.00041
Cl1 0.00025 0.00008 -0.00014
Cl2 0.00074 0.00003 0.00012
Cl3 0.00007 -0.00011 -0.00035
Cl4 0.00014 0.00090 0.00079
Cl5 0.00002 -0.00131 0.00094
Cl6 0.00021 0.00009 -0.00030
Cl7 -0.00673 -0.00017 -0.00041
Cl8 -0.00053 0.00057 -0.00113
Cl9 0.00021 -0.00016 -0.00007
Cl10 -0.00453 0.02779 -0.01195
Cl11 0.00009 -0.00012 0.00011
Cl12 0.00006 -0.00077 -0.00049
Cl13 -0.00173 -0.00019 0.00232
Cl14 -0.00075 -0.00326 -0.00091
Cl15 -0.00011 -0.00109 0.00079
Cl16 -0.00106 0.00096 -0.00037
Cl17 0.00010 -0.00005 -0.00041
Cl18 0.00112 -0.00038 0.00063
Cl19 -0.00009 0.00067 -0.00108
Cl20 0.00008 -0.00012 -0.00016
Cu1 0.00306 -0.00050 -0.00205
Ga1 0.00848 -0.00979 0.00372
Ag1 0.00200 -0.00081 0.00065
Cs1 -0.00039 -0.00042 -0.00040
Cs2 -0.00003 -0.00016 0.00012
Cs3 -0.00004 -0.00442 -0.00098
Cs4 0.00056 -0.00013 -0.00077
Cs5 -0.00086 0.00100 0.00127
Cs6 -0.00013 0.00156 -0.00035
Cs7 -0.00034 -0.00012 -0.00011
Cs8 0.00043 -0.00046 0.00139

Cl10 moved by -0.00429 -0.00308 0.01404; energy -97336.184401
Li1 -0.00021 -0.00017 -0.00062
Na1 0.00018 -0.00014 -0.00050
Na2 -0.00064 -0.00096 0.00014
Na3 -0.00034 -0.00170 0.00204
Na4 0.00003 0.00038 0.00050
Na5 0.00024 0.00115 -0.00011
Na6 0.00104 -0.00772 0.01733
Na7 -0.00007 -0.00042 -0.00035
Na8 -0.00004 -0.00016 -0.00017
Cl1 0.00046 -0.00016 0.00110
Cl2 0.00213 -0.00036 -0.00044
Cl3 0.00013 0.00004 -0.00008
Cl4 -0.00053 0.00040 0.00121
Cl5 -0.00013 -0.00085 0.00121
Cl6 0.00053 0.00077 0.00056
Cl7 -0.00188 -0.00179 -0.00145
Cl8 -0.00053 0.00056 -0.00089
Cl9 -0.00067 0.00043 0.00030
Cl10 0.01425 0.01608 -0.03653
Cl11 0.00046 0.00076 -0.00041
Cl12 -0.00013 -0.00031 -0.00039
Cl13 -0.00498 -0.00022 0.00178
Cl14 -0.00018 -0.00068 -0.00144
Cl15 0.00010 -0.00108 0.00036
Cl16 -0.00772 0.00021 0.00256
Cl17 0.00021 0.00019 0.00020
Cl18 0.00041 -0.00065 -0.00040
Cl19 0.00046 0.00107 0.00155
Cl20 -0.00011 0.00022 0.00057
Cu1 0.00300 -0.00034 -0.00206
Ga1 -0.00472 -0.00138 0.01026
Ag1 0.00112 -0.00224 0.00097
Cs1 -0.00125 0.00022 0.00288
Cs2 -0.00017 0.00027 -0.00037
Cs3 -0.00078 -0.00094 0.00072
Cs4 -0.00020 0.00007 -0.00094
Cs5 -0.00005 -0.00100 0.00043
Cs6 0.00025 0.00089 0.00007
Cs7 -0.00017 0.00010 -0.00124
Cs8 0.00050 -0.00053 0.00164

Cl10 moved by 0.00429 0.00308 -0.01404; energy -97336.184409
Li1 -0.00041 0.00002 0.00025
Na1 -0.00012 0.00003 0.00104
Na2 -0.00034 -0.00133 0.00053
Na3 0.00109 0.00220 -0.00269
Na4 0.00025 -0.00037 0.00040
Na5 -0.00032 -0.00057 0.00083
Na6 -0.00104 0.00689 -0.01531
Na7 0.00011 0.00020 0.00077
Na8 0.00003 0.00009 0.00069
Cl1 0.00011 0.00023 -0.00181
Cl2 -0.00156 0.00035 -0.00082
Cl3 -0.00004 -0.00002 -0.00076
Cl4 0.00067 0.00088 -0.00024
Cl5 0.00020 0.00014 0.00034
Cl6 -0.00005 -0.00037 -0.00008
Cl7 0.00241 0.00155 0.00150
Cl8 -0.00053 0.00116 -0.00167
Cl9 0.00041 -0.00087 0.00063
Cl10 -0.01537 -0.01608 0.03507
Cl11 -0.00066 0.00049 0.00069
Cl12 0.00027 -0.00022 -0.00051
Cl13 0.00130 0.00057 0.00144
Cl14 0.00025 0.00044 0.00075
Cl15 0.00000 0.00111 -0.00055
Cl16 0.00830 -0.00123 -0.00287
Cl17 0.00009 -0.00010 -0.00091
Cl18 -0.00091 0.00049 -0.00038
Cl19 -0.00056 -0.00078 -0.00271
Cl20 0.00020 -0.00009 -0.00059
Cu1 0.00306 -0.00082 -0.00108
Ga1 0.00400 0.00160 -0.00547
Ag1 -0.00064 0.00149 -0.00222
Cs1 0.00038 0.00088 -0.00316
Cs2 0.00006 -0.00017 0.00149
Cs3 0.00018 -0.00002 -0.00171
Cs4 0.00074 0.00065 -0.00118
Cs5 -0.00011 0.00085 -0.00007
Cs6 -0.00047 0.00029 -0.00088
Cs7 -0.00040 -0.00018 0.00137
Cs8 -0.00059 0.00065 -0.00015

Cl11 moved by 0.01500 0.00000 0.00000; energy -97336.184361
Li1 -0.00076 -0.00088 0.00005
Na1 -0.00002 -0.00019 0.00000
Na2 0.00172 -0.00117 0.00122
Na3 0.01057 -0.00492 -0.00118
Na4 -0.00040 -0.00039 0.00002
Na5 0.00013 0.00042 0.00073
Na6 -0.00007 -0.00034 0.00025
Na7 0.00003 0.00007 -0.00026
Na8 0.00006 -0.00009 0.00056
Cl1 0.00024 0.00006 -0.00037
Cl2 -0.00201 -0.00081 -0.00038
Cl3 0.00009 0.00005 -0.00021
Cl4 0.00013 0.00088 0.00082
Cl5 0.00420 -0.00004 -0.00247
Cl6 0.00001 0.00077 -0.00026
Cl7 -0.00029 0.00072 -0.00032
Cl8 0.00042 0.00061 0.00073
Cl9 0.00093 -0.00056 0.00080
Cl10 -0.00209 -0.00041 -0.00023
Cl11 -0.04679 -0.00576 -0.00178
Cl12 0.00048 -0.00017 -0.00123
Cl13 0.00045 0.00116 0.00192
Cl14 0.00518 0.00034 0.00236
Cl15 -0.00019 0.00028 0.00034
Cl16 0.00026 -0.00054 -0.00106
Cl17 -0.00004 0.00003 -0.00047
Cl18 0.00022 -0.00004 -0.00031
Cl19 0.00003 0.00002 -0.00038
Cl20 0.00022 0.00016 0.00010
Cu1 0.00351 -0.00058 -0.00097
Ga1 0.00195 0.00026 0.00509
Ag1 0.00569 0.01010 -0.00336
Cs1 -0.00090 0.00054 0.00013
Cs2 0.00004 0.00003 0.00044
Cs3 0.00378 0.00369 0.00026
Cs4 0.00057 0.00039 -0.00144
Cs5 0.00123 -0.00014 0.00028
Cs6 0.01269 -0.00386 -0.00088
Cs7 -0.00053 0.00021 0.00027
Cs8 -0.00074 0.00010 0.00117

Cl11 moved by -0.01500 0.00000 0.00000; energy -97336.184365
Li1 0.00015 0.00073 -0.00042
Na1 0.00009 0.00007 0.00053
Na2 -0.00269 -0.00112 -0.00057
Na3 -0.00912 0.00467 0.00051
Na4 0.00068 0.00038 0.00086
Na5 -0.00022 0.00015 -0.00002
Na6 -0.00012 0.00006 0.00069
Na7 0.00000 -0.00029 0.00068
Na8 -0.00008 0.00001 -0.00004
Cl1 0.00033 0.00001 -0.00032
Cl2 0.00260 0.00083 -0.00081
Cl3 0.00000 -0.00002 -0.00062
Cl4 0.00000 0.00040 0.00016
Cl5 -0.00408 -0.00067 0.00395
Cl6 0.00047 -0.00036 0.00074
Cl7 0.00083 -0.00097 0.00039
Cl8 -0.00147 0.00110 -0.00331
Cl9 -0.00119 0.00014 0.00010
Cl10 0.00090 0.00009 -0.00040
Cl11 0.04646 0.00739 0.00218
Cl12 -0.00033 -0.00035 0.00035
Cl13 -0.00425 -0.00084 0.00129
Cl14 -0.00503 -0.00058 -0.00297
Cl15 0.00029 -0.00025 -0.00052
Cl16 0.00056 -0.00048 0.00056
Cl17 0.00034 0.00005 -0.00023
Cl18 -0.00072 -0.00012 -0.00045
Cl19 -0.00013 0.00025 -0.00078
Cl20 -0.00013 -0.00004 -0.00012
Cu1 0.00254 -0.00058 -0.00217
Ga1 -0.00243 0.00003 -0.00031
Ag1 -0.00526 -0.01126 0.00208
Cs1 -0.00005 0.00056 -0.00010
Cs2 -0.00015 0.00007 0.00067
Cs3 -0.00422 -0.00445 -0.00122
Cs4 -0.00004 0.00033 -0.00067
Cs5 -0.00139 -0.00001 0.00005
Cs6 -0.01372 0.00532 0.00010
Cs7 -0.00003 -0.00028 -0.00014
Cs8 0.00064 0.00003 0.00030

Cl11 moved by -0.00044 0.01499 0.00000; energy -97336.184317
Li1 -0.00066 0.00008 0.00024
Na1 0.00004 -0.00024 0.00000
Na2 -0.00078 0.00125 0.00232
Na3 -0.00710 0.00682 0.00062
Na4 0.00003 0.00000 0.00005
Na5 0.00006 -0.00044 0.00005
Na6 0.00015 -0.00080 0.00044
Na7 0.00004 -0.00003 0.00037
Na8 -0.00001 -0.00010 0.00047
Cl1 0.00019 0.00043 -0.00016
Cl2 -0.00199 0.00505 0.00794
Cl3 -0.00001 0.00018 -0.00022
Cl4 0.00015 0.00075 0.00073
Cl5 0.00050 -0.00181 0.00012
Cl6 0.00067 0.00130 -0.00102
Cl7 -0.00014 0.00969 0.00024
Cl8 -0.00124 -0.00043 -0.00197
Cl9 0.00047 0.00058 -0.00041
Cl10 -0.00230 0.00054 -0.00056
Cl11 -0.00502 -0.05327 -0.00867
Cl12 -0.00009 -0.00050 0.00011
Cl13 -0.00094 0.00036 0.00182
Cl14 -0.00030 -0.00171 -0.00007
Cl15 0.00001 0.00032 0.00069
Cl16 0.00008 0.00014 -0.00294
Cl17 0.00017 -0.00035 -0.00057
Cl18 0.00010 0.00052 0.00012
Cl19 -0.00011 -0.00002 -0.00070
Cl20 0.00017 -0.00006 -0.00038
Cu1 0.00335 0.00037 -0.00132
Ga1 0.00339 -0.00126 0.00565
Ag1 0.01260 0.02457 -0.00104
Cs1 -0.00011 -0.00045 -0.00006
Cs2 -0.00019 0.00001 0.00000
Cs3 0.00422 0.00443 0.00015
Cs4 0.00030 -0.00106 -0.00113
Cs5 -0.00046 0.00169 -0.00214
Cs6 -0.00456 0.00275 -0.00021
Cs7 -0.00023 0.00027 0.00021
Cs8 -0.00047 0.00045 0.00123

Cl11 moved by 0.00044 -0.01499 0.00000; energy -97336.184289
Li1 0.00004 -0.00022 -0.00060
Na1 0.00002 0.00012 0.00053
Na2 -0.00020 -0.00351 -0.00166
Na3 0.00820 -0.00668 -0.00123
Na4 0.00024 0.00001 0.00085
Na5 -0.00014 0.00102 0.00064
Na6 -0.00035 0.00051 0.00050
Na7 0.00000 -0.00018 0.00005
Na8 0.00000 0.00003 0.00006
Cl1 0.00038 -0.00036 -0.00053
Cl2 0.00264 -0.00514 -0.00936
Cl3 0.00009 -0.00016 -0.00062
Cl4 -0.00002 0.00054 0.00025
Cl5 -0.00046 0.00109 0.00145
Cl6 -0.00017 -0.00088 0.00148
Cl7 0.00068 -0.00993 -0.00015
Cl8 0.00020 0.00213 -0.00057
Cl9 -0.00072 -0.00102 0.00132
Cl10 0.00112 -0.00084 -0.00007
Cl11 0.00543 0.05642 0.00941
Cl12 0.00023 -0.00004 -0.00101
Cl13 -0.00283 -0.00003 0.00139
Cl14 0.00033 0.00147 -0.00064
Cl15 0.00009 -0.00030 -0.00086
Cl16 0.00075 -0.00114 0.00249
Cl17 0.00014 0.00043 -0.00013
Cl18 -0.00060 -0.00068 -0.00087
Cl19 0.00001 0.00030 -0.00047
Cl20 -0.00007 0.00019 0.00036
Cu1 0.00271 -0.00154 -0.00182
Ga1 -0.00395 0.00140 -0.00086
Ag1 -0.01330 -0.02717 -0.00053
Cs1 -0.00085 0.00155 0.00009
Cs2 0.00009 0.00009 0.00111
Cs3 -0.00458 -0.00514 -0.00109
Cs4 0.00023 0.00177 -0.00097
Cs5 0.00031 -0.00183 0.00250
Cs6 0.00430 -0.00159 -0.00060
Cs7 -0.00034 -0.00035 -0.00009
Cs8 0.00039 -0.00034 0.00025

Cl11 moved by -0.00429 -0.00308 0.01404; energy -97336.184537
Li1 0.00026 0.00075 -0.00085
Na1 0.00001 -0.00022 -0.00028
Na2 -0.00109 -0.00151 0.00100
Na3 -0.00210 0.00074 0.00234
Na4 0.00029 -0.00026 0.00023
Na5 0.00013 -0.00018 -0.00019
Na6 -0.00030 -0.00007 0.00049
Na7 -0.00017 0.00013 -0.00073
Na8 0.00010 0.00005 -0.00083
Cl1 0.00019 0.00017 0.00035
Cl2 0.00021 0.00566 0.00321
Cl3 0.00011 0.00002 0.00016
Cl4 0.00017 0.00093 0.00078
Cl5 -0.00406 -0.00045 0.00296
Cl6 -0.00033 -0.00111 0.00118
Cl7 0.00051 -0.00273 -0.00025
Cl8 0.00150 0.00103 0.00066
Cl9 -0.00054 -0.00020 0.00000
Cl10 0.00063 -0.00019 -0.00070
Cl11 0.01259 0.00532 -0.01999
Cl12 -0.00087 0.00012 0.00057
Cl13 -0.00245 0.00019 0.00076
Cl14 0.00108 0.00020 -0.00098
Cl15 0.00045 0.00055 0.00010
Cl16 0.00043 -0.00088 0.00063
Cl17 0.00006 -0.00012 0.00080
Cl18 -0.00046 -0.00003 -0.00036
Cl19 0.00040 -0.00031 0.00017
Cl20 -0.00011 0.00001 0.00155
Cu1 0.00288 -0.00137 -0.00112
Ga1 -0.00148 -0.00086 0.00138
Ag1 -0.00295 -0.00449 0.00040
Cs1 -0.00002 0.00037 0.00018
Cs2 -0.00016 -0.00010 -0.00032
Cs3 -0.00188 -0.00197 0.00063
Cs4 -0.00018 0.00066 -0.00064
Cs5 0.00030 -0.00186 0.00631
Cs6 -0.00345 0.00159 0.00112
Cs7 -0.00013 -0.00008 -0.00115
Cs8 0.00043 0.00051 0.00043

Cl11 moved by 0.00429 0.00308 -0.01404; energy -97336.184535
Li1 -0.00088 -0.00090 0.00048
Na1 0.00005 0.00010 0.00081
Na2 0.00019 -0.00072 -0.00080
Na3 0.00282 -0.00046 -0.00289
Na4 -0.00001 0.00026 0.00067
Na5 -0.00022 0.00075 0.00090
Na6 0.00011 -0.00021 0.00046
Na7 0.00021 -0.00034 0.00115
Na8 -0.00011 -0.00012 0.00135
Cl1 0.00038 -0.00010 -0.00104
Cl2 0.00037 -0.00575 -0.00445
Cl3 -0.00003 0.00000 -0.00100
Cl4 -0.00003 0.00035 0.00020
Cl5 0.00420 -0.00027 -0.00144
Cl6 0.00083 0.00154 -0.00070
Cl7 0.00003 0.00247 0.00032
Cl8 -0.00258 0.00067 -0.00324
Cl9 0.00028 -0.00024 0.00092
Cl10 -0.00180 -0.00012 0.00007
Cl11 -0.01303 -0.00405 0.02044
Cl12 0.00100 -0.00064 -0.00146
Cl13 -0.00130 0.00016 0.00245
Cl14 -0.00103 -0.00043 0.00027
Cl15 -0.00034 -0.00051 -0.00029
Cl16 0.00039 -0.00015 -0.00113
Cl17 0.00024 0.00020 -0.00150
Cl18 -0.00004 -0.00014 -0.00041
Cl19 -0.00050 0.00058 -0.00133
Cl20 0.00020 0.00013 -0.00155
Cu1 0.00318 0.00022 -0.00202
Ga1 0.00098 0.00113 0.00343
Ag1 0.00345 0.00382 -0.00172
Cs1 -0.00094 0.00073 -0.00016
Cs2 0.00005 0.00020 0.00144
Cs3 0.00127 0.00099 -0.00160
Cs4 0.00071 0.00006 -0.00147
Cs5 -0.00039 0.00159 -0.00553
Cs6 0.00325 -0.00041 -0.00196
Cs7 -0.00044 0.00001 0.00127
Cs8 -0.00052 -0.00039 0.00106

Cl12 moved by 0.01500 0.00000 0.00000; energy -97336.184424
Li1 -0.00016 -0.00003 -0.00067
Na1 -0.00124 -0.00028 -0.00048
Na2 -0.00050 -0.00119 0.00065
Na3 -0.00019 -0.00012 -0.00066
Na4 0.01008 -0.00312 -0.00021
Na5 0.00439 0.00572 0.00033
Na6 -0.00093 -0.00033 0.00065
Na7 -0.00081 -0.00081 0.00065
Na8 0.00273 -0.00004 0.00057
Cl1 -0.00032 0.00147 0.00120
Cl2 0.00029 -0.00007 -0.00087
Cl3 0.00268 -0.00081 -0.00364
Cl4 0.00031 0.00053 0.00053
Cl5 0.00010 -0.00040 0.00103
Cl6 0.00002 0.00019 0.00025
Cl7 0.00033 0.00032 -0.00043
Cl8 -0.00053 0.00093 -0.00115
Cl9 0.00001 -0.00027 0.00071
Cl10 -0.00015 -0.00014 -0.00039
Cl11 0.00030 0.00048 -0.00078
Cl12 -0.03850 0.00055 -0.00184
Cl13 -0.00217 0.00026 0.00184
Cl14 0.00574 0.00204 0.00262
Cl15 0.00312 0.00109 0.00004
Cl16 0.00013 -0.00064 -0.00053
Cl17 -0.00061 0.00057 -0.00086
Cl18 0.00092 -0.00262 -0.00012
Cl19 0.00100 -0.00028 -0.00036
Cl20 0.00083 -0.00014 0.00124
Cu1 0.00310 -0.00059 -0.00165
Ga1 -0.00046 -0.00006 0.00269
Ag1 0.00050 -0.00018 -0.00040
Cs1 -0.00058 0.00055 -0.00022
Cs2 0.00007 0.00045 0.00099
Cs3 -0.00112 -0.00036 -0.00052
Cs4 0.00033 0.00044 -0.00060
Cs5 0.00867 -0.00484 -0.00029
Cs6 0.00137 0.00057 -0.00007
Cs7 -0.00025 0.00012 -0.00027
Cs8 0.00149 0.00102 0.00105

Cl12 moved by -0.01500 0.00000 0.00000; energy -97336.184419
Li1 -0.00046 -0.00011 0.00030
Na1 0.00131 0.00016 0.00101
Na2 -0.00048 -0.00110 0.00002
Na3 0.00092 0.00040 0.00010
Na4 -0.01081 0.00353 0.00116
Na5 -0.00449 -0.00500 0.00038
Na6 0.00073 0.00005 0.00030
Na7 0.00084 0.00060 -0.00024
Na8 -0.00275 -0.00003 -0.00007
Cl1 0.00087 -0.00142 -0.00191
Cl2 0.00032 0.00005 -0.00038
Cl3 -0.00262 0.00085 0.00284
Cl4 -0.00018 0.00075 0.00045
Cl5 -0.00003 -0.00031 0.00051
Cl6 0.00047 0.00022 0.00023
Cl7 0.00021 -0.00059 0.00051
Cl8 -0.00052 0.00078 -0.00140
Cl9 -0.00027 -0.00017 0.00021
Cl10 -0.00102 -0.00018 -0.00024
Cl11 -0.00051 0.00077 0.00103
Cl12 0.03920 -0.00128 0.00103
Cl13 -0.00160 0.00009 0.00137
Cl14 -0.00576 -0.00230 -0.00339
Cl15 -0.00299 -0.00104 -0.00022
Cl16 0.00070 -0.00039 0.00006
Cl17 0.00092 -0.00047 0.00014
Cl18 -0.00140 0.00246 -0.00064
Cl19 -0.00109 0.00054 -0.00080
Cl20 -0.00075 0.00026 -0.00124
Cu1 0.00296 -0.00057 -0.00149
Ga1 -0.00006 0.00034 0.00210
Ag1 -0.00004 -0.00057 -0.00082
Cs1 -0.00038 0.00056 0.00025
Cs2 -0.00019 -0.00035 0.00013
Cs3 0.00052 -0.00064 -0.00045
Cs4 0.00020 0.00029 -0.00151
Cs5 -0.00829 0.00436 0.00057
Cs6 -0.00158 0.00061 -0.00074
Cs7 -0.00031 -0.00019 0.00039
Cs8 -0.00159 -0.00093 0.00042

Cl12 moved by -0.00044 0.01499 0.00000; energy -97336.184428
Li1 -0.00030 0.00011 0.00008
Na1 -0.00039 0.00039 -0.00010
Na2 -0.00050 -0.00110 0.00080
Na3 0.00031 -0.00007 -0.00067
Na4 -0.00327 0.00427 0.00074
Na5 0.00501 0.01561 0.00046
Na6 0.00036 -0.00118 0.00036
Na7 -0.00044 0.00033 0.00073
Na8 -0.00014 0.00301 0.00006
Cl1 0.00190 0.00234 0.00355
Cl2 0.00017 0.00025 -0.00039
Cl3 -0.00079 -0.00108 0.00053
Cl4 0.00018 0.00101 0.00082
Cl5 -0.00007 -0.00044 0.00071
Cl6 0.00024 -0.00021 0.00008
Cl7 0.00086 0.00191 -0.00081
Cl8 -0.00034 0.00089 -0.00153
Cl9 -0.00015 -0.00037 0.00027
Cl10 -0.00070 0.00034 -0.00028
Cl11 -0.00002 0.00040 0.00055
Cl12 0.00190 -0.03786 -0.00219
Cl13 -0.00203 0.00021 0.00210
Cl14 0.00056 -0.00144 0.00075
Cl15 0.00112 -0.00031 -0.00010
Cl16 0.00037 0.00079 -0.00020
Cl17 0.00069 0.00188 -0.00294
Cl18 -0.00350 0.00545 -0.00118
Cl19 0.00019 0.00112 -0.00102
Cl20 -0.00030 -0.00047 -0.00059
Cu1 0.00309 -0.00076 -0.00185
Ga1 -0.00033 -0.00154 0.00219
Ag1 0.00045 -0.00054 -0.00069
Cs1 -0.00058 0.00045 -0.00044
Cs2 0.00039 -0.00143 -0.00006
Cs3 -0.00023 -0.00006 -0.00008
Cs4 0.00029 0.00030 -0.00109
Cs5 -0.00510 0.00348 0.00038
Cs6 -0.00015 0.00192 -0.00051
Cs7 -0.00010 -0.00100 0.00028
Cs8 0.00131 0.00341 0.00126

Cl12 moved by 0.00044 -0.01499 0.00000; energy -97336.184440
Li1 -0.00032 -0.00026 -0.00045
Na1 0.00046 -0.00049 0.00063
Na2 -0.00048 -0.00119 -0.00014
Na3 0.00042 0.00034 0.00009
Na4 0.00341 -0.00426 0.00015
Na5 -0.00457 -0.01386 0.00023
Na6 -0.00055 0.00091 0.00059
Na7 0.00047 -0.00056 -0.00031
Na8 0.00013 -0.00308 0.00044
Cl1 -0.00131 -0.00227 -0.00420
Cl2 0.00043 -0.00028 -0.00085
Cl3 0.00089 0.00108 -0.00139
Cl4 -0.00005 0.00027 0.00015
Cl5 0.00013 -0.00027 0.00084
Cl6 0.00024 0.00063 0.00040
Cl7 -0.00032 -0.00217 0.00087
Cl8 -0.00072 0.00082 -0.00102
Cl9 -0.00011 -0.00007 0.00065
Cl10 -0.00047 -0.00066 -0.00035
Cl11 -0.00017 0.00085 -0.00028
Cl12 -0.00218 0.03651 0.00138
Cl13 -0.00173 0.00014 0.00110
Cl14 -0.00046 0.00124 -0.00143
Cl15 -0.00102 0.00033 -0.00007
Cl16 0.00046 -0.00182 -0.00028
Cl17 -0.00040 -0.00181 0.00227
Cl18 0.00295 -0.00557 0.00040
Cl19 -0.00030 -0.00084 -0.00014
Cl20 0.00038 0.00060 0.00058
Cu1 0.00297 -0.00040 -0.00128
Ga1 -0.00021 0.00183 0.00259
Ag1 0.00000 -0.00023 -0.00053
Cs1 -0.00038 0.00066 0.00047
Cs2 -0.00049 0.00154 0.00117
Cs3 -0.00038 -0.00092 -0.00090
Cs4 0.00024 0.00043 -0.00101
Cs5 0.00510 -0.00368 -0.00005
Cs6 -0.00006 -0.00075 -0.00030
Cs7 -0.00047 0.00093 -0.00016
Cs8 -0.00154 -0.00366 0.00013

Cl12 moved by -0.00429 -0.00308 0.01404; energy -97336.184504
Li1 -0.00060 0.00004 -0.00114
Na1 0.00018 -0.00053 0.00062
Na2 -0.00036 -0.00092 -0.00102
Na3 0.00059 -0.00012 -0.00063
Na4 -0.00255 0.00017 0.00353
Na5 -0.00236 -0.00446 0.00305
Na6 -0.00008 0.00007 0.00089
Na7 0.00091 0.00086 -0.00039
Na8 -0.00054 -0.00069 0.00813
Cl1 0.00176 0.00280 0.00107
Cl2 0.00012 0.00014 0.00027
Cl3 -0.00373 0.00138 0.00250
Cl4 0.00010 0.00105 0.00116
Cl5 0.00028 -0.00040 0.00169
Cl6 0.00035 0.00014 0.00155
Cl7 -0.00029 -0.00191 0.00056
Cl8 -0.00084 0.00080 -0.00005
Cl9 0.00029 -0.00096 0.00155
Cl10 -0.00090 -0.00023 -0.00030
Cl11 -0.00096 0.00121 0.00121
Cl12 0.00964 0.00536 -0.02531
Cl13 -0.00171 0.00055 0.00200
Cl14 0.00086 0.00042 -0.00123
Cl15 -0.00102 -0.00017 -0.00128
Cl16 0.00046 -0.00065 -0.00113
Cl17 -0.00029 -0.00309 0.00206
Cl18 0.00062 -0.00109 -0.00155
Cl19 -0.00049 -0.00003 -0.00130
Cl20 0.00082 -0.00040 0.00049
Cu1 0.00309 -0.00071 -0.00204
Ga1 0.00006 0.00126 0.00325
Ag1 0.00022 -0.00095 -0.00131
Cs1 -0.00067 0.00045 -0.00079
Cs2 0.00034 -0.00030 0.00060
Cs3 -0.00019 -0.00016 -0.00091
Cs4 0.00048 0.00035 -0.00231
Cs5 -0.00243 0.00075 0.00185
Cs6 -0.00003 0.00003 0.00253
Cs7 -0.00079 0.00015 -0.00006
Cs8 -0.00035 -0.00020 0.00220

Cl12 moved by 0.00429 0.00308 -0.01404; energy -97336.184519
Li1 -0.00002 -0.00019 0.00077
Na1 -0.00011 0.00041 -0.00008
Na2 -0.00063 -0.00136 0.00169
Na3 0.00014 0.00040 0.00005
Na4 0.00281 -0.00016 -0.00267
Na5 0.00229 0.00510 -0.00229
Na6 -0.00012 -0.00035 0.00006
Na7 -0.00087 -0.00107 0.00082
Na8 0.00059 0.00059 -0.00677
Cl1 -0.00118 -0.00272 -0.00178
Cl2 0.00049 -0.00017 -0.00151
Cl3 0.00375 -0.00133 -0.00330
Cl4 0.00004 0.00023 -0.00019
Cl5 -0.00021 -0.00031 -0.00015
Cl6 0.00014 0.00027 -0.00106
Cl7 0.00084 0.00166 -0.00049
Cl8 -0.00021 0.00091 -0.00251
Cl9 -0.00056 0.00053 -0.00063
Cl10 -0.00027 -0.00008 -0.00032
Cl11 0.00078 0.00003 -0.00095
Cl12 -0.00948 -0.00597 0.02376
Cl13 -0.00205 -0.00020 0.00121
Cl14 -0.00078 -0.00064 0.00057
Cl15 0.00113 0.00019 0.00110
Cl16 0.00037 -0.00038 0.00067
Cl17 0.00059 0.00312 -0.00273
Cl18 -0.00111 0.00091 0.00079
Cl19 0.00039 0.00031 0.00012
Cl20 -0.00073 0.00053 -0.00051
Cu1 0.00297 -0.00045 -0.00109
Ga1 -0.00060 -0.00098 0.00151
Ag1 0.00024 0.00020 0.00010
Cs1 -0.00030 0.00066 0.00082
Cs2 -0.00045 0.00041 0.00053
Cs3 -0.00042 -0.00083 -0.00008
Cs4 0.00005 0.00037 0.00020
Cs5 0.00226 -0.00092 -0.00149
Cs6 -0.00025 0.00117 -0.00366
Cs7 0.00022 -0.00022 0.00018
Cs8 0.00027 0.00034 -0.00072

Cl13 moved by 0.01500 0.00000 0.00000; energy -97336.184298
Li1 0.00010 0.00048 -0.00066
Na1 0.00024 0.00016 0.00017
Na2 -0.00166 -0.00155 0.00051
Na3 -0.00419 0.00106 0.00064
Na4 0.00026 0.00034 0.00080
Na5 0.00014 0.00066 -0.00004
Na6 -0.00045 -0.00007 0.00049
Na7 -0.00004 -0.00031 0.00074
Na8 -0.00008 -0.00010 0.00008
Cl1 0.00029 -0.00022 0.00045
Cl2 0.00405 -0.00053 -0.00175
Cl3 0.00013 -0.00002 -0.00058
Cl4 -0.00110 0.00025 -0.00242
Cl5 0.00233 -0.00447 0.00390
Cl6 0.00107 0.00054 0.00028
Cl7 -0.00002 -0.00355 0.00005
Cl8 -0.00082 0.00484 -0.00568
Cl9 -0.00075 0.00027 0.00037
Cl10 0.00786 -0.00006 -0.00106
Cl11 0.00228 0.00166 0.00046
Cl12 -0.00022 -0.00042 -0.00039
Cl13 -0.05366 -0.01201 0.02518
Cl14 0.00126 -0.00220 -0.00271
Cl15 0.00032 -0.00026 -0.00013
Cl16 0.00044 -0.00138 0.00357
Cl17 0.00036 0.00015 -0.00050
Cl18 -0.00032 -0.00003 -0.00053
Cl19 0.00017 0.00030 -0.00076
Cl20 -0.00023 0.00014 0.00025
Cu1 0.01871 0.00931 -0.02968
Ga1 0.00112 0.00255 0.00163
Ag1 0.01866 -0.00089 0.00347
Cs1 0.00275 0.00331 0.00271
Cs2 -0.00021 0.00012 0.00085
Cs3 -0.00104 -0.00031 -0.00014
Cs4 0.00024 0.00104 -0.00063
Cs5 -0.00053 -0.00043 -0.00012
Cs6 0.00185 0.00214 -0.00050
Cs7 0.00004 -0.00019 -0.00054
Cs8 0.00064 -0.00031 0.00221

Cl13 moved by -0.01500 0.00000 0.00000; energy -97336.184362
Li1 -0.00073 -0.00063 0.00029
Na1 -0.00019 -0.00029 0.00035
Na2 0.00070 -0.00074 0.00017
Na3 0.00484 -0.00077 -0.00120
Na4 0.00001 -0.00034 0.00009
Na5 -0.00023 -0.00008 0.00074
Na6 0.00025 -0.00021 0.00044
Na7 0.00008 0.00010 -0.00033
Na8 0.00007 0.00003 0.00045
Cl1 0.00028 0.00029 -0.00115
Cl2 -0.00341 0.00050 0.00049
Cl3 -0.00005 0.00004 -0.00025
Cl4 0.00122 0.00108 0.00348
Cl5 -0.00228 0.00384 -0.00241
Cl6 -0.00059 -0.00013 0.00020
Cl7 0.00054 0.00325 0.00002
Cl8 -0.00027 -0.00312 0.00316
Cl9 0.00050 -0.00070 0.00055
Cl10 -0.00902 -0.00030 0.00045
Cl11 -0.00242 -0.00038 -0.00019
Cl12 0.00035 -0.00011 -0.00051
Cl13 0.04839 0.01213 -0.02129
Cl14 -0.00119 0.00200 0.00206
Cl15 -0.00021 0.00029 -0.00005
Cl16 0.00037 0.00035 -0.00400
Cl17 -0.00007 -0.00007 -0.00021
Cl18 -0.00017 -0.00013 -0.00023
Cl19 -0.00027 -0.00002 -0.00040
Cl20 0.00032 -0.00001 -0.00026
Cu1 -0.01281 -0.01026 0.02567
Ga1 -0.00151 -0.00233 0.00320
Ag1 -0.01643 0.00021 -0.00451
Cs1 -0.00385 -0.00234 -0.00282
Cs2 0.00012 -0.00002 0.00026
Cs3 0.00043 -0.00067 -0.00085
Cs4 0.00031 -0.00032 -0.00148
Cs5 0.00037 0.00027 0.00046
Cs6 -0.00208 -0.00096 -0.00030
Cs7 -0.00062 0.00012 0.00066
Cs8 -0.00075 0.00043 -0.00075

Cl13 moved by -0.00044 0.01499 0.00000; energy -97336.184521
Li1 -0.00044 -0.00096 -0.00013
Na1 0.00010 -0.00038 0.00004
Na2 -0.00063 -0.00100 0.00042
Na3 0.00028 0.00179 -0.00041
Na4 0.00017 -0.00033 0.00018
Na5 -0.00010 -0.00006 0.00023
Na6 -0.00004 -0.00029 0.00074
Na7 0.00005 -0.00031 0.00088
Na8 -0.00004 -0.00025 0.00015
Cl1 0.00040 0.00014 0.00010
Cl2 0.00041 -0.00065 -0.00059
Cl3 0.00001 0.00031 -0.00034
Cl4 0.00088 0.00192 0.00298
Cl5 -0.00328 0.00257 -0.00165
Cl6 0.00028 0.00122 0.00022
Cl7 0.00076 0.00135 0.00018
Cl8 0.00309 0.00717 -0.00656
Cl9 -0.00027 0.00150 0.00042
Cl10 -0.00086 0.00019 -0.00064
Cl11 0.00083 0.00081 0.00049
Cl12 0.00016 -0.00023 -0.00001
Cl13 -0.01236 -0.02624 0.02293
Cl14 -0.00107 0.00042 0.00122
Cl15 -0.00003 0.00029 0.00002
Cl16 0.00048 -0.00019 -0.00151
Cl17 0.00034 -0.00007 -0.00077
Cl18 -0.00028 0.00030 -0.00046
Cl19 -0.00006 -0.00013 -0.00083
Cl20 -0.00004 0.00032 -0.00010
Cu1 0.00928 0.00311 -0.02180
Ga1 -0.00168 -0.00039 0.00153
Ag1 -0.00012 -0.00151 0.00061
Cs1 0.00258 0.00323 0.00251
Cs2 -0.00006 0.00027 0.00059
Cs3 -0.00020 -0.00141 -0.00053
Cs4 0.00102 -0.00056 -0.00166
Cs5 -0.00002 0.00022 0.00007
Cs6 0.00091 0.00662 0.00058
Cs7 -0.00030 0.00048 0.00046
Cs8 -0.00014 0.00071 0.00042

Cl13 moved by 0.00044 -0.01499 0.00000; energy -97336.184515
Li1 -0.00017 0.00082 -0.00024
Na1 -0.00004 0.00026 0.00049
Na2 -0.00035 -0.00128 0.00025
Na3 0.00043 -0.00152 -0.00015
Na4 0.00012 0.00033 0.00071
Na5 0.00001 0.00063 0.00047
Na6 -0.00015 0.00001 0.00020
Na7 -0.00001 0.00009 -0.00046
Na8 0.00003 0.00018 0.00037
Cl1 0.00018 -0.00007 -0.00079
Cl2 0.00018 0.00063 -0.00065
Cl3 0.00007 -0.00028 -0.00050
Cl4 -0.00074 -0.00057 -0.00192
Cl5 0.00329 -0.00325 0.00315
Cl6 0.00021 -0.00082 0.00025
Cl7 -0.00021 -0.00158 -0.00010
Cl8 -0.00412 -0.00540 0.00400
Cl9 0.00000 -0.00195 0.00048
Cl10 -0.00033 -0.00051 0.00001
Cl11 -0.00103 0.00043 -0.00023
Cl12 -0.00002 -0.00030 -0.00088
Cl13 0.00876 0.02640 -0.01946
Cl14 0.00113 -0.00066 -0.00190
Cl15 0.00013 -0.00025 -0.00020
Cl16 0.00034 -0.00083 0.00104
Cl17 -0.00004 0.00015 0.00007
Cl18 -0.00022 -0.00047 -0.00030
Cl19 -0.00004 0.00040 -0.00033
Cl20 0.00013 -0.00019 0.00009
Cu1 -0.00313 -0.00467 0.01839
Ga1 0.00115 0.00065 0.00325
Ag1 0.00044 0.00077 -0.00185
Cs1 -0.00364 -0.00217 -0.00256
Cs2 -0.00005 -0.00017 0.00052
Cs3 -0.00040 0.00042 -0.00046
Cs4 -0.00050 0.00127 -0.00044
Cs5 -0.00015 -0.00038 0.00027
Cs6 -0.00104 -0.00498 -0.00129
Cs7 -0.00028 -0.00055 -0.00034
Cs8 0.00005 -0.00058 0.00103

Cl13 moved by -0.00429 -0.00308 0.01404; energy -97336.183981
Li1 -0.00024 0.00031 -0.00020
Na1 -0.00039 -0.00103 -0.00058
Na2 -0.00004 -0.00102 0.00041
Na3 0.00278 -0.00099 0.00136
Na4 0.00016 -0.00031 -0.00036
Na5 -0.00024 0.00033 -0.00005
Na6 0.00012 0.00021 -0.00029
Na7 0.00008 0.00000 -0.00096
Na8 0.00000 -0.00015 -0.00020
Cl1 0.00060 0.00021 0.00014
Cl2 -0.00226 0.00042 0.00003
Cl3 -0.00030 0.00032 0.00025
Cl4 -0.00095 0.00656 0.01575
Cl5 0.00271 -0.00255 0.00055
Cl6 0.00016 0.00011 0.00016
Cl7 0.00005 -0.00070 -0.00016
Cl8 -0.00418 -0.00500 0.00682
Cl9 -0.00010 -0.00033 -0.00037
Cl10 -0.00283 -0.00094 0.00006
Cl11 -0.00068 0.00050 -0.00076
Cl12 0.00036 0.00026 0.00002
Cl13 0.03558 0.02848 -0.08820
Cl14 -0.00163 0.00244 0.00154
Cl15 -0.00008 0.00020 0.00059
Cl16 0.00052 -0.00068 0.00014
Cl17 0.00001 0.00003 0.00103
Cl18 -0.00033 -0.00067 0.00022
Cl19 -0.00060 -0.00008 0.00063
Cl20 0.00023 0.00003 0.00040
Cu1 -0.02480 -0.02713 0.05338
Ga1 0.00134 -0.00119 0.00282
Ag1 -0.00541 0.00115 -0.00205
Cs1 0.00076 0.00159 0.00288
Cs2 0.00057 0.00037 -0.00060
Cs3 -0.00010 -0.00030 0.00019
Cs4 0.00071 -0.00043 -0.00026
Cs5 0.00012 -0.00021 -0.00021
Cs6 -0.00091 0.00017 0.00143
Cs7 -0.00083 0.00045 -0.00091
Cs8 0.00002 -0.00042 0.00537

Cl13 moved by 0.00429 0.00308 -0.01404; energy -97336.183888
Li1 -0.00038 -0.00045 -0.00017
Na1 0.00045 0.00092 0.00110
Na2 -0.00093 -0.00126 0.00026
Na3 -0.00204 0.00126 -0.00190
Na4 0.00012 0.00031 0.00124
Na5 0.00014 0.00024 0.00075
Na6 -0.00031 -0.00049 0.00123
Na7 -0.00004 -0.00020 0.00136
Na8 -0.00002 0.00008 0.00072
Cl1 -0.00003 -0.00014 -0.00082
Cl2 0.00288 -0.00045 -0.00129
Cl3 0.00038 -0.00030 -0.00107
Cl4 0.00111 -0.00543 -0.01507
Cl5 -0.00265 0.00185 0.00101
Cl6 0.00032 0.00030 0.00032
Cl7 0.00048 0.00044 0.00023
Cl8 0.00321 0.00688 -0.00950
Cl9 -0.00016 -0.00011 0.00128
Cl10 0.00160 0.00060 -0.00068
Cl11 0.00048 0.00075 0.00101
Cl12 -0.00021 -0.00077 -0.00091
Cl13 -0.04211 -0.03041 0.09705
Cl14 0.00166 -0.00261 -0.00220
Cl15 0.00018 -0.00017 -0.00077
Cl16 0.00031 -0.00035 -0.00063
Cl17 0.00029 0.00005 -0.00171
Cl18 -0.00017 0.00048 -0.00098
Cl19 0.00049 0.00036 -0.00178
Cl20 -0.00013 0.00010 -0.00041
Cu1 0.03368 0.02827 -0.06227
Ga1 -0.00187 0.00147 0.00196
Ag1 0.00579 -0.00193 0.00091
Cs1 -0.00174 -0.00048 -0.00281
Cs2 -0.00067 -0.00027 0.00169
Cs3 -0.00050 -0.00069 -0.00116
Cs4 -0.00017 0.00115 -0.00184
Cs5 -0.00028 0.00005 0.00055
Cs6 0.00067 0.00096 -0.00221
Cs7 0.00025 -0.00052 0.00101
Cs8 -0.00008 0.00052 -0.00352

Cl14 moved by 0.01500 0.00000 0.00000; energy -97336.184399
Li1 -0.00019 0.00001 0.00003
Na1 0.00010 0.00007 0.00075
Na2 -0.00057 -0.00110 -0.00027
Na3 0.00454 0.00354 0.00515
Na4 0.00289 0.00330 0.00360
Na5 -0.00093 -0.00026 0.00031
Na6 0.00045 0.00004 0.00058
Na7 0.00039 -0.00009 0.00029
Na8 -0.00027 0.00002 -0.00038
Cl1 0.00060 0.00020 -0.00021
Cl2 0.00047 0.00018 -0.00028
Cl3 -0.00034 0.00006 -0.00015
Cl4 -0.00002 0.00048 0.00013
Cl5 -0.00053 -0.00045 0.00107
Cl6 0.00032 0.00016 0.00055
Cl7 0.00075 0.00055 0.00012
Cl8 -0.00031 0.00069 -0.00169
Cl9 -0.00077 0.00013 0.00012
Cl10 -0.00003 0.00065 -0.00019
Cl11 0.00497 0.00046 0.00275
Cl12 0.00586 0.00044 0.00237
Cl13 -0.00066 -0.00090 -0.00002
Cl14 -0.04189 -0.00447 -0.00555
Cl15 0.00082 -0.00199 -0.00138
Cl16 0.00108 -0.00024 -0.00018
Cl17 0.00033 -0.00002 0.00009
Cl18 -0.00079 0.00010 -0.00021
Cl19 -0.00082 0.00051 -0.00081
Cl20 0.00009 -0.00008 -0.00073
Cu1 0.00289 -0.00058 -0.00111
Ga1 -0.00103 -0.00028 0.00237
Ag1 -0.00079 -0.00115 -0.00084
Cs1 -0.00016 0.00061 -0.00010
Cs2 0.00004 0.00009 0.00030
Cs3 0.00187 -0.00284 0.00075
Cs4 0.00001 0.00028 -0.00105
Cs5 0.01051 0.00299 -0.00500
Cs6 0.00661 0.00393 -0.00442
Cs7 -0.00036 -0.00024 0.00030
Cs8 0.00491 -0.00476 0.00295

Cl14 moved by -0.01500 0.00000 0.00000; energy -97336.184397
Li1 -0.00043 -0.00015 -0.00040
Na1 -0.00004 -0.00018 -0.00021
Na2 -0.00041 -0.00118 0.00094
Na3 -0.00380 -0.00336 -0.00588
Na4 -0.00266 -0.00327 -0.00268
Na5 0.00084 0.00083 0.00039
Na6 -0.00065 -0.00031 0.00037
Na7 -0.00036 -0.00013 0.00014
Na8 0.00027 -0.00009 0.00089
Cl1 -0.00003 -0.00013 -0.00047
Cl2 0.00014 -0.00020 -0.00096
Cl3 0.00042 -0.00004 -0.00070
Cl4 0.00016 0.00080 0.00084
Cl5 0.00060 -0.00026 0.00050
Cl6 0.00017 0.00025 -0.00007
Cl7 -0.00021 -0.00081 -0.00004
Cl8 -0.00074 0.00102 -0.00087
Cl9 0.00050 -0.00056 0.00080
Cl10 -0.00113 -0.00097 -0.00043
Cl11 -0.00524 0.00079 -0.00255
Cl12 -0.00564 -0.00093 -0.00320
Cl13 -0.00311 0.00123 0.00321
Cl14 0.04212 0.00446 0.00481
Cl15 -0.00070 0.00203 0.00120
Cl16 -0.00025 -0.00079 -0.00029
Cl17 -0.00003 0.00011 -0.00079
Cl18 0.00028 -0.00028 -0.00055
Cl19 0.00073 -0.00023 -0.00037
Cl20 0.00000 0.00021 0.00073
Cu1 0.00317 -0.00057 -0.00203
Ga1 0.00049 0.00057 0.00242
Ag1 0.00125 0.00040 -0.00037
Cs1 -0.00080 0.00050 0.00012
Cs2 -0.00014 0.00001 0.00082
Cs3 -0.00247 0.00190 -0.00177
Cs4 0.00052 0.00044 -0.00106
Cs5 -0.01127 -0.00332 0.00570
Cs6 -0.00651 -0.00257 0.00336
Cs7 -0.00021 0.00017 -0.00019
Cs8 -0.00485 0.00466 -0.00137

Cl14 moved by -0.00044 0.01499 0.00000; energy -97336.184427
Li1 -0.00036 0.00023 0.00020
Na1 0.00013 -0.00005 -0.00043
Na2 -0.00044 -0.00082 0.00056
Na3 0.00349 0.00562 0.00569
Na4 0.00331 0.01032 0.00924
Na5 0.00020 -0.00021 0.00028
Na6 -0.00005 -0.00204 0.00057
Na7 0.00004 0.00047 0.00066
Na8 -0.00010 0.00026 0.00023
Cl1 0.00012 0.00032 0.00001
Cl2 0.00025 0.00001 -0.00032
Cl3 0.00012 -0.00018 0.00029
Cl4 0.00008 0.00105 0.00096
Cl5 0.00001 -0.00130 0.00062
Cl6 0.00015 0.00015 -0.00054
Cl7 0.00014 0.00157 0.00018
Cl8 -0.00053 0.00052 -0.00153
Cl9 0.00026 0.00027 -0.00029
Cl10 0.00087 0.00301 0.00024
Cl11 0.00022 -0.00095 0.00019
Cl12 0.00205 -0.00157 0.00041
Cl13 -0.00400 0.00068 0.00380
Cl14 -0.00331 -0.03824 -0.01047
Cl15 -0.00247 0.00237 0.00196
Cl16 0.00002 0.00028 -0.00030
Cl17 0.00007 -0.00026 -0.00095
Cl18 0.00045 0.00263 0.00029
Cl19 0.00035 0.00111 -0.00188
Cl20 0.00005 -0.00032 -0.00027
Cu1 0.00315 -0.00031 -0.00238
Ga1 -0.00156 -0.00141 0.00220
Ag1 0.00090 0.00004 -0.00050
Cs1 -0.00055 -0.00017 -0.00029
Cs2 0.00001 -0.00060 0.00049
Cs3 -0.00292 0.00667 -0.00365
Cs4 0.00030 -0.00010 -0.00112
Cs5 0.00205 0.00204 -0.00092
Cs6 0.00273 0.00308 -0.00207
Cs7 -0.00041 -0.00015 0.00030
Cs8 -0.00480 0.00597 -0.00145

Cl14 moved by 0.00044 -0.01499 0.00000; energy -97336.184432
Li1 -0.00026 -0.00037 -0.00057
Na1 -0.00007 -0.00006 0.00096
Na2 -0.00054 -0.00147 0.00011
Na3 -0.00289 -0.00540 -0.00651
Na4 -0.00282 -0.00993 -0.00780
Na5 -0.00028 0.00079 0.00043
Na6 -0.00014 0.00176 0.00036
Na7 0.00000 -0.00069 -0.00023
Na8 0.00009 -0.00034 0.00030
Cl1 0.00045 -0.00025 -0.00070
Cl2 0.00035 -0.00003 -0.00092
Cl3 -0.00003 0.00020 -0.00113
Cl4 0.00005 0.00023 0.00001
Cl5 0.00006 0.00059 0.00094
Cl6 0.00034 0.00026 0.00100
Cl7 0.00040 -0.00184 -0.00010
Cl8 -0.00053 0.00119 -0.00102
Cl9 -0.00051 -0.00070 0.00121
Cl10 -0.00207 -0.00336 -0.00088
Cl11 -0.00038 0.00220 0.00009
Cl12 -0.00194 0.00102 -0.00131
Cl13 0.00026 -0.00034 -0.00062
Cl14 0.00314 0.03759 0.00959
Cl15 0.00254 -0.00232 -0.00210
Cl16 0.00081 -0.00130 -0.00017
Cl17 0.00024 0.00035 0.00025
Cl18 -0.00094 -0.00279 -0.00104
Cl19 -0.00045 -0.00084 0.00073
Cl20 0.00004 0.00045 0.00025
Cu1 0.00291 -0.00085 -0.00075
Ga1 0.00105 0.00169 0.00257
Ag1 -0.00045 -0.00081 -0.00071
Cs1 -0.00042 0.00127 0.00032
Cs2 -0.00012 0.00070 0.00062
Cs3 0.00213 -0.00727 0.00243
Cs4 0.00023 0.00082 -0.00099
Cs5 -0.00219 -0.00217 0.00125
Cs6 -0.00289 -0.00191 0.00123
Cs7 -0.00016 0.00007 -0.00018
Cs8 0.00500 -0.00612 0.00307

Cl14 moved by -0.00429 -0.00308 0.01404; energy -97336.184428
Li1 -0.00020 0.00058 -0.00142
Na1 0.00028 -0.00042 -0.00066
Na2 -0.00091 -0.00110 -0.00047
Na3 0.00380 0.00396 0.00920
Na4 0.00184 0.00498 0.00810
Na5 0.00028 -0.00008 0.00080
Na6 -0.00014 0.00006 0.00133
Na7 -0.00007 0.00030 -0.00169
Na8 -0.00018 -0.00010 -0.00057
Cl1 0.00029 0.00022 0.00029
Cl2 0.00052 0.00030 -0.00022
Cl3 0.00030 0.00064 0.00124
Cl4 0.00003 0.00097 0.00152
Cl5 0.00029 -0.00068 0.00418
Cl6 0.00047 -0.00002 0.00115
Cl7 0.00037 -0.00091 -0.00063
Cl8 -0.00073 0.00084 -0.00018
Cl9 -0.00019 -0.00092 0.00134
Cl10 -0.00058 -0.00049 -0.00129
Cl11 0.00086 0.00134 -0.00043
Cl12 0.00077 0.00091 -0.00124
Cl13 -0.00402 0.00176 0.00311
Cl14 0.00821 -0.00062 -0.03777
Cl15 -0.00133 0.00246 0.00003
Cl16 0.00041 -0.00088 -0.00165
Cl17 0.00039 -0.00018 0.00061
Cl18 -0.00013 -0.00019 -0.00122
Cl19 -0.00028 -0.00176 0.00068
Cl20 -0.00027 -0.00001 0.00148
Cu1 0.00328 -0.00071 -0.00237
Ga1 -0.00027 0.00054 0.00400
Ag1 0.00068 -0.00080 -0.00073
Cs1 -0.00067 0.00042 -0.00062
Cs2 -0.00023 0.00005 -0.00014
Cs3 0.00093 -0.00417 0.00310
Cs4 0.00045 0.00047 -0.00172
Cs5 -0.00921 -0.00272 0.00597
Cs6 -0.00644 -0.00263 0.00510
Cs7 -0.00007 0.00010 -0.00116
Cs8 0.00148 -0.00149 0.00295

Cl14 moved by 0.00429 0.00308 -0.01404; energy -97336.184436
Li1 -0.00041 -0.00074 0.00105
Na1 -0.00022 0.00031 0.00119
Na2 -0.00007 -0.00119 0.00113
Na3 -0.00329 -0.00392 -0.01004
Na4 -0.00146 -0.00476 -0.00709
Na5 -0.00036 0.00066 -0.00010
Na6 -0.00006 -0.00034 -0.00037
Na7 0.00010 -0.00051 0.00210
Na8 0.00017 0.00002 0.00109
Cl1 0.00028 -0.00015 -0.00098
Cl2 0.00009 -0.00032 -0.00102
Cl3 -0.00021 -0.00061 -0.00207
Cl4 0.00010 0.00031 -0.00054
Cl5 -0.00023 -0.00003 -0.00269
Cl6 0.00002 0.00043 -0.00067
Cl7 0.00017 0.00066 0.00071
Cl8 -0.00032 0.00086 -0.00237
Cl9 -0.00007 0.00049 -0.00042
Cl10 -0.00057 0.00019 0.00067
Cl11 -0.00102 -0.00009 0.00071
Cl12 -0.00067 -0.00143 0.00033
Cl13 0.00028 -0.00144 0.00009
Cl14 -0.00793 0.00025 0.03740
Cl15 0.00143 -0.00242 -0.00022
Cl16 0.00042 -0.00015 0.00118
Cl17 -0.00008 0.00026 -0.00132
Cl18 -0.00036 0.00002 0.00045
Cl19 0.00017 0.00201 -0.00184
Cl20 0.00036 0.00014 -0.00149
Cu1 0.00278 -0.00045 -0.00077
Ga1 -0.00027 -0.00026 0.00078
Ag1 -0.00022 0.00004 -0.00049
Cs1 -0.00029 0.00069 0.00064
Cs2 0.00012 0.00006 0.00126
Cs3 -0.00161 0.00331 -0.00414
Cs4 0.00007 0.00025 -0.00039
Cs5 0.00863 0.00246 -0.00547
Cs6 0.00660 0.00398 -0.00611
Cs7 -0.00050 -0.00017 0.00129
Cs8 -0.00155 0.00161 -0.00148

Cl15 moved by 0.01500 0.00000 0.00000; energy -97336.184491
Li1 -0.00039 -0.00007 0.00011
Na1 0.00231 0.00006 -0.00042
Na2 -0.00048 -0.00105 0.00023
Na3 0.00073 0.00033 0.00005
Na4 0.00329 0.00010 0.00072
Na5 0.00204 0.00025 -0.00002
Na6 0.00399 0.00634 -0.00043
Na7 0.00025 0.00049 -0.00003
Na8 -0.00116 -0.00058 0.00082
Cl1 0.00376 -0.00096 -0.00445
Cl2 0.00036 -0.00005 -0.00039
Cl3 0.00253 -0.00155 0.00288
Cl4 -0.00028 0.00075 0.00071
Cl5 0.00004 -0.00045 0.00050
Cl6 0.00039 0.00035 0.00000
Cl7 0.00123 -0.00180 0.00235
Cl8 -0.00054 0.00079 -0.00120
Cl9 -0.00003 -0.00016 0.00025
Cl10 -0.00140 -0.00003 -0.00047
Cl11 -0.00033 0.00058 0.00047
Cl12 0.00311 0.00089 -0.00041
Cl13 -0.00162 0.00010 0.00153
Cl14 0.00079 -0.00261 -0.00214
Cl15 -0.02966 -0.00474 0.00500
Cl16 0.00148 -0.00263 0.00074
Cl17 0.00053 0.00002 -0.00042
Cl18 0.00661 0.00315 -0.00171
Cl19 -0.00053 0.00061 -0.00043
Cl20 -0.00042 0.00045 -0.00055
Cu1 0.00298 -0.00060 -0.00159
Ga1 0.00031 0.00128 0.00145
Ag1 0.00003 -0.00032 -0.00078
Cs1 -0.00029 0.00048 0.00052
Cs2 -0.00126 -0.00061 -0.00056
Cs3 0.00134 -0.00053 -0.00156
Cs4 0.00019 0.00028 -0.00165
Cs5 0.00174 0.00094 0.00022
Cs6 -0.00088 0.00055 -0.00044
Cs7 -0.00009 0.00038 0.00044
Cs8 -0.00068 -0.00042 0.00066

Cl15 moved by -0.01500 0.00000 0.00000; energy -97336.184489
Li1 -0.00022 -0.00007 -0.00048
Na1 -0.00224 -0.00017 0.00085
Na2 -0.00050 -0.00123 0.00044
Na3 0.00000 -0.00005 -0.00062
Na4 -0.00243 -0.00030 0.00018
Na5 -0.00275 0.00047 0.00069
Na6 -0.00425 -0.00654 0.00136
Na7 -0.00021 -0.00070 0.00045
Na8 0.00114 0.00051 -0.00031
Cl1 -0.00323 0.00104 0.00383
Cl2 0.00024 0.00003 -0.00086
Cl3 -0.00244 0.00155 -0.00368
Cl4 0.00041 0.00052 0.00026
Cl5 0.00003 -0.00026 0.00104
Cl6 0.00010 0.00006 0.00048
Cl7 -0.00069 0.00156 -0.00230
Cl8 -0.00051 0.00092 -0.00136
Cl9 -0.00024 -0.00027 0.00067
Cl10 0.00023 -0.00030 -0.00015
Cl11 0.00014 0.00067 -0.00020
Cl12 -0.00300 -0.00144 -0.00049
Cl13 -0.00214 0.00025 0.00168
Cl14 -0.00073 0.00236 0.00144
Cl15 0.02981 0.00470 -0.00502
Cl16 -0.00064 0.00162 -0.00121
Cl17 -0.00022 0.00006 -0.00028
Cl18 -0.00700 -0.00324 0.00091
Cl19 0.00042 -0.00034 -0.00074
Cl20 0.00052 -0.00032 0.00053
Cu1 0.00308 -0.00056 -0.00154
Ga1 -0.00085 -0.00100 0.00332
Ag1 0.00043 -0.00044 -0.00044
Cs1 -0.00067 0.00063 -0.00049
Cs2 0.00116 0.00071 0.00167
Cs3 -0.00196 -0.00046 0.00056
Cs4 0.00035 0.00045 -0.00045
Cs5 -0.00190 -0.00110 0.00011
Cs6 0.00066 0.00062 -0.00036
Cs7 -0.00049 -0.00045 -0.00032
Cs8 0.00060 0.00054 0.00081

Cl15 moved by -0.00044 0.01499 0.00000; energy -97336.184400
Li1 -0.00049 -0.00004 0.00047
Na1 0.00001 0.00269 -0.00176
Na2 -0.00050 -0.00124 0.00022
Na3 0.00020 -0.00061 -0.00085
Na4 -0.00010 0.00307 0.00023
Na5 -0.00088 0.00328 0.00022
Na6 0.00682 0.02213 -0.00257
Na7 0.00034 -0.00098 0.00043
Na8 -0.00018 0.00016 0.00071
Cl1 -0.00071 -0.00124 0.00070
Cl2 0.00032 0.00021 -0.00058
Cl3 -0.00164 -0.00051 -0.00228
Cl4 0.00014 0.00063 0.00114
Cl5 0.00004 -0.00023 0.00089
Cl6 0.00031 0.00007 -0.00002
Cl7 -0.00056 0.00018 -0.00143
Cl8 -0.00052 0.00110 -0.00124
Cl9 -0.00017 -0.00044 0.00019
Cl10 -0.00076 0.00093 -0.00130
Cl11 0.00017 0.00095 0.00084
Cl12 0.00104 -0.00058 -0.00038
Cl13 -0.00217 0.00044 0.00178
Cl14 -0.00198 0.00224 0.00219
Cl15 -0.00405 -0.04200 0.00669
Cl16 -0.00178 0.00368 -0.00178
Cl17 0.00024 0.00057 -0.00037
Cl18 0.00295 -0.00037 -0.00094
Cl19 -0.00002 0.00262 -0.00014
Cl20 0.00051 0.00104 -0.00170
Cu1 0.00303 -0.00084 -0.00173
Ga1 0.00030 -0.00097 0.00424
Ag1 0.00020 -0.00088 -0.00057
Cs1 -0.00053 0.00068 0.00008
Cs2 -0.00068 -0.00003 -0.00026
Cs3 -0.00040 0.00095 -0.00058
Cs4 0.00029 0.00057 -0.00062
Cs5 0.00100 0.00431 0.00069
Cs6 0.00005 0.00101 -0.00077
Cs7 0.00007 -0.00125 -0.00066
Cs8 0.00005 -0.00126 0.00084

Cl15 moved by 0.00044 -0.01499 0.00000; energy -97336.184405
Li1 -0.00013 -0.00011 -0.00084
Na1 0.00005 -0.00277 0.00221
Na2 -0.00048 -0.00105 0.00046
Na3 0.00053 0.00089 0.00029
Na4 0.00045 -0.00310 0.00066
Na5 0.00075 -0.00271 0.00049
Na6 -0.00645 -0.02086 0.00324
Na7 -0.00031 0.00076 -0.00002
Na8 0.00017 -0.00024 -0.00019
Cl1 0.00130 0.00130 -0.00141
Cl2 0.00028 -0.00023 -0.00067
Cl3 0.00172 0.00056 0.00143
Cl4 -0.00001 0.00065 -0.00017
Cl5 0.00002 -0.00048 0.00066
Cl6 0.00017 0.00034 0.00051
Cl7 0.00110 -0.00046 0.00151
Cl8 -0.00054 0.00061 -0.00131
Cl9 -0.00009 0.00001 0.00074
Cl10 -0.00041 -0.00126 0.00067
Cl11 -0.00036 0.00031 -0.00058
Cl12 -0.00091 0.00007 -0.00052
Cl13 -0.00160 -0.00009 0.00143
Cl14 0.00208 -0.00249 -0.00292
Cl15 0.00367 0.04093 -0.00641
Cl16 0.00256 -0.00466 0.00128
Cl17 0.00006 -0.00048 -0.00033
Cl18 -0.00346 0.00018 0.00017
Cl19 -0.00008 -0.00235 -0.00102
Cl20 -0.00042 -0.00091 0.00171
Cu1 0.00303 -0.00032 -0.00140
Ga1 -0.00083 0.00127 0.00056
Ag1 0.00026 0.00013 -0.00064
Cs1 -0.00043 0.00043 -0.00005
Cs2 0.00057 0.00014 0.00137
Cs3 -0.00021 -0.00194 -0.00039
Cs4 0.00024 0.00016 -0.00149
Cs5 -0.00128 -0.00493 -0.00040
Cs6 -0.00027 0.00016 -0.00004
Cs7 -0.00063 0.00118 0.00078
Cs8 -0.00014 0.00139 0.00064

Cl15 moved by -0.00429 -0.00308 0.01404; energy -97336.184358
Li1 -0.00002 -0.00008 -0.00160
Na1 -0.00109 -0.00271 0.02122
Na2 -0.00060 -0.00121 -0.00025
Na3 0.00038 0.00003 -0.00084
Na4 -0.00078 -0.00072 0.00340
Na5 -0.00051 -0.00049 0.00321
Na6 -0.00358 -0.00930 0.00397
Na7 -0.00030 0.00069 0.00006
Na8 0.00041 0.00080 0.00000
Cl1 -0.00428 0.00156 0.00305
Cl2 0.00025 0.00013 0.00011
Cl3 0.00268 -0.00098 0.00107
Cl4 0.00040 0.00157 0.00209
Cl5 -0.00017 -0.00009 0.00176
Cl6 0.00036 -0.00011 0.00184
Cl7 0.00179 -0.00190 0.00161
Cl8 -0.00042 0.00090 -0.00074
Cl9 -0.00079 -0.00056 0.00181
Cl10 -0.00010 -0.00123 0.00028
Cl11 0.00032 0.00131 0.00037
Cl12 -0.00090 -0.00054 -0.00163
Cl13 -0.00194 0.00024 0.00228
Cl14 -0.00098 0.00198 -0.00017
Cl15 0.01414 0.01615 -0.04282
Cl16 0.00075 -0.00104 -0.00138
Cl17 0.00007 -0.00015 -0.00038
Cl18 -0.00428 -0.00155 -0.00148
Cl19 0.00014 -0.00022 -0.00148
Cl20 -0.00049 -0.00182 0.00166
Cu1 0.00308 -0.00100 -0.00233
Ga1 -0.00097 0.00195 0.00284
Ag1 0.00009 -0.00062 -0.00115
Cs1 -0.00039 0.00074 -0.00137
Cs2 -0.00017 -0.00070 0.00095
Cs3 -0.00162 -0.00092 0.00417
Cs4 0.00014 0.00054 -0.00229
Cs5 -0.00079 -0.00075 0.00174
Cs6 0.00014 0.00017 -0.00073
Cs7 -0.00014 -0.00055 -0.00012
Cs8 0.00016 0.00051 0.00128

Cl15 moved by 0.00429 0.00308 -0.01404; energy -97336.184366
Li1 -0.00059 -0.00006 0.00124
Na1 0.00115 0.00242 -0.01909
Na2 -0.00038 -0.00108 0.00092
Na3 0.00035 0.00025 0.00027
Na4 0.00107 0.00072 -0.00250
Na5 0.00041 0.00107 -0.00252
Na6 0.00343 0.00925 -0.00296
Na7 0.00033 -0.00091 0.00037
Na8 -0.00041 -0.00087 0.00052
Cl1 0.00478 -0.00147 -0.00369
Cl2 0.00035 -0.00015 -0.00135
Cl3 -0.00259 0.00100 -0.00192
Cl4 -0.00026 -0.00028 -0.00111
Cl5 0.00024 -0.00062 -0.00021
Cl6 0.00012 0.00052 -0.00138
Cl7 -0.00127 0.00165 -0.00154
Cl8 -0.00064 0.00080 -0.00181
Cl9 0.00054 0.00013 -0.00089
Cl10 -0.00107 0.00092 -0.00090
Cl11 -0.00052 -0.00007 -0.00010
Cl12 0.00105 0.00002 0.00073
Cl13 -0.00182 0.00010 0.00093
Cl14 0.00105 -0.00222 -0.00050
Cl15 -0.01417 -0.01620 0.04139
Cl16 0.00009 0.00000 0.00093
Cl17 0.00023 0.00023 -0.00033
Cl18 0.00381 0.00140 0.00074
Cl19 -0.00024 0.00049 0.00031
Cl20 0.00057 0.00193 -0.00166
Cu1 0.00297 -0.00017 -0.00081
Ga1 0.00044 -0.00168 0.00192
Ag1 0.00037 -0.00013 -0.00007
Cs1 -0.00058 0.00036 0.00139
Cs2 0.00007 0.00081 0.00017
Cs3 0.00113 -0.00006 -0.00563
Cs4 0.00039 0.00018 0.00018
Cs5 0.00064 0.00061 -0.00140
Cs6 -0.00036 0.00101 -0.00009
Cs7 -0.00043 0.00048 0.00025
Cs8 -0.00024 -0.00039 0.00020

Cl16 moved by 0.01500 0.00000 0.00000; energy -97336.184551
Li1 -0.00026 -0.00007 -0.00024
Na1 0.00012 0.00002 -0.00016
Na2 -0.00048 -0.00109 0.00043
Na3 0.00045 -0.00037 -0.00007
Na4 -0.00043 -0.00025 0.00060
Na5 0.00207 0.00245 0.00029
Na6 0.00067 -0.00008 0.00028
Na7 -0.00027 -0.00045 -0.00019
Na8 0.00005 0.00000 0.00037
Cl1 -0.00017 0.00048 -0.00092
Cl2 -0.00010 -0.00011 -0.00009
Cl3 0.00029 0.00009 -0.00033
Cl4 0.00019 0.00067 0.00063
Cl5 0.00000 -0.00035 0.00082
Cl6 0.00016 0.00015 0.00016
Cl7 -0.00148 0.00001 0.00050
Cl8 -0.00045 0.00084 -0.00115
Cl9 -0.00003 -0.00025 0.00049
Cl10 0.00127 0.00139 -0.00806
Cl11 -0.00025 0.00028 0.00004
Cl12 -0.00021 -0.00032 -0.00050
Cl13 -0.00183 0.00024 0.00174
Cl14 0.00070 -0.00048 -0.00024
Cl15 0.00111 -0.00214 0.00012
Cl16 -0.02202 -0.00447 -0.00186
Cl17 0.00062 -0.00018 -0.00078
Cl18 0.00258 0.00095 -0.00012
Cl19 0.00477 0.00252 0.00191
Cl20 -0.00014 0.00012 0.00019
Cu1 0.00301 -0.00057 -0.00167
Ga1 0.00839 -0.00076 0.00622
Ag1 -0.00011 -0.00010 -0.00055
Cs1 -0.00048 0.00054 0.00034
Cs2 -0.00104 0.00001 0.00118
Cs3 -0.00050 -0.00016 -0.00024
Cs4 0.00020 0.00028 -0.00113
Cs5 0.00104 0.00137 0.00022
Cs6 -0.00014 0.00062 -0.00059
Cs7 0.00033 0.00012 0.00093
Cs8 0.00236 -0.00096 0.00142

Cl16 moved by -0.01500 0.00000 0.00000; energy -97336.184540
Li1 -0.00036 -0.00008 -0.00013
Na1 -0.00005 -0.00013 0.00068
Na2 -0.00050 -0.00119 0.00023
Na3 0.00029 0.00065 -0.00050
Na4 0.00071 0.00025 0.00029
Na5 -0.00213 -0.00188 0.00043
Na6 -0.00051 -0.00031 0.00065
Na7 0.00030 0.00023 0.00060
Na8 -0.00006 -0.00007 0.00015
Cl1 0.00075 -0.00041 0.00024
Cl2 0.00069 0.00008 -0.00112
Cl3 -0.00021 -0.00007 -0.00050
Cl4 -0.00006 0.00061 0.00036
Cl5 0.00006 -0.00037 0.00073
Cl6 0.00033 0.00026 0.00032
Cl7 0.00204 -0.00022 -0.00038
Cl8 -0.00060 0.00086 -0.00140
Cl9 -0.00023 -0.00019 0.00043
Cl10 -0.00235 -0.00169 0.00727
Cl11 0.00005 0.00096 0.00023
Cl12 0.00035 -0.00021 -0.00040
Cl13 -0.00190 0.00010 0.00147
Cl14 -0.00064 0.00027 -0.00046
Cl15 -0.00101 0.00214 -0.00030
Cl16 0.02252 0.00342 0.00121
Cl17 -0.00031 0.00027 0.00009
Cl18 -0.00313 -0.00115 -0.00066
Cl19 -0.00476 -0.00218 -0.00300
Cl20 0.00023 0.00001 -0.00020
Cu1 0.00305 -0.00059 -0.00148
Ga1 -0.00890 0.00098 -0.00113
Ag1 0.00056 -0.00061 -0.00070
Cs1 -0.00049 0.00056 -0.00031
Cs2 0.00093 0.00010 -0.00008
Cs3 -0.00010 -0.00082 -0.00074
Cs4 0.00033 0.00044 -0.00100
Cs5 -0.00121 -0.00153 0.00013
Cs6 -0.00008 0.00055 -0.00021
Cs7 -0.00092 -0.00021 -0.00086
Cs8 -0.00268 0.00120 0.00003

Cl16 moved by -0.00044 0.01499 0.00000; energy -97336.184442
Li1 -0.00026 -0.00024 -0.00026
Na1 0.00032 -0.00047 0.00094
Na2 -0.00052 -0.00143 0.00031
Na3 0.00017 0.00006 -0.00021
Na4 0.00051 -0.00069 0.00040
Na5 0.00156 0.00787 0.00042
Na6 0.00067 0.00173 0.00038
Na7 0.00003 -0.00035 0.00013
Na8 -0.00004 -0.00068 0.00018
Cl1 0.00058 0.00116 -0.00246
Cl2 0.00100 0.00024 -0.00214
Cl3 -0.00002 0.00030 -0.00068
Cl4 0.00001 0.00036 0.00007
Cl5 0.00006 -0.00010 0.00074
Cl6 0.00024 0.00037 0.00031
Cl7 0.00094 0.00235 0.01242
Cl8 -0.00057 0.00097 -0.00130
Cl9 -0.00013 -0.00023 0.00065
Cl10 0.00008 -0.00166 0.00060
Cl11 -0.00013 0.00126 -0.00013
Cl12 -0.00006 0.00104 -0.00035
Cl13 -0.00274 0.00046 0.00123
Cl14 0.00029 0.00070 -0.00049
Cl15 -0.00207 0.00416 -0.00039
Cl16 -0.00280 -0.03556 -0.00088
Cl17 0.00003 0.00011 -0.00003
Cl18 0.00110 -0.00014 -0.00018
Cl19 0.00105 -0.00052 0.00018
Cl20 0.00001 0.00044 0.00029
Cu1 0.00300 -0.00050 -0.00132
Ga1 -0.00155 0.01141 -0.00837
Ag1 0.00028 -0.00167 -0.00091
Cs1 -0.00050 0.00082 0.00036
Cs2 -0.00042 0.00060 0.00117
Cs3 0.00013 -0.00093 -0.00103
Cs4 0.00025 0.00092 -0.00103
Cs5 0.00176 0.00580 -0.00015
Cs6 -0.00027 -0.00021 -0.00055
Cs7 -0.00008 0.00066 0.00192
Cs8 -0.00190 0.00160 0.00014

Cl16 moved by 0.00044 -0.01499 0.00000; energy -97336.184455
Li1 -0.00036 0.00009 -0.00012
Na1 -0.00026 0.00035 -0.00042
Na2 -0.00046 -0.00085 0.00036
Na3 0.00057 0.00023 -0.00036
Na4 -0.00023 0.00070 0.00050
Na5 -0.00189 -0.00810 0.00032
Na6 -0.00084 -0.00203 0.00058
Na7 0.00001 0.00014 0.00029
Na8 0.00003 0.00061 0.00033
Cl1 -0.00002 -0.00110 0.00180
Cl2 -0.00041 -0.00027 0.00093
Cl3 0.00011 -0.00027 -0.00015
Cl4 0.00013 0.00092 0.00092
Cl5 0.00001 -0.00061 0.00081
Cl6 0.00025 0.00004 0.00017
Cl7 -0.00041 -0.00269 -0.01253
Cl8 -0.00048 0.00074 -0.00124
Cl9 -0.00013 -0.00020 0.00027
Cl10 -0.00129 0.00133 -0.00120
Cl11 -0.00007 -0.00004 0.00039
Cl12 0.00019 -0.00157 -0.00055
Cl13 -0.00100 -0.00013 0.00199
Cl14 -0.00021 -0.00093 -0.00021
Cl15 0.00224 -0.00418 0.00022
Cl16 0.00380 0.03519 0.00037
Cl17 0.00027 -0.00002 -0.00067
Cl18 -0.00161 -0.00002 -0.00059
Cl19 -0.00115 0.00078 -0.00135
Cl20 0.00008 -0.00031 -0.00030
Cu1 0.00306 -0.00066 -0.00183
Ga1 0.00104 -0.01121 0.01333
Ag1 0.00016 0.00096 -0.00036
Cs1 -0.00046 0.00028 -0.00034
Cs2 0.00031 -0.00050 -0.00006
Cs3 -0.00074 -0.00007 0.00005
Cs4 0.00027 -0.00021 -0.00109
Cs5 -0.00177 -0.00554 0.00049
Cs6 0.00005 0.00139 -0.00025
Cs7 -0.00049 -0.00076 -0.00183
Cs8 0.00174 -0.00145 0.00134

Cl16 moved by -0.00429 -0.00308 0.01404; energy -97336.184167
Li1 -0.00028 -0.00033 -0.00133
Na1 -0.00082 0.00030 -0.00049
Na2 -0.00015 -0.00047 -0.00114
Na3 0.00143 0.00161 -0.00030
Na4 0.00009 0.00047 0.00078
Na5 -0.00025 0.00159 0.00318
Na6 -0.00326 0.00006 0.00387
Na7 0.00006 -0.00054 -0.00072
Na8 0.00037 0.00021 -0.00019
Cl1 -0.00009 -0.00312 0.00335
Cl2 -0.00165 -0.00147 0.00488
Cl3 -0.00007 0.00006 0.00045
Cl4 0.00072 0.00041 0.00245
Cl5 -0.00036 -0.00052 0.00283
Cl6 -0.00020 0.00049 0.00147
Cl7 0.00170 0.00740 0.00378
Cl8 -0.00029 0.00048 0.00001
Cl9 0.00034 0.00014 0.00104
Cl10 -0.00674 -0.00035 0.00267
Cl11 -0.00080 -0.00197 0.00030
Cl12 -0.00009 -0.00049 -0.00143
Cl13 0.00182 -0.00099 0.00287
Cl14 -0.00016 -0.00023 -0.00175
Cl15 0.00109 -0.00161 -0.00128
Cl16 0.00606 0.00719 -0.07348
Cl17 -0.00095 0.00096 0.00119
Cl18 -0.00216 -0.00080 -0.00193
Cl19 0.00191 0.00120 -0.00091
Cl20 0.00031 0.00063 0.00069
Cu1 0.00283 -0.00056 -0.00287
Ga1 -0.00014 -0.01034 0.05407
Ag1 -0.00158 0.00531 -0.00427
Cs1 -0.00011 0.00030 -0.00201
Cs2 0.00159 0.00060 -0.00179
Cs3 0.00055 -0.00098 0.00012
Cs4 -0.00019 -0.00056 -0.00367
Cs5 -0.00123 -0.00379 0.00236
Cs6 -0.00101 0.00083 0.00008
Cs7 0.00021 0.00020 0.00345
Cs8 0.00151 -0.00133 0.00367

Cl16 moved by 0.00429 0.00308 -0.01404; energy -97336.184155
Li1 -0.00034 0.00018 0.00096
Na1 0.00088 -0.00041 0.00103
Na2 -0.00083 -0.00182 0.00181
Na3 -0.00070 -0.00134 -0.00028
Na4 0.00019 -0.00047 0.00012
Na5 0.00014 -0.00110 -0.00246
Na6 0.00314 -0.00038 -0.00291
Na7 -0.00002 0.00033 0.00115
Na8 -0.00038 -0.00027 0.00071
Cl1 0.00066 0.00313 -0.00401
Cl2 0.00226 0.00145 -0.00615
Cl3 0.00015 -0.00003 -0.00129
Cl4 -0.00058 0.00087 -0.00147
Cl5 0.00043 -0.00018 -0.00126
Cl6 0.00069 -0.00009 -0.00099
Cl7 -0.00119 -0.00777 -0.00376
Cl8 -0.00077 0.00123 -0.00256
Cl9 -0.00061 -0.00057 -0.00011
Cl10 0.00572 0.00004 -0.00345
Cl11 0.00061 0.00323 -0.00003
Cl12 0.00024 -0.00004 0.00053
Cl13 -0.00560 0.00135 0.00034
Cl14 0.00023 0.00000 0.00108
Cl15 -0.00100 0.00167 0.00109
Cl16 -0.00541 -0.00839 0.07690
Cl17 0.00124 -0.00087 -0.00190
Cl18 0.00167 0.00064 0.00115
Cl19 -0.00206 -0.00095 -0.00030
Cl20 -0.00021 -0.00050 -0.00071
Cu1 0.00322 -0.00060 -0.00028
Ga1 -0.00042 0.01093 -0.05334
Ag1 0.00205 -0.00611 0.00303
Cs1 -0.00086 0.00082 0.00203
Cs2 -0.00167 -0.00050 0.00291
Cs3 -0.00115 -0.00001 -0.00112
Cs4 0.00072 0.00129 0.00156
Cs5 0.00107 0.00369 -0.00199
Cs6 0.00079 0.00034 -0.00090
Cs7 -0.00072 -0.00022 -0.00295
Cs8 -0.00159 0.00145 -0.00218

Cl17 moved by 0.01500 0.00000 0.00000; energy -97336.184485
Li1 -0.00093 -0.00076 -0.00140
Na1 -0.00079 -0.00046 0.00042
Na2 0.00228 -0.00129 0.00035
Na3 0.00044 0.00031 -0.00056
Na4 0.00020 0.00021 -0.00016
Na5 0.00007 0.00035 0.00052
Na6 -0.00049 -0.00063 0.00005
Na7 0.00610 -0.00162 -0.00013
Na8 0.00322 0.00301 0.00011
Cl1 -0.00022 -0.00019 -0.00045
Cl2 -0.00024 0.00003 -0.00075
Cl3 0.00120 -0.00217 -0.00042
Cl4 0.00113 0.00025 0.00084
Cl5 0.00059 -0.00048 0.00221
Cl6 -0.00099 0.00123 0.00138
Cl7 0.00022 -0.00021 -0.00010
Cl8 0.00258 0.00199 -0.00462
Cl9 0.00014 -0.00018 0.00070
Cl10 -0.00040 -0.00010 -0.00019
Cl11 -0.00029 0.00064 -0.00003
Cl12 -0.00070 0.00025 -0.00103
Cl13 -0.00167 0.00036 0.00156
Cl14 0.00022 -0.00019 -0.00005
Cl15 0.00043 0.00012 -0.00004
Cl16 0.00088 -0.00062 -0.00130
Cl17 -0.03052 -0.00391 -0.00191
Cl18 -0.00045 0.00010 -0.00006
Cl19 0.00519 0.00241 0.00178
Cl20 0.00395 0.00181 0.00029
Cu1 0.00265 -0.00161 -0.00152
Ga1 -0.00033 0.00001 0.00314
Ag1 0.00032 -0.00047 -0.00053
Cs1 -0.00054 0.00063 -0.00030
Cs2 0.00202 0.00324 0.00083
Cs3 -0.00032 -0.00055 -0.00073
Cs4 0.00027 0.00052 -0.00063
Cs5 -0.00135 -0.00024 0.00115
Cs6 -0.00027 0.00066 -0.00015
Cs7 0.00503 -0.00250 0.00092
Cs8 0.00138 0.00007 0.00079

Cl17 moved by -0.01500 0.00000 0.00000; energy -97336.184477
Li1 0.00032 0.00061 0.00102
Na1 0.00085 0.00034 0.00012
Na2 -0.00326 -0.00099 0.00032
Na3 0.00029 -0.00003 -0.00001
Na4 0.00007 -0.00021 0.00106
Na5 -0.00015 0.00023 0.00019
Na6 0.00028 0.00036 0.00090
Na7 -0.00689 0.00169 0.00062
Na8 -0.00326 -0.00305 0.00041
Cl1 0.00078 0.00025 -0.00024
Cl2 0.00085 -0.00005 -0.00051
Cl3 -0.00111 0.00221 -0.00042
Cl4 -0.00098 0.00102 0.00014
Cl5 -0.00053 -0.00022 -0.00066
Cl6 0.00146 -0.00084 -0.00092
Cl7 0.00032 -0.00006 0.00017
Cl8 -0.00366 -0.00029 0.00212
Cl9 -0.00040 -0.00025 0.00023
Cl10 -0.00077 -0.00022 -0.00044
Cl11 0.00009 0.00062 0.00029
Cl12 0.00084 -0.00079 0.00015
Cl13 -0.00210 -0.00002 0.00165
Cl14 -0.00014 -0.00003 -0.00063
Cl15 -0.00032 -0.00009 -0.00014
Cl16 -0.00005 -0.00041 0.00081
Cl17 0.03132 0.00397 0.00111
Cl18 -0.00004 -0.00027 -0.00071
Cl19 -0.00538 -0.00217 -0.00302
Cl20 -0.00380 -0.00164 -0.00030
Cu1 0.00341 0.00045 -0.00162
Ga1 -0.00020 0.00027 0.00165
Ag1 0.00013 -0.00029 -0.00069
Cs1 -0.00042 0.00048 0.00033
Cs2 -0.00211 -0.00318 0.00028
Cs3 -0.00028 -0.00044 -0.00025
Cs4 0.00025 0.00020 -0.00148
Cs5 0.00119 0.00007 -0.00080
Cs6 0.00005 0.00051 -0.00066
Cs7 -0.00520 0.00220 -0.00075
Cs8 -0.00146 0.00005 0.00069

Cl17 moved by -0.00044 0.01499 0.00000; energy -97336.184409
Li1 -0.00123 0.00060 -0.00088
Na1 0.00046 -0.00107 0.00021
Na2 -0.00070 0.00190 0.00025
Na3 0.00048 0.00033 0.00003
Na4 0.00059 -0.00093 0.00116
Na5 -0.00004 -0.00075 0.00013
Na6 -0.00025 -0.00047 0.00008
Na7 -0.00117 0.00345 0.00025
Na8 0.00230 0.01220 -0.00001
Cl1 -0.00003 0.00201 -0.00030
Cl2 0.00060 0.00083 -0.00231
Cl3 -0.00225 0.00494 -0.00055
Cl4 0.00039 0.00144 -0.00015
Cl5 -0.00008 -0.00120 0.00031
Cl6 0.00158 0.00336 0.00530
Cl7 0.00027 0.00042 0.00025
Cl8 -0.00040 -0.00058 -0.00145
Cl9 0.00011 -0.00010 0.00074
Cl10 -0.00070 -0.00007 -0.00017
Cl11 -0.00010 0.00023 -0.00012
Cl12 0.00062 0.00159 -0.00319
Cl13 -0.00178 0.00006 0.00161
Cl14 -0.00004 -0.00042 -0.00068
Cl15 0.00002 0.00054 -0.00019
Cl16 0.00017 -0.00045 0.00072
Cl17 -0.00297 -0.04068 -0.00222
Cl18 -0.00022 0.00069 0.00047
Cl19 0.00084 -0.00120 0.00025
Cl20 0.00192 -0.00009 0.00022
Cu1 0.00291 -0.00018 -0.00132
Ga1 -0.00018 -0.00031 0.00158
Ag1 -0.00006 -0.00007 -0.00014
Cs1 -0.00052 -0.00044 0.00014
Cs2 0.00331 0.00991 0.00092
Cs3 -0.00040 -0.00046 -0.00093
Cs4 0.00066 -0.00067 -0.00146
Cs5 -0.00064 0.00059 0.00063
Cs6 -0.00005 0.00070 -0.00006
Cs7 -0.00340 0.00263 -0.00028
Cs8 -0.00004 0.00174 0.00117

Cl17 moved by 0.00044 -0.01499 0.00000; energy -97336.184411
Li1 0.00062 -0.00074 0.00051
Na1 -0.00039 0.00096 0.00032
Na2 -0.00028 -0.00419 0.00043
Na3 0.00024 -0.00005 -0.00060
Na4 -0.00031 0.00094 -0.00025
Na5 -0.00005 0.00132 0.00058
Na6 0.00005 0.00018 0.00087
Na7 0.00111 -0.00365 0.00017
Na8 -0.00198 -0.01115 0.00049
Cl1 0.00061 -0.00194 -0.00039
Cl2 0.00000 -0.00085 0.00108
Cl3 0.00228 -0.00490 -0.00029
Cl4 -0.00027 -0.00015 0.00114
Cl5 0.00014 0.00049 0.00123
Cl6 -0.00108 -0.00293 -0.00476
Cl7 0.00027 -0.00068 -0.00018
Cl8 -0.00063 0.00230 -0.00113
Cl9 -0.00037 -0.00034 0.00018
Cl10 -0.00047 -0.00025 -0.00045
Cl11 -0.00009 0.00102 0.00038
Cl12 -0.00047 -0.00211 0.00227
Cl13 -0.00199 0.00029 0.00160
Cl14 0.00010 0.00019 -0.00001
Cl15 0.00008 -0.00051 0.00000
Cl16 0.00066 -0.00057 -0.00119
Cl17 0.00312 0.04024 0.00153
Cl18 -0.00027 -0.00086 -0.00124
Cl19 -0.00091 0.00150 -0.00141
Cl20 -0.00183 0.00021 -0.00023
Cu1 0.00315 -0.00099 -0.00182
Ga1 -0.00035 0.00059 0.00320
Ag1 0.00053 -0.00068 -0.00108
Cs1 -0.00044 0.00155 -0.00012
Cs2 -0.00368 -0.01050 0.00017
Cs3 -0.00021 -0.00052 -0.00006
Cs4 -0.00013 0.00139 -0.00066
Cs5 0.00048 -0.00074 -0.00030
Cs6 -0.00016 0.00047 -0.00075
Cs7 0.00296 -0.00274 0.00042
Cs8 -0.00005 -0.00162 0.00030

Cl17 moved by -0.00429 -0.00308 0.01404; energy -97336.184542
Li1 -0.00120 -0.00055 0.00042
Na1 0.00016 0.00028 0.00067
Na2 -0.00144 -0.00172 0.00418
Na3 0.00020 0.00030 -0.00132
Na4 -0.00054 0.00058 0.00055
Na5 0.00024 0.00075 0.00043
Na6 -0.00011 -0.00034 0.00043
Na7 -0.00204 -0.00030 0.00339
Na8 -0.00140 -0.00325 0.00310
Cl1 0.00037 -0.00035 -0.00111
Cl2 -0.00010 -0.00163 0.00103
Cl3 0.00038 -0.00053 -0.00158
Cl4 -0.00029 0.00034 0.00009
Cl5 0.00102 -0.00053 0.00182
Cl6 0.00170 0.00392 0.00251
Cl7 0.00024 -0.00006 0.00056
Cl8 -0.00469 -0.00013 0.00189
Cl9 0.00002 -0.00010 0.00074
Cl10 -0.00057 -0.00014 0.00020
Cl11 -0.00015 0.00050 0.00130
Cl12 -0.00028 -0.00323 0.00198
Cl13 -0.00210 -0.00026 0.00285
Cl14 0.00040 -0.00057 0.00061
Cl15 -0.00011 -0.00014 -0.00013
Cl16 -0.00008 -0.00021 0.00136
Cl17 0.00846 0.00769 -0.01978
Cl18 0.00008 0.00023 -0.00058
Cl19 0.00083 0.00076 -0.00172
Cl20 -0.00124 -0.00028 -0.00148
Cu1 0.00347 0.00073 -0.00200
Ga1 -0.00035 0.00040 0.00092
Ag1 0.00065 -0.00027 -0.00135
Cs1 -0.00084 0.00055 -0.00003
Cs2 -0.00117 -0.00254 0.00181
Cs3 -0.00037 -0.00054 -0.00148
Cs4 0.00068 0.00012 -0.00126
Cs5 0.00134 0.00027 -0.00087
Cs6 -0.00008 0.00063 -0.00191
Cs7 -0.00068 -0.00012 0.00176
Cs8 -0.00039 -0.00023 0.00198

Cl17 moved by 0.00429 0.00308 -0.01404; energy -97336.184556
Li1 0.00059 0.00041 -0.00077
Na1 -0.00010 -0.00039 -0.00014
Na2 0.00044 -0.00061 -0.00285
Na3 0.00054 -0.00002 0.00075
Na4 0.00082 -0.00058 0.00033
Na5 -0.00033 -0.00018 0.00027
Na6 -0.00009 0.00006 0.00050
Na7 0.00202 0.00010 -0.00298
Na8 0.00141 0.00324 -0.00255
Cl1 0.00020 0.00042 0.00043
Cl2 0.00070 0.00159 -0.00227
Cl3 -0.00029 0.00053 0.00075
Cl4 0.00043 0.00094 0.00088
Cl5 -0.00095 -0.00018 -0.00027
Cl6 -0.00120 -0.00348 -0.00203
Cl7 0.00031 -0.00020 -0.00049
Cl8 0.00356 0.00184 -0.00440
Cl9 -0.00028 -0.00033 0.00018
Cl10 -0.00059 -0.00018 -0.00083
Cl11 -0.00004 0.00075 -0.00104
Cl12 0.00043 0.00275 -0.00291
Cl13 -0.00166 0.00060 0.00035
Cl14 -0.00034 0.00035 -0.00130
Cl15 0.00022 0.00017 -0.00005
Cl16 0.00091 -0.00082 -0.00183
Cl17 -0.00800 -0.00766 0.01859
Cl18 -0.00058 -0.00040 -0.00018
Cl19 -0.00091 -0.00048 0.00058
Cl20 0.00133 0.00040 0.00148
Cu1 0.00259 -0.00188 -0.00113
Ga1 -0.00018 -0.00012 0.00386
Ag1 -0.00019 -0.00049 0.00014
Cs1 -0.00013 0.00056 0.00007
Cs2 0.00107 0.00263 -0.00072
Cs3 -0.00024 -0.00045 0.00050
Cs4 -0.00015 0.00060 -0.00084
Cs5 -0.00152 -0.00043 0.00121
Cs6 -0.00013 0.00054 0.00111
Cs7 0.00008 0.00005 -0.00164
Cs8 0.00027 0.00032 -0.00073

Cl18 moved by 0.01500 0.00000 0.00000; energy -97336.184536
Li1 -0.00027 -0.00005 -0.00021
Na1 -0.00046 -0.00018 0.00136
Na2 -0.00055 -0.00121 0.00023
Na3 0.00034 0.00029 -0.00052
Na4 0.00417 0.00452 -0.00100
Na5 -0.00403 0.00175 -0.00030
Na6 0.00716 -0.00130 -0.00059
Na7 0.00025 -0.00001 0.00050
Na8 0.00004 0.00020 -0.00033
Cl1 0.00140 -0.00030 0.00073
Cl2 0.00044 0.00004 -0.00071
Cl3 -0.00058 0.00023 -0.00084
Cl4 -0.00001 0.00056 0.00029
Cl5 -0.00005 -0.00022 0.00093
Cl6 0.00033 0.00012 0.00059
Cl7 0.00270 0.00072 -0.00147
Cl8 -0.00055 0.00086 -0.00144
Cl9 -0.00055 -0.00025 0.00047
Cl10 0.00230 -0.00143 0.00098
Cl11 0.00037 0.00099 0.00013
Cl12 0.00122 -0.00347 0.00013
Cl13 -0.00196 0.00014 0.00149
Cl14 -0.00050 0.00057 -0.00023
Cl15 0.00681 0.00339 -0.00157
Cl16 0.00329 0.00094 -0.00110
Cl17 -0.00006 0.00006 -0.00006
Cl18 -0.02322 -0.00371 0.00358
Cl19 0.00049 -0.00165 -0.00167
Cl20 0.00033 0.00008 -0.00017
Cu1 0.00304 -0.00057 -0.00150
Ga1 -0.00294 -0.00156 0.00393
Ag1 0.00026 -0.00060 -0.00048
Cs1 -0.00047 0.00063 -0.00035
Cs2 0.00122 -0.00016 0.00056
Cs3 -0.00045 -0.00109 -0.00194
Cs4 0.00025 0.00035 -0.00073
Cs5 -0.00093 -0.00058 0.00012
Cs6 0.00037 0.00129 0.00050
Cs7 -0.00077 -0.00023 -0.00010
Cs8 0.00159 0.00089 0.00079

Cl18 moved by -0.01500 0.00000 0.00000; energy -97336.184540
Li1 -0.00035 -0.00010 -0.00016
Na1 0.00052 0.00007 -0.00083
Na2 -0.00043 -0.00108 0.00044
Na3 0.00039 -0.00001 -0.00005
Na4 -0.00384 -0.00455 0.00190
Na5 0.00415 -0.00123 0.00104
Na6 -0.00822 0.00134 0.00166
Na7 -0.00022 -0.00021 -0.00008
Na8 -0.00004 -0.00027 0.00085
Cl1 -0.00084 0.00037 -0.00141
Cl2 0.00016 -0.00006 -0.00055
Cl3 0.00067 -0.00020 -0.00001
Cl4 0.00015 0.00072 0.00069
Cl5 0.00012 -0.00049 0.00062
Cl6 0.00016 0.00029 -0.00011
Cl7 -0.00212 -0.00097 0.00151
Cl8 -0.00051 0.00085 -0.00112
Cl9 0.00029 -0.00018 0.00046
Cl10 -0.00347 0.00113 -0.00162
Cl11 -0.00056 0.00026 0.00013
Cl12 -0.00110 0.00292 -0.00102
Cl13 -0.00180 0.00020 0.00172
Cl14 0.00057 -0.00079 -0.00045
Cl15 -0.00680 -0.00343 0.00142
Cl16 -0.00242 -0.00193 0.00062
Cl17 0.00036 0.00002 -0.00065
Cl18 0.02339 0.00338 -0.00445
Cl19 -0.00058 0.00193 0.00051
Cl20 -0.00024 0.00005 0.00016
Cu1 0.00302 -0.00060 -0.00164
Ga1 0.00241 0.00182 0.00087
Ag1 0.00020 -0.00016 -0.00073
Cs1 -0.00050 0.00048 0.00038
Cs2 -0.00132 0.00026 0.00053
Cs3 -0.00020 0.00008 0.00093
Cs4 0.00029 0.00037 -0.00138
Cs5 0.00077 0.00042 0.00023
Cs6 -0.00057 -0.00011 -0.00132
Cs7 0.00020 0.00015 0.00022
Cs8 -0.00168 -0.00078 0.00069

Cl18 moved by -0.00044 0.01499 0.00000; energy -97336.184429
Li1 -0.00033 -0.00020 -0.00026
Na1 -0.00018 0.00013 0.00086
Na2 -0.00053 -0.00136 0.00006
Na3 0.00031 -0.00055 -0.00043
Na4 0.00400 0.01706 -0.00437
Na5 0.00133 0.00265 0.00058
Na6 -0.00211 0.00384 0.00091
Na7 -0.00006 -0.00113 -0.00017
Na8 0.00024 -0.00054 0.00103
Cl1 0.00019 -0.00062 -0.00108
Cl2 0.00044 0.00009 -0.00038
Cl3 0.00036 0.00065 -0.00210
Cl4 -0.00012 0.00027 0.00042
Cl5 0.00005 -0.00005 0.00106
Cl6 0.00025 0.00025 0.00040
Cl7 -0.00006 -0.00171 0.00026
Cl8 -0.00056 0.00111 -0.00100
Cl9 -0.00015 -0.00059 0.00072
Cl10 -0.00215 0.00013 -0.00136
Cl11 -0.00007 0.00122 0.00033
Cl12 -0.00248 0.00525 -0.00110
Cl13 -0.00183 0.00056 0.00109
Cl14 0.00024 0.00258 0.00019
Cl15 0.00305 -0.00025 -0.00069
Cl16 0.00138 -0.00059 -0.00066
Cl17 0.00034 0.00082 0.00021
Cl18 -0.00292 -0.03776 0.00462
Cl19 -0.00153 0.00210 0.00102
Cl20 0.00001 0.00053 -0.00008
Cu1 0.00297 -0.00065 -0.00132
Ga1 0.00002 0.00134 0.00322
Ag1 0.00001 -0.00078 -0.00067
Cs1 -0.00048 0.00082 0.00036
Cs2 -0.00033 0.00188 0.00209
Cs3 -0.00095 0.00041 -0.00139
Cs4 0.00028 0.00073 -0.00080
Cs5 0.00011 -0.00137 0.00028
Cs6 0.00059 -0.00061 -0.00219
Cs7 -0.00017 -0.00002 -0.00037
Cs8 0.00083 0.00438 0.00070

Cl18 moved by 0.00044 -0.01499 0.00000; energy -97336.184427
Li1 -0.00029 0.00005 -0.00011
Na1 0.00025 -0.00024 -0.00032
Na2 -0.00045 -0.00093 0.00061
Na3 0.00043 0.00083 -0.00013
Na4 -0.00412 -0.01839 0.00572
Na5 -0.00137 -0.00210 0.00013
Na6 0.00180 -0.00409 0.00005
Na7 0.00009 0.00091 0.00059
Na8 -0.00026 0.00047 -0.00052
Cl1 0.00038 0.00069 0.00038
Cl2 0.00016 -0.00011 -0.00087
Cl3 -0.00028 -0.00062 0.00127
Cl4 0.00026 0.00101 0.00055
Cl5 0.00002 -0.00066 0.00048
Cl6 0.00024 0.00016 0.00008
Cl7 0.00059 0.00145 -0.00017
Cl8 -0.00050 0.00060 -0.00155
Cl9 -0.00011 0.00016 0.00020
Cl10 0.00098 -0.00046 0.00073
Cl11 -0.00013 0.00003 -0.00007
Cl12 0.00267 -0.00581 0.00023
Cl13 -0.00193 -0.00022 0.00211
Cl14 -0.00019 -0.00281 -0.00089
Cl15 -0.00293 0.00031 0.00051
Cl16 -0.00055 -0.00045 0.00020
Cl17 -0.00004 -0.00074 -0.00090
Cl18 0.00283 0.03851 -0.00588
Cl19 0.00141 -0.00182 -0.00217
Cl20 0.00008 -0.00040 0.00007
Cu1 0.00309 -0.00051 -0.00181
Ga1 -0.00055 -0.00104 0.00155
Ag1 0.00044 0.00003 -0.00055
Cs1 -0.00048 0.00029 -0.00034
Cs2 0.00022 -0.00179 -0.00096
Cs3 0.00033 -0.00142 0.00039
Cs4 0.00025 -0.00001 -0.00131
Cs5 -0.00028 0.00121 0.00006
Cs6 -0.00081 0.00176 0.00139
Cs7 -0.00040 -0.00005 0.00049
Cs8 -0.00084 -0.00378 0.00076

Cl18 moved by -0.00429 -0.00308 0.01404; energy -97336.184523
Li1 -0.00053 -0.00030 -0.00089
Na1 0.00055 0.00026 -0.00038
Na2 -0.00059 -0.00136 -0.00024
Na3 0.00029 0.00031 -0.00058
Na4 -0.00328 -0.01038 0.00616
Na5 0.00053 -0.00060 0.00300
Na6 -0.00321 -0.00006 0.00392
Na7 0.00015 0.00019 -0.00012
Na8 -0.00042 0.00037 0.00006
Cl1 0.00107 -0.00019 0.00013
Cl2 0.00042 -0.00004 0.00126
Cl3 -0.00024 -0.00145 0.00107
Cl4 -0.00048 0.00079 0.00161
Cl5 0.00015 -0.00017 0.00130
Cl6 0.00044 0.00016 0.00102
Cl7 -0.00142 -0.00079 0.00069
Cl8 -0.00069 0.00093 -0.00060
Cl9 -0.00004 -0.00010 0.00191
Cl10 0.00041 -0.00075 -0.00022
Cl11 -0.00017 0.00086 0.00024
Cl12 0.00050 -0.00119 -0.00174
Cl13 -0.00201 0.00002 0.00228
Cl14 0.00031 -0.00024 -0.00114
Cl15 -0.00378 -0.00148 -0.00115
Cl16 -0.00037 -0.00072 -0.00131
Cl17 0.00048 0.00069 -0.00048
Cl18 0.01096 0.01394 -0.02047
Cl19 -0.00067 0.00146 -0.00090
Cl20 -0.00015 -0.00007 0.00042
Cu1 0.00324 -0.00078 -0.00231
Ga1 0.00032 0.00143 0.00295
Ag1 0.00057 -0.00037 -0.00124
Cs1 -0.00080 0.00089 -0.00106
Cs2 -0.00023 0.00115 0.00776
Cs3 -0.00131 -0.00141 -0.00020
Cs4 0.00059 0.00067 -0.00243
Cs5 0.00010 0.00038 0.00080
Cs6 0.00032 -0.00093 -0.00114
Cs7 -0.00033 -0.00030 -0.00012
Cs8 -0.00067 -0.00082 0.00214

Cl18 moved by 0.00429 0.00308 -0.01404; energy -97336.184533
Li1 -0.00009 0.00016 0.00052
Na1 -0.00048 -0.00037 0.00092
Na2 -0.00039 -0.00093 0.00091
Na3 0.00044 -0.00004 0.00001
Na4 0.00348 0.00997 -0.00526
Na5 -0.00060 0.00117 -0.00229
Na6 0.00294 -0.00018 -0.00299
Na7 -0.00011 -0.00040 0.00055
Na8 0.00041 -0.00044 0.00047
Cl1 -0.00050 0.00026 -0.00083
Cl2 0.00019 0.00002 -0.00248
Cl3 0.00032 0.00145 -0.00190
Cl4 0.00061 0.00049 -0.00063
Cl5 -0.00009 -0.00054 0.00025
Cl6 0.00005 0.00025 -0.00054
Cl7 0.00199 0.00053 -0.00062
Cl8 -0.00037 0.00078 -0.00195
Cl9 -0.00023 -0.00034 -0.00100
Cl10 -0.00157 0.00042 -0.00039
Cl11 -0.00002 0.00039 0.00002
Cl12 -0.00037 0.00068 0.00084
Cl13 -0.00175 0.00032 0.00093
Cl14 -0.00024 0.00002 0.00046
Cl15 0.00387 0.00150 0.00095
Cl16 0.00119 -0.00031 0.00085
Cl17 -0.00017 -0.00060 -0.00023
Cl18 -0.01133 -0.01386 0.01933
Cl19 0.00057 -0.00119 -0.00028
Cl20 0.00024 0.00020 -0.00044
Cu1 0.00282 -0.00039 -0.00083
Ga1 -0.00086 -0.00115 0.00182
Ag1 -0.00012 -0.00038 0.00002
Cs1 -0.00016 0.00022 0.00109
Cs2 0.00014 -0.00092 -0.00620
Cs3 0.00069 0.00042 -0.00081
Cs4 -0.00006 0.00006 0.00032
Cs5 -0.00026 -0.00054 -0.00046
Cs6 -0.00054 0.00211 0.00031
Cs7 -0.00024 0.00022 0.00025
Cs8 0.00058 0.00095 -0.00065

Cl19 moved by 0.01500 0.00000 0.00000; energy -97336.184465
Li1 -0.00058 0.00001 0.00026
Na1 0.00041 0.00006 0.00037
Na2 -0.00068 -0.00110 -0.00038
Na3 0.00054 0.00013 -0.00025
Na4 0.00051 0.00003 0.00054
Na5 -0.00074 -0.00018 0.00034
Na6 0.00173 0.00310 0.00272
Na7 0.00283 0.00382 0.00381
Na8 -0.00075 -0.00060 0.00017
Cl1 0.00130 0.00026 -0.00034
Cl2 0.00045 0.00001 0.00005
Cl3 -0.00039 0.00005 -0.00025
Cl4 -0.00061 0.00086 0.00020
Cl5 0.00017 -0.00059 0.00009
Cl6 0.00053 0.00039 0.00044
Cl7 0.00034 0.00010 0.00038
Cl8 -0.00097 0.00080 -0.00102
Cl9 -0.00022 -0.00026 0.00024
Cl10 -0.00089 -0.00013 0.00015
Cl11 -0.00002 0.00057 0.00062
Cl12 0.00111 0.00002 -0.00054
Cl13 -0.00166 0.00017 0.00108
Cl14 -0.00075 0.00026 -0.00073
Cl15 -0.00042 0.00004 -0.00003
Cl16 0.00513 0.00071 0.00357
Cl17 0.00548 0.00109 0.00244
Cl18 0.00028 -0.00154 -0.00120
Cl19 -0.03296 -0.00591 -0.00454
Cl20 0.00093 -0.00130 -0.00104
Cu1 0.00310 -0.00048 -0.00136
Ga1 -0.00021 0.00025 0.00011
Ag1 0.00005 -0.00033 -0.00082
Cs1 -0.00055 0.00042 0.00020
Cs2 0.00292 -0.00202 0.00180
Cs3 -0.00006 -0.00044 -0.00046
Cs4 0.00037 0.00042 -0.00132
Cs5 0.00268 -0.00192 0.00146
Cs6 -0.00024 0.00048 -0.00017
Cs7 0.00547 0.00166 -0.00352
Cs8 0.00635 0.00112 -0.00310

Cl19 moved by -0.01500 0.00000 0.00000; energy -97336.184467
Li1 -0.00004 -0.00016 -0.00063
Na1 -0.00035 -0.00018 0.00016
Na2 -0.00030 -0.00119 0.00105
Na3 0.00018 0.00015 -0.00033
Na4 -0.00023 -0.00003 0.00035
Na5 0.00066 0.00076 0.00036
Na6 -0.00188 -0.00332 -0.00172
Na7 -0.00286 -0.00402 -0.00337
Na8 0.00073 0.00053 0.00035
Cl1 -0.00073 -0.00020 -0.00035
Cl2 0.00015 -0.00004 -0.00129
Cl3 0.00047 -0.00004 -0.00059
Cl4 0.00074 0.00043 0.00076
Cl5 -0.00010 -0.00011 0.00147
Cl6 -0.00004 0.00002 0.00003
Cl7 0.00020 -0.00036 -0.00031
Cl8 -0.00009 0.00091 -0.00155
Cl9 -0.00004 -0.00017 0.00068
Cl10 -0.00026 -0.00019 -0.00076
Cl11 -0.00018 0.00068 -0.00036
Cl12 -0.00098 -0.00054 -0.00036
Cl13 -0.00210 0.00018 0.00212
Cl14 0.00081 -0.00049 0.00006
Cl15 0.00053 0.00000 -0.00015
Cl16 -0.00440 -0.00178 -0.00412
Cl17 -0.00509 -0.00097 -0.00309
Cl18 -0.00079 0.00137 0.00044
Cl19 0.03287 0.00613 0.00332
Cl20 -0.00083 0.00144 0.00103
Cu1 0.00296 -0.00068 -0.00178
Ga1 -0.00034 0.00003 0.00469
Ag1 0.00041 -0.00043 -0.00040
Cs1 -0.00041 0.00069 -0.00018
Cs2 -0.00290 0.00198 -0.00058
Cs3 -0.00055 -0.00054 -0.00053
Cs4 0.00016 0.00031 -0.00079
Cs5 -0.00296 0.00190 -0.00122
Cs6 0.00003 0.00069 -0.00064
Cs7 -0.00638 -0.00183 0.00391
Cs8 -0.00609 -0.00093 0.00430

Cl19 moved by -0.00044 0.01499 0.00000; energy -97336.184399
Li1 -0.00012 0.00001 -0.00112
Na1 -0.00001 -0.00190 0.00060
Na2 -0.00057 -0.00085 0.00015
Na3 0.00049 0.00070 0.00016
Na4 -0.00002 -0.00212 0.00083
Na5 0.00009 -0.00048 0.00028
Na6 0.00223 0.01701 0.01213
Na7 0.00341 0.01156 0.00983
Na8 0.00014 -0.00073 0.00013
Cl1 -0.00018 0.00099 -0.00049
Cl2 0.00030 -0.00032 -0.00124
Cl3 0.00048 0.00231 0.00003
Cl4 0.00033 0.00105 -0.00097
Cl5 0.00000 -0.00065 0.00068
Cl6 0.00007 0.00049 0.00064
Cl7 0.00024 -0.00009 0.00032
Cl8 -0.00052 0.00005 -0.00046
Cl9 -0.00011 0.00008 0.00082
Cl10 -0.00011 -0.00068 0.00070
Cl11 -0.00021 0.00047 -0.00043
Cl12 -0.00037 0.00070 -0.00054
Cl13 -0.00173 -0.00009 0.00138
Cl14 0.00043 0.00086 -0.00203
Cl15 0.00054 0.00251 0.00022
Cl16 0.00263 -0.00112 0.00139
Cl17 0.00228 -0.00128 0.00064
Cl18 -0.00204 0.00186 0.00092
Cl19 -0.00511 -0.04213 -0.02256
Cl20 -0.00203 0.00175 0.00173
Cu1 0.00310 0.00018 -0.00113
Ga1 -0.00059 0.00036 0.00134
Ag1 0.00017 -0.00002 -0.00052
Cs1 -0.00048 0.00029 0.00006
Cs2 -0.00198 0.00313 -0.00028
Cs3 -0.00032 -0.00113 -0.00085
Cs4 0.00027 -0.00012 -0.00120
Cs5 -0.00192 0.00254 -0.00084
Cs6 -0.00017 0.00030 -0.00036
Cs7 0.00084 0.00228 -0.00046
Cs8 0.00056 0.00220 0.00051

Cl19 moved by 0.00044 -0.01499 0.00000; energy -97336.184392
Li1 -0.00049 -0.00015 0.00075
Na1 0.00008 0.00179 -0.00007
Na2 -0.00041 -0.00144 0.00053
Na3 0.00024 -0.00042 -0.00073
Na4 0.00029 0.00212 0.00008
Na5 -0.00018 0.00105 0.00043
Na6 -0.00264 -0.01820 -0.01205
Na7 -0.00315 -0.01129 -0.00878
Na8 -0.00015 0.00067 0.00038
Cl1 0.00076 -0.00092 -0.00020
Cl2 0.00030 0.00030 0.00000
Cl3 -0.00040 -0.00228 -0.00085
Cl4 -0.00020 0.00024 0.00196
Cl5 0.00007 -0.00006 0.00086
Cl6 0.00042 -0.00009 -0.00017
Cl7 0.00030 -0.00016 -0.00024
Cl8 -0.00053 0.00165 -0.00210
Cl9 -0.00016 -0.00052 0.00010
Cl10 -0.00105 0.00037 -0.00131
Cl11 0.00002 0.00078 0.00069
Cl12 0.00051 -0.00123 -0.00036
Cl13 -0.00204 0.00043 0.00183
Cl14 -0.00036 -0.00109 0.00132
Cl15 -0.00044 -0.00249 -0.00040
Cl16 -0.00179 0.00012 -0.00185
Cl17 -0.00199 0.00134 -0.00135
Cl18 0.00157 -0.00204 -0.00170
Cl19 0.00500 0.04282 0.02164
Cl20 0.00209 -0.00161 -0.00172
Cu1 0.00296 -0.00135 -0.00201
Ga1 0.00005 -0.00009 0.00343
Ag1 0.00028 -0.00073 -0.00070
Cs1 -0.00048 0.00081 -0.00004
Cs2 0.00202 -0.00315 0.00149
Cs3 -0.00028 0.00015 -0.00013
Cs4 0.00026 0.00084 -0.00092
Cs5 0.00163 -0.00258 0.00109
Cs6 -0.00004 0.00088 -0.00044
Cs7 -0.00139 -0.00234 0.00057
Cs8 -0.00068 -0.00209 0.00099

Cl19 moved by -0.00429 -0.00308 0.01404; energy -97336.184479
Li1 -0.00013 -0.00032 -0.00083
Na1 -0.00005 0.00022 0.00090
Na2 -0.00075 -0.00123 -0.00024
Na3 0.00027 0.00047 -0.00159
Na4 0.00008 0.00040 0.00125
Na5 0.00024 0.00030 0.00100
Na6 0.00059 0.00686 0.00765
Na7 0.00178 0.00575 0.00792
Na8 0.00029 -0.00012 0.00083
Cl1 0.00028 -0.00068 -0.00093
Cl2 0.00024 -0.00023 0.00039
Cl3 0.00022 0.00004 -0.00111
Cl4 0.00010 -0.00039 0.00192
Cl5 -0.00016 -0.00019 0.00210
Cl6 0.00017 0.00032 0.00068
Cl7 0.00040 0.00022 0.00022
Cl8 -0.00008 0.00108 0.00126
Cl9 -0.00018 -0.00018 0.00116
Cl10 0.00088 0.00044 0.00202
Cl11 0.00009 0.00057 0.00089
Cl12 0.00006 -0.00095 -0.00114
Cl13 -0.00214 -0.00001 0.00290
Cl14 -0.00003 -0.00164 0.00104
Cl15 0.00024 -0.00009 -0.00093
Cl16 0.00088 0.00004 -0.00111
Cl17 0.00040 0.00085 -0.00165
Cl18 -0.00106 0.00141 -0.00071
Cl19 0.00689 -0.01019 -0.03280
Cl20 -0.00096 0.00164 0.00001
Cu1 0.00329 -0.00024 -0.00288
Ga1 -0.00174 -0.00010 0.00235
Ag1 0.00038 -0.00037 -0.00115
Cs1 -0.00023 0.00078 -0.00096
Cs2 0.00088 -0.00094 0.00289
Cs3 -0.00033 -0.00064 -0.00122
Cs4 0.00006 0.00040 -0.00172
Cs5 0.00074 -0.00112 0.00252
Cs6 0.00008 0.00069 -0.00150
Cs7 -0.00611 -0.00177 0.00500
Cs8 -0.00559 -0.00103 0.00554

Cl19 moved by 0.00429 0.00308 -0.01404; energy -97336.184496
Li1 -0.00049 0.00017 0.00046
Na1 0.00011 -0.00033 -0.00036
Na2 -0.00023 -0.00106 0.00091
Na3 0.00046 -0.00019 0.00102
Na4 0.00020 -0.00040 -0.00036
Na5 -0.00032 0.00028 -0.00029
Na6 -0.00085 -0.00731 -0.00671
Na7 -0.00165 -0.00576 -0.00741
Na8 -0.00030 0.00005 -0.00031
Cl1 0.00029 0.00075 0.00023
Cl2 0.00036 0.00021 -0.00164
Cl3 -0.00014 -0.00002 0.00027
Cl4 0.00003 0.00166 -0.00094
Cl5 0.00022 -0.00052 -0.00055
Cl6 0.00031 0.00009 -0.00021
Cl7 0.00014 -0.00048 -0.00014
Cl8 -0.00097 0.00064 -0.00379
Cl9 -0.00008 -0.00025 -0.00024
Cl10 -0.00206 -0.00077 -0.00268
Cl11 -0.00028 0.00068 -0.00062
Cl12 0.00008 0.00043 0.00025
Cl13 -0.00162 0.00036 0.00031
Cl14 0.00010 0.00144 -0.00174
Cl15 -0.00013 0.00012 0.00075
Cl16 -0.00002 -0.00106 0.00067
Cl17 -0.00013 -0.00077 0.00092
Cl18 0.00055 -0.00157 -0.00005
Cl19 -0.00703 0.01042 0.03158
Cl20 0.00105 -0.00151 -0.00004
Cu1 0.00277 -0.00092 -0.00027
Ga1 0.00122 0.00039 0.00241
Ag1 0.00008 -0.00038 -0.00006
Cs1 -0.00074 0.00033 0.00098
Cs2 -0.00095 0.00102 -0.00176
Cs3 -0.00027 -0.00034 0.00023
Cs4 0.00047 0.00033 -0.00039
Cs5 -0.00094 0.00099 -0.00219
Cs6 -0.00030 0.00048 0.00069
Cs7 0.00518 0.00162 -0.00466
Cs8 0.00587 0.00121 -0.00429

Cl20 moved by 0.01500 0.00000 0.00000; energy -97336.184555
Li1 0.00501 0.00019 -0.00480
Na1 0.00350 0.00496 -0.00079
Na2 -0.00145 -0.00186 0.00085
Na3 0.00032 0.00004 -0.00003
Na4 -0.00045 -0.00016 0.00140
Na5 0.00009 0.00050 -0.00007
Na6 0.00003 0.00000 0.00078
Na7 -0.00180 0.00136 0.00023
Na8 -0.00144 0.00092 -0.00045
Cl1 0.00104 -0.00247 0.00014
Cl2 0.00072 -0.00003 -0.00071
Cl3 0.00592 0.00299 -0.00115
Cl4 -0.00029 0.00091 0.00064
Cl5 -0.00031 0.00038 -0.00013
Cl6 0.00409 -0.00071 -0.00372
Cl7 0.00030 -0.00020 0.00000
Cl8 0.00067 -0.00065 0.00028
Cl9 -0.00117 -0.00001 0.00146
Cl10 -0.00063 -0.00019 -0.00050
Cl11 0.00008 0.00075 0.00005
Cl12 0.00086 -0.00058 0.00055
Cl13 -0.00216 0.00008 0.00169
Cl14 0.00008 -0.00011 -0.00067
Cl15 -0.00042 0.00046 -0.00070
Cl16 0.00023 -0.00055 -0.00002
Cl17 0.00400 0.00201 -0.00011
Cl18 0.00003 -0.00011 -0.00052
Cl19 0.00083 -0.00191 -0.00185
Cl20 -0.02108 -0.00775 0.00901
Cu1 0.00340 -0.00008 -0.00175
Ga1 -0.00026 0.00025 0.00229
Ag1 0.00014 -0.00036 -0.00063
Cs1 0.00000 0.00111 0.00056
Cs2 -0.00080 -0.00043 0.00046
Cs3 -0.00017 -0.00051 0.00013
Cs4 -0.00078 0.00005 -0.00196
Cs5 0.00107 -0.00023 0.00043
Cs6 -0.00005 0.00061 -0.00073
Cs7 0.00134 0.00143 -0.00023
Cs8 -0.00049 -0.00011 0.00055

Cl20 moved by -0.01500 0.00000 0.00000; energy -97336.184553
Li1 -0.00559 -0.00035 0.00451
Na1 -0.00349 -0.00503 0.00131
Na2 0.00047 -0.00043 -0.00019
Na3 0.00041 0.00024 -0.00054
Na4 0.00073 0.00016 -0.00050
Na5 -0.00018 0.00007 0.00077
Na6 -0.00023 -0.00028 0.00017
Na7 0.00212 -0.00166 0.00017
Na8 0.00107 -0.00089 0.00093
Cl1 -0.00045 0.00255 -0.00083
Cl2 -0.00011 0.00000 -0.00053
Cl3 -0.00574 -0.00290 0.00029
Cl4 0.00041 0.00037 0.00034
Cl5 0.00039 -0.00108 0.00167
Cl6 -0.00365 0.00114 0.00427
Cl7 0.00024 -0.00006 0.00007
Cl8 -0.00172 0.00233 -0.00281
Cl9 0.00090 -0.00043 -0.00057
Cl10 -0.00054 -0.00013 -0.00013
Cl11 -0.00027 0.00050 0.00022
Cl12 -0.00072 0.00005 -0.00145
Cl13 -0.00161 0.00026 0.00152
Cl14 -0.00001 -0.00012 -0.00002
Cl15 0.00052 -0.00044 0.00052
Cl16 0.00060 -0.00048 -0.00045
Cl17 -0.00375 -0.00197 -0.00060
Cl18 -0.00053 -0.00005 -0.00025
Cl19 -0.00093 0.00216 0.00067
Cl20 0.02122 0.00778 -0.00907
Cu1 0.00266 -0.00107 -0.00139
Ga1 -0.00027 0.00003 0.00249
Ag1 0.00032 -0.00039 -0.00058
Cs1 -0.00097 0.00000 -0.00053
Cs2 0.00069 0.00053 0.00066
Cs3 -0.00044 -0.00048 -0.00112
Cs4 0.00131 0.00067 -0.00016
Cs5 -0.00122 0.00007 -0.00006
Cs6 -0.00016 0.00056 -0.00007
Cs7 -0.00189 -0.00148 0.00034
Cs8 0.00040 0.00023 0.00093

Cl20 moved by -0.00044 0.01499 0.00000; energy -97336.184384
Li1 -0.00009 0.00442 -0.00133
Na1 0.00510 0.01947 -0.00295
Na2 -0.00068 -0.00078 0.00072
Na3 0.00028 -0.00017 -0.00003
Na4 -0.00009 0.00017 0.00100
Na5 0.00023 -0.00018 0.00111
Na6 -0.00018 -0.00115 0.00017
Na7 0.00100 0.00227 0.00016
Na8 0.00073 0.00245 0.00042
Cl1 -0.00202 0.00557 -0.00091
Cl2 0.00025 0.00055 -0.00059
Cl3 0.00263 -0.00001 -0.00078
Cl4 -0.00004 0.00256 0.00092
Cl5 0.00070 0.00010 -0.00128
Cl6 -0.00095 -0.00096 0.00147
Cl7 0.00027 0.00028 0.00011
Cl8 -0.00164 0.00167 -0.00259
Cl9 0.00004 -0.00094 0.00266
Cl10 -0.00066 0.00002 -0.00013
Cl11 0.00000 0.00050 0.00007
Cl12 -0.00016 -0.00080 -0.00115
Cl13 -0.00180 0.00043 0.00164
Cl14 -0.00011 -0.00051 -0.00054
Cl15 0.00045 0.00099 -0.00175
Cl16 0.00048 -0.00013 0.00046
Cl17 0.00176 -0.00011 -0.00022
Cl18 -0.00024 0.00038 -0.00042
Cl19 -0.00143 0.00184 0.00107
Cl20 -0.00731 -0.04425 0.00452
Cu1 0.00298 -0.00148 -0.00173
Ga1 -0.00021 -0.00024 0.00194
Ag1 0.00021 -0.00041 -0.00055
Cs1 -0.00002 -0.00103 -0.00109
Cs2 0.00012 -0.00121 0.00052
Cs3 -0.00028 -0.00017 -0.00036
Cs4 -0.00018 0.00008 -0.00169
Cs5 -0.00033 0.00150 0.00139
Cs6 -0.00010 0.00095 -0.00005
Cs7 0.00122 0.00819 -0.00054
Cs8 0.00008 0.00014 0.00034

Cl20 moved by 0.00044 -0.01499 0.00000; energy -97336.184386
Li1 -0.00050 -0.00456 0.00087
Na1 -0.00457 -0.01817 0.00319
Na2 -0.00030 -0.00151 -0.00004
Na3 0.00045 0.00044 -0.00055
Na4 0.00037 -0.00016 -0.00011
Na5 -0.00032 0.00076 -0.00039
Na6 -0.00002 0.00087 0.00078
Na7 -0.00092 -0.00250 0.00026
Na8 -0.00079 -0.00250 0.00009
Cl1 0.00254 -0.00547 0.00020
Cl2 0.00035 -0.00057 -0.00065
Cl3 -0.00255 0.00002 -0.00006
Cl4 0.00019 -0.00127 0.00007
Cl5 -0.00064 -0.00081 0.00284
Cl6 0.00146 0.00135 -0.00101
Cl7 0.00027 -0.00055 -0.00004
Cl8 0.00060 0.00005 0.00004
Cl9 -0.00030 0.00049 -0.00175
Cl10 -0.00050 -0.00034 -0.00050
Cl11 -0.00019 0.00075 0.00019
Cl12 0.00030 0.00026 0.00026
Cl13 -0.00197 -0.00009 0.00157
Cl14 0.00018 0.00028 -0.00014
Cl15 -0.00034 -0.00096 0.00155
Cl16 0.00035 -0.00089 -0.00094
Cl17 -0.00146 0.00021 -0.00049
Cl18 -0.00025 -0.00055 -0.00035
Cl19 0.00135 -0.00157 -0.00225
Cl20 0.00701 0.04361 -0.00411
Cu1 0.00308 0.00031 -0.00141
Ga1 -0.00032 0.00052 0.00285
Ag1 0.00025 -0.00035 -0.00067
Cs1 -0.00094 0.00215 0.00110
Cs2 -0.00022 0.00132 0.00060
Cs3 -0.00033 -0.00082 -0.00062
Cs4 0.00070 0.00066 -0.00042
Cs5 0.00017 -0.00165 -0.00104
Cs6 -0.00011 0.00022 -0.00076
Cs7 -0.00191 -0.00895 0.00068
Cs8 -0.00017 -0.00002 0.00114

Cl20 moved by -0.00429 -0.00308 0.01404; energy -97336.184341
Li1 -0.00686 -0.00193 0.02085
Na1 -0.00279 -0.00770 0.00405
Na2 0.00030 -0.00043 0.00018
Na3 0.00074 0.00041 -0.00158
Na4 0.00070 0.00038 -0.00012
Na5 -0.00049 0.00089 0.00008
Na6 -0.00001 0.00011 0.00004
Na7 0.00081 -0.00121 0.00298
Na8 -0.00008 -0.00084 0.00336
Cl1 0.00079 -0.00110 -0.00165
Cl2 -0.00007 -0.00018 -0.00047
Cl3 -0.00312 -0.00133 -0.00179
Cl4 0.00023 0.00027 -0.00031
Cl5 -0.00086 -0.00276 0.00335
Cl6 -0.00404 0.00136 0.00296
Cl7 0.00033 0.00012 0.00063
Cl8 0.00044 -0.00003 -0.00095
Cl9 0.00066 0.00112 0.00486
Cl10 -0.00063 -0.00004 0.00029
Cl11 -0.00007 0.00027 0.00167
Cl12 0.00105 -0.00057 0.00015
Cl13 -0.00158 0.00007 0.00203
Cl14 -0.00063 -0.00030 0.00101
Cl15 -0.00040 -0.00192 0.00157
Cl16 0.00064 -0.00030 0.00038
Cl17 -0.00103 -0.00029 -0.00180
Cl18 -0.00049 -0.00025 0.00003
Cl19 -0.00098 0.00197 -0.00047
Cl20 0.01643 0.01564 -0.04481
Cu1 0.00299 0.00005 -0.00152
Ga1 -0.00035 -0.00003 0.00150
Ag1 0.00011 -0.00043 -0.00089
Cs1 -0.00014 -0.00064 -0.00009
Cs2 0.00017 0.00047 0.00124
Cs3 0.00026 -0.00028 -0.00238
Cs4 -0.00006 -0.00027 -0.00071
Cs5 -0.00019 0.00078 0.00580
Cs6 -0.00058 0.00105 -0.00182
Cs7 -0.00119 -0.00187 0.00193
Cs8 0.00000 -0.00024 0.00040

Cl20 moved by 0.00429 0.00308 -0.01404; energy -97336.184350
Li1 0.00566 0.00165 -0.01932
Na1 0.00290 0.00782 -0.00348
Na2 -0.00127 -0.00185 0.00050
Na3 -0.00001 -0.00013 0.00101
Na4 -0.00043 -0.00038 0.00100
Na5 0.00041 -0.00031 0.00062
Na6 -0.00019 -0.00040 0.00091
Na7 -0.00074 0.00099 -0.00257
Na8 0.00004 0.00077 -0.00285
Cl1 -0.00020 0.00114 0.00097
Cl2 0.00067 0.00015 -0.00078
Cl3 0.00321 0.00135 0.00097
Cl4 -0.00010 0.00100 0.00128
Cl5 0.00092 0.00203 -0.00178
Cl6 0.00448 -0.00094 -0.00246
Cl7 0.00021 -0.00038 -0.00055
Cl8 -0.00149 0.00174 -0.00161
Cl9 -0.00092 -0.00153 -0.00390
Cl10 -0.00053 -0.00028 -0.00092
Cl11 -0.00013 0.00098 -0.00142
Cl12 -0.00091 0.00005 -0.00103
Cl13 -0.00218 0.00028 0.00118
Cl14 0.00070 0.00007 -0.00169
Cl15 0.00051 0.00197 -0.00177
Cl16 0.00019 -0.00073 -0.00085
Cl17 0.00134 0.00038 0.00109
Cl18 -0.00001 0.00008 -0.00079
Cl19 0.00089 -0.00170 -0.00068
Cl20 -0.01579 -0.01553 0.04320
Cu1 0.00306 -0.00121 -0.00161
Ga1 -0.00018 0.00031 0.00328
Ag1 0.00035 -0.00032 -0.00032
Cs1 -0.00083 0.00175 0.00012
Cs2 -0.00028 -0.00036 -0.00012
Cs3 -0.00087 -0.00071 0.00139
Cs4 0.00060 0.00100 -0.00139
Cs5 0.00002 -0.00103 -0.00590
Cs6 0.00036 0.00013 0.00101
Cs7 0.00063 0.00179 -0.00182
Cs8 -0.00009 0.00037 0.00107

Cu1 moved by 0.01500 0.00000 0.00000; energy -97336.184504
Li1 -0.00071 -0.00075 0.00025
Na1 0.00036 0.00011 0.00039
Na2 0.00128 -0.00001 0.00048
Na3 0.00156 0.00059 -0.00041
Na4 0.00012 -0.00005 0.00032
Na5 -0.00006 0.00028 0.00032
Na6 -0.00007 -0.00016 0.00040
Na7 0.00028 0.00022 -0.00089
Na8 -0.00001 0.00000 0.00024
Cl1 0.00024 0.00006 -0.00029
Cl2 -0.00188 0.00046 -0.00186
Cl3 0.00021 -0.00036 -0.00033
Cl4 0.00372 0.00090 0.00525
Cl5 -0.00182 0.00075 0.00094
Cl6 -0.00014 0.00045 0.00011
Cl7 0.00023 0.00017 0.00000
Cl8 0.01093 0.02197 -0.00664
Cl9 0.00022 -0.00033 0.00017
Cl10 -0.00059 -0.00019 -0.00036
Cl11 0.00039 0.00096 0.00019
Cl12 0.00014 -0.00020 -0.00035
Cl13 0.01392 0.00675 -0.02293
Cl14 -0.00011 0.00000 -0.00010
Cl15 0.00000 0.00002 -0.00005
Cl16 0.00040 -0.00054 -0.00046
Cl17 -0.00022 -0.00009 -0.00003
Cl18 -0.00024 -0.00014 -0.00016
Cl19 0.00002 0.00021 -0.00027
Cl20 0.00041 0.00002 0.00006
Cu1 -0.03093 -0.02952 0.01936
Ga1 0.00044 -0.00079 0.00322
Ag1 0.00089 -0.00078 0.00338
Cs1 0.00140 0.00189 0.00036
Cs2 -0.00004 -0.00038 -0.00047
Cs3 -0.00010 -0.00065 -0.00063
Cs4 0.00005 -0.00024 -0.00097
Cs5 -0.00003 -0.00007 0.00016
Cs6 -0.00095 -0.00023 -0.00036
Cs7 0.00074 -0.00038 0.00184
Cs8 -0.00005 0.00006 0.00010

Cu1 moved by -0.01500 0.00000 0.00000; energy -97336.184412
Li1 0.00010 0.00063 -0.00063
Na1 -0.00029 -0.00021 0.00015
Na2 -0.00229 -0.00224 0.00017
Na3 -0.00081 -0.00032 -0.00013
Na4 0.00015 0.00005 0.00058
Na5 -0.00003 0.00030 0.00039
Na6 -0.00013 -0.00012 0.00055
Na7 -0.00024 -0.00044 0.00134
Na8 0.00000 -0.00007 0.00028
Cl1 0.00033 0.00001 -0.00040
Cl2 0.00237 -0.00046 0.00061
Cl3 -0.00013 0.00039 -0.00051
Cl4 -0.00353 0.00058 -0.00412
Cl5 0.00193 -0.00150 0.00059
Cl6 0.00063 -0.00004 0.00038
Cl7 0.00031 -0.00041 0.00008
Cl8 -0.01216 -0.01982 0.00397
Cl9 -0.00049 -0.00011 0.00075
Cl10 -0.00059 -0.00013 -0.00027
Cl11 -0.00057 0.00029 0.00006
Cl12 0.00000 -0.00033 -0.00055
Cl13 -0.01760 -0.00659 0.02692
Cl14 0.00017 -0.00023 -0.00059
Cl15 0.00010 0.00002 -0.00014
Cl16 0.00043 -0.00048 -0.00002
Cl17 0.00053 0.00017 -0.00067
Cl18 -0.00025 -0.00002 -0.00060
Cl19 -0.00012 0.00006 -0.00091
Cl20 -0.00032 0.00010 -0.00007
Cu1 0.03703 0.02804 -0.02358
Ga1 -0.00095 0.00103 0.00158
Ag1 -0.00034 -0.00006 -0.00428
Cs1 -0.00238 -0.00083 -0.00033
Cs2 -0.00008 0.00048 0.00156
Cs3 -0.00050 -0.00033 -0.00035
Cs4 0.00046 0.00093 -0.00115
Cs5 -0.00013 -0.00009 0.00019
Cs6 0.00074 0.00140 -0.00045
Cs7 -0.00131 0.00030 -0.00176
Cs8 -0.00005 0.00006 0.00137

Cu1 moved by -0.00044 0.01499 0.00000; energy -97336.184104
Li1 -0.00086 0.00084 -0.00025
Na1 0.00049 0.00219 0.00148
Na2 0.00229 -0.00181 0.00076
Na3 0.00058 -0.00062 -0.00010
Na4 0.00003 0.00016 0.00058
Na5 0.00003 0.00038 0.00065
Na6 -0.00014 -0.00034 0.00069
Na7 0.00007 0.00116 -0.00305
Na8 -0.00002 0.00061 0.00007
Cl1 -0.00052 -0.00032 -0.00079
Cl2 0.00148 0.00073 -0.00029
Cl3 0.00046 -0.00138 -0.00035
Cl4 -0.00037 0.01375 0.01781
Cl5 0.00102 0.00002 0.00041
Cl6 -0.00013 -0.00095 0.00021
Cl7 0.00022 -0.00057 0.00000
Cl8 0.01884 0.06117 -0.02256
Cl9 0.00007 -0.00173 0.00038
Cl10 -0.00067 -0.00024 -0.00010
Cl11 -0.00012 0.00156 -0.00050
Cl12 0.00006 -0.00045 -0.00063
Cl13 0.00747 0.00440 -0.02326
Cl14 0.00003 0.00015 -0.00044
Cl15 0.00004 -0.00025 -0.00060
Cl16 0.00042 -0.00043 -0.00019
Cl17 -0.00086 0.00042 0.00079
Cl18 -0.00023 -0.00015 -0.00061
Cl19 0.00005 0.00090 -0.00004
Cl20 0.00052 -0.00081 0.00062
Cu1 -0.02572 -0.08199 0.02712
Ga1 -0.00026 0.00068 0.00208
Ag1 -0.00198 -0.00036 -0.00141
Cs1 0.00087 0.00139 -0.00066
Cs2 -0.00096 -0.00103 0.00108
Cs3 -0.00034 -0.00016 -0.00011
Cs4 -0.00071 0.00310 -0.00155
Cs5 -0.00005 -0.00005 0.00008
Cs6 -0.00062 0.00214 0.00311
Cs7 -0.00039 -0.00205 -0.00078
Cs8 -0.00006 -0.00006 0.00037

Cu1 moved by 0.00044 -0.01499 0.00000; energy -97336.184147
Li1 0.00025 -0.00098 -0.00012
Na1 -0.00042 -0.00231 -0.00094
Na2 -0.00330 -0.00047 -0.00010
Na3 0.00014 0.00090 -0.00047
Na4 0.00025 -0.00016 0.00032
Na5 -0.00011 0.00020 0.00006
Na6 -0.00006 0.00006 0.00026
Na7 -0.00003 -0.00138 0.00351
Na8 0.00001 -0.00069 0.00046
Cl1 0.00110 0.00039 0.00010
Cl2 -0.00089 -0.00077 -0.00091
Cl3 -0.00037 0.00141 -0.00050
Cl4 0.00036 -0.01331 -0.01819
Cl5 -0.00097 -0.00075 0.00116
Cl6 0.00063 0.00136 0.00028
Cl7 0.00032 0.00032 0.00008
Cl8 -0.01796 -0.05465 0.01810
Cl9 -0.00034 0.00131 0.00056
Cl10 -0.00050 -0.00008 -0.00053
Cl11 -0.00009 -0.00033 0.00078
Cl12 0.00008 -0.00008 -0.00027
Cl13 -0.01116 -0.00356 0.02657
Cl14 0.00004 -0.00039 -0.00026
Cl15 0.00007 0.00028 0.00042
Cl16 0.00040 -0.00059 -0.00029
Cl17 0.00118 -0.00034 -0.00151
Cl18 -0.00026 -0.00001 -0.00016
Cl19 -0.00015 -0.00063 -0.00115
Cl20 -0.00044 0.00094 -0.00064
Cu1 0.02991 0.07637 -0.02727
Ga1 -0.00027 -0.00043 0.00271
Ag1 0.00250 -0.00038 0.00021
Cs1 -0.00186 -0.00030 0.00067
Cs2 0.00085 0.00114 0.00004
Cs3 -0.00026 -0.00082 -0.00087
Cs4 0.00126 -0.00244 -0.00057
Cs5 -0.00011 -0.00011 0.00027
Cs6 0.00040 -0.00087 -0.00384
Cs7 -0.00017 0.00198 0.00091
Cs8 -0.00003 0.00018 0.00113

Cu1 moved by -0.00429 -0.00308 0.01404; energy -97336.183955
Li1 0.00003 0.00019 -0.00074
Na1 0.00051 0.00106 0.00138
Na2 -0.00223 -0.00127 -0.00020
Na3 -0.00167 0.00079 -0.00051
Na4 0.00010 0.00017 0.00111
Na5 0.00002 0.00020 0.00084
Na6 -0.00009 -0.00030 0.00125
Na7 -0.00015 -0.00059 0.00148
Na8 -0.00008 0.00000 0.00044
Cl1 -0.00015 -0.00017 -0.00060
Cl2 0.00133 -0.00016 0.00023
Cl3 0.00045 -0.00032 -0.00093
Cl4 0.00217 0.01309 0.00870
Cl5 0.00047 -0.00108 0.00189
Cl6 0.00072 0.00026 0.00059
Cl7 0.00036 0.00083 0.00010
Cl8 -0.01363 -0.04093 0.00796
Cl9 -0.00038 0.00005 0.00133
Cl10 -0.00033 0.00032 -0.00067
Cl11 0.00033 0.00058 0.00091
Cl12 -0.00003 -0.00051 -0.00099
Cl13 -0.03571 -0.02329 0.06256
Cl14 0.00050 -0.00095 -0.00123
Cl15 0.00005 -0.00008 -0.00080
Cl16 0.00033 -0.00029 -0.00144
Cl17 0.00052 0.00024 -0.00105
Cl18 -0.00018 0.00018 -0.00107
Cl19 0.00010 0.00038 -0.00193
Cl20 -0.00033 0.00010 -0.00020
Cu1 0.04001 0.05074 -0.08352
Ga1 -0.00056 -0.00083 0.00361
Ag1 0.00857 -0.00045 0.00063
Cs1 -0.00138 -0.00062 -0.00210
Cs2 -0.00101 0.00009 0.00164
Cs3 -0.00041 -0.00049 -0.00062
Cs4 0.00011 0.00035 -0.00242
Cs5 -0.00009 0.00003 0.00077
Cs6 0.00056 0.00331 0.00001
Cs7 0.00117 -0.00063 0.00077
Cs8 0.00000 0.00003 0.00282

Cu1 moved by 0.00429 0.00308 -0.01404; energy -97336.184055
Li1 -0.00064 -0.00034 0.00038
Na1 -0.00045 -0.00118 -0.00086
Na2 0.00127 -0.00101 0.00087
Na3 0.00241 -0.00052 -0.00005
Na4 0.00018 -0.00017 -0.00023
Na5 -0.00011 0.00038 -0.00014
Na6 -0.00011 0.00002 -0.00032
Na7 0.00018 0.00038 -0.00108
Na8 0.00007 -0.00008 0.00008
Cl1 0.00073 0.00024 -0.00008
Cl2 -0.00074 0.00014 -0.00146
Cl3 -0.00038 0.00034 0.00010
Cl4 -0.00221 -0.01238 -0.00786
Cl5 -0.00042 0.00039 -0.00035
Cl6 -0.00023 0.00015 -0.00011
Cl7 0.00018 -0.00110 -0.00003
Cl8 0.01296 0.04428 -0.01029
Cl9 0.00012 -0.00049 -0.00042
Cl10 -0.00082 -0.00064 0.00004
Cl11 -0.00052 0.00067 -0.00066
Cl12 0.00017 -0.00001 0.00011
Cl13 0.02921 0.02145 -0.05348
Cl14 -0.00044 0.00073 0.00055
Cl15 0.00006 0.00011 0.00063
Cl16 0.00050 -0.00074 0.00099
Cl17 -0.00022 -0.00016 0.00035
Cl18 -0.00032 -0.00035 0.00031
Cl19 -0.00021 -0.00011 0.00078
Cl20 0.00042 0.00003 0.00019
Cu1 -0.03152 -0.05077 0.07420
Ga1 0.00005 0.00112 0.00117
Ag1 -0.00798 -0.00037 -0.00168
Cs1 0.00039 0.00171 0.00214
Cs2 0.00092 0.00001 -0.00054
Cs3 -0.00019 -0.00049 -0.00037
Cs4 0.00042 0.00037 0.00033
Cs5 -0.00007 -0.00019 -0.00043
Cs6 -0.00079 -0.00208 -0.00076
Cs7 -0.00176 0.00057 -0.00067
Cs8 -0.00009 0.00009 -0.00137

Ga1 moved by 0.01500 0.00000 0.00000; energy -97336.184215
Li1 -0.00022 -0.00015 -0.00024
Na1 0.00013 -0.00002 0.00038
Na2 -0.00085 -0.00157 0.00084
Na3 -0.00059 0.00549 -0.00310
Na4 0.00042 0.00013 0.00081
Na5 -0.00003 0.00123 -0.00119
Na6 0.00142 -0.00316 0.00717
Na7 0.00014 0.00008 0.00061
Na8 -0.00008 -0.00005 0.00014
Cl1 0.00040 -0.00013 0.00016
Cl2 0.00346 -0.00017 -0.00424
Cl3 -0.00002 -0.00008 -0.00080
Cl4 -0.00045 0.00052 0.00046
Cl5 0.00009 -0.00042 0.00123
Cl6 0.00077 0.00065 0.00053
Cl7 0.00914 0.00220 0.00047
Cl8 -0.00073 0.00101 -0.00162
Cl9 -0.00127 0.00004 0.00045
Cl10 0.03669 -0.00783 0.00418
Cl11 0.00210 0.00436 0.00031
Cl12 -0.00014 -0.00033 -0.00017
Cl13 -0.00061 -0.00121 0.00342
Cl14 -0.00073 -0.00145 -0.00087
Cl15 0.00065 0.00060 -0.00054
Cl16 0.00908 -0.00154 0.00221
Cl17 0.00008 0.00013 -0.00044
Cl18 -0.00293 0.00014 -0.00054
Cl19 0.00002 -0.00018 -0.00223
Cl20 0.00006 0.00012 -0.00008
Cu1 0.00373 -0.00055 -0.00168
Ga1 -0.06675 0.02349 -0.01809
Ag1 0.00306 -0.01932 0.01493
Cs1 0.00038 0.00063 -0.00319
Cs2 0.00012 -0.00003 0.00102
Cs3 -0.00090 -0.00420 -0.00101
Cs4 -0.00033 0.00111 0.00122
Cs5 -0.00173 0.00117 0.00059
Cs6 0.00139 0.00081 -0.00042
Cs7 -0.00039 -0.00013 -0.00010
Cs8 0.00541 -0.00137 -0.00058

Ga1 moved by -0.01500 0.00000 0.00000; energy -97336.184240
Li1 -0.00040 0.00000 -0.00013
Na1 -0.00007 -0.00010 0.00014
Na2 -0.00014 -0.00072 -0.00017
Na3 0.00132 -0.00515 0.00250
Na4 -0.00014 -0.00013 0.00009
Na5 -0.00003 -0.00063 0.00187
Na6 -0.00163 0.00283 -0.00612
Na7 -0.00010 -0.00029 -0.00018
Na8 0.00007 -0.00002 0.00038
Cl1 0.00016 0.00018 -0.00083
Cl2 -0.00285 0.00014 0.00301
Cl3 0.00010 0.00010 -0.00004
Cl4 0.00058 0.00076 0.00053
Cl5 -0.00002 -0.00029 0.00033
Cl6 -0.00027 -0.00023 -0.00004
Cl7 -0.00849 -0.00217 -0.00038
Cl8 -0.00032 0.00069 -0.00093
Cl9 0.00100 -0.00046 0.00048
Cl10 -0.03472 0.00746 -0.00491
Cl11 -0.00228 -0.00312 -0.00004
Cl12 0.00026 -0.00020 -0.00072
Cl13 -0.00324 0.00155 -0.00021
Cl14 0.00079 0.00120 0.00018
Cl15 -0.00052 -0.00057 0.00036
Cl16 -0.00822 0.00054 -0.00291
Cl17 0.00021 -0.00004 -0.00026
Cl18 0.00242 -0.00028 -0.00025
Cl19 -0.00010 0.00046 0.00103
Cl20 0.00004 0.00002 0.00007
Cu1 0.00234 -0.00061 -0.00147
Ga1 0.06270 -0.02350 0.02312
Ag1 -0.00229 0.01856 -0.01615
Cs1 -0.00133 0.00047 0.00317
Cs2 -0.00022 0.00014 0.00010
Cs3 0.00027 0.00318 0.00002
Cs4 0.00088 -0.00040 -0.00331
Cs5 0.00155 -0.00134 -0.00024
Cs6 -0.00158 0.00038 -0.00039
Cs7 -0.00018 0.00005 0.00020
Cs8 -0.00553 0.00153 0.00213

Ga1 moved by -0.00044 0.01499 0.00000; energy -97336.183622
Li1 -0.00042 0.00068 0.00015
Na1 0.00014 -0.00028 -0.00048
Na2 -0.00021 0.00044 0.00025
Na3 0.00170 0.00156 -0.00021
Na4 0.00002 0.00064 0.00018
Na5 0.00103 0.00149 -0.00648
Na6 -0.00156 -0.00202 -0.00053
Na7 0.00005 0.00033 0.00001
Na8 -0.00009 0.00007 0.00022
Cl1 0.00028 0.00064 0.00028
Cl2 -0.00213 -0.00001 0.00263
Cl3 0.00008 -0.00013 -0.00025
Cl4 -0.00001 0.00148 0.00122
Cl5 -0.00005 -0.00171 0.00063
Cl6 0.00071 -0.00001 -0.00084
Cl7 0.00213 0.07104 0.00060
Cl8 -0.00046 -0.00057 -0.00091
Cl9 -0.00086 0.00014 -0.00086
Cl10 -0.00825 0.00979 -0.00192
Cl11 -0.00005 -0.00078 -0.00121
Cl12 -0.00012 -0.00195 0.00030
Cl13 0.00054 -0.00023 0.00077
Cl14 -0.00037 -0.00163 -0.00037
Cl15 0.00116 -0.00109 0.00196
Cl16 -0.00071 0.01083 -0.00957
Cl17 0.00002 -0.00041 -0.00020
Cl18 -0.00185 0.00104 0.00073
Cl19 0.00006 0.00038 -0.00070
Cl20 0.00016 -0.00031 -0.00023
Cu1 0.00209 -0.00006 -0.00277
Ga1 0.02585 -0.14423 0.04690
Ag1 -0.01496 0.04798 -0.03756
Cs1 -0.00035 -0.00093 -0.00030
Cs2 -0.00011 -0.00041 -0.00054
Cs3 -0.00412 0.00143 0.00054
Cs4 0.00102 -0.00252 0.00290
Cs5 0.00059 0.00347 0.00256
Cs6 0.00139 0.00532 0.00093
Cs7 -0.00036 0.00020 -0.00043
Cs8 -0.00197 0.00035 0.00261

Ga1 moved by 0.00044 -0.01499 0.00000; energy -97336.183599
Li1 -0.00020 -0.00082 -0.00052
Na1 -0.00008 0.00017 0.00101
Na2 -0.00076 -0.00272 0.00041
Na3 -0.00094 -0.00130 -0.00035
Na4 0.00026 -0.00063 0.00072
Na5 -0.00113 -0.00090 0.00726
Na6 0.00134 0.00179 0.00146
Na7 -0.00002 -0.00055 0.00040
Na8 0.00007 -0.00014 0.00030
Cl1 0.00028 -0.00058 -0.00096
Cl2 0.00269 -0.00001 -0.00384
Cl3 0.00000 0.00015 -0.00059
Cl4 0.00015 -0.00019 -0.00023
Cl5 0.00012 0.00100 0.00093
Cl6 -0.00022 0.00041 0.00133
Cl7 -0.00221 -0.07699 -0.00108
Cl8 -0.00059 0.00227 -0.00163
Cl9 0.00061 -0.00058 0.00178
Cl10 0.00701 -0.01005 0.00128
Cl11 -0.00014 0.00209 0.00145
Cl12 0.00027 0.00143 -0.00120
Cl13 -0.00426 0.00058 0.00242
Cl14 0.00043 0.00141 -0.00032
Cl15 -0.00107 0.00111 -0.00216
Cl16 0.00153 -0.01180 0.00889
Cl17 0.00028 0.00050 -0.00049
Cl18 0.00136 -0.00123 -0.00150
Cl19 -0.00015 -0.00009 -0.00045
Cl20 -0.00006 0.00044 0.00022
Cu1 0.00395 -0.00111 -0.00038
Ga1 -0.02488 0.14832 -0.03951
Ag1 0.01458 -0.04704 0.03441
Cs1 -0.00062 0.00204 0.00034
Cs2 0.00001 0.00052 0.00163
Cs3 0.00355 -0.00241 -0.00153
Cs4 -0.00049 0.00325 -0.00502
Cs5 -0.00072 -0.00361 -0.00216
Cs6 -0.00162 -0.00415 -0.00174
Cs7 -0.00021 -0.00029 0.00052
Cs8 0.00188 -0.00027 -0.00112

Ga1 moved by -0.00429 -0.00308 0.01404; energy -97336.183903
Li1 -0.00039 -0.00005 0.00080
Na1 0.00051 -0.00016 0.00132
Na2 -0.00081 -0.00170 0.00169
Na3 -0.00080 -0.00244 0.00037
Na4 0.00033 -0.00058 0.00017
Na5 -0.00156 -0.00637 0.00073
Na6 0.00547 -0.00026 -0.00242
Na7 0.00001 0.00021 0.00127
Na8 -0.00024 -0.00010 0.00084
Cl1 0.00043 0.00146 -0.00266
Cl2 -0.00088 -0.00072 0.00108
Cl3 0.00003 -0.00001 -0.00128
Cl4 -0.00021 0.00064 -0.00132
Cl5 0.00025 0.00004 -0.00066
Cl6 0.00045 -0.00024 -0.00079
Cl7 -0.00268 -0.01413 0.00930
Cl8 -0.00067 0.00168 -0.00259
Cl9 -0.00018 -0.00067 0.00019
Cl10 -0.00653 -0.00110 0.00715
Cl11 0.00177 0.00293 0.00079
Cl12 0.00044 -0.00008 0.00023
Cl13 -0.00347 -0.00017 0.00127
Cl14 0.00031 0.00041 0.00138
Cl15 -0.00122 0.00178 0.00019
Cl16 0.00162 -0.01280 0.05561
Cl17 0.00090 -0.00063 -0.00177
Cl18 0.00230 0.00045 0.00062
Cl19 -0.00225 -0.00087 -0.00099
Cl20 -0.00008 -0.00031 -0.00095
Cu1 0.00378 -0.00097 0.00010
Ga1 -0.00569 0.06259 -0.10635
Ag1 0.01252 -0.03705 0.02963
Cs1 -0.00118 0.00088 0.00251
Cs2 -0.00094 -0.00032 0.00247
Cs3 -0.00035 0.00055 -0.00149
Cs4 0.00168 0.00297 0.00351
Cs5 0.00087 0.00269 -0.00207
Cs6 0.00034 -0.00083 -0.00111
Cs7 0.00041 0.00069 0.00472
Cs8 -0.00430 0.00259 -0.00150

Ga1 moved by 0.00429 0.00308 -0.01404; energy -97336.183849
Li1 -0.00023 -0.00009 -0.00117
Na1 -0.00044 0.00004 -0.00079
Na2 -0.00017 -0.00057 -0.00102
Na3 0.00155 0.00272 -0.00093
Na4 -0.00005 0.00058 0.00072
Na5 0.00146 0.00688 -0.00004
Na6 -0.00564 -0.00004 0.00335
Na7 0.00003 -0.00042 -0.00085
Na8 0.00023 0.00003 -0.00032
Cl1 0.00014 -0.00139 0.00196
Cl2 0.00153 0.00071 -0.00241
Cl3 0.00005 0.00004 0.00045
Cl4 0.00034 0.00064 0.00229
Cl5 -0.00019 -0.00076 0.00220
Cl6 0.00003 0.00065 0.00126
Cl7 0.00329 0.01410 -0.00925
Cl8 -0.00039 0.00002 0.00003
Cl9 -0.00008 0.00023 0.00071
Cl10 0.00554 0.00083 -0.00778
Cl11 -0.00199 -0.00173 -0.00052
Cl12 -0.00031 -0.00045 -0.00112
Cl13 -0.00024 0.00052 0.00194
Cl14 -0.00025 -0.00064 -0.00207
Cl15 0.00132 -0.00173 -0.00036
Cl16 -0.00069 0.01135 -0.05179
Cl17 -0.00059 0.00070 0.00107
Cl18 -0.00278 -0.00061 -0.00137
Cl19 0.00212 0.00113 -0.00018
Cl20 0.00017 0.00043 0.00094
Cu1 0.00227 -0.00019 -0.00324
Ga1 0.00558 -0.06362 0.10779
Ag1 -0.01285 0.03783 -0.03164
Cs1 0.00023 0.00022 -0.00247
Cs2 0.00083 0.00042 -0.00135
Cs3 -0.00028 -0.00152 0.00051
Cs4 -0.00118 -0.00230 -0.00567
Cs5 -0.00103 -0.00285 0.00239
Cs6 -0.00054 0.00204 0.00031
Cs7 -0.00097 -0.00076 -0.00458
Cs8 0.00417 -0.00245 0.00297

Ag1 moved by 0.01500 0.00000 0.00000; energy -97336.184407
Li1 -0.00011 -0.00007 -0.00007
Na1 0.00018 0.00016 0.00058
Na2 -0.00027 0.00078 -0.00121
Na3 0.00676 -0.00028 0.00054
Na4 0.00019 -0.00009 0.00035
Na5 -0.00022 0.00018 0.00050
Na6 0.00013 0.00001 0.00036
Na7 -0.00005 -0.00016 0.00038
Na8 0.00000 -0.00006 0.00019
Cl1 -0.00005 0.00022 -0.00037
Cl2 0.00748 0.00055 -0.01340
Cl3 0.00020 0.00006 -0.00047
Cl4 0.00058 -0.00001 -0.00093
Cl5 -0.00170 0.00000 0.00049
Cl6 0.00001 0.00000 0.00040
Cl7 0.00000 0.00145 0.00040
Cl8 0.00077 0.00065 -0.00119
Cl9 -0.00038 -0.00049 0.00027
Cl10 0.00148 -0.00188 0.00088
Cl11 0.00541 0.01389 0.00130
Cl12 0.00034 -0.00003 -0.00032
Cl13 0.01483 0.00037 0.00101
Cl14 -0.00099 0.00053 -0.00004
Cl15 -0.00014 -0.00002 -0.00031
Cl16 0.00007 -0.00047 -0.00226
Cl17 0.00025 -0.00025 0.00005
Cl18 -0.00021 -0.00030 -0.00005
Cl19 -0.00023 0.00008 -0.00050
Cl20 -0.00005 0.00004 -0.00017
Cu1 0.00357 -0.00275 0.00676
Ga1 0.00233 -0.01456 0.01354
Ag1 -0.04071 0.00322 -0.00506
Cs1 0.00188 0.00077 0.00105
Cs2 -0.00067 0.00000 -0.00033
Cs3 0.00069 0.00018 -0.00052
Cs4 -0.00118 0.00033 -0.00075
Cs5 0.00006 -0.00029 0.00088
Cs6 -0.00080 -0.00205 -0.00086
Cs7 0.00036 -0.00007 0.00031
Cs8 0.00022 0.00035 -0.00144

Ag1 moved by -0.01500 0.00000 0.00000; energy -97336.184393
Li1 -0.00050 -0.00008 -0.00030
Na1 -0.00012 -0.00027 -0.00004
Na2 -0.00072 -0.00306 0.00188
Na3 -0.00594 0.00059 -0.00109
Na4 0.00009 0.00010 0.00054
Na5 0.00013 0.00040 0.00020
Na6 -0.00033 -0.00029 0.00058
Na7 0.00009 -0.00005 0.00005
Na8 -0.00001 -0.00001 0.00033
Cl1 0.00062 -0.00015 -0.00032
Cl2 -0.00667 -0.00061 0.01160
Cl3 -0.00012 -0.00004 -0.00037
Cl4 -0.00045 0.00129 0.00191
Cl5 0.00177 -0.00072 0.00107
Cl6 0.00048 0.00041 0.00008
Cl7 0.00052 -0.00171 -0.00032
Cl8 -0.00183 0.00109 -0.00138
Cl9 0.00012 0.00006 0.00065
Cl10 -0.00253 0.00153 -0.00148
Cl11 -0.00555 -0.01231 -0.00096
Cl12 -0.00021 -0.00050 -0.00058
Cl13 -0.02026 -0.00011 0.00218
Cl14 0.00106 -0.00076 -0.00065
Cl15 0.00025 0.00005 0.00013
Cl16 0.00074 -0.00056 0.00180
Cl17 0.00006 0.00033 -0.00076
Cl18 -0.00028 0.00013 -0.00072
Cl19 0.00013 0.00020 -0.00068
Cl20 0.00014 0.00009 0.00016
Cu1 0.00234 0.00170 -0.01032
Ga1 -0.00302 0.01485 -0.00875
Ag1 0.04270 -0.00437 0.00467
Cs1 -0.00285 0.00034 -0.00103
Cs2 0.00056 0.00010 0.00144
Cs3 -0.00129 -0.00117 -0.00046
Cs4 0.00172 0.00040 -0.00136
Cs5 -0.00021 0.00013 -0.00054
Cs6 0.00059 0.00324 0.00005
Cs7 -0.00092 -0.00001 -0.00018
Cs8 -0.00032 -0.00023 0.00296

Ag1 moved by -0.00044 0.01499 0.00000; energy -97336.184177
Li1 -0.00027 0.00007 -0.00032
Na1 -0.00002 0.00015 0.00038
Na2 0.00022 -0.00137 -0.00227
Na3 0.00274 -0.00191 -0.00079
Na4 0.00014 0.00027 0.00073
Na5 0.00003 0.00113 0.00044
Na6 -0.00051 0.00020 0.00042
Na7 0.00009 -0.00010 0.00000
Na8 -0.00002 0.00005 0.00031
Cl1 0.00032 -0.00036 -0.00037
Cl2 0.00341 -0.00036 -0.00304
Cl3 0.00004 -0.00016 -0.00056
Cl4 -0.00011 0.00076 0.00029
Cl5 -0.00051 0.00013 0.00162
Cl6 0.00019 -0.00036 0.00062
Cl7 -0.00018 -0.00510 -0.00112
Cl8 -0.00017 0.00166 -0.00104
Cl9 -0.00033 -0.00090 0.00077
Cl10 0.00112 0.00040 -0.00169
Cl11 0.01094 0.02727 0.00487
Cl12 0.00025 -0.00042 -0.00104
Cl13 -0.00282 -0.00101 0.00283
Cl14 -0.00071 0.00027 -0.00095
Cl15 0.00013 -0.00049 -0.00044
Cl16 0.00069 -0.00182 0.00574
Cl17 0.00006 0.00035 -0.00021
Cl18 -0.00047 -0.00049 -0.00054
Cl19 0.00000 0.00050 -0.00049
Cl20 0.00006 0.00004 -0.00006
Cu1 0.00263 -0.00052 -0.00199
Ga1 -0.01885 0.04653 -0.03240
Ag1 0.00421 -0.07084 0.02727
Cs1 -0.00070 0.00099 0.00006
Cs2 0.00016 0.00007 0.00084
Cs3 0.00041 0.00109 -0.00039
Cs4 0.00047 0.00382 0.00082
Cs5 -0.00001 -0.00107 0.00155
Cs6 -0.00254 0.00252 -0.00018
Cs7 -0.00048 -0.00042 -0.00027
Cs8 0.00037 -0.00056 0.00056

Ag1 moved by 0.00044 -0.01499 0.00000; energy -97336.184185
Li1 -0.00035 -0.00021 -0.00005
Na1 0.00008 -0.00026 0.00014
Na2 -0.00120 -0.00090 0.00293
Na3 -0.00201 0.00218 0.00022
Na4 0.00014 -0.00027 0.00016
Na5 -0.00012 -0.00055 0.00025
Na6 0.00031 -0.00048 0.00052
Na7 -0.00005 -0.00011 0.00042
Na8 0.00001 -0.00012 0.00020
Cl1 0.00026 0.00043 -0.00032
Cl2 -0.00293 0.00027 0.00192
Cl3 0.00004 0.00018 -0.00027
Cl4 0.00025 0.00053 0.00070
Cl5 0.00057 -0.00085 -0.00007
Cl6 0.00030 0.00077 -0.00015
Cl7 0.00074 0.00465 0.00123
Cl8 -0.00088 0.00005 -0.00152
Cl9 0.00007 0.00046 0.00015
Cl10 -0.00220 -0.00069 0.00109
Cl11 -0.01012 -0.02433 -0.00422
Cl12 -0.00012 -0.00011 0.00015
Cl13 -0.00068 0.00131 0.00036
Cl14 0.00078 -0.00050 0.00026
Cl15 -0.00001 0.00051 0.00026
Cl16 0.00015 0.00080 -0.00617
Cl17 0.00024 -0.00027 -0.00049
Cl18 -0.00003 0.00032 -0.00022
Cl19 -0.00010 -0.00022 -0.00068
Cl20 0.00003 0.00009 0.00005
Cu1 0.00339 -0.00066 -0.00118
Ga1 0.01918 -0.04824 0.03919
Ag1 -0.00581 0.07070 -0.03101
Cs1 -0.00027 0.00011 -0.00004
Cs2 -0.00026 0.00003 0.00026
Cs3 -0.00103 -0.00207 -0.00059
Cs4 0.00006 -0.00320 -0.00298
Cs5 -0.00014 0.00091 -0.00120
Cs6 0.00228 -0.00127 -0.00061
Cs7 -0.00009 0.00035 0.00039
Cs8 -0.00046 0.00067 0.00092

Ag1 moved by -0.00429 -0.00308 0.01404; energy -97336.184285
Li1 -0.00036 -0.00032 -0.00022
Na1 0.00001 0.00005 0.00061
Na2 -0.00100 -0.00394 0.00062
Na3 -0.00201 -0.00011 -0.00219
Na4 0.00013 0.00000 0.00080
Na5 -0.00017 -0.00003 0.00120
Na6 0.00020 -0.00026 0.00102
Na7 0.00011 -0.00022 0.00059
Na8 -0.00004 -0.00003 0.00054
Cl1 0.00058 -0.00019 -0.00106
Cl2 -0.01261 0.00043 0.01909
Cl3 -0.00003 -0.00014 -0.00071
Cl4 -0.00021 0.00063 0.00093
Cl5 0.00087 0.00022 0.00142
Cl6 0.00031 0.00017 0.00050
Cl7 0.00072 0.00604 0.00016
Cl8 -0.00120 0.00072 -0.00052
Cl9 -0.00001 -0.00039 0.00117
Cl10 -0.00425 -0.00105 0.00009
Cl11 -0.00644 -0.00885 -0.00083
Cl12 0.00014 -0.00037 -0.00103
Cl13 -0.00295 0.00163 0.00147
Cl14 0.00027 -0.00029 -0.00047
Cl15 -0.00006 0.00015 -0.00053
Cl16 0.00054 -0.00054 -0.00448
Cl17 0.00022 0.00050 -0.00112
Cl18 -0.00010 0.00001 -0.00105
Cl19 -0.00020 0.00016 -0.00122
Cl20 0.00005 0.00013 -0.00022
Cu1 0.00643 -0.00059 -0.00196
Ga1 0.01779 -0.03936 0.03477
Ag1 0.00591 0.04110 -0.04951
Cs1 -0.00206 0.00136 -0.00090
Cs2 0.00034 0.00017 0.00244
Cs3 0.00003 -0.00081 -0.00091
Cs4 0.00110 0.00243 -0.00170
Cs5 0.00021 0.00022 0.00091
Cs6 -0.00068 0.00155 -0.00119
Cs7 -0.00064 -0.00020 0.00091
Cs8 -0.00091 0.00006 0.00260

Ag1 moved by 0.00429 0.00308 -0.01404; energy -97336.184299
Li1 -0.00026 0.00017 -0.00016
Na1 0.00005 -0.00016 -0.00008
Na2 0.00003 0.00169 0.00004
Na3 0.00274 0.00040 0.00164
Na4 0.00015 0.00000 0.00009
Na5 0.00009 0.00062 -0.00049
Na6 -0.00041 -0.00002 -0.00007
Na7 -0.00007 0.00001 -0.00017
Na8 0.00003 -0.00004 -0.00002
Cl1 -0.00001 0.00026 0.00037
Cl2 0.01433 -0.00064 -0.02183
Cl3 0.00011 0.00016 -0.00013
Cl4 0.00034 0.00065 0.00004
Cl5 -0.00081 -0.00094 0.00013
Cl6 0.00017 0.00025 -0.00002
Cl7 -0.00017 -0.00632 -0.00011
Cl8 0.00014 0.00101 -0.00205
Cl9 -0.00025 -0.00004 -0.00025
Cl10 0.00310 0.00074 -0.00075
Cl11 0.00617 0.01003 0.00127
Cl12 -0.00001 -0.00016 0.00013
Cl13 -0.00063 -0.00123 0.00176
Cl14 -0.00020 0.00006 -0.00022
Cl15 0.00017 -0.00013 0.00035
Cl16 0.00032 -0.00054 0.00414
Cl17 0.00009 -0.00042 0.00042
Cl18 -0.00040 -0.00017 0.00029
Cl19 0.00011 0.00011 0.00005
Cl20 0.00005 0.00000 0.00021
Cu1 -0.00053 -0.00055 -0.00135
Ga1 -0.01756 0.03807 -0.02899
Ag1 -0.00727 -0.04007 0.04863
Cs1 0.00110 -0.00025 0.00093
Cs2 -0.00045 -0.00007 -0.00133
Cs3 -0.00065 -0.00017 -0.00007
Cs4 -0.00058 -0.00172 -0.00041
Cs5 -0.00036 -0.00038 -0.00055
Cs6 0.00046 -0.00035 0.00038
Cs7 0.00007 0.00012 -0.00080
Cs8 0.00079 0.00005 -0.00107

Cs1 moved by 0.01500 0.00000 0.00000; energy -97336.184384
Li1 -0.00237 -0.00120 -0.00085
Na1 0.00006 -0.00085 -0.00228
Na2 -0.00004 -0.00155 0.00038
Na3 -0.00108 -0.00144 -0.00177
Na4 0.00015 0.00002 0.00051
Na5 0.00004 0.00037 0.00064
Na6 -0.00023 0.00000 0.00010
Na7 0.00033 -0.00004 0.00000
Na8 -0.00007 0.00057 0.00127
Cl1 0.00176 0.00018 0.00051
Cl2 0.01124 -0.00801 0.00052
Cl3 -0.00076 0.00009 -0.00047
Cl4 0.00956 0.00383 -0.00527
Cl5 0.00145 0.00005 0.00094
Cl6 0.00300 0.00370 0.00117
Cl7 -0.00009 -0.00044 0.00015
Cl8 -0.00129 0.00046 -0.00112
Cl9 0.00670 -0.00932 0.00347
Cl10 -0.00037 -0.00025 -0.00112
Cl11 -0.00052 0.00098 0.00057
Cl12 -0.00003 -0.00037 -0.00070
Cl13 0.00149 0.00346 0.00472
Cl14 0.00035 -0.00017 -0.00046
Cl15 0.00025 -0.00003 0.00006
Cl16 0.00042 -0.00053 0.00016
Cl17 0.00009 0.00000 -0.00076
Cl18 -0.00024 -0.00008 -0.00072
Cl19 -0.00012 0.00014 -0.00033
Cl20 0.00054 0.00054 0.00061
Cu1 0.00493 0.00085 -0.00162
Ga1 0.00060 0.00030 0.00194
Ag1 0.00259 -0.00052 -0.00160
Cs1 -0.04342 0.00831 0.00083
Cs2 0.00155 -0.00028 0.00142
Cs3 -0.00144 -0.00010 -0.00084
Cs4 0.00628 0.00071 -0.00122
Cs5 -0.00011 -0.00015 -0.00002
Cs6 0.00034 0.00048 0.00020
Cs7 -0.00156 0.00029 -0.00029
Cs8 0.00002 0.00003 0.00125

Cs1 moved by -0.01500 0.00000 0.00000; energy -97336.184399
Li1 0.00175 0.00107 0.00048
Na1 -0.00002 0.00074 0.00280
Na2 -0.00094 -0.00072 0.00028
Na3 0.00184 0.00171 0.00119
Na4 0.00012 -0.00001 0.00038
Na5 -0.00012 0.00021 0.00008
Na6 0.00003 -0.00028 0.00084
Na7 -0.00030 -0.00018 0.00042
Na8 0.00007 -0.00064 -0.00075
Cl1 -0.00118 -0.00010 -0.00120
Cl2 -0.01124 0.00844 -0.00178
Cl3 0.00084 -0.00006 -0.00036
Cl4 -0.00896 -0.00235 0.00593
Cl5 -0.00138 -0.00075 0.00061
Cl6 -0.00256 -0.00343 -0.00071
Cl7 0.00063 0.00018 -0.00008
Cl8 0.00024 0.00125 -0.00143
Cl9 -0.00681 0.00856 -0.00244
Cl10 -0.00081 -0.00007 0.00053
Cl11 0.00033 0.00026 -0.00031
Cl12 0.00017 -0.00016 -0.00020
Cl13 -0.00511 -0.00296 -0.00138
Cl14 -0.00028 -0.00006 -0.00022
Cl15 -0.00014 0.00006 -0.00024
Cl16 0.00041 -0.00049 -0.00064
Cl17 0.00021 0.00008 0.00005
Cl18 -0.00026 -0.00009 -0.00004
Cl19 0.00002 0.00014 -0.00083
Cl20 -0.00044 -0.00041 -0.00063
Cu1 0.00116 -0.00199 -0.00151
Ga1 -0.00111 -0.00003 0.00286
Ag1 -0.00214 -0.00023 0.00039
Cs1 0.04229 -0.00758 -0.00070
Cs2 -0.00166 0.00038 -0.00032
Cs3 0.00084 -0.00088 -0.00016
Cs4 -0.00575 -0.00002 -0.00089
Cs5 -0.00004 -0.00001 0.00036
Cs6 -0.00056 0.00070 -0.00101
Cs7 0.00098 -0.00038 0.00042
Cs8 -0.00011 0.00009 0.00023

Cs1 moved by -0.00044 0.01499 0.00000; energy -97336.184428
Li1 -0.00097 0.00539 0.00048
Na1 -0.00065 -0.00106 0.00144
Na2 -0.00067 0.00106 0.00019
Na3 -0.00089 0.00326 0.00368
Na4 0.00010 0.00009 0.00053
Na5 -0.00005 0.00019 0.00027
Na6 0.00000 -0.00044 0.00033
Na7 -0.00012 0.00046 0.00031
Na8 0.00043 0.00033 0.00204
Cl1 0.00037 0.00142 0.00012
Cl2 -0.00781 0.00532 -0.00130
Cl3 -0.00010 0.00031 -0.00085
Cl4 0.00296 0.00284 -0.00090
Cl5 -0.00007 -0.00457 0.00090
Cl6 0.00321 0.00727 0.00155
Cl7 0.00023 0.00098 0.00051
Cl8 -0.00069 -0.00022 -0.00103
Cl9 -0.00941 0.01260 -0.00322
Cl10 -0.00080 0.00080 -0.00050
Cl11 -0.00009 -0.00038 -0.00030
Cl12 0.00007 -0.00037 -0.00058
Cl13 0.00090 0.00289 0.00414
Cl14 0.00008 -0.00083 -0.00063
Cl15 -0.00002 0.00014 0.00011
Cl16 0.00040 -0.00024 -0.00047
Cl17 0.00023 -0.00095 -0.00054
Cl18 -0.00017 0.00018 0.00007
Cl19 -0.00018 -0.00012 -0.00045
Cl20 0.00058 -0.00152 -0.00146
Cu1 0.00435 0.00026 -0.00221
Ga1 -0.00020 -0.00134 0.00245
Ag1 0.00037 0.00007 0.00044
Cs1 0.00865 -0.03816 0.00028
Cs2 -0.00031 -0.00021 -0.00032
Cs3 0.00054 0.00151 -0.00281
Cs4 0.00008 -0.00128 -0.00092
Cs5 -0.00009 0.00017 0.00049
Cs6 -0.00038 0.00203 -0.00066
Cs7 0.00017 0.00205 -0.00227
Cs8 -0.00005 0.00006 0.00108

Cs1 moved by 0.00044 -0.01499 0.00000; energy -97336.184406
Li1 0.00038 -0.00562 -0.00087
Na1 0.00071 0.00097 -0.00090
Na2 -0.00032 -0.00335 0.00048
Na3 0.00161 -0.00297 -0.00420
Na4 0.00018 -0.00009 0.00037
Na5 -0.00004 0.00038 0.00045
Na6 -0.00020 0.00016 0.00061
Na7 0.00015 -0.00068 0.00011
Na8 -0.00045 -0.00039 -0.00154
Cl1 0.00020 -0.00135 -0.00078
Cl2 0.00812 -0.00525 0.00005
Cl3 0.00018 -0.00029 0.00002
Cl4 -0.00281 -0.00157 0.00187
Cl5 0.00013 0.00388 0.00065
Cl6 -0.00296 -0.00732 -0.00115
Cl7 0.00031 -0.00125 -0.00044
Cl8 -0.00037 0.00194 -0.00153
Cl9 0.00964 -0.01360 0.00435
Cl10 -0.00037 -0.00113 -0.00014
Cl11 -0.00009 0.00164 0.00056
Cl12 0.00007 -0.00016 -0.00032
Cl13 -0.00455 -0.00249 -0.00084
Cl14 -0.00002 0.00060 -0.00006
Cl15 0.00013 -0.00011 -0.00030
Cl16 0.00042 -0.00078 0.00000
Cl17 0.00008 0.00104 -0.00017
Cl18 -0.00032 -0.00035 -0.00084
Cl19 0.00008 0.00040 -0.00072
Cl20 -0.00050 0.00166 0.00148
Cu1 0.00174 -0.00143 -0.00094
Ga1 -0.00031 0.00163 0.00233
Ag1 0.00009 -0.00083 -0.00166
Cs1 -0.00974 0.04018 -0.00051
Cs2 0.00020 0.00030 0.00144
Cs3 -0.00116 -0.00251 0.00186
Cs4 0.00045 0.00202 -0.00119
Cs5 -0.00007 -0.00033 -0.00015
Cs6 0.00017 -0.00086 -0.00014
Cs7 -0.00073 -0.00213 0.00236
Cs8 -0.00004 0.00006 0.00040

Cs1 moved by -0.00429 -0.00308 0.01404; energy -97336.184489
Li1 -0.00014 -0.00023 -0.00160
Na1 -0.00220 0.00141 0.00302
Na2 -0.00054 -0.00132 -0.00015
Na3 -0.00008 0.00347 0.00035
Na4 0.00024 0.00002 0.00111
Na5 0.00000 0.00005 0.00206
Na6 -0.00008 -0.00056 0.00200
Na7 -0.00017 -0.00002 0.00018
Na8 0.00071 0.00142 0.00034
Cl1 0.00083 0.00031 0.00719
Cl2 -0.00152 0.00125 0.00000
Cl3 0.00011 -0.00039 -0.00048
Cl4 -0.00831 -0.00176 0.00724
Cl5 -0.00022 0.00014 0.00202
Cl6 -0.00062 -0.00150 0.00132
Cl7 0.00076 0.00021 -0.00036
Cl8 -0.00030 0.00131 -0.00061
Cl9 0.00288 -0.00417 0.00208
Cl10 0.00033 0.00011 0.00355
Cl11 0.00014 0.00067 0.00029
Cl12 -0.00012 -0.00064 -0.00131
Cl13 -0.00080 0.00114 0.00437
Cl14 -0.00017 -0.00024 -0.00098
Cl15 0.00048 0.00007 -0.00140
Cl16 0.00072 -0.00023 -0.00215
Cl17 -0.00014 0.00037 -0.00031
Cl18 -0.00061 0.00018 -0.00148
Cl19 0.00017 0.00024 -0.00159
Cl20 0.00030 -0.00076 -0.00006
Cu1 0.00254 -0.00178 -0.00357
Ga1 -0.00352 0.00002 0.00401
Ag1 0.00048 -0.00035 -0.00114
Cs1 0.01067 0.00659 -0.02714
Cs2 0.00053 -0.00060 0.00113
Cs3 -0.00072 -0.00301 0.00089
Cs4 -0.00109 0.00073 -0.00262
Cs5 -0.00029 0.00021 0.00105
Cs6 0.00002 0.00028 -0.00040
Cs7 -0.00043 -0.00296 0.00155
Cs8 0.00016 0.00032 0.00160

Cs1 moved by 0.00429 0.00308 -0.01404; energy -97336.184484
Li1 -0.00048 0.00010 0.00125
Na1 0.00230 -0.00155 -0.00252
Na2 -0.00044 -0.00096 0.00082
Na3 0.00082 -0.00317 -0.00094
Na4 0.00004 -0.00002 -0.00022
Na5 -0.00008 0.00052 -0.00136
Na6 -0.00012 0.00028 -0.00105
Na7 0.00021 -0.00019 0.00025
Na8 -0.00073 -0.00151 0.00019
Cl1 -0.00036 -0.00028 -0.00840
Cl2 0.00218 -0.00131 -0.00127
Cl3 -0.00003 0.00041 -0.00036
Cl4 0.00889 0.00318 -0.00648
Cl5 0.00029 -0.00084 -0.00048
Cl6 0.00111 0.00192 -0.00086
Cl7 -0.00021 -0.00047 0.00044
Cl8 -0.00076 0.00040 -0.00195
Cl9 -0.00313 0.00376 -0.00121
Cl10 -0.00159 -0.00041 -0.00383
Cl11 -0.00033 0.00059 -0.00002
Cl12 0.00026 0.00012 0.00042
Cl13 -0.00294 -0.00079 -0.00118
Cl14 0.00024 0.00001 0.00029
Cl15 -0.00038 -0.00004 0.00122
Cl16 0.00011 -0.00080 0.00169
Cl17 0.00044 -0.00029 -0.00040
Cl18 0.00011 -0.00034 0.00072
Cl19 -0.00028 0.00003 0.00042
Cl20 -0.00021 0.00089 0.00004
Cu1 0.00353 0.00063 0.00045
Ga1 0.00296 0.00027 0.00077
Ag1 -0.00002 -0.00041 -0.00008
Cs1 -0.01199 -0.00567 0.02771
Cs2 -0.00064 0.00070 0.00000
Cs3 0.00011 0.00200 -0.00188
Cs4 0.00162 -0.00001 0.00050
Cs5 0.00014 -0.00037 -0.00071
Cs6 -0.00024 0.00090 -0.00041
Cs7 -0.00014 0.00293 -0.00144
Cs8 -0.00025 -0.00019 -0.00012

Cs2 moved by 0.01500 0.00000 0.00000; energy -97336.184486
Li1 -0.00002 -0.00004 -0.00007
Na1 0.00270 0.00143 0.00047
Na2 -0.00111 -0.00061 0.00103
Na3 0.00054 0.00018 -0.00003
Na4 -0.00055 0.00025 0.00088
Na5 0.00104 -0.00053 -0.00174
Na6 0.00133 -0.00001 0.00329
Na7 -0.00039 -0.00123 -0.00008
Na8 -0.00037 -0.00107 0.00029
Cl1 0.00652 -0.00371 -0.00064
Cl2 0.00186 0.00018 0.00157
Cl3 0.00158 0.00066 -0.00048
Cl4 0.01010 0.00323 -0.00543
Cl5 -0.00034 -0.00045 0.00042
Cl6 0.00041 0.00037 -0.00020
Cl7 0.00024 -0.00001 0.00025
Cl8 -0.00027 0.00171 -0.00054
Cl9 -0.00042 -0.00021 0.00051
Cl10 -0.00083 -0.00019 -0.00052
Cl11 0.00000 0.00049 0.00002
Cl12 0.00020 0.00018 0.00012
Cl13 -0.00205 0.00016 0.00221
Cl14 0.00012 -0.00005 -0.00049
Cl15 -0.00116 -0.00064 -0.00073
Cl16 -0.00057 -0.00091 0.00113
Cl17 0.00221 0.00362 -0.00014
Cl18 0.00102 -0.00032 -0.00023
Cl19 0.00279 -0.00170 0.00082
Cl20 -0.00069 0.00021 0.00004
Cu1 0.00305 -0.00148 -0.00279
Ga1 -0.00009 0.00008 0.00148
Ag1 -0.00038 -0.00019 -0.00033
Cs1 0.00112 0.00034 0.00109
Cs2 -0.03021 -0.00158 0.00058
Cs3 -0.00029 -0.00053 -0.00031
Cs4 -0.00067 0.00082 -0.00172
Cs5 0.00054 -0.00022 0.00024
Cs6 -0.00010 0.00049 -0.00070
Cs7 0.00424 0.00094 0.00037
Cs8 -0.00111 0.00033 0.00037

Cs2 moved by -0.01500 0.00000 0.00000; energy -97336.184486
Li1 -0.00059 -0.00011 -0.00029
Na1 -0.00265 -0.00157 0.00006
Na2 0.00012 -0.00169 -0.00037
Na3 0.00019 0.00010 -0.00054
Na4 0.00083 -0.00024 0.00003
Na5 -0.00114 0.00109 0.00242
Na6 -0.00152 -0.00027 -0.00236
Na7 0.00044 0.00102 0.00051
Na8 0.00035 0.00099 0.00023
Cl1 -0.00552 0.00351 -0.00005
Cl2 -0.00130 -0.00021 -0.00281
Cl3 -0.00150 -0.00064 -0.00035
Cl4 -0.01050 -0.00208 0.00678
Cl5 0.00041 -0.00027 0.00112
Cl6 0.00008 0.00004 0.00068
Cl7 0.00030 -0.00025 -0.00017
Cl8 -0.00079 -0.00001 -0.00202
Cl9 0.00016 -0.00022 0.00041
Cl10 -0.00034 -0.00013 -0.00011
Cl11 -0.00020 0.00076 0.00024
Cl12 -0.00006 -0.00071 -0.00101
Cl13 -0.00172 0.00018 0.00099
Cl14 -0.00006 -0.00018 -0.00020
Cl15 0.00126 0.00068 0.00056
Cl16 0.00140 -0.00012 -0.00158
Cl17 -0.00192 -0.00349 -0.00057
Cl18 -0.00152 0.00016 -0.00051
Cl19 -0.00303 0.00213 -0.00208
Cl20 0.00079 -0.00008 -0.00005
Cu1 0.00301 0.00033 -0.00034
Ga1 -0.00044 0.00020 0.00329
Ag1 0.00085 -0.00057 -0.00089
Cs1 -0.00209 0.00076 -0.00105
Cs2 0.03038 0.00189 0.00021
Cs3 -0.00031 -0.00046 -0.00068
Cs4 0.00121 -0.00009 -0.00040
Cs5 -0.00070 0.00006 0.00010
Cs6 -0.00011 0.00069 -0.00010
Cs7 -0.00480 -0.00098 -0.00024
Cs8 0.00102 -0.00022 0.00113

Cs2 moved by -0.00044 0.01499 0.00000; energy -97336.184497
Li1 -0.00032 0.00047 -0.00006
Na1 0.00136 0.00063 0.00001
Na2 0.00008 -0.00001 0.00277
Na3 0.00036 0.00008 -0.00024
Na4 0.00051 0.00189 0.00300
Na5 -0.00082 0.00011 0.00174
Na6 -0.00006 -0.00196 -0.00003
Na7 -0.00131 0.00407 0.00048
Na8 -0.00091 0.00326 0.00023
Cl1 -0.00282 0.00297 -0.00019
Cl2 0.00034 0.00095 -0.00017
Cl3 0.00060 0.00236 -0.00024
Cl4 0.00226 0.00248 -0.00020
Cl5 -0.00004 -0.00055 0.00029
Cl6 0.00047 -0.00105 0.00027
Cl7 0.00037 0.00033 0.00017
Cl8 0.00041 0.00037 -0.00278
Cl9 -0.00032 -0.00061 0.00051
Cl10 -0.00062 0.00005 -0.00004
Cl11 -0.00012 0.00059 -0.00004
Cl12 0.00046 -0.00175 -0.00104
Cl13 -0.00181 0.00040 0.00200
Cl14 0.00007 -0.00076 -0.00047
Cl15 -0.00057 -0.00007 -0.00110
Cl16 0.00040 0.00005 0.00042
Cl17 0.00342 0.01059 0.00013
Cl18 -0.00050 0.00176 0.00105
Cl19 -0.00221 0.00335 -0.00165
Cl20 -0.00041 -0.00122 0.00001
Cu1 0.00260 -0.00166 -0.00187
Ga1 -0.00035 -0.00032 0.00189
Ag1 0.00020 -0.00036 -0.00051
Cs1 -0.00086 0.00030 -0.00087
Cs2 -0.00098 -0.02899 0.00147
Cs3 -0.00026 -0.00032 -0.00024
Cs4 0.00079 0.00117 -0.00330
Cs5 -0.00021 0.00085 -0.00005
Cs6 -0.00015 0.00089 -0.00002
Cs7 0.00063 -0.00115 0.00047
Cs8 0.00032 0.00082 -0.00181

Cs2 moved by 0.00044 -0.01499 0.00000; energy -97336.184497
Li1 -0.00030 -0.00061 -0.00031
Na1 -0.00132 -0.00073 0.00052
Na2 -0.00105 -0.00228 -0.00207
Na3 0.00037 0.00020 -0.00034
Na4 -0.00024 -0.00189 -0.00214
Na5 0.00073 0.00047 -0.00104
Na6 -0.00013 0.00167 0.00099
Na7 0.00131 -0.00425 -0.00005
Na8 0.00092 -0.00334 0.00029
Cl1 0.00354 -0.00296 -0.00051
Cl2 0.00025 -0.00097 -0.00110
Cl3 -0.00061 -0.00274 -0.00059
Cl4 -0.00211 -0.00117 0.00117
Cl5 0.00011 -0.00016 0.00125
Cl6 0.00001 0.00146 0.00020
Cl7 0.00017 -0.00059 -0.00010
Cl8 -0.00145 0.00135 0.00021
Cl9 0.00005 0.00018 0.00041
Cl10 -0.00055 -0.00037 -0.00059
Cl11 -0.00007 0.00066 0.00031
Cl12 -0.00033 0.00122 0.00016
Cl13 -0.00196 -0.00005 0.00122
Cl14 0.00000 0.00053 -0.00021
Cl15 0.00068 0.00010 0.00092
Cl16 0.00043 -0.00107 -0.00089
Cl17 -0.00288 -0.00980 -0.00081
Cl18 0.00000 -0.00191 -0.00182
Cl19 0.00197 -0.00293 0.00039
Cl20 0.00051 0.00135 -0.00002
Cu1 0.00346 0.00048 -0.00128
Ga1 -0.00017 0.00061 0.00289
Ag1 0.00027 -0.00040 -0.00072
Cs1 -0.00011 0.00082 0.00089
Cs2 0.00072 0.02864 -0.00024
Cs3 -0.00034 -0.00067 -0.00074
Cs4 -0.00026 -0.00044 0.00121
Cs5 0.00006 -0.00101 0.00039
Cs6 -0.00006 0.00029 -0.00078
Cs7 -0.00119 0.00105 -0.00034
Cs8 -0.00041 -0.00071 0.00326

Cs2 moved by -0.00429 -0.00308 0.01404; energy -97336.184465
Li1 -0.00034 -0.00001 -0.00058
Na1 -0.00104 -0.00092 -0.00104
Na2 0.00015 0.00050 0.00035
Na3 0.00073 0.00033 0.00087
Na4 0.00082 0.00201 0.00018
Na5 -0.00206 0.00141 0.00124
Na6 0.00241 -0.00021 0.00183
Na7 0.00025 -0.00057 -0.00107
Na8 0.00026 -0.00035 -0.00049
Cl1 -0.00042 0.00045 0.00143
Cl2 0.00297 0.00072 0.00805
Cl3 -0.00072 -0.00100 0.00117
Cl4 -0.00960 -0.00187 0.00682
Cl5 -0.00014 -0.00083 0.00075
Cl6 -0.00013 0.00071 0.00047
Cl7 0.00040 0.00020 -0.00083
Cl8 -0.00016 -0.00058 -0.00144
Cl9 0.00027 0.00015 -0.00015
Cl10 -0.00102 0.00019 -0.00131
Cl11 -0.00023 0.00015 -0.00083
Cl12 0.00035 -0.00065 -0.00046
Cl13 -0.00157 0.00017 0.00029
Cl14 -0.00024 -0.00007 -0.00106
Cl15 -0.00050 -0.00057 0.00020
Cl16 0.00128 0.00008 -0.00281
Cl17 -0.00085 -0.00273 0.00092
Cl18 -0.00057 0.00097 0.00635
Cl19 0.00062 -0.00073 0.00169
Cl20 0.00026 0.00024 0.00062
Cu1 0.00215 0.00037 -0.00025
Ga1 0.00014 -0.00075 0.00458
Ag1 -0.00041 -0.00019 0.00098
Cs1 -0.00006 -0.00013 0.00052
Cs2 0.00934 0.00736 -0.03149
Cs3 0.00001 -0.00024 0.00053
Cs4 -0.00016 -0.00191 0.00108
Cs5 -0.00008 -0.00032 0.00046
Cs6 -0.00035 0.00093 0.00079
Cs7 -0.00157 0.00025 -0.00172
Cs8 -0.00022 -0.00256 0.00337

Cs2 moved by 0.00429 0.00308 -0.01404; energy -97336.184451
Li1 -0.00028 -0.00013 0.00020
Na1 0.00110 0.00081 0.00156
Na2 -0.00113 -0.00278 0.00031
Na3 0.00000 -0.00005 -0.00144
Na4 -0.00055 -0.00201 0.00072
Na5 0.00199 -0.00085 -0.00053
Na6 -0.00263 -0.00007 -0.00087
Na7 -0.00020 0.00035 0.00149
Na8 -0.00028 0.00028 0.00101
Cl1 0.00099 -0.00038 -0.00211
Cl2 -0.00221 -0.00068 -0.00878
Cl3 0.00079 0.00101 -0.00201
Cl4 0.00927 0.00308 -0.00562
Cl5 0.00021 0.00011 0.00080
Cl6 0.00062 -0.00030 0.00002
Cl7 0.00014 -0.00046 0.00091
Cl8 -0.00090 0.00227 -0.00109
Cl9 -0.00053 -0.00058 0.00107
Cl10 -0.00015 -0.00052 0.00069
Cl11 0.00004 0.00110 0.00109
Cl12 -0.00022 0.00012 -0.00045
Cl13 -0.00218 0.00018 0.00292
Cl14 0.00031 -0.00016 0.00037
Cl15 0.00061 0.00060 -0.00039
Cl16 -0.00047 -0.00110 0.00234
Cl17 0.00114 0.00282 -0.00160
Cl18 0.00005 -0.00127 -0.00758
Cl19 -0.00076 0.00103 -0.00287
Cl20 -0.00017 -0.00012 -0.00063
Cu1 0.00389 -0.00152 -0.00288
Ga1 -0.00066 0.00103 0.00020
Ag1 0.00087 -0.00057 -0.00219
Cs1 -0.00091 0.00124 -0.00050
Cs2 -0.00902 -0.00711 0.03230
Cs3 -0.00062 -0.00075 -0.00152
Cs4 0.00068 0.00260 -0.00317
Cs5 -0.00008 0.00016 -0.00012
Cs6 0.00013 0.00025 -0.00160
Cs7 0.00099 -0.00033 0.00184
Cs8 0.00013 0.00272 -0.00191

Cs3 moved by 0.01500 0.00000 0.00000; energy -97336.184461
Li1 -0.00136 -0.00057 -0.00273
Na1 0.00007 0.00009 -0.00035
Na2 -0.00076 -0.00036 0.00180
Na3 -0.00107 -0.00021 -0.00018
Na4 0.00004 -0.00064 0.00260
Na5 0.00130 0.00031 -0.00074
Na6 -0.00172 -0.00036 0.00031
Na7 0.00010 -0.00012 0.00019
Na8 -0.00001 -0.00003 0.00050
Cl1 0.00017 0.00007 -0.00016
Cl2 0.00067 -0.00021 -0.00139
Cl3 0.00010 -0.00001 -0.00055
Cl4 -0.00006 0.00061 0.00058
Cl5 0.00135 0.00022 0.00109
Cl6 0.00231 0.00012 0.00198
Cl7 0.01075 -0.00154 -0.00142
Cl8 -0.00107 0.00096 -0.00128
Cl9 0.00724 0.00199 -0.00525
Cl10 0.00082 -0.00036 -0.00044
Cl11 0.00382 0.00503 0.00065
Cl12 -0.00075 -0.00021 -0.00057
Cl13 -0.00261 0.00025 0.00162
Cl14 0.00220 -0.00261 0.00115
Cl15 0.00170 -0.00003 -0.00105
Cl16 0.00021 -0.00009 0.00070
Cl17 0.00013 -0.00006 -0.00045
Cl18 -0.00035 -0.00072 -0.00161
Cl19 0.00020 0.00013 -0.00054
Cl20 0.00018 0.00009 0.00065
Cu1 0.00323 -0.00062 -0.00163
Ga1 -0.00084 -0.00369 0.00133
Ag1 0.00122 0.00038 0.00022
Cs1 -0.00163 0.00137 -0.00060
Cs2 -0.00004 0.00009 0.00091
Cs3 -0.03325 0.00175 0.00550
Cs4 0.00201 0.00011 -0.00023
Cs5 -0.00039 0.00054 -0.00069
Cs6 0.00595 -0.00167 -0.00042
Cs7 -0.00028 -0.00015 -0.00031
Cs8 0.00038 0.00014 0.00083

Cs3 moved by -0.01500 0.00000 0.00000; energy -97336.184468
Li1 0.00072 0.00041 0.00236
Na1 -0.00001 -0.00020 0.00088
Na2 -0.00021 -0.00193 -0.00114
Na3 0.00180 0.00051 -0.00039
Na4 0.00022 0.00064 -0.00170
Na5 -0.00139 0.00027 0.00147
Na6 0.00152 0.00006 0.00062
Na7 -0.00007 -0.00009 0.00023
Na8 0.00000 -0.00004 0.00002
Cl1 0.00040 -0.00001 -0.00053
Cl2 -0.00008 0.00018 0.00015
Cl3 -0.00002 0.00003 -0.00029
Cl4 0.00019 0.00068 0.00040
Cl5 -0.00128 -0.00094 0.00045
Cl6 -0.00182 0.00029 -0.00153
Cl7 -0.01084 0.00149 0.00161
Cl8 0.00001 0.00075 -0.00127
Cl9 -0.00718 -0.00230 0.00585
Cl10 -0.00200 0.00003 -0.00019
Cl11 -0.00418 -0.00401 -0.00042
Cl12 0.00089 -0.00031 -0.00034
Cl13 -0.00114 0.00009 0.00160
Cl14 -0.00213 0.00232 -0.00181
Cl15 -0.00160 0.00006 0.00089
Cl16 0.00061 -0.00094 -0.00118
Cl17 0.00017 0.00014 -0.00026
Cl18 -0.00010 0.00057 0.00088
Cl19 -0.00029 0.00015 -0.00062
Cl20 -0.00009 0.00004 -0.00066
Cu1 0.00283 -0.00055 -0.00151
Ga1 0.00033 0.00402 0.00346
Ag1 -0.00076 -0.00113 -0.00144
Cs1 0.00065 -0.00027 0.00063
Cs2 -0.00006 0.00001 0.00021
Cs3 0.03300 -0.00278 -0.00627
Cs4 -0.00148 0.00062 -0.00189
Cs5 0.00024 -0.00069 0.00103
Cs6 -0.00609 0.00278 -0.00040
Cs7 -0.00029 0.00007 0.00043
Cs8 -0.00047 -0.00001 0.00066

Cs3 moved by -0.00044 0.01499 0.00000; energy -97336.184473
Li1 -0.00060 -0.00191 0.00025
Na1 0.00009 -0.00014 0.00004
Na2 0.00031 -0.00104 0.00219
Na3 0.00030 0.00540 0.00028
Na4 -0.00055 -0.00138 -0.00106
Na5 0.00016 -0.00041 0.00074
Na6 -0.00028 0.00097 0.00393
Na7 -0.00001 -0.00016 0.00016
Na8 0.00001 -0.00016 -0.00015
Cl1 0.00024 0.00011 -0.00007
Cl2 0.00042 -0.00119 -0.00087
Cl3 0.00009 0.00023 -0.00005
Cl4 -0.00009 0.00026 0.00055
Cl5 0.00030 0.00048 -0.00026
Cl6 0.00007 0.00166 -0.00015
Cl7 -0.00351 0.00077 0.00044
Cl8 -0.00053 0.00088 -0.00168
Cl9 0.00209 0.00153 -0.00115
Cl10 0.00094 0.00383 0.00055
Cl11 0.00372 0.00526 0.00083
Cl12 0.00023 0.00017 0.00005
Cl13 -0.00168 -0.00074 0.00167
Cl14 -0.00231 0.00666 -0.00347
Cl15 -0.00002 0.00146 -0.00022
Cl16 0.00075 -0.00094 -0.00078
Cl17 0.00010 0.00007 -0.00041
Cl18 -0.00082 0.00084 -0.00130
Cl19 -0.00001 -0.00050 -0.00087
Cl20 0.00003 0.00039 0.00027
Cu1 0.00287 -0.00025 -0.00155
Ga1 -0.00396 0.00206 0.00280
Ag1 0.00088 0.00120 -0.00041
Cs1 -0.00006 0.00255 -0.00209
Cs2 -0.00009 0.00022 0.00085
Cs3 0.00302 -0.03140 0.00253
Cs4 -0.00012 0.00061 -0.00176
Cs5 0.00064 0.00119 -0.00118
Cs6 -0.00201 -0.00031 0.00007
Cs7 -0.00034 0.00034 0.00055
Cs8 -0.00027 0.00143 0.00076

Cs3 moved by 0.00044 -0.01499 0.00000; energy -97336.184485
Li1 -0.00002 0.00179 -0.00059
Na1 -0.00002 0.00002 0.00049
Na2 -0.00130 -0.00124 -0.00153
Na3 0.00044 -0.00518 -0.00087
Na4 0.00083 0.00141 0.00195
Na5 -0.00025 0.00098 -0.00004
Na6 0.00008 -0.00126 -0.00294
Na7 0.00004 -0.00005 0.00026
Na8 -0.00002 0.00008 0.00068
Cl1 0.00033 -0.00004 -0.00061
Cl2 0.00018 0.00117 -0.00037
Cl3 -0.00001 -0.00021 -0.00079
Cl4 0.00022 0.00103 0.00042
Cl5 -0.00021 -0.00128 0.00174
Cl6 0.00042 -0.00126 0.00063
Cl7 0.00399 -0.00101 -0.00035
Cl8 -0.00052 0.00083 -0.00087
Cl9 -0.00234 -0.00199 0.00207
Cl10 -0.00214 -0.00375 -0.00110
Cl11 -0.00418 -0.00429 -0.00061
Cl12 -0.00010 -0.00070 -0.00095
Cl13 -0.00209 0.00108 0.00154
Cl14 0.00255 -0.00729 0.00302
Cl15 0.00014 -0.00144 0.00002
Cl16 0.00008 -0.00008 0.00030
Cl17 0.00020 0.00001 -0.00030
Cl18 0.00034 -0.00099 0.00055
Cl19 -0.00009 0.00078 -0.00030
Cl20 0.00006 -0.00026 -0.00029
Cu1 0.00319 -0.00091 -0.00160
Ga1 0.00338 -0.00179 0.00199
Ag1 -0.00042 -0.00195 -0.00080
Cs1 -0.00090 -0.00144 0.00209
Cs2 -0.00002 -0.00012 0.00027
Cs3 -0.00345 0.03084 -0.00373
Cs4 0.00065 0.00011 -0.00035
Cs5 -0.00081 -0.00135 0.00154
Cs6 0.00180 0.00151 -0.00089
Cs7 -0.00023 -0.00042 -0.00043
Cs8 0.00018 -0.00131 0.00072

Cs3 moved by -0.00429 -0.00308 0.01404; energy -97336.184432
Li1 -0.00222 0.00123 0.00475
Na1 -0.00017 -0.00041 0.00245
Na2 0.00077 0.00058 0.00071
Na3 0.00081 -0.00021 -0.00235
Na4 0.00258 -0.00083 0.00311
Na5 -0.00131 0.00068 0.00106
Na6 0.00023 0.00322 0.00208
Na7 0.00011 -0.00006 0.00104
Na8 0.00006 -0.00028 0.00207
Cl1 0.00062 0.00015 -0.00190
Cl2 -0.00042 0.00031 -0.00005
Cl3 -0.00049 0.00037 -0.00192
Cl4 0.00032 0.00078 -0.00027
Cl5 -0.00016 -0.00187 0.00157
Cl6 0.00057 -0.00021 0.00450
Cl7 -0.00332 -0.00012 0.00153
Cl8 -0.00038 0.00044 -0.00129
Cl9 -0.00716 -0.00265 0.00762
Cl10 -0.00104 -0.00045 0.00095
Cl11 -0.00139 -0.00108 0.00127
Cl12 0.00024 0.00002 -0.00085
Cl13 -0.00138 0.00032 0.00235
Cl14 0.00111 -0.00370 0.00328
Cl15 -0.00147 -0.00039 0.00503
Cl16 0.00064 -0.00105 0.00019
Cl17 -0.00006 -0.00035 -0.00146
Cl18 -0.00143 -0.00096 -0.00010
Cl19 -0.00010 -0.00006 -0.00133
Cl20 0.00059 0.00013 -0.00192
Cu1 0.00287 -0.00029 -0.00164
Ga1 0.00019 0.00182 0.00167
Ag1 -0.00022 -0.00083 -0.00129
Cs1 -0.00056 -0.00227 0.00142
Cs2 0.00012 0.00025 0.00152
Cs3 0.01404 0.00833 -0.03355
Cs4 0.00045 -0.00055 -0.00098
Cs5 -0.00088 -0.00197 0.00141
Cs6 -0.00183 0.00189 -0.00266
Cs7 -0.00051 0.00026 0.00121
Cs8 0.00017 -0.00014 0.00077

Cs3 moved by 0.00429 0.00308 -0.01404; energy -97336.184438
Li1 0.00164 -0.00140 -0.00521
Na1 0.00024 0.00030 -0.00191
Na2 -0.00176 -0.00288 -0.00003
Na3 -0.00008 0.00050 0.00179
Na4 -0.00227 0.00083 -0.00221
Na5 0.00120 -0.00009 -0.00035
Na6 -0.00042 -0.00347 -0.00114
Na7 -0.00008 -0.00016 -0.00062
Na8 -0.00007 0.00020 -0.00155
Cl1 -0.00005 -0.00008 0.00121
Cl2 0.00103 -0.00034 -0.00120
Cl3 0.00057 -0.00034 0.00108
Cl4 -0.00019 0.00050 0.00125
Cl5 0.00025 0.00114 -0.00009
Cl6 -0.00017 0.00066 -0.00438
Cl7 0.00381 -0.00011 -0.00147
Cl8 -0.00067 0.00127 -0.00126
Cl9 0.00735 0.00235 -0.00704
Cl10 -0.00013 0.00013 -0.00158
Cl11 0.00118 0.00231 -0.00103
Cl12 -0.00010 -0.00054 -0.00003
Cl13 -0.00239 0.00003 0.00085
Cl14 -0.00098 0.00334 -0.00391
Cl15 0.00145 0.00041 -0.00473
Cl16 0.00020 0.00002 -0.00065
Cl17 0.00036 0.00044 0.00076
Cl18 0.00094 0.00079 -0.00063
Cl19 0.00000 0.00034 0.00016
Cl20 -0.00050 0.00000 0.00192
Cu1 0.00319 -0.00088 -0.00149
Ga1 -0.00070 -0.00155 0.00309
Ag1 0.00068 0.00008 0.00008
Cs1 -0.00041 0.00342 -0.00140
Cs2 -0.00023 -0.00014 -0.00041
Cs3 -0.01498 -0.00933 0.03284
Cs4 0.00009 0.00127 -0.00112
Cs5 0.00072 0.00179 -0.00107
Cs6 0.00161 -0.00072 0.00187
Cs7 -0.00006 -0.00034 -0.00109
Cs8 -0.00026 0.00026 0.00071

Cs4 moved by 0.01500 0.00000 0.00000; energy -97336.184415
Li1 0.00291 0.00058 0.00065
Na1 0.00094 -0.00004 0.00246
Na2 -0.00075 -0.00215 0.00030
Na3 0.00092 0.00035 -0.00008
Na4 0.00018 0.00001 0.00030
Na5 -0.00013 0.00019 0.00033
Na6 0.00002 -0.00021 0.00068
Na7 -0.00066 -0.00004 0.00058
Na8 0.00066 -0.00044 -0.00149
Cl1 -0.00070 -0.00028 0.00015
Cl2 0.00274 0.00336 -0.00123
Cl3 0.00124 -0.00022 -0.00028
Cl4 0.00378 -0.00285 0.00373
Cl5 -0.00107 -0.00040 0.00057
Cl6 0.01005 -0.00653 -0.00225
Cl7 0.00086 -0.00069 0.00110
Cl8 0.00034 0.00075 -0.00130
Cl9 0.01543 0.00689 -0.00434
Cl10 -0.00061 -0.00045 -0.00090
Cl11 0.00021 0.00067 -0.00024
Cl12 0.00013 -0.00024 -0.00019
Cl13 -0.00192 0.00092 0.00223
Cl14 -0.00022 -0.00008 -0.00021
Cl15 -0.00003 0.00004 -0.00025
Cl16 0.00035 -0.00053 -0.00074
Cl17 0.00016 0.00044 0.00018
Cl18 -0.00027 -0.00007 -0.00004
Cl19 0.00006 0.00015 -0.00077
Cl20 -0.00100 -0.00040 -0.00078
Cu1 0.00283 -0.00157 -0.00202
Ga1 -0.00088 0.00087 0.00388
Ag1 -0.00122 -0.00022 -0.00012
Cs1 0.00553 0.00057 0.00040
Cs2 -0.00100 0.00054 -0.00006
Cs3 0.00144 -0.00083 0.00017
Cs4 -0.03988 0.00043 -0.00003
Cs5 -0.00005 -0.00003 0.00034
Cs6 -0.00062 0.00158 -0.00140
Cs7 0.00033 -0.00015 0.00025
Cs8 -0.00011 0.00007 0.00042

Cs4 moved by -0.01500 0.00000 0.00000; energy -97336.184405
Li1 -0.00354 -0.00075 -0.00102
Na1 -0.00087 -0.00007 -0.00195
Na2 -0.00024 -0.00015 0.00037
Na3 -0.00020 -0.00007 -0.00049
Na4 0.00010 -0.00001 0.00060
Na5 0.00004 0.00039 0.00037
Na6 -0.00022 -0.00007 0.00027
Na7 0.00070 -0.00016 -0.00015
Na8 -0.00068 0.00036 0.00199
Cl1 0.00127 0.00034 -0.00082
Cl2 -0.00210 -0.00326 -0.00002
Cl3 -0.00116 0.00025 -0.00052
Cl4 -0.00376 0.00430 -0.00289
Cl5 0.00114 -0.00031 0.00098
Cl6 -0.00901 0.00654 0.00260
Cl7 -0.00033 0.00044 -0.00104
Cl8 -0.00140 0.00095 -0.00125
Cl9 -0.01657 -0.00778 0.00553
Cl10 -0.00054 0.00013 0.00026
Cl11 -0.00040 0.00059 0.00051
Cl12 0.00001 -0.00029 -0.00070
Cl13 -0.00186 -0.00059 0.00097
Cl14 0.00029 -0.00014 -0.00048
Cl15 0.00013 -0.00001 0.00007
Cl16 0.00048 -0.00050 0.00028
Cl17 0.00014 -0.00035 -0.00088
Cl18 -0.00023 -0.00009 -0.00073
Cl19 -0.00016 0.00013 -0.00040
Cl20 0.00109 0.00054 0.00078
Cu1 0.00324 0.00041 -0.00113
Ga1 0.00032 -0.00060 0.00087
Ag1 0.00168 -0.00055 -0.00111
Cs1 -0.00650 0.00058 -0.00038
Cs2 0.00088 -0.00045 0.00119
Cs3 -0.00205 -0.00017 -0.00114
Cs4 0.04086 0.00086 -0.00209
Cs5 -0.00011 -0.00013 -0.00001
Cs6 0.00042 -0.00041 0.00060
Cs7 -0.00089 0.00007 -0.00013
Cs8 0.00003 0.00005 0.00107

Cs4 moved by -0.00044 0.01499 0.00000; energy -97336.184511
Li1 -0.00042 0.00102 0.00008
Na1 0.00007 -0.00138 -0.00008
Na2 -0.00105 0.00146 0.00037
Na3 0.00056 0.00077 0.00019
Na4 0.00013 -0.00007 0.00066
Na5 -0.00002 0.00013 -0.00003
Na6 -0.00009 -0.00035 0.00036
Na7 0.00018 0.00124 0.00176
Na8 -0.00038 -0.00027 0.00133
Cl1 0.00029 0.00070 -0.00008
Cl2 0.00433 0.00755 -0.00153
Cl3 -0.00023 0.00156 0.00121
Cl4 -0.00413 0.00540 -0.00351
Cl5 -0.00005 -0.00167 0.00088
Cl6 -0.00645 0.00480 0.00151
Cl7 -0.00007 0.00309 -0.00226
Cl8 -0.00115 -0.00246 -0.00117
Cl9 0.00696 0.00305 -0.00141
Cl10 -0.00106 0.00033 -0.00065
Cl11 -0.00007 -0.00079 0.00016
Cl12 0.00014 -0.00033 -0.00045
Cl13 -0.00120 -0.00074 0.00074
Cl14 -0.00004 -0.00058 -0.00036
Cl15 -0.00003 0.00022 0.00012
Cl16 0.00034 0.00005 -0.00110
Cl17 0.00031 -0.00100 -0.00080
Cl18 -0.00026 0.00029 0.00001
Cl19 0.00000 -0.00034 -0.00063
Cl20 -0.00023 -0.00023 -0.00082
Cu1 0.00244 0.00222 -0.00114
Ga1 0.00051 -0.00276 0.00476
Ag1 0.00023 0.00317 0.00240
Cs1 -0.00030 -0.00110 0.00015
Cs2 0.00043 0.00085 -0.00152
Cs3 -0.00061 -0.00024 -0.00151
Cs4 0.00114 -0.02732 0.00254
Cs5 -0.00006 0.00017 0.00044
Cs6 0.00042 0.00252 -0.00161
Cs7 -0.00046 0.00080 -0.00008
Cs8 -0.00012 0.00026 0.00108

Cs4 moved by 0.00044 -0.01499 0.00000; energy -97336.184504
Li1 -0.00020 -0.00115 -0.00044
Na1 0.00000 0.00125 0.00062
Na2 0.00009 -0.00375 0.00030
Na3 0.00018 -0.00049 -0.00076
Na4 0.00015 0.00007 0.00024
Na5 -0.00006 0.00044 0.00074
Na6 -0.00011 0.00007 0.00059
Na7 -0.00015 -0.00144 -0.00136
Na8 0.00037 0.00020 -0.00080
Cl1 0.00028 -0.00063 -0.00061
Cl2 -0.00348 -0.00716 0.00027
Cl3 0.00031 -0.00152 -0.00205
Cl4 0.00408 -0.00394 0.00433
Cl5 0.00012 0.00095 0.00067
Cl6 0.00718 -0.00447 -0.00108
Cl7 0.00062 -0.00331 0.00237
Cl8 0.00010 0.00418 -0.00138
Cl9 -0.00735 -0.00347 0.00237
Cl10 -0.00010 -0.00064 0.00002
Cl11 -0.00012 0.00205 0.00009
Cl12 0.00000 -0.00020 -0.00045
Cl13 -0.00255 0.00109 0.00245
Cl14 0.00011 0.00035 -0.00033
Cl15 0.00014 -0.00018 -0.00030
Cl16 0.00049 -0.00107 0.00063
Cl17 -0.00001 0.00108 0.00010
Cl18 -0.00024 -0.00045 -0.00077
Cl19 -0.00010 0.00061 -0.00054
Cl20 0.00032 0.00034 0.00080
Cu1 0.00359 -0.00335 -0.00199
Ga1 -0.00103 0.00301 0.00003
Ag1 0.00022 -0.00383 -0.00352
Cs1 -0.00066 0.00218 -0.00012
Cs2 -0.00054 -0.00076 0.00261
Cs3 0.00001 -0.00074 0.00052
Cs4 -0.00080 0.02735 -0.00456
Cs5 -0.00010 -0.00033 -0.00009
Cs6 -0.00065 -0.00133 0.00081
Cs7 -0.00011 -0.00087 0.00020
Cs8 0.00003 -0.00014 0.00040

Cs4 moved by -0.00429 -0.00308 0.01404; energy -97336.184443
Li1 -0.00162 -0.00063 -0.00151
Na1 0.00187 -0.00011 0.00134
Na2 -0.00038 -0.00116 -0.00047
Na3 0.00033 0.00023 -0.00081
Na4 0.00007 -0.00017 0.00230
Na5 -0.00020 -0.00016 0.00192
Na6 0.00022 -0.00026 0.00134
Na7 0.00057 0.00171 0.00036
Na8 -0.00163 0.00080 0.00126
Cl1 0.00117 0.00036 -0.00108
Cl2 -0.00128 -0.00253 0.00102
Cl3 -0.00035 0.00130 0.00711
Cl4 0.00245 -0.00176 0.00429
Cl5 0.00051 -0.00007 0.00146
Cl6 -0.00297 0.00229 0.00228
Cl7 0.00093 -0.00464 0.00713
Cl8 -0.00072 0.00135 -0.00023
Cl9 -0.01029 -0.00490 0.00397
Cl10 -0.00177 -0.00049 -0.00042
Cl11 -0.00055 0.00082 0.00052
Cl12 0.00046 -0.00028 -0.00165
Cl13 -0.00161 -0.00042 0.00239
Cl14 0.00013 -0.00009 -0.00105
Cl15 -0.00047 0.00036 -0.00141
Cl16 0.00039 -0.00060 -0.00253
Cl17 0.00051 -0.00023 -0.00059
Cl18 0.00007 0.00009 -0.00179
Cl19 -0.00034 0.00009 -0.00129
Cl20 -0.00043 -0.00036 0.00033
Cu1 0.00329 -0.00132 -0.00298
Ga1 0.00189 0.00432 0.00756
Ag1 0.00093 0.00064 -0.00154
Cs1 -0.00243 0.00101 -0.00171
Cs2 -0.00050 -0.00237 0.00263
Cs3 0.00003 -0.00108 -0.00031
Cs4 0.01292 0.00953 -0.03115
Cs5 0.00008 0.00021 0.00098
Cs6 -0.00073 -0.00147 0.00042
Cs7 -0.00030 -0.00031 0.00022
Cs8 -0.00029 0.00031 0.00167

Cs4 moved by 0.00429 0.00308 -0.01404; energy -97336.184478
Li1 0.00099 0.00048 0.00114
Na1 -0.00182 0.00000 -0.00081
Na2 -0.00061 -0.00112 0.00114
Na3 0.00040 0.00005 0.00023
Na4 0.00020 0.00017 -0.00141
Na5 0.00011 0.00074 -0.00122
Na6 -0.00042 -0.00002 -0.00039
Na7 -0.00054 -0.00193 0.00007
Na8 0.00163 -0.00089 -0.00074
Cl1 -0.00061 -0.00030 0.00039
Cl2 0.00189 0.00255 -0.00224
Cl3 0.00042 -0.00140 -0.00847
Cl4 -0.00241 0.00312 -0.00335
Cl5 -0.00044 -0.00064 0.00009
Cl6 0.00349 -0.00191 -0.00179
Cl7 -0.00030 0.00423 -0.00660
Cl8 -0.00033 0.00036 -0.00232
Cl9 0.00972 0.00435 -0.00306
Cl10 0.00059 0.00016 -0.00020
Cl11 0.00035 0.00043 -0.00026
Cl12 -0.00033 -0.00024 0.00076
Cl13 -0.00215 0.00076 0.00083
Cl14 -0.00006 -0.00014 0.00037
Cl15 0.00058 -0.00033 0.00123
Cl16 0.00044 -0.00043 0.00207
Cl17 -0.00021 0.00031 -0.00012
Cl18 -0.00056 -0.00025 0.00103
Cl19 0.00024 0.00018 0.00012
Cl20 0.00052 0.00049 -0.00035
Cu1 0.00277 0.00016 -0.00017
Ga1 -0.00238 -0.00397 -0.00271
Ag1 -0.00047 -0.00139 0.00030
Cs1 0.00146 0.00009 0.00174
Cs2 0.00039 0.00251 -0.00153
Cs3 -0.00064 0.00010 -0.00068
Cs4 -0.01214 -0.00854 0.02906
Cs5 -0.00024 -0.00037 -0.00064
Cs6 0.00051 0.00262 -0.00123
Cs7 -0.00027 0.00023 -0.00009
Cs8 0.00020 -0.00019 -0.00019

Cs5 moved by 0.01500 0.00000 0.00000; energy -97336.184461
Li1 -0.00027 -0.00001 -0.00033
Na1 -0.00058 0.00010 0.00077
Na2 -0.00054 -0.00117 0.00023
Na3 0.00006 -0.00033 -0.00274
Na4 0.00335 0.00173 0.00103
Na5 -0.00043 -0.00138 0.00027
Na6 -0.00018 -0.00098 0.00013
Na7 0.00112 -0.00004 0.00216
Na8 0.00096 -0.00069 -0.00194
Cl1 0.00050 0.00057 0.00017
Cl2 0.00049 -0.00006 -0.00086
Cl3 -0.00100 -0.00049 -0.00105
Cl4 0.00014 0.00066 0.00034
Cl5 0.00009 -0.00041 0.00121
Cl6 0.00030 0.00026 0.00049
Cl7 0.00058 -0.00044 -0.00018
Cl8 -0.00066 0.00083 -0.00147
Cl9 -0.00030 -0.00018 0.00054
Cl10 0.00084 0.00067 0.00033
Cl11 0.00122 0.00027 0.00083
Cl12 0.00827 -0.00495 -0.00140
Cl13 -0.00233 0.00023 0.00169
Cl14 0.01124 0.00242 -0.00620
Cl15 0.00187 0.00121 -0.00004
Cl16 0.00154 0.00128 -0.00073
Cl17 -0.00112 -0.00055 0.00065
Cl18 -0.00110 0.00009 -0.00041
Cl19 0.00284 -0.00163 0.00085
Cl20 0.00119 -0.00016 0.00017
Cu1 0.00308 -0.00055 -0.00156
Ga1 -0.00190 0.00075 0.00304
Ag1 0.00037 -0.00031 -0.00025
Cs1 -0.00052 0.00055 -0.00023
Cs2 0.00056 -0.00007 0.00072
Cs3 -0.00062 0.00023 -0.00129
Cs4 0.00030 0.00038 -0.00087
Cs5 -0.03351 0.00063 0.00458
Cs6 0.00130 0.00049 0.00040
Cs7 -0.00130 0.00027 -0.00014
Cs8 0.00416 0.00081 0.00110

Cs5 moved by -0.01500 0.00000 0.00000; energy -97336.184465
Li1 -0.00035 -0.00013 -0.00005
Na1 0.00064 -0.00023 -0.00024
Na2 -0.00044 -0.00112 0.00044
Na3 0.00066 0.00061 0.00215
Na4 -0.00306 -0.00169 -0.00012
Na5 0.00036 0.00197 0.00044
Na6 -0.00003 0.00069 0.00082
Na7 -0.00110 -0.00017 -0.00171
Na8 -0.00097 0.00062 0.00249
Cl1 0.00007 -0.00050 -0.00086
Cl2 0.00012 0.00003 -0.00039
Cl3 0.00109 0.00050 0.00020
Cl4 -0.00001 0.00062 0.00064
Cl5 -0.00002 -0.00030 0.00035
Cl6 0.00019 0.00015 -0.00002
Cl7 -0.00004 0.00017 0.00025
Cl8 -0.00040 0.00088 -0.00108
Cl9 0.00004 -0.00026 0.00039
Cl10 -0.00200 -0.00099 -0.00096
Cl11 -0.00140 0.00097 -0.00055
Cl12 -0.00869 0.00475 0.00056
Cl13 -0.00144 0.00012 0.00152
Cl14 -0.01054 -0.00247 0.00514
Cl15 -0.00176 -0.00117 -0.00015
Cl16 -0.00071 -0.00232 0.00025
Cl17 0.00142 0.00064 -0.00137
Cl18 0.00061 -0.00025 -0.00035
Cl19 -0.00281 0.00176 -0.00193
Cl20 -0.00110 0.00028 -0.00020
Cu1 0.00298 -0.00061 -0.00158
Ga1 0.00138 -0.00046 0.00176
Ag1 0.00010 -0.00045 -0.00097
Cs1 -0.00045 0.00056 0.00025
Cs2 -0.00067 0.00017 0.00039
Cs3 0.00000 -0.00121 0.00030
Cs4 0.00023 0.00034 -0.00124
Cs5 0.03313 -0.00114 -0.00397
Cs6 -0.00151 0.00070 -0.00123
Cs7 0.00073 -0.00033 0.00025
Cs8 -0.00426 -0.00073 0.00037

Cs5 moved by -0.00044 0.01499 0.00000; energy -97336.184509
Li1 -0.00036 -0.00015 -0.00003
Na1 0.00030 0.00098 0.00271
Na2 -0.00049 -0.00128 -0.00012
Na3 0.00014 -0.00098 0.00024
Na4 0.00158 0.00051 0.00045
Na5 -0.00144 0.00355 0.00026
Na6 -0.00067 0.00324 0.00041
Na7 -0.00016 -0.00142 -0.00044
Na8 -0.00050 -0.00050 0.00148
Cl1 0.00072 -0.00117 -0.00113
Cl2 0.00043 0.00027 -0.00086
Cl3 -0.00041 0.00009 -0.00138
Cl4 0.00011 0.00014 0.00032
Cl5 -0.00007 -0.00002 0.00120
Cl6 0.00030 0.00022 0.00025
Cl7 0.00024 -0.00289 -0.00001
Cl8 -0.00050 0.00101 -0.00093
Cl9 -0.00024 -0.00045 0.00058
Cl10 -0.00041 -0.00126 -0.00148
Cl11 -0.00020 0.00238 -0.00138
Cl12 -0.00486 0.00335 -0.00017
Cl13 -0.00222 0.00046 0.00142
Cl14 0.00286 0.00200 -0.00150
Cl15 0.00109 0.00488 0.00054
Cl16 0.00177 0.00494 -0.00249
Cl17 0.00003 0.00072 0.00009
Cl18 -0.00073 -0.00139 -0.00033
Cl19 -0.00198 0.00263 -0.00174
Cl20 -0.00014 0.00163 0.00125
Cu1 0.00304 -0.00055 -0.00144
Ga1 0.00102 0.00368 0.00646
Ag1 0.00001 -0.00137 -0.00058
Cs1 -0.00055 0.00080 0.00036
Cs2 -0.00021 0.00098 0.00046
Cs3 0.00033 0.00077 -0.00201
Cs4 0.00032 0.00061 -0.00068
Cs5 0.00181 -0.02701 0.00237
Cs6 -0.00044 0.00065 -0.00130
Cs7 0.00015 0.00079 -0.00201
Cs8 0.00033 -0.00084 0.00118

Cs5 moved by 0.00044 -0.01499 0.00000; energy -97336.184511
Li1 -0.00025 0.00000 -0.00035
Na1 -0.00023 -0.00109 -0.00215
Na2 -0.00049 -0.00101 0.00080
Na3 0.00058 0.00128 -0.00079
Na4 -0.00128 -0.00052 0.00044
Na5 0.00132 -0.00295 0.00045
Na6 0.00049 -0.00354 0.00054
Na7 0.00019 0.00122 0.00086
Na8 0.00049 0.00042 -0.00096
Cl1 -0.00014 0.00124 0.00043
Cl2 0.00017 -0.00030 -0.00038
Cl3 0.00049 -0.00006 0.00055
Cl4 0.00002 0.00114 0.00065
Cl5 0.00014 -0.00069 0.00034
Cl6 0.00018 0.00019 0.00024
Cl7 0.00031 0.00263 0.00010
Cl8 -0.00056 0.00070 -0.00163
Cl9 -0.00002 0.00002 0.00034
Cl10 -0.00075 0.00093 0.00087
Cl11 0.00000 -0.00115 0.00161
Cl12 0.00483 -0.00383 -0.00072
Cl13 -0.00154 -0.00012 0.00179
Cl14 -0.00280 -0.00225 0.00081
Cl15 -0.00086 -0.00435 -0.00067
Cl16 -0.00106 -0.00639 0.00206
Cl17 0.00027 -0.00064 -0.00079
Cl18 0.00023 0.00123 -0.00044
Cl19 0.00201 -0.00248 0.00066
Cl20 0.00023 -0.00152 -0.00127
Cu1 0.00302 -0.00061 -0.00170
Ga1 -0.00158 -0.00344 -0.00175
Ag1 0.00045 0.00063 -0.00063
Cs1 -0.00042 0.00030 -0.00034
Cs2 0.00010 -0.00088 0.00065
Cs3 -0.00092 -0.00176 0.00101
Cs4 0.00021 0.00011 -0.00143
Cs5 -0.00191 0.02694 -0.00216
Cs6 0.00023 0.00052 0.00049
Cs7 -0.00072 -0.00086 0.00215
Cs8 -0.00042 0.00098 0.00030

Cs5 moved by -0.00429 -0.00308 0.01404; energy -97336.184483
Li1 -0.00080 -0.00031 0.00208
Na1 0.00072 0.00199 0.00028
Na2 -0.00066 -0.00144 0.00207
Na3 -0.00140 0.00124 0.00328
Na4 -0.00094 -0.00072 -0.00108
Na5 0.00032 0.00024 -0.00058
Na6 -0.00006 -0.00077 -0.00054
Na7 0.00150 -0.00025 0.00122
Na8 -0.00197 0.00113 0.00137
Cl1 0.00048 -0.00044 -0.00038
Cl2 0.00048 -0.00039 -0.00182
Cl3 -0.00040 -0.00063 -0.00032
Cl4 -0.00019 0.00060 -0.00023
Cl5 0.00049 0.00001 -0.00098
Cl6 0.00070 0.00017 -0.00103
Cl7 0.00013 -0.00041 0.00045
Cl8 -0.00080 0.00124 -0.00252
Cl9 -0.00011 -0.00015 -0.00072
Cl10 -0.00078 -0.00120 -0.00017
Cl11 -0.00038 -0.00174 0.00549
Cl12 -0.00181 0.00060 0.00136
Cl13 -0.00195 0.00000 0.00113
Cl14 -0.00851 -0.00238 0.00540
Cl15 -0.00062 -0.00078 0.00147
Cl16 -0.00017 -0.00251 0.00248
Cl17 0.00147 0.00054 -0.00139
Cl18 0.00005 0.00024 0.00025
Cl19 0.00081 -0.00078 0.00181
Cl20 -0.00001 0.00100 0.00609
Cu1 0.00300 -0.00068 -0.00102
Ga1 0.00034 0.00145 -0.00025
Ag1 0.00089 0.00111 0.00049
Cs1 -0.00064 0.00080 0.00090
Cs2 -0.00014 -0.00031 0.00079
Cs3 -0.00114 -0.00225 0.00076
Cs4 0.00041 0.00056 -0.00027
Cs5 0.01302 0.00733 -0.02727
Cs6 0.00037 0.00004 0.00020
Cs7 -0.00037 -0.00249 0.00220
Cs8 -0.00132 0.00038 -0.00100

Cs5 moved by 0.00429 0.00308 -0.01404; energy -97336.184475
Li1 0.00019 0.00017 -0.00244
Na1 -0.00065 -0.00209 0.00024
Na2 -0.00033 -0.00085 -0.00140
Na3 0.00216 -0.00098 -0.00390
Na4 0.00122 0.00072 0.00198
Na5 -0.00040 0.00033 0.00129
Na6 -0.00014 0.00049 0.00149
Na7 -0.00146 0.00004 -0.00080
Na8 0.00193 -0.00119 -0.00085
Cl1 0.00009 0.00050 -0.00030
Cl2 0.00012 0.00037 0.00058
Cl3 0.00048 0.00065 -0.00051
Cl4 0.00032 0.00068 0.00121
Cl5 -0.00042 -0.00072 0.00253
Cl6 -0.00021 0.00024 0.00151
Cl7 0.00042 0.00014 -0.00038
Cl8 -0.00025 0.00047 -0.00004
Cl9 -0.00015 -0.00029 0.00164
Cl10 -0.00038 0.00088 -0.00047
Cl11 0.00013 0.00312 -0.00568
Cl12 0.00194 -0.00112 -0.00227
Cl13 -0.00181 0.00035 0.00207
Cl14 0.00901 0.00225 -0.00626
Cl15 0.00073 0.00080 -0.00164
Cl16 0.00099 0.00146 -0.00299
Cl17 -0.00115 -0.00045 0.00069
Cl18 -0.00054 -0.00040 -0.00102
Cl19 -0.00087 0.00102 -0.00296
Cl20 0.00012 -0.00078 -0.00563
Cu1 0.00306 -0.00048 -0.00212
Ga1 -0.00087 -0.00116 0.00506
Ag1 -0.00045 -0.00188 -0.00173
Cs1 -0.00033 0.00031 -0.00088
Cs2 0.00003 0.00041 0.00032
Cs3 0.00054 0.00129 -0.00175
Cs4 0.00012 0.00017 -0.00183
Cs5 -0.01365 -0.00773 0.02782
Cs6 -0.00058 0.00114 -0.00100
Cs7 -0.00020 0.00238 -0.00207
Cs8 0.00124 -0.00025 0.00248

Cs6 moved by 0.01500 0.00000 0.00000; energy -97336.184430
Li1 0.00039 -0.00078 0.00131
Na1 0.00002 -0.00016 0.00035
Na2 0.00124 -0.00129 -0.00100
Na3 0.00320 0.00138 -0.00012
Na4 0.00008 -0.00047 -0.00156
Na5 -0.00021 0.00079 0.00159
Na6 0.00029 -0.00026 0.00045
Na7 -0.00001 0.00007 -0.00018
Na8 0.00006 -0.00007 0.00050
Cl1 0.00021 0.00001 -0.00051
Cl2 -0.00036 0.00024 0.00017
Cl3 0.00015 0.00003 -0.00020
Cl4 0.00026 0.00086 0.00051
Cl5 -0.00020 -0.00086 0.00004
Cl6 -0.00077 0.00027 0.00021
Cl7 0.00193 0.00124 0.00071
Cl8 0.00095 0.00056 -0.00300
Cl9 0.00270 -0.00460 0.00398
Cl10 -0.00177 -0.00018 -0.00030
Cl11 0.01353 -0.00356 -0.00032
Cl12 0.00154 -0.00027 0.00012
Cl13 0.00009 0.00121 0.00159
Cl14 0.00643 0.00280 -0.00451
Cl15 -0.00072 0.00015 -0.00003
Cl16 0.00038 -0.00067 -0.00124
Cl17 0.00000 0.00009 -0.00036
Cl18 0.00021 0.00063 0.00038
Cl19 -0.00018 0.00007 -0.00044
Cl20 0.00010 0.00007 -0.00049
Cu1 0.00218 -0.00111 -0.00122
Ga1 0.00122 0.00169 0.00366
Ag1 -0.00048 -0.00283 -0.00197
Cs1 -0.00003 0.00029 0.00023
Cs2 -0.00005 0.00001 0.00029
Cs3 0.00568 -0.00219 -0.00087
Cs4 -0.00026 0.00088 -0.00176
Cs5 0.00133 -0.00038 0.00105
Cs6 -0.03772 0.00574 0.00196
Cs7 -0.00045 0.00014 0.00051
Cs8 -0.00096 0.00049 0.00047

Cs6 moved by -0.01500 0.00000 0.00000; energy -97336.184435
Li1 -0.00100 0.00064 -0.00168
Na1 0.00004 0.00004 0.00019
Na2 -0.00222 -0.00100 0.00164
Na3 -0.00248 -0.00112 -0.00046
Na4 0.00021 0.00048 0.00246
Na5 0.00011 -0.00022 -0.00088
Na6 -0.00049 -0.00002 0.00050
Na7 0.00005 -0.00028 0.00061
Na8 -0.00007 0.00000 0.00002
Cl1 0.00036 0.00006 -0.00018
Cl2 0.00097 -0.00026 -0.00141
Cl3 -0.00007 0.00000 -0.00064
Cl4 -0.00013 0.00042 0.00046
Cl5 0.00018 0.00013 0.00145
Cl6 0.00126 0.00013 0.00028
Cl7 -0.00132 -0.00137 -0.00060
Cl8 -0.00200 0.00114 0.00043
Cl9 -0.00297 0.00425 -0.00314
Cl10 0.00060 -0.00014 -0.00033
Cl11 -0.01288 0.00453 0.00056
Cl12 -0.00141 -0.00026 -0.00101
Cl13 -0.00384 -0.00086 0.00162
Cl14 -0.00669 -0.00321 0.00408
Cl15 0.00082 -0.00012 -0.00016
Cl16 0.00044 -0.00035 0.00076
Cl17 0.00031 -0.00001 -0.00034
Cl18 -0.00072 -0.00079 -0.00114
Cl19 0.00008 0.00021 -0.00073
Cl20 -0.00001 0.00006 0.00048
Cu1 0.00388 -0.00003 -0.00191
Ga1 -0.00174 -0.00141 0.00113
Ag1 0.00092 0.00203 0.00074
Cs1 -0.00093 0.00082 -0.00021
Cs2 -0.00006 0.00009 0.00082
Cs3 -0.00635 0.00127 -0.00011
Cs4 0.00078 -0.00016 -0.00035
Cs5 -0.00148 0.00021 -0.00069
Cs6 0.03711 -0.00428 -0.00289
Cs7 -0.00012 -0.00022 -0.00039
Cs8 0.00087 -0.00036 0.00101

Cs6 moved by -0.00044 0.01499 0.00000; energy -97336.184480
Li1 -0.00133 -0.00156 -0.00141
Na1 0.00005 0.00019 0.00021
Na2 -0.00067 -0.00167 0.00062
Na3 0.00156 0.00077 -0.00010
Na4 -0.00011 -0.00117 0.00079
Na5 0.00051 0.00021 0.00193
Na6 -0.00037 0.00031 0.00073
Na7 0.00010 -0.00044 0.00026
Na8 -0.00004 -0.00012 -0.00010
Cl1 0.00024 -0.00003 -0.00040
Cl2 0.00073 -0.00060 -0.00107
Cl3 0.00001 0.00015 -0.00014
Cl4 0.00012 -0.00023 -0.00019
Cl5 0.00021 0.00133 0.00050
Cl6 0.00044 0.00058 0.00075
Cl7 0.00243 -0.00036 0.00068
Cl8 -0.00070 0.00274 -0.00007
Cl9 -0.00482 0.00978 -0.00670
Cl10 -0.00043 -0.00113 -0.00017
Cl11 -0.00503 0.00278 0.00026
Cl12 0.00001 0.00107 -0.00078
Cl13 -0.00044 0.00576 0.00288
Cl14 0.00306 0.00239 -0.00216
Cl15 0.00004 0.00044 -0.00046
Cl16 0.00045 -0.00130 -0.00011
Cl17 0.00023 0.00016 -0.00026
Cl18 0.00044 -0.00126 -0.00207
Cl19 -0.00015 -0.00015 -0.00057
Cl20 0.00007 0.00043 0.00059
Cu1 0.00224 0.00090 0.00134
Ga1 -0.00009 0.00484 0.00193
Ag1 -0.00236 0.00149 0.00003
Cs1 -0.00061 0.00201 -0.00004
Cs2 -0.00015 0.00035 0.00097
Cs3 -0.00271 -0.00143 0.00002
Cs4 0.00128 0.00231 -0.00250
Cs5 -0.00023 0.00000 -0.00046
Cs6 0.00606 -0.03146 0.00576
Cs7 -0.00016 -0.00005 0.00037
Cs8 0.00010 0.00198 -0.00085

Cs6 moved by 0.00044 -0.01499 0.00000; energy -97336.184463
Li1 0.00071 0.00140 0.00103
Na1 0.00001 -0.00030 0.00032
Na2 -0.00032 -0.00062 0.00006
Na3 -0.00084 -0.00048 -0.00046
Na4 0.00040 0.00116 0.00008
Na5 -0.00059 0.00035 -0.00122
Na6 0.00016 -0.00060 0.00023
Na7 -0.00006 0.00022 0.00016
Na8 0.00002 0.00005 0.00061
Cl1 0.00033 0.00010 -0.00029
Cl2 -0.00014 0.00056 -0.00017
Cl3 0.00007 -0.00012 -0.00069
Cl4 0.00001 0.00151 0.00118
Cl5 -0.00014 -0.00205 0.00103
Cl6 0.00005 -0.00017 -0.00027
Cl7 -0.00174 0.00028 -0.00055
Cl8 -0.00037 -0.00103 -0.00248
Cl9 0.00430 -0.00983 0.00725
Cl10 -0.00075 0.00081 -0.00046
Cl11 0.00491 -0.00153 -0.00001
Cl12 0.00013 -0.00159 -0.00010
Cl13 -0.00343 -0.00588 0.00021
Cl14 -0.00305 -0.00262 0.00151
Cl15 0.00007 -0.00040 0.00028
Cl16 0.00038 0.00028 -0.00037
Cl17 0.00007 -0.00008 -0.00045
Cl18 -0.00093 0.00111 0.00130
Cl19 0.00005 0.00043 -0.00060
Cl20 0.00002 -0.00030 -0.00060
Cu1 0.00382 -0.00210 -0.00455
Ga1 -0.00043 -0.00456 0.00286
Ag1 0.00289 -0.00229 -0.00126
Cs1 -0.00036 -0.00089 0.00006
Cs2 0.00004 -0.00025 0.00015
Cs3 0.00209 0.00041 -0.00100
Cs4 -0.00074 -0.00157 0.00037
Cs5 0.00007 -0.00015 0.00080
Cs6 -0.00615 0.03262 -0.00608
Cs7 -0.00041 -0.00003 -0.00025
Cs8 -0.00019 -0.00186 0.00235

Cs6 moved by -0.00429 -0.00308 0.01404; energy -97336.184454
Li1 0.00112 -0.00016 0.00134
Na1 0.00011 -0.00003 0.00120
Na2 -0.00185 -0.00080 0.00090
Na3 -0.00056 -0.00040 -0.00212
Na4 -0.00188 0.00101 0.00370
Na5 0.00111 0.00206 0.00111
Na6 -0.00058 0.00011 0.00051
Na7 -0.00024 -0.00058 0.00205
Na8 0.00011 -0.00022 0.00208
Cl1 -0.00001 -0.00038 -0.00143
Cl2 0.00053 -0.00032 -0.00040
Cl3 0.00047 0.00005 -0.00190
Cl4 -0.00016 0.00008 -0.00020
Cl5 -0.00055 -0.00103 0.00194
Cl6 0.00042 0.00045 -0.00018
Cl7 -0.00019 -0.00062 0.00069
Cl8 -0.00234 0.00176 0.00528
Cl9 0.00307 -0.00717 0.00657
Cl10 -0.00022 0.00000 0.00013
Cl11 -0.00337 0.00152 0.00168
Cl12 -0.00001 -0.00064 0.00279
Cl13 -0.00285 -0.00044 0.00332
Cl14 -0.00634 -0.00325 0.00553
Cl15 0.00024 -0.00046 -0.00044
Cl16 0.00024 -0.00045 0.00044
Cl17 0.00042 0.00033 -0.00173
Cl18 0.00033 -0.00170 -0.00108
Cl19 0.00023 0.00026 -0.00165
Cl20 -0.00028 0.00031 -0.00142
Cu1 0.00348 0.00250 -0.00117
Ga1 -0.00075 -0.00004 0.00167
Ag1 0.00054 0.00014 -0.00121
Cs1 -0.00002 0.00011 0.00009
Cs2 -0.00032 0.00035 0.00174
Cs3 -0.00157 0.00065 -0.00266
Cs4 -0.00073 -0.00134 -0.00027
Cs5 0.00030 -0.00083 0.00069
Cs6 0.01201 0.01138 -0.03025
Cs7 0.00006 0.00014 0.00104
Cs8 0.00002 -0.00234 0.00162

Cs6 moved by 0.00429 0.00308 -0.01404; energy -97336.184468
Li1 -0.00175 0.00002 -0.00170
Na1 -0.00005 -0.00008 -0.00067
Na2 0.00088 -0.00149 -0.00022
Na3 0.00129 0.00068 0.00154
Na4 0.00213 -0.00099 -0.00277
Na5 -0.00119 -0.00147 -0.00041
Na6 0.00037 -0.00039 0.00044
Na7 0.00028 0.00037 -0.00163
Na8 -0.00012 0.00015 -0.00155
Cl1 0.00058 0.00044 0.00073
Cl2 0.00007 0.00030 -0.00085
Cl3 -0.00039 -0.00003 0.00105
Cl4 0.00030 0.00120 0.00118
Cl5 0.00061 0.00032 -0.00042
Cl6 0.00006 -0.00004 0.00066
Cl7 0.00073 0.00038 -0.00061
Cl8 0.00141 -0.00018 -0.00831
Cl9 -0.00349 0.00698 -0.00578
Cl10 -0.00094 -0.00032 -0.00076
Cl11 0.00320 -0.00029 -0.00139
Cl12 0.00020 0.00008 -0.00336
Cl13 -0.00091 0.00081 -0.00011
Cl14 0.00603 0.00284 -0.00599
Cl15 -0.00013 0.00048 0.00026
Cl16 0.00059 -0.00057 -0.00090
Cl17 -0.00012 -0.00025 0.00102
Cl18 -0.00082 0.00153 0.00033
Cl19 -0.00033 0.00001 0.00048
Cl20 0.00038 -0.00018 0.00141
Cu1 0.00257 -0.00371 -0.00198
Ga1 0.00021 0.00030 0.00310
Ag1 -0.00009 -0.00088 0.00001
Cs1 -0.00094 0.00101 -0.00006
Cs2 0.00021 -0.00025 -0.00062
Cs3 0.00097 -0.00164 0.00167
Cs4 0.00126 0.00208 -0.00183
Cs5 -0.00046 0.00066 -0.00036
Cs6 -0.01185 -0.01010 0.02946
Cs7 -0.00063 -0.00022 -0.00092
Cs8 -0.00011 0.00244 -0.00014

Cs7 moved by 0.01500 0.00000 0.00000; energy -97336.184511
Li1 -0.00144 -0.00066 -0.00021
Na1 -0.00042 -0.00104 -0.00008
Na2 0.00167 -0.00190 -0.00181
Na3 0.00030 0.00028 -0.00076
Na4 0.00041 0.00004 0.00050
Na5 -0.00024 0.00053 0.00085
Na6 0.00007 -0.00100 -0.00105
Na7 0.00318 0.00197 0.00019
Na8 -0.00013 -0.00109 0.00032
Cl1 0.00189 0.00175 0.00007
Cl2 -0.00140 -0.00059 0.00090
Cl3 -0.00063 0.00012 -0.00035
Cl4 0.00542 -0.00469 0.00327
Cl5 0.00090 -0.00086 -0.00032
Cl6 0.00015 0.00075 0.00079
Cl7 0.00026 -0.00020 -0.00009
Cl8 -0.00212 0.00016 -0.00236
Cl9 0.00020 -0.00016 0.00037
Cl10 -0.00034 -0.00009 -0.00010
Cl11 -0.00035 0.00068 0.00023
Cl12 0.00010 -0.00008 -0.00093
Cl13 -0.00155 0.00017 0.00113
Cl14 -0.00004 -0.00024 -0.00016
Cl15 0.00026 0.00037 0.00021
Cl16 0.00105 -0.00029 0.00051
Cl17 0.00506 -0.00287 0.00011
Cl18 -0.00074 0.00002 -0.00056
Cl19 0.00606 0.00147 -0.00467
Cl20 0.00166 0.00166 -0.00013
Cu1 0.00406 -0.00067 0.00031
Ga1 -0.00037 0.00006 0.00309
Ag1 0.00087 -0.00056 -0.00083
Cs1 -0.00175 0.00097 -0.00045
Cs2 0.00446 0.00107 0.00079
Cs3 -0.00029 -0.00055 -0.00075
Cs4 0.00087 0.00021 -0.00092
Cs5 -0.00110 0.00032 -0.00013
Cs6 -0.00028 0.00071 -0.00006
Cs7 -0.02671 0.00417 0.00163
Cs8 0.00104 0.00006 0.00147

Cs7 moved by -0.01500 0.00000 0.00000; energy -97336.184520
Li1 0.00083 0.00050 -0.00017
Na1 0.00047 0.00092 0.00061
Na2 -0.00265 -0.00037 0.00251
Na3 0.00044 0.00000 0.00018
Na4 -0.00013 -0.00004 0.00039
Na5 0.00016 0.00005 -0.00014
Na6 -0.00028 0.00071 0.00199
Na7 -0.00313 -0.00214 0.00023
Na8 0.00013 0.00103 0.00020
Cl1 -0.00132 -0.00171 -0.00076
Cl2 0.00200 0.00057 -0.00216
Cl3 0.00072 -0.00010 -0.00049
Cl4 -0.00509 0.00573 -0.00216
Cl5 -0.00082 0.00014 0.00185
Cl6 0.00033 -0.00034 -0.00031
Cl7 0.00028 -0.00006 0.00016
Cl8 0.00109 0.00155 -0.00020
Cl9 -0.00046 -0.00027 0.00056
Cl10 -0.00082 -0.00022 -0.00052
Cl11 0.00015 0.00057 0.00003
Cl12 0.00003 -0.00045 0.00004
Cl13 -0.00221 0.00017 0.00208
Cl14 0.00011 0.00001 -0.00052
Cl15 -0.00014 -0.00034 -0.00039
Cl16 -0.00020 -0.00073 -0.00097
Cl17 -0.00517 0.00320 -0.00087
Cl18 0.00024 -0.00018 -0.00020
Cl19 -0.00580 -0.00111 0.00322
Cl20 -0.00158 -0.00155 0.00012
Cu1 0.00201 -0.00050 -0.00341
Ga1 -0.00016 0.00022 0.00171
Ag1 -0.00041 -0.00020 -0.00038
Cs1 0.00079 0.00015 0.00046
Cs2 -0.00458 -0.00101 0.00032
Cs3 -0.00031 -0.00044 -0.00024
Cs4 -0.00035 0.00051 -0.00119
Cs5 0.00093 -0.00049 0.00048
Cs6 0.00006 0.00046 -0.00075
Cs7 0.02596 -0.00429 -0.00132
Cs8 -0.00112 0.00006 -0.00001

Cs7 moved by -0.00044 0.01499 0.00000; energy -97336.184456
Li1 -0.00082 0.00286 0.00343
Na1 -0.00083 0.00389 0.00039
Na2 -0.00147 -0.00153 0.00144
Na3 0.00025 -0.00057 -0.00021
Na4 0.00006 0.00045 0.00046
Na5 0.00026 0.00102 0.00187
Na6 -0.00077 -0.00052 0.00129
Na7 0.00189 0.00054 0.00006
Na8 -0.00094 0.00274 0.00004
Cl1 0.00140 0.00389 0.00032
Cl2 -0.00002 0.00073 0.00000
Cl3 -0.00041 -0.00126 -0.00041
Cl4 -0.00483 0.00653 -0.00144
Cl5 -0.00040 0.00204 0.00342
Cl6 0.00084 -0.00122 -0.00044
Cl7 0.00027 -0.00031 -0.00010
Cl8 -0.00090 0.00217 -0.00217
Cl9 -0.00019 -0.00128 -0.00017
Cl10 -0.00052 -0.00008 -0.00013
Cl11 0.00016 0.00095 0.00023
Cl12 0.00022 -0.00123 -0.00040
Cl13 -0.00205 0.00068 0.00220
Cl14 -0.00017 -0.00023 -0.00030
Cl15 0.00046 -0.00120 -0.00078
Cl16 0.00056 0.00020 0.00017
Cl17 -0.00240 0.00277 -0.00061
Cl18 -0.00043 -0.00008 -0.00071
Cl19 0.00152 0.00245 -0.00122
Cl20 0.00151 0.00899 0.00038
Cu1 0.00266 -0.00259 -0.00281
Ga1 -0.00036 0.00038 0.00318
Ag1 0.00018 -0.00076 -0.00087
Cs1 -0.00012 0.00264 -0.00254
Cs2 0.00077 -0.00104 0.00092
Cs3 -0.00041 -0.00011 -0.00011
Cs4 0.00014 0.00120 -0.00120
Cs5 0.00025 0.00073 -0.00216
Cs6 0.00008 0.00058 -0.00017
Cs7 0.00465 -0.03406 -0.00090
Cs8 -0.00008 -0.00034 0.00005

Cs7 moved by 0.00044 -0.01499 0.00000; energy -97336.184458
Li1 0.00019 -0.00297 -0.00374
Na1 0.00092 -0.00402 0.00014
Na2 0.00049 -0.00076 -0.00077
Na3 0.00048 0.00085 -0.00036
Na4 0.00022 -0.00045 0.00043
Na5 -0.00035 -0.00045 -0.00118
Na6 0.00057 0.00026 -0.00033
Na7 -0.00183 -0.00077 0.00036
Na8 0.00090 -0.00281 0.00047
Cl1 -0.00096 -0.00424 -0.00107
Cl2 0.00063 -0.00077 -0.00125
Cl3 0.00049 0.00128 -0.00042
Cl4 0.00521 -0.00544 0.00254
Cl5 0.00047 -0.00275 -0.00183
Cl6 -0.00034 0.00163 0.00091
Cl7 0.00027 0.00004 0.00018
Cl8 -0.00014 -0.00045 -0.00038
Cl9 -0.00007 0.00084 0.00108
Cl10 -0.00065 -0.00025 -0.00050
Cl11 -0.00035 0.00031 0.00004
Cl12 -0.00008 0.00070 -0.00049
Cl13 -0.00172 -0.00034 0.00101
Cl14 0.00024 0.00000 -0.00039
Cl15 -0.00036 0.00123 0.00061
Cl16 0.00027 -0.00122 -0.00064
Cl17 0.00259 -0.00264 -0.00011
Cl18 -0.00007 -0.00009 -0.00005
Cl19 -0.00162 -0.00219 0.00006
Cl20 -0.00131 -0.00814 -0.00039
Cu1 0.00339 0.00144 -0.00033
Ga1 -0.00018 -0.00010 0.00162
Ag1 0.00028 0.00000 -0.00035
Cs1 -0.00086 -0.00154 0.00260
Cs2 -0.00088 0.00117 0.00020
Cs3 -0.00019 -0.00087 -0.00087
Cs4 0.00039 -0.00047 -0.00091
Cs5 -0.00040 -0.00091 0.00248
Cs6 -0.00029 0.00059 -0.00064
Cs7 -0.00534 0.03384 0.00085
Cs8 -0.00001 0.00045 0.00143

Cs7 moved by -0.00429 -0.00308 0.01404; energy -97336.184478
Li1 0.00016 0.00269 -0.00106
Na1 0.00006 -0.00041 -0.00063
Na2 -0.00261 -0.00013 0.00085
Na3 -0.00009 -0.00041 0.00160
Na4 0.00000 0.00003 0.00042
Na5 0.00035 0.00129 0.00030
Na6 -0.00128 0.00109 0.00226
Na7 -0.00134 -0.00125 -0.00137
Na8 0.00029 -0.00031 -0.00035
Cl1 -0.00011 -0.00090 0.00095
Cl2 0.00208 0.00086 -0.00213
Cl3 0.00025 0.00032 0.00013
Cl4 0.00256 -0.00186 0.00262
Cl5 -0.00169 0.00305 0.01054
Cl6 0.00063 -0.00021 0.00060
Cl7 0.00023 -0.00053 -0.00083
Cl8 -0.00119 0.00022 -0.00051
Cl9 -0.00056 -0.00035 0.00025
Cl10 -0.00025 -0.00002 -0.00155
Cl11 0.00012 0.00069 -0.00104
Cl12 -0.00028 0.00008 -0.00049
Cl13 -0.00251 0.00043 0.00056
Cl14 0.00033 0.00017 -0.00151
Cl15 0.00027 -0.00050 -0.00026
Cl16 0.00101 0.00102 0.00312
Cl17 -0.00004 0.00006 0.00143
Cl18 -0.00022 -0.00052 -0.00058
Cl19 -0.00540 -0.00127 0.00422
Cl20 -0.00098 -0.00274 0.00163
Cu1 0.00450 -0.00089 -0.00079
Ga1 -0.00036 -0.00033 0.00653
Ag1 0.00028 -0.00055 0.00037
Cs1 -0.00052 -0.00219 0.00160
Cs2 -0.00125 0.00036 -0.00120
Cs3 -0.00063 -0.00010 0.00065
Cs4 0.00029 0.00011 -0.00088
Cs5 -0.00003 -0.00230 0.00238
Cs6 0.00032 0.00085 0.00062
Cs7 0.00759 0.00482 -0.03019
Cs8 0.00003 -0.00036 0.00173

Cs7 moved by 0.00429 0.00308 -0.01404; energy -97336.184473
Li1 -0.00077 -0.00283 0.00067
Na1 -0.00001 0.00031 0.00117
Na2 0.00161 -0.00214 -0.00019
Na3 0.00082 0.00069 -0.00216
Na4 0.00028 -0.00002 0.00047
Na5 -0.00044 -0.00072 0.00042
Na6 0.00110 -0.00139 -0.00133
Na7 0.00138 0.00104 0.00181
Na8 -0.00030 0.00024 0.00087
Cl1 0.00068 0.00097 -0.00164
Cl2 -0.00146 -0.00088 0.00089
Cl3 -0.00017 -0.00030 -0.00097
Cl4 -0.00239 0.00313 -0.00166
Cl5 0.00168 -0.00353 -0.00844
Cl6 -0.00013 0.00062 -0.00011
Cl7 0.00031 0.00027 0.00090
Cl8 0.00014 0.00149 -0.00203
Cl9 0.00030 -0.00009 0.00068
Cl10 -0.00092 -0.00030 0.00093
Cl11 -0.00031 0.00056 0.00130
Cl12 0.00042 -0.00061 -0.00041
Cl13 -0.00126 -0.00008 0.00264
Cl14 -0.00026 -0.00040 0.00082
Cl15 -0.00016 0.00054 0.00008
Cl16 -0.00024 -0.00213 -0.00398
Cl17 0.00035 0.00001 -0.00214
Cl18 -0.00028 0.00035 -0.00019
Cl19 0.00566 0.00161 -0.00563
Cl20 0.00107 0.00287 -0.00162
Cu1 0.00158 -0.00028 -0.00235
Ga1 -0.00018 0.00061 -0.00176
Ag1 0.00017 -0.00021 -0.00158
Cs1 -0.00044 0.00326 -0.00156
Cs2 0.00116 -0.00026 0.00231
Cs3 0.00003 -0.00088 -0.00163
Cs4 0.00024 0.00061 -0.00123
Cs5 -0.00013 0.00218 -0.00205
Cs6 -0.00054 0.00032 -0.00143
Cs7 -0.00848 -0.00511 0.03039
Cs8 -0.00012 0.00048 -0.00025

Cs8 moved by 0.01500 0.00000 0.00000; energy -97336.184523
Li1 -0.00027 -0.00012 -0.00015
Na1 0.00022 -0.00003 0.00023
Na2 -0.00045 -0.00110 0.00041
Na3 0.00144 0.00003 0.00116
Na4 -0.00043 -0.00103 -0.00008
Na5 -0.00005 -0.00025 0.00049
Na6 0.00254 0.00243 0.00046
Na7 -0.00020 -0.00081 -0.00134
Na8 -0.00011 0.00024 0.00075
Cl1 0.00025 0.00009 -0.00067
Cl2 0.00000 -0.00009 -0.00005
Cl3 0.00026 0.00028 -0.00009
Cl4 0.00002 0.00057 0.00064
Cl5 -0.00003 -0.00035 0.00046
Cl6 0.00015 0.00017 0.00013
Cl7 0.00003 0.00094 0.00037
Cl8 -0.00038 0.00086 -0.00105
Cl9 0.00001 -0.00021 0.00042
Cl10 -0.00469 -0.00077 -0.00111
Cl11 -0.00078 0.00017 0.00034
Cl12 0.00161 0.00122 0.00002
Cl13 -0.00118 0.00010 0.00187
Cl14 0.00483 -0.00475 0.00167
Cl15 -0.00059 0.00009 -0.00006
Cl16 0.00305 -0.00233 0.00183
Cl17 0.00157 0.00009 -0.00026
Cl18 0.00139 0.00080 -0.00036
Cl19 0.00599 0.00091 -0.00448
Cl20 -0.00040 0.00018 -0.00007
Cu1 0.00303 -0.00060 -0.00152
Ga1 0.00524 -0.00165 -0.00088
Ag1 0.00050 0.00005 -0.00135
Cs1 -0.00042 0.00055 0.00025
Cs2 -0.00111 0.00039 0.00012
Cs3 0.00012 -0.00071 -0.00018
Cs4 0.00019 0.00029 -0.00136
Cs5 0.00414 0.00044 0.00020
Cs6 -0.00103 0.00070 -0.00058
Cs7 0.00079 -0.00004 0.00047
Cs8 -0.02526 0.00326 0.00333

Cs8 moved by -0.01500 0.00000 0.00000; energy -97336.184523
Li1 -0.00035 -0.00003 -0.00021
Na1 -0.00016 -0.00008 0.00030
Na2 -0.00053 -0.00119 0.00025
Na3 -0.00071 0.00025 -0.00174
Na4 0.00072 0.00104 0.00097
Na5 -0.00005 0.00082 0.00021
Na6 -0.00275 -0.00275 0.00049
Na7 0.00024 0.00060 0.00177
Na8 0.00009 -0.00031 -0.00024
Cl1 0.00033 -0.00002 -0.00002
Cl2 0.00061 0.00007 -0.00119
Cl3 -0.00018 -0.00026 -0.00075
Cl4 0.00011 0.00071 0.00033
Cl5 0.00009 -0.00036 0.00108
Cl6 0.00034 0.00024 0.00035
Cl7 0.00051 -0.00119 -0.00029
Cl8 -0.00067 0.00085 -0.00151
Cl9 -0.00027 -0.00022 0.00049
Cl10 0.00352 0.00045 0.00049
Cl11 0.00059 0.00107 -0.00006
Cl12 -0.00147 -0.00171 -0.00091
Cl13 -0.00257 0.00024 0.00136
Cl14 -0.00493 0.00476 -0.00246
Cl15 0.00069 -0.00006 -0.00013
Cl16 -0.00199 0.00117 -0.00225
Cl17 -0.00127 -0.00001 -0.00044
Cl18 -0.00188 -0.00097 -0.00041
Cl19 -0.00645 -0.00070 0.00361
Cl20 0.00049 -0.00005 0.00005
Cu1 0.00303 -0.00056 -0.00161
Ga1 -0.00571 0.00188 0.00560
Ag1 -0.00004 -0.00080 0.00011
Cs1 -0.00055 0.00056 -0.00022
Cs2 0.00101 -0.00028 0.00099
Cs3 -0.00073 -0.00028 -0.00081
Cs4 0.00034 0.00044 -0.00075
Cs5 -0.00429 -0.00057 0.00014
Cs6 0.00081 0.00047 -0.00022
Cs7 -0.00136 -0.00004 -0.00034
Cs8 0.02539 -0.00317 -0.00205

Cs8 moved by -0.00044 0.01499 0.00000; energy -97336.184515
Li1 -0.00029 0.00008 -0.00005
Na1 -0.00003 0.00030 0.00030
Na2 -0.00054 -0.00123 0.00031
Na3 -0.00031 -0.00096 -0.00132
Na4 -0.00073 0.00405 0.00087
Na5 -0.00076 0.00285 0.00006
Na6 0.00251 0.00100 -0.00011
Na7 -0.00050 -0.00057 0.00098
Na8 0.00026 0.00043 0.00182
Cl1 0.00044 -0.00085 -0.00040
Cl2 0.00041 0.00030 -0.00054
Cl3 0.00035 -0.00097 -0.00112
Cl4 -0.00011 0.00063 0.00072
Cl5 0.00005 -0.00030 0.00122
Cl6 0.00027 0.00004 0.00007
Cl7 0.00049 -0.00072 -0.00038
Cl8 -0.00050 0.00107 -0.00109
Cl9 -0.00007 -0.00080 0.00029
Cl10 -0.00097 0.00036 -0.00096
Cl11 -0.00004 0.00104 0.00071
Cl12 0.00106 0.00345 0.00037
Cl13 -0.00227 0.00081 0.00113
Cl14 -0.00496 0.00607 -0.00227
Cl15 -0.00040 -0.00133 -0.00005
Cl16 -0.00071 0.00101 -0.00177
Cl17 0.00012 0.00172 -0.00027
Cl18 0.00050 0.00375 -0.00017
Cl19 0.00079 0.00229 -0.00088
Cl20 -0.00011 0.00014 -0.00037
Cu1 0.00303 -0.00070 -0.00163
Ga1 -0.00187 0.00048 0.00479
Ag1 0.00050 -0.00100 -0.00062
Cs1 -0.00052 0.00055 0.00027
Cs2 0.00025 0.00082 -0.00199
Cs3 -0.00024 0.00088 -0.00040
Cs4 0.00028 0.00057 -0.00073
Cs5 0.00057 -0.00099 0.00055
Cs6 0.00035 0.00252 -0.00241
Cs7 -0.00032 -0.00043 -0.00049
Cs8 0.00400 -0.02635 0.00554

Cs8 moved by 0.00044 -0.01499 0.00000; energy -97336.184514
Li1 -0.00033 -0.00023 -0.00032
Na1 0.00009 -0.00041 0.00023
Na2 -0.00044 -0.00105 0.00036
Na3 0.00104 0.00123 0.00075
Na4 0.00099 -0.00402 0.00003
Na5 0.00069 -0.00228 0.00065
Na6 -0.00274 -0.00127 0.00106
Na7 0.00054 0.00034 -0.00056
Na8 -0.00027 -0.00051 -0.00129
Cl1 0.00013 0.00091 -0.00030
Cl2 0.00020 -0.00033 -0.00071
Cl3 -0.00027 0.00100 0.00026
Cl4 0.00024 0.00065 0.00025
Cl5 0.00002 -0.00040 0.00033
Cl6 0.00022 0.00038 0.00041
Cl7 0.00004 0.00044 0.00046
Cl8 -0.00056 0.00064 -0.00146
Cl9 -0.00019 0.00036 0.00064
Cl10 -0.00020 -0.00070 0.00034
Cl11 -0.00016 0.00022 -0.00044
Cl12 -0.00080 -0.00359 -0.00118
Cl13 -0.00149 -0.00046 0.00210
Cl14 0.00474 -0.00602 0.00145
Cl15 0.00052 0.00136 -0.00013
Cl16 0.00160 -0.00207 0.00131
Cl17 0.00018 -0.00164 -0.00042
Cl18 -0.00107 -0.00442 -0.00059
Cl19 -0.00088 -0.00201 -0.00030
Cl20 0.00020 0.00000 0.00035
Cu1 0.00303 -0.00046 -0.00150
Ga1 0.00135 -0.00017 -0.00002
Ag1 -0.00006 0.00024 -0.00059
Cs1 -0.00045 0.00056 -0.00024
Cs2 -0.00036 -0.00070 0.00313
Cs3 -0.00037 -0.00187 -0.00060
Cs4 0.00025 0.00016 -0.00138
Cs5 -0.00072 0.00081 -0.00021
Cs6 -0.00056 -0.00134 0.00157
Cs7 -0.00025 0.00036 0.00061
Cs8 -0.00391 0.02631 -0.00406

Cs8 moved by -0.00429 -0.00308 0.01404; energy -97336.184542
Li1 -0.00009 -0.00007 0.00059
Na1 -0.00008 0.00010 0.00039
Na2 -0.00057 -0.00137 0.00195
Na3 0.00125 -0.00021 0.00034
Na4 0.00007 -0.00019 -0.00046
Na5 0.00028 0.00002 -0.00019
Na6 -0.00179 -0.00180 -0.00106
Na7 -0.00126 0.00105 0.00248
Na8 0.00046 0.00121 0.00036
Cl1 -0.00013 0.00036 -0.00052
Cl2 0.00075 0.00014 -0.00223
Cl3 0.00029 -0.00052 -0.00077
Cl4 0.00034 0.00048 -0.00108
Cl5 -0.00032 0.00008 -0.00032
Cl6 0.00011 -0.00022 -0.00066
Cl7 0.00028 -0.00124 0.00041
Cl8 -0.00006 0.00137 -0.00280
Cl9 -0.00036 -0.00027 -0.00018
Cl10 0.00031 -0.00071 0.00069
Cl11 0.00049 0.00114 -0.00014
Cl12 -0.00028 -0.00088 0.00092
Cl13 -0.00063 -0.00016 0.00624
Cl14 0.00162 -0.00203 0.00182
Cl15 0.00027 0.00036 0.00043
Cl16 0.00056 -0.00086 0.00248
Cl17 -0.00020 0.00011 0.00118
Cl18 -0.00084 -0.00121 0.00097
Cl19 -0.00569 -0.00089 0.00456
Cl20 0.00003 -0.00036 -0.00038
Cu1 0.00243 -0.00092 0.00026
Ga1 -0.00277 0.00229 0.00060
Ag1 -0.00195 -0.00060 0.00074
Cs1 -0.00002 0.00089 0.00097
Cs2 -0.00016 -0.00261 0.00322
Cs3 -0.00036 -0.00069 -0.00054
Cs4 -0.00002 0.00065 -0.00013
Cs5 -0.00110 0.00038 -0.00146
Cs6 -0.00019 -0.00134 0.00053
Cs7 0.00010 -0.00058 0.00112
Cs8 0.00923 0.00913 -0.02033

Cs8 moved by 0.00429 0.00308 -0.01404; energy -97336.184522
Li1 -0.00052 -0.00008 -0.00096
Na1 0.00014 -0.00022 0.00014
Na2 -0.00041 -0.00092 -0.00128
Na3 -0.00052 0.00049 -0.00090
Na4 0.00022 0.00019 0.00134
Na5 -0.00038 0.00055 0.00090
Na6 0.00159 0.00151 0.00199
Na7 0.00128 -0.00125 -0.00203
Na8 -0.00047 -0.00128 0.00015
Cl1 0.00070 -0.00029 -0.00017
Cl2 -0.00015 -0.00016 0.00098
Cl3 -0.00021 0.00054 -0.00006
Cl4 -0.00020 0.00081 0.00205
Cl5 0.00039 -0.00079 0.00186
Cl6 0.00038 0.00062 0.00114
Cl7 0.00025 0.00098 -0.00034
Cl8 -0.00099 0.00033 0.00025
Cl9 0.00010 -0.00016 0.00110
Cl10 -0.00148 0.00039 -0.00133
Cl11 -0.00070 0.00011 0.00039
Cl12 0.00042 0.00035 -0.00181
Cl13 -0.00316 0.00054 -0.00344
Cl14 -0.00156 0.00180 -0.00249
Cl15 -0.00016 -0.00033 -0.00061
Cl16 0.00026 -0.00016 -0.00298
Cl17 0.00053 0.00001 -0.00165
Cl18 0.00034 0.00103 -0.00174
Cl19 0.00521 0.00111 -0.00549
Cl20 0.00006 0.00049 0.00038
Cu1 0.00362 -0.00024 -0.00340
Ga1 0.00229 -0.00203 0.00419
Ag1 0.00245 -0.00015 -0.00200
Cs1 -0.00095 0.00022 -0.00095
Cs2 0.00005 0.00267 -0.00209
Cs3 -0.00024 -0.00029 -0.00043
Cs4 0.00055 0.00007 -0.00198
Cs5 0.00093 -0.00054 0.00180
Cs6 -0.00003 0.00254 -0.00134
Cs7 -0.00067 0.00050 -0.00100
Cs8 -0.00895 -0.00896 0.02178
```

The force constants are Φ(iα, jβ) = −ΔF(jβ)/Δu(iα), with the forces at rest taken off. In the first cell the force on Li1 changes by -0.03481 eV/Å along its shift, so its spring that way is 0.03481/0.015 = 2.320 eV/Å² from this one sense. The two senses are averaged, and symmetry supplies the other atoms.

An exact Φ is symmetric, and each row sums to zero over the atoms, since moving the whole crystal costs nothing. The raw one is asymmetric by 0.00013 eV/Å² in root mean square and 0.0026 at most, and its sums miss zero by up to 0.00084. Both faults were taken out. That repair, weighted by the masses and applied to a mode's eigenvector, measures the mode's noise, which is taken as no less than the root-mean-square asymmetry divided by the mode's mean mass, weighted by the squared displacements. For the lowest mode its size is 1.11e-05 eV/Å²/amu, which is worth 521.47 × √1.11e-05 = 1.7 cm⁻¹. A mode whose frequency is under its own noise can't be told from zero.

Each site's own block of Φ gives the springs that hold it when all other atoms stand still, and the frequencies at which it would rattle alone:

| Site | Atoms | Principal springs (eV/Å²) | Lone frequencies (cm⁻¹) |
| --- | --- | --- | --- |
| Li1 | 1 | 2.07 3.28 3.76 | 285 358 384 |
| Na1 | 1 | 1.70 2.54 2.72 | 142 173 179 |
| Na2 | 1 | 1.20 2.18 2.62 | 119 161 176 |
| Na3 | 1 | 1.37 2.14 2.60 | 127 159 175 |
| Na4 | 1 | 1.76 2.74 3.24 | 144 180 196 |
| Na5 | 1 | 0.80 1.91 2.71 | 97 150 179 |
| Na6 | 1 | 1.28 2.46 3.75 | 123 171 211 |
| Na7 | 1 | 1.03 2.66 3.16 | 111 177 193 |
| Na8 | 1 | 1.05 2.04 2.40 | 112 156 169 |
| Cl1 | 1 | 1.89 2.19 2.46 | 120 129 137 |
| Cl2 | 1 | 1.66 2.44 3.50 | 113 137 164 |
| Cl3 | 1 | 1.74 2.40 3.10 | 116 136 154 |
| Cl4 | 1 | 1.98 2.72 5.11 | 123 144 198 |
| Cl5 | 1 | 1.69 2.12 4.42 | 114 127 184 |
| Cl6 | 1 | 1.98 2.38 3.48 | 123 135 163 |
| Cl7 | 1 | 1.68 2.19 6.05 | 113 130 215 |
| Cl8 | 1 | 1.71 2.00 7.69 | 115 124 243 |
| Cl9 | 1 | 1.82 2.99 4.04 | 118 152 176 |
| Cl10 | 1 | 1.28 2.93 3.44 | 99 150 163 |
| Cl11 | 1 | 1.45 2.89 4.06 | 105 149 176 |
| Cl12 | 1 | 1.77 2.49 2.62 | 116 138 142 |
| Cl13 | 1 | 1.25 2.65 7.09 | 98 142 233 |
| Cl14 | 1 | 2.03 2.57 3.68 | 125 140 168 |
| Cl15 | 1 | 1.83 2.34 3.38 | 119 134 161 |
| Cl16 | 1 | 1.41 2.44 5.40 | 104 137 204 |
| Cl17 | 1 | 1.40 1.97 2.82 | 104 123 147 |
| Cl18 | 1 | 1.07 1.57 2.72 | 91 110 144 |
| Cl19 | 1 | 1.28 2.10 4.36 | 99 127 183 |
| Cl20 | 1 | 1.11 2.61 3.52 | 92 142 164 |
| Cu1 | 1 | 1.25 3.19 7.94 | 73 117 184 |
| Ga1 | 1 | 3.73 5.54 12.17 | 121 147 218 |
| Ag1 | 1 | 1.84 2.75 6.07 | 68 83 124 |
| Cs1 | 1 | 1.92 2.19 3.27 | 63 67 82 |
| Cs2 | 1 | 1.84 2.09 2.27 | 61 65 68 |
| Cs3 | 1 | 1.65 2.23 2.60 | 58 68 73 |
| Cs4 | 1 | 1.68 2.21 2.70 | 59 67 74 |
| Cs5 | 1 | 1.57 1.92 2.37 | 57 63 70 |
| Cs6 | 1 | 1.53 2.38 2.70 | 56 70 74 |
| Cs7 | 1 | 1.62 2.12 2.41 | 58 66 70 |
| Cs8 | 1 | 1.07 1.76 1.98 | 47 60 64 |

### The modes

Dividing Φ by the square roots of the two masses gives the dynamical matrix, whose eigenvalues are the squared frequencies. Three are the crystal's rigid translations, which leaves 117 optical modes. The matrix was first split by the point group's representations, so that each mode has a label however close two frequencies lie. By symmetry the optical modes are 117A, allowed in both Raman and infrared spectra.

For the highest mode the eigenvalue is 0.5888 eV/Å²/amu, and 521.47 × √0.5888 = 400.1 cm⁻¹. These are transverse frequencies, without the field of a long polar wave. The number of atoms that take part is the inverse of the sum of the squares of their shares of the kinetic energy.

| Mode | cm⁻¹ | THz | Symmetry | Allowed in | Atoms taking part | Kinetic energy and motion |
| --- | --- | --- | --- | --- | --- | --- |
| 1 | 25.7 | 0.77 | A | Raman and infrared | 16.1 | Cs 52%, Cl 22% |
| 2 | 27.6 | 0.83 | A | Raman and infrared | 12.0 | Cs 63%, Cl 25% |
| 3 | 32.2 | 0.97 | A | Raman and infrared | 11.9 | Cs 55%, Cl 29% |
| 4 | 34.3 | 1.03 | A | Raman and infrared | 15.6 | Cs 52%, Cl 26% |
| 5 | 36.2 | 1.09 | A | Raman and infrared | 12.2 | Cs 61%, Cl 24% |
| 6 | 38.9 | 1.17 | A | Raman and infrared | 13.9 | Cs 53%, Cl 20% |
| 7 | 41.5 | 1.24 | A | Raman and infrared | 7.5 | Cs 68%, Cl 15% |
| 8 | 41.9 | 1.26 | A | Raman and infrared | 13.5 | Cs 68%, Cl 20% |
| 9 | 44.2 | 1.33 | A | Raman and infrared | 11.4 | Cs 62%, Cl 21% |
| 10 | 44.9 | 1.35 | A | Raman and infrared | 13.0 | Cs 65%, Cl 21% |
| 11 | 46.4 | 1.39 | A | Raman and infrared | 7.0 | Cs 77% |
| 12 | 48.6 | 1.46 | A | Raman and infrared | 8.4 | Cs 77% |
| 13 | 48.9 | 1.47 | A | Raman and infrared | 11.4 | Cs 66%, Cl 18% |
| 14 | 50.1 | 1.50 | A | Raman and infrared | 7.9 | Cs 79% |
| 15 | 52.3 | 1.57 | A | Raman and infrared | 12.2 | Cs 71%, Cl 16% |
| 16 | 52.9 | 1.59 | A | Raman and infrared | 11.0 | Cs 56%, Cl 16% |
| 17 | 54.1 | 1.62 | A | Raman and infrared | 11.7 | Cs 68% |
| 18 | 54.9 | 1.65 | A | Raman and infrared | 14.1 | Cs 60%, Cl 18% |
| 19 | 56.1 | 1.68 | A | Raman and infrared | 10.7 | Cs 62%, Cl 21% |
| 20 | 56.8 | 1.70 | A | Raman and infrared | 14.1 | Cs 40%, Cl 24%, Cu 17% |
| 21 | 57.8 | 1.73 | A | Raman and infrared | 14.5 | Cs 54%, Cl 22% |
| 22 | 59.5 | 1.78 | A | Raman and infrared | 10.8 | Cs 69% |
| 23 | 61.6 | 1.85 | A | Raman and infrared | 10.0 | Cs 62%, Cl 19% |
| 24 | 62.1 | 1.86 | A | Raman and infrared | 10.4 | Cs 62%, Cl 27% |
| 25 | 63.5 | 1.90 | A | Raman and infrared | 16.6 | Cs 45%, Cl 24% |
| 26 | 65.3 | 1.96 | A | Raman and infrared | 9.4 | Cs 75% |
| 27 | 67.3 | 2.02 | A | Raman and infrared | 9.3 | Cs 57%, Cl 16% |
| 28 | 68.1 | 2.04 | A | Raman and infrared | 16.6 | Cs 47%, Cl 28%, Na 15% |
| 29 | 70.5 | 2.11 | A | Raman and infrared | 18.2 | Cl 45%, Cs 20% |
| 30 | 72.5 | 2.17 | A | Raman and infrared | 18.6 | Cl 43%, Cs 28%, Na 17% |
| 31 | 74.1 | 2.22 | A | Raman and infrared | 14.1 | Cl 44%, Cs 24%, Ga 17% |
| 32 | 75.1 | 2.25 | A | Raman and infrared | 17.0 | Cl 44%, Cs 18%, Na 17% |
| 33 | 76.7 | 2.30 | A | Raman and infrared | 19.1 | Cl 44%, Cs 28% |
| 34 | 78.7 | 2.36 | A | Raman and infrared | 14.9 | Cl 46%, Na 31%, Cs 19% |
| 35 | 80.0 | 2.40 | A | Raman and infrared | 18.7 | Cl 37%, Na 32% |
| 36 | 81.2 | 2.44 | A | Raman and infrared | 24.5 | Cl 52%, Na 26% |
| 37 | 82.9 | 2.49 | A | Raman and infrared | 18.3 | Cl 52%, Na 27% |
| 38 | 83.9 | 2.51 | A | Raman and infrared | 22.7 | Cl 60%, Cs 18%, Na 17% |
| 39 | 87.1 | 2.61 | A | Raman and infrared | 12.0 | Cl 66% |
| 40 | 87.7 | 2.63 | A | Raman and infrared | 20.2 | Cl 64%, Na 17% |
| 41 | 90.2 | 2.71 | A | Raman and infrared | 14.8 | Cl 68% |
| 42 | 90.5 | 2.71 | A | Raman and infrared | 19.3 | Cl 60%, Na 23% |
| 43 | 92.0 | 2.76 | A | Raman and infrared | 21.1 | Cl 66%, Na 17% |
| 44 | 93.8 | 2.81 | A | Raman and infrared | 23.0 | Cl 59%, Na 21%, Cs 17% |
| 45 | 94.5 | 2.83 | A | Raman and infrared | 13.6 | Cl 73% |
| 46 | 97.5 | 2.92 | A | Raman and infrared | 13.9 | Cl 73%, Na 17% |
| 47 | 98.2 | 2.94 | A | Raman and infrared | 16.0 | Cl 70%, Na 15% |
| 48 | 99.5 | 2.98 | A | Raman and infrared | 19.1 | Cl 63%, Na 22% |
| 49 | 100.5 | 3.01 | A | Raman and infrared | 15.0 | Cl 63%, Na 24% |
| 50 | 102.0 | 3.06 | A | Raman and infrared | 16.1 | Cl 63%, Na 29% |
| 51 | 103.6 | 3.11 | A | Raman and infrared | 16.2 | Cl 67%, Na 19% |
| 52 | 104.9 | 3.15 | A | Raman and infrared | 17.5 | Cl 62%, Na 26% |
| 53 | 106.0 | 3.18 | A | Raman and infrared | 15.1 | Cl 72%, Na 21% |
| 54 | 109.3 | 3.28 | A | Raman and infrared | 15.1 | Cl 65%, Na 26% |
| 55 | 109.8 | 3.29 | A | Raman and infrared | 11.7 | Cl 82% |
| 56 | 111.0 | 3.33 | A | Raman and infrared | 14.0 | Cl 64%, Na 27% |
| 57 | 111.9 | 3.35 | A | Raman and infrared | 12.2 | Cl 70%, Na 19% |
| 58 | 114.1 | 3.42 | A | Raman and infrared | 15.5 | Cl 73%, Na 20% |
| 59 | 115.4 | 3.46 | A | Raman and infrared | 18.3 | Cl 70%, Na 23% |
| 60 | 118.2 | 3.54 | A | Raman and infrared | 19.5 | Cl 73%, Na 22% |
| 61 | 118.6 | 3.56 | A | Raman and infrared | 21.0 | Cl 65%, Na 24% |
| 62 | 119.8 | 3.59 | A | Raman and infrared | 20.8 | Cl 72%, Na 19% |
| 63 | 120.8 | 3.62 | A | Raman and infrared | 18.4 | Cl 72%, Na 18% |
| 64 | 123.7 | 3.71 | A | Raman and infrared | 15.4 | Cl 68%, Na 27% |
| 65 | 125.0 | 3.75 | A | Raman and infrared | 19.3 | Cl 73%, Na 21% |
| 66 | 126.6 | 3.80 | A | Raman and infrared | 12.7 | Cl 79% |
| 67 | 129.6 | 3.89 | A | Raman and infrared | 14.2 | Cl 79% |
| 68 | 129.9 | 3.89 | A | Raman and infrared | 15.3 | Cl 75%, Na 18% |
| 69 | 130.7 | 3.92 | A | Raman and infrared | 12.5 | Cl 76%, Na 17% |
| 70 | 133.2 | 3.99 | A | Raman and infrared | 18.5 | Cl 74%, Na 17% |
| 71 | 136.9 | 4.10 | A | Raman and infrared | 14.1 | Cl 77% |
| 72 | 139.1 | 4.17 | A | Raman and infrared | 17.4 | Cl 75%, Na 18% |
| 73 | 140.1 | 4.20 | A | Raman and infrared | 9.6 | Cl 86% |
| 74 | 141.7 | 4.25 | A | Raman and infrared | 14.1 | Cl 66%, Na 30% |
| 75 | 143.6 | 4.30 | A | Raman and infrared | 10.9 | Cl 72%, Na 24% |
| 76 | 144.5 | 4.33 | A | Raman and infrared | 12.8 | Cl 74% |
| 77 | 146.6 | 4.40 | A | Raman and infrared | 9.2 | Cl 72%, Na 22% |
| 78 | 148.3 | 4.45 | A | Raman and infrared | 8.7 | Cl 76%, Na 16% |
| 79 | 149.7 | 4.49 | A | Raman and infrared | 13.7 | Cl 69%, Na 24% |
| 80 | 152.3 | 4.56 | A | Raman and infrared | 7.8 | Cl 89% |
| 81 | 152.6 | 4.58 | A | Raman and infrared | 15.7 | Cl 67%, Na 30% |
| 82 | 156.6 | 4.70 | A | Raman and infrared | 15.0 | Cl 81% |
| 83 | 158.2 | 4.74 | A | Raman and infrared | 8.6 | Cl 79% |
| 84 | 160.4 | 4.81 | A | Raman and infrared | 10.3 | Cl 70%, Na 27% |
| 85 | 161.9 | 4.85 | A | Raman and infrared | 10.6 | Cl 54%, Na 44% |
| 86 | 163.4 | 4.90 | A | Raman and infrared | 10.3 | Cl 80% |
| 87 | 165.7 | 4.97 | A | Raman and infrared | 10.8 | Cl 70%, Na 25% |
| 88 | 167.6 | 5.03 | A | Raman and infrared | 20.7 | Cl 67%, Na 29% |
| 89 | 169.5 | 5.08 | A | Raman and infrared | 8.0 | Cl 66%, Na 32% |
| 90 | 169.7 | 5.09 | A | Raman and infrared | 9.3 | Cl 56%, Na 41% |
| 91 | 174.1 | 5.22 | A | Raman and infrared | 16.2 | Cl 61%, Na 33% |
| 92 | 174.4 | 5.23 | A | Raman and infrared | 6.6 | Cl 54%, Na 42% |
| 93 | 177.9 | 5.33 | A | Raman and infrared | 11.9 | Cl 63%, Na 30% |
| 94 | 182.2 | 5.46 | A | Raman and infrared | 9.6 | Cl 62%, Na 17%, Ga 16% |
| 95 | 186.6 | 5.59 | A | Raman and infrared | 16.2 | Cl 57%, Na 38% |
| 96 | 188.7 | 5.66 | A | Raman and infrared | 4.8 | Na 69%, Cl 30% |
| 97 | 190.7 | 5.72 | A | Raman and infrared | 5.0 | Na 67%, Cl 31% |
| 98 | 193.4 | 5.80 | A | Raman and infrared | 8.8 | Na 49%, Cl 46% |
| 99 | 195.5 | 5.86 | A | Raman and infrared | 4.8 | Cl 67%, Na 24% |
| 100 | 198.6 | 5.95 | A | Raman and infrared | 10.6 | Cl 46%, Na 43% |
| 101 | 199.4 | 5.98 | A | Raman and infrared | 9.4 | Na 52%, Cl 45% |
| 102 | 202.8 | 6.08 | A | Raman and infrared | 10.1 | Na 65%, Cl 32% |
| 103 | 204.1 | 6.12 | A | Raman and infrared | 8.9 | Na 55%, Cl 39% |
| 104 | 207.8 | 6.23 | A | Raman and infrared | 4.7 | Na 61%, Cl 37% |
| 105 | 211.7 | 6.35 | A | Raman and infrared | 3.7 | Na 59%, Cl 39% |
| 106 | 218.2 | 6.54 | A | Raman and infrared | 5.7 | Cl 60%, Na 32% |
| 107 | 218.9 | 6.56 | A | Raman and infrared | 7.6 | Na 59%, Cl 39% |
| 108 | 220.8 | 6.62 | A | Raman and infrared | 10.8 | Cl 51%, Na 44% |
| 109 | 228.8 | 6.86 | A | Raman and infrared | 3.9 | Na 62%, Cl 36% |
| 110 | 237.0 | 7.10 | A | Raman and infrared | 3.8 | Cl 62%, Ga 29%; stretches Ga–Cl |
| 111 | 248.3 | 7.44 | A | Raman and infrared | 2.6 | Na 61%, Cl 39% |
| 112 | 263.2 | 7.89 | A | Raman and infrared | 2.8 | Cl 89%; stretches Cu–Cl |
| 113 | 283.1 | 8.49 | A | Raman and infrared | 3.5 | Cl 49%, Ga 43%; stretches Ga–Cl |
| 114 | 286.7 | 8.60 | A | Raman and infrared | 3.1 | Cl 62%, Cu 34%; stretches Cu–Cl out of phase |
| 115 | 300.9 | 9.02 | A | Raman and infrared | 1.3 | Li 87% |
| 116 | 373.2 | 11.19 | A | Raman and infrared | 1.2 | Li 91% |
| 117 | 400.1 | 12.00 | A | Raman and infrared | 1.2 | Li 91% |

The eigenvectors of the lowest and highest modes follow, weighted by mass and of unit length, with one partner of any degenerate set:

| Atom | 26 cm⁻¹ (A) | 28 cm⁻¹ (A) | 32 cm⁻¹ (A) | 373 cm⁻¹ (A) | 400 cm⁻¹ (A) |
| --- | --- | --- | --- | --- | --- |
| Li1 | 0.017 -0.029 -0.008 | 0.038 0.007 -0.018 | 0.005 0.013 0.027 | 0.282 0.621 -0.667 | 0.330 0.580 0.683 |
| Na1 | -0.056 -0.002 0.021 | -0.014 -0.047 0.027 | 0.005 0.011 0.054 | -0.012 -0.033 0.013 | 0.005 0.017 0.009 |
| Na2 | 0.040 -0.054 0.007 | 0.024 0.071 -0.004 | -0.026 0.010 0.011 | -0.045 0.001 -0.014 | -0.025 -0.006 0.011 |
| Na3 | 0.178 0.005 0.021 | -0.046 0.037 -0.041 | 0.079 0.037 0.052 | -0.001 -0.004 0.011 | -0.002 -0.006 0.004 |
| Na4 | 0.028 0.070 0.026 | -0.051 -0.068 0.018 | 0.047 -0.027 0.032 | 0.000 0.001 0.013 | 0.002 0.004 -0.005 |
| Na5 | -0.004 0.065 0.016 | -0.004 -0.070 -0.003 | 0.095 -0.045 0.012 | 0.001 -0.003 0.008 | -0.002 0.002 -0.007 |
| Na6 | -0.012 0.058 -0.036 | -0.100 -0.071 0.049 | 0.000 -0.023 -0.040 | 0.000 0.000 0.009 | 0.002 -0.003 -0.008 |
| Na7 | -0.083 -0.005 0.045 | -0.093 -0.027 0.004 | -0.009 -0.044 0.007 | -0.024 0.015 -0.006 | 0.009 -0.001 0.007 |
| Na8 | -0.025 -0.014 0.014 | -0.020 -0.040 -0.011 | 0.019 -0.040 0.044 | 0.033 -0.002 0.005 | -0.019 0.016 -0.009 |
| Cl1 | -0.087 -0.008 0.030 | -0.017 -0.065 0.029 | 0.015 -0.019 0.014 | -0.007 0.013 -0.001 | 0.002 -0.002 -0.003 |
| Cl2 | 0.069 -0.050 -0.093 | 0.126 0.090 0.016 | -0.139 0.007 -0.135 | 0.012 0.014 0.004 | 0.001 0.010 -0.002 |
| Cl3 | -0.049 -0.016 0.010 | -0.033 -0.031 0.025 | -0.009 -0.043 0.016 | 0.012 0.006 -0.001 | -0.004 -0.006 -0.004 |
| Cl4 | -0.104 -0.016 0.074 | 0.011 0.027 -0.010 | 0.003 0.109 0.019 | 0.002 0.013 0.012 | -0.002 0.005 -0.008 |
| Cl5 | 0.090 -0.069 -0.060 | 0.059 0.057 0.020 | -0.043 0.002 -0.013 | -0.033 -0.191 0.112 | -0.013 -0.060 -0.001 |
| Cl6 | 0.027 -0.083 0.021 | 0.097 0.044 -0.009 | 0.008 0.032 0.031 | -0.022 -0.018 0.030 | -0.011 -0.020 -0.026 |
| Cl7 | 0.042 0.003 -0.011 | 0.069 0.045 -0.036 | 0.082 -0.029 -0.010 | 0.002 0.002 -0.002 | 0.003 0.010 0.005 |
| Cl8 | 0.035 -0.109 0.024 | 0.038 0.037 0.040 | -0.040 0.264 0.145 | -0.002 -0.018 0.016 | 0.001 -0.001 -0.008 |
| Cl9 | 0.082 -0.095 -0.032 | 0.146 0.030 -0.105 | -0.075 0.085 0.091 | -0.022 -0.033 0.013 | -0.144 -0.148 -0.163 |
| Cl10 | -0.026 0.065 -0.020 | 0.031 0.068 0.098 | 0.017 0.042 -0.009 | 0.000 0.002 -0.005 | -0.002 0.003 0.003 |
| Cl11 | 0.145 -0.053 -0.056 | 0.013 0.123 -0.024 | 0.035 -0.090 0.060 | 0.011 0.002 -0.011 | 0.005 -0.003 -0.001 |
| Cl12 | 0.041 0.065 0.025 | -0.057 -0.068 -0.008 | 0.066 -0.042 0.070 | -0.005 0.001 -0.010 | 0.003 -0.003 0.008 |
| Cl13 | -0.080 -0.046 0.111 | 0.084 0.025 0.004 | -0.002 0.180 -0.020 | -0.012 0.009 -0.007 | -0.002 0.006 -0.003 |
| Cl14 | 0.080 0.098 0.032 | -0.047 -0.013 -0.032 | 0.065 -0.011 0.071 | 0.000 -0.001 -0.019 | -0.003 -0.004 0.003 |
| Cl15 | 0.004 0.087 0.037 | -0.074 -0.101 0.007 | 0.043 -0.019 0.059 | 0.003 0.008 -0.015 | -0.002 -0.005 0.008 |
| Cl16 | -0.043 0.083 -0.067 | -0.117 -0.047 0.005 | -0.004 -0.014 -0.044 | -0.001 0.001 -0.012 | 0.000 0.001 0.013 |
| Cl17 | -0.076 -0.001 0.007 | -0.089 -0.011 -0.009 | -0.053 -0.050 0.013 | -0.001 -0.008 0.008 | 0.012 0.004 0.006 |
| Cl18 | 0.003 0.080 0.000 | -0.108 -0.091 -0.023 | 0.003 -0.082 -0.140 | 0.000 0.001 -0.004 | -0.001 0.001 0.008 |
| Cl19 | -0.069 0.032 0.005 | -0.109 -0.099 0.058 | 0.002 -0.077 0.013 | 0.004 -0.011 -0.006 | -0.003 0.006 0.006 |
| Cl20 | -0.025 -0.035 -0.026 | -0.014 -0.088 -0.072 | 0.002 -0.001 0.048 | -0.048 -0.038 0.148 | 0.012 -0.014 -0.092 |
| Cu1 | -0.223 -0.010 0.145 | 0.055 0.036 -0.021 | -0.012 0.238 -0.088 | 0.008 0.001 -0.008 | 0.001 -0.003 0.002 |
| Ga1 | -0.069 0.042 -0.111 | 0.017 0.056 0.013 | 0.013 -0.013 -0.085 | 0.000 -0.004 0.009 | 0.000 -0.007 -0.008 |
| Ag1 | 0.055 0.000 -0.318 | 0.157 0.167 0.047 | -0.061 -0.096 -0.181 | 0.000 0.000 0.000 | -0.001 0.000 0.001 |
| Cs1 | -0.027 -0.239 0.128 | 0.171 0.040 0.133 | -0.080 0.242 0.047 | 0.004 -0.013 -0.007 | 0.008 -0.014 0.004 |
| Cs2 | -0.298 0.017 0.036 | 0.004 -0.062 -0.011 | -0.015 -0.218 -0.267 | 0.000 -0.001 -0.002 | -0.001 -0.002 0.000 |
| Cs3 | 0.140 0.072 0.024 | 0.253 0.157 -0.005 | 0.033 -0.109 0.083 | -0.005 0.007 0.014 | 0.010 0.005 -0.011 |
| Cs4 | 0.090 -0.038 -0.067 | 0.283 0.229 -0.034 | -0.116 -0.131 -0.068 | -0.002 -0.003 -0.003 | -0.004 -0.001 0.003 |
| Cs5 | 0.104 0.146 -0.088 | -0.133 -0.185 -0.133 | 0.139 -0.087 0.117 | -0.001 0.000 0.009 | 0.000 0.000 -0.005 |
| Cs6 | 0.281 -0.043 0.060 | -0.008 0.073 0.034 | 0.151 0.287 0.311 | 0.005 0.003 0.005 | -0.003 0.008 -0.005 |
| Cs7 | -0.231 -0.133 -0.134 | -0.288 -0.144 0.062 | -0.173 0.011 -0.064 | 0.004 0.005 -0.012 | 0.003 -0.016 -0.007 |
| Cs8 | 0.035 0.185 0.257 | -0.358 -0.201 -0.081 | 0.038 -0.143 -0.096 | 0.000 0.000 0.003 | 0.000 -0.001 -0.003 |

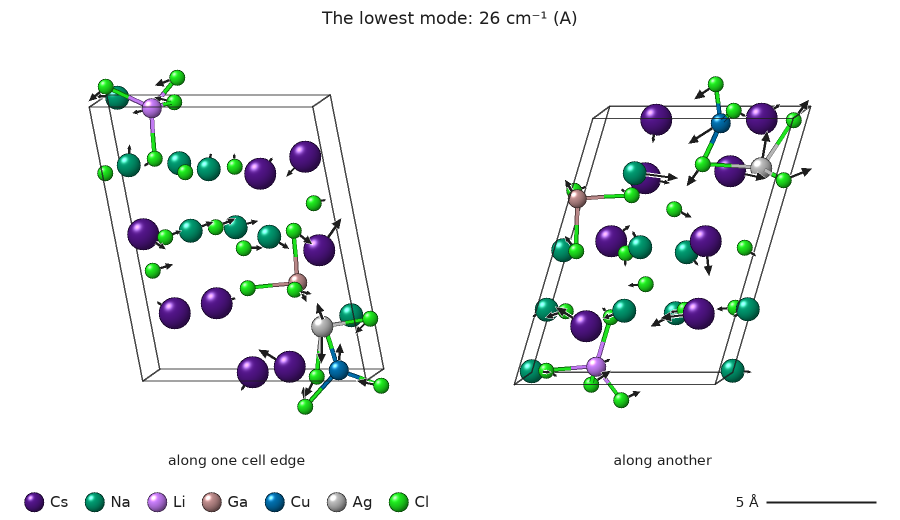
The lowest mode of polymorph F2 of Cs8Na8LiGaCuAgCl20, at 26 cm⁻¹ (A). Its kinetic energy and motion: Cs 52%, Cl 22%. The arrows give the atoms' displacements, much enlarged and seen along two edges of the cell. Those under 15% of the largest are left out.

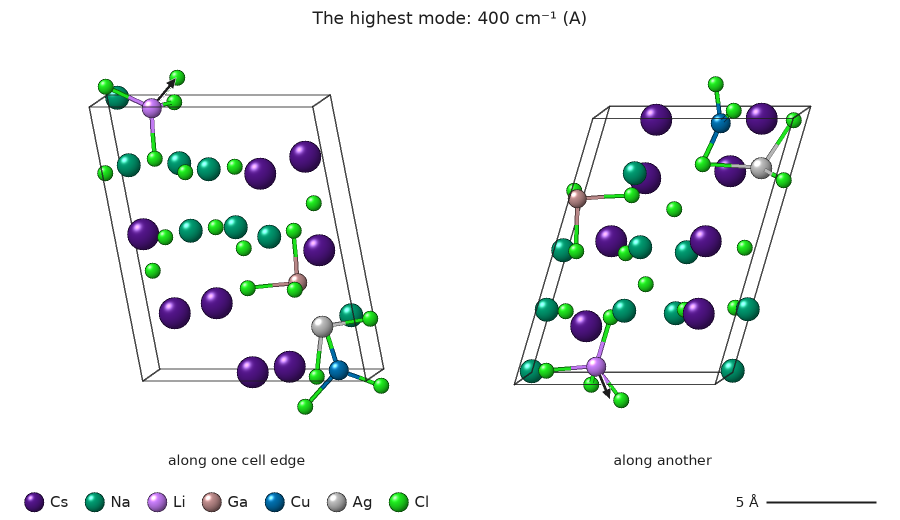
The highest mode of polymorph F2 of Cs8Na8LiGaCuAgCl20, at 400 cm⁻¹ (A). Its kinetic energy and motion: Li 91%. The arrows give the atoms' displacements, much enlarged and seen along two edges of the cell. Those under 15% of the largest are left out.

### Convergence and error bars

To test the settings, a mode was frozen in, by 0.03 Å for the atom that moves most, in both senses. The table has its normal coordinate Q in Å √amu, and the returned forces projected on it, in eV/(Å √amu). The frequency is 521.47 times the root of (F₋ − F₊)/2Q.

| Mode | k-mesh | Cutoff (eV) | Q | F₊ | F₋ | cm⁻¹ |
| --- | --- | --- | --- | --- | --- | --- |
| 84 cm⁻¹ (A) | 3×3×2 | 500 | 0.56864 | -0.014855 | 0.014580 | 83.89 |
| 84 cm⁻¹ (A) | 4×4×3 | 500 | 0.56864 | -0.014855 | 0.014580 | 83.89 |
| 84 cm⁻¹ (A) | 3×3×2 | 650 | 0.56864 | -0.014867 | 0.014562 | 83.88 |
| 400 cm⁻¹ (A) | 3×3×2 | 500 | 0.08274 | -0.046165 | 0.051465 | 400.55 |
| 400 cm⁻¹ (A) | 4×4×3 | 500 | 0.08274 | -0.046165 | 0.051465 | 400.55 |
| 400 cm⁻¹ (A) | 3×3×2 | 650 | 0.08274 | -0.046171 | 0.051472 | 400.57 |

So the mode at 84 cm⁻¹ (A) moves by 0.00 for the finer mesh, 0.01 for the higher cutoff, 0.03 for freezing the mode in place of single atoms and 0.02 for the noise in the force constants, which add in quadrature to ±0.1 cm⁻¹.

So the mode at 400 cm⁻¹ (A) moves by 0.00 for the finer mesh, 0.03 for the higher cutoff, 0.40 for freezing the mode in place of single atoms and 0.02 for the noise in the force constants, which add in quadrature to ±0.5 cm⁻¹.

The error bars are numerical, and rounded up. They leave out the functional's own error, which is usually the larger, and all effects of temperature.

### Against the learned potential

The search for structures calculated the same modes in its learned interatomic potential, which is neither PET-MAD nor PET-OMat, and returned the frequencies in the last column.

| Place | DFT (cm⁻¹) | Potential (cm⁻¹) |
| --- | --- | --- |
| 1 | 26 | 25 |
| 2 | 28 | 27 |
| 3 | 32 | 31 |
| 4 | 34 | 34 |
| 5 | 36 | 36 |
| 6 | 39 | 37 |
| 7 | 41 | 39 |
| 8 | 42 | 42 |
| 9 | 44 | 43 |
| 10 | 45 | 44 |
| 11 | 46 | 45 |
| 12 | 49 | 47 |
| 13 | 49 | 48 |
| 14 | 50 | 48 |
| 15 | 52 | 51 |
| 16 | 53 | 52 |
| 17 | 54 | 53 |
| 18 | 55 | 54 |
| 19 | 56 | 55 |
| 20 | 57 | 56 |
| 21 | 58 | 58 |
| 22 | 59 | 59 |
| 23 | 62 | 61 |
| 24 | 62 | 61 |
| 25 | 63 | 62 |
| 26 | 65 | 64 |
| 27 | 67 | 65 |
| 28 | 68 | 67 |
| 29 | 71 | 69 |
| 30 | 73 | 71 |
| 31 | 74 | 72 |
| 32 | 75 | 73 |
| 33 | 77 | 75 |
| 34 | 79 | 77 |
| 35 | 80 | 79 |
| 36 | 81 | 81 |
| 37 | 83 | 83 |
| 38 | 84 | 85 |
| 39 | 87 | 86 |
| 40 | 88 | 88 |
| 41 | 90 | 89 |
| 42 | 90 | 90 |
| 43 | 92 | 91 |
| 44 | 94 | 92 |
| 45 | 94 | 94 |
| 46 | 98 | 95 |
| 47 | 98 | 96 |
| 48 | 100 | 99 |
| 49 | 100 | 100 |
| 50 | 102 | 102 |
| 51 | 104 | 102 |
| 52 | 105 | 104 |
| 53 | 106 | 105 |
| 54 | 109 | 106 |
| 55 | 110 | 108 |
| 56 | 111 | 109 |
| 57 | 112 | 110 |
| 58 | 114 | 112 |
| 59 | 115 | 113 |
| 60 | 118 | 116 |
| 61 | 119 | 117 |
| 62 | 120 | 118 |
| 63 | 121 | 120 |
| 64 | 124 | 123 |
| 65 | 125 | 125 |
| 66 | 127 | 125 |
| 67 | 130 | 128 |
| 68 | 130 | 130 |
| 69 | 131 | 131 |
| 70 | 133 | 132 |
| 71 | 137 | 134 |
| 72 | 139 | 139 |
| 73 | 140 | 141 |
| 74 | 142 | 142 |
| 75 | 144 | 143 |
| 76 | 145 | 145 |
| 77 | 147 | 147 |
| 78 | 148 | 148 |
| 79 | 150 | 149 |
| 80 | 152 | 150 |
| 81 | 153 | 151 |
| 82 | 157 | 154 |
| 83 | 158 | 156 |
| 84 | 160 | 157 |
| 85 | 162 | 160 |
| 86 | 163 | 162 |
| 87 | 166 | 163 |
| 88 | 168 | 164 |
| 89 | 169 | 166 |
| 90 | 170 | 169 |
| 91 | 174 | 169 |
| 92 | 174 | 173 |
| 93 | 178 | 178 |
| 94 | 182 | 181 |
| 95 | 187 | 185 |
| 96 | 189 | 187 |
| 97 | 191 | 194 |
| 98 | 193 | 195 |
| 99 | 195 | 196 |
| 100 | 199 | 199 |
| 101 | 199 | 201 |
| 102 | 203 | 204 |
| 103 | 204 | 205 |
| 104 | 208 | 207 |
| 105 | 212 | 210 |
| 106 | 218 | 215 |
| 107 | 219 | 216 |
| 108 | 221 | 222 |
| 109 | 229 | 230 |
| 110 | 237 | 240 |
| 111 | 248 | 244 |
| 112 | 263 | 246 |
| 113 | 283 | 267 |
| 114 | 287 | 291 |
| 115 | 301 | 294 |
| 116 | 373 | 362 |
| 117 | 400 | 400 |

Paired in order of frequency, the learned potential's 117 optical modes differ from DFT's by 3 cm⁻¹ in root mean square, and by 18 at most. Above 100 cm⁻¹ the potential is 0.8% lower at the median. Its lowest is 25 cm⁻¹ and its highest 400. Each method is on its own relaxed cell.

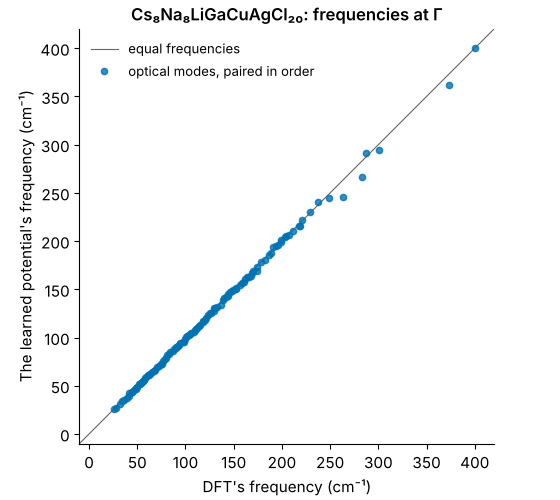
The optical frequencies at Γ of polymorph F2 of Cs8Na8LiGaCuAgCl20, in the learned potential against DFT, paired in order of frequency and not by symmetry. An imaginary frequency is drawn as negative.


```
Our DFT code, r²SCAN+rVV10, a relaxation of the cell and the atoms: 40 atoms (P1 at rest), 3×3×2 k-points, 500 eV, 8 s on one NVIDIA H100 GPU
Our DFT code, r²SCAN+rVV10, the forces and stress at rest: 40 atoms (P1 at rest), 3×3×2 k-points, 500 eV, 5 s on one NVIDIA H100 GPU
Our DFT code, r²SCAN+rVV10, the forces of a displaced cell: 40 atoms (P1 at rest), 3×3×2 k-points, 500 eV, 4 s (median of 240 runs) on one NVIDIA H100 GPU
Our DFT code, r²SCAN+rVV10, the forces of a frozen mode: 40 atoms (P1 at rest), 3×3×2 k-points, 500 eV, 4 s (median of 4 runs) on one NVIDIA H100 GPU
Our DFT code, r²SCAN+rVV10, the forces of a frozen mode: 40 atoms (P1 at rest), 4×4×3 k-points, 500 eV, 6 s (median of 4 runs) on one NVIDIA H100 GPU
Our DFT code, r²SCAN+rVV10, the forces of a frozen mode: 40 atoms (P1 at rest), 3×3×2 k-points, 650 eV, 5 s (median of 4 runs) on one NVIDIA H100 GPU
```

### Limits

Only Γ was calculated, so these modes say nothing of distortions that enlarge the cell. They are harmonic, at 0 K.

## Permittivity and Born charges: polymorph F2 of Cs8Na8LiGaCuAgCl20

The state of this polymorph that was run is F2-1.

### The electrons' response

A steady field polarises the electrons while the nuclei stay where they are. Density-functional perturbation theory gives that response, local fields included, here in r²SCAN in our DFT code, starting from a mesh of 2×2×2 k-points. The cell is the one that was relaxed for the vibrations, in r²SCAN+rVV10, and the axes are its Cartesian ones. The gap in this run is 3.10 eV.

It returned the following, as our script lays it out, with the sites numbered from 0 in the order Li1, Na1, Na2, Na3, Na4, Na5, Na6, Na7, Na8, Cl1, Cl2, Cl3, Cl4, Cl5, Cl6, Cl7, Cl8, Cl9, Cl10, Cl11, Cl12, Cl13, Cl14, Cl15, Cl16, Cl17, Cl18, Cl19, Cl20, Cu1, Ga1, Ag1, Cs1, Cs2, Cs3, Cs4, Cs5, Cs6, Cs7, Cs8.

```
  ε∞ (high-frequency dielectric tensor):
        2.622499    -0.015097     0.005458
       -0.015097     2.645255    -0.032093
        0.005458    -0.032093     2.636242
  Born effective charges Z* (e; rows j = field, columns β = displacement):
    site 0:
          0.955048    -0.005746    -0.007844
         -0.016377     1.010319    -0.001336
         -0.029012    -0.011408     1.041329
    site 1:
          1.118695    -0.006348     0.024198
         -0.014719     1.093559     0.051484
          0.047874     0.084975     1.109052
    site 2:
          1.122170     0.126721    -0.002219
          0.155231     1.083035    -0.114056
         -0.022391    -0.113551     1.070766
    site 3:
          1.286655     0.076541    -0.023304
          0.098043     1.042578     0.008911
         -0.026756    -0.007927     1.009577
    site 4:
          1.090424    -0.058966     0.025044
         -0.053340     1.025926     0.051270
          0.027893     0.057034     1.072187
    site 5:
          1.117761     0.025128    -0.012019
          0.050901     1.138268    -0.148973
         -0.045625    -0.156315     1.114839
    site 6:
          1.085967    -0.081457     0.125339
         -0.068541     1.079529     0.016598
          0.143125    -0.001099     1.003652
    site 7:
          1.126299    -0.019692    -0.011331
         -0.021922     1.131759    -0.083961
          0.004523     0.015184     1.047497
    site 8:
          1.068082     0.008128     0.031713
         -0.001430     1.130808    -0.043444
          0.006301    -0.031636     1.139347
    site 9:
         -1.147724     0.039435    -0.052780
          0.018469    -1.183100    -0.013518
         -0.046536    -0.006071    -1.248548
    site 10:
         -1.326512     0.029520     0.179536
          0.065257    -1.028846     0.014354
          0.218021     0.035810    -1.410522
    site 11:
         -1.085084     0.028250    -0.001423
          0.038176    -1.165498    -0.013207
          0.016241    -0.033332    -1.178080
    site 12:
         -1.073965    -0.043590    -0.032302
         -0.018130    -1.116217    -0.150932
         -0.018151    -0.178381    -1.179406
    site 13:
         -1.120452     0.052331     0.034930
         -0.001626    -1.200292     0.038731
          0.043979     0.049121    -1.148692
    site 14:
         -1.224616     0.071742    -0.004127
          0.077047    -1.203986    -0.018331
          0.013141    -0.025581    -1.070247
    site 15:
         -0.672708    -0.086291    -0.018763
         -0.116629    -2.236376    -0.050419
         -0.007128     0.065564    -0.770251
    site 16:
         -0.875505    -0.066061     0.048916
         -0.102282    -1.080972     0.168307
          0.039194     0.133082    -1.019015
    site 17:
         -1.312953    -0.024838    -0.023563
         -0.045982    -1.240369     0.134581
         -0.033194     0.124597    -0.990929
    site 18:
         -1.913063     0.030619     0.062572
          0.162859    -0.865026     0.068968
         -0.058956     0.089621    -0.814085
    site 19:
         -1.170680    -0.170706    -0.048308
         -0.247840    -1.514457    -0.018284
         -0.071210    -0.046930    -0.965492
    site 20:
         -1.157585     0.052516    -0.027312
          0.045376    -1.195109    -0.033137
         -0.006870    -0.045696    -1.147298
    site 21:
         -1.432344    -0.059004     0.009058
          0.052399    -0.774146     0.003236
         -0.032819     0.044252    -1.025882
    site 22:
         -1.249202     0.004797     0.034548
         -0.015893    -1.158017     0.016598
          0.026784     0.028075    -1.109353
    site 23:
         -1.098886     0.010863     0.027759
          0.021171    -1.159078     0.040260
          0.002834     0.058130    -1.149595
    site 24:
         -0.741133     0.032033    -0.054252
          0.046939    -0.857884     0.288587
         -0.025985     0.232964    -2.226966
    site 25:
         -1.161690    -0.002036    -0.016768
         -0.007754    -1.209677     0.034437
          0.003157    -0.000539    -1.195334
    site 26:
         -1.211785     0.025924    -0.052376
         -0.020955    -1.235425    -0.053724
         -0.019158    -0.044894    -1.093583
    site 27:
         -1.221707     0.050328     0.036981
          0.067002    -1.068028     0.006020
          0.013286    -0.024256    -1.188829
    site 28:
         -1.040182     0.016968     0.089867
          0.021568    -1.165271     0.036330
          0.076895     0.002696    -1.232676
    site 29:
          0.533461     0.099047    -0.157142
          0.083755     0.892220     0.078855
         -0.139421     0.050133     0.818732
    site 30:
          1.491912    -0.016894     0.048446
         -0.103159     1.950228    -0.285457
          0.124275    -0.371538     1.774744
    site 31:
          1.051219     0.156334    -0.035080
          0.124658     0.767371    -0.058746
         -0.035981    -0.013561     0.688258
    site 32:
          1.428923     0.017511     0.019181
          0.010682     1.287772    -0.024977
          0.014089     0.014856     1.118391
    site 33:
          1.190891    -0.047544    -0.048966
         -0.050982     1.257778    -0.009887
         -0.069971    -0.009236     1.390917
    site 34:
          1.231771    -0.042389    -0.102896
         -0.042512     1.341732     0.012868
         -0.083634    -0.023111     1.271513
    site 35:
          1.295596    -0.017384    -0.007216
         -0.012055     1.262551     0.020249
         -0.005790     0.026271     1.203029
    site 36:
          1.233978    -0.047117    -0.020438
         -0.037736     1.279718     0.012769
         -0.018822     0.016409     1.306113
    site 37:
          1.262035    -0.060389     0.026358
         -0.027486     1.351971     0.067983
          0.032317     0.018664     1.252050
    site 38:
          1.273321    -0.067368     0.015650
         -0.058165     1.254522    -0.007826
          0.021432     0.016751     1.404792
    site 39:
          1.273565    -0.030916    -0.079667
         -0.054015     1.276127    -0.041182
         -0.077955    -0.019127     1.327998
  Z* charge neutrality: 0.00667635 e pre-enforcement
  ε∞ is read to err by 0.002152, Z* by 0.001986 e
```

This build chooses its own k-points for the field. Its relative estimates, times the values, put the error of ε∞ at 0.00215 and that of the charges at 0.00199 e.

The principal values of the electronic permittivity ε∞ are 2.606, 2.621 and 2.677, with a mean of 2.635. Their square roots, 1.614, 1.619 and 1.636, are the refractive indices well below the gap and above the vibrations.

### Born charges

A Born charge Z*(αβ) is the dipole along α that appears for each Å that the atom moves along β, which is also the force along β in a field along α. The charges have to sum to zero over the cell. Our DFT code's raw ones missed that by 0.0067 e, which it took off itself. The printed tensors come to the following in e, for one atom of each site:

| Site | Atoms | Mean | Principal values of the symmetric part |
| --- | --- | --- | --- |
| Li1 | 1 | 1.002 | 0.95 1.01 1.05 |
| Na1 | 1 | 1.107 | 1.02 1.12 1.18 |
| Na2 | 1 | 1.092 | 0.92 1.08 1.28 |
| Na3 | 1 | 1.113 | 1.00 1.02 1.32 |
| Na4 | 1 | 1.063 | 0.96 1.10 1.12 |
| Na5 | 1 | 1.124 | 0.97 1.11 1.29 |
| Na6 | 1 | 1.056 | 0.89 1.07 1.21 |
| Na7 | 1 | 1.102 | 1.03 1.12 1.16 |
| Na8 | 1 | 1.113 | 1.06 1.10 1.17 |
| Cl1 | 1 | -1.193 | -1.27 -1.20 -1.11 |
| Cl2 | 1 | -1.255 | -1.57 -1.18 -1.01 |
| Cl3 | 1 | -1.143 | -1.20 -1.15 -1.07 |
| Cl4 | 1 | -1.123 | -1.32 -1.07 -0.98 |
| Cl5 | 1 | -1.156 | -1.23 -1.17 -1.08 |
| Cl6 | 1 | -1.166 | -1.29 -1.14 -1.07 |
| Cl7 | 1 | -1.226 | -2.24 -0.77 -0.66 |
| Cl8 | 1 | -0.992 | -1.23 -0.90 -0.84 |
| Cl9 | 1 | -1.181 | -1.33 -1.28 -0.93 |
| Cl10 | 1 | -1.197 | -1.92 -0.92 -0.75 |
| Cl11 | 1 | -1.217 | -1.62 -1.08 -0.95 |
| Cl12 | 1 | -1.167 | -1.24 -1.17 -1.10 |
| Cl13 | 1 | -1.077 | -1.43 -1.03 -0.77 |
| Cl14 | 1 | -1.172 | -1.26 -1.16 -1.10 |
| Cl15 | 1 | -1.136 | -1.20 -1.12 -1.08 |
| Cl16 | 1 | -1.275 | -2.28 -0.82 -0.73 |
| Cl17 | 1 | -1.189 | -1.22 -1.19 -1.16 |
| Cl18 | 1 | -1.180 | -1.25 -1.22 -1.07 |
| Cl19 | 1 | -1.160 | -1.25 -1.18 -1.05 |
| Cl20 | 1 | -1.146 | -1.27 -1.17 -1.01 |
| Cu1 | 1 | 0.748 | 0.44 0.87 0.93 |
| Ga1 | 1 | 1.739 | 1.46 1.54 2.22 |
| Ag1 | 1 | 0.836 | 0.67 0.72 1.11 |
| Cs1 | 1 | 1.278 | 1.12 1.29 1.43 |
| Cs2 | 1 | 1.280 | 1.15 1.28 1.41 |
| Cs3 | 1 | 1.282 | 1.15 1.33 1.37 |
| Cs4 | 1 | 1.254 | 1.19 1.26 1.30 |
| Cs5 | 1 | 1.273 | 1.21 1.28 1.33 |
| Cs6 | 1 | 1.289 | 1.20 1.29 1.38 |
| Cs7 | 1 | 1.311 | 1.20 1.33 1.41 |
| Cs8 | 1 | 1.293 | 1.19 1.31 1.38 |

The mean Born charges are +1.00 on Li (nominally +1), +1.10 on Na (nominally +1), -1.17 on Cl (nominally -1), +0.75 on Cu (nominally +1), +1.74 on Ga (nominally +1), +0.84 on Ag (nominally +1) and +1.28 on Cs (nominally +1). A Born charge differs from the ion's own charge because electrons shift along the bonds as their lengths change. The nominal charges are only those assumed for the formula, and needn't be the ions' own.

### The lattice's part

In a slow field the ions move too, along the modes that were calculated for the vibrations at Γ. A mode with the mass-weighted eigenvector e has the dipole p(α) = Σ Z*(αβ) e(β)/√m, summed over the atoms, and adds 4π(e²/4πε₀) p(α) p(β)/(V ω²) to the permittivity, where e²/4πε₀ = 14.400 eV Å.

For the mode that adds most, at 84 cm⁻¹ (A), |p|² is 0.06819 e²/amu, ω² is 0.02587 eV/Å²/amu and V is 1162.43 Å³. So it adds 4π × 14.400 × 0.06819/(1162.43 × 0.02587) = 0.410 to the trace, or 0.137 to the mean. All the real modes that carry a dipole follow.

| cm⁻¹ | Symmetry | Dipole p (e/√amu) | Δε xx | yy | zz | yz | xz | xy | Mean |
| --- | --- | --- | --- | --- | --- | --- | --- | --- | --- |
| 25.7 | A | -0.0001 0.0350 0.0290 | 0.000 | 0.079 | 0.054 | 0.065 | 0.000 | 0.000 | 0.044 |
| 27.6 | A | -0.0506 -0.0191 0.0005 | 0.142 | 0.020 | 0.000 | 0.000 | -0.001 | 0.054 | 0.054 |
| 32.2 | A | 0.0570 -0.0345 -0.0172 | 0.132 | 0.049 | 0.012 | 0.024 | -0.040 | -0.080 | 0.064 |
| 34.3 | A | -0.0690 -0.0079 -0.0300 | 0.171 | 0.002 | 0.032 | 0.009 | 0.074 | 0.020 | 0.069 |
| 36.2 | A | -0.0391 0.0253 0.0231 | 0.049 | 0.021 | 0.017 | 0.019 | -0.029 | -0.032 | 0.029 |
| 38.9 | A | 0.0411 -0.0037 0.0303 | 0.047 | 0.000 | 0.026 | -0.003 | 0.035 | -0.004 | 0.024 |
| 41.5 | A | 0.0106 0.0056 0.0434 | 0.003 | 0.001 | 0.046 | 0.006 | 0.011 | 0.001 | 0.017 |
| 41.9 | A | 0.0267 0.0100 -0.0079 | 0.017 | 0.002 | 0.002 | -0.002 | -0.005 | 0.006 | 0.007 |
| 44.2 | A | -0.0789 0.0238 0.0259 | 0.135 | 0.012 | 0.014 | 0.013 | -0.044 | -0.041 | 0.054 |
| 44.9 | A | 0.0720 0.0254 0.0229 | 0.109 | 0.014 | 0.011 | 0.012 | 0.035 | 0.038 | 0.044 |
| 46.4 | A | -0.0631 -0.0106 -0.0188 | 0.078 | 0.002 | 0.007 | 0.004 | 0.023 | 0.013 | 0.029 |
| 48.6 | A | 0.0225 -0.0198 0.0186 | 0.009 | 0.007 | 0.006 | -0.007 | 0.008 | -0.008 | 0.007 |
| 48.9 | A | 0.0249 0.0366 -0.0041 | 0.011 | 0.024 | 0.000 | -0.003 | -0.002 | 0.016 | 0.012 |
| 50.1 | A | 0.0470 0.0222 0.0003 | 0.037 | 0.008 | 0.000 | 0.000 | 0.000 | 0.018 | 0.015 |
| 52.3 | A | 0.0296 -0.0044 0.0393 | 0.014 | 0.000 | 0.024 | -0.003 | 0.018 | -0.002 | 0.013 |
| 52.9 | A | 0.0211 -0.0262 0.0062 | 0.007 | 0.010 | 0.001 | -0.002 | 0.002 | -0.008 | 0.006 |
| 54.1 | A | -0.0411 -0.0318 -0.0049 | 0.024 | 0.015 | 0.000 | 0.002 | 0.003 | 0.019 | 0.013 |
| 54.9 | A | 0.0461 -0.0507 -0.0273 | 0.030 | 0.036 | 0.010 | 0.019 | -0.018 | -0.033 | 0.025 |
| 56.1 | A | -0.0916 -0.0651 -0.0059 | 0.113 | 0.057 | 0.000 | 0.005 | 0.007 | 0.080 | 0.057 |
| 56.8 | A | 0.0338 -0.0023 0.0090 | 0.015 | 0.000 | 0.001 | 0.000 | 0.004 | -0.001 | 0.005 |
| 57.8 | A | -0.0444 -0.0807 0.0537 | 0.025 | 0.083 | 0.037 | -0.055 | -0.030 | 0.045 | 0.048 |
| 59.5 | A | -0.0256 -0.0376 0.0340 | 0.008 | 0.017 | 0.014 | -0.015 | -0.010 | 0.012 | 0.013 |
| 61.6 | A | 0.0697 -0.0042 0.0244 | 0.054 | 0.000 | 0.007 | -0.001 | 0.019 | -0.003 | 0.020 |
| 62.1 | A | -0.0790 -0.0186 -0.0490 | 0.068 | 0.004 | 0.026 | 0.010 | 0.042 | 0.016 | 0.033 |
| 63.5 | A | -0.0299 0.0433 0.0218 | 0.009 | 0.020 | 0.005 | 0.010 | -0.007 | -0.014 | 0.011 |
| 65.3 | A | -0.0477 0.0017 0.0161 | 0.023 | 0.000 | 0.003 | 0.000 | -0.008 | -0.001 | 0.008 |
| 67.3 | A | -0.0292 0.0015 -0.0488 | 0.008 | 0.000 | 0.022 | -0.001 | 0.013 | 0.000 | 0.010 |
| 68.1 | A | 0.0548 0.0131 -0.0495 | 0.027 | 0.002 | 0.022 | -0.006 | -0.025 | 0.007 | 0.017 |
| 70.5 | A | 0.1079 -0.0446 0.0040 | 0.099 | 0.017 | 0.000 | -0.002 | 0.004 | -0.041 | 0.039 |
| 72.5 | A | -0.1323 0.1098 0.1417 | 0.141 | 0.097 | 0.161 | 0.125 | -0.151 | -0.117 | 0.133 |
| 74.1 | A | -0.1170 -0.0025 -0.1068 | 0.105 | 0.000 | 0.088 | 0.002 | 0.096 | 0.002 | 0.064 |
| 75.1 | A | -0.0320 -0.0342 -0.0344 | 0.008 | 0.009 | 0.009 | 0.009 | 0.008 | 0.008 | 0.008 |
| 76.7 | A | -0.1899 0.0778 -0.1100 | 0.260 | 0.044 | 0.087 | -0.062 | 0.150 | -0.107 | 0.130 |
| 78.7 | A | -0.0555 -0.0904 -0.1005 | 0.021 | 0.056 | 0.069 | 0.062 | 0.038 | 0.034 | 0.049 |
| 80.0 | A | 0.0494 -0.0575 0.0495 | 0.016 | 0.022 | 0.016 | -0.019 | 0.016 | -0.019 | 0.018 |
| 81.2 | A | -0.0106 0.0505 0.0142 | 0.001 | 0.016 | 0.001 | 0.005 | -0.001 | -0.003 | 0.006 |
| 82.9 | A | -0.0423 0.0414 -0.0094 | 0.011 | 0.011 | 0.001 | -0.002 | 0.002 | -0.011 | 0.007 |
| 83.9 | A | 0.1918 -0.1331 -0.1169 | 0.221 | 0.107 | 0.082 | 0.094 | -0.135 | -0.154 | 0.137 |
| 87.1 | A | 0.0523 -0.1790 -0.1384 | 0.015 | 0.179 | 0.107 | 0.138 | -0.040 | -0.052 | 0.100 |
| 87.7 | A | -0.0386 0.0177 0.0338 | 0.008 | 0.002 | 0.006 | 0.003 | -0.007 | -0.004 | 0.005 |
| 90.2 | A | 0.0290 -0.0009 0.0919 | 0.004 | 0.000 | 0.044 | 0.000 | 0.014 | 0.000 | 0.016 |
| 90.5 | A | -0.0656 -0.1403 -0.1017 | 0.022 | 0.102 | 0.053 | 0.074 | 0.034 | 0.048 | 0.059 |
| 92.0 | A | -0.0164 -0.0383 -0.1426 | 0.001 | 0.007 | 0.102 | 0.027 | 0.012 | 0.003 | 0.037 |
| 93.8 | A | 0.0281 0.0322 0.0694 | 0.004 | 0.005 | 0.023 | 0.011 | 0.009 | 0.004 | 0.011 |
| 94.5 | A | 0.0791 0.1020 0.1805 | 0.030 | 0.049 | 0.155 | 0.087 | 0.068 | 0.038 | 0.078 |
| 97.5 | A | 0.1351 -0.1031 0.1211 | 0.081 | 0.047 | 0.065 | -0.056 | 0.073 | -0.062 | 0.065 |
| 98.2 | A | 0.1796 -0.0442 -0.1906 | 0.142 | 0.009 | 0.159 | 0.037 | -0.150 | -0.035 | 0.103 |
| 99.5 | A | 0.0446 0.0229 0.0762 | 0.008 | 0.002 | 0.025 | 0.007 | 0.015 | 0.004 | 0.012 |
| 100.5 | A | 0.2526 -0.0603 0.1231 | 0.268 | 0.015 | 0.064 | -0.031 | 0.130 | -0.064 | 0.115 |
| 102.0 | A | 0.1625 -0.0310 0.0740 | 0.107 | 0.004 | 0.022 | -0.009 | 0.049 | -0.020 | 0.044 |
| 103.6 | A | 0.0680 0.1578 -0.0452 | 0.018 | 0.098 | 0.008 | -0.028 | -0.012 | 0.042 | 0.041 |
| 104.9 | A | -0.0195 0.0379 -0.0356 | 0.001 | 0.006 | 0.005 | -0.005 | 0.003 | -0.003 | 0.004 |
| 106.0 | A | -0.0336 -0.0084 -0.0559 | 0.004 | 0.000 | 0.012 | 0.002 | 0.007 | 0.001 | 0.005 |
| 109.3 | A | -0.1189 -0.0120 0.0790 | 0.050 | 0.001 | 0.022 | -0.003 | -0.033 | 0.005 | 0.024 |
| 109.8 | A | -0.0640 0.0657 -0.0235 | 0.014 | 0.015 | 0.002 | -0.005 | 0.005 | -0.015 | 0.010 |
| 111.0 | A | -0.0056 0.0713 -0.0124 | 0.000 | 0.017 | 0.001 | -0.003 | 0.000 | -0.001 | 0.006 |
| 111.9 | A | 0.0729 0.0916 0.0362 | 0.018 | 0.028 | 0.004 | 0.011 | 0.009 | 0.023 | 0.017 |
| 114.1 | A | -0.1434 0.0356 -0.0222 | 0.067 | 0.004 | 0.002 | -0.003 | 0.010 | -0.017 | 0.024 |
| 115.4 | A | -0.0048 -0.0553 0.0590 | 0.000 | 0.010 | 0.011 | -0.010 | -0.001 | 0.001 | 0.007 |
| 118.2 | A | 0.0222 -0.1019 0.0350 | 0.001 | 0.031 | 0.004 | -0.011 | 0.002 | -0.007 | 0.012 |
| 118.6 | A | -0.1614 0.0603 -0.0845 | 0.078 | 0.011 | 0.021 | -0.015 | 0.041 | -0.029 | 0.037 |
| 119.8 | A | -0.0457 0.0728 -0.0640 | 0.006 | 0.016 | 0.012 | -0.014 | 0.009 | -0.010 | 0.011 |
| 120.8 | A | -0.1112 0.1940 -0.1349 | 0.036 | 0.109 | 0.053 | -0.076 | 0.043 | -0.063 | 0.066 |
| 123.7 | A | -0.0231 0.0795 -0.1483 | 0.001 | 0.017 | 0.061 | -0.033 | 0.009 | -0.005 | 0.027 |
| 125.0 | A | -0.0912 -0.1082 -0.0356 | 0.023 | 0.032 | 0.003 | 0.010 | 0.009 | 0.027 | 0.019 |
| 126.6 | A | 0.1203 -0.1348 0.0681 | 0.038 | 0.048 | 0.012 | -0.024 | 0.022 | -0.043 | 0.033 |
| 129.6 | A | -0.1213 0.0733 0.0440 | 0.037 | 0.014 | 0.005 | 0.008 | -0.013 | -0.022 | 0.018 |
| 129.9 | A | -0.2617 -0.0196 0.1190 | 0.172 | 0.001 | 0.036 | -0.006 | -0.078 | 0.013 | 0.069 |
| 130.7 | A | 0.1070 0.0289 -0.0132 | 0.028 | 0.002 | 0.000 | -0.001 | -0.004 | 0.008 | 0.010 |
| 133.2 | A | -0.1040 0.0096 -0.1497 | 0.026 | 0.000 | 0.054 | -0.003 | 0.037 | -0.002 | 0.027 |
| 136.9 | A | -0.0844 -0.1173 -0.0336 | 0.016 | 0.031 | 0.003 | 0.009 | 0.006 | 0.022 | 0.017 |
| 139.1 | A | 0.1447 0.0109 -0.0538 | 0.046 | 0.000 | 0.006 | -0.001 | -0.017 | 0.003 | 0.017 |
| 140.1 | A | 0.2897 -0.0081 0.0135 | 0.181 | 0.000 | 0.000 | 0.000 | 0.008 | -0.005 | 0.061 |
| 141.7 | A | -0.0059 0.0060 0.1191 | 0.000 | 0.000 | 0.030 | 0.001 | -0.001 | 0.000 | 0.010 |
| 143.6 | A | -0.0100 -0.0248 0.0025 | 0.000 | 0.001 | 0.000 | 0.000 | 0.000 | 0.001 | 0.000 |
| 144.5 | A | -0.1487 0.0802 -0.0980 | 0.045 | 0.013 | 0.019 | -0.016 | 0.030 | -0.024 | 0.026 |
| 146.6 | A | 0.1160 -0.0495 -0.0101 | 0.026 | 0.005 | 0.000 | 0.001 | -0.002 | -0.011 | 0.011 |
| 148.3 | A | 0.1247 0.0583 -0.1363 | 0.030 | 0.007 | 0.036 | -0.015 | -0.033 | 0.014 | 0.024 |
| 149.7 | A | 0.3490 -0.0107 -0.0120 | 0.230 | 0.000 | 0.000 | 0.000 | -0.008 | -0.007 | 0.077 |
| 152.3 | A | 0.0459 0.0321 0.0106 | 0.004 | 0.002 | 0.000 | 0.001 | 0.001 | 0.003 | 0.002 |
| 152.6 | A | -0.0661 0.1031 -0.1775 | 0.008 | 0.019 | 0.057 | -0.033 | 0.021 | -0.012 | 0.028 |
| 156.6 | A | -0.0331 0.0135 0.1280 | 0.002 | 0.000 | 0.028 | 0.003 | -0.007 | -0.001 | 0.010 |
| 158.2 | A | -0.1011 0.2064 -0.0553 | 0.017 | 0.072 | 0.005 | -0.019 | 0.009 | -0.035 | 0.032 |
| 160.4 | A | 0.0884 -0.0148 0.0400 | 0.013 | 0.000 | 0.003 | -0.001 | 0.006 | -0.002 | 0.005 |
| 161.9 | A | 0.1952 -0.0038 -0.0980 | 0.062 | 0.000 | 0.016 | 0.001 | -0.031 | -0.001 | 0.026 |
| 163.4 | A | 0.0242 0.0648 -0.3088 | 0.001 | 0.007 | 0.151 | -0.032 | -0.012 | 0.002 | 0.053 |
| 165.7 | A | 0.2231 -0.0884 0.2369 | 0.077 | 0.012 | 0.087 | -0.032 | 0.082 | -0.030 | 0.058 |
| 167.6 | A | 0.2145 0.0089 -0.1794 | 0.069 | 0.000 | 0.048 | -0.002 | -0.058 | 0.003 | 0.039 |
| 169.5 | A | 0.1624 0.0155 -0.1930 | 0.039 | 0.000 | 0.055 | -0.004 | -0.046 | 0.004 | 0.031 |
| 169.7 | A | 0.0015 -0.0148 -0.0187 | 0.000 | 0.000 | 0.001 | 0.000 | 0.000 | 0.000 | 0.000 |
| 174.1 | A | 0.2220 0.1448 -0.1407 | 0.069 | 0.029 | 0.028 | -0.028 | -0.044 | 0.045 | 0.042 |
| 174.4 | A | 0.0777 0.3338 -0.1722 | 0.008 | 0.155 | 0.041 | -0.080 | -0.019 | 0.036 | 0.068 |
| 177.9 | A | 0.1964 -0.1642 -0.1426 | 0.052 | 0.036 | 0.027 | 0.031 | -0.037 | -0.043 | 0.038 |
| 182.2 | A | 0.0364 -0.0096 -0.0408 | 0.002 | 0.000 | 0.002 | 0.000 | -0.002 | 0.000 | 0.001 |
| 186.6 | A | -0.0848 -0.1884 -0.1499 | 0.009 | 0.043 | 0.027 | 0.034 | 0.015 | 0.019 | 0.026 |
| 188.7 | A | -0.2020 0.1446 -0.0832 | 0.049 | 0.025 | 0.008 | -0.014 | 0.020 | -0.035 | 0.027 |
| 190.7 | A | 0.1742 0.3193 0.1723 | 0.035 | 0.119 | 0.035 | 0.064 | 0.035 | 0.065 | 0.063 |
| 193.4 | A | -0.1878 0.0615 0.0471 | 0.040 | 0.004 | 0.003 | 0.003 | -0.010 | -0.013 | 0.016 |
| 195.5 | A | 0.0179 0.2582 -0.0211 | 0.000 | 0.074 | 0.000 | -0.006 | 0.000 | 0.005 | 0.025 |
| 198.6 | A | 0.1073 0.0416 0.0788 | 0.012 | 0.002 | 0.007 | 0.004 | 0.009 | 0.005 | 0.007 |
| 199.4 | A | 0.1244 0.0807 0.0828 | 0.016 | 0.007 | 0.007 | 0.007 | 0.011 | 0.011 | 0.010 |
| 202.8 | A | 0.1503 0.3016 -0.1231 | 0.023 | 0.094 | 0.016 | -0.038 | -0.019 | 0.047 | 0.044 |
| 204.1 | A | 0.1781 0.0339 -0.1858 | 0.032 | 0.001 | 0.035 | -0.006 | -0.034 | 0.006 | 0.023 |
| 207.8 | A | -0.0301 -0.2395 0.2481 | 0.001 | 0.056 | 0.060 | -0.058 | -0.007 | 0.007 | 0.039 |
| 211.7 | A | -0.0668 -0.3344 0.1189 | 0.004 | 0.106 | 0.013 | -0.038 | -0.008 | 0.021 | 0.041 |
| 218.2 | A | 0.0151 0.1099 0.2156 | 0.000 | 0.011 | 0.041 | 0.021 | 0.003 | 0.001 | 0.017 |
| 218.9 | A | 0.0000 0.0977 0.0879 | 0.000 | 0.008 | 0.007 | 0.008 | 0.000 | 0.000 | 0.005 |
| 220.8 | A | -0.0128 -0.1546 -0.0918 | 0.000 | 0.021 | 0.007 | 0.012 | 0.001 | 0.002 | 0.009 |
| 228.8 | A | -0.0210 -0.0778 -0.3289 | 0.000 | 0.005 | 0.087 | 0.021 | 0.006 | 0.001 | 0.031 |
| 237.0 | A | 0.0424 0.2200 0.3186 | 0.001 | 0.036 | 0.077 | 0.053 | 0.010 | 0.007 | 0.038 |
| 248.3 | A | -0.0684 -0.2653 -0.1871 | 0.003 | 0.048 | 0.024 | 0.034 | 0.009 | 0.012 | 0.025 |
| 263.2 | A | -0.0191 0.0915 -0.0424 | 0.000 | 0.005 | 0.001 | -0.002 | 0.000 | -0.001 | 0.002 |
| 283.1 | A | -0.0576 0.3687 -0.1904 | 0.002 | 0.072 | 0.019 | -0.037 | 0.006 | -0.011 | 0.031 |
| 286.7 | A | -0.1152 -0.0991 0.0961 | 0.007 | 0.005 | 0.005 | -0.005 | -0.006 | 0.006 | 0.006 |
| 300.9 | A | -0.3545 0.2231 0.0528 | 0.059 | 0.023 | 0.001 | 0.006 | -0.009 | -0.037 | 0.028 |
| 373.2 | A | 0.1146 0.2791 -0.3111 | 0.004 | 0.024 | 0.029 | -0.026 | -0.011 | 0.010 | 0.019 |
| 400.1 | A | 0.1422 0.2626 0.3009 | 0.005 | 0.018 | 0.024 | 0.021 | 0.011 | 0.010 | 0.016 |

With ε∞, the static permittivity is:

```
 7.485  -0.443   0.261
-0.443   5.588   0.198
 0.261   0.198   5.883
```

Its principal values are 5.36, 5.98 and 7.61, with a mean of 6.32, of which the lattice gives 58%. It is the value at fixed cell shape, harmonic and at 0 K.

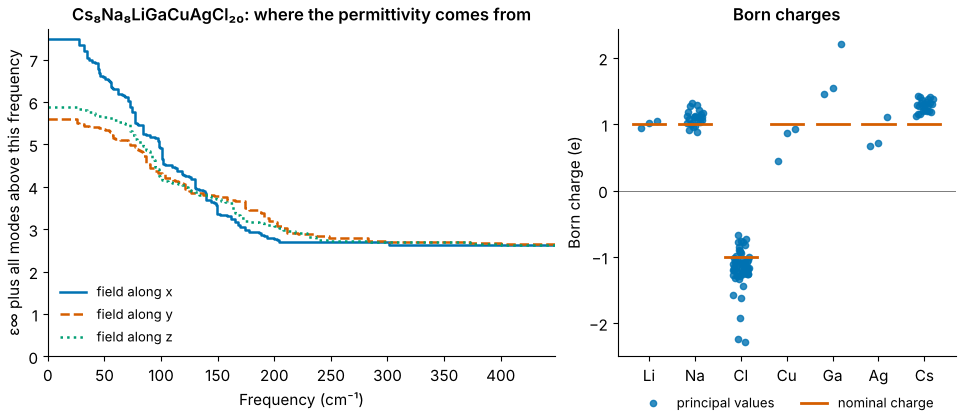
Left: the diagonal entries of the permittivity of polymorph F2 of Cs8Na8LiGaCuAgCl20, as ε∞ plus what each real polar mode adds, summed from the highest mode down, so that they reach the static values at zero frequency. Right: the three principal values of the Born charge of each site, by element.

### Longitudinal modes

A long longitudinal wave of polarisation carries its own field, which stiffens it. For a wave along the unit vector q, the dynamical matrix gains 4π(e²/4πε₀) (q·p)(q·p)′/(V q·ε∞·q) between any two polar modes. The table has the polar modes' frequencies in cm⁻¹, in order, without that field and for waves along each axis. A row needn't be one mode throughout, since the field mixes them.

| No field | q along x | q along y | q along z |
| --- | --- | --- | --- |
| 25.7 | 25.7 | 25.8 | 25.8 |
| 27.6 | 27.8 | 27.7 | 27.6 |
| 32.2 | 32.5 | 32.4 | 32.3 |
| 34.3 | 34.7 | 34.3 | 34.4 |
| 36.2 | 36.4 | 36.3 | 36.3 |
| 38.9 | 39.0 | 38.9 | 39.0 |
| 41.5 | 41.5 | 41.5 | 41.6 |
| 41.9 | 42.0 | 41.9 | 41.9 |
| 44.2 | 44.4 | 44.3 | 44.3 |
| 44.9 | 45.3 | 44.9 | 44.9 |
| 46.4 | 46.7 | 46.4 | 46.4 |
| 48.6 | 48.6 | 48.6 | 48.6 |
| 48.9 | 48.9 | 49.0 | 48.9 |
| 50.1 | 50.2 | 50.1 | 50.1 |
| 52.3 | 52.3 | 52.3 | 52.4 |
| 52.9 | 52.9 | 52.9 | 52.9 |
| 54.1 | 54.2 | 54.2 | 54.1 |
| 54.9 | 55.0 | 55.0 | 54.9 |
| 56.1 | 56.4 | 56.3 | 56.1 |
| 56.8 | 56.9 | 56.8 | 56.8 |
| 57.8 | 57.9 | 58.2 | 57.9 |
| 59.5 | 59.5 | 59.6 | 59.6 |
| 61.6 | 61.7 | 61.6 | 61.6 |
| 62.1 | 62.4 | 62.1 | 62.2 |
| 63.5 | 63.5 | 63.6 | 63.5 |
| 65.3 | 65.4 | 65.3 | 65.3 |
| 67.3 | 67.3 | 67.3 | 67.4 |
| 68.1 | 68.2 | 68.1 | 68.2 |
| 70.5 | 70.8 | 70.6 | 70.5 |
| 72.5 | 73.0 | 73.0 | 73.1 |
| 74.1 | 74.6 | 74.1 | 74.6 |
| 75.1 | 75.2 | 75.2 | 75.2 |
| 76.7 | 78.0 | 76.9 | 77.1 |
| 78.7 | 79.0 | 79.0 | 79.1 |
| 80.0 | 80.2 | 80.2 | 80.2 |
| 81.2 | 81.2 | 81.3 | 81.2 |
| 82.9 | 83.0 | 83.0 | 82.9 |
| 83.9 | 85.4 | 84.4 | 84.3 |
| 87.1 | 87.2 | 87.7 | 87.5 |
| 87.7 | 87.8 | 88.3 | 87.8 |
| 90.2 | 90.3 | 90.2 | 90.3 |
| 90.5 | 90.7 | 91.5 | 90.8 |
| 92.0 | 92.0 | 92.2 | 92.6 |
| 93.8 | 93.8 | 93.8 | 93.8 |
| 94.5 | 94.6 | 95.1 | 95.6 |
| 97.5 | 97.7 | 98.0 | 97.7 |
| 98.2 | 98.8 | 98.4 | 99.2 |
| 99.5 | 99.5 | 99.5 | 100.0 |
| 100.5 | 101.5 | 100.7 | 101.7 |
| 102.0 | 103.4 | 102.1 | 103.2 |
| 103.6 | 104.9 | 104.7 | 104.2 |
| 104.9 | 105.3 | 105.2 | 105.1 |
| 106.0 | 106.1 | 106.0 | 106.4 |
| 109.3 | 109.6 | 109.3 | 109.7 |
| 109.8 | 110.3 | 109.9 | 109.9 |
| 111.0 | 111.0 | 111.2 | 111.0 |
| 111.9 | 112.1 | 112.3 | 112.0 |
| 114.1 | 115.0 | 114.2 | 114.2 |
| 115.4 | 115.4 | 115.5 | 115.5 |
| 118.2 | 118.2 | 118.4 | 118.2 |
| 118.6 | 119.3 | 118.8 | 118.8 |
| 119.8 | 119.9 | 119.9 | 119.9 |
| 120.8 | 121.4 | 122.3 | 121.5 |
| 123.7 | 123.7 | 124.0 | 124.6 |
| 125.0 | 125.2 | 125.5 | 125.1 |
| 126.6 | 126.9 | 127.9 | 126.9 |
| 129.6 | 129.7 | 129.9 | 129.7 |
| 129.9 | 130.6 | 130.1 | 130.5 |
| 130.7 | 132.2 | 130.8 | 130.7 |
| 133.2 | 133.9 | 133.2 | 134.2 |
| 136.9 | 137.0 | 137.5 | 136.9 |
| 139.1 | 139.2 | 139.1 | 139.2 |
| 140.1 | 141.7 | 140.1 | 140.1 |
| 141.7 | 142.5 | 141.7 | 142.1 |
| 143.6 | 143.6 | 143.6 | 143.6 |
| 144.5 | 145.2 | 144.7 | 144.8 |
| 146.6 | 146.9 | 146.7 | 146.6 |
| 148.3 | 148.5 | 148.5 | 148.8 |
| 149.7 | 152.2 | 149.7 | 149.7 |
| 152.3 | 152.5 | 152.3 | 152.3 |
| 152.6 | 155.5 | 152.9 | 153.4 |
| 156.6 | 156.7 | 156.6 | 157.0 |
| 158.2 | 158.7 | 159.3 | 158.3 |
| 160.4 | 160.6 | 160.4 | 160.5 |
| 161.9 | 163.0 | 161.9 | 162.0 |
| 163.4 | 163.4 | 163.5 | 164.5 |
| 165.7 | 166.6 | 165.9 | 166.8 |
| 167.6 | 168.9 | 167.6 | 168.6 |
| 169.5 | 169.7 | 169.5 | 169.7 |
| 169.7 | 171.7 | 169.7 | 171.8 |
| 174.1 | 174.4 | 174.1 | 174.2 |
| 174.4 | 176.5 | 176.6 | 176.7 |
| 177.9 | 182.0 | 179.3 | 180.5 |
| 182.2 | 183.1 | 182.2 | 182.4 |
| 186.6 | 186.8 | 187.1 | 187.4 |
| 188.7 | 189.7 | 189.0 | 189.0 |
| 190.7 | 192.2 | 192.7 | 192.4 |
| 193.4 | 195.5 | 193.6 | 193.7 |
| 195.5 | 196.9 | 197.6 | 195.5 |
| 198.6 | 198.9 | 198.7 | 198.8 |
| 199.4 | 201.0 | 199.6 | 199.6 |
| 202.8 | 203.4 | 204.1 | 203.1 |
| 204.1 | 207.8 | 205.1 | 205.1 |
| 207.8 | 211.1 | 209.2 | 210.1 |
| 211.7 | 217.4 | 216.9 | 212.7 |
| 218.2 | 218.5 | 218.6 | 218.8 |
| 218.9 | 218.9 | 219.8 | 220.0 |
| 220.8 | 220.8 | 225.4 | 221.6 |
| 228.8 | 228.8 | 229.4 | 232.3 |
| 237.0 | 237.1 | 239.7 | 243.8 |
| 248.3 | 248.6 | 252.7 | 253.0 |
| 263.2 | 263.2 | 263.7 | 263.4 |
| 283.1 | 283.2 | 286.2 | 284.6 |
| 286.7 | 287.2 | 289.3 | 287.4 |
| 300.9 | 305.9 | 303.7 | 301.1 |
| 373.2 | 373.6 | 375.3 | 375.6 |
| 400.1 | 400.7 | 402.0 | 402.5 |

The Lyddane–Sachs–Teller relation checks the bookkeeping: the product of the squared frequencies with the field, over that without it, has to equal ε(0)/ε∞ along q. Along x the product is 2.854, and 7.485/2.622 = 2.854. Along y the product is 2.112, and 5.588/2.645 = 2.112. Along z the product is 2.231, and 5.883/2.636 = 2.231.

Over all directions the highest polar vibration reaches 404 cm⁻¹, against 400 without the field.

### Error bars

The response was calculated again on the same structure in HSE06, from a mesh of 2×2×2, to see how much rests on the functional. That run printed:

```
  ε∞ (high-frequency dielectric tensor):
        2.576897    -0.013565     0.003351
       -0.013565     2.597347    -0.028600
        0.003351    -0.028600     2.588627
  Born effective charges Z* (e; rows j = field, columns β = displacement):
    site 0:
         0.96435   -0.00026   -0.00965
        -0.01460    1.01626   -0.00098
        -0.03126   -0.01215    1.05598
    site 1:
         1.13343   -0.00745    0.02272
        -0.01513    1.10723    0.05198
         0.04708    0.08205    1.11802
    site 2:
         1.13625    0.12435    0.00170
         0.14959    1.10203   -0.11337
        -0.01857   -0.11453    1.08657
    site 3:
         1.29011    0.07658   -0.02014
         0.09800    1.06341    0.00334
        -0.02314   -0.01495    1.02814
    site 4:
         1.10416   -0.05874    0.02528
        -0.05311    1.04036    0.05157
         0.02929    0.05940    1.08467
    site 5:
         1.13028    0.02993   -0.01242
         0.05269    1.15364   -0.14940
        -0.04653   -0.15463    1.12685
    site 6:
         1.09637   -0.08018    0.12338
        -0.06583    1.09790    0.01662
         0.14175    0.00101    1.00685
    site 7:
         1.13740   -0.01838   -0.01064
        -0.02082    1.14759   -0.07542
         0.00506    0.01563    1.05735
    site 8:
         1.07946    0.01173    0.03343
         0.00086    1.14800   -0.04393
         0.00659   -0.03282    1.15599
    site 9:
        -1.15750    0.03917   -0.05293
         0.02172   -1.19604   -0.01422
        -0.04436   -0.00700   -1.25966
    site 10:
        -1.31477    0.02655    0.17039
         0.05481   -1.04973    0.01650
         0.22841    0.03502   -1.43613
    site 11:
        -1.09732    0.02990    0.00004
         0.03669   -1.17603   -0.01133
         0.01411   -0.02948   -1.19060
    site 12:
        -1.10044   -0.03811   -0.03420
        -0.01374   -1.13388   -0.15134
        -0.02242   -0.17934   -1.19696
    site 13:
        -1.11526    0.04130    0.03420
        -0.00981   -1.21218    0.04375
         0.04809    0.05227   -1.16814
    site 14:
        -1.23311    0.07277   -0.00447
         0.08160   -1.21221   -0.01946
         0.01277   -0.02634   -1.08281
    site 15:
        -0.67784   -0.08468   -0.01875
        -0.12148   -2.24646   -0.05227
        -0.00503    0.05641   -0.78080
    site 16:
        -0.90184   -0.06461    0.04552
        -0.10099   -1.09575    0.16984
         0.03691    0.13878   -1.05026
    site 17:
        -1.32280   -0.03017   -0.02612
        -0.05027   -1.24111    0.13565
        -0.03605    0.12450   -0.99951
    site 18:
        -1.92464    0.02719    0.06546
         0.16662   -0.87907    0.07496
        -0.05467    0.09391   -0.82767
    site 19:
        -1.18573   -0.16588   -0.04491
        -0.24653   -1.52270   -0.01854
        -0.06433   -0.04415   -0.97743
    site 20:
        -1.17203    0.05233   -0.02766
         0.04616   -1.20962   -0.03189
        -0.00845   -0.04722   -1.15652
    site 21:
        -1.47493   -0.06270    0.00454
         0.05270   -0.79331    0.00039
        -0.05223    0.04161   -1.04524
    site 22:
        -1.25789    0.00052    0.02856
        -0.01929   -1.17068    0.01486
         0.02245    0.02579   -1.11929
    site 23:
        -1.11039    0.00934    0.03122
         0.02040   -1.17252    0.04630
         0.00567    0.06240   -1.15705
    site 24:
        -0.74875    0.03023   -0.05308
         0.04442   -0.86683    0.28153
        -0.02400    0.22886   -2.23346
    site 25:
        -1.17303   -0.00177   -0.01883
        -0.00586   -1.22637    0.02948
         0.00165   -0.00163   -1.20316
    site 26:
        -1.22601    0.02526   -0.05166
        -0.02124   -1.25135   -0.05215
        -0.02025   -0.04554   -1.09699
    site 27:
        -1.23204    0.04984    0.03595
         0.06673   -1.08339   -0.00235
         0.00947   -0.03510   -1.19606
    site 28:
        -1.04905    0.01515    0.09492
         0.01927   -1.17663    0.03513
         0.08307    0.00731   -1.24496
    site 29:
         0.55948    0.10139   -0.13385
         0.08799    0.91830    0.07320
        -0.12590    0.04767    0.86709
    site 30:
         1.51155   -0.00130    0.04195
        -0.09152    1.94312   -0.26868
         0.11065   -0.33873    1.76626
    site 31:
         1.06564    0.15020   -0.04107
         0.12413    0.78987   -0.06356
        -0.04262   -0.02836    0.70404
    site 32:
         1.43053    0.01375    0.01928
         0.00639    1.29498   -0.02393
         0.01234    0.01393    1.13793
    site 33:
         1.20108   -0.04878   -0.04576
        -0.05106    1.27080   -0.00968
        -0.06170   -0.00826    1.39380
    site 34:
         1.23959   -0.04040   -0.10237
        -0.03914    1.34970    0.01021
        -0.08496   -0.02056    1.28810
    site 35:
         1.30839   -0.01533   -0.00285
        -0.01113    1.26414    0.01924
        -0.00170    0.02659    1.22684
    site 36:
         1.24231   -0.05050   -0.02362
        -0.03874    1.29477    0.01204
        -0.01947    0.01294    1.31234
    site 37:
         1.27845   -0.05546    0.02752
        -0.02172    1.35220    0.05623
         0.03327    0.01367    1.26804
    site 38:
         1.27931   -0.06771    0.00903
        -0.05931    1.27151   -0.00204
         0.01615    0.02270    1.40565
    site 39:
         1.28722   -0.03504   -0.08010
        -0.05944    1.29006   -0.03826
        -0.07712   -0.02167    1.33219
  Z* charge neutrality: 5.211e-5 e pre-enforcement
```

Its mean ε∞ is 2.5876, and its Born charges differ from the first run's by at most 0.049 e.

The mean of ε∞ is 2.63 ± 0.01. Worked out again, it changes by 0.002 with ε∞ raised by the program's estimate of its error. With the field's response in HSE06 instead it is 2.59, which the error bar leaves out.

The mean static permittivity is 6.32 ± 0.01. Worked out again, it changes by 0.005 with every frequency raised by 0.03%, as the tests moved the first frozen mode, with its noise added in quadrature; by 0.007 with the Born charges raised by the program's estimate of their error; by 0.002 with ε∞ raised by the program's estimate of its error. In quadrature those give 0.008. With the field's response in HSE06 instead it is 6.34, which the error bar leaves out.

The error bars are numerical, and rounded up. They leave out the functional's own error, which is usually the larger, and all effects of temperature.


```
Our DFT code, r²SCAN, ε∞ and the Born charges: 40 atoms (P1 at rest), 2×2×2 k-points, 500 eV, 6 s on one NVIDIA H100 GPU
Our DFT code, HSE06, ε∞ and the Born charges: 40 atoms (P1 at rest), 2×2×2 k-points, 500 eV, 3.2 min on one NVIDIA H100 GPU
```

### Limits

The static value is harmonic, at 0 K and fixed cell shape, and leaves out any conduction by ions or electrons.

## Raman spectrum: polymorph F2 of Cs8Na8LiGaCuAgCl20

The state of this polymorph that was run is F2-1.

### The Raman tensors

A vibration scatters light if it changes the polarisability. The modes are from r²SCAN+rVV10. Third-order perturbation theory in r²SCAN, in our DFT code, gives how a shift of each atom changes the cell's polarisability. It also gives an estimate of its own error.

It returned these slopes of the polarisability in Å², for a shift of each atom along each axis, and 0.159 Å² as its estimate of any one's error. They were then made to sum to zero over the atoms, and averaged over the symmetry.

| Atom | Shift | xx | yy | zz | yz | xz | xy |
| --- | --- | --- | --- | --- | --- | --- | --- |
| Li1 | x | 0.3721 | 0.1806 | -0.1845 | 0.0801 | -0.0212 | -0.4453 |
| Li1 | y | -0.3224 | 0.2682 | 0.1203 | 0.0813 | -0.1310 | 0.0580 |
| Li1 | z | -0.5040 | -0.4228 | 0.1131 | 0.0459 | -0.1941 | -0.0775 |
| Na1 | x | 0.1158 | 0.0913 | 0.0282 | -0.0023 | 0.0199 | -0.0263 |
| Na1 | y | -0.1152 | 0.1995 | 0.0668 | 0.0081 | -0.0190 | -0.0406 |
| Na1 | z | 0.0363 | 0.0865 | 0.1912 | -0.0377 | -0.0872 | -0.0064 |
| Na2 | x | -0.0484 | -0.0283 | 0.1900 | -0.1221 | 0.0186 | 0.0719 |
| Na2 | y | 0.2658 | 0.4417 | 0.2549 | -0.0208 | -0.1198 | -0.0360 |
| Na2 | z | -0.1231 | -0.1759 | -0.1392 | 0.0571 | -0.0233 | -0.0491 |
| Na3 | x | 0.6926 | 0.0835 | -0.0050 | 0.0980 | -0.0155 | -0.3834 |
| Na3 | y | -0.6326 | -0.7130 | -0.5756 | 0.0877 | 0.0574 | -0.1665 |
| Na3 | z | -0.3306 | 0.0804 | 0.4890 | -0.0060 | -0.1898 | 0.0342 |
| Na4 | x | -0.2389 | -0.0827 | -0.1175 | -0.0176 | -0.0664 | -0.0187 |
| Na4 | y | 0.0724 | -0.4157 | -0.0373 | 0.0009 | 0.0313 | -0.1034 |
| Na4 | z | 0.1876 | 0.1661 | -0.2858 | -0.0760 | 0.0322 | 0.0901 |
| Na5 | x | -0.2927 | 0.0213 | -0.0886 | -0.0228 | 0.0769 | -0.0119 |
| Na5 | y | 0.2497 | 0.1525 | -0.0334 | -0.2637 | -0.0533 | 0.0820 |
| Na5 | z | -0.1028 | -0.1264 | -0.2123 | 0.1550 | 0.0380 | 0.0065 |
| Na6 | x | -0.1845 | 0.0060 | 0.0959 | 0.0360 | -0.0476 | 0.1290 |
| Na6 | y | -0.1768 | 0.2394 | -0.3683 | -0.0369 | 0.0728 | 0.1845 |
| Na6 | z | 0.2258 | -0.1084 | 0.6623 | 0.0000 | 0.0115 | -0.0210 |
| Na7 | x | -0.3027 | -0.0836 | -0.0573 | -0.0343 | -0.0779 | 0.1648 |
| Na7 | y | 0.5173 | 0.3075 | 0.4291 | -0.0528 | 0.0065 | 0.0173 |
| Na7 | z | 0.0763 | -0.1400 | -0.7319 | 0.1395 | 0.0270 | 0.0896 |
| Na8 | x | 0.1016 | -0.0189 | 0.0811 | 0.0076 | 0.0328 | 0.0199 |
| Na8 | y | 0.1030 | 0.1837 | 0.0533 | 0.0389 | 0.0222 | 0.0156 |
| Na8 | z | -0.0610 | -0.0511 | -0.1497 | 0.0085 | 0.0748 | 0.0390 |
| Cl1 | x | -1.1260 | 0.0146 | 0.2993 | -0.1739 | -0.0819 | 0.5562 |
| Cl1 | y | 0.6794 | 0.5336 | -0.1255 | -0.1358 | 0.0756 | 0.2066 |
| Cl1 | z | -0.0325 | -0.1960 | 1.1813 | -0.2327 | 0.4161 | -0.0081 |
| Cl2 | x | 2.1843 | 0.2673 | -0.3211 | -0.1948 | 0.0356 | -0.5613 |
| Cl2 | y | -0.1288 | -0.4358 | 0.2402 | -0.6843 | 0.0620 | 0.9289 |
| Cl2 | z | -0.1924 | -0.3592 | -2.5299 | 0.4148 | -1.0751 | -0.1220 |
| Cl3 | x | 0.1139 | 0.4195 | 0.1679 | 0.0653 | -0.1955 | -0.2300 |
| Cl3 | y | -0.1558 | 0.8888 | 0.1020 | -0.1325 | -0.1561 | 0.2244 |
| Cl3 | z | -0.1408 | 0.0566 | 1.5364 | 0.2102 | -0.0560 | -0.1700 |
| Cl4 | x | -0.7199 | 0.3463 | 0.6267 | 0.3523 | -1.2235 | -0.7422 |
| Cl4 | y | -0.4087 | -0.1899 | 1.7561 | 0.1352 | 0.3131 | 0.3769 |
| Cl4 | z | -0.6376 | 1.0392 | -0.2749 | 0.2975 | 0.2261 | 0.8084 |
| Cl5 | x | 1.3775 | 0.3612 | 0.5962 | 0.0796 | 0.5091 | -0.7841 |
| Cl5 | y | -0.7331 | -0.3074 | -0.1830 | 0.2330 | 0.1156 | 0.1028 |
| Cl5 | z | 0.6159 | 0.4102 | -0.6931 | -0.0856 | 0.3002 | 0.1551 |
| Cl6 | x | -1.3815 | 0.0529 | 0.0353 | -0.3084 | 0.1542 | 1.0494 |
| Cl6 | y | 0.7127 | 0.6156 | -0.4697 | 0.0095 | -0.1743 | 0.0432 |
| Cl6 | z | 0.3237 | 0.0645 | 0.4522 | -0.4066 | 0.1243 | -0.1890 |
| Cl7 | x | -0.6174 | -1.1099 | -0.5876 | 0.2313 | -0.4186 | -2.8149 |
| Cl7 | y | -1.6958 | -9.4017 | -0.6906 | 1.3253 | -0.2268 | -0.0500 |
| Cl7 | z | -0.5607 | -1.2084 | -1.3815 | -0.7763 | -0.5628 | 0.1470 |
| Cl8 | x | -0.0182 | -0.6299 | -0.5143 | 0.0888 | -0.6319 | 0.9569 |
| Cl8 | y | 1.3333 | 1.2125 | -0.3544 | 0.3838 | 0.1757 | -0.3000 |
| Cl8 | z | -0.6588 | 0.7918 | 0.1101 | 0.6132 | -0.2564 | -0.0203 |
| Cl9 | x | 1.1897 | 0.3233 | 0.1095 | -0.1085 | 0.2702 | 1.1043 |
| Cl9 | y | 1.1226 | 0.4884 | -0.3709 | 0.1087 | -0.0837 | 0.2647 |
| Cl9 | z | 0.4113 | 0.3677 | 0.3075 | -0.4237 | -0.0012 | 0.0112 |
| Cl10 | x | 3.7214 | 1.3093 | 1.0054 | -0.4537 | 0.4494 | -0.0106 |
| Cl10 | y | 1.4152 | -0.3852 | 0.5536 | -0.1834 | 0.1202 | 1.6586 |
| Cl10 | z | -0.7834 | -0.3459 | -1.1063 | 0.2974 | 1.9923 | 0.3582 |
| Cl11 | x | 0.2554 | -0.1694 | 0.2552 | -0.2938 | 0.0662 | 1.7713 |
| Cl11 | y | 1.7739 | 3.2411 | 0.1115 | 0.1261 | -0.1669 | 0.1180 |
| Cl11 | z | -0.0457 | 0.0226 | 0.9285 | 0.4422 | 0.7406 | -0.0774 |
| Cl12 | x | 0.9387 | -0.1420 | -0.3215 | 0.0769 | -0.0993 | -0.6780 |
| Cl12 | y | -0.7138 | -0.7820 | 0.2042 | -0.0823 | -0.1003 | -0.1765 |
| Cl12 | z | -0.2675 | 0.0246 | -0.7160 | 0.2279 | -0.3789 | -0.1228 |
| Cl13 | x | -4.4933 | -0.9884 | -1.8480 | 0.0328 | -0.3524 | -0.1252 |
| Cl13 | y | -1.6814 | 0.0777 | -0.2455 | 0.3702 | -0.8000 | -1.4697 |
| Cl13 | z | 1.3743 | -0.1192 | 2.1496 | -0.5518 | -1.0502 | -0.7673 |
| Cl14 | x | -0.1677 | 0.0516 | 0.0670 | -0.0337 | 0.3227 | -0.4714 |
| Cl14 | y | -0.5944 | -0.0488 | 0.0030 | -0.1840 | 0.0331 | 0.2161 |
| Cl14 | z | 0.3447 | -0.2179 | -0.0523 | 0.0483 | 0.1348 | -0.0521 |
| Cl15 | x | -0.0967 | -0.7136 | 0.0080 | 0.0969 | 0.1539 | 0.1671 |
| Cl15 | y | -0.0268 | -1.5043 | -0.0586 | -0.1221 | 0.1385 | -0.5748 |
| Cl15 | z | 0.0639 | -0.3159 | -1.1133 | 0.0861 | 0.1551 | 0.1550 |
| Cl16 | x | -1.0517 | -0.1183 | -0.0386 | 0.2593 | 1.4855 | 0.2436 |
| Cl16 | y | 0.3696 | 0.3261 | -0.0638 | 1.6172 | 0.3833 | -0.0084 |
| Cl16 | z | 1.0097 | 1.6831 | 8.0925 | -2.2381 | 0.7394 | -0.1253 |
| Cl17 | x | 1.1441 | -0.1325 | -0.0734 | 0.0867 | 0.1103 | -0.4060 |
| Cl17 | y | -0.5747 | -0.6294 | 0.3894 | 0.1898 | -0.1077 | -0.3790 |
| Cl17 | z | 0.1249 | 0.1828 | -1.1289 | 0.3529 | -0.1522 | -0.1300 |
| Cl18 | x | 0.7032 | 0.6620 | 0.2829 | -0.0909 | -0.7695 | -0.1028 |
| Cl18 | y | -0.1346 | 1.0254 | -0.0716 | -0.6222 | -0.1761 | 0.4665 |
| Cl18 | z | -1.2471 | -0.9647 | 0.0092 | -0.1649 | -0.1270 | -0.2482 |
| Cl19 | x | 0.1314 | -0.0007 | -0.1439 | -0.1383 | -0.1592 | 0.0618 |
| Cl19 | y | 0.1104 | 0.3252 | 0.2007 | 0.0428 | -0.1439 | -0.0568 |
| Cl19 | z | -0.1305 | 0.1442 | 0.1833 | -0.0432 | -0.1444 | -0.0983 |
| Cl20 | x | 0.2410 | -0.2116 | 0.1311 | -0.0730 | 0.1606 | 0.2174 |
| Cl20 | y | 0.1289 | -1.1478 | -0.0919 | 0.1278 | 0.0414 | -0.1436 |
| Cl20 | z | 0.2123 | 0.2016 | -1.4532 | 0.0363 | 0.0996 | 0.0014 |
| Cu1 | x | 1.0591 | -0.4115 | 0.1863 | -0.5509 | 0.8999 | -0.2343 |
| Cu1 | y | -0.7884 | 0.5357 | -1.1590 | -0.6734 | -0.5748 | -0.6300 |
| Cu1 | z | 0.8026 | -0.7253 | -0.5949 | -0.5270 | 0.1807 | -0.8580 |
| Ga1 | x | -0.1538 | 0.0531 | -0.7331 | 0.4614 | 0.7146 | -0.1241 |
| Ga1 | y | 0.0102 | 1.7905 | 0.8641 | -1.0221 | -0.0044 | -0.2286 |
| Ga1 | z | 0.6516 | -0.6448 | -0.3855 | 0.8611 | -0.8516 | 0.0223 |
| Ag1 | x | -3.4970 | 0.7343 | 0.7975 | 0.0898 | -1.6704 | 1.8325 |
| Ag1 | y | 0.6538 | 3.9159 | -0.1668 | -0.6262 | 0.5119 | -0.2621 |
| Ag1 | z | -0.7413 | 1.1293 | -3.1274 | 1.3307 | -0.7009 | 0.4319 |
| Cs1 | x | -0.0066 | 0.2097 | -0.3714 | -0.2757 | 0.4486 | 1.0718 |
| Cs1 | y | 1.5805 | -1.2902 | 0.1396 | 0.3314 | -0.2719 | 0.2613 |
| Cs1 | z | 0.1917 | 0.3828 | -0.7467 | 0.2839 | -0.4135 | -0.2382 |
| Cs2 | x | 0.6107 | 0.3080 | -0.2933 | 0.1488 | 0.1922 | -0.1736 |
| Cs2 | y | -0.3796 | 0.2070 | 0.0193 | -0.6206 | 0.4066 | 0.3967 |
| Cs2 | z | 0.0816 | -0.6415 | -0.1929 | -0.0522 | -0.2684 | 0.3710 |
| Cs3 | x | 0.1758 | -0.8170 | 0.6837 | -0.2279 | -0.1539 | 0.3574 |
| Cs3 | y | 0.0530 | -0.2671 | 0.3268 | 0.2006 | -0.3169 | -0.8996 |
| Cs3 | z | -0.1809 | 0.5026 | 0.0809 | 0.1795 | 0.6662 | -0.6213 |
| Cs4 | x | -0.3069 | 0.0236 | 0.4639 | 0.5168 | -0.2726 | -1.2894 |
| Cs4 | y | -1.3545 | 0.2182 | -0.0997 | 0.2553 | 0.7837 | -0.1823 |
| Cs4 | z | 0.0487 | -0.2626 | -0.1156 | 0.2121 | 0.3592 | 0.8021 |
| Cs5 | x | -0.5017 | -0.2073 | -0.0100 | -0.5761 | -0.0112 | 0.6566 |
| Cs5 | y | 0.3102 | -0.3865 | -0.3625 | -0.0701 | -0.6842 | -0.1248 |
| Cs5 | z | -0.1773 | 0.1171 | 0.6274 | -0.3822 | -0.0022 | -0.5973 |
| Cs6 | x | 0.2853 | 0.7033 | -0.5631 | 0.6920 | 0.2697 | -0.2569 |
| Cs6 | y | 0.0713 | 0.8761 | 0.2183 | -0.7515 | 0.7927 | 0.7837 |
| Cs6 | z | 0.6595 | -0.4919 | 1.0806 | -0.2666 | -0.4523 | 0.8860 |
| Cs7 | x | -0.6487 | -0.3478 | 0.1862 | -0.4769 | 0.4103 | -0.1625 |
| Cs7 | y | -0.2523 | -0.3581 | -0.6490 | 0.2906 | -0.6817 | -0.2749 |
| Cs7 | z | -0.1123 | -0.0017 | -1.0998 | -0.1947 | 0.4083 | -0.5200 |
| Cs8 | x | 0.4408 | -0.0094 | -0.0254 | 0.6748 | -0.5327 | -0.3787 |
| Cs8 | y | -0.6635 | 0.1923 | 0.1242 | 0.3204 | 0.8494 | -0.2982 |
| Cs8 | z | -0.4120 | 0.0660 | 0.0362 | 0.1651 | 0.2609 | 0.7107 |

Summing over the atoms with a mode's eigenvector, over the roots of the masses, gives its Raman tensor, in Å²/√amu. A degenerate mode has one for each partner.

| cm⁻¹ | Symmetry | xx | yy | zz | yz | xz | xy |
| --- | --- | --- | --- | --- | --- | --- | --- |
| 25.7 | A | 0.065 | -0.075 | 0.117 | -0.028 | 0.005 | 0.021 |
| 27.6 | A | -0.004 | 0.113 | 0.003 | 0.006 | 0.010 | 0.053 |
| 32.2 | A | 0.018 | 0.033 | 0.043 | 0.021 | -0.003 | -0.057 |
| 34.3 | A | -0.004 | 0.016 | 0.033 | -0.047 | -0.014 | 0.014 |
| 36.2 | A | -0.031 | 0.022 | -0.105 | 0.053 | 0.051 | 0.015 |
| 38.9 | A | -0.095 | -0.099 | 0.064 | -0.022 | 0.052 | 0.037 |
| 41.5 | A | -0.135 | 0.064 | 0.018 | 0.036 | -0.001 | -0.012 |
| 41.9 | A | 0.026 | -0.017 | 0.065 | -0.013 | 0.067 | 0.061 |
| 44.2 | A | -0.013 | 0.024 | -0.040 | 0.038 | -0.031 | 0.017 |
| 44.9 | A | 0.148 | 0.034 | 0.061 | -0.019 | 0.024 | -0.110 |
| 46.4 | A | 0.021 | -0.020 | -0.103 | -0.003 | 0.027 | -0.079 |
| 48.6 | A | -0.063 | -0.110 | 0.052 | -0.030 | 0.043 | 0.050 |
| 48.9 | A | -0.061 | 0.004 | 0.015 | 0.039 | 0.010 | -0.033 |
| 50.1 | A | -0.114 | 0.062 | 0.063 | -0.023 | 0.032 | 0.014 |
| 52.3 | A | -0.032 | 0.058 | -0.014 | 0.019 | 0.085 | -0.050 |
| 52.9 | A | 0.047 | -0.180 | -0.085 | 0.068 | 0.036 | -0.128 |
| 54.1 | A | 0.067 | -0.041 | 0.038 | -0.003 | 0.079 | -0.029 |
| 54.9 | A | -0.092 | 0.104 | -0.143 | 0.073 | -0.076 | 0.012 |
| 56.1 | A | -0.027 | 0.003 | -0.071 | 0.001 | 0.069 | -0.055 |
| 56.8 | A | -0.049 | 0.023 | -0.083 | 0.034 | 0.045 | 0.036 |
| 57.8 | A | -0.052 | 0.147 | -0.064 | -0.025 | 0.004 | -0.021 |
| 59.5 | A | -0.004 | -0.110 | 0.071 | 0.018 | -0.007 | 0.051 |
| 61.6 | A | -0.081 | 0.045 | -0.022 | -0.037 | -0.100 | 0.050 |
| 62.1 | A | 0.066 | -0.066 | 0.033 | 0.051 | 0.005 | 0.040 |
| 63.5 | A | -0.092 | -0.118 | 0.060 | 0.001 | 0.145 | -0.033 |
| 65.3 | A | -0.039 | 0.136 | -0.178 | -0.056 | 0.032 | 0.036 |
| 67.3 | A | 0.157 | -0.073 | -0.021 | 0.006 | -0.001 | -0.042 |
| 68.1 | A | -0.076 | 0.090 | 0.092 | -0.007 | -0.060 | 0.041 |
| 70.5 | A | -0.225 | 0.119 | 0.025 | -0.009 | -0.099 | -0.027 |
| 72.5 | A | -0.097 | 0.117 | 0.072 | -0.032 | -0.112 | 0.024 |
| 74.1 | A | 0.149 | -0.265 | 0.197 | -0.046 | -0.025 | 0.048 |
| 75.1 | A | 0.218 | -0.013 | -0.070 | 0.056 | 0.044 | -0.124 |
| 76.7 | A | 0.006 | 0.322 | -0.280 | 0.061 | -0.025 | -0.013 |
| 78.7 | A | -0.067 | 0.055 | 0.042 | -0.004 | 0.001 | 0.044 |
| 80.0 | A | 0.065 | 0.099 | 0.011 | 0.049 | -0.091 | 0.025 |
| 81.2 | A | 0.046 | -0.054 | -0.061 | -0.022 | -0.028 | 0.006 |
| 82.9 | A | 0.016 | 0.056 | -0.053 | 0.028 | 0.033 | -0.088 |
| 83.9 | A | 0.052 | 0.048 | -0.107 | -0.022 | -0.009 | -0.052 |
| 87.1 | A | -0.058 | 0.077 | -0.076 | 0.009 | -0.050 | -0.079 |
| 87.7 | A | 0.181 | -0.019 | -0.075 | -0.100 | 0.060 | -0.010 |
| 90.2 | A | -0.080 | -0.188 | 0.287 | -0.103 | -0.005 | 0.015 |
| 90.5 | A | 0.055 | -0.057 | -0.027 | 0.014 | -0.051 | -0.003 |
| 92.0 | A | -0.087 | -0.130 | 0.154 | -0.032 | -0.037 | -0.032 |
| 93.8 | A | 0.029 | 0.106 | -0.083 | 0.074 | -0.024 | 0.000 |
| 94.5 | A | 0.070 | -0.006 | -0.106 | -0.007 | -0.036 | -0.114 |
| 97.5 | A | 0.141 | -0.021 | -0.040 | 0.021 | -0.046 | -0.053 |
| 98.2 | A | -0.122 | -0.041 | 0.057 | 0.046 | -0.063 | -0.076 |
| 99.5 | A | -0.027 | -0.130 | 0.004 | 0.066 | -0.054 | -0.081 |
| 100.5 | A | 0.057 | -0.075 | 0.020 | 0.093 | 0.050 | 0.004 |
| 102.0 | A | -0.048 | 0.096 | -0.147 | -0.002 | 0.059 | 0.058 |
| 103.6 | A | 0.212 | 0.027 | 0.089 | -0.054 | 0.181 | 0.042 |
| 104.9 | A | -0.010 | 0.076 | -0.169 | 0.010 | -0.080 | -0.025 |
| 106.0 | A | 0.022 | -0.179 | 0.013 | 0.027 | -0.016 | -0.111 |
| 109.3 | A | 0.123 | 0.084 | -0.072 | 0.003 | 0.054 | -0.003 |
| 109.8 | A | -0.073 | 0.108 | -0.165 | 0.031 | 0.017 | -0.008 |
| 111.0 | A | 0.089 | -0.058 | -0.163 | 0.081 | -0.050 | -0.031 |
| 111.9 | A | 0.070 | 0.053 | 0.078 | -0.059 | 0.034 | 0.048 |
| 114.1 | A | 0.029 | 0.162 | -0.131 | 0.027 | -0.028 | -0.143 |
| 115.4 | A | 0.033 | -0.036 | 0.021 | 0.021 | 0.007 | 0.008 |
| 118.2 | A | 0.099 | 0.105 | -0.119 | 0.024 | -0.212 | -0.173 |
| 118.6 | A | 0.064 | 0.131 | 0.109 | -0.081 | 0.087 | -0.038 |
| 119.8 | A | 0.127 | -0.028 | -0.244 | 0.051 | 0.082 | 0.067 |
| 120.8 | A | 0.000 | -0.179 | -0.149 | 0.002 | -0.118 | -0.135 |
| 123.7 | A | -0.015 | -0.073 | 0.257 | 0.007 | -0.113 | -0.274 |
| 125.0 | A | 0.137 | -0.046 | 0.105 | -0.035 | 0.066 | -0.139 |
| 126.6 | A | -0.180 | -0.109 | 0.075 | 0.054 | 0.042 | 0.148 |
| 129.6 | A | -0.123 | -0.074 | 0.078 | -0.027 | -0.072 | -0.013 |
| 129.9 | A | 0.010 | -0.047 | 0.155 | -0.036 | -0.055 | -0.207 |
| 130.7 | A | -0.059 | 0.171 | -0.021 | 0.019 | -0.078 | -0.150 |
| 133.2 | A | 0.055 | 0.167 | 0.015 | -0.126 | -0.044 | 0.065 |
| 136.9 | A | 0.100 | -0.119 | -0.061 | -0.042 | -0.054 | 0.037 |
| 139.1 | A | -0.116 | -0.068 | 0.213 | -0.076 | 0.071 | -0.221 |
| 140.1 | A | -0.023 | -0.009 | -0.044 | -0.062 | 0.103 | 0.050 |
| 141.7 | A | 0.075 | 0.050 | -0.023 | -0.084 | -0.056 | -0.168 |
| 143.6 | A | 0.293 | 0.016 | 0.066 | -0.063 | -0.016 | 0.105 |
| 144.5 | A | -0.064 | 0.198 | 0.064 | -0.135 | 0.036 | -0.082 |
| 146.6 | A | 0.133 | 0.108 | 0.051 | 0.024 | -0.007 | -0.163 |
| 148.3 | A | 0.047 | 0.176 | 0.006 | -0.108 | 0.059 | 0.080 |
| 149.7 | A | 0.007 | -0.171 | -0.232 | 0.160 | 0.067 | -0.047 |
| 152.3 | A | 0.098 | -0.158 | -0.008 | -0.115 | 0.155 | 0.090 |
| 152.6 | A | -0.127 | -0.092 | 0.049 | 0.032 | -0.092 | -0.094 |
| 156.6 | A | -0.413 | -0.225 | 0.122 | 0.026 | -0.047 | -0.068 |
| 158.2 | A | 0.046 | -0.001 | 0.123 | -0.092 | -0.009 | -0.093 |
| 160.4 | A | 0.208 | 0.060 | 0.090 | -0.138 | -0.205 | 0.046 |
| 161.9 | A | -0.061 | 0.144 | 0.006 | -0.091 | -0.101 | 0.179 |
| 163.4 | A | 0.007 | 0.135 | 0.131 | -0.034 | 0.088 | -0.002 |
| 165.7 | A | 0.050 | 0.048 | 0.060 | -0.020 | 0.018 | -0.154 |
| 167.6 | A | 0.218 | 0.171 | 0.019 | -0.033 | -0.058 | 0.004 |
| 169.5 | A | 0.009 | 0.181 | 0.191 | -0.007 | 0.065 | -0.216 |
| 169.7 | A | -0.209 | -0.133 | -0.003 | -0.006 | -0.015 | 0.184 |
| 174.1 | A | -0.093 | -0.042 | -0.060 | -0.077 | -0.007 | 0.069 |
| 174.4 | A | -0.127 | 0.122 | 0.129 | 0.010 | 0.009 | -0.103 |
| 177.9 | A | -0.446 | -0.121 | -0.168 | -0.081 | -0.066 | 0.098 |
| 182.2 | A | -0.495 | -0.667 | -0.650 | 0.099 | -0.185 | -0.129 |
| 186.6 | A | -0.187 | -0.270 | -0.241 | 0.047 | 0.035 | -0.067 |
| 188.7 | A | 0.111 | 0.019 | 0.052 | -0.013 | -0.004 | 0.066 |
| 190.7 | A | -0.133 | -0.098 | -0.122 | -0.027 | -0.009 | -0.078 |
| 193.4 | A | -0.269 | -0.194 | -0.569 | 0.094 | 0.113 | -0.001 |
| 195.5 | A | -0.282 | -0.314 | -0.103 | -0.124 | -0.086 | 0.025 |
| 198.6 | A | -0.089 | 0.166 | -0.029 | -0.061 | 0.025 | -0.012 |
| 199.4 | A | -0.239 | -0.038 | 0.140 | 0.022 | 0.016 | 0.045 |
| 202.8 | A | -0.039 | 0.068 | 0.028 | -0.014 | 0.104 | -0.005 |
| 204.1 | A | -0.132 | 0.122 | -0.014 | 0.041 | 0.014 | -0.015 |
| 207.8 | A | -0.138 | -0.143 | 0.111 | 0.025 | -0.016 | -0.056 |
| 211.7 | A | -0.084 | 0.143 | -0.015 | -0.067 | 0.003 | 0.055 |
| 218.2 | A | 0.049 | -0.119 | -0.350 | -0.047 | -0.040 | -0.174 |
| 218.9 | A | 0.056 | 0.107 | 0.095 | 0.009 | -0.038 | -0.044 |
| 220.8 | A | 0.165 | -0.048 | 0.033 | 0.026 | 0.044 | 0.072 |
| 228.8 | A | -0.167 | -0.040 | 0.030 | -0.015 | 0.006 | -0.060 |
| 237.0 | A | 0.075 | 0.656 | -0.712 | 0.157 | -0.130 | 0.025 |
| 248.3 | A | 0.031 | 0.039 | 0.148 | -0.026 | -0.030 | -0.052 |
| 263.2 | A | -0.546 | 0.171 | -0.144 | 0.021 | 0.067 | 0.000 |
| 283.1 | A | 0.377 | 1.146 | 0.707 | -0.369 | 0.080 | 0.012 |
| 286.7 | A | 0.029 | 0.266 | -0.104 | 0.009 | 0.092 | 0.037 |
| 300.9 | A | -0.214 | -0.061 | 0.104 | -0.025 | -0.001 | 0.209 |
| 373.2 | A | 0.124 | 0.217 | -0.068 | 0.011 | 0.012 | -0.017 |
| 400.1 | A | -0.226 | -0.078 | 0.065 | 0.045 | -0.087 | -0.094 |

### The lines of a powder

A powder sees only a tensor's mean a and its anisotropy γ, summed in squares over any partners. The activity, here for each primitive cell, is 45a² + 7γ², and the depolarisation ratio is 3γ²/(45a² + 4γ²), which is 0.75 unless the mode keeps the whole symmetry. For the strongest line, at 182 cm⁻¹ (A), a² = 0.3648 and γ² = 0.2093 Å⁴/amu, so 45a² + 7γ² = 17.88. A line's area is the activity times (ν₀ − ν)⁴ (n + 1)/ν, where ν₀ is the laser's 18,797 cm⁻¹ and n is the mode's occupation, here 0.716 at 300 K. These modes include polar ones. Light that is sent straight back makes a wave along its own path, whose field mixes those modes and moves some of their scattering to other frequencies. So the waves were found for 300 directions, and each one's scattering was shared among the modes that it is made of, with a weight of 1/(1 + (Δ/15 cm⁻¹)⁴) for its distance Δ from each. That usually lowers a polar line's activity, and mixing can raise it. The depolarisation ratios are those of the plain tensors. For this line the activity that is seen becomes 15.38. As the share of the light that is sent straight back, this line's is 8.73 × 10⁻⁹ per cm and steradian.

| cm⁻¹ | Symmetry | a² | γ² | Activity (Å⁴/amu) | Activity seen | Depolarisation | Area (strongest = 100) | Kinetic energy and motion |
| --- | --- | --- | --- | --- | --- | --- | --- | --- |
| 25.7 | A | 0.0013 | 0.0334 | 0.291 | 0.293 | 0.52 | 70.5 | Cs 52%, Cl 22% |
| 27.6 | A | 0.0014 | 0.0216 | 0.214 | 0.212 | 0.44 | 44.1 | Cs 63%, Cl 25% |
| 32.2 | A | 0.0010 | 0.0114 | 0.123 | 0.116 | 0.38 | 17.9 | Cs 55%, Cl 29% |
| 34.3 | A | 0.0002 | 0.0089 | 0.0732 | 0.0895 | 0.58 | 12.2 | Cs 52%, Cl 26% |
| 36.2 | A | 0.0014 | 0.0289 | 0.267 | 0.253 | 0.48 | 31.2 | Cs 61%, Cl 24% |
| 38.9 | A | 0.0019 | 0.0395 | 0.362 | 0.354 | 0.49 | 38.1 | Cs 53%, Cl 20% |
| 41.5 | A | 0.0003 | 0.0368 | 0.271 | 0.266 | 0.69 | 25.3 | Cs 68%, Cl 15% |
| 41.9 | A | 0.0006 | 0.0301 | 0.239 | 0.242 | 0.61 | 22.5 | Cs 68%, Cl 20% |
| 44.2 | A | 0.0001 | 0.0112 | 0.0828 | 0.0963 | 0.69 | 8.1 | Cs 62%, Cl 21% |
| 44.9 | A | 0.0066 | 0.0500 | 0.646 | 0.655 | 0.30 | 53.5 | Cs 65%, Cl 21% |
| 46.4 | A | 0.0012 | 0.0329 | 0.282 | 0.275 | 0.54 | 21.2 | Cs 77% |
| 48.6 | A | 0.0016 | 0.0365 | 0.329 | 0.334 | 0.50 | 23.5 | Cs 77% |
| 48.9 | A | 0.0002 | 0.0133 | 0.102 | 0.0990 | 0.64 | 6.9 | Cs 66%, Cl 18% |
| 50.1 | A | 0 | 0.0364 | 0.255 | 0.258 | 0.75 | 17.1 | Cs 79% |
| 52.3 | A | 0 | 0.0368 | 0.258 | 0.260 | 0.75 | 15.9 | Cs 71%, Cl 16% |
| 52.9 | A | 0.0053 | 0.106 | 0.983 | 0.979 | 0.48 | 58.7 | Cs 56%, Cl 16% |
| 54.1 | A | 0.0004 | 0.0307 | 0.235 | 0.226 | 0.65 | 12.9 | Cs 68% |
| 54.9 | A | 0.0019 | 0.0848 | 0.679 | 0.649 | 0.60 | 36.3 | Cs 60%, Cl 18% |
| 56.1 | A | 0.0010 | 0.0273 | 0.237 | 0.255 | 0.53 | 13.7 | Cs 62%, Cl 21% |
| 56.8 | A | 0.0013 | 0.0224 | 0.216 | 0.199 | 0.45 | 10.4 | Cs 40%, Cl 24%, Cu 17% |
| 57.8 | A | 0.0001 | 0.0453 | 0.322 | 0.380 | 0.73 | 19.3 | Cs 54%, Cl 22% |
| 59.5 | A | 0.0002 | 0.0335 | 0.244 | 0.200 | 0.70 | 9.6 | Cs 69% |
| 61.6 | A | 0.0004 | 0.0538 | 0.393 | 0.368 | 0.70 | 16.5 | Cs 62%, Cl 19% |
| 62.1 | A | 0.0001 | 0.0266 | 0.192 | 0.207 | 0.71 | 9.2 | Cs 62%, Cl 27% |
| 63.5 | A | 0.0025 | 0.0941 | 0.770 | 0.806 | 0.58 | 34.3 | Cs 45%, Cl 24% |
| 65.3 | A | 0.0007 | 0.0905 | 0.667 | 0.635 | 0.69 | 25.6 | Cs 75% |
| 67.3 | A | 0.0004 | 0.0491 | 0.364 | 0.368 | 0.68 | 14.0 | Cs 57%, Cl 16% |
| 68.1 | A | 0.0012 | 0.0441 | 0.365 | 0.372 | 0.57 | 13.9 | Cs 47%, Cl 28%, Na 15% |
| 70.5 | A | 0.0007 | 0.127 | 0.922 | 1.03 | 0.70 | 36.1 | Cl 45%, Cs 20% |
| 72.5 | A | 0.0009 | 0.0807 | 0.607 | 0.552 | 0.66 | 18.3 | Cl 43%, Cs 28%, Na 17% |
| 74.1 | A | 0.0007 | 0.208 | 1.49 | 1.79 | 0.72 | 56.9 | Cl 44%, Cs 24%, Ga 17% |
| 75.1 | A | 0.0020 | 0.131 | 1.01 | 1.13 | 0.64 | 35.0 | Cl 44%, Cs 18%, Na 17% |
| 76.7 | A | 0.0003 | 0.287 | 2.02 | 1.44 | 0.74 | 43.2 | Cl 44%, Cs 28% |
| 78.7 | A | 0.0001 | 0.0194 | 0.140 | 0.310 | 0.71 | 8.9 | Cl 46%, Na 31%, Cs 19% |
| 80.0 | A | 0.0034 | 0.0401 | 0.435 | 0.373 | 0.38 | 10.3 | Cl 37%, Na 32% |
| 81.2 | A | 0.0005 | 0.0145 | 0.126 | 0.144 | 0.53 | 3.9 | Cl 52%, Na 26% |
| 82.9 | A | 0 | 0.0379 | 0.267 | 0.288 | 0.74 | 7.5 | Cl 52%, Na 27% |
| 83.9 | A | 0 | 0.0344 | 0.241 | 0.242 | 0.75 | 6.1 | Cl 60%, Cs 18%, Na 17% |
| 87.1 | A | 0.0004 | 0.0472 | 0.346 | 0.352 | 0.69 | 8.3 | Cl 66% |
| 87.7 | A | 0.0009 | 0.0958 | 0.709 | 0.651 | 0.68 | 15.2 | Cl 64%, Na 17% |
| 90.2 | A | 0 | 0.218 | 1.53 | 1.48 | 0.75 | 32.9 | Cl 68% |
| 90.5 | A | 0.0001 | 0.0185 | 0.133 | 0.403 | 0.71 | 8.9 | Cl 60%, Na 23% |
| 92.0 | A | 0.0004 | 0.0805 | 0.584 | 0.483 | 0.71 | 10.4 | Cl 66%, Na 17% |
| 93.8 | A | 0.0003 | 0.0454 | 0.332 | 0.304 | 0.70 | 6.3 | Cl 59%, Na 21%, Cs 17% |
| 94.5 | A | 0.0002 | 0.0662 | 0.472 | 0.388 | 0.73 | 7.9 | Cl 73% |
| 97.5 | A | 0.0007 | 0.0454 | 0.350 | 0.381 | 0.64 | 7.4 | Cl 73%, Na 17% |
| 98.2 | A | 0.0012 | 0.0597 | 0.474 | 0.489 | 0.61 | 9.3 | Cl 70%, Na 15% |
| 99.5 | A | 0.0026 | 0.0562 | 0.510 | 0.526 | 0.49 | 9.8 | Cl 63%, Na 22% |
| 100.5 | A | 0 | 0.0475 | 0.332 | 0.511 | 0.75 | 9.3 | Cl 63%, Na 24% |
| 102.0 | A | 0.0011 | 0.0657 | 0.509 | 0.636 | 0.63 | 11.3 | Cl 63%, Na 29% |
| 103.6 | A | 0.0120 | 0.139 | 1.51 | 1.05 | 0.38 | 18.2 | Cl 67%, Na 19% |
| 104.9 | A | 0.0012 | 0.0676 | 0.526 | 0.688 | 0.63 | 11.6 | Cl 62%, Na 26% |
| 106.0 | A | 0.0023 | 0.0786 | 0.653 | 0.525 | 0.56 | 8.7 | Cl 72%, Na 21% |
| 109.3 | A | 0.0020 | 0.0408 | 0.376 | 0.392 | 0.48 | 6.2 | Cl 65%, Na 26% |
| 109.8 | A | 0.0019 | 0.0617 | 0.517 | 0.445 | 0.56 | 6.9 | Cl 82% |
| 111.0 | A | 0.0019 | 0.0781 | 0.633 | 0.665 | 0.59 | 10.2 | Cl 64%, Na 27% |
| 111.9 | A | 0.0045 | 0.0215 | 0.353 | 0.417 | 0.22 | 6.3 | Cl 70%, Na 19% |
| 114.1 | A | 0.0004 | 0.130 | 0.929 | 0.886 | 0.73 | 12.9 | Cl 73%, Na 20% |
| 115.4 | A | 0 | 0.0058 | 0.0425 | 0.0733 | 0.70 | 1.0 | Cl 70%, Na 23% |
| 118.2 | A | 0.0008 | 0.275 | 1.96 | 1.86 | 0.73 | 25.5 | Cl 73%, Na 22% |
| 118.6 | A | 0.0103 | 0.0502 | 0.815 | 1.30 | 0.23 | 17.7 | Cl 65%, Na 24% |
| 119.8 | A | 0.0023 | 0.146 | 1.12 | 1.30 | 0.64 | 17.4 | Cl 72%, Na 19% |
| 120.8 | A | 0.0120 | 0.124 | 1.41 | 1.14 | 0.36 | 15.0 | Cl 72%, Na 18% |
| 123.7 | A | 0.0032 | 0.357 | 2.64 | 1.87 | 0.68 | 23.6 | Cl 68%, Na 27% |
| 125.0 | A | 0.0043 | 0.104 | 0.917 | 1.14 | 0.51 | 14.1 | Cl 73%, Na 21% |
| 126.6 | A | 0.0051 | 0.132 | 1.15 | 1.48 | 0.52 | 18.0 | Cl 79% |
| 129.6 | A | 0.0016 | 0.0512 | 0.429 | 0.488 | 0.56 | 5.7 | Cl 79% |
| 129.9 | A | 0.0015 | 0.174 | 1.29 | 0.969 | 0.68 | 11.2 | Cl 75%, Na 18% |
| 130.7 | A | 0.0009 | 0.132 | 0.967 | 1.09 | 0.70 | 12.6 | Cl 76%, Na 17% |
| 133.2 | A | 0.0062 | 0.0848 | 0.873 | 0.785 | 0.41 | 8.7 | Cl 74%, Na 17% |
| 136.9 | A | 0.0007 | 0.0568 | 0.429 | 0.440 | 0.66 | 4.7 | Cl 77% |
| 139.1 | A | 0.0001 | 0.275 | 1.93 | 1.73 | 0.75 | 17.9 | Cl 75%, Na 18% |
| 140.1 | A | 0.0006 | 0.0517 | 0.391 | 0.714 | 0.66 | 7.3 | Cl 86% |
| 141.7 | A | 0.0012 | 0.123 | 0.915 | 0.816 | 0.68 | 8.1 | Cl 66%, Na 30% |
| 143.6 | A | 0.0156 | 0.111 | 1.48 | 1.45 | 0.29 | 14.1 | Cl 72%, Na 24% |
| 144.5 | A | 0.0044 | 0.131 | 1.11 | 0.955 | 0.54 | 9.2 | Cl 74% |
| 146.6 | A | 0.0094 | 0.0869 | 1.03 | 1.01 | 0.34 | 9.5 | Cl 72%, Na 22% |
| 148.3 | A | 0.0059 | 0.0882 | 0.882 | 1.11 | 0.43 | 10.2 | Cl 76%, Na 16% |
| 149.7 | A | 0.0174 | 0.143 | 1.79 | 1.41 | 0.32 | 12.8 | Cl 69%, Na 24% |
| 152.3 | A | 0.0005 | 0.186 | 1.33 | 1.36 | 0.73 | 12.0 | Cl 89% |
| 152.6 | A | 0.0032 | 0.0807 | 0.709 | 0.980 | 0.52 | 8.6 | Cl 67%, Na 30% |
| 156.6 | A | 0.0296 | 0.243 | 3.04 | 2.76 | 0.32 | 23.1 | Cl 81% |
| 158.2 | A | 0.0032 | 0.0631 | 0.584 | 1.20 | 0.48 | 9.9 | Cl 79% |
| 160.4 | A | 0.0143 | 0.208 | 2.09 | 1.55 | 0.42 | 12.5 | Cl 70%, Na 27% |
| 161.9 | A | 0.0009 | 0.184 | 1.33 | 1.32 | 0.71 | 10.4 | Cl 54%, Na 44% |
| 163.4 | A | 0.0082 | 0.0425 | 0.669 | 0.723 | 0.24 | 5.7 | Cl 80% |
| 165.7 | A | 0.0028 | 0.0735 | 0.638 | 0.774 | 0.53 | 5.9 | Cl 70%, Na 25% |
| 167.6 | A | 0.0185 | 0.0458 | 1.15 | 1.16 | 0.14 | 8.7 | Cl 67%, Na 29% |
| 169.5 | A | 0.0161 | 0.184 | 2.01 | 1.67 | 0.38 | 12.3 | Cl 66%, Na 32% |
| 169.7 | A | 0.0132 | 0.135 | 1.54 | 1.67 | 0.36 | 12.3 | Cl 56%, Na 41% |
| 174.1 | A | 0.0042 | 0.0341 | 0.429 | 1.06 | 0.31 | 7.4 | Cl 61%, Na 33% |
| 174.4 | A | 0.0017 | 0.0965 | 0.752 | 1.34 | 0.63 | 9.4 | Cl 54%, Na 42% |
| 177.9 | A | 0.0601 | 0.155 | 3.79 | 3.44 | 0.14 | 23.3 | Cl 63%, Na 30% |
| 182.2 | A | 0.365 | 0.209 | 17.9 | 15.4 | 0.04 | 100.0 | Cl 62%, Na 17%, Ga 16% |
| 186.6 | A | 0.0541 | 0.0295 | 2.64 | 3.05 | 0.03 | 19.1 | Cl 57%, Na 38% |
| 188.7 | A | 0.0037 | 0.0204 | 0.308 | 1.55 | 0.25 | 9.5 | Na 69%, Cl 30% |
| 190.7 | A | 0.0138 | 0.0217 | 0.772 | 2.01 | 0.09 | 12.1 | Na 67%, Cl 31% |
| 193.4 | A | 0.119 | 0.183 | 6.61 | 4.16 | 0.09 | 24.5 | Na 49%, Cl 46% |
| 195.5 | A | 0.0543 | 0.109 | 3.21 | 2.68 | 0.11 | 15.5 | Cl 67%, Na 24% |
| 198.6 | A | 0.0003 | 0.0666 | 0.478 | 0.624 | 0.72 | 3.5 | Cl 46%, Na 43% |
| 199.4 | A | 0.0021 | 0.116 | 0.908 | 1.07 | 0.62 | 6.0 | Na 52%, Cl 45% |
| 202.8 | A | 0.0004 | 0.0420 | 0.310 | 0.628 | 0.68 | 3.4 | Na 65%, Cl 32% |
| 204.1 | A | 0.0001 | 0.0548 | 0.386 | 0.524 | 0.74 | 2.8 | Na 55%, Cl 39% |
| 207.8 | A | 0.0032 | 0.0748 | 0.668 | 0.668 | 0.51 | 3.5 | Na 61%, Cl 37% |
| 211.7 | A | 0.0002 | 0.0635 | 0.454 | 0.724 | 0.72 | 3.7 | Na 59%, Cl 39% |
| 218.2 | A | 0.0197 | 0.223 | 2.44 | 1.65 | 0.38 | 8.0 | Cl 60%, Na 32% |
| 218.9 | A | 0.0074 | 0.0125 | 0.421 | 0.888 | 0.10 | 4.3 | Na 59%, Cl 39% |
| 220.8 | A | 0.0025 | 0.0583 | 0.522 | 0.781 | 0.50 | 3.7 | Cl 51%, Na 44% |
| 228.8 | A | 0.0035 | 0.0416 | 0.447 | 1.04 | 0.39 | 4.7 | Na 62%, Cl 36% |
| 237.0 | A | 0 | 1.54 | 10.8 | 7.91 | 0.75 | 33.6 | Cl 62%, Ga 29%; stretches Ga–Cl |
| 248.3 | A | 0.0053 | 0.0257 | 0.418 | 2.01 | 0.23 | 7.9 | Na 61%, Cl 39% |
| 263.2 | A | 0.0299 | 0.402 | 4.16 | 4.52 | 0.41 | 16.2 | Cl 89%; stretches Cu–Cl |
| 283.1 | A | 0.553 | 0.876 | 31.0 | 25.7 | 0.09 | 82.7 | Cl 49%, Ga 43%; stretches Ga–Cl |
| 286.7 | A | 0.0040 | 0.135 | 1.13 | 3.91 | 0.56 | 12.3 | Cl 62%, Cu 34%; stretches Cu–Cl out of phase |
| 300.9 | A | 0.0033 | 0.209 | 1.61 | 2.07 | 0.64 | 6.1 | Li 87% |
| 373.2 | A | 0.0083 | 0.0650 | 0.829 | 0.890 | 0.31 | 1.9 | Li 91% |
| 400.1 | A | 0.0063 | 0.119 | 1.12 | 1.12 | 0.47 | 2.2 | Li 91% |

The Raman tensors are static ones, which hold for a laser well below the crystal's electronic transitions. On its k-mesh, r²SCAN+rVV10 gives 3.11 eV for both the gap and the smallest direct gap. The r²SCAN run for the field gives a gap of 3.10 eV on its own mesh. HSE06 gives 4.36 eV, on the mesh of its run in a field. The laser's 2.33 eV is 0.77 eV below the smallest calculated gap, where the approach to resonance can already strengthen some lines more than others.

These gaps are only a guide to where absorption starts, since semilocal functionals tend to make gaps too small, a k-mesh can miss the band edges, and excitons are left out. The modes' frequencies and symmetries don't depend on the laser, but the strengths are those of scattering far from resonance, and a spectrum measured with this laser may have different ones.

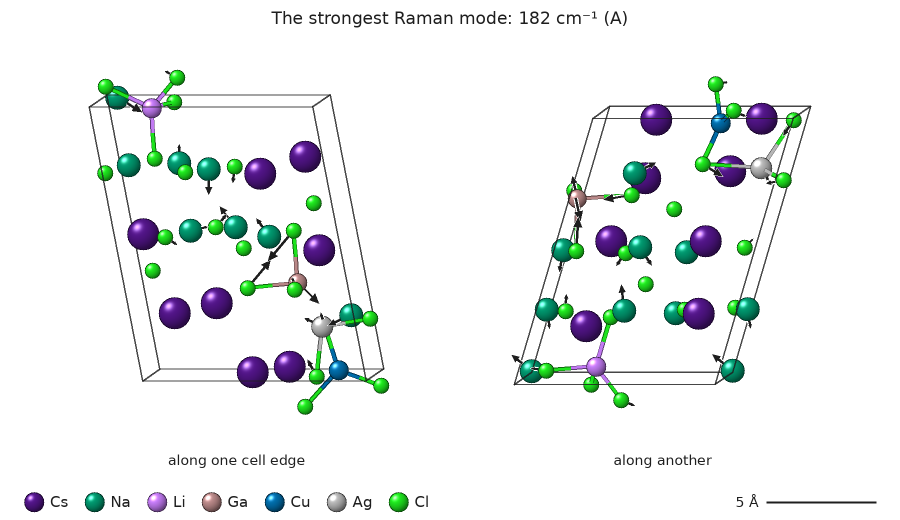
The strongest Raman mode of polymorph F2 of Cs8Na8LiGaCuAgCl20, at 182 cm⁻¹ (A). Its kinetic energy and motion: Cl 62%, Na 17%, Ga 16%. The arrows give the atoms' displacements, much enlarged and seen along two edges of the cell. Those under 15% of the largest are left out.

With each line a Lorentzian of 6 cm⁻¹, an assumed width, the spectrum's peaks are as follows, in % of the tallest.

| cm⁻¹ | Height |
| --- | --- |
| 26 | 68.3 |
| 45 | 86.0 |
| 54 | 100.0 |
| 64 | 72.2 |
| 74 | 96.7 |
| 90 | 50.5 |
| 103 | 41.4 |
| 111 | 34.8 |
| 119 | 54.9 |
| 144 | 33.7 |
| 149 | 32.9 |
| 157 | 34.1 |
| 170 | 31.5 |
| 182 | 70.2 |
| 193 | 34.0 |
| 219 | 11.3 |
| 237 | 20.7 |
| 248 | 7.2 |
| 263 | 11.1 |
| 283 | 49.2 |
| 301 | 5.3 |
| 373 | 1.3 |
| 400 | 1.4 |

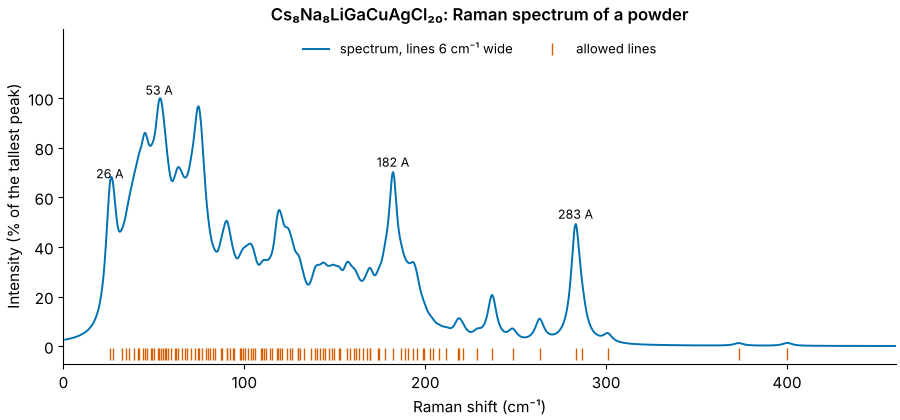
The Stokes Raman spectrum of a powder of polymorph F2 of Cs8Na8LiGaCuAgCl20, for a laser at 532 nm and 300 K, with resonance left out, with an assumed width of 6 cm⁻¹. The ticks mark every real line that symmetry allows.

### Error bars

The program's estimate of 0.159 Å² is 2% of the largest slope, 9.4 Å². An area goes as a slope's square, so the strongest lines' areas are within about 4%, and weak lines' less well.

The error bars are numerical, and rounded up. They leave out the functional's own error, which is usually the larger, and all effects of temperature.


```
Our DFT code, r²SCAN, the Raman tensors by third-order perturbation theory: 40 atoms (P1 at rest), 2×2×2 k-points, 500 eV, 12 s on one NVIDIA H100 GPU
```

### Limits

The polarisability is the static one. Widths are assumed, and overtones and longitudinal lines are left out.

## The vibrations under pressure: polymorph F2 of Cs8Na8LiGaCuAgCl20

The state of this polymorph that was run is F2-1.

The modes are from r²SCAN+rVV10, in our DFT code.

Pressure shortens bonds and usually raises their frequencies, and a mode that falls instead may point to a coming distortion. The elastic constants and the atoms' shifts under strain, from strained cells, gave the cell and the atoms for a small pressure of each sign. Each of those cells then had its force constants calculated as the relaxed one had, by displacements of 0.015 Å in r²SCAN+rVV10, in our DFT code.

### The squeezed cell

Its vectors, as rows in Å, are:

```
 9.1572  -0.0055   0.0010
-0.3056  10.2188  -0.0086
-3.7427  -2.7081  12.2760
```

It returned this stress in GPa, positive in tension:

```
-0.2218   0.0005  -0.0002
 0.0005  -0.2223   0.0001
-0.0002   0.0001  -0.2231
```

So its pressure is +0.2222 GPa from the relaxed cell's 0.0001, at a volume -1.20% from it. The largest force left on an atom is 3.5 meV/Å. Its displaced cells returned these forces in eV/Å, with the shifts in Å:

```
at rest
Li1 -0.00022 -0.00010 -0.00011
Na1 -0.00013 -0.00017 0.00023
Na2 -0.00048 -0.00130 0.00034
Na3 0.00044 0.00067 -0.00034
Na4 0.00035 0.00027 0.00067
Na5 0.00011 0.00011 0.00044
Na6 -0.00008 -0.00023 0.00051
Na7 0.00069 -0.00035 -0.00010
Na8 0.00022 -0.00015 0.00034
Cl1 0.00063 -0.00010 -0.00054
Cl2 -0.00010 -0.00012 -0.00111
Cl3 0.00002 -0.00014 -0.00068
Cl4 0.00024 0.00091 0.00080
Cl5 -0.00051 -0.00066 0.00073
Cl6 0.00051 0.00007 0.00021
Cl7 0.00063 0.00030 0.00007
Cl8 -0.00033 0.00066 -0.00130
Cl9 -0.00027 -0.00027 0.00056
Cl10 -0.00073 -0.00027 -0.00013
Cl11 0.00014 0.00048 0.00023
Cl12 -0.00004 -0.00022 -0.00019
Cl13 -0.00132 0.00050 0.00109
Cl14 0.00001 -0.00018 -0.00054
Cl15 -0.00025 -0.00010 0.00016
Cl16 0.00034 -0.00060 -0.00065
Cl17 -0.00013 0.00013 -0.00025
Cl18 -0.00029 0.00009 0.00024
Cl19 -0.00015 0.00033 -0.00043
Cl20 -0.00062 0.00031 -0.00002
Cu1 0.00311 -0.00057 -0.00157
Ga1 -0.00014 -0.00006 0.00238
Ag1 0.00026 -0.00056 -0.00057
Cs1 -0.00071 0.00048 -0.00024
Cs2 -0.00008 0.00019 0.00042
Cs3 -0.00104 -0.00046 -0.00089
Cs4 0.00047 0.00072 -0.00111
Cs5 -0.00005 -0.00001 0.00030
Cs6 0.00003 0.00046 -0.00058
Cs7 -0.00035 0.00010 0.00033
Cs8 -0.00017 -0.00014 0.00132

Li1 moved by 0.01500 -0.00001 0.00000
Li1 -0.03542 -0.00962 -0.00242
Na1 0.00005 0.00087 -0.00045
Na2 0.00259 0.00213 -0.00025
Na3 0.00060 0.00089 -0.00070
Na4 0.00033 0.00025 0.00076
Na5 0.00013 0.00019 0.00054
Na6 -0.00013 -0.00026 0.00044
Na7 0.00242 -0.00039 -0.00092
Na8 0.00007 -0.00081 0.00388
Cl1 0.00113 0.00019 -0.00099
Cl2 -0.00038 0.00001 -0.00097
Cl3 -0.00105 -0.00012 -0.00095
Cl4 0.00024 0.00094 0.00083
Cl5 0.00284 0.00162 -0.00020
Cl6 0.01415 -0.00329 0.00014
Cl7 0.00031 0.00028 0.00026
Cl8 -0.00216 0.00182 -0.00155
Cl9 0.01149 0.00895 0.01112
Cl10 -0.00069 -0.00018 0.00001
Cl11 -0.00032 0.00013 0.00061
Cl12 0.00010 -0.00020 -0.00045
Cl13 -0.00089 0.00037 0.00127
Cl14 0.00013 -0.00023 -0.00039
Cl15 -0.00034 -0.00028 0.00040
Cl16 0.00039 -0.00055 -0.00061
Cl17 -0.00076 -0.00080 -0.00158
Cl18 -0.00025 0.00007 0.00001
Cl19 -0.00041 0.00051 -0.00028
Cl20 0.00464 0.00070 -0.00531
Cu1 0.00268 -0.00118 -0.00145
Ga1 -0.00004 -0.00017 0.00230
Ag1 0.00045 -0.00052 -0.00055
Cs1 -0.00277 -0.00029 -0.00086
Cs2 0.00021 0.00018 0.00047
Cs3 -0.00207 -0.00079 -0.00338
Cs4 0.00370 0.00071 -0.00152
Cs5 -0.00001 -0.00006 -0.00021
Cs6 0.00071 -0.00055 0.00100
Cs7 -0.00151 -0.00040 0.00038
Cs8 -0.00013 -0.00011 0.00157

Li1 moved by -0.01500 0.00001 0.00000
Li1 0.03629 0.00825 0.00173
Na1 -0.00032 -0.00123 0.00089
Na2 -0.00357 -0.00478 0.00095
Na3 0.00028 0.00046 0.00000
Na4 0.00037 0.00030 0.00057
Na5 0.00009 0.00003 0.00035
Na6 -0.00003 -0.00020 0.00059
Na7 -0.00104 -0.00032 0.00070
Na8 0.00037 0.00052 -0.00323
Cl1 0.00013 -0.00038 -0.00008
Cl2 0.00018 -0.00025 -0.00124
Cl3 0.00111 -0.00017 -0.00040
Cl4 0.00025 0.00088 0.00077
Cl5 -0.00384 -0.00279 0.00159
Cl6 -0.01453 0.00398 0.00038
Cl7 0.00096 0.00031 -0.00012
Cl8 0.00148 -0.00046 -0.00106
Cl9 -0.01186 -0.00908 -0.00956
Cl10 -0.00077 -0.00037 -0.00027
Cl11 0.00059 0.00084 -0.00016
Cl12 -0.00019 -0.00023 0.00008
Cl13 -0.00175 0.00063 0.00091
Cl14 -0.00011 -0.00014 -0.00068
Cl15 -0.00016 0.00008 -0.00008
Cl16 0.00029 -0.00065 -0.00071
Cl17 0.00049 0.00108 0.00111
Cl18 -0.00034 0.00010 0.00047
Cl19 0.00011 0.00016 -0.00058
Cl20 -0.00593 -0.00006 0.00522
Cu1 0.00352 0.00003 -0.00167
Ga1 -0.00023 0.00006 0.00245
Ag1 0.00007 -0.00061 -0.00058
Cs1 0.00135 0.00125 0.00038
Cs2 -0.00036 0.00019 0.00037
Cs3 0.00000 -0.00014 0.00160
Cs4 -0.00276 0.00074 -0.00070
Cs5 -0.00008 0.00004 0.00082
Cs6 -0.00065 0.00147 -0.00213
Cs7 0.00080 0.00063 0.00029
Cs8 -0.00021 -0.00016 0.00107

Li1 moved by -0.00045 0.01499 -0.00001
Li1 -0.00807 -0.04827 -0.00356
Na1 0.00035 0.00048 -0.00110
Na2 0.00250 -0.00247 0.00048
Na3 0.00121 0.00234 -0.00213
Na4 0.00033 0.00006 0.00045
Na5 0.00014 0.00012 0.00038
Na6 -0.00015 -0.00006 0.00065
Na7 0.00073 -0.00108 0.00011
Na8 -0.00044 -0.00071 -0.00131
Cl1 0.00072 -0.00107 0.00013
Cl2 -0.00063 -0.00166 -0.00118
Cl3 0.00012 -0.00014 -0.00016
Cl4 0.00018 -0.00032 0.00080
Cl5 0.00178 0.01950 -0.00653
Cl6 -0.00376 0.00620 0.00018
Cl7 0.00049 -0.00026 -0.00031
Cl8 0.00104 0.00095 -0.00130
Cl9 0.00855 0.01275 0.01086
Cl10 -0.00054 -0.00064 -0.00026
Cl11 -0.00064 0.00062 0.00088
Cl12 -0.00001 -0.00003 0.00000
Cl13 -0.00079 -0.00039 0.00147
Cl14 0.00009 0.00011 0.00026
Cl15 -0.00025 -0.00005 0.00015
Cl16 0.00034 -0.00077 -0.00097
Cl17 -0.00078 0.00080 -0.00078
Cl18 -0.00027 -0.00003 -0.00003
Cl19 -0.00006 0.00041 -0.00065
Cl20 -0.00052 0.00471 -0.00066
Cu1 0.00242 0.00036 -0.00131
Ga1 -0.00022 0.00069 0.00255
Ag1 0.00026 -0.00042 -0.00080
Cs1 -0.00182 0.00606 0.00047
Cs2 -0.00005 0.00073 0.00061
Cs3 -0.00150 -0.00235 0.00002
Cs4 0.00105 0.00182 -0.00125
Cs5 0.00001 -0.00008 0.00007
Cs6 -0.00072 -0.00101 -0.00130
Cs7 -0.00088 0.00307 0.00375
Cs8 -0.00022 0.00003 0.00134

Li1 moved by 0.00045 -0.01499 0.00001
Li1 0.00773 0.04940 0.00187
Na1 -0.00060 -0.00084 0.00153
Na2 -0.00347 -0.00012 0.00021
Na3 -0.00034 -0.00100 0.00145
Na4 0.00037 0.00049 0.00088
Na5 0.00008 0.00011 0.00050
Na6 -0.00001 -0.00041 0.00038
Na7 0.00063 0.00039 -0.00031
Na8 0.00088 0.00039 0.00199
Cl1 0.00055 0.00088 -0.00119
Cl2 0.00043 0.00142 -0.00104
Cl3 -0.00007 -0.00014 -0.00120
Cl4 0.00030 0.00213 0.00079
Cl5 -0.00313 -0.02243 0.00883
Cl6 0.00465 -0.00606 0.00026
Cl7 0.00078 0.00086 0.00045
Cl8 -0.00171 0.00035 -0.00130
Cl9 -0.00868 -0.01305 -0.00925
Cl10 -0.00092 0.00010 0.00001
Cl11 0.00091 0.00035 -0.00043
Cl12 -0.00008 -0.00041 -0.00038
Cl13 -0.00185 0.00138 0.00070
Cl14 -0.00007 -0.00047 -0.00134
Cl15 -0.00026 -0.00015 0.00017
Cl16 0.00034 -0.00043 -0.00034
Cl17 0.00052 -0.00054 0.00029
Cl18 -0.00031 0.00020 0.00050
Cl19 -0.00025 0.00025 -0.00020
Cl20 -0.00076 -0.00411 0.00075
Cu1 0.00380 -0.00150 -0.00182
Ga1 -0.00006 -0.00081 0.00219
Ag1 0.00026 -0.00070 -0.00033
Cs1 0.00037 -0.00502 -0.00093
Cs2 -0.00011 -0.00036 0.00023
Cs3 -0.00058 0.00143 -0.00182
Cs4 -0.00011 -0.00040 -0.00097
Cs5 -0.00011 0.00006 0.00054
Cs6 0.00079 0.00195 0.00014
Cs7 0.00018 -0.00290 -0.00313
Cs8 -0.00012 -0.00030 0.00130

Li1 moved by -0.00428 -0.00310 0.01404
Li1 0.00962 0.01018 -0.04896
Na1 -0.00122 -0.00346 0.00093
Na2 -0.00274 -0.00190 -0.00086
Na3 -0.00009 -0.00023 0.00109
Na4 0.00030 0.00014 0.00140
Na5 0.00023 -0.00015 0.00109
Na6 -0.00011 -0.00011 0.00116
Na7 -0.00189 0.00052 -0.00030
Na8 0.00352 -0.00113 0.00058
Cl1 -0.00007 0.00096 -0.00044
Cl2 0.00070 0.00026 -0.00081
Cl3 0.00138 0.00058 -0.00040
Cl4 0.00041 0.00122 0.00176
Cl5 -0.00307 -0.01312 0.00981
Cl6 -0.00350 0.00015 0.00481
Cl7 0.00074 -0.00002 -0.00036
Cl8 -0.00009 -0.00005 0.00006
Cl9 0.00379 0.00433 0.01040
Cl10 -0.00063 -0.00043 -0.00057
Cl11 0.00065 0.00096 -0.00053
Cl12 -0.00055 -0.00002 -0.00119
Cl13 -0.00200 0.00076 0.00080
Cl14 0.00017 0.00014 -0.00184
Cl15 0.00005 0.00057 -0.00112
Cl16 0.00027 -0.00064 -0.00177
Cl17 -0.00094 -0.00041 0.00035
Cl18 -0.00034 0.00004 -0.00038
Cl19 0.00032 -0.00061 -0.00113
Cl20 -0.00649 -0.00184 0.02006
Cu1 0.00380 -0.00063 -0.00210
Ga1 -0.00020 0.00014 0.00340
Ag1 0.00031 -0.00072 -0.00055
Cs1 -0.00051 0.00016 -0.00170
Cs2 -0.00007 0.00020 0.00004
Cs3 -0.00308 0.00036 0.00410
Cs4 0.00019 0.00075 -0.00199
Cs5 -0.00020 0.00017 0.00276
Cs6 0.00142 -0.00005 0.00087
Cs7 0.00008 0.00302 -0.00052
Cs8 -0.00014 -0.00004 0.00206

Li1 moved by 0.00428 0.00310 -0.01404
Li1 -0.01069 -0.00993 0.05054
Na1 0.00097 0.00314 -0.00049
Na2 0.00178 -0.00069 0.00153
Na3 0.00097 0.00156 -0.00179
Na4 0.00040 0.00041 -0.00007
Na5 -0.00001 0.00037 -0.00021
Na6 -0.00005 -0.00035 -0.00013
Na7 0.00329 -0.00123 0.00011
Na8 -0.00311 0.00083 0.00010
Cl1 0.00134 -0.00116 -0.00064
Cl2 -0.00090 -0.00050 -0.00140
Cl3 -0.00134 -0.00087 -0.00097
Cl4 0.00008 0.00060 -0.00017
Cl5 0.00197 0.01111 -0.00816
Cl6 0.00455 -0.00002 -0.00443
Cl7 0.00054 0.00062 0.00050
Cl8 -0.00057 0.00136 -0.00267
Cl9 -0.00423 -0.00480 -0.00933
Cl10 -0.00083 -0.00012 0.00032
Cl11 -0.00037 0.00001 0.00098
Cl12 0.00047 -0.00041 0.00082
Cl13 -0.00064 0.00024 0.00137
Cl14 -0.00015 -0.00050 0.00076
Cl15 -0.00055 -0.00077 0.00144
Cl16 0.00041 -0.00055 0.00047
Cl17 0.00068 0.00068 -0.00085
Cl18 -0.00025 0.00013 0.00086
Cl19 -0.00063 0.00128 0.00028
Cl20 0.00584 0.00261 -0.02210
Cu1 0.00241 -0.00050 -0.00103
Ga1 -0.00007 -0.00025 0.00135
Ag1 0.00021 -0.00040 -0.00058
Cs1 -0.00091 0.00079 0.00122
Cs2 -0.00009 0.00018 0.00081
Cs3 0.00095 -0.00126 -0.00579
Cs4 0.00076 0.00067 -0.00023
Cs5 0.00010 -0.00019 -0.00216
Cs6 -0.00134 0.00097 -0.00203
Cs7 -0.00079 -0.00282 0.00120
Cs8 -0.00020 -0.00023 0.00058

Na1 moved by 0.01500 -0.00001 0.00000
Li1 -0.00003 0.00038 -0.00112
Na1 -0.02812 -0.00437 0.00054
Na2 -0.00024 -0.00132 0.00045
Na3 0.00042 0.00057 -0.00049
Na4 0.00160 0.00019 -0.00222
Na5 0.00070 -0.00014 0.00297
Na6 -0.00045 0.00012 0.00003
Na7 -0.00003 -0.00266 0.00019
Na8 0.00462 0.00171 0.00027
Cl1 0.00891 -0.00226 -0.00052
Cl2 -0.00067 -0.00011 -0.00107
Cl3 0.00569 -0.00136 -0.00075
Cl4 0.00246 0.00305 0.00260
Cl5 -0.00052 -0.00074 0.00102
Cl6 -0.00061 -0.00026 0.00050
Cl7 0.00064 0.00020 -0.00016
Cl8 -0.00024 0.00065 -0.00145
Cl9 0.00040 -0.00031 0.00083
Cl10 -0.00080 -0.00027 0.00001
Cl11 0.00008 0.00049 0.00019
Cl12 -0.00131 -0.00067 -0.00051
Cl13 -0.00110 0.00058 0.00073
Cl14 0.00009 -0.00008 -0.00023
Cl15 0.00195 -0.00007 -0.00020
Cl16 0.00042 -0.00030 -0.00148
Cl17 -0.00095 0.00053 -0.00027
Cl18 -0.00077 -0.00014 0.00059
Cl19 0.00023 0.00029 -0.00041
Cl20 0.00288 0.00543 -0.00093
Cu1 0.00343 -0.00011 -0.00086
Ga1 -0.00003 0.00005 0.00294
Ag1 0.00041 -0.00060 -0.00055
Cs1 -0.00066 -0.00021 -0.00282
Cs2 0.00262 0.00164 0.00040
Cs3 -0.00101 -0.00040 -0.00108
Cs4 0.00140 0.00079 0.00119
Cs5 -0.00064 0.00024 0.00091
Cs6 0.00002 0.00048 -0.00049
Cs7 -0.00078 -0.00080 0.00004
Cs8 0.00002 -0.00019 0.00125

Na1 moved by -0.01500 0.00001 0.00000
Li1 -0.00040 -0.00059 0.00089
Na1 0.02805 0.00393 -0.00022
Na2 -0.00071 -0.00129 0.00023
Na3 0.00046 0.00077 -0.00020
Na4 -0.00090 0.00036 0.00352
Na5 -0.00047 0.00038 -0.00211
Na6 0.00027 -0.00059 0.00100
Na7 0.00140 0.00194 -0.00038
Na8 -0.00421 -0.00205 0.00041
Cl1 -0.00857 0.00241 -0.00057
Cl2 0.00048 -0.00014 -0.00114
Cl3 -0.00491 0.00084 -0.00061
Cl4 -0.00201 -0.00122 -0.00099
Cl5 -0.00051 -0.00058 0.00044
Cl6 0.00164 0.00040 -0.00010
Cl7 0.00063 0.00040 0.00029
Cl8 -0.00041 0.00067 -0.00115
Cl9 -0.00094 -0.00024 0.00029
Cl10 -0.00066 -0.00027 -0.00027
Cl11 0.00019 0.00047 0.00026
Cl12 0.00123 0.00024 0.00014
Cl13 -0.00154 0.00042 0.00145
Cl14 -0.00006 -0.00028 -0.00085
Cl15 -0.00246 -0.00015 0.00066
Cl16 0.00025 -0.00089 0.00017
Cl17 0.00068 -0.00026 -0.00022
Cl18 0.00019 0.00031 -0.00011
Cl19 -0.00053 0.00037 -0.00045
Cl20 -0.00407 -0.00482 0.00089
Cu1 0.00278 -0.00104 -0.00228
Ga1 -0.00024 -0.00017 0.00180
Ag1 0.00012 -0.00052 -0.00058
Cs1 -0.00076 0.00118 0.00235
Cs2 -0.00277 -0.00124 0.00044
Cs3 -0.00108 -0.00052 -0.00069
Cs4 -0.00046 0.00065 -0.00340
Cs5 0.00055 -0.00026 -0.00029
Cs6 0.00005 0.00045 -0.00066
Cs7 0.00008 0.00101 0.00063
Cs8 -0.00036 -0.00008 0.00140

Na1 moved by -0.00045 0.01499 -0.00001
Li1 0.00082 0.00057 -0.00313
Na1 -0.00330 -0.04023 -0.00157
Na2 -0.00029 -0.00087 0.00017
Na3 0.00040 0.00098 -0.00017
Na4 0.00018 -0.00057 0.00161
Na5 -0.00036 -0.00037 -0.00044
Na6 0.00025 0.00053 -0.00097
Na7 -0.00137 0.00196 -0.00030
Na8 0.00178 -0.00106 0.00046
Cl1 -0.00234 0.00378 -0.00063
Cl2 -0.00036 -0.00034 -0.00143
Cl3 -0.00071 0.00312 -0.00072
Cl4 0.00283 0.00865 0.00589
Cl5 -0.00058 -0.00152 0.00115
Cl6 -0.00016 0.00048 0.00103
Cl7 0.00065 0.00045 0.00018
Cl8 -0.00035 -0.00081 -0.00095
Cl9 -0.00026 0.00024 0.00189
Cl10 -0.00075 -0.00028 -0.00023
Cl11 0.00001 0.00030 -0.00002
Cl12 -0.00022 0.00022 -0.00065
Cl13 -0.00110 0.00019 0.00006
Cl14 0.00013 -0.00018 -0.00090
Cl15 -0.00021 0.00254 -0.00190
Cl16 0.00041 -0.00101 -0.00030
Cl17 -0.00050 -0.00091 -0.00023
Cl18 -0.00040 0.00028 0.00057
Cl19 -0.00005 -0.00152 -0.00050
Cl20 0.00424 0.01918 -0.00255
Cu1 0.00325 0.00166 0.00014
Ga1 -0.00010 -0.00029 0.00220
Ag1 0.00047 -0.00035 -0.00034
Cs1 -0.00152 -0.00055 0.00096
Cs2 0.00137 0.00087 0.00010
Cs3 -0.00090 -0.00054 -0.00123
Cs4 0.00045 -0.00061 -0.00153
Cs5 0.00014 0.00103 0.00272
Cs6 -0.00006 0.00070 -0.00054
Cs7 -0.00134 0.00409 0.00052
Cs8 -0.00015 0.00022 0.00158

Na1 moved by 0.00045 -0.01499 0.00001
Li1 -0.00127 -0.00078 0.00292
Na1 0.00340 0.04096 0.00120
Na2 -0.00066 -0.00173 0.00051
Na3 0.00047 0.00036 -0.00052
Na4 0.00051 0.00113 -0.00028
Na5 0.00058 0.00059 0.00132
Na6 -0.00041 -0.00099 0.00197
Na7 0.00278 -0.00268 0.00012
Na8 -0.00136 0.00077 0.00022
Cl1 0.00350 -0.00397 -0.00044
Cl2 0.00016 0.00010 -0.00078
Cl3 0.00080 -0.00343 -0.00064
Cl4 -0.00216 -0.00639 -0.00384
Cl5 -0.00044 0.00020 0.00030
Cl6 0.00119 -0.00034 -0.00061
Cl7 0.00062 0.00015 -0.00004
Cl8 -0.00031 0.00213 -0.00165
Cl9 -0.00028 -0.00079 -0.00078
Cl10 -0.00071 -0.00026 -0.00002
Cl11 0.00026 0.00067 0.00048
Cl12 0.00014 -0.00066 0.00027
Cl13 -0.00154 0.00080 0.00212
Cl14 -0.00012 -0.00019 -0.00018
Cl15 -0.00030 -0.00277 0.00232
Cl16 0.00026 -0.00018 -0.00100
Cl17 0.00024 0.00118 -0.00026
Cl18 -0.00018 -0.00011 -0.00009
Cl19 -0.00027 0.00218 -0.00035
Cl20 -0.00597 -0.02002 0.00278
Cu1 0.00297 -0.00281 -0.00328
Ga1 -0.00017 0.00017 0.00254
Ag1 0.00005 -0.00078 -0.00079
Cs1 0.00010 0.00151 -0.00145
Cs2 -0.00151 -0.00051 0.00074
Cs3 -0.00118 -0.00039 -0.00054
Cs4 0.00049 0.00205 -0.00071
Cs5 -0.00024 -0.00105 -0.00214
Cs6 0.00013 0.00023 -0.00062
Cs7 0.00062 -0.00385 0.00015
Cs8 -0.00019 -0.00050 0.00107

Na1 moved by -0.00428 -0.00310 0.01404
Li1 -0.00113 -0.00164 0.00105
Na1 0.00909 0.00809 -0.03548
Na2 -0.00048 -0.00141 0.00046
Na3 0.00035 0.00087 0.00040
Na4 -0.00260 0.00123 0.00180
Na5 0.00235 -0.00050 0.00038
Na6 -0.00071 -0.00292 0.00187
Na7 0.00159 -0.00020 -0.00106
Na8 -0.00156 -0.00030 -0.00059
Cl1 -0.00128 -0.00018 0.00245
Cl2 0.00014 -0.00040 -0.00136
Cl3 -0.00112 -0.00072 0.00238
Cl4 0.00099 0.00380 0.00461
Cl5 -0.00030 -0.00047 0.00024
Cl6 0.00132 0.00050 -0.00018
Cl7 0.00036 0.00085 -0.00079
Cl8 -0.00065 0.00041 -0.00149
Cl9 -0.00011 0.00070 -0.00201
Cl10 -0.00072 0.00004 -0.00085
Cl11 -0.00007 0.00026 -0.00038
Cl12 -0.00033 -0.00054 0.00005
Cl13 -0.00152 0.00032 0.00051
Cl14 0.00041 -0.00086 -0.00149
Cl15 -0.00146 -0.00244 0.02020
Cl16 -0.00009 0.00003 -0.00122
Cl17 0.00032 0.00018 0.00020
Cl18 0.00088 0.00068 -0.00017
Cl19 -0.00019 0.00105 0.00030
Cl20 -0.00372 -0.00833 0.00352
Cu1 0.00309 -0.00006 -0.00075
Ga1 -0.00007 -0.00073 0.00318
Ag1 0.00046 -0.00047 -0.00016
Cs1 -0.00299 0.00197 0.00258
Cs2 -0.00097 -0.00062 -0.00080
Cs3 -0.00167 -0.00070 0.00120
Cs4 0.00230 0.00071 -0.00004
Cs5 0.00056 0.00198 0.00029
Cs6 0.00013 0.00035 0.00034
Cs7 -0.00035 -0.00034 -0.00059
Cs8 -0.00026 -0.00016 0.00142

Na1 moved by 0.00428 0.00310 -0.01404
Li1 0.00067 0.00141 -0.00128
Na1 -0.00936 -0.00849 0.03764
Na2 -0.00047 -0.00119 0.00022
Na3 0.00053 0.00048 -0.00109
Na4 0.00334 -0.00069 -0.00048
Na5 -0.00214 0.00073 0.00052
Na6 0.00054 0.00247 -0.00086
Na7 -0.00022 -0.00049 0.00086
Na8 0.00200 0.00000 0.00126
Cl1 0.00257 -0.00002 -0.00355
Cl2 -0.00033 0.00015 -0.00084
Cl3 0.00116 0.00043 -0.00374
Cl4 -0.00047 -0.00189 -0.00299
Cl5 -0.00072 -0.00085 0.00121
Cl6 -0.00029 -0.00036 0.00060
Cl7 0.00090 -0.00025 0.00093
Cl8 0.00000 0.00091 -0.00111
Cl9 -0.00043 -0.00123 0.00310
Cl10 -0.00074 -0.00059 0.00060
Cl11 0.00035 0.00071 0.00084
Cl12 0.00025 0.00010 -0.00044
Cl13 -0.00113 0.00067 0.00167
Cl14 -0.00039 0.00050 0.00041
Cl15 0.00096 0.00241 -0.02151
Cl16 0.00077 -0.00123 -0.00009
Cl17 -0.00059 0.00008 -0.00069
Cl18 -0.00148 -0.00051 0.00064
Cl19 -0.00011 -0.00039 -0.00116
Cl20 0.00243 0.00873 -0.00362
Cu1 0.00313 -0.00109 -0.00239
Ga1 -0.00021 0.00062 0.00157
Ag1 0.00006 -0.00065 -0.00097
Cs1 0.00153 -0.00097 -0.00304
Cs2 0.00082 0.00099 0.00165
Cs3 -0.00042 -0.00023 -0.00298
Cs4 -0.00134 0.00073 -0.00219
Cs5 -0.00066 -0.00200 0.00033
Cs6 -0.00006 0.00057 -0.00149
Cs7 -0.00036 0.00055 0.00125
Cs8 -0.00008 -0.00011 0.00123

Na2 moved by 0.01500 -0.00001 0.00000
Li1 0.00287 0.00300 -0.00091
Na1 0.00010 0.00002 0.00033
Na2 -0.03912 -0.00321 -0.00417
Na3 0.00013 -0.00103 0.00203
Na4 0.00041 0.00033 0.00081
Na5 0.00009 0.00010 0.00033
Na6 -0.00004 -0.00014 0.00063
Na7 0.00146 -0.00140 0.00260
Na8 -0.00004 0.00005 -0.00033
Cl1 0.00065 -0.00010 -0.00036
Cl2 0.00194 0.00038 -0.00122
Cl3 0.00016 0.00005 -0.00091
Cl4 -0.00031 -0.00003 0.00033
Cl5 0.00968 -0.00150 0.00299
Cl6 0.00357 0.00204 0.00000
Cl7 0.00079 0.00031 0.00015
Cl8 0.01305 -0.00118 0.00072
Cl9 -0.00127 -0.00069 0.00051
Cl10 -0.00050 -0.00034 -0.00022
Cl11 0.00231 0.00026 0.00011
Cl12 -0.00005 -0.00022 -0.00005
Cl13 -0.00250 0.00033 0.00114
Cl14 -0.00007 -0.00013 -0.00100
Cl15 -0.00024 -0.00011 0.00004
Cl16 0.00035 -0.00063 -0.00030
Cl17 0.00260 0.00001 -0.00044
Cl18 -0.00036 0.00004 0.00010
Cl19 -0.00035 0.00025 -0.00078
Cl20 -0.00159 0.00010 0.00047
Cu1 0.00490 0.00226 -0.00226
Ga1 -0.00049 0.00020 0.00198
Ag1 0.00050 0.00016 -0.00088
Cs1 -0.00026 0.00033 -0.00019
Cs2 -0.00069 0.00073 0.00103
Cs3 -0.00131 0.00035 0.00059
Cs4 0.00022 0.00013 -0.00119
Cs5 -0.00010 -0.00001 0.00011
Cs6 0.00177 0.00035 -0.00153
Cs7 0.00185 -0.00085 -0.00150
Cs8 -0.00013 -0.00018 0.00124

Na2 moved by -0.01500 0.00001 0.00000
Li1 -0.00329 -0.00316 0.00068
Na1 -0.00036 -0.00037 0.00012
Na2 0.03842 0.00063 0.00472
Na3 0.00073 0.00236 -0.00271
Na4 0.00029 0.00022 0.00052
Na5 0.00014 0.00013 0.00055
Na6 -0.00012 -0.00032 0.00040
Na7 -0.00008 0.00070 -0.00282
Na8 0.00047 -0.00036 0.00101
Cl1 0.00062 -0.00009 -0.00071
Cl2 -0.00213 -0.00055 -0.00100
Cl3 -0.00012 -0.00034 -0.00044
Cl4 0.00079 0.00186 0.00126
Cl5 -0.00969 0.00007 -0.00127
Cl6 -0.00254 -0.00189 0.00042
Cl7 0.00048 0.00029 -0.00002
Cl8 -0.01499 0.00248 -0.00347
Cl9 0.00074 0.00013 0.00060
Cl10 -0.00096 -0.00021 -0.00003
Cl11 -0.00204 0.00071 0.00033
Cl12 -0.00003 -0.00021 -0.00033
Cl13 -0.00015 0.00067 0.00103
Cl14 0.00009 -0.00023 -0.00008
Cl15 -0.00026 -0.00010 0.00028
Cl16 0.00033 -0.00057 -0.00101
Cl17 -0.00287 0.00025 -0.00003
Cl18 -0.00023 0.00013 0.00037
Cl19 0.00004 0.00042 -0.00007
Cl20 0.00035 0.00052 -0.00051
Cu1 0.00130 -0.00342 -0.00087
Ga1 0.00021 -0.00031 0.00276
Ag1 0.00004 -0.00128 -0.00025
Cs1 -0.00117 0.00063 -0.00029
Cs2 0.00054 -0.00035 -0.00018
Cs3 -0.00079 -0.00128 -0.00237
Cs4 0.00074 0.00131 -0.00103
Cs5 0.00000 -0.00001 0.00050
Cs6 -0.00171 0.00058 0.00039
Cs7 -0.00254 0.00105 0.00214
Cs8 -0.00021 -0.00009 0.00141

Na2 moved by -0.00045 0.01499 -0.00001
Li1 0.00315 -0.00128 0.00008
Na1 -0.00015 0.00025 0.00019
Na2 -0.00143 -0.03550 0.00285
Na3 -0.00103 0.00080 -0.00248
Na4 0.00040 0.00031 0.00049
Na5 0.00008 0.00021 0.00046
Na6 -0.00009 -0.00006 0.00057
Na7 -0.00020 -0.00099 -0.00105
Na8 0.00046 0.00038 -0.00201
Cl1 0.00068 -0.00097 -0.00039
Cl2 -0.00098 0.01056 -0.00051
Cl3 0.00040 -0.00079 -0.00009
Cl4 -0.00004 0.00064 0.00072
Cl5 -0.00188 0.00248 0.00006
Cl6 0.00249 0.01040 -0.00028
Cl7 0.00076 -0.00081 -0.00036
Cl8 -0.00042 0.00299 -0.00173
Cl9 -0.00096 -0.00039 0.00021
Cl10 -0.00046 -0.00072 0.00005
Cl11 0.00005 0.00284 0.00030
Cl12 -0.00009 -0.00017 0.00004
Cl13 -0.00169 0.00062 0.00112
Cl14 0.00005 0.00014 -0.00039
Cl15 -0.00016 -0.00019 0.00010
Cl16 0.00039 -0.00089 -0.00001
Cl17 -0.00036 0.00316 -0.00021
Cl18 -0.00036 -0.00013 -0.00006
Cl19 -0.00010 0.00063 -0.00043
Cl20 -0.00131 0.00068 0.00058
Cu1 0.00419 -0.00128 -0.00149
Ga1 -0.00055 0.00152 0.00201
Ag1 0.00217 -0.00074 -0.00300
Cs1 -0.00113 0.00270 -0.00008
Cs2 0.00047 0.00133 0.00255
Cs3 -0.00023 -0.00037 0.00121
Cs4 -0.00054 0.00335 -0.00088
Cs5 -0.00008 -0.00014 -0.00005
Cs6 -0.00016 -0.00007 -0.00034
Cs7 -0.00121 -0.00026 0.00116
Cs8 -0.00013 -0.00022 0.00108

Na2 moved by 0.00045 -0.01499 0.00001
Li1 -0.00358 0.00105 -0.00031
Na1 -0.00011 -0.00060 0.00026
Na2 0.00015 0.03305 -0.00226
Na3 0.00192 0.00056 0.00181
Na4 0.00030 0.00024 0.00084
Na5 0.00014 0.00001 0.00043
Na6 -0.00007 -0.00040 0.00046
Na7 0.00159 0.00027 0.00086
Na8 -0.00002 -0.00069 0.00267
Cl1 0.00058 0.00078 -0.00068
Cl2 0.00075 -0.01193 -0.00158
Cl3 -0.00035 0.00050 -0.00127
Cl4 0.00053 0.00117 0.00087
Cl5 0.00080 -0.00378 0.00139
Cl6 -0.00116 -0.00930 0.00063
Cl7 0.00051 0.00140 0.00049
Cl8 -0.00015 -0.00169 -0.00086
Cl9 0.00042 -0.00015 0.00090
Cl10 -0.00100 0.00018 -0.00031
Cl11 0.00022 -0.00189 0.00014
Cl12 0.00000 -0.00026 -0.00041
Cl13 -0.00095 0.00037 0.00106
Cl14 -0.00004 -0.00051 -0.00069
Cl15 -0.00034 -0.00001 0.00022
Cl16 0.00029 -0.00031 -0.00131
Cl17 0.00010 -0.00289 -0.00026
Cl18 -0.00023 0.00031 0.00053
Cl19 -0.00021 0.00003 -0.00043
Cl20 0.00006 -0.00004 -0.00063
Cu1 0.00202 0.00017 -0.00164
Ga1 0.00028 -0.00163 0.00274
Ag1 -0.00166 -0.00037 0.00189
Cs1 -0.00029 -0.00173 -0.00040
Cs2 -0.00063 -0.00096 -0.00173
Cs3 -0.00185 -0.00056 -0.00297
Cs4 0.00147 -0.00190 -0.00135
Cs5 -0.00002 0.00012 0.00066
Cs6 0.00023 0.00099 -0.00082
Cs7 0.00050 0.00049 -0.00049
Cs8 -0.00021 -0.00005 0.00157

Na2 moved by -0.00428 -0.00310 0.01404
Li1 -0.00238 -0.00065 -0.00125
Na1 -0.00009 -0.00048 0.00032
Na2 0.00684 0.00860 -0.01748
Na3 0.00298 -0.00086 0.00068
Na4 0.00052 0.00027 0.00132
Na5 -0.00008 0.00011 0.00102
Na6 0.00007 -0.00002 0.00104
Na7 0.00334 -0.00074 0.00004
Na8 -0.00042 -0.00248 0.00135
Cl1 0.00086 -0.00008 -0.00061
Cl2 -0.00053 -0.00360 0.00119
Cl3 -0.00050 0.00057 -0.00083
Cl4 0.00039 0.00111 0.00155
Cl5 -0.00132 -0.00154 0.00366
Cl6 -0.00094 -0.00289 0.00290
Cl7 0.00061 0.00039 -0.00021
Cl8 -0.00349 0.00012 0.00039
Cl9 0.00014 -0.00039 0.00121
Cl10 -0.00115 -0.00010 -0.00040
Cl11 0.00028 0.00190 0.00237
Cl12 0.00027 0.00023 -0.00145
Cl13 -0.00074 0.00061 0.00121
Cl14 -0.00054 -0.00006 -0.00137
Cl15 -0.00037 -0.00020 -0.00044
Cl16 0.00042 -0.00055 -0.00234
Cl17 -0.00085 -0.00056 0.00323
Cl18 -0.00036 -0.00012 -0.00033
Cl19 -0.00077 0.00009 -0.00115
Cl20 0.00029 0.00067 -0.00023
Cu1 0.00250 -0.00084 -0.00178
Ga1 0.00054 -0.00051 0.00405
Ag1 -0.00165 -0.00323 -0.00067
Cs1 -0.00072 -0.00007 -0.00079
Cs2 0.00062 0.00208 0.00053
Cs3 0.00028 0.00109 -0.00055
Cs4 0.00073 0.00038 -0.00196
Cs5 -0.00013 -0.00043 0.00205
Cs6 -0.00168 0.00084 -0.00011
Cs7 -0.00285 0.00145 0.00081
Cs8 -0.00012 -0.00012 0.00303

Na2 moved by 0.00428 0.00310 -0.01404
Li1 0.00193 0.00044 0.00105
Na1 -0.00017 0.00013 0.00014
Na2 -0.00777 -0.01119 0.01836
Na3 -0.00208 0.00219 -0.00137
Na4 0.00018 0.00028 0.00001
Na5 0.00030 0.00011 -0.00014
Na6 -0.00024 -0.00044 -0.00001
Na7 -0.00198 0.00004 -0.00022
Na8 0.00086 0.00221 -0.00068
Cl1 0.00041 -0.00011 -0.00047
Cl2 0.00034 0.00330 -0.00341
Cl3 0.00055 -0.00087 -0.00054
Cl4 0.00009 0.00070 0.00003
Cl5 0.00023 0.00022 -0.00222
Cl6 0.00199 0.00308 -0.00247
Cl7 0.00066 0.00020 0.00035
Cl8 0.00288 0.00119 -0.00302
Cl9 -0.00068 -0.00016 -0.00009
Cl10 -0.00032 -0.00044 0.00015
Cl11 -0.00008 -0.00098 -0.00143
Cl12 -0.00035 -0.00067 0.00107
Cl13 -0.00190 0.00038 0.00098
Cl14 0.00055 -0.00030 0.00029
Cl15 -0.00013 -0.00001 0.00076
Cl16 0.00026 -0.00065 0.00104
Cl17 0.00062 0.00087 -0.00438
Cl18 -0.00022 0.00029 0.00080
Cl19 0.00047 0.00057 0.00029
Cl20 -0.00154 -0.00005 0.00018
Cu1 0.00372 -0.00028 -0.00135
Ga1 -0.00080 0.00040 0.00070
Ag1 0.00216 0.00207 -0.00047
Cs1 -0.00071 0.00103 0.00031
Cs2 -0.00078 -0.00171 0.00032
Cs3 -0.00236 -0.00201 -0.00124
Cs4 0.00022 0.00105 -0.00027
Cs5 0.00004 0.00041 -0.00144
Cs6 0.00173 0.00009 -0.00105
Cs7 0.00217 -0.00126 -0.00014
Cs8 -0.00022 -0.00015 -0.00039

Na3 moved by 0.01500 -0.00001 0.00000
Li1 -0.00006 0.00067 -0.00046
Na1 -0.00015 -0.00021 0.00011
Na2 -0.00077 -0.00278 0.00262
Na3 -0.02075 -0.00107 0.00199
Na4 0.00059 0.00083 0.00116
Na5 0.00023 0.00021 0.00019
Na6 -0.00025 -0.00022 0.00034
Na7 0.00070 -0.00039 0.00000
Na8 0.00021 -0.00012 0.00032
Cl1 0.00080 -0.00017 -0.00039
Cl2 -0.00064 -0.00103 -0.00242
Cl3 -0.00005 -0.00025 -0.00086
Cl4 -0.00008 0.00116 0.00140
Cl5 0.00292 0.00384 -0.00491
Cl6 0.00107 -0.00002 0.00006
Cl7 0.00079 -0.00070 0.00018
Cl8 -0.00110 0.00055 -0.00127
Cl9 -0.00048 -0.00038 0.00052
Cl10 0.00043 0.00031 -0.00041
Cl11 0.00969 -0.00678 -0.00101
Cl12 -0.00059 -0.00029 -0.00013
Cl13 -0.00567 0.00021 0.00218
Cl14 0.00422 0.00333 0.00563
Cl15 0.00012 -0.00026 0.00025
Cl16 0.00043 -0.00081 0.00048
Cl17 -0.00006 0.00026 -0.00038
Cl18 -0.00032 0.00002 0.00014
Cl19 0.00002 0.00047 -0.00045
Cl20 -0.00067 0.00023 0.00035
Cu1 0.00433 -0.00032 -0.00333
Ga1 -0.00114 0.00126 0.00110
Ag1 0.00677 0.00202 -0.00063
Cs1 -0.00220 -0.00086 -0.00151
Cs2 0.00010 0.00019 0.00087
Cs3 -0.00247 -0.00057 -0.00086
Cs4 0.00103 0.00093 -0.00094
Cs5 -0.00034 -0.00023 -0.00176
Cs6 0.00288 0.00177 -0.00041
Cs7 -0.00043 -0.00001 -0.00021
Cs8 0.00092 -0.00078 0.00247

Na3 moved by -0.01500 0.00001 0.00000
Li1 -0.00039 -0.00089 0.00023
Na1 -0.00011 -0.00014 0.00034
Na2 -0.00017 0.00019 -0.00195
Na3 0.02242 0.00171 -0.00280
Na4 0.00011 -0.00028 0.00017
Na5 -0.00001 0.00001 0.00069
Na6 0.00008 -0.00024 0.00068
Na7 0.00068 -0.00032 -0.00019
Na8 0.00023 -0.00018 0.00036
Cl1 0.00047 -0.00002 -0.00068
Cl2 0.00037 0.00077 0.00017
Cl3 0.00009 -0.00004 -0.00050
Cl4 0.00057 0.00067 0.00020
Cl5 -0.00400 -0.00509 0.00628
Cl6 -0.00004 0.00016 0.00035
Cl7 0.00047 0.00132 -0.00004
Cl8 0.00045 0.00076 -0.00132
Cl9 -0.00004 -0.00017 0.00059
Cl10 -0.00192 -0.00083 0.00015
Cl11 -0.01014 0.00829 0.00155
Cl12 0.00051 -0.00015 -0.00025
Cl13 0.00313 0.00075 0.00000
Cl14 -0.00421 -0.00360 -0.00655
Cl15 -0.00062 0.00005 0.00007
Cl16 0.00024 -0.00038 -0.00181
Cl17 -0.00020 0.00001 -0.00011
Cl18 -0.00026 0.00015 0.00034
Cl19 -0.00033 0.00020 -0.00040
Cl20 -0.00057 0.00040 -0.00040
Cu1 0.00189 -0.00081 0.00018
Ga1 0.00092 -0.00139 0.00366
Ag1 -0.00633 -0.00317 -0.00050
Cs1 0.00075 0.00185 0.00104
Cs2 -0.00026 0.00018 -0.00003
Cs3 0.00039 -0.00038 -0.00091
Cs4 -0.00009 0.00050 -0.00129
Cs5 0.00026 0.00021 0.00237
Cs6 -0.00280 -0.00082 -0.00074
Cs7 -0.00028 0.00023 0.00088
Cs8 -0.00126 0.00051 0.00019

Na3 moved by -0.00045 0.01499 -0.00001
Li1 -0.00001 0.00154 -0.00063
Na1 -0.00023 0.00013 0.00047
Na2 -0.00217 -0.00119 -0.00187
Na3 -0.00031 -0.03412 0.00254
Na4 0.00054 0.00117 0.00132
Na5 0.00011 0.00067 0.00043
Na6 -0.00035 0.00060 -0.00083
Na7 0.00072 -0.00045 -0.00010
Na8 0.00020 0.00006 0.00043
Cl1 0.00059 -0.00028 -0.00105
Cl2 -0.00117 0.00174 -0.00176
Cl3 0.00001 -0.00040 -0.00095
Cl4 0.00043 0.00107 0.00037
Cl5 0.00356 0.00763 -0.00799
Cl6 0.00065 -0.00126 0.00045
Cl7 0.00015 -0.00150 -0.00007
Cl8 -0.00052 0.00113 -0.00113
Cl9 -0.00033 -0.00170 0.00078
Cl10 -0.00389 0.00576 -0.00197
Cl11 -0.00527 0.00754 0.00095
Cl12 -0.00028 -0.00042 -0.00060
Cl13 -0.00032 0.00219 0.00051
Cl14 0.00352 0.00538 0.00615
Cl15 -0.00007 -0.00084 -0.00007
Cl16 -0.00017 -0.00070 0.00072
Cl17 0.00003 0.00032 0.00002
Cl18 -0.00015 -0.00060 0.00031
Cl19 -0.00017 0.00089 0.00005
Cl20 -0.00072 0.00001 0.00015
Cu1 0.00354 -0.00133 -0.00085
Ga1 0.00520 0.00153 0.00162
Ag1 -0.00034 -0.00271 -0.00143
Cs1 -0.00229 0.00367 0.00360
Cs2 -0.00005 0.00013 0.00061
Cs3 -0.00132 0.00486 -0.00019
Cs4 0.00068 0.00135 -0.00081
Cs5 -0.00050 -0.00117 0.00115
Cs6 0.00121 0.00110 -0.00061
Cs7 -0.00021 -0.00061 -0.00035
Cs8 -0.00032 -0.00121 0.00063

Na3 moved by 0.00045 -0.01499 0.00001
Li1 -0.00044 -0.00176 0.00039
Na1 -0.00003 -0.00048 -0.00002
Na2 0.00121 -0.00142 0.00254
Na3 0.00124 0.03567 -0.00330
Na4 0.00016 -0.00063 0.00001
Na5 0.00011 -0.00045 0.00045
Na6 0.00019 -0.00107 0.00187
Na7 0.00066 -0.00026 -0.00009
Na8 0.00023 -0.00037 0.00025
Cl1 0.00067 0.00009 -0.00001
Cl2 0.00096 -0.00201 -0.00047
Cl3 0.00003 0.00011 -0.00041
Cl4 0.00005 0.00074 0.00122
Cl5 -0.00440 -0.00874 0.00902
Cl6 0.00038 0.00140 -0.00003
Cl7 0.00112 0.00209 0.00021
Cl8 -0.00014 0.00019 -0.00147
Cl9 -0.00021 0.00116 0.00034
Cl10 0.00240 -0.00693 0.00201
Cl11 0.00521 -0.00642 -0.00046
Cl12 0.00020 -0.00001 0.00022
Cl13 -0.00230 -0.00121 0.00166
Cl14 -0.00339 -0.00570 -0.00700
Cl15 -0.00043 0.00064 0.00039
Cl16 0.00085 -0.00050 -0.00203
Cl17 -0.00030 -0.00006 -0.00051
Cl18 -0.00044 0.00078 0.00016
Cl19 -0.00014 -0.00023 -0.00091
Cl20 -0.00052 0.00062 -0.00020
Cu1 0.00267 0.00020 -0.00228
Ga1 -0.00551 -0.00164 0.00313
Ag1 0.00088 0.00160 0.00030
Cs1 0.00089 -0.00272 -0.00414
Cs2 -0.00011 0.00025 0.00024
Cs3 -0.00077 -0.00573 -0.00157
Cs4 0.00027 0.00008 -0.00142
Cs5 0.00041 0.00115 -0.00055
Cs6 -0.00113 -0.00018 -0.00054
Cs7 -0.00049 0.00082 0.00102
Cs8 -0.00002 0.00095 0.00201

Na3 moved by -0.00428 -0.00310 0.01404
Li1 -0.00064 -0.00236 0.00106
Na1 -0.00024 -0.00006 0.00095
Na2 0.00216 -0.00283 0.00140
Na3 0.00879 0.01060 -0.03661
Na4 0.00060 0.00094 0.00171
Na5 0.00004 0.00012 0.00089
Na6 0.00004 -0.00069 0.00151
Na7 0.00075 -0.00038 0.00065
Na8 0.00029 -0.00020 0.00108
Cl1 0.00059 -0.00028 -0.00143
Cl2 -0.00269 -0.00138 -0.00029
Cl3 -0.00002 -0.00023 -0.00136
Cl4 0.00041 0.00068 0.00030
Cl5 -0.00711 -0.01181 0.01608
Cl6 -0.00019 0.00074 0.00019
Cl7 0.00103 0.00131 0.00031
Cl8 0.00014 0.00100 -0.00131
Cl9 0.00022 0.00009 0.00131
Cl10 0.00129 -0.00399 0.00295
Cl11 -0.00251 0.00214 0.00296
Cl12 -0.00018 -0.00053 -0.00065
Cl13 0.00060 0.00013 0.00275
Cl14 0.00362 0.00392 0.00944
Cl15 -0.00009 -0.00044 -0.00039
Cl16 0.00061 -0.00044 -0.00122
Cl17 -0.00043 0.00034 -0.00131
Cl18 -0.00053 0.00010 -0.00013
Cl19 -0.00017 0.00060 -0.00172
Cl20 -0.00036 0.00064 -0.00134
Cu1 0.00255 -0.00032 -0.00144
Ga1 -0.00358 -0.00081 0.00277
Ag1 -0.00073 -0.00133 -0.00218
Cs1 -0.00139 0.00395 0.00039
Cs2 0.00010 0.00025 0.00150
Cs3 -0.00046 -0.00099 -0.00296
Cs4 0.00047 0.00098 -0.00160
Cs5 -0.00220 0.00071 0.00379
Cs6 -0.00087 0.00013 -0.00237
Cs7 -0.00080 0.00033 0.00240
Cs8 0.00090 -0.00066 0.00196

Na3 moved by 0.00428 0.00310 -0.01404
Li1 0.00020 0.00215 -0.00129
Na1 -0.00002 -0.00028 -0.00050
Na2 -0.00314 0.00024 -0.00072
Na3 -0.00860 -0.01019 0.03670
Na4 0.00011 -0.00040 -0.00039
Na5 0.00018 0.00010 -0.00001
Na6 -0.00020 0.00022 -0.00049
Na7 0.00063 -0.00032 -0.00084
Na8 0.00015 -0.00010 -0.00040
Cl1 0.00067 0.00009 0.00036
Cl2 0.00248 0.00113 -0.00197
Cl3 0.00007 -0.00006 0.00000
Cl4 0.00007 0.00114 0.00129
Cl5 0.00657 0.01144 -0.01569
Cl6 0.00122 -0.00060 0.00022
Cl7 0.00024 -0.00070 -0.00018
Cl8 -0.00080 0.00031 -0.00130
Cl9 -0.00076 -0.00064 -0.00020
Cl10 -0.00276 0.00319 -0.00311
Cl11 0.00280 -0.00117 -0.00254
Cl12 0.00011 0.00009 0.00027
Cl13 -0.00323 0.00087 -0.00059
Cl14 -0.00339 -0.00405 -0.01025
Cl15 -0.00041 0.00023 0.00072
Cl16 0.00006 -0.00076 -0.00008
Cl17 0.00017 -0.00008 0.00083
Cl18 -0.00005 0.00007 0.00061
Cl19 -0.00014 0.00007 0.00086
Cl20 -0.00089 -0.00001 0.00129
Cu1 0.00367 -0.00082 -0.00168
Ga1 0.00330 0.00068 0.00198
Ag1 0.00126 0.00022 0.00105
Cs1 -0.00003 -0.00301 -0.00086
Cs2 -0.00026 0.00012 -0.00066
Cs3 -0.00163 0.00005 0.00118
Cs4 0.00048 0.00045 -0.00063
Cs5 0.00207 -0.00071 -0.00314
Cs6 0.00094 0.00079 0.00122
Cs7 0.00010 -0.00012 -0.00174
Cs8 -0.00124 0.00039 0.00069

Na4 moved by 0.01500 -0.00001 0.00000
Li1 -0.00025 -0.00012 -0.00018
Na1 0.00112 -0.00030 -0.00258
Na2 -0.00042 -0.00125 0.00055
Na3 0.00068 0.00087 0.00004
Na4 -0.02860 -0.00316 0.00007
Na5 0.00475 0.00219 0.00030
Na6 -0.00098 -0.00252 0.00105
Na7 0.00018 0.00002 -0.00053
Na8 0.00108 -0.00056 0.00312
Cl1 -0.00085 -0.00058 -0.00094
Cl2 -0.00011 -0.00009 -0.00125
Cl3 0.00219 -0.00016 -0.00147
Cl4 0.00029 0.00108 0.00106
Cl5 -0.00045 -0.00071 0.00056
Cl6 0.00048 0.00005 -0.00010
Cl7 0.00003 0.00024 -0.00007
Cl8 -0.00030 0.00071 -0.00116
Cl9 0.00002 -0.00035 0.00065
Cl10 -0.00079 -0.00014 -0.00023
Cl11 -0.00041 0.00036 0.00019
Cl12 0.01156 -0.00371 -0.00059
Cl13 -0.00120 0.00052 0.00115
Cl14 0.00279 0.00321 0.00299
Cl15 0.00301 -0.00044 -0.00002
Cl16 -0.00023 -0.00025 -0.00080
Cl17 -0.00007 0.00060 -0.00086
Cl18 0.00371 0.00439 -0.00132
Cl19 0.00021 0.00019 -0.00041
Cl20 -0.00121 0.00006 0.00036
Cu1 0.00309 -0.00068 -0.00163
Ga1 0.00014 -0.00018 0.00264
Ag1 0.00031 -0.00056 -0.00056
Cs1 -0.00070 0.00044 -0.00014
Cs2 -0.00077 0.00055 0.00102
Cs3 -0.00115 -0.00118 0.00157
Cs4 0.00052 0.00071 -0.00117
Cs5 0.00316 0.00151 0.00046
Cs6 -0.00003 0.00021 -0.00287
Cs7 -0.00008 0.00004 0.00025
Cs8 -0.00074 -0.00102 0.00087

Na4 moved by -0.01500 0.00001 0.00000
Li1 -0.00020 -0.00008 -0.00004
Na1 -0.00138 -0.00004 0.00307
Na2 -0.00054 -0.00135 0.00013
Na3 0.00020 0.00047 -0.00072
Na4 0.02883 0.00390 0.00146
Na5 -0.00449 -0.00193 0.00058
Na6 0.00083 0.00207 -0.00002
Na7 0.00121 -0.00072 0.00033
Na8 -0.00065 0.00024 -0.00241
Cl1 0.00211 0.00037 -0.00014
Cl2 -0.00009 -0.00015 -0.00096
Cl3 -0.00213 -0.00012 -0.00004
Cl4 0.00018 0.00074 0.00053
Cl5 -0.00057 -0.00061 0.00089
Cl6 0.00055 0.00008 0.00052
Cl7 0.00124 0.00035 0.00022
Cl8 -0.00035 0.00060 -0.00144
Cl9 -0.00056 -0.00020 0.00046
Cl10 -0.00068 -0.00041 -0.00002
Cl11 0.00068 0.00061 0.00026
Cl12 -0.01060 0.00288 0.00015
Cl13 -0.00145 0.00047 0.00102
Cl14 -0.00272 -0.00357 -0.00407
Cl15 -0.00413 0.00043 0.00034
Cl16 0.00091 -0.00095 -0.00050
Cl17 -0.00019 -0.00033 0.00037
Cl18 -0.00434 -0.00422 0.00180
Cl19 -0.00052 0.00047 -0.00044
Cl20 -0.00003 0.00057 -0.00042
Cu1 0.00312 -0.00046 -0.00150
Ga1 -0.00042 0.00007 0.00210
Ag1 0.00021 -0.00057 -0.00057
Cs1 -0.00073 0.00053 -0.00034
Cs2 0.00061 -0.00019 -0.00019
Cs3 -0.00092 0.00026 -0.00336
Cs4 0.00043 0.00072 -0.00107
Cs5 -0.00327 -0.00156 0.00014
Cs6 0.00008 0.00072 0.00171
Cs7 -0.00062 0.00017 0.00042
Cs8 0.00039 0.00075 0.00177

Na4 moved by -0.00045 0.01499 -0.00001
Li1 -0.00024 -0.00032 -0.00031
Na1 -0.00024 -0.00103 0.00112
Na2 -0.00043 -0.00127 0.00035
Na3 0.00099 0.00158 0.00073
Na4 -0.00248 -0.04176 -0.00110
Na5 0.00166 -0.00092 0.00046
Na6 -0.00240 0.00244 0.00037
Na7 0.00099 0.00057 -0.00188
Na8 -0.00041 -0.00066 -0.00075
Cl1 0.00039 0.00033 -0.00104
Cl2 -0.00013 -0.00031 -0.00150
Cl3 0.00001 0.00244 -0.00238
Cl4 0.00036 0.00081 0.00038
Cl5 -0.00053 -0.00054 0.00032
Cl6 0.00053 0.00021 0.00045
Cl7 0.00039 -0.00009 0.00050
Cl8 -0.00033 0.00052 -0.00135
Cl9 -0.00035 -0.00001 0.00090
Cl10 -0.00047 -0.00105 0.00018
Cl11 -0.00023 0.00049 -0.00017
Cl12 -0.00390 0.00410 -0.00009
Cl13 -0.00098 0.00018 0.00079
Cl14 0.00335 0.01032 0.00816
Cl15 -0.00040 0.00307 0.00014
Cl16 0.00010 -0.00132 -0.00039
Cl17 0.00008 -0.00081 0.00025
Cl18 0.00446 0.01871 -0.00576
Cl19 -0.00013 -0.00178 -0.00045
Cl20 -0.00077 0.00048 0.00037
Cu1 0.00306 -0.00040 -0.00136
Ga1 0.00000 0.00061 0.00193
Ag1 0.00016 -0.00030 -0.00054
Cs1 -0.00070 0.00058 -0.00020
Cs2 0.00021 0.00213 0.00305
Cs3 -0.00171 -0.00187 -0.00241
Cs4 0.00048 0.00065 -0.00131
Cs5 0.00157 0.00053 0.00018
Cs6 -0.00044 -0.00075 0.00016
Cs7 -0.00032 0.00056 0.00047
Cs8 -0.00119 0.00388 0.00170

Na4 moved by 0.00045 -0.01499 0.00001
Li1 -0.00020 0.00011 0.00008
Na1 0.00000 0.00067 -0.00068
Na2 -0.00053 -0.00133 0.00033
Na3 -0.00011 -0.00024 -0.00142
Na4 0.00293 0.04130 0.00359
Na5 -0.00143 0.00113 0.00043
Na6 0.00220 -0.00288 0.00064
Na7 0.00038 -0.00127 0.00171
Na8 0.00084 0.00036 0.00142
Cl1 0.00087 -0.00052 -0.00004
Cl2 -0.00006 0.00006 -0.00072
Cl3 0.00005 -0.00270 0.00090
Cl4 0.00013 0.00101 0.00121
Cl5 -0.00050 -0.00078 0.00113
Cl6 0.00050 -0.00008 -0.00004
Cl7 0.00088 0.00069 -0.00036
Cl8 -0.00032 0.00079 -0.00125
Cl9 -0.00019 -0.00053 0.00021
Cl10 -0.00099 0.00051 -0.00044
Cl11 0.00050 0.00048 0.00063
Cl12 0.00392 -0.00453 -0.00030
Cl13 -0.00167 0.00081 0.00139
Cl14 -0.00354 -0.01109 -0.00981
Cl15 -0.00014 -0.00325 0.00017
Cl16 0.00057 0.00012 -0.00092
Cl17 -0.00035 0.00108 -0.00075
Cl18 -0.00465 -0.01721 0.00576
Cl19 -0.00016 0.00245 -0.00040
Cl20 -0.00048 0.00014 -0.00042
Cu1 0.00316 -0.00073 -0.00177
Ga1 -0.00027 -0.00072 0.00281
Ag1 0.00036 -0.00082 -0.00059
Cs1 -0.00073 0.00038 -0.00029
Cs2 -0.00035 -0.00175 -0.00218
Cs3 -0.00037 0.00093 0.00064
Cs4 0.00046 0.00078 -0.00093
Cs5 -0.00169 -0.00054 0.00043
Cs6 0.00050 0.00168 -0.00131
Cs7 -0.00039 -0.00035 0.00020
Cs8 0.00087 -0.00418 0.00093

Na4 moved by -0.00428 -0.00310 0.01404
Li1 -0.00012 -0.00026 0.00067
Na1 -0.00317 0.00085 0.00137
Na2 -0.00037 -0.00148 0.00094
Na3 0.00072 0.00105 0.00066
Na4 0.00865 0.00760 -0.04591
Na5 -0.00196 -0.00017 -0.00050
Na6 0.00113 -0.00026 -0.00057
Na7 0.00018 -0.00334 0.00127
Na8 0.00263 -0.00080 0.00013
Cl1 0.00033 -0.00042 -0.00017
Cl2 -0.00014 -0.00034 -0.00171
Cl3 -0.00129 -0.00258 0.02216
Cl4 0.00054 0.00008 -0.00009
Cl5 -0.00058 -0.00061 -0.00011
Cl6 -0.00002 0.00033 -0.00094
Cl7 0.00084 0.00073 -0.00008
Cl8 -0.00018 0.00091 -0.00216
Cl9 -0.00008 0.00011 -0.00061
Cl10 -0.00121 -0.00023 -0.00027
Cl11 -0.00001 0.00013 -0.00010
Cl12 -0.00314 0.00013 0.00282
Cl13 -0.00110 0.00032 0.00038
Cl14 0.00160 0.00519 0.00725
Cl15 -0.00098 -0.00083 0.00318
Cl16 0.00070 -0.00059 -0.00030
Cl17 -0.00077 0.00084 -0.00009
Cl18 -0.00382 -0.00967 0.00620
Cl19 -0.00017 0.00116 0.00049
Cl20 0.00049 0.00090 -0.00040
Cu1 0.00300 -0.00045 -0.00093
Ga1 0.00009 -0.00040 0.00217
Ag1 0.00018 -0.00035 -0.00018
Cs1 -0.00065 0.00056 0.00043
Cs2 0.00047 0.00212 0.00007
Cs3 0.00116 -0.00135 0.00177
Cs4 0.00032 0.00092 0.00081
Cs5 -0.00079 -0.00055 -0.00108
Cs6 -0.00177 0.00105 0.00272
Cs7 -0.00039 0.00004 0.00033
Cs8 -0.00028 -0.00033 0.00040

Na4 moved by 0.00428 0.00310 -0.01404
Li1 -0.00033 0.00005 -0.00089
Na1 0.00288 -0.00119 -0.00090
Na2 -0.00058 -0.00112 -0.00026
Na3 0.00016 0.00029 -0.00134
Na4 -0.00790 -0.00712 0.04567
Na5 0.00219 0.00038 0.00140
Na6 -0.00129 -0.00021 0.00160
Na7 0.00120 0.00261 -0.00145
Na8 -0.00218 0.00050 0.00054
Cl1 0.00093 0.00022 -0.00090
Cl2 -0.00005 0.00010 -0.00051
Cl3 0.00132 0.00216 -0.02183
Cl4 -0.00005 0.00174 0.00168
Cl5 -0.00044 -0.00070 0.00156
Cl6 0.00105 -0.00019 0.00135
Cl7 0.00043 -0.00014 0.00021
Cl8 -0.00047 0.00041 -0.00043
Cl9 -0.00046 -0.00067 0.00173
Cl10 -0.00026 -0.00032 0.00001
Cl11 0.00028 0.00084 0.00055
Cl12 0.00305 -0.00057 -0.00317
Cl13 -0.00154 0.00068 0.00179
Cl14 -0.00168 -0.00576 -0.00844
Cl15 0.00049 0.00062 -0.00285
Cl16 -0.00003 -0.00060 -0.00101
Cl17 0.00050 -0.00057 -0.00040
Cl18 0.00332 0.01026 -0.00576
Cl19 -0.00014 -0.00049 -0.00134
Cl20 -0.00172 -0.00028 0.00034
Cu1 0.00321 -0.00068 -0.00220
Ga1 -0.00037 0.00029 0.00258
Ag1 0.00034 -0.00077 -0.00094
Cs1 -0.00077 0.00041 -0.00091
Cs2 -0.00063 -0.00174 0.00076
Cs3 -0.00327 0.00042 -0.00356
Cs4 0.00063 0.00051 -0.00303
Cs5 0.00069 0.00054 0.00168
Cs6 0.00187 -0.00014 -0.00392
Cs7 -0.00032 0.00016 0.00034
Cs8 -0.00006 0.00007 0.00224

Na5 moved by 0.01500 -0.00001 0.00000
Li1 -0.00020 -0.00007 0.00003
Na1 0.00045 -0.00063 0.00272
Na2 -0.00050 -0.00133 0.00013
Na3 0.00056 0.00067 -0.00038
Na4 0.00496 0.00193 0.00023
Na5 -0.01681 -0.00982 0.00216
Na6 0.00361 0.00155 -0.00012
Na7 0.00094 -0.00042 -0.00011
Na8 -0.00023 0.00006 -0.00074
Cl1 0.00322 -0.00017 0.00000
Cl2 -0.00012 -0.00017 -0.00067
Cl3 -0.00114 -0.00026 -0.00053
Cl4 0.00001 0.00074 0.00062
Cl5 -0.00058 -0.00065 0.00067
Cl6 0.00052 0.00012 0.00034
Cl7 0.00198 0.00005 -0.00094
Cl8 -0.00034 0.00063 -0.00135
Cl9 -0.00041 -0.00025 0.00031
Cl10 -0.00136 -0.00039 -0.00005
Cl11 0.00032 0.00060 0.00050
Cl12 0.00444 0.00494 -0.00026
Cl13 -0.00114 0.00044 0.00093
Cl14 -0.00088 0.00004 -0.00041
Cl15 0.00293 -0.00105 0.00028
Cl16 0.00243 0.00139 0.00015
Cl17 -0.00002 0.00014 0.00009
Cl18 -0.00416 0.00124 -0.00011
Cl19 -0.00084 0.00044 -0.00032
Cl20 -0.00049 0.00060 -0.00041
Cu1 0.00309 -0.00050 -0.00148
Ga1 -0.00015 0.00104 0.00101
Ag1 0.00008 -0.00050 -0.00074
Cs1 -0.00063 0.00048 -0.00017
Cs2 0.00103 -0.00058 -0.00159
Cs3 0.00034 -0.00020 -0.00177
Cs4 0.00039 0.00073 -0.00130
Cs5 -0.00045 -0.00141 0.00027
Cs6 -0.00012 0.00104 0.00077
Cs7 -0.00055 0.00040 0.00076
Cs8 -0.00017 -0.00086 0.00151

Na5 moved by -0.01500 0.00001 0.00000
Li1 -0.00025 -0.00013 -0.00026
Na1 -0.00072 0.00027 -0.00224
Na2 -0.00045 -0.00127 0.00055
Na3 0.00032 0.00067 -0.00031
Na4 -0.00428 -0.00143 0.00110
Na5 0.01662 0.01027 -0.00125
Na6 -0.00376 -0.00197 0.00114
Na7 0.00044 -0.00029 -0.00008
Na8 0.00068 -0.00036 0.00141
Cl1 -0.00195 -0.00002 -0.00114
Cl2 -0.00008 -0.00008 -0.00155
Cl3 0.00118 -0.00002 -0.00084
Cl4 0.00047 0.00107 0.00097
Cl5 -0.00045 -0.00067 0.00078
Cl6 0.00051 0.00001 0.00008
Cl7 -0.00072 0.00056 0.00110
Cl8 -0.00032 0.00069 -0.00125
Cl9 -0.00013 -0.00030 0.00081
Cl10 -0.00008 -0.00016 -0.00020
Cl11 -0.00004 0.00037 -0.00004
Cl12 -0.00452 -0.00550 -0.00011
Cl13 -0.00151 0.00055 0.00124
Cl14 0.00089 -0.00039 -0.00066
Cl15 -0.00279 0.00071 0.00008
Cl16 -0.00177 -0.00257 -0.00148
Cl17 -0.00025 0.00012 -0.00058
Cl18 0.00336 -0.00102 0.00055
Cl19 0.00054 0.00022 -0.00054
Cl20 -0.00074 0.00003 0.00036
Cu1 0.00313 -0.00064 -0.00165
Ga1 -0.00014 -0.00118 0.00375
Ag1 0.00045 -0.00063 -0.00039
Cs1 -0.00080 0.00048 -0.00032
Cs2 -0.00119 0.00097 0.00245
Cs3 -0.00243 -0.00073 -0.00003
Cs4 0.00056 0.00070 -0.00093
Cs5 0.00034 0.00138 0.00034
Cs6 0.00020 -0.00011 -0.00193
Cs7 -0.00016 -0.00020 -0.00010
Cs8 -0.00017 0.00060 0.00113

Na5 moved by -0.00045 0.01499 -0.00001
Li1 -0.00015 -0.00010 -0.00037
Na1 -0.00041 -0.00064 -0.00070
Na2 -0.00049 -0.00120 0.00037
Na3 0.00054 0.00123 -0.00018
Na4 0.00227 -0.00073 0.00080
Na5 -0.00932 -0.03742 0.00221
Na6 0.00133 -0.00091 0.00074
Na7 0.00077 0.00013 -0.00020
Na8 0.00045 0.00051 -0.00252
Cl1 0.00054 0.00272 -0.00029
Cl2 -0.00029 -0.00041 -0.00074
Cl3 -0.00042 0.00014 0.00020
Cl4 0.00032 0.00111 0.00085
Cl5 -0.00053 -0.00085 0.00051
Cl6 0.00045 0.00017 0.00048
Cl7 0.00087 0.00218 -0.00037
Cl8 -0.00032 0.00047 -0.00139
Cl9 -0.00025 0.00005 0.00063
Cl10 -0.00156 -0.00051 0.00048
Cl11 0.00028 -0.00025 -0.00040
Cl12 0.00525 0.01469 -0.00045
Cl13 -0.00096 0.00016 0.00118
Cl14 -0.00051 -0.00071 -0.00121
Cl15 -0.00056 0.00291 -0.00006
Cl16 0.00278 0.00855 0.00319
Cl17 -0.00008 -0.00091 0.00004
Cl18 0.00119 0.00253 0.00026
Cl19 -0.00060 -0.00045 -0.00073
Cl20 -0.00041 -0.00016 0.00058
Cu1 0.00310 -0.00048 -0.00165
Ga1 0.00082 0.00122 -0.00417
Ag1 0.00015 0.00028 -0.00074
Cs1 -0.00064 0.00039 -0.00049
Cs2 -0.00095 0.00001 0.00143
Cs3 -0.00106 -0.00117 -0.00060
Cs4 0.00038 0.00056 -0.00166
Cs5 -0.00171 0.00324 0.00044
Cs6 0.00057 0.00038 0.00146
Cs7 -0.00011 0.00084 0.00164
Cs8 -0.00071 0.00245 0.00143

Na5 moved by 0.00045 -0.01499 0.00001
Li1 -0.00030 -0.00011 0.00015
Na1 0.00015 0.00031 0.00114
Na2 -0.00047 -0.00140 0.00031
Na3 0.00034 0.00011 -0.00051
Na4 -0.00158 0.00129 0.00053
Na5 0.00983 0.03800 -0.00126
Na6 -0.00149 0.00043 0.00028
Na7 0.00061 -0.00083 0.00001
Na8 -0.00002 -0.00081 0.00322
Cl1 0.00072 -0.00292 -0.00086
Cl2 0.00009 0.00017 -0.00146
Cl3 0.00047 -0.00043 -0.00156
Cl4 0.00017 0.00071 0.00074
Cl5 -0.00050 -0.00047 0.00094
Cl6 0.00058 -0.00004 -0.00006
Cl7 0.00040 -0.00157 0.00053
Cl8 -0.00034 0.00084 -0.00121
Cl9 -0.00028 -0.00060 0.00048
Cl10 0.00010 -0.00003 -0.00073
Cl11 -0.00001 0.00121 0.00086
Cl12 -0.00587 -0.01633 0.00010
Cl13 -0.00169 0.00083 0.00100
Cl14 0.00053 0.00034 0.00014
Cl15 0.00008 -0.00312 0.00039
Cl16 -0.00185 -0.00890 -0.00450
Cl17 -0.00018 0.00118 -0.00053
Cl18 -0.00180 -0.00233 0.00020
Cl19 0.00029 0.00112 -0.00012
Cl20 -0.00083 0.00078 -0.00064
Cu1 0.00312 -0.00066 -0.00148
Ga1 -0.00108 -0.00134 0.00885
Ag1 0.00037 -0.00140 -0.00039
Cs1 -0.00079 0.00057 0.00000
Cs2 0.00080 0.00035 -0.00059
Cs3 -0.00102 0.00025 -0.00118
Cs4 0.00057 0.00087 -0.00057
Cs5 0.00163 -0.00329 0.00017
Cs6 -0.00051 0.00055 -0.00262
Cs7 -0.00060 -0.00063 -0.00096
Cs8 0.00036 -0.00272 0.00121

Na5 moved by -0.00428 -0.00310 0.01404
Li1 -0.00016 -0.00017 0.00056
Na1 0.00214 -0.00070 0.00018
Na2 -0.00057 -0.00130 0.00095
Na3 0.00015 0.00054 0.00001
Na4 -0.00153 0.00001 -0.00023
Na5 0.00846 0.01240 -0.02848
Na6 -0.00141 -0.00061 -0.00032
Na7 0.00068 -0.00064 0.00000
Na8 -0.00063 -0.00296 0.00191
Cl1 0.00001 -0.00077 0.01063
Cl2 0.00034 -0.00020 -0.00240
Cl3 0.00099 0.00020 -0.00102
Cl4 -0.00022 0.00059 -0.00013
Cl5 -0.00051 -0.00071 0.00013
Cl6 0.00085 0.00044 -0.00094
Cl7 -0.00006 0.00347 0.00661
Cl8 -0.00037 0.00058 -0.00180
Cl9 -0.00064 -0.00009 -0.00027
Cl10 0.00050 0.00034 -0.00036
Cl11 0.00041 0.00031 -0.00022
Cl12 -0.00254 -0.00489 0.00248
Cl13 -0.00182 0.00045 0.00058
Cl14 0.00033 -0.00021 -0.00001
Cl15 -0.00132 -0.00062 0.00288
Cl16 -0.00081 -0.00288 0.00110
Cl17 -0.00002 0.00014 -0.00032
Cl18 -0.00011 -0.00055 0.00284
Cl19 0.00014 0.00039 0.00023
Cl20 -0.00110 0.00101 -0.00027
Cu1 0.00308 -0.00033 -0.00104
Ga1 -0.00175 -0.00710 0.00260
Ag1 0.00048 -0.00065 0.00042
Cs1 -0.00049 0.00042 0.00157
Cs2 -0.00221 0.00174 0.00139
Cs3 -0.00246 -0.00006 -0.00023
Cs4 0.00049 0.00038 0.00054
Cs5 0.00034 -0.00037 -0.00069
Cs6 0.00117 0.00187 0.00011
Cs7 0.00011 0.00130 0.00034
Cs8 0.00007 -0.00074 0.00068

Na5 moved by 0.00428 0.00310 -0.01404
Li1 -0.00029 -0.00004 -0.00079
Na1 -0.00239 0.00035 0.00026
Na2 -0.00038 -0.00130 -0.00027
Na3 0.00073 0.00081 -0.00069
Na4 0.00223 0.00055 0.00155
Na5 -0.00844 -0.01234 0.02909
Na6 0.00125 0.00015 0.00136
Na7 0.00070 -0.00007 -0.00019
Na8 0.00106 0.00262 -0.00122
Cl1 0.00133 0.00058 -0.01070
Cl2 -0.00053 -0.00005 0.00018
Cl3 -0.00093 -0.00048 -0.00034
Cl4 0.00070 0.00123 0.00172
Cl5 -0.00052 -0.00060 0.00132
Cl6 0.00018 -0.00030 0.00136
Cl7 0.00147 -0.00274 -0.00721
Cl8 -0.00028 0.00074 -0.00080
Cl9 0.00011 -0.00046 0.00138
Cl10 -0.00196 -0.00089 0.00010
Cl11 -0.00014 0.00065 0.00067
Cl12 0.00245 0.00441 -0.00290
Cl13 -0.00083 0.00054 0.00160
Cl14 -0.00032 -0.00016 -0.00108
Cl15 0.00081 0.00042 -0.00255
Cl16 0.00149 0.00171 -0.00241
Cl17 -0.00024 0.00012 -0.00017
Cl18 -0.00049 0.00073 -0.00237
Cl19 -0.00044 0.00028 -0.00108
Cl20 -0.00015 -0.00038 0.00022
Cu1 0.00313 -0.00080 -0.00209
Ga1 0.00149 0.00706 0.00217
Ag1 0.00004 -0.00047 -0.00156
Cs1 -0.00094 0.00054 -0.00205
Cs2 0.00204 -0.00135 -0.00054
Cs3 0.00039 -0.00087 -0.00154
Cs4 0.00046 0.00106 -0.00278
Cs5 -0.00044 0.00036 0.00130
Cs6 -0.00111 -0.00095 -0.00126
Cs7 -0.00082 -0.00109 0.00032
Cs8 -0.00041 0.00046 0.00197

Na6 moved by 0.01500 -0.00001 0.00000
Li1 -0.00027 -0.00018 -0.00018
Na1 -0.00049 0.00015 -0.00048
Na2 -0.00044 -0.00131 0.00052
Na3 0.00027 0.00039 -0.00032
Na4 -0.00056 -0.00206 0.00117
Na5 0.00379 0.00162 0.00048
Na6 -0.02169 -0.00698 -0.00358
Na7 0.00070 -0.00019 0.00015
Na8 0.00045 -0.00006 0.00053
Cl1 -0.00031 -0.00039 -0.00022
Cl2 -0.00004 -0.00001 -0.00197
Cl3 0.00034 0.00022 -0.00101
Cl4 0.00064 0.00095 0.00076
Cl5 -0.00049 -0.00055 0.00086
Cl6 0.00053 0.00000 0.00016
Cl7 -0.00038 -0.00025 -0.00089
Cl8 -0.00032 0.00069 -0.00141
Cl9 -0.00026 -0.00026 0.00083
Cl10 0.00093 -0.00087 0.00142
Cl11 0.00016 0.00074 0.00007
Cl12 -0.00087 0.00021 -0.00033
Cl13 -0.00167 0.00054 0.00122
Cl14 0.00056 -0.00012 -0.00041
Cl15 0.00391 0.00688 -0.00086
Cl16 0.00101 0.00016 -0.00371
Cl17 -0.00052 -0.00003 -0.00040
Cl18 0.00781 -0.00182 -0.00119
Cl19 0.00155 0.00290 0.00149
Cl20 -0.00049 0.00024 0.00010
Cu1 0.00313 -0.00061 -0.00156
Ga1 0.00142 -0.00151 0.00848
Ag1 0.00049 -0.00096 -0.00026
Cs1 -0.00084 0.00058 -0.00024
Cs2 0.00141 0.00027 0.00362
Cs3 -0.00271 -0.00072 -0.00111
Cs4 0.00059 0.00073 -0.00073
Cs5 -0.00011 -0.00061 0.00020
Cs6 0.00043 0.00020 -0.00104
Cs7 -0.00017 -0.00057 -0.00104
Cs8 0.00249 0.00261 0.00090

Na6 moved by -0.01500 0.00001 0.00000
Li1 -0.00017 -0.00003 -0.00005
Na1 0.00023 -0.00049 0.00092
Na2 -0.00052 -0.00129 0.00016
Na3 0.00061 0.00094 -0.00036
Na4 0.00125 0.00260 0.00017
Na5 -0.00359 -0.00142 0.00041
Na6 0.02104 0.00687 0.00468
Na7 0.00067 -0.00052 -0.00035
Na8 -0.00001 -0.00024 0.00015
Cl1 0.00157 0.00021 -0.00086
Cl2 -0.00016 -0.00024 -0.00024
Cl3 -0.00029 -0.00051 -0.00035
Cl4 -0.00015 0.00086 0.00084
Cl5 -0.00053 -0.00077 0.00059
Cl6 0.00050 0.00014 0.00026
Cl7 0.00165 0.00085 0.00105
Cl8 -0.00033 0.00062 -0.00119
Cl9 -0.00027 -0.00028 0.00028
Cl10 -0.00238 0.00029 -0.00159
Cl11 0.00011 0.00023 0.00038
Cl12 0.00078 -0.00064 -0.00005
Cl13 -0.00098 0.00045 0.00096
Cl14 -0.00053 -0.00025 -0.00067
Cl15 -0.00434 -0.00714 0.00119
Cl16 -0.00072 -0.00125 0.00244
Cl17 0.00026 0.00029 -0.00009
Cl18 -0.00755 0.00167 0.00154
Cl19 -0.00191 -0.00232 -0.00242
Cl20 -0.00075 0.00039 -0.00014
Cu1 0.00308 -0.00053 -0.00157
Ga1 -0.00168 0.00143 -0.00382
Ag1 0.00003 -0.00016 -0.00087
Cs1 -0.00059 0.00039 -0.00024
Cs2 -0.00158 0.00010 -0.00275
Cs3 0.00062 -0.00020 -0.00065
Cs4 0.00035 0.00070 -0.00150
Cs5 0.00003 0.00059 0.00041
Cs6 -0.00036 0.00073 -0.00012
Cs7 -0.00052 0.00078 0.00172
Cs8 -0.00282 -0.00284 0.00174

Na6 moved by -0.00045 0.01499 -0.00001
Li1 -0.00025 0.00007 0.00004
Na1 0.00023 0.00059 -0.00235
Na2 -0.00039 -0.00113 0.00062
Na3 0.00045 0.00151 -0.00065
Na4 -0.00190 0.00292 0.00050
Na5 0.00175 -0.00055 0.00043
Na6 -0.00625 -0.05513 -0.00365
Na7 0.00099 0.00130 0.00089
Na8 0.00017 0.00039 0.00019
Cl1 -0.00002 0.00038 0.00036
Cl2 -0.00008 -0.00016 -0.00082
Cl3 0.00058 -0.00102 0.00020
Cl4 0.00021 0.00156 0.00130
Cl5 -0.00044 -0.00105 0.00037
Cl6 0.00048 0.00001 -0.00007
Cl7 0.00046 0.00215 -0.00045
Cl8 -0.00035 0.00058 -0.00174
Cl9 -0.00007 -0.00013 0.00020
Cl10 0.00003 0.00429 -0.00720
Cl11 -0.00006 -0.00019 0.00010
Cl12 -0.00020 -0.00129 -0.00024
Cl13 -0.00124 0.00034 0.00145
Cl14 0.00017 -0.00209 -0.00069
Cl15 0.00605 0.02140 -0.00297
Cl16 0.00033 0.00128 0.00011
Cl17 -0.00062 -0.00021 -0.00068
Cl18 -0.00180 0.00403 0.00081
Cl19 0.00324 0.01906 0.01288
Cl20 -0.00049 -0.00069 0.00006
Cu1 0.00309 -0.00077 -0.00179
Ga1 -0.00324 -0.00203 0.00069
Ag1 0.00041 -0.00020 -0.00057
Cs1 -0.00057 0.00018 -0.00071
Cs2 0.00001 -0.00166 -0.00010
Cs3 -0.00122 0.00067 0.00295
Cs4 0.00040 0.00050 -0.00132
Cs5 -0.00089 0.00340 0.00011
Cs6 -0.00010 0.00093 -0.00023
Cs7 -0.00121 -0.00028 0.00136
Cs8 0.00238 0.00102 0.00060

Na6 moved by 0.00045 -0.01499 0.00001
Li1 -0.00020 -0.00028 -0.00027
Na1 -0.00050 -0.00094 0.00281
Na2 -0.00056 -0.00148 0.00006
Na3 0.00042 -0.00018 -0.00005
Na4 0.00263 -0.00240 0.00083
Na5 -0.00154 0.00078 0.00045
Na6 0.00641 0.05535 0.00375
Na7 0.00039 -0.00201 -0.00108
Na8 0.00027 -0.00070 0.00049
Cl1 0.00129 -0.00058 -0.00144
Cl2 -0.00011 -0.00008 -0.00139
Cl3 -0.00054 0.00073 -0.00157
Cl4 0.00027 0.00026 0.00029
Cl5 -0.00058 -0.00026 0.00108
Cl6 0.00055 0.00013 0.00049
Cl7 0.00081 -0.00156 0.00058
Cl8 -0.00030 0.00074 -0.00086
Cl9 -0.00047 -0.00042 0.00092
Cl10 -0.00152 -0.00482 0.00674
Cl11 0.00034 0.00116 0.00036
Cl12 0.00012 0.00085 -0.00013
Cl13 -0.00141 0.00065 0.00072
Cl14 -0.00015 0.00172 -0.00038
Cl15 -0.00713 -0.02320 0.00358
Cl16 0.00032 -0.00247 -0.00143
Cl17 0.00036 0.00048 0.00019
Cl18 0.00129 -0.00388 -0.00034
Cl19 -0.00334 -0.01746 -0.01286
Cl20 -0.00075 0.00132 -0.00012
Cu1 0.00313 -0.00037 -0.00134
Ga1 0.00298 0.00190 0.00407
Ag1 0.00011 -0.00092 -0.00056
Cs1 -0.00086 0.00079 0.00023
Cs2 -0.00017 0.00204 0.00093
Cs3 -0.00086 -0.00160 -0.00476
Cs4 0.00055 0.00093 -0.00091
Cs5 0.00078 -0.00340 0.00050
Cs6 0.00017 0.00000 -0.00093
Cs7 0.00051 0.00049 -0.00069
Cs8 -0.00269 -0.00130 0.00204

Na6 moved by -0.00428 -0.00310 0.01404
Li1 -0.00027 0.00000 0.00052
Na1 -0.00056 -0.00183 0.00189
Na2 -0.00040 -0.00128 0.00080
Na3 0.00033 -0.00069 0.00038
Na4 0.00158 0.00030 -0.00040
Na5 -0.00190 0.00001 -0.00055
Na6 0.00366 0.00939 -0.03266
Na7 0.00085 -0.00005 0.00062
Na8 0.00021 -0.00030 0.00042
Cl1 0.00132 0.00033 -0.00110
Cl2 -0.00035 0.00001 -0.00197
Cl3 -0.00044 0.00022 -0.00108
Cl4 0.00024 0.00082 -0.00115
Cl5 -0.00040 -0.00074 -0.00005
Cl6 0.00045 0.00000 -0.00051
Cl7 -0.00004 -0.00023 0.00039
Cl8 -0.00037 0.00064 -0.00191
Cl9 -0.00004 -0.00039 -0.00016
Cl10 -0.00301 -0.00693 0.01532
Cl11 -0.00003 0.00050 0.00024
Cl12 0.00040 -0.00023 0.00031
Cl13 -0.00122 0.00076 0.00027
Cl14 -0.00009 0.00029 0.00036
Cl15 -0.00370 -0.00971 0.00365
Cl16 -0.00012 -0.00129 0.00339
Cl17 -0.00031 -0.00014 -0.00034
Cl18 -0.00328 0.00016 0.00374
Cl19 0.00086 0.00773 0.00688
Cl20 -0.00040 0.00027 -0.00048
Cu1 0.00303 -0.00031 -0.00071
Ga1 0.00628 -0.00002 -0.00019
Ag1 0.00006 -0.00056 -0.00015
Cs1 -0.00105 0.00037 0.00125
Cs2 0.00218 0.00016 0.00167
Cs3 -0.00069 0.00266 0.00075
Cs4 0.00065 0.00064 -0.00026
Cs5 -0.00017 -0.00061 -0.00075
Cs6 -0.00008 0.00069 -0.00043
Cs7 -0.00166 0.00113 0.00206
Cs8 -0.00150 -0.00173 -0.00006

Na6 moved by 0.00428 0.00310 -0.01404
Li1 -0.00017 -0.00021 -0.00075
Na1 0.00030 0.00145 -0.00143
Na2 -0.00056 -0.00132 -0.00012
Na3 0.00055 0.00203 -0.00107
Na4 -0.00088 0.00026 0.00173
Na5 0.00211 0.00022 0.00142
Na6 -0.00366 -0.01029 0.03485
Na7 0.00052 -0.00066 -0.00083
Na8 0.00023 -0.00001 0.00025
Cl1 -0.00004 -0.00052 0.00003
Cl2 0.00015 -0.00026 -0.00024
Cl3 0.00048 -0.00050 -0.00028
Cl4 0.00024 0.00099 0.00272
Cl5 -0.00062 -0.00058 0.00150
Cl6 0.00058 0.00014 0.00093
Cl7 0.00131 0.00083 -0.00026
Cl8 -0.00028 0.00067 -0.00069
Cl9 -0.00050 -0.00016 0.00128
Cl10 0.00136 0.00695 -0.01668
Cl11 0.00031 0.00047 0.00020
Cl12 -0.00048 -0.00020 -0.00069
Cl13 -0.00143 0.00023 0.00190
Cl14 0.00011 -0.00066 -0.00144
Cl15 0.00314 0.00926 -0.00339
Cl16 0.00078 0.00010 -0.00471
Cl17 0.00005 0.00040 -0.00015
Cl18 0.00276 -0.00002 -0.00326
Cl19 -0.00111 -0.00690 -0.00774
Cl20 -0.00084 0.00036 0.00044
Cu1 0.00318 -0.00082 -0.00242
Ga1 -0.00658 -0.00010 0.00497
Ag1 0.00047 -0.00056 -0.00098
Cs1 -0.00038 0.00060 -0.00174
Cs2 -0.00232 0.00023 -0.00084
Cs3 -0.00141 -0.00361 -0.00253
Cs4 0.00030 0.00079 -0.00196
Cs5 0.00008 0.00059 0.00136
Cs6 0.00015 0.00024 -0.00072
Cs7 0.00094 -0.00090 -0.00138
Cs8 0.00116 0.00146 0.00272

Na7 moved by 0.01500 -0.00001 0.00000
Li1 0.00151 0.00000 -0.00232
Na1 -0.00084 -0.00226 0.00051
Na2 0.00029 -0.00218 0.00324
Na3 0.00045 0.00070 -0.00027
Na4 -0.00016 0.00056 0.00003
Na5 0.00036 0.00020 0.00053
Na6 -0.00007 0.00007 0.00076
Na7 -0.01831 -0.00815 -0.00245
Na8 0.00455 0.00223 0.00025
Cl1 -0.00011 0.00027 -0.00067
Cl2 0.00000 0.00006 -0.00158
Cl3 0.00306 0.00349 -0.00111
Cl4 0.00057 0.00081 0.00077
Cl5 -0.00107 -0.00090 0.00094
Cl6 -0.00115 -0.00062 -0.00039
Cl7 0.00062 0.00027 0.00003
Cl8 0.00069 0.00173 -0.00301
Cl9 -0.00038 0.00002 0.00135
Cl10 -0.00084 -0.00030 -0.00026
Cl11 0.00016 0.00051 0.00003
Cl12 -0.00088 -0.00070 0.00042
Cl13 -0.00138 0.00052 0.00115
Cl14 0.00039 -0.00015 -0.00051
Cl15 -0.00002 0.00024 -0.00004
Cl16 0.00005 -0.00059 -0.00069
Cl17 0.00697 -0.00103 -0.00068
Cl18 -0.00006 0.00002 0.00043
Cl19 0.00267 0.00380 0.00307
Cl20 -0.00207 0.00104 0.00039
Cu1 0.00337 -0.00050 -0.00165
Ga1 -0.00001 -0.00002 0.00241
Ag1 0.00019 -0.00049 -0.00047
Cs1 -0.00039 0.00036 -0.00038
Cs2 -0.00048 -0.00114 0.00024
Cs3 -0.00096 -0.00049 -0.00077
Cs4 -0.00021 0.00087 -0.00069
Cs5 0.00109 -0.00014 0.00222
Cs6 0.00000 0.00054 -0.00085
Cs7 0.00280 0.00206 0.00027
Cs8 -0.00038 -0.00067 -0.00023

Na7 moved by -0.01500 0.00001 0.00000
Li1 -0.00196 -0.00020 0.00212
Na1 0.00060 0.00193 -0.00006
Na2 -0.00125 -0.00044 -0.00253
Na3 0.00042 0.00064 -0.00042
Na4 0.00086 -0.00001 0.00131
Na5 -0.00014 0.00003 0.00036
Na6 -0.00009 -0.00052 0.00027
Na7 0.01912 0.00763 0.00242
Na8 -0.00409 -0.00249 0.00042
Cl1 0.00138 -0.00047 -0.00041
Cl2 -0.00019 -0.00030 -0.00063
Cl3 -0.00306 -0.00381 -0.00025
Cl4 -0.00010 0.00100 0.00082
Cl5 0.00004 -0.00041 0.00050
Cl6 0.00218 0.00074 0.00079
Cl7 0.00065 0.00032 0.00011
Cl8 -0.00131 -0.00037 0.00029
Cl9 -0.00017 -0.00057 -0.00024
Cl10 -0.00062 -0.00025 0.00000
Cl11 0.00012 0.00046 0.00042
Cl12 0.00080 0.00026 -0.00079
Cl13 -0.00127 0.00047 0.00103
Cl14 -0.00037 -0.00021 -0.00057
Cl15 -0.00049 -0.00045 0.00036
Cl16 0.00062 -0.00060 -0.00061
Cl17 -0.00640 0.00102 0.00013
Cl18 -0.00052 0.00015 0.00004
Cl19 -0.00291 -0.00313 -0.00392
Cl20 0.00050 -0.00032 -0.00043
Cu1 0.00286 -0.00062 -0.00148
Ga1 -0.00026 -0.00010 0.00234
Ag1 0.00033 -0.00063 -0.00066
Cs1 -0.00103 0.00061 -0.00010
Cs2 0.00031 0.00151 0.00060
Cs3 -0.00112 -0.00044 -0.00100
Cs4 0.00115 0.00056 -0.00155
Cs5 -0.00119 0.00012 -0.00163
Cs6 0.00007 0.00038 -0.00031
Cs7 -0.00351 -0.00189 0.00040
Cs8 0.00003 0.00040 0.00287

Na7 moved by -0.00045 0.01499 -0.00001
Li1 -0.00031 -0.00084 0.00071
Na1 -0.00242 0.00215 0.00017
Na2 -0.00156 -0.00193 -0.00063
Na3 0.00040 0.00058 -0.00041
Na4 0.00074 0.00120 -0.00218
Na5 0.00004 0.00059 0.00022
Na6 0.00008 0.00142 0.00125
Na7 -0.00675 -0.04710 0.00074
Na8 0.00246 -0.00093 0.00008
Cl1 0.00042 -0.00114 -0.00056
Cl2 0.00010 -0.00080 -0.00097
Cl3 0.00404 0.01920 -0.00276
Cl4 0.00035 -0.00087 0.00050
Cl5 -0.00072 -0.00020 0.00094
Cl6 -0.00001 0.00060 -0.00050
Cl7 0.00061 -0.00011 -0.00016
Cl8 0.00055 0.00513 -0.00938
Cl9 -0.00005 -0.00013 -0.00010
Cl10 -0.00088 -0.00044 -0.00055
Cl11 0.00032 0.00056 0.00056
Cl12 -0.00072 0.00023 0.00070
Cl13 -0.00152 0.00029 0.00107
Cl14 0.00002 0.00041 0.00003
Cl15 0.00034 -0.00096 0.00102
Cl16 0.00001 -0.00085 -0.00128
Cl17 -0.00203 0.00365 -0.00018
Cl18 -0.00021 -0.00092 0.00035
Cl19 0.00368 0.01192 0.00937
Cl20 0.00072 0.00282 -0.00021
Cu1 0.00342 0.00071 -0.00170
Ga1 0.00005 0.00039 0.00288
Ag1 0.00021 -0.00056 -0.00070
Cs1 -0.00065 0.00107 0.00000
Cs2 -0.00119 0.00435 0.00049
Cs3 -0.00106 -0.00052 -0.00086
Cs4 0.00056 0.00206 0.00115
Cs5 -0.00001 -0.00134 -0.00017
Cs6 0.00021 0.00014 -0.00110
Cs7 0.00163 0.00078 -0.00012
Cs8 -0.00088 -0.00059 0.00230

Na7 moved by 0.00045 -0.01499 0.00001
Li1 -0.00013 0.00064 -0.00094
Na1 0.00213 -0.00247 0.00028
Na2 0.00060 -0.00066 0.00131
Na3 0.00047 0.00077 -0.00028
Na4 -0.00003 -0.00065 0.00350
Na5 0.00018 -0.00036 0.00066
Na6 -0.00025 -0.00188 -0.00022
Na7 0.00798 0.04535 -0.00034
Na8 -0.00201 0.00061 0.00060
Cl1 0.00084 0.00094 -0.00051
Cl2 -0.00029 0.00055 -0.00125
Cl3 -0.00363 -0.01798 0.00120
Cl4 0.00013 0.00268 0.00108
Cl5 -0.00031 -0.00112 0.00051
Cl6 0.00103 -0.00046 0.00091
Cl7 0.00066 0.00070 0.00029
Cl8 -0.00123 -0.00383 0.00701
Cl9 -0.00049 -0.00042 0.00122
Cl10 -0.00058 -0.00011 0.00029
Cl11 -0.00004 0.00041 -0.00010
Cl12 0.00064 -0.00066 -0.00108
Cl13 -0.00112 0.00069 0.00111
Cl14 0.00000 -0.00077 -0.00111
Cl15 -0.00084 0.00076 -0.00070
Cl16 0.00067 -0.00034 -0.00003
Cl17 0.00182 -0.00339 -0.00031
Cl18 -0.00038 0.00109 0.00012
Cl19 -0.00421 -0.01175 -0.01085
Cl20 -0.00198 -0.00217 0.00016
Cu1 0.00280 -0.00183 -0.00142
Ga1 -0.00032 -0.00050 0.00187
Ag1 0.00031 -0.00056 -0.00043
Cs1 -0.00078 -0.00010 -0.00048
Cs2 0.00105 -0.00401 0.00035
Cs3 -0.00102 -0.00041 -0.00092
Cs4 0.00038 -0.00062 -0.00336
Cs5 -0.00008 0.00132 0.00078
Cs6 -0.00014 0.00078 -0.00006
Cs7 -0.00235 -0.00056 0.00078
Cs8 0.00053 0.00033 0.00035

Na7 moved by -0.00428 -0.00310 0.01404
Li1 -0.00148 0.00020 -0.00004
Na1 0.00082 -0.00023 -0.00076
Na2 0.00206 -0.00174 0.00042
Na3 0.00053 0.00068 0.00042
Na4 0.00002 -0.00167 0.00230
Na5 0.00004 -0.00011 0.00053
Na6 0.00011 0.00027 0.00129
Na7 0.00545 0.01233 -0.03819
Na8 -0.00199 -0.00081 -0.00064
Cl1 0.00108 -0.00004 -0.00002
Cl2 -0.00073 0.00045 -0.00102
Cl3 -0.00206 -0.00647 0.00262
Cl4 0.00036 0.00225 0.00203
Cl5 0.00023 -0.00051 0.00045
Cl6 0.00016 -0.00024 0.00063
Cl7 0.00057 0.00024 -0.00032
Cl8 -0.00182 -0.00757 0.01968
Cl9 0.00025 -0.00080 -0.00018
Cl10 -0.00097 -0.00027 -0.00066
Cl11 -0.00034 0.00060 -0.00083
Cl12 0.00076 0.00034 -0.00092
Cl13 -0.00077 0.00117 0.00022
Cl14 -0.00003 0.00011 -0.00246
Cl15 -0.00066 0.00019 -0.00014
Cl16 0.00012 -0.00063 -0.00157
Cl17 -0.00204 -0.00027 0.00292
Cl18 -0.00012 -0.00003 -0.00018
Cl19 0.00160 0.00591 0.00717
Cl20 -0.00053 -0.00044 0.00269
Cu1 0.00195 -0.00395 -0.00123
Ga1 0.00016 -0.00033 0.00339
Ag1 0.00044 -0.00077 -0.00018
Cs1 -0.00102 0.00049 -0.00033
Cs2 -0.00001 -0.00005 -0.00084
Cs3 -0.00108 -0.00049 -0.00011
Cs4 0.00101 0.00188 -0.00113
Cs5 0.00145 -0.00024 0.00130
Cs6 -0.00037 0.00053 0.00136
Cs7 -0.00172 -0.00076 -0.00120
Cs8 -0.00141 0.00080 0.00354

Na7 moved by 0.00428 0.00310 -0.01404
Li1 0.00101 -0.00040 -0.00019
Na1 -0.00107 -0.00012 0.00121
Na2 -0.00300 -0.00087 0.00026
Na3 0.00035 0.00066 -0.00111
Na4 0.00069 0.00226 -0.00097
Na5 0.00018 0.00033 0.00035
Na6 -0.00027 -0.00073 -0.00026
Na7 -0.00394 -0.01220 0.03652
Na8 0.00242 0.00050 0.00133
Cl1 0.00019 -0.00015 -0.00106
Cl2 0.00053 -0.00069 -0.00119
Cl3 0.00211 0.00631 -0.00394
Cl4 0.00012 -0.00042 -0.00042
Cl5 -0.00125 -0.00080 0.00101
Cl6 0.00087 0.00038 -0.00020
Cl7 0.00070 0.00035 0.00045
Cl8 0.00109 0.00813 -0.02083
Cl9 -0.00078 0.00025 0.00129
Cl10 -0.00049 -0.00028 0.00040
Cl11 0.00062 0.00036 0.00128
Cl12 -0.00085 -0.00078 0.00054
Cl13 -0.00188 -0.00018 0.00196
Cl14 0.00005 -0.00048 0.00141
Cl15 0.00016 -0.00040 0.00045
Cl16 0.00055 -0.00057 0.00025
Cl17 0.00180 0.00052 -0.00340
Cl18 -0.00047 0.00020 0.00065
Cl19 -0.00199 -0.00544 -0.00809
Cl20 -0.00073 0.00107 -0.00273
Cu1 0.00427 0.00280 -0.00189
Ga1 -0.00043 0.00021 0.00137
Ag1 0.00008 -0.00035 -0.00095
Cs1 -0.00041 0.00048 -0.00015
Cs2 -0.00015 0.00043 0.00168
Cs3 -0.00100 -0.00043 -0.00166
Cs4 -0.00005 -0.00044 -0.00110
Cs5 -0.00156 0.00022 -0.00069
Cs6 0.00044 0.00039 -0.00251
Cs7 0.00101 0.00098 0.00185
Cs8 0.00109 -0.00109 -0.00091

Na8 moved by 0.01500 -0.00001 0.00000
Li1 -0.00038 -0.00076 0.00326
Na1 0.00430 0.00155 0.00004
Na2 -0.00073 -0.00106 -0.00037
Na3 0.00043 0.00066 -0.00027
Na4 0.00122 -0.00032 0.00335
Na5 -0.00035 0.00033 -0.00054
Na6 0.00015 -0.00028 0.00056
Na7 0.00500 0.00199 -0.00061
Na8 -0.01875 -0.00695 -0.00019
Cl1 0.00411 0.00223 -0.00052
Cl2 0.00010 -0.00006 -0.00088
Cl3 0.00106 -0.00020 -0.00061
Cl4 -0.00043 0.00125 0.00098
Cl5 -0.00026 -0.00040 0.00027
Cl6 0.00312 0.00006 -0.00023
Cl7 0.00067 0.00037 0.00021
Cl8 -0.00087 0.00056 -0.00127
Cl9 -0.00058 -0.00046 -0.00014
Cl10 -0.00071 -0.00025 -0.00016
Cl11 0.00021 0.00048 0.00036
Cl12 0.00265 -0.00027 0.00011
Cl13 -0.00140 0.00046 0.00107
Cl14 -0.00027 -0.00029 -0.00082
Cl15 -0.00141 -0.00033 0.00021
Cl16 0.00040 -0.00063 -0.00024
Cl17 0.00312 0.00259 -0.00027
Cl18 -0.00026 0.00034 -0.00014
Cl19 -0.00089 0.00047 -0.00031
Cl20 -0.00152 0.00093 -0.00026
Cu1 0.00310 -0.00059 -0.00165
Ga1 -0.00021 -0.00014 0.00208
Ag1 0.00026 -0.00058 -0.00061
Cs1 -0.00078 0.00093 0.00061
Cs2 -0.00043 -0.00074 0.00040
Cs3 -0.00105 -0.00045 -0.00082
Cs4 0.00115 0.00035 -0.00275
Cs5 0.00091 -0.00051 -0.00164
Cs6 0.00010 0.00043 -0.00043
Cs7 -0.00049 -0.00083 0.00040
Cs8 -0.00027 0.00013 0.00184

Na8 moved by -0.01500 0.00001 0.00000
Li1 -0.00008 0.00055 -0.00345
Na1 -0.00453 -0.00186 0.00041
Na2 -0.00022 -0.00153 0.00104
Na3 0.00045 0.00068 -0.00041
Na4 -0.00051 0.00087 -0.00205
Na5 0.00056 -0.00012 0.00143
Na6 -0.00031 -0.00018 0.00047
Na7 -0.00364 -0.00274 0.00042
Na8 0.01934 0.00654 0.00084
Cl1 -0.00283 -0.00234 -0.00055
Cl2 -0.00030 -0.00019 -0.00133
Cl3 -0.00154 0.00005 -0.00075
Cl4 0.00092 0.00056 0.00061
Cl5 -0.00076 -0.00092 0.00119
Cl6 -0.00209 0.00008 0.00060
Cl7 0.00059 0.00023 -0.00007
Cl8 0.00021 0.00076 -0.00133
Cl9 0.00005 -0.00008 0.00125
Cl10 -0.00075 -0.00029 -0.00010
Cl11 0.00007 0.00049 0.00010
Cl12 -0.00273 -0.00016 -0.00044
Cl13 -0.00125 0.00053 0.00111
Cl14 0.00028 -0.00008 -0.00025
Cl15 0.00091 0.00011 0.00012
Cl16 0.00028 -0.00057 -0.00107
Cl17 -0.00336 -0.00234 -0.00021
Cl18 -0.00033 -0.00016 0.00061
Cl19 0.00058 0.00020 -0.00054
Cl20 0.00062 -0.00039 0.00025
Cu1 0.00311 -0.00055 -0.00148
Ga1 -0.00006 0.00003 0.00267
Ag1 0.00026 -0.00055 -0.00052
Cs1 -0.00065 0.00004 -0.00110
Cs2 0.00029 0.00112 0.00044
Cs3 -0.00104 -0.00048 -0.00096
Cs4 -0.00019 0.00108 0.00054
Cs5 -0.00102 0.00048 0.00222
Cs6 -0.00003 0.00049 -0.00072
Cs7 -0.00022 0.00103 0.00026
Cs8 -0.00007 -0.00040 0.00080

Na8 moved by -0.00045 0.01499 -0.00001
Li1 -0.00088 -0.00065 -0.00159
Na1 0.00163 -0.00109 0.00045
Na2 -0.00026 -0.00077 -0.00195
Na3 0.00047 0.00089 -0.00034
Na4 -0.00008 -0.00024 -0.00034
Na5 0.00034 0.00077 -0.00231
Na6 0.00000 0.00032 0.00051
Na7 0.00291 -0.00112 -0.00022
Na8 -0.00599 -0.03457 0.00235
Cl1 0.00337 0.00887 -0.00092
Cl2 0.00008 -0.00090 -0.00120
Cl3 -0.00003 0.00273 -0.00080
Cl4 -0.00016 0.00013 0.00028
Cl5 -0.00037 -0.00089 0.00133
Cl6 0.00046 0.00277 -0.00023
Cl7 0.00060 0.00015 0.00014
Cl8 -0.00085 0.00018 -0.00064
Cl9 -0.00021 0.00017 0.00072
Cl10 -0.00067 -0.00036 -0.00027
Cl11 0.00009 0.00042 0.00028
Cl12 -0.00012 0.00278 -0.00019
Cl13 -0.00139 0.00028 0.00089
Cl14 0.00007 0.00012 -0.00051
Cl15 -0.00076 0.00009 0.00094
Cl16 0.00037 -0.00124 -0.00053
Cl17 0.00290 0.01208 -0.00022
Cl18 -0.00007 -0.00040 0.00064
Cl19 -0.00069 -0.00040 -0.00085
Cl20 0.00027 0.00278 -0.00006
Cu1 0.00314 0.00008 -0.00136
Ga1 -0.00015 0.00005 0.00233
Ag1 0.00024 -0.00048 -0.00055
Cs1 -0.00009 0.00086 0.00159
Cs2 -0.00112 0.00353 0.00048
Cs3 -0.00103 -0.00059 -0.00118
Cs4 0.00004 0.00048 -0.00032
Cs5 -0.00076 -0.00046 0.00133
Cs6 0.00000 0.00038 -0.00080
Cs7 -0.00141 0.00290 0.00031
Cs8 0.00011 0.00035 0.00283

Na8 moved by 0.00045 -0.01499 0.00001
Li1 0.00043 0.00046 0.00136
Na1 -0.00187 0.00073 0.00000
Na2 -0.00070 -0.00183 0.00265
Na3 0.00041 0.00046 -0.00034
Na4 0.00078 0.00077 0.00168
Na5 -0.00011 -0.00055 0.00317
Na6 -0.00017 -0.00078 0.00052
Na7 -0.00155 0.00042 0.00002
Na8 0.00642 0.03457 -0.00167
Cl1 -0.00176 -0.00821 -0.00019
Cl2 -0.00028 0.00065 -0.00102
Cl3 0.00004 -0.00301 -0.00056
Cl4 0.00064 0.00169 0.00131
Cl5 -0.00066 -0.00043 0.00012
Cl6 0.00057 -0.00263 0.00059
Cl7 0.00067 0.00045 0.00000
Cl8 0.00020 0.00113 -0.00197
Cl9 -0.00032 -0.00071 0.00039
Cl10 -0.00079 -0.00018 0.00001
Cl11 0.00019 0.00054 0.00017
Cl12 0.00004 -0.00322 -0.00013
Cl13 -0.00126 0.00072 0.00129
Cl14 -0.00006 -0.00049 -0.00056
Cl15 0.00026 -0.00029 -0.00061
Cl16 0.00030 0.00005 -0.00077
Cl17 -0.00350 -0.01298 -0.00023
Cl18 -0.00052 0.00058 -0.00017
Cl19 0.00039 0.00107 0.00000
Cl20 -0.00149 -0.00218 0.00001
Cu1 0.00308 -0.00122 -0.00176
Ga1 -0.00012 -0.00017 0.00242
Ag1 0.00028 -0.00064 -0.00058
Cs1 -0.00133 0.00010 -0.00207
Cs2 0.00095 -0.00315 0.00036
Cs3 -0.00105 -0.00034 -0.00060
Cs4 0.00091 0.00095 -0.00191
Cs5 0.00066 0.00045 -0.00072
Cs6 0.00007 0.00055 -0.00035
Cs7 0.00072 -0.00269 0.00036
Cs8 -0.00045 -0.00061 -0.00019

Na8 moved by -0.00428 -0.00310 0.01404
Li1 0.00330 -0.00125 0.00015
Na1 -0.00184 -0.00037 -0.00068
Na2 -0.00108 -0.00370 0.00136
Na3 0.00041 0.00071 0.00039
Na4 0.00277 -0.00039 0.00047
Na5 -0.00081 -0.00278 0.00195
Na6 0.00001 -0.00047 0.00061
Na7 -0.00111 -0.00113 -0.00099
Na8 0.00659 0.01080 -0.03036
Cl1 -0.00082 -0.00255 0.00244
Cl2 0.00009 -0.00028 -0.00138
Cl3 -0.00064 -0.00073 0.00223
Cl4 0.00048 0.00084 0.00124
Cl5 -0.00118 0.00036 0.00018
Cl6 -0.00040 -0.00089 0.00965
Cl7 0.00088 0.00048 -0.00069
Cl8 0.00020 0.00117 -0.00157
Cl9 -0.00101 -0.00010 -0.00007
Cl10 -0.00069 -0.00040 -0.00053
Cl11 0.00041 0.00070 -0.00078
Cl12 -0.00048 -0.00101 0.00754
Cl13 -0.00147 0.00044 0.00059
Cl14 -0.00051 -0.00026 -0.00148
Cl15 0.00073 0.00037 -0.00002
Cl16 0.00041 -0.00053 -0.00123
Cl17 -0.00188 -0.00344 0.00242
Cl18 -0.00091 0.00082 0.00002
Cl19 0.00009 0.00032 0.00014
Cl20 -0.00111 -0.00026 0.00297
Cu1 0.00309 -0.00088 -0.00145
Ga1 -0.00022 -0.00008 0.00301
Ag1 0.00020 -0.00052 -0.00029
Cs1 0.00013 0.00201 -0.00012
Cs2 0.00027 -0.00026 -0.00033
Cs3 -0.00082 -0.00083 0.00095
Cs4 -0.00128 0.00184 -0.00007
Cs5 -0.00228 0.00134 0.00139
Cs6 0.00025 0.00015 0.00125
Cs7 -0.00004 -0.00041 -0.00033
Cs8 0.00026 0.00116 0.00143

Na8 moved by 0.00428 0.00310 -0.01404
Li1 -0.00371 0.00104 -0.00038
Na1 0.00159 0.00002 0.00115
Na2 0.00012 0.00107 -0.00067
Na3 0.00046 0.00063 -0.00108
Na4 -0.00208 0.00094 0.00088
Na5 0.00104 0.00304 -0.00108
Na6 -0.00017 0.00001 0.00042
Na7 0.00248 0.00042 0.00078
Na8 -0.00611 -0.01109 0.03100
Cl1 0.00209 0.00240 -0.00350
Cl2 -0.00028 0.00004 -0.00082
Cl3 0.00068 0.00044 -0.00359
Cl4 0.00000 0.00098 0.00036
Cl5 0.00015 -0.00167 0.00128
Cl6 0.00143 0.00096 -0.00830
Cl7 0.00039 0.00012 0.00083
Cl8 -0.00085 0.00015 -0.00103
Cl9 0.00046 -0.00045 0.00119
Cl10 -0.00077 -0.00015 0.00028
Cl11 -0.00014 0.00027 0.00124
Cl12 0.00034 0.00061 -0.00878
Cl13 -0.00118 0.00055 0.00158
Cl14 0.00053 -0.00010 0.00041
Cl15 -0.00124 -0.00058 0.00034
Cl16 0.00026 -0.00067 -0.00009
Cl17 0.00161 0.00367 -0.00294
Cl18 0.00032 -0.00065 0.00045
Cl19 -0.00040 0.00034 -0.00100
Cl20 -0.00013 0.00088 -0.00302
Cu1 0.00313 -0.00026 -0.00168
Ga1 -0.00005 -0.00002 0.00174
Ag1 0.00032 -0.00060 -0.00084
Cs1 -0.00156 -0.00103 -0.00037
Cs2 -0.00042 0.00063 0.00117
Cs3 -0.00127 -0.00010 -0.00272
Cs4 0.00221 -0.00040 -0.00216
Cs5 0.00220 -0.00137 -0.00079
Cs6 -0.00018 0.00077 -0.00241
Cs7 -0.00067 0.00062 0.00099
Cs8 -0.00060 -0.00144 0.00122

Cl1 moved by 0.01500 -0.00001 0.00000
Li1 0.00028 0.00000 -0.00069
Na1 0.00907 -0.00302 0.00025
Na2 -0.00046 -0.00125 0.00060
Na3 0.00060 0.00064 -0.00034
Na4 -0.00113 -0.00001 -0.00016
Na5 0.00269 0.00010 0.00054
Na6 -0.00102 -0.00092 0.00081
Na7 -0.00005 -0.00058 0.00010
Na8 0.00369 0.00246 0.00043
Cl1 -0.03272 0.00171 -0.00240
Cl2 0.00020 -0.00033 -0.00223
Cl3 0.00333 0.00095 -0.00071
Cl4 0.00425 0.00305 0.00315
Cl5 -0.00078 -0.00060 0.00097
Cl6 0.00001 0.00066 -0.00067
Cl7 0.00046 0.00031 0.00000
Cl8 0.00004 0.00098 -0.00131
Cl9 -0.00010 -0.00038 0.00090
Cl10 -0.00080 -0.00024 0.00006
Cl11 0.00009 0.00039 0.00009
Cl12 -0.00061 0.00139 0.00156
Cl13 -0.00132 0.00060 0.00145
Cl14 0.00032 -0.00034 -0.00048
Cl15 0.00334 -0.00105 -0.00393
Cl16 -0.00013 -0.00031 -0.00112
Cl17 -0.00064 -0.00021 -0.00039
Cl18 0.00081 0.00004 0.00139
Cl19 0.00088 -0.00013 -0.00021
Cl20 0.00016 -0.00196 0.00022
Cu1 0.00307 -0.00138 -0.00222
Ga1 -0.00002 -0.00005 0.00256
Ag1 -0.00006 -0.00054 -0.00035
Cs1 0.00071 0.00062 0.00097
Cs2 0.00636 -0.00308 0.00087
Cs3 -0.00116 -0.00051 -0.00057
Cs4 -0.00052 0.00069 -0.00045
Cs5 0.00017 0.00043 0.00067
Cs6 -0.00004 0.00042 -0.00093
Cs7 0.00125 0.00145 0.00071
Cs8 -0.00021 0.00002 0.00090

Cl1 moved by -0.01500 0.00001 0.00000
Li1 -0.00072 -0.00021 0.00047
Na1 -0.00841 0.00231 0.00022
Na2 -0.00050 -0.00136 0.00008
Na3 0.00028 0.00071 -0.00034
Na4 0.00183 0.00056 0.00150
Na5 -0.00247 0.00013 0.00038
Na6 0.00086 0.00045 0.00023
Na7 0.00144 -0.00012 -0.00030
Na8 -0.00325 -0.00287 0.00025
Cl1 0.03345 -0.00173 0.00127
Cl2 -0.00039 0.00009 0.00003
Cl3 -0.00332 -0.00127 -0.00065
Cl4 -0.00371 -0.00120 -0.00149
Cl5 -0.00024 -0.00072 0.00048
Cl6 0.00103 -0.00052 0.00108
Cl7 0.00080 0.00029 0.00014
Cl8 -0.00070 0.00034 -0.00129
Cl9 -0.00044 -0.00017 0.00022
Cl10 -0.00066 -0.00031 -0.00032
Cl11 0.00019 0.00058 0.00036
Cl12 0.00055 -0.00182 -0.00192
Cl13 -0.00134 0.00039 0.00073
Cl14 -0.00030 -0.00002 -0.00060
Cl15 -0.00381 0.00083 0.00418
Cl16 0.00080 -0.00090 -0.00017
Cl17 0.00038 0.00048 -0.00010
Cl18 -0.00139 0.00013 -0.00093
Cl19 -0.00119 0.00081 -0.00065
Cl20 -0.00141 0.00257 -0.00027
Cu1 0.00315 0.00023 -0.00092
Ga1 -0.00026 -0.00006 0.00218
Ag1 0.00059 -0.00058 -0.00078
Cs1 -0.00215 0.00034 -0.00147
Cs2 -0.00695 0.00373 -0.00002
Cs3 -0.00092 -0.00042 -0.00120
Cs4 0.00146 0.00075 -0.00179
Cs5 -0.00026 -0.00045 -0.00006
Cs6 0.00011 0.00051 -0.00023
Cs7 -0.00196 -0.00121 -0.00003
Cs8 -0.00013 -0.00029 0.00175

Cl1 moved by -0.00045 0.01499 -0.00001
Li1 0.00005 -0.00107 0.00090
Na1 -0.00265 0.00370 0.00027
Na2 -0.00048 -0.00218 0.00015
Na3 0.00036 0.00049 -0.00060
Na4 -0.00008 0.00069 0.00029
Na5 -0.00004 0.00293 0.00033
Na6 -0.00035 0.00027 0.00097
Na7 0.00108 -0.00138 -0.00016
Na8 0.00223 0.00794 0.00030
Cl1 0.00344 -0.03207 -0.00314
Cl2 -0.00037 -0.00013 -0.00031
Cl3 0.00117 -0.00040 -0.00078
Cl4 0.00077 0.00014 0.00176
Cl5 -0.00065 0.00015 0.00129
Cl6 0.00115 0.00137 -0.00192
Cl7 0.00064 -0.00032 -0.00013
Cl8 -0.00026 0.00120 -0.00123
Cl9 -0.00039 -0.00048 0.00013
Cl10 -0.00049 -0.00032 -0.00028
Cl11 0.00016 0.00089 0.00047
Cl12 0.00143 0.00212 0.00366
Cl13 -0.00159 0.00059 0.00121
Cl14 0.00017 0.00012 -0.00023
Cl15 -0.00141 -0.00136 0.00136
Cl16 0.00082 0.00060 -0.00370
Cl17 -0.00034 0.00212 -0.00029
Cl18 -0.00065 -0.00058 -0.00028
Cl19 0.00003 0.00133 -0.00093
Cl20 -0.00313 0.00584 -0.00079
Cu1 0.00313 -0.00090 -0.00183
Ga1 -0.00030 0.00055 0.00401
Ag1 0.00046 -0.00095 -0.00084
Cs1 -0.00061 0.00183 0.00042
Cs2 -0.00441 0.00337 0.00036
Cs3 -0.00100 -0.00038 -0.00075
Cs4 0.00018 0.00138 -0.00073
Cs5 0.00048 -0.00123 -0.00030
Cs6 0.00001 0.00040 -0.00103
Cs7 0.00155 0.00479 0.00087
Cs8 -0.00011 -0.00102 0.00151

Cl1 moved by 0.00045 -0.01499 0.00001
Li1 -0.00049 0.00086 -0.00114
Na1 0.00252 -0.00406 0.00019
Na2 -0.00047 -0.00042 0.00053
Na3 0.00052 0.00086 -0.00009
Na4 0.00078 -0.00015 0.00104
Na5 0.00026 -0.00270 0.00060
Na6 0.00019 -0.00072 0.00005
Na7 0.00029 0.00067 -0.00003
Na8 -0.00215 -0.00911 0.00040
Cl1 -0.00192 0.03235 0.00196
Cl2 0.00017 -0.00012 -0.00190
Cl3 -0.00112 0.00013 -0.00058
Cl4 -0.00031 0.00166 -0.00018
Cl5 -0.00038 -0.00147 0.00018
Cl6 -0.00013 -0.00124 0.00236
Cl7 0.00063 0.00092 0.00027
Cl8 -0.00039 0.00011 -0.00136
Cl9 -0.00015 -0.00006 0.00098
Cl10 -0.00097 -0.00023 0.00002
Cl11 0.00011 0.00008 -0.00002
Cl12 -0.00153 -0.00256 -0.00408
Cl13 -0.00106 0.00040 0.00097
Cl14 -0.00015 -0.00048 -0.00085
Cl15 0.00088 0.00118 -0.00101
Cl16 -0.00014 -0.00179 0.00235
Cl17 0.00007 -0.00185 -0.00020
Cl18 0.00007 0.00075 0.00076
Cl19 -0.00033 -0.00066 0.00007
Cl20 0.00194 -0.00526 0.00075
Cu1 0.00308 -0.00023 -0.00129
Ga1 0.00002 -0.00066 0.00075
Ag1 0.00007 -0.00017 -0.00029
Cs1 -0.00083 -0.00087 -0.00094
Cs2 0.00409 -0.00294 0.00048
Cs3 -0.00109 -0.00055 -0.00103
Cs4 0.00076 0.00005 -0.00150
Cs5 -0.00058 0.00120 0.00092
Cs6 0.00006 0.00052 -0.00013
Cs7 -0.00210 -0.00416 -0.00013
Cs8 -0.00023 0.00075 0.00114

Cl1 moved by -0.00428 -0.00310 0.01404
Li1 -0.00085 0.00067 -0.00005
Na1 -0.00212 -0.00029 0.00321
Na2 -0.00031 -0.00099 0.00032
Na3 0.00054 0.00023 -0.00125
Na4 0.00049 -0.00021 0.00113
Na5 -0.00012 -0.00018 0.01083
Na6 0.00055 0.00072 0.00005
Na7 0.00071 -0.00010 0.00034
Na8 -0.00124 -0.00306 0.00321
Cl1 0.00797 0.00364 -0.03357
Cl2 -0.00126 0.00057 0.00002
Cl3 -0.00118 -0.00036 -0.00190
Cl4 0.00091 0.00136 0.00004
Cl5 -0.00027 -0.00074 0.00080
Cl6 -0.00010 -0.00221 0.00206
Cl7 0.00052 -0.00005 0.00107
Cl8 -0.00044 0.00071 -0.00133
Cl9 0.00027 -0.00114 0.00124
Cl10 -0.00140 -0.00049 0.00109
Cl11 0.00013 0.00060 0.00094
Cl12 0.00128 0.00252 0.00121
Cl13 -0.00049 0.00090 0.00176
Cl14 0.00000 0.00014 0.00013
Cl15 -0.00498 0.00133 0.00354
Cl16 -0.00019 -0.00299 0.00325
Cl17 -0.00004 -0.00014 -0.00099
Cl18 0.00045 -0.00040 0.00067
Cl19 -0.00049 0.00013 -0.00099
Cl20 0.00012 -0.00066 -0.00122
Cu1 0.00317 -0.00067 -0.00164
Ga1 0.00034 0.00040 -0.00008
Ag1 0.00028 -0.00051 -0.00129
Cs1 -0.00021 0.00068 0.00833
Cs2 -0.00138 0.00066 0.00195
Cs3 -0.00084 -0.00020 -0.00246
Cs4 0.00130 0.00085 -0.00193
Cs5 0.00026 -0.00060 0.00027
Cs6 -0.00009 0.00044 -0.00153
Cs7 -0.00079 -0.00048 0.00167
Cs8 -0.00048 -0.00006 0.00112

Cl1 moved by 0.00428 0.00310 -0.01404
Li1 0.00040 -0.00088 -0.00017
Na1 0.00186 -0.00006 -0.00274
Na2 -0.00064 -0.00160 0.00036
Na3 0.00034 0.00110 0.00056
Na4 0.00020 0.00076 0.00020
Na5 0.00026 0.00039 -0.01096
Na6 -0.00072 -0.00118 0.00097
Na7 0.00068 -0.00061 -0.00053
Na8 0.00166 0.00269 -0.00256
Cl1 -0.00677 -0.00374 0.03310
Cl2 0.00106 -0.00081 -0.00224
Cl3 0.00122 0.00007 0.00053
Cl4 -0.00045 0.00045 0.00152
Cl5 -0.00075 -0.00058 0.00065
Cl6 0.00112 0.00231 -0.00162
Cl7 0.00075 0.00065 -0.00093
Cl8 -0.00021 0.00060 -0.00128
Cl9 -0.00080 0.00058 -0.00013
Cl10 -0.00006 -0.00006 -0.00134
Cl11 0.00015 0.00037 -0.00049
Cl12 -0.00137 -0.00296 -0.00157
Cl13 -0.00214 0.00010 0.00041
Cl14 0.00001 -0.00051 -0.00120
Cl15 0.00457 -0.00156 -0.00327
Cl16 0.00087 0.00183 -0.00459
Cl17 -0.00022 0.00041 0.00049
Cl18 -0.00104 0.00058 -0.00019
Cl19 0.00018 0.00054 0.00014
Cl20 -0.00137 0.00131 0.00116
Cu1 0.00304 -0.00046 -0.00148
Ga1 -0.00061 -0.00051 0.00483
Ag1 0.00024 -0.00062 0.00016
Cs1 -0.00112 0.00033 -0.00830
Cs2 0.00125 -0.00029 -0.00112
Cs3 -0.00124 -0.00072 0.00068
Cs4 -0.00035 0.00058 -0.00029
Cs5 -0.00035 0.00058 0.00033
Cs6 0.00016 0.00049 0.00037
Cs7 0.00007 0.00068 -0.00100
Cs8 0.00014 -0.00022 0.00152

Cl2 moved by 0.01500 -0.00001 0.00000
Li1 -0.00050 -0.00064 0.00054
Na1 -0.00070 -0.00045 0.00024
Na2 0.00156 -0.00213 0.00032
Na3 -0.00003 -0.00040 -0.00348
Na4 0.00034 0.00024 0.00061
Na5 0.00009 -0.00007 0.00086
Na6 -0.00002 -0.00021 0.00027
Na7 0.00078 -0.00015 -0.00070
Na8 0.00042 0.00004 0.00064
Cl1 0.00092 -0.00036 -0.00175
Cl2 -0.03350 0.00455 0.00969
Cl3 -0.00018 -0.00007 -0.00048
Cl4 0.00341 0.00254 0.00236
Cl5 0.00406 0.00411 0.00107
Cl6 -0.00038 -0.00031 0.00018
Cl7 0.00041 0.00115 0.00009
Cl8 0.00179 -0.00376 -0.00012
Cl9 0.00152 -0.00155 0.00115
Cl10 -0.00205 -0.00076 0.00132
Cl11 -0.00216 -0.00199 -0.00118
Cl12 -0.00005 -0.00035 -0.00042
Cl13 0.00240 0.00074 -0.00043
Cl14 0.00017 -0.00023 -0.00026
Cl15 -0.00019 -0.00009 0.00013
Cl16 -0.00005 0.00010 -0.00269
Cl17 -0.00067 0.00041 -0.00077
Cl18 -0.00015 0.00023 0.00044
Cl19 0.00001 0.00034 -0.00045
Cl20 -0.00020 0.00027 -0.00030
Cu1 0.00095 0.00057 -0.00087
Ga1 0.00302 -0.00236 0.00156
Ag1 0.00704 0.00289 -0.01157
Cs1 0.01125 -0.00779 -0.00048
Cs2 0.00149 0.00028 0.00371
Cs3 -0.00066 -0.00033 -0.00153
Cs4 0.00293 0.00488 -0.00121
Cs5 0.00014 0.00012 0.00059
Cs6 -0.00065 0.00087 -0.00045
Cs7 -0.00208 -0.00028 0.00165
Cs8 -0.00048 -0.00004 0.00173

Cl2 moved by -0.01500 0.00001 0.00000
Li1 0.00006 0.00043 -0.00076
Na1 0.00044 0.00011 0.00022
Na2 -0.00251 -0.00050 0.00036
Na3 0.00098 0.00176 0.00284
Na4 0.00036 0.00031 0.00072
Na5 0.00013 0.00030 0.00003
Na6 -0.00015 -0.00025 0.00076
Na7 0.00059 -0.00055 0.00051
Na8 0.00002 -0.00034 0.00004
Cl1 0.00034 0.00016 0.00066
Cl2 0.03294 -0.00430 -0.01257
Cl3 0.00023 -0.00022 -0.00088
Cl4 -0.00299 -0.00075 -0.00083
Cl5 -0.00503 -0.00533 0.00039
Cl6 0.00140 0.00044 0.00024
Cl7 0.00086 -0.00054 0.00005
Cl8 -0.00247 0.00517 -0.00251
Cl9 -0.00203 0.00098 -0.00002
Cl10 0.00057 0.00021 -0.00157
Cl11 0.00245 0.00292 0.00159
Cl12 -0.00003 -0.00009 0.00004
Cl13 -0.00512 0.00025 0.00265
Cl14 -0.00016 -0.00013 -0.00081
Cl15 -0.00031 -0.00012 0.00019
Cl16 0.00072 -0.00129 0.00137
Cl17 0.00041 -0.00016 0.00028
Cl18 -0.00044 -0.00006 0.00004
Cl19 -0.00031 0.00032 -0.00041
Cl20 -0.00104 0.00035 0.00025
Cu1 0.00528 -0.00173 -0.00227
Ga1 -0.00326 0.00224 0.00320
Ag1 -0.00673 -0.00400 0.01108
Cs1 -0.01209 0.00831 0.00000
Cs2 -0.00162 0.00009 -0.00286
Cs3 -0.00142 -0.00059 -0.00025
Cs4 -0.00202 -0.00356 -0.00102
Cs5 -0.00024 -0.00014 0.00002
Cs6 0.00071 0.00005 -0.00071
Cs7 0.00138 0.00048 -0.00097
Cs8 0.00013 -0.00023 0.00091

Cl2 moved by -0.00045 0.01499 -0.00001
Li1 -0.00009 -0.00162 -0.00003
Na1 -0.00009 -0.00038 -0.00011
Na2 -0.00004 0.01054 -0.00079
Na3 -0.00044 0.00257 -0.00144
Na4 0.00038 0.00009 0.00040
Na5 0.00007 -0.00017 0.00027
Na6 0.00003 -0.00027 0.00069
Na7 0.00087 -0.00103 0.00044
Na8 0.00028 -0.00093 0.00001
Cl1 0.00042 -0.00010 0.00017
Cl2 0.00520 -0.04077 -0.00469
Cl3 0.00007 0.00030 -0.00002
Cl4 0.00029 -0.00027 0.00111
Cl5 0.00346 0.00251 0.00107
Cl6 0.00026 0.00191 0.00030
Cl7 0.00056 0.00098 -0.00022
Cl8 -0.00347 0.00383 -0.00224
Cl9 0.00060 0.00166 0.00001
Cl10 -0.00083 -0.00029 -0.00061
Cl11 -0.00068 0.00572 0.00739
Cl12 -0.00010 0.00005 0.00002
Cl13 -0.00195 -0.00017 0.00128
Cl14 0.00019 -0.00017 -0.00015
Cl15 -0.00029 0.00012 0.00035
Cl16 0.00025 -0.00035 -0.00214
Cl17 -0.00008 0.00098 -0.00178
Cl18 -0.00025 0.00019 0.00024
Cl19 -0.00013 0.00002 -0.00073
Cl20 -0.00065 0.00088 -0.00008
Cu1 0.00364 0.00015 -0.00143
Ga1 -0.00036 -0.00002 0.00158
Ag1 0.00073 -0.00098 0.00030
Cs1 -0.00959 0.00596 -0.00027
Cs2 0.00009 0.00114 0.00143
Cs3 -0.00126 -0.00166 -0.00086
Cs4 0.00386 0.00838 -0.00121
Cs5 -0.00010 0.00028 -0.00005
Cs6 0.00030 -0.00012 -0.00097
Cs7 -0.00090 0.00087 0.00122
Cs8 -0.00024 0.00018 0.00152

Cl2 moved by 0.00045 -0.01499 0.00001
Li1 -0.00036 0.00142 -0.00020
Na1 -0.00016 0.00003 0.00057
Na2 -0.00086 -0.01202 0.00134
Na3 0.00133 -0.00120 0.00078
Na4 0.00032 0.00046 0.00093
Na5 0.00015 0.00039 0.00061
Na6 -0.00020 -0.00019 0.00034
Na7 0.00052 0.00033 -0.00063
Na8 0.00016 0.00063 0.00067
Cl1 0.00085 -0.00009 -0.00124
Cl2 -0.00555 0.03973 0.00254
Cl3 -0.00002 -0.00058 -0.00135
Cl4 0.00021 0.00211 0.00048
Cl5 -0.00443 -0.00382 0.00039
Cl6 0.00078 -0.00177 0.00012
Cl7 0.00071 -0.00036 0.00037
Cl8 0.00275 -0.00249 -0.00037
Cl9 -0.00116 -0.00222 0.00111
Cl10 -0.00063 -0.00025 0.00036
Cl11 0.00093 -0.00472 -0.00682
Cl12 0.00002 -0.00048 -0.00040
Cl13 -0.00069 0.00116 0.00089
Cl14 -0.00018 -0.00020 -0.00093
Cl15 -0.00021 -0.00032 -0.00003
Cl16 0.00042 -0.00083 0.00081
Cl17 -0.00019 -0.00071 0.00128
Cl18 -0.00034 -0.00002 0.00024
Cl19 -0.00017 0.00065 -0.00013
Cl20 -0.00060 -0.00025 0.00002
Cu1 0.00258 -0.00128 -0.00170
Ga1 0.00012 -0.00013 0.00315
Ag1 -0.00014 -0.00012 -0.00153
Cs1 0.00843 -0.00508 -0.00021
Cs2 -0.00024 -0.00076 -0.00054
Cs3 -0.00082 0.00074 -0.00093
Cs4 -0.00318 -0.00738 -0.00101
Cs5 0.00000 -0.00030 0.00066
Cs6 -0.00023 0.00105 -0.00019
Cs7 0.00020 -0.00065 -0.00055
Cs8 -0.00010 -0.00045 0.00113

Cl2 moved by -0.00428 -0.00310 0.01404
Li1 -0.00004 0.00031 0.00000
Na1 0.00006 -0.00035 -0.00003
Na2 -0.00126 -0.00285 0.00295
Na3 -0.00042 -0.00003 0.00117
Na4 0.00021 -0.00004 0.00002
Na5 0.00053 0.00058 -0.00073
Na6 -0.00093 0.00002 -0.00050
Na7 0.00018 -0.00015 -0.00007
Na8 0.00035 -0.00012 0.00008
Cl1 -0.00046 0.00068 0.00064
Cl2 0.01965 0.00370 -0.04496
Cl3 0.00039 0.00035 -0.00068
Cl4 0.00087 0.00095 -0.00004
Cl5 -0.00262 -0.00233 -0.00121
Cl6 0.00073 -0.00007 -0.00049
Cl7 0.00080 -0.00263 -0.00024
Cl8 0.00075 0.00064 -0.00260
Cl9 -0.00098 0.00008 -0.00008
Cl10 0.00079 -0.00078 -0.00007
Cl11 0.00114 0.00844 0.00500
Cl12 -0.00025 -0.00002 0.00070
Cl13 -0.00337 0.00055 0.00185
Cl14 0.00024 0.00012 -0.00014
Cl15 -0.00004 -0.00009 0.00094
Cl16 0.00094 -0.00230 0.00560
Cl17 -0.00010 -0.00172 0.00152
Cl18 -0.00042 0.00026 0.00206
Cl19 0.00042 -0.00017 0.00073
Cl20 -0.00082 0.00023 0.00021
Cu1 0.00246 -0.00078 -0.00126
Ga1 -0.00441 0.00350 0.00419
Ag1 -0.01401 -0.00421 0.01942
Cs1 -0.00120 0.00110 0.00061
Cs2 0.00144 0.00047 0.00834
Cs3 -0.00184 -0.00052 -0.00041
Cs4 -0.00156 -0.00305 0.00015
Cs5 -0.00031 -0.00033 -0.00103
Cs6 0.00092 0.00006 -0.00017
Cs7 0.00172 0.00068 -0.00118
Cs8 0.00046 -0.00013 -0.00027

Cl2 moved by 0.00428 0.00310 -0.01404
Li1 -0.00040 -0.00051 -0.00023
Na1 -0.00032 0.00000 0.00047
Na2 0.00030 0.00032 -0.00226
Na3 0.00135 0.00140 -0.00179
Na4 0.00050 0.00060 0.00132
Na5 -0.00031 -0.00035 0.00162
Na6 0.00077 -0.00048 0.00154
Na7 0.00120 -0.00056 -0.00014
Na8 0.00008 -0.00018 0.00059
Cl1 0.00174 -0.00089 -0.00171
Cl2 -0.01834 -0.00414 0.04135
Cl3 -0.00035 -0.00064 -0.00067
Cl4 -0.00037 0.00087 0.00166
Cl5 0.00158 0.00099 0.00269
Cl6 0.00029 0.00021 0.00091
Cl7 0.00048 0.00321 0.00035
Cl8 -0.00139 0.00065 0.00001
Cl9 0.00045 -0.00062 0.00118
Cl10 -0.00225 0.00024 -0.00020
Cl11 -0.00084 -0.00734 -0.00450
Cl12 0.00017 -0.00041 -0.00109
Cl13 0.00070 0.00045 0.00035
Cl14 -0.00023 -0.00049 -0.00095
Cl15 -0.00046 -0.00012 -0.00062
Cl16 -0.00025 0.00108 -0.00684
Cl17 -0.00017 0.00201 -0.00202
Cl18 -0.00017 -0.00009 -0.00161
Cl19 -0.00073 0.00084 -0.00158
Cl20 -0.00042 0.00040 -0.00025
Cu1 0.00374 -0.00034 -0.00188
Ga1 0.00409 -0.00365 0.00071
Ag1 0.01329 0.00319 -0.01900
Cs1 -0.00031 -0.00009 -0.00108
Cs2 -0.00174 -0.00015 -0.00798
Cs3 -0.00025 -0.00041 -0.00136
Cs4 0.00248 0.00444 -0.00241
Cs5 0.00022 0.00031 0.00165
Cs6 -0.00085 0.00087 -0.00097
Cs7 -0.00245 -0.00048 0.00183
Cs8 -0.00080 -0.00015 0.00293

Cl3 moved by 0.01500 -0.00001 0.00000
Li1 -0.00130 -0.00004 0.00102
Na1 0.00480 -0.00065 0.00049
Na2 -0.00033 -0.00092 -0.00010
Na3 0.00037 0.00066 -0.00042
Na4 0.00251 0.00031 0.00000
Na5 -0.00105 -0.00037 0.00101
Na6 0.00023 0.00034 0.00024
Na7 0.00377 0.00357 -0.00052
Na8 0.00178 -0.00023 0.00003
Cl1 0.00398 0.00117 -0.00053
Cl2 -0.00030 -0.00008 -0.00077
Cl3 -0.02766 -0.00107 0.00141
Cl4 0.00082 -0.00149 -0.00085
Cl5 -0.00020 -0.00072 0.00064
Cl6 0.00225 -0.00064 0.00223
Cl7 0.00079 0.00028 0.00018
Cl8 -0.00072 0.00059 -0.00155
Cl9 -0.00006 -0.00029 0.00008
Cl10 -0.00073 -0.00030 -0.00004
Cl11 0.00018 0.00044 0.00030
Cl12 0.00265 -0.00103 -0.00364
Cl13 -0.00123 0.00047 0.00074
Cl14 -0.00037 -0.00011 -0.00035
Cl15 0.00228 -0.00170 0.00339
Cl16 0.00059 -0.00065 -0.00072
Cl17 0.00103 -0.00211 -0.00003
Cl18 -0.00091 0.00038 -0.00018
Cl19 -0.00058 0.00076 -0.00027
Cl20 0.00525 0.00312 -0.00101
Cu1 0.00328 -0.00015 -0.00097
Ga1 -0.00020 -0.00002 0.00236
Ag1 0.00042 -0.00056 -0.00059
Cs1 -0.00152 0.00032 -0.00046
Cs2 0.00146 0.00093 0.00022
Cs3 -0.00098 -0.00041 -0.00143
Cs4 0.00162 0.00047 -0.00122
Cs5 -0.00109 -0.00048 -0.00057
Cs6 0.00014 0.00043 -0.00009
Cs7 -0.00103 -0.00037 0.00024
Cs8 0.00006 0.00018 0.00173

Cl3 moved by -0.01500 0.00001 0.00000
Li1 0.00085 -0.00017 -0.00125
Na1 -0.00580 0.00055 -0.00004
Na2 -0.00062 -0.00168 0.00078
Na3 0.00051 0.00068 -0.00027
Na4 -0.00182 0.00023 0.00145
Na5 0.00127 0.00059 -0.00012
Na6 -0.00040 -0.00080 0.00078
Na7 -0.00234 -0.00426 0.00033
Na8 -0.00081 -0.00023 0.00065
Cl1 -0.00268 -0.00133 -0.00055
Cl2 0.00010 -0.00017 -0.00145
Cl3 0.02792 0.00073 -0.00282
Cl4 -0.00034 0.00332 0.00245
Cl5 -0.00083 -0.00060 0.00082
Cl6 -0.00121 0.00076 -0.00178
Cl7 0.00048 0.00032 -0.00005
Cl8 0.00007 0.00073 -0.00106
Cl9 -0.00047 -0.00026 0.00104
Cl10 -0.00073 -0.00024 -0.00021
Cl11 0.00009 0.00053 0.00015
Cl12 -0.00272 0.00058 0.00321
Cl13 -0.00142 0.00052 0.00143
Cl14 0.00039 -0.00025 -0.00071
Cl15 -0.00280 0.00151 -0.00311
Cl16 0.00009 -0.00054 -0.00060
Cl17 -0.00130 0.00235 -0.00046
Cl18 0.00032 -0.00021 0.00066
Cl19 0.00028 -0.00009 -0.00058
Cl20 -0.00659 -0.00256 0.00098
Cu1 0.00294 -0.00099 -0.00216
Ga1 -0.00007 -0.00010 0.00239
Ag1 0.00010 -0.00056 -0.00054
Cs1 0.00009 0.00065 -0.00003
Cs2 -0.00162 -0.00055 0.00063
Cs3 -0.00111 -0.00052 -0.00035
Cs4 -0.00067 0.00096 -0.00105
Cs5 0.00099 0.00046 0.00119
Cs6 -0.00007 0.00049 -0.00106
Cs7 0.00032 0.00058 0.00043
Cs8 -0.00039 -0.00045 0.00092

Cl3 moved by -0.00045 0.01499 -0.00001
Li1 -0.00017 -0.00011 0.00064
Na1 -0.00142 0.00309 -0.00002
Na2 -0.00029 -0.00195 0.00103
Na3 0.00034 0.00041 -0.00052
Na4 0.00027 0.00283 -0.00125
Na5 0.00003 0.00041 0.00081
Na6 0.00027 -0.00111 0.00083
Na7 0.00408 0.01747 -0.00158
Na8 0.00009 0.00271 0.00032
Cl1 0.00165 -0.00037 -0.00048
Cl2 -0.00002 0.00031 -0.00046
Cl3 0.00007 -0.03765 0.00203
Cl4 -0.00137 0.00386 0.00321
Cl5 -0.00051 -0.00034 0.00050
Cl6 -0.00011 -0.00049 -0.00096
Cl7 0.00069 0.00035 0.00015
Cl8 0.00008 0.00229 -0.00223
Cl9 -0.00048 -0.00071 0.00025
Cl10 -0.00072 -0.00015 -0.00007
Cl11 0.00017 0.00065 0.00028
Cl12 -0.00100 -0.00129 0.00092
Cl13 -0.00136 0.00079 0.00149
Cl14 0.00007 -0.00036 0.00011
Cl15 -0.00188 -0.00067 -0.00159
Cl16 0.00041 -0.00031 -0.00053
Cl17 -0.00234 0.00512 -0.00041
Cl18 -0.00007 0.00068 -0.00110
Cl19 -0.00012 0.00260 0.00009
Cl20 0.00223 0.00036 -0.00052
Cu1 0.00273 -0.00199 -0.00237
Ga1 -0.00022 -0.00020 0.00229
Ag1 0.00031 -0.00073 -0.00075
Cs1 -0.00062 0.00080 -0.00058
Cs2 0.00069 0.00335 0.00008
Cs3 -0.00106 -0.00025 -0.00045
Cs4 0.00019 0.00224 0.00078
Cs5 -0.00050 0.00005 -0.00048
Cs6 0.00005 0.00061 -0.00052
Cs7 -0.00023 -0.00116 0.00041
Cs8 0.00009 -0.00113 0.00063

Cl3 moved by 0.00045 -0.01499 0.00001
Li1 -0.00028 -0.00010 -0.00086
Na1 0.00109 -0.00343 0.00047
Na2 -0.00067 -0.00065 -0.00036
Na3 0.00054 0.00093 -0.00017
Na4 0.00043 -0.00231 0.00268
Na5 0.00019 -0.00018 0.00007
Na6 -0.00043 0.00065 0.00021
Na7 -0.00307 -0.01969 0.00158
Na8 0.00040 -0.00302 0.00036
Cl1 -0.00038 0.00016 -0.00060
Cl2 -0.00018 -0.00056 -0.00174
Cl3 0.00029 0.03853 -0.00372
Cl4 0.00182 -0.00201 -0.00158
Cl5 -0.00051 -0.00097 0.00096
Cl6 0.00113 0.00064 0.00137
Cl7 0.00058 0.00024 -0.00002
Cl8 -0.00073 -0.00097 -0.00037
Cl9 -0.00005 0.00016 0.00086
Cl10 -0.00074 -0.00039 -0.00018
Cl11 0.00010 0.00032 0.00017
Cl12 0.00090 0.00087 -0.00128
Cl13 -0.00129 0.00020 0.00069
Cl14 -0.00005 0.00000 -0.00118
Cl15 0.00138 0.00044 0.00192
Cl16 0.00027 -0.00089 -0.00079
Cl17 0.00212 -0.00488 -0.00008
Cl18 -0.00052 -0.00052 0.00156
Cl19 -0.00020 -0.00194 -0.00096
Cl20 -0.00347 0.00029 0.00047
Cu1 0.00348 0.00086 -0.00077
Ga1 -0.00005 0.00009 0.00246
Ag1 0.00022 -0.00039 -0.00038
Cs1 -0.00081 0.00018 0.00010
Cs2 -0.00075 -0.00259 0.00075
Cs3 -0.00102 -0.00068 -0.00133
Cs4 0.00075 -0.00083 -0.00302
Cs5 0.00040 -0.00008 0.00109
Cs6 0.00002 0.00032 -0.00064
Cs7 -0.00048 0.00137 0.00025
Cs8 -0.00043 0.00085 0.00203

Cl3 moved by -0.00428 -0.00310 0.01404
Li1 -0.00017 0.00036 -0.00028
Na1 -0.00148 -0.00071 0.00323
Na2 -0.00078 -0.00073 0.00023
Na3 0.00031 0.00047 -0.00107
Na4 -0.00093 -0.00175 0.02189
Na5 0.00061 0.00102 0.00008
Na6 -0.00056 0.00060 0.00021
Na7 -0.00135 -0.00726 0.00307
Na8 -0.00004 -0.00085 0.00334
Cl1 -0.00058 -0.00050 -0.00179
Cl2 0.00013 0.00040 -0.00115
Cl3 0.01010 0.01063 -0.04524
Cl4 -0.00051 0.00259 0.00084
Cl5 -0.00055 -0.00097 0.00112
Cl6 0.00205 -0.00039 0.00095
Cl7 0.00072 -0.00003 0.00132
Cl8 -0.00047 -0.00031 -0.00072
Cl9 -0.00098 -0.00065 0.00151
Cl10 -0.00035 -0.00034 0.00028
Cl11 0.00031 0.00066 0.00087
Cl12 -0.00369 0.00108 0.00280
Cl13 -0.00150 0.00051 0.00173
Cl14 0.00036 0.00051 0.00114
Cl15 0.00245 -0.00116 0.00169
Cl16 0.00033 -0.00090 0.00019
Cl17 -0.00003 -0.00037 -0.00147
Cl18 -0.00055 -0.00169 0.00167
Cl19 0.00012 0.00015 -0.00112
Cl20 -0.00361 -0.00088 -0.00132
Cu1 0.00322 -0.00032 -0.00204
Ga1 -0.00047 0.00010 0.00143
Ag1 0.00016 -0.00067 -0.00085
Cs1 -0.00056 0.00005 -0.00027
Cs2 -0.00074 -0.00049 0.00212
Cs3 -0.00118 -0.00018 -0.00230
Cs4 0.00034 0.00227 0.00770
Cs5 -0.00023 -0.00081 0.00044
Cs6 0.00021 0.00071 -0.00210
Cs7 -0.00012 0.00051 0.00091
Cs8 0.00002 -0.00066 0.00094

Cl3 moved by 0.00428 0.00310 -0.01404
Li1 -0.00027 -0.00056 0.00006
Na1 0.00121 0.00037 -0.00278
Na2 -0.00018 -0.00187 0.00045
Na3 0.00056 0.00087 0.00038
Na4 0.00164 0.00242 -0.02225
Na5 -0.00039 -0.00079 0.00079
Na6 0.00039 -0.00106 0.00081
Na7 0.00272 0.00642 -0.00332
Na8 0.00051 0.00054 -0.00266
Cl1 0.00184 0.00031 0.00072
Cl2 -0.00033 -0.00064 -0.00107
Cl3 -0.01010 -0.01106 0.04517
Cl4 0.00099 -0.00077 0.00074
Cl5 -0.00047 -0.00035 0.00033
Cl6 -0.00101 0.00053 -0.00054
Cl7 0.00055 0.00062 -0.00117
Cl8 -0.00019 0.00162 -0.00188
Cl9 0.00044 0.00010 -0.00039
Cl10 -0.00110 -0.00021 -0.00054
Cl11 -0.00003 0.00031 -0.00042
Cl12 0.00366 -0.00153 -0.00322
Cl13 -0.00115 0.00048 0.00044
Cl14 -0.00035 -0.00088 -0.00222
Cl15 -0.00296 0.00095 -0.00136
Cl16 0.00035 -0.00030 -0.00148
Cl17 -0.00025 0.00065 0.00097
Cl18 -0.00004 0.00188 -0.00121
Cl19 -0.00042 0.00052 0.00027
Cl20 0.00236 0.00151 0.00125
Cu1 0.00300 -0.00081 -0.00109
Ga1 0.00019 -0.00022 0.00330
Ag1 0.00037 -0.00046 -0.00028
Cs1 -0.00087 0.00091 -0.00021
Cs2 0.00059 0.00088 -0.00127
Cs3 -0.00091 -0.00075 0.00052
Cs4 0.00062 -0.00070 -0.00940
Cs5 0.00012 0.00079 0.00016
Cs6 -0.00014 0.00022 0.00094
Cs7 -0.00059 -0.00030 -0.00024
Cs8 -0.00035 0.00039 0.00169

Cl4 moved by 0.01500 -0.00001 0.00000
Li1 -0.00023 -0.00016 0.00005
Na1 0.00212 0.00237 0.00224
Na2 -0.00102 -0.00160 0.00027
Na3 0.00011 0.00085 -0.00023
Na4 0.00041 0.00039 0.00102
Na5 -0.00012 0.00018 -0.00010
Na6 0.00032 -0.00025 0.00063
Na7 0.00103 -0.00023 0.00016
Na8 -0.00045 -0.00057 0.00030
Cl1 0.00459 0.00055 0.00153
Cl2 0.00312 0.00002 0.00058
Cl3 0.00060 -0.00173 -0.00165
Cl4 -0.04148 -0.00218 0.00047
Cl5 -0.00027 -0.00086 0.00028
Cl6 0.00154 0.00051 0.00017
Cl7 0.00076 0.00040 0.00056
Cl8 -0.00073 0.00460 -0.00091
Cl9 -0.00110 0.00024 0.00027
Cl10 -0.00031 -0.00033 -0.00066
Cl11 0.00019 0.00057 0.00037
Cl12 0.00020 -0.00010 -0.00006
Cl13 -0.00247 0.00125 -0.00030
Cl14 -0.00008 -0.00017 -0.00060
Cl15 -0.00059 -0.00004 0.00042
Cl16 0.00047 -0.00065 0.00006
Cl17 0.00094 0.00049 -0.00022
Cl18 -0.00038 -0.00011 -0.00042
Cl19 -0.00083 0.00058 -0.00054
Cl20 -0.00097 0.00018 0.00001
Cu1 0.00660 -0.00086 0.00175
Ga1 -0.00065 -0.00016 0.00191
Ag1 0.00079 -0.00073 -0.00074
Cs1 0.00857 0.00364 -0.00592
Cs2 0.01089 0.00284 -0.00650
Cs3 -0.00116 -0.00062 -0.00069
Cs4 0.00444 -0.00354 0.00198
Cs5 0.00002 0.00004 0.00006
Cs6 0.00023 0.00053 -0.00074
Cs7 0.00514 -0.00500 0.00362
Cs8 -0.00021 -0.00032 0.00157

Cl4 moved by -0.01500 0.00001 0.00000
Li1 -0.00022 -0.00004 -0.00028
Na1 -0.00235 -0.00274 -0.00181
Na2 0.00008 -0.00100 0.00041
Na3 0.00076 0.00049 -0.00047
Na4 0.00030 0.00016 0.00030
Na5 0.00034 0.00005 0.00099
Na6 -0.00048 -0.00021 0.00039
Na7 0.00036 -0.00047 -0.00036
Na8 0.00089 0.00026 0.00038
Cl1 -0.00337 -0.00077 -0.00264
Cl2 -0.00328 -0.00025 -0.00276
Cl3 -0.00056 0.00143 0.00029
Cl4 0.04204 0.00417 0.00141
Cl5 -0.00075 -0.00046 0.00118
Cl6 -0.00051 -0.00038 0.00024
Cl7 0.00051 0.00020 -0.00042
Cl8 0.00004 -0.00333 -0.00172
Cl9 0.00057 -0.00078 0.00084
Cl10 -0.00115 -0.00021 0.00041
Cl11 0.00008 0.00040 0.00008
Cl12 -0.00028 -0.00034 -0.00032
Cl13 -0.00016 -0.00027 0.00238
Cl14 0.00010 -0.00019 -0.00048
Cl15 0.00010 -0.00016 -0.00009
Cl16 0.00021 -0.00055 -0.00137
Cl17 -0.00121 -0.00021 -0.00027
Cl18 -0.00021 0.00028 0.00088
Cl19 0.00052 0.00008 -0.00031
Cl20 -0.00026 0.00046 -0.00006
Cu1 -0.00045 -0.00039 -0.00496
Ga1 0.00038 0.00004 0.00284
Ag1 -0.00025 -0.00040 -0.00040
Cs1 -0.01048 -0.00286 0.00577
Cs2 -0.01052 -0.00233 0.00696
Cs3 -0.00092 -0.00030 -0.00109
Cs4 -0.00339 0.00481 -0.00409
Cs5 -0.00012 -0.00006 0.00055
Cs6 -0.00016 0.00040 -0.00041
Cs7 -0.00603 0.00546 -0.00310
Cs8 -0.00012 0.00004 0.00108

Cl4 moved by -0.00045 0.01499 -0.00001
Li1 -0.00019 -0.00132 -0.00005
Na1 0.00185 0.00711 0.00531
Na2 -0.00141 -0.00158 0.00021
Na3 0.00069 0.00084 -0.00048
Na4 0.00052 0.00017 -0.00020
Na5 -0.00005 0.00030 0.00011
Na6 -0.00005 0.00042 0.00058
Na7 0.00058 -0.00213 0.00090
Na8 0.00058 -0.00091 0.00020
Cl1 0.00263 -0.00081 0.00038
Cl2 0.00144 -0.00127 -0.00086
Cl3 -0.00237 0.00274 0.00102
Cl4 -0.00174 -0.05336 -0.02347
Cl5 -0.00097 0.00011 0.00111
Cl6 0.00019 0.00116 0.00025
Cl7 0.00062 -0.00020 -0.00048
Cl8 0.00419 0.01390 0.00115
Cl9 0.00009 0.00114 -0.00046
Cl10 -0.00055 -0.00052 -0.00037
Cl11 0.00037 0.00059 0.00063
Cl12 -0.00016 0.00015 0.00029
Cl13 -0.00173 0.00167 0.00770
Cl14 -0.00015 0.00022 -0.00014
Cl15 -0.00012 -0.00010 0.00117
Cl16 0.00037 -0.00088 -0.00099
Cl17 -0.00058 0.00092 -0.00051
Cl18 -0.00037 -0.00027 0.00031
Cl19 0.00009 0.00075 -0.00140
Cl20 -0.00035 0.00223 0.00008
Cu1 0.00328 0.01387 0.01621
Ga1 -0.00024 0.00077 0.00256
Ag1 -0.00039 -0.00046 -0.00075
Cs1 0.00222 0.00271 -0.00132
Cs2 0.00233 0.00199 -0.00086
Cs3 -0.00107 -0.00085 -0.00084
Cs4 -0.00333 0.00547 -0.00398
Cs5 -0.00003 -0.00051 0.00017
Cs6 0.00025 -0.00038 -0.00129
Cs7 -0.00620 0.00645 -0.00297
Cs8 -0.00024 -0.00014 0.00113

Cl4 moved by 0.00045 -0.01499 0.00001
Li1 -0.00025 0.00112 -0.00018
Na1 -0.00229 -0.00790 -0.00530
Na2 0.00045 -0.00101 0.00047
Na3 0.00018 0.00050 -0.00021
Na4 0.00018 0.00037 0.00154
Na5 0.00027 -0.00008 0.00078
Na6 -0.00012 -0.00088 0.00045
Na7 0.00080 0.00143 -0.00109
Na8 -0.00015 0.00060 0.00048
Cl1 -0.00137 0.00063 -0.00146
Cl2 -0.00165 0.00102 -0.00135
Cl3 0.00247 -0.00307 -0.00242
Cl4 0.00218 0.05446 0.02391
Cl5 -0.00006 -0.00144 0.00035
Cl6 0.00085 -0.00102 0.00017
Cl7 0.00065 0.00080 0.00062
Cl8 -0.00475 -0.01235 -0.00372
Cl9 -0.00063 -0.00170 0.00160
Cl10 -0.00092 -0.00002 0.00011
Cl11 -0.00010 0.00037 -0.00018
Cl12 0.00008 -0.00058 -0.00068
Cl13 -0.00089 -0.00068 -0.00554
Cl14 0.00017 -0.00059 -0.00094
Cl15 -0.00038 -0.00010 -0.00086
Cl16 0.00031 -0.00032 -0.00032
Cl17 0.00031 -0.00066 0.00002
Cl18 -0.00021 0.00045 0.00017
Cl19 -0.00039 -0.00009 0.00053
Cl20 -0.00090 -0.00161 -0.00013
Cu1 0.00310 -0.01407 -0.01775
Ga1 -0.00003 -0.00090 0.00220
Ag1 0.00093 -0.00066 -0.00037
Cs1 -0.00363 -0.00173 0.00082
Cs2 -0.00253 -0.00165 0.00172
Cs3 -0.00102 -0.00008 -0.00094
Cs4 0.00446 -0.00420 0.00190
Cs5 -0.00006 0.00049 0.00044
Cs6 -0.00018 0.00133 0.00014
Cs7 0.00523 -0.00605 0.00349
Cs8 -0.00010 -0.00013 0.00153

Cl4 moved by -0.00428 -0.00310 0.01404
Li1 -0.00020 0.00017 0.00080
Na1 0.00046 0.00210 0.00385
Na2 -0.00056 -0.00124 0.00099
Na3 0.00104 0.00020 -0.00076
Na4 0.00055 -0.00012 -0.00016
Na5 0.00005 0.00010 -0.00029
Na6 -0.00024 0.00011 -0.00137
Na7 0.00059 -0.00029 0.00077
Na8 0.00051 -0.00036 0.00077
Cl1 0.00124 0.00083 -0.00119
Cl2 0.00013 0.00042 -0.00196
Cl3 -0.00118 0.00191 -0.00069
Cl4 0.01224 -0.00956 -0.04621
Cl5 -0.00078 -0.00031 0.00011
Cl6 0.00065 -0.00068 -0.00068
Cl7 0.00062 0.00000 0.00064
Cl8 0.00000 0.00180 -0.00050
Cl9 -0.00043 -0.00117 0.00078
Cl10 -0.00075 -0.00048 0.00080
Cl11 0.00037 0.00067 0.00053
Cl12 -0.00005 -0.00001 0.00043
Cl13 -0.00376 0.00219 0.01540
Cl14 -0.00027 0.00017 0.00043
Cl15 0.00004 0.00051 0.00166
Cl16 0.00041 -0.00092 0.00111
Cl17 -0.00002 -0.00074 -0.00061
Cl18 -0.00043 0.00016 0.00146
Cl19 -0.00027 -0.00123 0.00087
Cl20 -0.00044 0.00035 -0.00072
Cu1 0.00659 0.01459 0.00780
Ga1 0.00001 0.00048 0.00081
Ag1 -0.00107 -0.00077 -0.00048
Cs1 -0.00971 -0.00248 0.00680
Cs2 -0.00948 -0.00177 0.00699
Cs3 -0.00091 -0.00027 -0.00168
Cs4 0.00344 -0.00282 0.00271
Cs5 -0.00021 -0.00007 -0.00040
Cs6 -0.00005 -0.00001 -0.00120
Cs7 0.00188 -0.00158 0.00257
Cs8 0.00000 0.00014 -0.00019

Cl4 moved by 0.00428 0.00310 -0.01404
Li1 -0.00025 -0.00038 -0.00103
Na1 -0.00075 -0.00252 -0.00343
Na2 -0.00039 -0.00136 -0.00032
Na3 -0.00016 0.00114 0.00008
Na4 0.00015 0.00067 0.00149
Na5 0.00018 0.00012 0.00118
Na6 0.00008 -0.00058 0.00242
Na7 0.00079 -0.00041 -0.00098
Na8 -0.00008 0.00005 -0.00009
Cl1 0.00005 -0.00103 0.00013
Cl2 -0.00035 -0.00066 -0.00025
Cl3 0.00124 -0.00221 -0.00067
Cl4 -0.01201 0.01075 0.04719
Cl5 -0.00024 -0.00101 0.00134
Cl6 0.00038 0.00081 0.00109
Cl7 0.00065 0.00060 -0.00051
Cl8 -0.00068 -0.00057 -0.00209
Cl9 -0.00011 0.00061 0.00033
Cl10 -0.00072 -0.00007 -0.00105
Cl11 -0.00010 0.00030 -0.00009
Cl12 -0.00003 -0.00042 -0.00081
Cl13 0.00107 -0.00118 -0.01300
Cl14 0.00029 -0.00053 -0.00151
Cl15 -0.00054 -0.00072 -0.00136
Cl16 0.00026 -0.00027 -0.00242
Cl17 -0.00024 0.00101 0.00013
Cl18 -0.00015 0.00001 -0.00100
Cl19 -0.00003 0.00193 -0.00175
Cl20 -0.00080 0.00027 0.00068
Cu1 -0.00011 -0.01483 -0.01057
Ga1 -0.00028 -0.00060 0.00395
Ag1 0.00160 -0.00035 -0.00064
Cs1 0.00784 0.00331 -0.00709
Cs2 0.00977 0.00223 -0.00636
Cs3 -0.00117 -0.00065 -0.00009
Cs4 -0.00240 0.00418 -0.00492
Cs5 0.00012 0.00005 0.00101
Cs6 0.00011 0.00094 0.00006
Cs7 -0.00261 0.00179 -0.00189
Cs8 -0.00035 -0.00042 0.00284

Cl5 moved by 0.01500 -0.00001 0.00000
Li1 0.00310 0.00239 -0.00120
Na1 -0.00013 -0.00024 0.00043
Na2 0.00869 -0.00229 0.00210
Na3 0.00392 0.00471 -0.00564
Na4 0.00041 0.00026 0.00060
Na5 0.00005 0.00009 0.00042
Na6 -0.00006 -0.00016 0.00065
Na7 0.00014 -0.00058 0.00048
Na8 0.00047 0.00000 -0.00027
Cl1 0.00037 -0.00024 -0.00039
Cl2 0.00442 0.00392 -0.00107
Cl3 0.00034 -0.00014 -0.00063
Cl4 0.00048 0.00046 0.00048
Cl5 -0.03406 -0.00590 0.00604
Cl6 0.00227 -0.00557 0.00174
Cl7 0.00083 0.00054 0.00001
Cl8 0.00549 0.00165 -0.00242
Cl9 0.00003 0.00284 0.00090
Cl10 -0.00062 -0.00026 -0.00027
Cl11 0.00431 0.00108 -0.00277
Cl12 0.00003 -0.00032 0.00009
Cl13 0.00102 -0.00289 0.00407
Cl14 -0.00056 -0.00023 -0.00047
Cl15 -0.00024 -0.00009 -0.00005
Cl16 0.00031 -0.00057 -0.00107
Cl17 0.00043 0.00004 0.00093
Cl18 -0.00039 0.00010 0.00034
Cl19 -0.00003 0.00030 -0.00059
Cl20 -0.00097 0.00096 -0.00093
Cu1 0.00123 0.00036 -0.00148
Ga1 -0.00009 -0.00014 0.00260
Ag1 -0.00146 -0.00115 -0.00034
Cs1 0.00070 0.00042 -0.00009
Cs2 -0.00045 0.00011 0.00010
Cs3 0.00030 -0.00023 -0.00070
Cs4 -0.00063 0.00060 -0.00096
Cs5 0.00000 -0.00011 0.00078
Cs6 0.00016 0.00074 -0.00098
Cs7 0.00045 -0.00033 -0.00134
Cs8 -0.00022 -0.00012 0.00093

Cl5 moved by -0.01500 0.00001 0.00000
Li1 -0.00358 -0.00268 0.00101
Na1 -0.00012 -0.00010 0.00002
Na2 -0.01067 -0.00019 -0.00169
Na3 -0.00299 -0.00344 0.00504
Na4 0.00029 0.00029 0.00073
Na5 0.00017 0.00013 0.00046
Na6 -0.00010 -0.00030 0.00037
Na7 0.00125 -0.00013 -0.00066
Na8 -0.00003 -0.00030 0.00094
Cl1 0.00090 0.00005 -0.00068
Cl2 -0.00467 -0.00424 -0.00115
Cl3 -0.00029 -0.00015 -0.00074
Cl4 0.00000 0.00135 0.00111
Cl5 0.03394 0.00463 -0.00458
Cl6 -0.00123 0.00575 -0.00134
Cl7 0.00044 0.00006 0.00013
Cl8 -0.00598 -0.00030 -0.00022
Cl9 -0.00059 -0.00338 0.00022
Cl10 -0.00084 -0.00029 0.00001
Cl11 -0.00409 -0.00012 0.00328
Cl12 -0.00011 -0.00011 -0.00046
Cl13 -0.00365 0.00381 -0.00183
Cl14 0.00058 -0.00013 -0.00062
Cl15 -0.00026 -0.00011 0.00037
Cl16 0.00037 -0.00063 -0.00023
Cl17 -0.00069 0.00022 -0.00143
Cl18 -0.00020 0.00007 0.00013
Cl19 -0.00028 0.00037 -0.00026
Cl20 -0.00028 -0.00033 0.00088
Cu1 0.00497 -0.00149 -0.00166
Ga1 -0.00019 0.00003 0.00214
Ag1 0.00199 0.00003 -0.00080
Cs1 -0.00213 0.00054 -0.00040
Cs2 0.00029 0.00027 0.00074
Cs3 -0.00239 -0.00068 -0.00106
Cs4 0.00157 0.00083 -0.00126
Cs5 -0.00011 0.00009 -0.00018
Cs6 0.00000 0.00021 -0.00011
Cs7 -0.00117 0.00054 0.00204
Cs8 -0.00011 -0.00015 0.00172

Cl5 moved by -0.00045 0.01499 -0.00001
Li1 0.00205 0.02164 -0.00812
Na1 -0.00021 -0.00103 0.00021
Na2 -0.00154 0.00183 -0.00021
Na3 0.00471 0.00876 -0.00919
Na4 0.00030 0.00039 0.00073
Na5 0.00012 -0.00007 0.00035
Na6 0.00003 -0.00063 0.00037
Na7 0.00046 0.00011 0.00007
Na8 0.00047 -0.00038 0.00147
Cl1 0.00070 0.00072 -0.00043
Cl2 0.00445 0.00305 -0.00071
Cl3 -0.00005 0.00017 -0.00096
Cl4 0.00004 0.00169 0.00128
Cl5 -0.00484 -0.05202 0.02049
Cl6 -0.00467 0.00799 -0.00210
Cl7 0.00053 0.00146 0.00035
Cl8 -0.00051 -0.00102 -0.00096
Cl9 0.00245 0.00571 0.00128
Cl10 -0.00093 0.00068 -0.00049
Cl11 0.00034 -0.00097 -0.00002
Cl12 -0.00008 -0.00031 -0.00027
Cl13 -0.00562 0.00354 -0.00211
Cl14 -0.00007 -0.00113 -0.00117
Cl15 -0.00035 0.00001 0.00046
Cl16 0.00035 -0.00034 -0.00074
Cl17 -0.00027 -0.00071 -0.00069
Cl18 -0.00015 0.00040 0.00056
Cl19 -0.00040 0.00004 -0.00038
Cl20 0.00011 0.00074 -0.00222
Cu1 0.00429 -0.00016 -0.00191
Ga1 -0.00019 -0.00143 0.00246
Ag1 0.00068 -0.00004 0.00027
Cs1 -0.00036 -0.00374 -0.00053
Cs2 -0.00016 -0.00002 -0.00014
Cs3 -0.00059 0.00069 -0.00190
Cs4 0.00046 -0.00060 -0.00111
Cs5 -0.00011 0.00033 0.00074
Cs6 -0.00038 0.00217 -0.00102
Cs7 -0.00089 0.00256 0.00450
Cs8 -0.00016 -0.00010 0.00182

Cl5 moved by 0.00045 -0.01499 0.00001
Li1 -0.00220 -0.02027 0.00708
Na1 -0.00005 0.00069 0.00024
Na2 0.00060 -0.00445 0.00089
Na3 -0.00403 -0.00763 0.00895
Na4 0.00041 0.00016 0.00061
Na5 0.00010 0.00030 0.00054
Na6 -0.00019 0.00016 0.00066
Na7 0.00092 -0.00081 -0.00026
Na8 -0.00003 0.00008 -0.00079
Cl1 0.00056 -0.00091 -0.00065
Cl2 -0.00472 -0.00332 -0.00151
Cl3 0.00009 -0.00046 -0.00040
Cl4 0.00045 0.00013 0.00030
Cl5 0.00374 0.04911 -0.01867
Cl6 0.00559 -0.00773 0.00246
Cl7 0.00074 -0.00087 -0.00021
Cl8 -0.00016 0.00234 -0.00163
Cl9 -0.00293 -0.00617 -0.00016
Cl10 -0.00053 -0.00123 0.00024
Cl11 -0.00003 0.00195 0.00044
Cl12 0.00000 -0.00013 -0.00011
Cl13 0.00307 -0.00260 0.00436
Cl14 0.00009 0.00077 0.00007
Cl15 -0.00015 -0.00022 -0.00014
Cl16 0.00033 -0.00086 -0.00057
Cl17 0.00001 0.00098 0.00021
Cl18 -0.00044 -0.00023 -0.00009
Cl19 0.00009 0.00063 -0.00047
Cl20 -0.00136 -0.00012 0.00217
Cu1 0.00192 -0.00098 -0.00122
Ga1 -0.00008 0.00132 0.00229
Ag1 -0.00016 -0.00109 -0.00141
Cs1 -0.00107 0.00469 0.00005
Cs2 0.00000 0.00038 0.00099
Cs3 -0.00152 -0.00153 0.00020
Cs4 0.00048 0.00203 -0.00112
Cs5 0.00001 -0.00035 -0.00013
Cs6 0.00046 -0.00124 -0.00013
Cs7 0.00019 -0.00233 -0.00388
Cs8 -0.00018 -0.00018 0.00083

Cl5 moved by -0.00428 -0.00310 0.01404
Li1 -0.00244 -0.01201 0.00881
Na1 0.00016 0.00043 -0.00015
Na2 -0.00107 -0.00221 0.00333
Na3 -0.00697 -0.01079 0.01611
Na4 0.00019 -0.00014 -0.00030
Na5 0.00008 -0.00005 -0.00019
Na6 0.00002 -0.00050 -0.00031
Na7 0.00110 -0.00018 -0.00047
Na8 -0.00033 0.00040 -0.00028
Cl1 0.00092 0.00030 -0.00033
Cl2 -0.00204 -0.00163 -0.00299
Cl3 -0.00014 -0.00043 -0.00032
Cl4 -0.00021 0.00122 0.00012
Cl5 0.01542 0.02998 -0.04490
Cl6 0.00250 -0.00238 -0.00128
Cl7 0.00042 0.00036 0.00020
Cl8 -0.00327 0.00077 -0.00205
Cl9 -0.00055 -0.00139 -0.00128
Cl10 -0.00098 -0.00062 0.00029
Cl11 -0.00414 -0.00011 0.00229
Cl12 0.00019 -0.00023 0.00074
Cl13 0.00189 -0.00140 0.00111
Cl14 0.00045 -0.00015 0.00314
Cl15 -0.00049 -0.00003 0.00110
Cl16 0.00038 -0.00069 0.00155
Cl17 0.00105 -0.00005 0.00087
Cl18 -0.00014 0.00031 0.00078
Cl19 -0.00079 0.00030 0.00072
Cl20 -0.00150 -0.00188 0.00256
Cu1 0.00358 -0.00127 -0.00043
Ga1 0.00028 0.00011 0.00096
Ag1 0.00040 0.00028 -0.00006
Cs1 -0.00104 0.00149 0.00109
Cs2 -0.00028 -0.00021 0.00039
Cs3 -0.00132 -0.00147 0.00023
Cs4 0.00060 0.00112 -0.00051
Cs5 0.00036 0.00037 -0.00147
Cs6 -0.00036 -0.00016 0.00076
Cs7 -0.00151 0.00228 0.00993
Cs8 -0.00045 0.00027 0.00025

Cl5 moved by 0.00428 0.00310 -0.01404
Li1 0.00207 0.01254 -0.00925
Na1 -0.00042 -0.00078 0.00059
Na2 0.00015 -0.00040 -0.00264
Na3 0.00735 0.01120 -0.01574
Na4 0.00051 0.00068 0.00163
Na5 0.00014 0.00027 0.00107
Na6 -0.00018 0.00004 0.00133
Na7 0.00027 -0.00053 0.00027
Na8 0.00078 -0.00071 0.00095
Cl1 0.00034 -0.00050 -0.00073
Cl2 0.00187 0.00141 0.00076
Cl3 0.00019 0.00014 -0.00104
Cl4 0.00069 0.00060 0.00148
Cl5 -0.01616 -0.03088 0.04589
Cl6 -0.00145 0.00247 0.00173
Cl7 0.00084 0.00023 -0.00007
Cl8 0.00265 0.00054 -0.00055
Cl9 -0.00001 0.00080 0.00239
Cl10 -0.00048 0.00007 -0.00055
Cl11 0.00435 0.00107 -0.00181
Cl12 -0.00027 -0.00021 -0.00112
Cl13 -0.00453 0.00239 0.00104
Cl14 -0.00043 -0.00021 -0.00416
Cl15 -0.00001 -0.00017 -0.00078
Cl16 0.00029 -0.00050 -0.00288
Cl17 -0.00132 0.00032 -0.00135
Cl18 -0.00045 -0.00013 -0.00031
Cl19 0.00049 0.00037 -0.00158
Cl20 0.00027 0.00255 -0.00265
Cu1 0.00264 0.00013 -0.00270
Ga1 -0.00055 -0.00023 0.00380
Ag1 0.00012 -0.00140 -0.00106
Cs1 -0.00039 -0.00053 -0.00158
Cs2 0.00012 0.00058 0.00045
Cs3 -0.00078 0.00059 -0.00194
Cs4 0.00034 0.00032 -0.00172
Cs5 -0.00045 -0.00039 0.00208
Cs6 0.00045 0.00109 -0.00189
Cs7 0.00088 -0.00229 -0.00980
Cs8 0.00011 -0.00054 0.00240

Cl6 moved by 0.01500 -0.00001 0.00000
Li1 0.01481 -0.00418 -0.00092
Na1 -0.00125 -0.00089 0.00059
Na2 0.00258 0.00058 0.00013
Na3 0.00099 0.00083 -0.00089
Na4 0.00032 0.00029 0.00009
Na5 0.00012 0.00005 0.00079
Na6 -0.00006 -0.00026 0.00044
Na7 -0.00098 -0.00092 -0.00110
Na8 0.00282 -0.00013 0.00017
Cl1 0.00012 0.00052 -0.00120
Cl2 -0.00098 -0.00041 -0.00121
Cl3 0.00175 -0.00071 0.00134
Cl4 0.00126 0.00061 0.00118
Cl5 0.00123 -0.00576 0.00225
Cl6 -0.04750 0.00856 -0.00122
Cl7 0.00065 -0.00002 -0.00060
Cl8 0.00114 0.00192 -0.00142
Cl9 0.00782 0.00115 0.00353
Cl10 -0.00124 -0.00026 0.00002
Cl11 -0.00008 0.00090 -0.00037
Cl12 -0.00026 -0.00022 -0.00014
Cl13 -0.00048 0.00056 0.00128
Cl14 0.00008 -0.00027 -0.00030
Cl15 -0.00011 -0.00003 0.00035
Cl16 0.00025 -0.00061 -0.00116
Cl17 -0.00134 0.00146 0.00125
Cl18 -0.00020 0.00009 0.00047
Cl19 0.00013 0.00016 -0.00046
Cl20 0.00332 -0.00082 -0.00368
Cu1 0.00272 -0.00095 -0.00126
Ga1 0.00038 0.00043 0.00287
Ag1 0.00002 -0.00062 -0.00058
Cs1 0.00217 0.00400 0.00043
Cs2 0.00009 0.00042 0.00012
Cs3 0.00103 -0.00059 0.00020
Cs4 0.01035 -0.00613 -0.00317
Cs5 0.00001 0.00005 0.00083
Cs6 -0.00098 0.00063 -0.00067
Cs7 -0.00044 0.00070 0.00084
Cs8 -0.00027 -0.00012 0.00115

Cl6 moved by -0.01500 0.00001 0.00000
Li1 -0.01387 0.00339 0.00061
Na1 0.00100 0.00053 -0.00013
Na2 -0.00353 -0.00324 0.00055
Na3 -0.00012 0.00051 0.00020
Na4 0.00038 0.00026 0.00125
Na5 0.00010 0.00018 0.00009
Na6 -0.00010 -0.00020 0.00059
Na7 0.00236 0.00022 0.00092
Na8 -0.00239 -0.00017 0.00054
Cl1 0.00114 -0.00073 0.00014
Cl2 0.00079 0.00017 -0.00101
Cl3 -0.00171 0.00043 -0.00273
Cl4 -0.00079 0.00121 0.00040
Cl5 -0.00227 0.00441 -0.00080
Cl6 0.04748 -0.00829 0.00147
Cl7 0.00062 0.00061 0.00074
Cl8 -0.00181 -0.00062 -0.00118
Cl9 -0.00822 -0.00169 -0.00235
Cl10 -0.00021 -0.00029 -0.00028
Cl11 0.00036 0.00007 0.00082
Cl12 0.00018 -0.00021 -0.00023
Cl13 -0.00217 0.00044 0.00089
Cl14 -0.00006 -0.00009 -0.00078
Cl15 -0.00039 -0.00018 -0.00004
Cl16 0.00042 -0.00059 -0.00014
Cl17 0.00109 -0.00117 -0.00171
Cl18 -0.00039 0.00008 0.00000
Cl19 -0.00043 0.00051 -0.00040
Cl20 -0.00452 0.00143 0.00358
Cu1 0.00349 -0.00019 -0.00188
Ga1 -0.00066 -0.00054 0.00187
Ag1 0.00050 -0.00051 -0.00055
Cs1 -0.00356 -0.00292 -0.00089
Cs2 -0.00025 -0.00005 0.00072
Cs3 -0.00313 -0.00034 -0.00196
Cs4 -0.00995 0.00796 0.00108
Cs5 -0.00011 -0.00007 -0.00022
Cs6 0.00105 0.00030 -0.00049
Cs7 -0.00026 -0.00049 -0.00018
Cs8 -0.00007 -0.00016 0.00149

Cl6 moved by -0.00045 0.01499 -0.00001
Li1 -0.00417 0.00602 0.00021
Na1 -0.00043 0.00025 0.00066
Na2 0.00125 0.00807 -0.00003
Na3 0.00033 -0.00067 0.00006
Na4 0.00034 0.00042 0.00099
Na5 0.00017 0.00022 0.00087
Na6 -0.00016 -0.00029 0.00040
Na7 0.00006 0.00017 -0.00049
Na8 0.00013 0.00254 -0.00005
Cl1 0.00124 0.00121 -0.00247
Cl2 -0.00045 0.00171 -0.00096
Cl3 -0.00073 -0.00072 -0.00158
Cl4 0.00066 0.00202 0.00036
Cl5 -0.00615 0.00711 -0.00191
Cl6 0.01032 -0.04252 -0.00182
Cl7 0.00062 0.00027 0.00042
Cl8 0.00046 0.00149 -0.00139
Cl9 -0.00018 -0.00231 0.00112
Cl10 -0.00100 -0.00017 0.00042
Cl11 0.00071 0.00158 -0.00075
Cl12 -0.00004 -0.00064 -0.00035
Cl13 -0.00098 0.00155 0.00134
Cl14 -0.00004 -0.00023 -0.00081
Cl15 -0.00011 -0.00024 -0.00017
Cl16 0.00029 -0.00044 -0.00031
Cl17 0.00095 0.00333 0.00471
Cl18 -0.00039 0.00012 0.00016
Cl19 0.00002 0.00064 -0.00018
Cl20 -0.00170 -0.00082 0.00079
Cu1 0.00337 -0.00171 -0.00170
Ga1 0.00029 -0.00026 0.00196
Ag1 0.00005 -0.00113 -0.00079
Cs1 0.00324 0.00866 0.00075
Cs2 0.00008 -0.00108 0.00075
Cs3 -0.00120 0.00099 -0.00113
Cs4 -0.00700 0.00570 0.00031
Cs5 0.00001 0.00000 0.00026
Cs6 0.00015 0.00084 -0.00020
Cs7 0.00020 -0.00136 -0.00026
Cs8 -0.00021 -0.00031 0.00082

Cl6 moved by 0.00045 -0.01499 0.00001
Li1 0.00393 -0.00625 -0.00044
Na1 0.00017 -0.00059 -0.00021
Na2 -0.00252 -0.01164 0.00078
Na3 0.00055 0.00201 -0.00076
Na4 0.00037 0.00013 0.00034
Na5 0.00006 0.00001 0.00002
Na6 -0.00001 -0.00017 0.00062
Na7 0.00132 -0.00088 0.00030
Na8 0.00030 -0.00285 0.00075
Cl1 0.00003 -0.00140 0.00137
Cl2 0.00025 -0.00196 -0.00125
Cl3 0.00078 0.00042 0.00022
Cl4 -0.00017 -0.00020 0.00122
Cl5 0.00526 -0.00857 0.00342
Cl6 -0.00928 0.04328 0.00205
Cl7 0.00065 0.00032 -0.00029
Cl8 -0.00111 -0.00017 -0.00122
Cl9 -0.00041 0.00174 -0.00003
Cl10 -0.00046 -0.00038 -0.00067
Cl11 -0.00043 -0.00061 0.00121
Cl12 -0.00004 0.00020 -0.00002
Cl13 -0.00165 -0.00056 0.00085
Cl14 0.00006 -0.00013 -0.00026
Cl15 -0.00039 0.00003 0.00049
Cl16 0.00039 -0.00076 -0.00100
Cl17 -0.00123 -0.00308 -0.00527
Cl18 -0.00020 0.00005 0.00031
Cl19 -0.00033 0.00003 -0.00067
Cl20 0.00043 0.00146 -0.00082
Cu1 0.00283 0.00057 -0.00143
Ga1 -0.00056 0.00016 0.00278
Ag1 0.00047 0.00000 -0.00034
Cs1 -0.00440 -0.00722 -0.00115
Cs2 -0.00024 0.00145 0.00010
Cs3 -0.00089 -0.00191 -0.00065
Cs4 0.00771 -0.00419 -0.00249
Cs5 -0.00011 -0.00002 0.00034
Cs6 -0.00008 0.00008 -0.00095
Cs7 -0.00091 0.00156 0.00094
Cs8 -0.00013 0.00004 0.00182

Cl6 moved by -0.00428 -0.00310 0.01404
Li1 -0.00366 -0.00032 0.00463
Na1 0.00054 0.00072 -0.00011
Na2 -0.00196 -0.00436 0.00300
Na3 0.00016 0.00112 -0.00027
Na4 0.00007 0.00046 -0.00042
Na5 0.00022 0.00037 -0.00080
Na6 -0.00012 -0.00048 -0.00024
Na7 0.00075 -0.00097 0.00037
Na8 -0.00092 -0.00108 0.00877
Cl1 -0.00016 -0.00256 0.00119
Cl2 0.00020 -0.00033 -0.00180
Cl3 0.00155 -0.00089 0.00000
Cl4 -0.00018 0.00081 -0.00011
Cl5 0.00159 -0.00288 -0.00071
Cl6 0.01101 0.00465 -0.02842
Cl7 0.00021 0.00122 0.00093
Cl8 -0.00087 0.00030 -0.00211
Cl9 -0.00011 -0.00001 -0.00103
Cl10 -0.00071 0.00020 0.00008
Cl11 -0.00039 -0.00105 0.00115
Cl12 0.00004 -0.00028 0.00110
Cl13 -0.00160 0.00024 0.00091
Cl14 0.00028 -0.00086 0.00029
Cl15 -0.00055 -0.00036 0.00167
Cl16 0.00030 -0.00057 0.00064
Cl17 0.00108 0.00387 0.00201
Cl18 0.00004 0.00025 0.00112
Cl19 -0.00008 0.00071 0.00012
Cl20 -0.00529 0.00194 0.00269
Cu1 0.00303 -0.00026 -0.00133
Ga1 -0.00011 -0.00118 0.00114
Ag1 0.00052 -0.00006 -0.00013
Cs1 -0.00141 -0.00078 0.00098
Cs2 -0.00057 0.00040 0.00053
Cs3 0.00021 -0.00113 0.00420
Cs4 -0.00338 0.00300 0.00076
Cs5 0.00016 -0.00002 -0.00103
Cs6 0.00027 0.00082 -0.00095
Cs7 0.00008 -0.00039 0.00069
Cs8 -0.00024 -0.00027 0.00050

Cl6 moved by 0.00428 0.00310 -0.01404
Li1 0.00325 0.00009 -0.00483
Na1 -0.00080 -0.00107 0.00055
Na2 0.00098 0.00168 -0.00234
Na3 0.00071 0.00022 -0.00040
Na4 0.00063 0.00009 0.00174
Na5 0.00000 -0.00014 0.00169
Na6 -0.00004 0.00001 0.00126
Na7 0.00062 0.00027 -0.00058
Na8 0.00134 0.00083 -0.00904
Cl1 0.00143 0.00240 -0.00228
Cl2 -0.00040 0.00009 -0.00042
Cl3 -0.00151 0.00060 -0.00136
Cl4 0.00066 0.00101 0.00171
Cl5 -0.00263 0.00159 0.00214
Cl6 -0.01008 -0.00442 0.02954
Cl7 0.00105 -0.00061 -0.00079
Cl8 0.00022 0.00102 -0.00049
Cl9 -0.00046 -0.00054 0.00212
Cl10 -0.00075 -0.00075 -0.00034
Cl11 0.00066 0.00200 -0.00069
Cl12 -0.00012 -0.00016 -0.00149
Cl13 -0.00105 0.00075 0.00126
Cl14 -0.00026 0.00049 -0.00136
Cl15 0.00005 0.00015 -0.00134
Cl16 0.00038 -0.00062 -0.00195
Cl17 -0.00136 -0.00363 -0.00250
Cl18 -0.00063 -0.00008 -0.00064
Cl19 -0.00023 -0.00004 -0.00097
Cl20 0.00412 -0.00134 -0.00278
Cu1 0.00318 -0.00088 -0.00180
Ga1 -0.00016 0.00105 0.00361
Ag1 0.00000 -0.00106 -0.00099
Cs1 -0.00004 0.00173 -0.00146
Cs2 0.00042 -0.00003 0.00030
Cs3 -0.00217 0.00016 -0.00561
Cs4 0.00432 -0.00155 -0.00302
Cs5 -0.00026 0.00000 0.00164
Cs6 -0.00019 0.00011 -0.00020
Cs7 -0.00078 0.00060 -0.00003
Cs8 -0.00010 0.00000 0.00214

Cl7 moved by 0.01500 -0.00001 0.00000
Li1 -0.00055 -0.00026 -0.00014
Na1 -0.00012 -0.00016 -0.00006
Na2 -0.00032 -0.00117 0.00039
Na3 0.00060 0.00019 0.00002
Na4 -0.00025 0.00002 0.00064
Na5 0.00146 0.00038 0.00009
Na6 -0.00110 -0.00044 -0.00057
Na7 0.00067 -0.00038 -0.00018
Na8 0.00026 -0.00018 0.00061
Cl1 0.00046 -0.00010 -0.00071
Cl2 -0.00033 -0.00020 -0.00101
Cl3 0.00018 -0.00008 -0.00053
Cl4 0.00037 0.00090 0.00082
Cl5 -0.00032 -0.00076 0.00054
Cl6 0.00053 0.00005 -0.00025
Cl7 -0.02641 -0.00667 -0.00102
Cl8 -0.00035 0.00075 -0.00117
Cl9 0.00108 0.00006 0.00092
Cl10 0.00171 0.00694 -0.00016
Cl11 -0.00041 -0.00001 0.00023
Cl12 0.00002 0.00036 -0.00063
Cl13 -0.00157 0.00098 0.00088
Cl14 0.00048 -0.00029 -0.00032
Cl15 0.00074 -0.00093 0.00195
Cl16 -0.00146 -0.00001 0.00044
Cl17 -0.00018 0.00013 -0.00030
Cl18 0.00222 -0.00016 -0.00094
Cl19 -0.00009 0.00031 -0.00027
Cl20 -0.00059 0.00031 0.00005
Cu1 0.00306 -0.00062 -0.00149
Ga1 0.00860 0.00215 0.00242
Ag1 -0.00002 -0.00100 -0.00032
Cs1 -0.00107 0.00042 0.00017
Cs2 -0.00011 0.00029 0.00057
Cs3 0.01045 -0.00415 -0.00222
Cs4 0.00103 0.00033 -0.00026
Cs5 0.00027 -0.00003 0.00025
Cs6 0.00184 0.00287 -0.00005
Cs7 -0.00036 0.00010 0.00029
Cs8 -0.00043 0.00009 0.00132

Cl7 moved by -0.01500 0.00001 0.00000
Li1 0.00011 0.00006 -0.00008
Na1 -0.00013 -0.00019 0.00051
Na2 -0.00063 -0.00143 0.00029
Na3 0.00029 0.00115 -0.00070
Na4 0.00096 0.00054 0.00068
Na5 -0.00123 -0.00017 0.00077
Na6 0.00094 -0.00003 0.00159
Na7 0.00071 -0.00033 -0.00002
Na8 0.00018 -0.00012 0.00007
Cl1 0.00080 -0.00010 -0.00037
Cl2 0.00012 -0.00004 -0.00118
Cl3 -0.00013 -0.00021 -0.00083
Cl4 0.00012 0.00092 0.00078
Cl5 -0.00071 -0.00057 0.00091
Cl6 0.00050 0.00008 0.00066
Cl7 0.02708 0.00791 0.00132
Cl8 -0.00030 0.00056 -0.00144
Cl9 -0.00163 -0.00061 0.00016
Cl10 -0.00304 -0.00732 -0.00009
Cl11 0.00068 0.00093 0.00023
Cl12 -0.00010 -0.00080 0.00026
Cl13 -0.00104 0.00001 0.00130
Cl14 -0.00047 -0.00008 -0.00075
Cl15 -0.00124 0.00071 -0.00160
Cl16 0.00212 -0.00122 -0.00182
Cl17 -0.00008 0.00014 -0.00019
Cl18 -0.00285 0.00034 0.00146
Cl19 -0.00022 0.00036 -0.00058
Cl20 -0.00065 0.00031 -0.00011
Cu1 0.00315 -0.00052 -0.00164
Ga1 -0.00894 -0.00261 0.00232
Ag1 0.00053 -0.00009 -0.00086
Cs1 -0.00036 0.00053 -0.00064
Cs2 -0.00005 0.00008 0.00027
Cs3 -0.01191 0.00297 0.00034
Cs4 -0.00008 0.00107 -0.00193
Cs5 -0.00036 0.00002 0.00037
Cs6 -0.00184 -0.00204 -0.00114
Cs7 -0.00034 0.00011 0.00038
Cs8 0.00008 -0.00036 0.00133

Cl7 moved by -0.00045 0.01499 -0.00001
Li1 -0.00023 -0.00066 -0.00058
Na1 -0.00023 -0.00003 0.00082
Na2 -0.00048 -0.00241 0.00021
Na3 -0.00058 -0.00114 0.00001
Na4 0.00031 -0.00011 0.00102
Na5 -0.00019 0.00195 0.00412
Na6 -0.00059 0.00162 0.00022
Na7 0.00066 -0.00076 -0.00025
Na8 0.00029 -0.00030 0.00051
Cl1 0.00065 -0.00072 -0.00104
Cl2 0.00075 0.00056 -0.00383
Cl3 0.00000 -0.00009 -0.00103
Cl4 0.00034 0.00041 0.00039
Cl5 -0.00028 0.00052 0.00113
Cl6 0.00020 0.00004 0.00110
Cl7 -0.00628 -0.09261 -0.00951
Cl8 -0.00039 0.00156 -0.00114
Cl9 0.00017 -0.00103 0.00188
Cl10 0.00535 -0.00019 -0.00002
Cl11 0.00095 0.01048 -0.00014
Cl12 0.00039 0.00181 -0.00146
Cl13 -0.00471 0.00184 -0.00027
Cl14 0.00069 0.00156 -0.00081
Cl15 -0.00198 0.00024 -0.00228
Cl16 0.00047 0.00200 0.00814
Cl17 -0.00021 0.00068 -0.00006
Cl18 0.00051 -0.00148 -0.00054
Cl19 0.00007 0.00037 0.00003
Cl20 -0.00070 0.00073 0.00033
Cu1 0.00341 -0.00101 -0.00054
Ga1 0.00225 0.07796 0.00497
Ag1 0.00188 -0.00536 0.00546
Cs1 -0.00101 0.00160 0.00026
Cs2 0.00005 0.00066 0.00090
Cs3 -0.00300 0.00050 -0.00113
Cs4 -0.00015 0.00399 -0.00563
Cs5 -0.00037 -0.00278 -0.00072
Cs6 0.00151 0.00035 -0.00072
Cs7 -0.00042 -0.00007 -0.00015
Cs8 0.00090 -0.00067 0.00034

Cl7 moved by 0.00045 -0.01499 0.00001
Li1 -0.00022 0.00045 0.00035
Na1 -0.00003 -0.00032 -0.00037
Na2 -0.00048 -0.00019 0.00048
Na3 0.00144 0.00248 -0.00069
Na4 0.00039 0.00065 0.00030
Na5 0.00040 -0.00177 -0.00320
Na6 0.00044 -0.00207 0.00082
Na7 0.00072 0.00005 0.00006
Na8 0.00015 -0.00001 0.00016
Cl1 0.00062 0.00052 -0.00004
Cl2 -0.00095 -0.00082 0.00159
Cl3 0.00005 -0.00019 -0.00033
Cl4 0.00015 0.00140 0.00120
Cl5 -0.00075 -0.00183 0.00032
Cl6 0.00083 0.00011 -0.00068
Cl7 0.00683 0.08781 0.00889
Cl8 -0.00027 -0.00025 -0.00147
Cl9 -0.00069 0.00050 -0.00076
Cl10 -0.00672 -0.00032 -0.00023
Cl11 -0.00065 -0.00956 0.00057
Cl12 -0.00048 -0.00224 0.00110
Cl13 0.00205 -0.00086 0.00243
Cl14 -0.00067 -0.00192 -0.00026
Cl15 0.00148 -0.00042 0.00260
Cl16 0.00021 -0.00314 -0.00928
Cl17 -0.00005 -0.00041 -0.00043
Cl18 -0.00107 0.00165 0.00100
Cl19 -0.00038 0.00029 -0.00089
Cl20 -0.00055 -0.00010 -0.00037
Cu1 0.00281 -0.00012 -0.00258
Ga1 -0.00187 -0.07257 0.00040
Ag1 -0.00133 0.00430 -0.00653
Cs1 -0.00042 -0.00062 -0.00075
Cs2 -0.00021 -0.00028 -0.00005
Cs3 0.00096 -0.00146 -0.00066
Cs4 0.00108 -0.00257 0.00333
Cs5 0.00027 0.00276 0.00130
Cs6 -0.00157 0.00039 -0.00048
Cs7 -0.00028 0.00028 0.00082
Cs8 -0.00123 0.00042 0.00230

Cl7 moved by -0.00428 -0.00310 0.01404
Li1 0.00005 -0.00029 -0.00046
Na1 -0.00032 -0.00011 -0.00072
Na2 -0.00044 -0.00150 0.00001
Na3 0.00071 0.00106 -0.00028
Na4 0.00040 0.00083 0.00050
Na5 -0.00125 -0.00088 0.00667
Na6 -0.00058 -0.00107 0.00083
Na7 0.00066 -0.00047 -0.00049
Na8 0.00032 -0.00004 -0.00048
Cl1 0.00061 -0.00016 0.00056
Cl2 -0.00020 -0.00052 -0.00090
Cl3 0.00009 -0.00009 0.00064
Cl4 0.00064 0.00052 0.00148
Cl5 -0.00068 -0.00061 0.00087
Cl6 -0.00005 0.00039 0.00089
Cl7 0.00880 0.01246 -0.03140
Cl8 -0.00023 0.00064 -0.00119
Cl9 -0.00001 0.00007 0.00037
Cl10 -0.00243 -0.00192 -0.00146
Cl11 -0.00020 -0.00127 -0.00005
Cl12 -0.00058 -0.00160 0.00041
Cl13 -0.00053 0.00020 0.00126
Cl14 -0.00019 -0.00038 -0.00116
Cl15 0.00204 -0.00128 0.00215
Cl16 0.00123 0.01058 0.00403
Cl17 -0.00023 0.00022 0.00027
Cl18 -0.00268 0.00064 0.00103
Cl19 0.00011 0.00061 -0.00023
Cl20 -0.00065 0.00030 0.00047
Cu1 0.00302 -0.00050 -0.00175
Ga1 -0.00272 -0.01523 0.01151
Ag1 0.00033 -0.00048 -0.00191
Cs1 -0.00044 0.00072 -0.00073
Cs2 0.00011 0.00019 -0.00051
Cs3 -0.00532 0.00070 0.00066
Cs4 0.00146 -0.00219 0.00656
Cs5 -0.00027 0.00051 0.00088
Cs6 -0.00013 0.00043 0.00024
Cs7 -0.00045 0.00000 -0.00049
Cs8 0.00000 -0.00048 0.00192

Cl7 moved by 0.00428 0.00310 -0.01404
Li1 -0.00050 0.00009 0.00023
Na1 0.00006 -0.00024 0.00116
Na2 -0.00051 -0.00109 0.00066
Na3 0.00017 0.00029 -0.00042
Na4 0.00030 -0.00028 0.00083
Na5 0.00133 0.00095 -0.00506
Na6 0.00043 0.00060 0.00021
Na7 0.00072 -0.00023 0.00029
Na8 0.00011 -0.00026 0.00115
Cl1 0.00066 -0.00004 -0.00162
Cl2 -0.00001 0.00027 -0.00128
Cl3 -0.00004 -0.00020 -0.00201
Cl4 -0.00016 0.00131 0.00011
Cl5 -0.00035 -0.00071 0.00059
Cl6 0.00109 -0.00026 -0.00048
Cl7 -0.00730 -0.01174 0.03098
Cl8 -0.00042 0.00067 -0.00141
Cl9 -0.00053 -0.00062 0.00075
Cl10 0.00095 0.00139 0.00123
Cl11 0.00047 0.00219 0.00050
Cl12 0.00049 0.00114 -0.00079
Cl13 -0.00209 0.00078 0.00093
Cl14 0.00020 0.00000 0.00008
Cl15 -0.00250 0.00106 -0.00180
Cl16 -0.00052 -0.01163 -0.00524
Cl17 -0.00003 0.00004 -0.00075
Cl18 0.00205 -0.00045 -0.00055
Cl19 -0.00042 0.00006 -0.00062
Cl20 -0.00059 0.00033 -0.00052
Cu1 0.00319 -0.00064 -0.00139
Ga1 0.00242 0.01486 -0.00667
Ag1 0.00017 -0.00059 0.00073
Cs1 -0.00099 0.00024 0.00024
Cs2 -0.00026 0.00017 0.00135
Cs3 0.00326 -0.00164 -0.00241
Cs4 -0.00062 0.00377 -0.00927
Cs5 0.00017 -0.00052 -0.00026
Cs6 0.00022 0.00053 -0.00139
Cs7 -0.00025 0.00021 0.00115
Cs8 -0.00034 0.00021 0.00074

Cl8 moved by 0.01500 -0.00001 0.00000
Li1 -0.00204 0.00121 -0.00012
Na1 -0.00005 -0.00019 -0.00010
Na2 0.01417 -0.00101 0.00135
Na3 -0.00034 0.00046 -0.00013
Na4 0.00038 0.00027 0.00083
Na5 0.00010 0.00012 0.00039
Na6 -0.00008 -0.00025 0.00046
Na7 0.00168 0.00054 -0.00107
Na8 -0.00033 -0.00070 0.00062
Cl1 0.00100 -0.00002 -0.00053
Cl2 0.00204 -0.00320 0.00002
Cl3 -0.00037 0.00025 -0.00087
Cl4 -0.00012 0.00539 0.00203
Cl5 0.00516 -0.00067 -0.00067
Cl6 0.00200 0.00090 0.00026
Cl7 0.00061 0.00024 0.00015
Cl8 -0.03952 -0.02333 0.00995
Cl9 0.00018 -0.00133 0.00010
Cl10 -0.00060 -0.00027 -0.00008
Cl11 0.00112 -0.00023 0.00261
Cl12 -0.00005 -0.00002 -0.00050
Cl13 -0.00161 0.00405 -0.00209
Cl14 0.00023 -0.00017 -0.00069
Cl15 -0.00026 -0.00010 0.00027
Cl16 0.00041 -0.00064 -0.00038
Cl17 0.00303 0.00032 -0.00370
Cl18 -0.00031 0.00005 0.00005
Cl19 -0.00059 0.00033 -0.00009
Cl20 0.00062 -0.00083 0.00120
Cu1 0.01452 0.01805 -0.00797
Ga1 -0.00034 0.00000 0.00217
Ag1 0.00155 -0.00016 -0.00079
Cs1 -0.00147 0.00030 -0.00028
Cs2 0.00017 0.00111 0.00109
Cs3 -0.00159 -0.00048 -0.00090
Cs4 0.00133 0.00011 -0.00119
Cs5 -0.00018 0.00002 -0.00003
Cs6 0.00154 0.00031 -0.00229
Cs7 -0.00195 -0.00033 -0.00095
Cs8 -0.00002 -0.00010 0.00187

Cl8 moved by -0.01500 0.00001 0.00000
Li1 0.00160 -0.00143 -0.00011
Na1 -0.00021 -0.00016 0.00055
Na2 -0.01386 -0.00157 -0.00052
Na3 0.00121 0.00089 -0.00056
Na4 0.00033 0.00028 0.00050
Na5 0.00012 0.00010 0.00049
Na6 -0.00009 -0.00021 0.00057
Na7 -0.00032 -0.00129 0.00101
Na8 0.00076 0.00039 0.00006
Cl1 0.00027 -0.00017 -0.00054
Cl2 -0.00222 0.00289 -0.00222
Cl3 0.00042 -0.00053 -0.00050
Cl4 0.00065 -0.00353 -0.00042
Cl5 -0.00631 -0.00067 0.00217
Cl6 -0.00096 -0.00075 0.00016
Cl7 0.00066 0.00036 -0.00001
Cl8 0.03738 0.02496 -0.01294
Cl9 -0.00072 0.00079 0.00102
Cl10 -0.00086 -0.00028 -0.00017
Cl11 -0.00084 0.00118 -0.00212
Cl12 -0.00003 -0.00041 0.00012
Cl13 -0.00100 -0.00304 0.00429
Cl14 -0.00021 -0.00019 -0.00039
Cl15 -0.00024 -0.00011 0.00005
Cl16 0.00027 -0.00055 -0.00093
Cl17 -0.00326 -0.00005 0.00315
Cl18 -0.00027 0.00012 0.00042
Cl19 0.00029 0.00034 -0.00076
Cl20 -0.00187 0.00147 -0.00126
Cu1 -0.00808 -0.01950 0.00488
Ga1 0.00007 -0.00012 0.00258
Ag1 -0.00102 -0.00095 -0.00035
Cs1 0.00003 0.00067 -0.00021
Cs2 -0.00032 -0.00074 -0.00025
Cs3 -0.00049 -0.00045 -0.00089
Cs4 -0.00038 0.00132 -0.00104
Cs5 0.00008 -0.00004 0.00064
Cs6 -0.00146 0.00062 0.00115
Cs7 0.00121 0.00054 0.00162
Cs8 -0.00031 -0.00017 0.00078

Cl8 moved by -0.00045 0.01499 -0.00001
Li1 0.00098 0.00020 -0.00045
Na1 -0.00014 -0.00165 -0.00036
Na2 -0.00277 0.00100 -0.00032
Na3 0.00035 0.00115 0.00009
Na4 0.00040 0.00014 0.00092
Na5 0.00008 -0.00007 0.00031
Na6 -0.00005 -0.00031 0.00049
Na7 0.00172 0.00414 -0.00724
Na8 0.00013 -0.00061 0.00075
Cl1 0.00094 0.00046 -0.00026
Cl2 -0.00458 0.00297 -0.00183
Cl3 -0.00003 0.00148 -0.00138
Cl4 0.00418 0.01391 0.00609
Cl5 0.00029 -0.00231 0.00082
Cl6 0.00175 0.00091 0.00040
Cl7 0.00073 0.00122 0.00028
Cl8 -0.02230 -0.08386 0.03179
Cl9 -0.00174 0.00172 0.00168
Cl10 -0.00071 0.00001 -0.00038
Cl11 -0.00016 -0.00079 -0.00004
Cl12 0.00004 -0.00019 -0.00021
Cl13 0.00256 0.00677 -0.00243
Cl14 -0.00016 -0.00052 -0.00067
Cl15 -0.00032 0.00014 0.00024
Cl16 0.00033 -0.00048 -0.00103
Cl17 0.00088 -0.00130 -0.00113
Cl18 -0.00029 0.00034 0.00038
Cl19 -0.00019 -0.00046 -0.00037
Cl20 -0.00223 0.00114 -0.00137
Cu1 0.02278 0.05612 -0.02676
Ga1 0.00003 -0.00148 0.00299
Ag1 0.00000 0.00023 -0.00061
Cs1 -0.00109 -0.00062 -0.00012
Cs2 0.00077 -0.00032 -0.00095
Cs3 -0.00091 -0.00042 -0.00130
Cs4 0.00033 -0.00261 -0.00135
Cs5 -0.00007 0.00015 0.00076
Cs6 -0.00033 0.00234 0.00091
Cs7 -0.00101 0.00141 -0.00025
Cs8 -0.00016 0.00008 0.00191

Cl8 moved by 0.00045 -0.01499 0.00001
Li1 -0.00141 -0.00039 0.00022
Na1 -0.00012 0.00129 0.00081
Na2 0.00172 -0.00356 0.00099
Na3 0.00052 0.00020 -0.00078
Na4 0.00030 0.00041 0.00042
Na5 0.00014 0.00030 0.00058
Na6 -0.00012 -0.00015 0.00053
Na7 -0.00032 -0.00484 0.00686
Na8 0.00030 0.00031 -0.00006
Cl1 0.00033 -0.00064 -0.00081
Cl2 0.00447 -0.00326 -0.00037
Cl3 0.00008 -0.00175 0.00000
Cl4 -0.00378 -0.01232 -0.00463
Cl5 -0.00131 0.00098 0.00063
Cl6 -0.00070 -0.00077 0.00002
Cl7 0.00054 -0.00061 -0.00014
Cl8 0.02386 0.09037 -0.03623
Cl9 0.00116 -0.00223 -0.00053
Cl10 -0.00075 -0.00055 0.00012
Cl11 0.00042 0.00175 0.00048
Cl12 -0.00012 -0.00025 -0.00018
Cl13 -0.00530 -0.00585 0.00470
Cl14 0.00018 0.00015 -0.00041
Cl15 -0.00019 -0.00034 0.00008
Cl16 0.00035 -0.00072 -0.00028
Cl17 -0.00115 0.00155 0.00065
Cl18 -0.00029 -0.00017 0.00009
Cl19 -0.00011 0.00112 -0.00048
Cl20 0.00096 -0.00051 0.00129
Cu1 -0.01859 -0.06212 0.02573
Ga1 -0.00030 0.00136 0.00176
Ag1 0.00056 -0.00136 -0.00050
Cs1 -0.00035 0.00156 -0.00037
Cs2 -0.00092 0.00068 0.00179
Cs3 -0.00117 -0.00050 -0.00048
Cs4 0.00061 0.00400 -0.00090
Cs5 -0.00003 -0.00017 -0.00015
Cs6 0.00040 -0.00141 -0.00209
Cs7 0.00029 -0.00120 0.00091
Cs8 -0.00017 -0.00035 0.00074

Cl8 moved by -0.00428 -0.00310 0.01404
Li1 -0.00017 -0.00056 0.00124
Na1 -0.00029 0.00045 0.00027
Na2 -0.00215 -0.00220 0.00244
Na3 0.00071 0.00080 -0.00045
Na4 0.00046 0.00026 -0.00027
Na5 0.00007 0.00006 -0.00005
Na6 -0.00019 -0.00062 -0.00019
Na7 -0.00132 -0.00889 0.01904
Na8 0.00042 0.00072 0.00005
Cl1 0.00046 -0.00017 -0.00060
Cl2 0.00133 -0.00071 -0.00244
Cl3 -0.00008 -0.00146 -0.00017
Cl4 -0.00007 -0.00076 0.00079
Cl5 -0.00339 -0.00004 0.00012
Cl6 -0.00028 -0.00043 -0.00071
Cl7 0.00075 0.00029 0.00018
Cl8 0.02667 0.05834 -0.05628
Cl9 -0.00046 0.00013 -0.00030
Cl10 -0.00065 -0.00047 0.00031
Cl11 0.00185 0.00033 0.00206
Cl12 0.00007 -0.00052 0.00115
Cl13 -0.00619 -0.00696 0.00855
Cl14 -0.00041 -0.00038 0.00046
Cl15 -0.00016 -0.00012 0.00068
Cl16 0.00043 -0.00064 0.00065
Cl17 -0.00439 0.00015 0.00307
Cl18 -0.00044 0.00031 0.00095
Cl19 0.00022 0.00128 0.00222
Cl20 0.00085 -0.00075 0.00046
Cu1 -0.00958 -0.03851 0.00896
Ga1 -0.00042 0.00053 0.00098
Ag1 0.00006 -0.00062 0.00038
Cs1 -0.00027 0.00100 0.00052
Cs2 0.00037 -0.00134 0.00023
Cs3 -0.00090 -0.00086 -0.00090
Cs4 0.00023 0.00168 0.00002
Cs5 -0.00019 0.00028 -0.00093
Cs6 -0.00215 0.00135 0.00684
Cs7 -0.00075 -0.00090 0.00110
Cs8 0.00000 -0.00001 -0.00038

Cl8 moved by 0.00428 0.00310 -0.01404
Li1 -0.00028 0.00035 -0.00148
Na1 0.00003 -0.00081 0.00017
Na2 0.00116 -0.00040 -0.00174
Na3 0.00017 0.00055 -0.00022
Na4 0.00025 0.00029 0.00160
Na5 0.00015 0.00016 0.00093
Na6 0.00003 0.00017 0.00122
Na7 0.00278 0.00892 -0.02064
Na8 0.00001 -0.00103 0.00063
Cl1 0.00081 -0.00002 -0.00046
Cl2 -0.00154 0.00049 0.00021
Cl3 0.00012 0.00119 -0.00120
Cl4 0.00058 0.00267 0.00089
Cl5 0.00234 -0.00128 0.00133
Cl6 0.00131 0.00057 0.00113
Cl7 0.00052 0.00031 -0.00005
Cl8 -0.02675 -0.05598 0.05456
Cl9 -0.00006 -0.00068 0.00141
Cl10 -0.00082 -0.00008 -0.00057
Cl11 -0.00155 0.00064 -0.00159
Cl12 -0.00015 0.00009 -0.00152
Cl13 0.00345 0.00785 -0.00620
Cl14 0.00042 0.00001 -0.00153
Cl15 -0.00034 -0.00009 -0.00036
Cl16 0.00024 -0.00056 -0.00196
Cl17 0.00421 0.00012 -0.00361
Cl18 -0.00015 -0.00013 -0.00047
Cl19 -0.00053 -0.00063 -0.00311
Cl20 -0.00210 0.00139 -0.00051
Cu1 0.01533 0.03547 -0.01222
Ga1 0.00015 -0.00065 0.00377
Ag1 0.00047 -0.00051 -0.00149
Cs1 -0.00116 -0.00004 -0.00099
Cs2 -0.00052 0.00172 0.00060
Cs3 -0.00118 -0.00007 -0.00087
Cs4 0.00072 -0.00025 -0.00225
Cs5 0.00009 -0.00030 0.00154
Cs6 0.00209 -0.00030 -0.00751
Cs7 0.00004 0.00112 -0.00044
Cs8 -0.00034 -0.00026 0.00302

Cl9 moved by 0.01500 -0.00001 0.00000
Li1 0.01136 0.00865 0.00948
Na1 0.00055 -0.00014 0.00060
Na2 -0.00149 -0.00202 0.00031
Na3 0.00022 0.00060 0.00010
Na4 0.00064 0.00020 0.00094
Na5 -0.00002 0.00012 0.00000
Na6 -0.00008 -0.00003 0.00081
Na7 0.00059 -0.00013 0.00047
Na8 -0.00010 -0.00010 -0.00053
Cl1 0.00080 -0.00021 0.00007
Cl2 0.00168 0.00082 -0.00112
Cl3 0.00022 -0.00036 -0.00143
Cl4 -0.00060 0.00124 0.00044
Cl5 -0.00019 0.00204 0.00113
Cl6 0.00847 0.00041 0.00288
Cl7 0.00200 0.00077 0.00087
Cl8 0.00012 -0.00079 -0.00170
Cl9 -0.05580 -0.00813 -0.00917
Cl10 0.00026 -0.00058 -0.00047
Cl11 0.00118 0.00112 0.00025
Cl12 0.00011 -0.00023 0.00030
Cl13 -0.00196 0.00035 0.00089
Cl14 -0.00062 0.00018 -0.00072
Cl15 -0.00014 -0.00014 -0.00054
Cl16 0.00043 -0.00060 -0.00011
Cl17 0.00014 0.00038 0.00005
Cl18 -0.00072 0.00005 0.00020
Cl19 -0.00024 0.00036 -0.00050
Cl20 -0.00165 0.00047 0.00055
Cu1 0.00347 -0.00035 -0.00169
Ga1 -0.00128 -0.00085 0.00178
Ag1 0.00002 -0.00078 -0.00056
Cs1 0.00627 -0.00915 0.00311
Cs2 -0.00037 -0.00001 0.00072
Cs3 0.00629 0.00207 -0.00601
Cs4 0.01790 0.00905 -0.00566
Cs5 -0.00022 -0.00012 0.00025
Cs6 0.00283 -0.00416 0.00291
Cs7 -0.00003 0.00006 -0.00004
Cs8 -0.00003 -0.00007 0.00114

Cl9 moved by -0.01500 0.00001 0.00000
Li1 -0.01200 -0.00929 -0.01018
Na1 -0.00080 -0.00020 -0.00017
Na2 0.00052 -0.00057 0.00037
Na3 0.00066 0.00074 -0.00079
Na4 0.00006 0.00035 0.00039
Na5 0.00025 0.00010 0.00088
Na6 -0.00009 -0.00043 0.00022
Na7 0.00080 -0.00057 -0.00066
Na8 0.00053 -0.00020 0.00121
Cl1 0.00047 0.00001 -0.00114
Cl2 -0.00187 -0.00104 -0.00109
Cl3 -0.00018 0.00006 0.00006
Cl4 0.00107 0.00057 0.00115
Cl5 -0.00081 -0.00335 0.00032
Cl6 -0.00757 -0.00031 -0.00254
Cl7 -0.00071 -0.00017 -0.00072
Cl8 -0.00078 0.00209 -0.00091
Cl9 0.05516 0.00747 0.01080
Cl10 -0.00171 0.00003 0.00021
Cl11 -0.00091 -0.00015 0.00020
Cl12 -0.00019 -0.00021 -0.00068
Cl13 -0.00069 0.00064 0.00129
Cl14 0.00063 -0.00055 -0.00036
Cl15 -0.00036 -0.00007 0.00087
Cl16 0.00024 -0.00060 -0.00120
Cl17 -0.00040 -0.00012 -0.00054
Cl18 0.00014 0.00012 0.00027
Cl19 -0.00007 0.00031 -0.00035
Cl20 0.00041 0.00017 -0.00056
Cu1 0.00275 -0.00079 -0.00145
Ga1 0.00100 0.00072 0.00296
Ag1 0.00051 -0.00035 -0.00057
Cs1 -0.00784 0.01045 -0.00371
Cs2 0.00021 0.00038 0.00013
Cs3 -0.00870 -0.00314 0.00456
Cs4 -0.01608 -0.00717 0.00316
Cs5 0.00012 0.00010 0.00035
Cs6 -0.00277 0.00501 -0.00400
Cs7 -0.00068 0.00015 0.00071
Cs8 -0.00031 -0.00020 0.00151

Cl9 moved by -0.00045 0.01499 -0.00001
Li1 0.00821 0.01267 0.00985
Na1 -0.00019 0.00035 0.00135
Na2 -0.00086 -0.00142 0.00007
Na3 0.00034 -0.00076 -0.00032
Na4 0.00027 0.00053 0.00111
Na5 0.00014 0.00043 0.00074
Na6 -0.00007 -0.00009 0.00042
Na7 0.00099 -0.00021 -0.00055
Na8 0.00004 0.00028 0.00059
Cl1 0.00052 -0.00031 -0.00156
Cl2 -0.00143 0.00175 -0.00070
Cl3 0.00000 -0.00057 -0.00115
Cl4 0.00078 0.00234 0.00033
Cl5 0.00256 0.00524 0.00181
Cl6 0.00172 -0.00192 0.00042
Cl7 0.00093 -0.00048 0.00035
Cl8 -0.00139 0.00264 -0.00076
Cl9 -0.00610 -0.04792 0.00356
Cl10 -0.00119 -0.00035 0.00043
Cl11 -0.00025 0.00126 0.00032
Cl12 -0.00010 -0.00036 -0.00107
Cl13 -0.00081 0.00227 0.00152
Cl14 0.00038 0.00032 -0.00107
Cl15 -0.00020 -0.00033 -0.00024
Cl16 0.00030 -0.00062 -0.00030
Cl17 -0.00011 0.00026 -0.00009
Cl18 -0.00032 -0.00031 0.00027
Cl19 -0.00020 0.00064 -0.00034
Cl20 -0.00037 -0.00037 0.00130
Cu1 0.00299 -0.00212 -0.00164
Ga1 0.00014 0.00036 0.00206
Ag1 -0.00002 -0.00125 -0.00099
Cs1 -0.01058 0.01434 -0.00480
Cs2 -0.00006 -0.00020 0.00073
Cs3 0.00102 0.00133 -0.00246
Cs4 0.00783 0.00406 -0.00306
Cs5 0.00000 -0.00025 0.00033
Cs6 -0.00442 0.01047 -0.00756
Cs7 -0.00031 -0.00097 0.00000
Cs8 -0.00017 -0.00073 0.00113

Cl9 moved by 0.00045 -0.01499 0.00001
Li1 -0.00911 -0.01313 -0.01061
Na1 -0.00007 -0.00068 -0.00090
Na2 -0.00010 -0.00120 0.00062
Na3 0.00054 0.00210 -0.00038
Na4 0.00044 0.00001 0.00022
Na5 0.00008 -0.00021 0.00015
Na6 -0.00009 -0.00037 0.00061
Na7 0.00040 -0.00051 0.00036
Na8 0.00040 -0.00058 0.00008
Cl1 0.00074 0.00011 0.00048
Cl2 0.00120 -0.00200 -0.00151
Cl3 0.00005 0.00028 -0.00020
Cl4 -0.00029 -0.00052 0.00126
Cl5 -0.00365 -0.00666 -0.00039
Cl6 -0.00064 0.00206 0.00002
Cl7 0.00034 0.00106 -0.00022
Cl8 0.00076 -0.00134 -0.00186
Cl9 0.00620 0.04753 -0.00203
Cl10 -0.00027 -0.00020 -0.00068
Cl11 0.00053 -0.00029 0.00014
Cl12 0.00002 -0.00007 0.00070
Cl13 -0.00183 -0.00127 0.00066
Cl14 -0.00036 -0.00068 -0.00001
Cl15 -0.00030 0.00012 0.00055
Cl16 0.00037 -0.00058 -0.00101
Cl17 -0.00016 0.00001 -0.00040
Cl18 -0.00027 0.00048 0.00020
Cl19 -0.00011 0.00003 -0.00052
Cl20 -0.00086 0.00101 -0.00132
Cu1 0.00323 0.00098 -0.00149
Ga1 -0.00042 -0.00045 0.00269
Ag1 0.00054 0.00013 -0.00014
Cs1 0.00866 -0.01281 0.00409
Cs2 -0.00009 0.00058 0.00012
Cs3 -0.00311 -0.00223 0.00069
Cs4 -0.00680 -0.00264 0.00081
Cs5 -0.00009 0.00023 0.00027
Cs6 0.00473 -0.00993 0.00677
Cs7 -0.00039 0.00117 0.00068
Cs8 -0.00017 0.00046 0.00151

Cl9 moved by -0.00428 -0.00310 0.01404
Li1 0.00419 0.00426 0.00987
Na1 -0.00006 0.00096 -0.00231
Na2 -0.00015 -0.00139 0.00098
Na3 0.00049 0.00120 0.00032
Na4 0.00037 0.00057 -0.00058
Na5 -0.00009 0.00010 -0.00038
Na6 0.00017 -0.00065 -0.00027
Na7 0.00140 -0.00104 -0.00081
Na8 -0.00030 -0.00012 -0.00026
Cl1 0.00092 -0.00041 0.00019
Cl2 0.00021 -0.00128 -0.00176
Cl3 -0.00048 -0.00030 0.00038
Cl4 0.00010 -0.00045 0.00092
Cl5 -0.00092 -0.00198 -0.00121
Cl6 0.00071 0.00100 -0.00121
Cl7 0.00053 0.00157 -0.00003
Cl8 -0.00067 0.00169 -0.00206
Cl9 0.00790 0.01438 -0.02835
Cl10 -0.00120 0.00032 -0.00030
Cl11 0.00023 -0.00068 -0.00035
Cl12 0.00016 -0.00035 0.00098
Cl13 -0.00133 0.00015 0.00020
Cl14 -0.00021 -0.00111 0.00025
Cl15 -0.00049 -0.00031 0.00169
Cl16 0.00034 -0.00041 -0.00027
Cl17 0.00000 0.00030 0.00005
Cl18 -0.00016 0.00042 0.00179
Cl19 -0.00033 0.00060 0.00029
Cl20 0.00058 0.00253 0.00465
Cu1 0.00275 -0.00041 -0.00074
Ga1 0.00012 -0.00116 0.00207
Ag1 0.00021 -0.00007 0.00025
Cs1 0.00214 -0.00310 0.00142
Cs2 0.00006 0.00037 -0.00033
Cs3 -0.00935 -0.00346 0.00672
Cs4 -0.01073 -0.00430 0.00224
Cs5 0.00006 0.00019 -0.00082
Cs6 0.00363 -0.00717 0.00591
Cs7 -0.00055 -0.00024 0.00014
Cs8 -0.00024 -0.00020 0.00072

Cl9 moved by 0.00428 0.00310 -0.01404
Li1 -0.00478 -0.00460 -0.01009
Na1 -0.00020 -0.00132 0.00278
Na2 -0.00081 -0.00121 -0.00029
Na3 0.00039 0.00015 -0.00099
Na4 0.00033 -0.00002 0.00190
Na5 0.00031 0.00012 0.00126
Na6 -0.00034 0.00018 0.00129
Na7 -0.00002 0.00034 0.00061
Na8 0.00074 -0.00018 0.00093
Cl1 0.00034 0.00022 -0.00126
Cl2 -0.00039 0.00103 -0.00046
Cl3 0.00053 0.00001 -0.00174
Cl4 0.00038 0.00228 0.00067
Cl5 -0.00009 0.00069 0.00266
Cl6 0.00037 -0.00086 0.00165
Cl7 0.00073 -0.00097 0.00016
Cl8 0.00001 -0.00037 -0.00054
Cl9 -0.00831 -0.01451 0.02895
Cl10 -0.00026 -0.00086 0.00004
Cl11 0.00005 0.00164 0.00079
Cl12 -0.00024 -0.00008 -0.00136
Cl13 -0.00132 0.00084 0.00197
Cl14 0.00023 0.00074 -0.00132
Cl15 -0.00001 0.00011 -0.00137
Cl16 0.00033 -0.00078 -0.00104
Cl17 -0.00027 -0.00004 -0.00054
Cl18 -0.00042 -0.00025 -0.00130
Cl19 0.00002 0.00007 -0.00114
Cl20 -0.00185 -0.00195 -0.00476
Cu1 0.00346 -0.00073 -0.00239
Ga1 -0.00039 0.00104 0.00268
Ag1 0.00032 -0.00105 -0.00137
Cs1 -0.00358 0.00405 -0.00185
Cs2 -0.00021 0.00000 0.00116
Cs3 0.00678 0.00238 -0.00816
Cs4 0.01199 0.00587 -0.00444
Cs5 -0.00016 -0.00021 0.00143
Cs6 -0.00340 0.00785 -0.00694
Cs7 -0.00016 0.00045 0.00052
Cs8 -0.00010 -0.00007 0.00192

Cl10 moved by 0.01500 -0.00001 0.00000
Li1 -0.00018 0.00009 0.00005
Na1 -0.00020 -0.00019 0.00021
Na2 -0.00025 -0.00102 0.00003
Na3 0.00162 -0.00244 0.00149
Na4 0.00030 0.00054 0.00020
Na5 -0.00054 -0.00074 0.00137
Na6 0.00157 0.00060 -0.00115
Na7 0.00059 -0.00051 -0.00042
Na8 0.00024 -0.00009 0.00041
Cl1 0.00057 0.00014 -0.00122
Cl2 -0.00139 -0.00026 0.00009
Cl3 0.00002 -0.00014 -0.00028
Cl4 0.00066 0.00110 0.00095
Cl5 -0.00041 -0.00086 0.00045
Cl6 0.00000 -0.00022 0.00002
Cl7 0.00296 0.00636 0.00033
Cl8 -0.00019 0.00068 -0.00117
Cl9 0.00072 -0.00071 0.00026
Cl10 -0.05138 0.00204 0.00057
Cl11 -0.00131 -0.00125 0.00070
Cl12 0.00040 -0.00032 -0.00041
Cl13 0.00725 0.00055 0.00125
Cl14 0.00055 0.00133 -0.00004
Cl15 -0.00106 -0.00029 0.00037
Cl16 0.00214 0.00015 -0.00655
Cl17 0.00005 0.00002 -0.00020
Cl18 0.00265 -0.00145 0.00187
Cl19 -0.00047 0.00080 0.00115
Cl20 -0.00066 0.00023 -0.00012
Cu1 0.00310 -0.00065 -0.00130
Ga1 0.03463 -0.00663 0.00536
Ag1 0.00221 0.00108 -0.00348
Cs1 -0.00046 0.00027 0.00069
Cs2 -0.00033 0.00014 -0.00012
Cs3 0.00036 0.00107 -0.00060
Cs4 0.00044 0.00025 -0.00250
Cs5 0.00138 0.00021 0.00058
Cs6 -0.00116 0.00058 -0.00052
Cs7 -0.00011 0.00017 0.00078
Cs8 -0.00426 -0.00064 0.00091

Cl10 moved by -0.01500 0.00001 0.00000
Li1 -0.00026 -0.00030 -0.00028
Na1 -0.00005 -0.00016 0.00024
Na2 -0.00071 -0.00158 0.00065
Na3 -0.00073 0.00379 -0.00218
Na4 0.00041 0.00001 0.00113
Na5 0.00075 0.00096 -0.00049
Na6 -0.00174 -0.00105 0.00214
Na7 0.00080 -0.00020 0.00023
Na8 0.00019 -0.00021 0.00027
Cl1 0.00070 -0.00034 0.00015
Cl2 0.00122 0.00002 -0.00230
Cl3 0.00002 -0.00015 -0.00109
Cl4 -0.00018 0.00071 0.00064
Cl5 -0.00062 -0.00046 0.00100
Cl6 0.00103 0.00036 0.00041
Cl7 -0.00178 -0.00585 -0.00020
Cl8 -0.00046 0.00063 -0.00144
Cl9 -0.00126 0.00016 0.00085
Cl10 0.05320 -0.00252 -0.00098
Cl11 0.00161 0.00223 -0.00024
Cl12 -0.00047 -0.00011 0.00004
Cl13 -0.00991 0.00047 0.00088
Cl14 -0.00055 -0.00170 -0.00104
Cl15 0.00056 0.00010 -0.00006
Cl16 -0.00152 -0.00136 0.00532
Cl17 -0.00032 0.00024 -0.00028
Cl18 -0.00323 0.00160 -0.00138
Cl19 0.00015 -0.00014 -0.00202
Cl20 -0.00058 0.00039 0.00006
Cu1 0.00311 -0.00049 -0.00181
Ga1 -0.03796 0.00649 -0.00044
Ag1 -0.00179 -0.00219 0.00237
Cs1 -0.00094 0.00069 -0.00119
Cs2 0.00018 0.00023 0.00095
Cs3 -0.00243 -0.00200 -0.00118
Cs4 0.00049 0.00119 0.00027
Cs5 -0.00150 -0.00021 0.00004
Cs6 0.00123 0.00034 -0.00063
Cs7 -0.00060 0.00003 -0.00012
Cs8 0.00395 0.00036 0.00171

Cl10 moved by -0.00045 0.01499 -0.00001
Li1 -0.00013 -0.00048 -0.00034
Na1 -0.00013 -0.00018 0.00056
Na2 -0.00055 -0.00176 0.00041
Na3 0.00101 0.00742 -0.00281
Na4 0.00049 -0.00051 0.00060
Na5 0.00001 -0.00011 0.00098
Na6 -0.00070 0.00428 -0.00594
Na7 0.00067 -0.00051 -0.00013
Na8 0.00024 -0.00024 0.00019
Cl1 0.00067 -0.00014 -0.00074
Cl2 -0.00055 -0.00016 -0.00185
Cl3 -0.00001 -0.00003 -0.00074
Cl4 0.00017 0.00065 0.00050
Cl5 -0.00050 0.00030 0.00057
Cl6 0.00054 0.00018 0.00074
Cl7 0.00763 0.00036 0.00052
Cl8 -0.00033 0.00094 -0.00145
Cl9 -0.00060 -0.00034 0.00108
Cl10 0.00300 -0.02950 0.01224
Cl11 -0.00004 0.00119 0.00026
Cl12 -0.00003 0.00029 -0.00015
Cl13 -0.00143 0.00087 0.00035
Cl14 0.00086 0.00310 0.00007
Cl15 -0.00010 0.00100 -0.00069
Cl16 0.00189 -0.00206 -0.00055
Cl17 -0.00008 0.00022 -0.00019
Cl18 -0.00169 0.00043 -0.00078
Cl19 -0.00011 -0.00021 0.00007
Cl20 -0.00065 0.00049 0.00014
Cu1 0.00308 -0.00065 -0.00108
Ga1 -0.00885 0.00976 0.00104
Ag1 -0.00156 -0.00008 -0.00188
Cs1 -0.00082 0.00142 0.00022
Cs2 -0.00010 0.00040 0.00086
Cs3 -0.00131 0.00343 -0.00042
Cs4 0.00018 0.00121 -0.00141
Cs5 0.00074 -0.00106 -0.00080
Cs6 0.00005 -0.00052 -0.00062
Cs7 -0.00030 0.00019 0.00052
Cs8 -0.00064 0.00042 0.00068

Cl10 moved by 0.00045 -0.01499 0.00001
Li1 -0.00031 0.00027 0.00011
Na1 -0.00013 -0.00016 -0.00011
Na2 -0.00040 -0.00084 0.00027
Na3 -0.00007 -0.00549 0.00183
Na4 0.00021 0.00106 0.00073
Na5 0.00021 0.00032 -0.00010
Na6 0.00056 -0.00475 0.00717
Na7 0.00071 -0.00019 -0.00007
Na8 0.00020 -0.00006 0.00049
Cl1 0.00059 -0.00005 -0.00033
Cl2 0.00034 -0.00009 -0.00037
Cl3 0.00006 -0.00026 -0.00062
Cl4 0.00031 0.00116 0.00110
Cl5 -0.00052 -0.00162 0.00086
Cl6 0.00048 -0.00004 -0.00033
Cl7 -0.00648 0.00017 -0.00039
Cl8 -0.00033 0.00038 -0.00115
Cl9 0.00007 -0.00020 0.00003
Cl10 -0.00464 0.02885 -0.01231
Cl11 0.00029 -0.00024 0.00019
Cl12 -0.00005 -0.00073 -0.00023
Cl13 -0.00116 0.00012 0.00183
Cl14 -0.00082 -0.00343 -0.00112
Cl15 -0.00041 -0.00120 0.00103
Cl16 -0.00118 0.00088 -0.00079
Cl17 -0.00018 0.00004 -0.00030
Cl18 0.00112 -0.00025 0.00126
Cl19 -0.00019 0.00087 -0.00093
Cl20 -0.00059 0.00013 -0.00018
Cu1 0.00314 -0.00049 -0.00205
Ga1 0.00867 -0.00996 0.00372
Ag1 0.00208 -0.00101 0.00071
Cs1 -0.00062 -0.00046 -0.00067
Cs2 -0.00006 -0.00003 -0.00001
Cs3 -0.00072 -0.00475 -0.00143
Cs4 0.00077 0.00021 -0.00083
Cs5 -0.00082 0.00105 0.00141
Cs6 0.00001 0.00145 -0.00053
Cs7 -0.00041 0.00002 0.00016
Cs8 0.00028 -0.00068 0.00197

Cl10 moved by -0.00428 -0.00310 0.01404
Li1 -0.00012 -0.00020 -0.00055
Na1 0.00002 -0.00026 -0.00054
Na2 -0.00062 -0.00112 0.00015
Na3 -0.00027 -0.00151 0.00209
Na4 0.00024 0.00065 0.00071
Na5 0.00039 0.00098 -0.00002
Na6 0.00107 -0.00816 0.01790
Na7 0.00060 -0.00067 -0.00065
Na8 0.00018 -0.00028 -0.00009
Cl1 0.00082 -0.00029 0.00094
Cl2 0.00171 -0.00048 -0.00093
Cl3 0.00011 -0.00012 -0.00034
Cl4 -0.00036 0.00067 0.00153
Cl5 -0.00068 -0.00115 0.00114
Cl6 0.00080 0.00064 0.00052
Cl7 -0.00156 -0.00140 -0.00145
Cl8 -0.00033 0.00036 -0.00091
Cl9 -0.00080 0.00037 0.00039
Cl10 0.01447 0.01675 -0.03738
Cl11 0.00067 0.00061 -0.00032
Cl12 -0.00024 -0.00026 -0.00014
Cl13 -0.00449 0.00007 0.00129
Cl14 -0.00021 -0.00075 -0.00164
Cl15 -0.00020 -0.00119 0.00060
Cl16 -0.00779 0.00012 0.00214
Cl17 -0.00008 0.00028 0.00031
Cl18 0.00037 -0.00050 0.00021
Cl19 0.00037 0.00128 0.00178
Cl20 -0.00078 0.00047 0.00055
Cu1 0.00308 -0.00033 -0.00207
Ga1 -0.00474 -0.00160 0.01025
Ag1 0.00120 -0.00241 0.00099
Cs1 -0.00162 0.00015 0.00303
Cs2 -0.00019 0.00041 -0.00051
Cs3 -0.00151 -0.00091 0.00030
Cs4 -0.00002 0.00041 -0.00102
Cs5 -0.00002 -0.00093 0.00057
Cs6 0.00039 0.00077 -0.00010
Cs7 -0.00023 0.00025 -0.00098
Cs8 0.00038 -0.00072 0.00225

Cl10 moved by 0.00428 0.00310 -0.01404
Li1 -0.00033 0.00000 0.00032
Na1 -0.00028 -0.00008 0.00100
Na2 -0.00033 -0.00148 0.00053
Na3 0.00116 0.00308 -0.00287
Na4 0.00046 -0.00010 0.00063
Na5 -0.00017 -0.00075 0.00092
Na6 -0.00104 0.00713 -0.01577
Na7 0.00078 -0.00004 0.00046
Na8 0.00026 -0.00002 0.00077
Cl1 0.00044 0.00009 -0.00203
Cl2 -0.00194 0.00025 -0.00131
Cl3 -0.00006 -0.00017 -0.00102
Cl4 0.00086 0.00116 0.00006
Cl5 -0.00034 -0.00017 0.00031
Cl6 0.00022 -0.00051 -0.00010
Cl7 0.00281 0.00201 0.00156
Cl8 -0.00033 0.00096 -0.00169
Cl9 0.00027 -0.00093 0.00074
Cl10 -0.01588 -0.01696 0.03629
Cl11 -0.00040 0.00035 0.00079
Cl12 0.00016 -0.00018 -0.00025
Cl13 0.00194 0.00093 0.00089
Cl14 0.00022 0.00038 0.00056
Cl15 -0.00030 0.00098 -0.00029
Cl16 0.00821 -0.00132 -0.00328
Cl17 -0.00019 -0.00002 -0.00080
Cl18 -0.00097 0.00068 0.00025
Cl19 -0.00066 -0.00060 -0.00262
Cl20 -0.00046 0.00015 -0.00061
Cu1 0.00314 -0.00081 -0.00106
Ga1 0.00428 0.00143 -0.00548
Ag1 -0.00065 0.00129 -0.00215
Cs1 0.00029 0.00080 -0.00383
Cs2 0.00004 -0.00004 0.00136
Cs3 -0.00057 0.00002 -0.00209
Cs4 0.00097 0.00102 -0.00122
Cs5 -0.00008 0.00092 0.00006
Cs6 -0.00032 0.00016 -0.00106
Cs7 -0.00047 -0.00005 0.00165
Cs8 -0.00072 0.00046 0.00041

Cl11 moved by 0.01500 -0.00001 0.00000
Li1 -0.00068 -0.00090 0.00013
Na1 -0.00018 -0.00030 -0.00004
Na2 0.00170 -0.00132 0.00118
Na3 0.01071 -0.00455 -0.00130
Na4 -0.00019 -0.00011 0.00025
Na5 0.00028 0.00026 0.00082
Na6 -0.00005 -0.00043 0.00029
Na7 0.00071 -0.00017 -0.00056
Na8 0.00029 -0.00020 0.00064
Cl1 0.00058 -0.00007 -0.00056
Cl2 -0.00241 -0.00098 -0.00092
Cl3 0.00007 -0.00011 -0.00048
Cl4 0.00030 0.00115 0.00112
Cl5 0.00371 -0.00035 -0.00249
Cl6 0.00029 0.00063 -0.00029
Cl7 0.00009 0.00108 -0.00028
Cl8 0.00065 0.00040 0.00075
Cl9 0.00078 -0.00062 0.00089
Cl10 -0.00220 -0.00048 -0.00005
Cl11 -0.04785 -0.00613 -0.00170
Cl12 0.00038 -0.00012 -0.00099
Cl13 0.00105 0.00151 0.00141
Cl14 0.00525 0.00022 0.00222
Cl15 -0.00049 0.00015 0.00059
Cl16 0.00020 -0.00063 -0.00144
Cl17 -0.00032 0.00012 -0.00036
Cl18 0.00019 0.00013 0.00031
Cl19 -0.00008 0.00022 -0.00023
Cl20 -0.00044 0.00041 0.00009
Cu1 0.00359 -0.00056 -0.00095
Ga1 0.00203 0.00002 0.00507
Ag1 0.00578 0.01040 -0.00335
Cs1 -0.00114 0.00047 -0.00013
Cs2 0.00002 0.00016 0.00030
Cs3 0.00327 0.00403 -0.00010
Cs4 0.00078 0.00075 -0.00149
Cs5 0.00124 -0.00009 0.00046
Cs6 0.01355 -0.00422 -0.00109
Cs7 -0.00060 0.00035 0.00053
Cs8 -0.00086 -0.00010 0.00176

Cl11 moved by -0.01500 0.00001 0.00000
Li1 0.00024 0.00068 -0.00034
Na1 -0.00008 -0.00005 0.00049
Na2 -0.00265 -0.00128 -0.00052
Na3 -0.00912 0.00536 0.00052
Na4 0.00089 0.00065 0.00107
Na5 -0.00007 -0.00004 0.00007
Na6 -0.00011 -0.00003 0.00073
Na7 0.00067 -0.00053 0.00037
Na8 0.00015 -0.00010 0.00003
Cl1 0.00068 -0.00012 -0.00051
Cl2 0.00219 0.00078 -0.00124
Cl3 -0.00002 -0.00018 -0.00088
Cl4 0.00019 0.00067 0.00047
Cl5 -0.00469 -0.00097 0.00387
Cl6 0.00073 -0.00050 0.00071
Cl7 0.00118 -0.00047 0.00042
Cl8 -0.00131 0.00092 -0.00337
Cl9 -0.00132 0.00009 0.00021
Cl10 0.00072 -0.00007 -0.00020
Cl11 0.04802 0.00746 0.00229
Cl12 -0.00045 -0.00031 0.00062
Cl13 -0.00373 -0.00053 0.00076
Cl14 -0.00516 -0.00060 -0.00322
Cl15 -0.00002 -0.00036 -0.00027
Cl16 0.00048 -0.00056 0.00011
Cl17 0.00006 0.00014 -0.00012
Cl18 -0.00078 0.00005 0.00017
Cl19 -0.00023 0.00044 -0.00062
Cl20 -0.00080 0.00022 -0.00014
Cu1 0.00261 -0.00058 -0.00218
Ga1 -0.00225 -0.00013 -0.00031
Ag1 -0.00527 -0.01192 0.00215
Cs1 -0.00028 0.00050 -0.00035
Cs2 -0.00018 0.00021 0.00053
Cs3 -0.00518 -0.00473 -0.00165
Cs4 0.00016 0.00068 -0.00074
Cs5 -0.00134 0.00008 0.00013
Cs6 -0.01433 0.00544 -0.00003
Cs7 -0.00010 -0.00014 0.00014
Cs8 0.00051 -0.00017 0.00088

Cl11 moved by -0.00045 0.01499 -0.00001
Li1 -0.00057 0.00005 0.00031
Na1 -0.00012 -0.00035 -0.00005
Na2 -0.00077 0.00107 0.00230
Na3 -0.00719 0.00750 0.00063
Na4 0.00024 0.00029 0.00026
Na5 0.00022 -0.00062 0.00012
Na6 0.00017 -0.00090 0.00046
Na7 0.00071 -0.00028 0.00007
Na8 0.00021 -0.00021 0.00055
Cl1 0.00054 0.00030 -0.00035
Cl2 -0.00246 0.00502 0.00761
Cl3 -0.00002 0.00002 -0.00048
Cl4 0.00032 0.00101 0.00104
Cl5 -0.00005 -0.00212 0.00006
Cl6 0.00094 0.00116 -0.00104
Cl7 0.00019 0.01030 0.00031
Cl8 -0.00106 -0.00063 -0.00202
Cl9 0.00034 0.00053 -0.00033
Cl10 -0.00243 0.00041 -0.00037
Cl11 -0.00496 -0.05521 -0.00864
Cl12 -0.00020 -0.00047 0.00037
Cl13 -0.00035 0.00071 0.00131
Cl14 -0.00038 -0.00179 -0.00029
Cl15 -0.00028 0.00020 0.00096
Cl16 0.00001 0.00009 -0.00334
Cl17 -0.00011 -0.00026 -0.00046
Cl18 0.00007 0.00070 0.00077
Cl19 -0.00021 0.00019 -0.00054
Cl20 -0.00050 0.00018 -0.00041
Cu1 0.00343 0.00040 -0.00129
Ga1 0.00356 -0.00151 0.00563
Ag1 0.01303 0.02545 -0.00105
Cs1 -0.00035 -0.00053 -0.00031
Cs2 -0.00022 0.00014 -0.00014
Cs3 0.00377 0.00470 -0.00021
Cs4 0.00051 -0.00070 -0.00118
Cs5 -0.00045 0.00183 -0.00216
Cs6 -0.00467 0.00267 -0.00038
Cs7 -0.00029 0.00042 0.00048
Cs8 -0.00061 0.00024 0.00182

Cl11 moved by 0.00045 -0.01499 0.00001
Li1 0.00012 -0.00024 -0.00053
Na1 -0.00014 0.00001 0.00049
Na2 -0.00019 -0.00365 -0.00163
Na3 0.00844 -0.00630 -0.00135
Na4 0.00046 0.00027 0.00107
Na5 0.00001 0.00085 0.00075
Na6 -0.00033 0.00043 0.00056
Na7 0.00067 -0.00042 -0.00026
Na8 0.00023 -0.00009 0.00013
Cl1 0.00073 -0.00050 -0.00072
Cl2 0.00231 -0.00533 -0.01000
Cl3 0.00007 -0.00031 -0.00089
Cl4 0.00016 0.00081 0.00056
Cl5 -0.00100 0.00079 0.00141
Cl6 0.00010 -0.00102 0.00144
Cl7 0.00108 -0.00967 -0.00015
Cl8 0.00042 0.00194 -0.00056
Cl9 -0.00087 -0.00108 0.00143
Cl10 0.00096 -0.00093 0.00012
Cl11 0.00586 0.05814 0.00956
Cl12 0.00012 0.00003 -0.00076
Cl13 -0.00230 0.00026 0.00086
Cl14 0.00037 0.00142 -0.00080
Cl15 -0.00022 -0.00041 -0.00063
Cl16 0.00067 -0.00127 0.00205
Cl17 -0.00015 0.00053 -0.00003
Cl18 -0.00066 -0.00053 -0.00028
Cl19 -0.00010 0.00048 -0.00031
Cl20 -0.00074 0.00044 0.00036
Cu1 0.00278 -0.00154 -0.00184
Ga1 -0.00386 0.00125 -0.00086
Ag1 -0.01370 -0.02848 -0.00044
Cs1 -0.00108 0.00148 -0.00017
Cs2 0.00006 0.00023 0.00097
Cs3 -0.00560 -0.00535 -0.00152
Cs4 0.00044 0.00211 -0.00104
Cs5 0.00036 -0.00183 0.00280
Cs6 0.00470 -0.00176 -0.00077
Cs7 -0.00042 -0.00021 0.00018
Cs8 0.00027 -0.00052 0.00082

Cl11 moved by -0.00428 -0.00310 0.01404
Li1 0.00034 0.00072 -0.00078
Na1 -0.00015 -0.00034 -0.00032
Na2 -0.00112 -0.00169 0.00132
Na3 -0.00204 0.00131 0.00226
Na4 0.00050 0.00001 0.00045
Na5 0.00029 -0.00036 -0.00010
Na6 -0.00029 -0.00016 0.00054
Na7 0.00050 -0.00012 -0.00104
Na8 0.00032 -0.00007 -0.00075
Cl1 0.00054 0.00004 0.00016
Cl2 -0.00024 0.00564 0.00284
Cl3 0.00009 -0.00013 -0.00010
Cl4 0.00034 0.00120 0.00109
Cl5 -0.00463 -0.00075 0.00290
Cl6 -0.00006 -0.00125 0.00115
Cl7 0.00088 -0.00232 -0.00023
Cl8 0.00174 0.00082 0.00070
Cl9 -0.00068 -0.00025 0.00010
Cl10 0.00048 -0.00031 -0.00051
Cl11 0.01322 0.00561 -0.02062
Cl12 -0.00100 0.00017 0.00085
Cl13 -0.00190 0.00051 0.00023
Cl14 0.00109 0.00013 -0.00116
Cl15 0.00015 0.00043 0.00035
Cl16 0.00035 -0.00099 0.00023
Cl17 -0.00023 -0.00002 0.00091
Cl18 -0.00052 0.00014 0.00024
Cl19 0.00031 -0.00012 0.00032
Cl20 -0.00076 0.00027 0.00155
Cu1 0.00296 -0.00136 -0.00112
Ga1 -0.00137 -0.00103 0.00133
Ag1 -0.00300 -0.00493 0.00043
Cs1 -0.00025 0.00030 -0.00007
Cs2 -0.00018 0.00003 -0.00046
Cs3 -0.00271 -0.00205 0.00018
Cs4 0.00003 0.00102 -0.00070
Cs5 0.00037 -0.00199 0.00681
Cs6 -0.00349 0.00153 0.00092
Cs7 -0.00020 0.00007 -0.00089
Cs8 0.00031 0.00032 0.00101

Cl11 moved by 0.00428 0.00310 -0.01404
Li1 -0.00079 -0.00093 0.00055
Na1 -0.00011 -0.00001 0.00077
Na2 0.00024 -0.00086 -0.00113
Na3 0.00290 0.00003 -0.00292
Na4 0.00020 0.00054 0.00089
Na5 -0.00007 0.00058 0.00099
Na6 0.00012 -0.00030 0.00049
Na7 0.00088 -0.00059 0.00085
Na8 0.00011 -0.00023 0.00143
Cl1 0.00072 -0.00023 -0.00123
Cl2 0.00002 -0.00596 -0.00505
Cl3 -0.00004 -0.00015 -0.00126
Cl4 0.00014 0.00062 0.00051
Cl5 0.00368 -0.00057 -0.00147
Cl6 0.00110 0.00140 -0.00074
Cl7 0.00038 0.00293 0.00036
Cl8 -0.00242 0.00049 -0.00332
Cl9 0.00014 -0.00030 0.00102
Cl10 -0.00195 -0.00024 0.00025
Cl11 -0.01320 -0.00461 0.02127
Cl12 0.00090 -0.00060 -0.00122
Cl13 -0.00074 0.00049 0.00195
Cl14 -0.00109 -0.00049 0.00006
Cl15 -0.00065 -0.00063 -0.00004
Cl16 0.00032 -0.00021 -0.00156
Cl17 -0.00004 0.00029 -0.00140
Cl18 -0.00007 0.00004 0.00022
Cl19 -0.00061 0.00078 -0.00118
Cl20 -0.00048 0.00036 -0.00159
Cu1 0.00326 0.00023 -0.00201
Ga1 0.00113 0.00090 0.00345
Ag1 0.00357 0.00390 -0.00167
Cs1 -0.00118 0.00066 -0.00042
Cs2 0.00002 0.00034 0.00130
Cs3 0.00062 0.00113 -0.00194
Cs4 0.00092 0.00041 -0.00153
Cs5 -0.00039 0.00184 -0.00575
Cs6 0.00358 -0.00060 -0.00210
Cs7 -0.00051 0.00015 0.00156
Cs8 -0.00065 -0.00059 0.00164

Cl12 moved by 0.01500 -0.00001 0.00000
Li1 -0.00008 -0.00007 -0.00060
Na1 -0.00140 -0.00039 -0.00052
Na2 -0.00049 -0.00135 0.00066
Na3 -0.00011 0.00042 -0.00071
Na4 0.01091 -0.00310 -0.00003
Na5 0.00459 0.00587 0.00040
Na6 -0.00091 -0.00042 0.00069
Na7 -0.00015 -0.00106 0.00035
Na8 0.00291 -0.00015 0.00070
Cl1 0.00004 0.00136 0.00101
Cl2 -0.00011 -0.00018 -0.00135
Cl3 0.00270 -0.00101 -0.00396
Cl4 0.00048 0.00079 0.00084
Cl5 -0.00044 -0.00070 0.00099
Cl6 0.00029 0.00006 0.00022
Cl7 0.00069 0.00073 -0.00039
Cl8 -0.00034 0.00074 -0.00117
Cl9 -0.00012 -0.00033 0.00081
Cl10 -0.00030 -0.00026 -0.00021
Cl11 0.00055 0.00034 -0.00070
Cl12 -0.04016 0.00089 -0.00173
Cl13 -0.00161 0.00058 0.00132
Cl14 0.00586 0.00202 0.00248
Cl15 0.00286 0.00099 0.00029
Cl16 0.00005 -0.00073 -0.00094
Cl17 -0.00091 0.00067 -0.00076
Cl18 0.00089 -0.00248 0.00052
Cl19 0.00090 -0.00009 -0.00019
Cl20 0.00017 0.00012 0.00121
Cu1 0.00318 -0.00058 -0.00165
Ga1 -0.00033 -0.00024 0.00268
Ag1 0.00054 -0.00036 -0.00036
Cs1 -0.00081 0.00048 -0.00048
Cs2 0.00005 0.00059 0.00085
Cs3 -0.00186 -0.00033 -0.00093
Cs4 0.00053 0.00079 -0.00066
Cs5 0.00938 -0.00522 -0.00021
Cs6 0.00151 0.00043 -0.00011
Cs7 -0.00031 0.00026 -0.00001
Cs8 0.00138 0.00093 0.00165

Cl12 moved by -0.01500 0.00001 0.00000
Li1 -0.00037 -0.00014 0.00038
Na1 0.00114 0.00004 0.00096
Na2 -0.00047 -0.00126 0.00003
Na3 0.00099 0.00093 0.00004
Na4 -0.01125 0.00407 0.00142
Na5 -0.00438 -0.00550 0.00048
Na6 0.00074 -0.00005 0.00034
Na7 0.00153 0.00035 -0.00055
Na8 -0.00248 -0.00015 -0.00005
Cl1 0.00121 -0.00157 -0.00210
Cl2 -0.00008 -0.00006 -0.00086
Cl3 -0.00267 0.00073 0.00264
Cl4 0.00000 0.00102 0.00076
Cl5 -0.00058 -0.00062 0.00046
Cl6 0.00074 0.00008 0.00019
Cl7 0.00057 -0.00014 0.00053
Cl8 -0.00032 0.00058 -0.00143
Cl9 -0.00041 -0.00022 0.00031
Cl10 -0.00116 -0.00029 -0.00005
Cl11 -0.00028 0.00063 0.00114
Cl12 0.04065 -0.00153 0.00144
Cl13 -0.00104 0.00041 0.00085
Cl14 -0.00593 -0.00242 -0.00364
Cl15 -0.00333 -0.00117 0.00003
Cl16 0.00062 -0.00047 -0.00036
Cl17 0.00066 -0.00039 0.00025
Cl18 -0.00146 0.00267 -0.00005
Cl19 -0.00120 0.00075 -0.00066
Cl20 -0.00142 0.00051 -0.00125
Cu1 0.00303 -0.00056 -0.00148
Ga1 0.00006 0.00013 0.00208
Ag1 -0.00001 -0.00076 -0.00077
Cs1 -0.00061 0.00049 0.00000
Cs2 -0.00021 -0.00022 0.00000
Cs3 -0.00022 -0.00061 -0.00084
Cs4 0.00041 0.00064 -0.00157
Cs5 -0.00891 0.00486 0.00076
Cs6 -0.00144 0.00049 -0.00104
Cs7 -0.00039 -0.00005 0.00067
Cs8 -0.00172 -0.00123 0.00098

Cl12 moved by -0.00045 0.01499 -0.00001
Li1 -0.00021 0.00009 0.00016
Na1 -0.00055 0.00026 -0.00014
Na2 -0.00049 -0.00125 0.00082
Na3 0.00038 0.00047 -0.00073
Na4 -0.00333 0.00460 0.00098
Na5 0.00548 0.01621 0.00051
Na6 0.00037 -0.00128 0.00039
Na7 0.00023 0.00010 0.00043
Na8 0.00009 0.00285 0.00010
Cl1 0.00226 0.00225 0.00338
Cl2 -0.00023 0.00014 -0.00088
Cl3 -0.00085 -0.00122 0.00031
Cl4 0.00036 0.00128 0.00113
Cl5 -0.00062 -0.00075 0.00066
Cl6 0.00051 -0.00035 0.00005
Cl7 0.00121 0.00233 -0.00076
Cl8 -0.00014 0.00069 -0.00156
Cl9 -0.00028 -0.00042 0.00037
Cl10 -0.00085 0.00023 -0.00009
Cl11 0.00022 0.00024 0.00064
Cl12 0.00212 -0.03931 -0.00184
Cl13 -0.00147 0.00052 0.00159
Cl14 0.00054 -0.00152 0.00059
Cl15 0.00084 -0.00042 0.00015
Cl16 0.00029 0.00071 -0.00062
Cl17 0.00042 0.00204 -0.00291
Cl18 -0.00360 0.00572 -0.00061
Cl19 0.00008 0.00133 -0.00088
Cl20 -0.00096 -0.00022 -0.00061
Cu1 0.00317 -0.00075 -0.00185
Ga1 -0.00019 -0.00175 0.00218
Ag1 0.00049 -0.00071 -0.00065
Cs1 -0.00081 0.00037 -0.00069
Cs2 0.00037 -0.00133 -0.00019
Cs3 -0.00095 -0.00003 -0.00047
Cs4 0.00050 0.00065 -0.00116
Cs5 -0.00553 0.00376 0.00054
Cs6 -0.00003 0.00177 -0.00077
Cs7 -0.00017 -0.00086 0.00056
Cs8 0.00132 0.00358 0.00191

Cl12 moved by 0.00045 -0.01499 0.00001
Li1 -0.00024 -0.00029 -0.00038
Na1 0.00029 -0.00061 0.00059
Na2 -0.00047 -0.00135 -0.00014
Na3 0.00049 0.00087 0.00004
Na4 0.00390 -0.00404 0.00035
Na5 -0.00471 -0.01478 0.00035
Na6 -0.00053 0.00083 0.00064
Na7 0.00115 -0.00081 -0.00063
Na8 0.00035 -0.00315 0.00056
Cl1 -0.00098 -0.00244 -0.00442
Cl2 0.00003 -0.00039 -0.00134
Cl3 0.00091 0.00092 -0.00169
Cl4 0.00013 0.00053 0.00046
Cl5 -0.00041 -0.00057 0.00080
Cl6 0.00052 0.00049 0.00037
Cl7 0.00006 -0.00173 0.00089
Cl8 -0.00052 0.00063 -0.00103
Cl9 -0.00025 -0.00013 0.00074
Cl10 -0.00061 -0.00078 -0.00017
Cl11 0.00006 0.00073 -0.00018
Cl12 -0.00264 0.03803 0.00155
Cl13 -0.00118 0.00047 0.00058
Cl14 -0.00050 0.00118 -0.00165
Cl15 -0.00134 0.00020 0.00017
Cl16 0.00038 -0.00190 -0.00069
Cl17 -0.00069 -0.00178 0.00246
Cl18 0.00296 -0.00550 0.00107
Cl19 -0.00040 -0.00066 0.00003
Cl20 -0.00029 0.00085 0.00056
Cu1 0.00305 -0.00039 -0.00128
Ga1 -0.00008 0.00164 0.00257
Ag1 0.00003 -0.00041 -0.00048
Cs1 -0.00061 0.00059 0.00021
Cs2 -0.00052 0.00171 0.00103
Cs3 -0.00113 -0.00089 -0.00131
Cs4 0.00045 0.00079 -0.00106
Cs5 0.00560 -0.00382 0.00006
Cs6 0.00010 -0.00085 -0.00038
Cs7 -0.00054 0.00107 0.00011
Cs8 -0.00181 -0.00423 0.00065

Cl12 moved by -0.00428 -0.00310 0.01404
Li1 -0.00051 0.00001 -0.00107
Na1 0.00003 -0.00064 0.00057
Na2 -0.00034 -0.00108 -0.00103
Na3 0.00066 0.00041 -0.00069
Na4 -0.00248 0.00052 0.00371
Na5 -0.00231 -0.00496 0.00308
Na6 -0.00007 -0.00001 0.00094
Na7 0.00160 0.00061 -0.00071
Na8 -0.00025 -0.00080 0.00895
Cl1 0.00210 0.00267 0.00090
Cl2 -0.00028 0.00003 -0.00021
Cl3 -0.00381 0.00128 0.00233
Cl4 0.00027 0.00132 0.00147
Cl5 -0.00025 -0.00069 0.00166
Cl6 0.00062 0.00001 0.00151
Cl7 0.00009 -0.00145 0.00058
Cl8 -0.00065 0.00060 -0.00005
Cl9 0.00015 -0.00104 0.00165
Cl10 -0.00104 -0.00035 -0.00011
Cl11 -0.00074 0.00108 0.00132
Cl12 0.00977 0.00572 -0.02640
Cl13 -0.00115 0.00087 0.00148
Cl14 0.00084 0.00036 -0.00143
Cl15 -0.00134 -0.00028 -0.00103
Cl16 0.00038 -0.00073 -0.00155
Cl17 -0.00058 -0.00308 0.00226
Cl18 0.00061 -0.00098 -0.00092
Cl19 -0.00060 0.00017 -0.00115
Cl20 0.00015 -0.00015 0.00046
Cu1 0.00317 -0.00070 -0.00204
Ga1 0.00019 0.00104 0.00324
Ag1 0.00026 -0.00115 -0.00128
Cs1 -0.00090 0.00037 -0.00105
Cs2 0.00032 -0.00017 0.00047
Cs3 -0.00095 -0.00013 -0.00130
Cs4 0.00069 0.00071 -0.00238
Cs5 -0.00255 0.00093 0.00193
Cs6 0.00026 -0.00017 0.00295
Cs7 -0.00086 0.00029 0.00021
Cs8 -0.00047 -0.00042 0.00275

Cl12 moved by 0.00428 0.00310 -0.01404
Li1 0.00007 -0.00022 0.00085
Na1 -0.00028 0.00029 -0.00011
Na2 -0.00061 -0.00152 0.00170
Na3 0.00021 0.00094 -0.00001
Na4 0.00317 0.00004 -0.00240
Na5 0.00255 0.00526 -0.00214
Na6 -0.00010 -0.00045 0.00009
Na7 -0.00021 -0.00131 0.00052
Na8 0.00075 0.00047 -0.00740
Cl1 -0.00083 -0.00286 -0.00198
Cl2 0.00008 -0.00028 -0.00200
Cl3 0.00380 -0.00154 -0.00365
Cl4 0.00021 0.00050 0.00012
Cl5 -0.00077 -0.00063 -0.00021
Cl6 0.00041 0.00013 -0.00109
Cl7 0.00119 0.00206 -0.00044
Cl8 0.00000 0.00071 -0.00256
Cl9 -0.00069 0.00050 -0.00054
Cl10 -0.00042 -0.00019 -0.00014
Cl11 0.00103 -0.00012 -0.00087
Cl12 -0.00983 -0.00625 0.02535
Cl13 -0.00150 0.00012 0.00070
Cl14 -0.00081 -0.00071 0.00039
Cl15 0.00084 0.00008 0.00135
Cl16 0.00029 -0.00046 0.00025
Cl17 0.00031 0.00330 -0.00271
Cl18 -0.00119 0.00114 0.00140
Cl19 0.00029 0.00050 0.00028
Cl20 -0.00139 0.00078 -0.00052
Cu1 0.00305 -0.00044 -0.00109
Ga1 -0.00046 -0.00116 0.00150
Ag1 0.00027 0.00003 0.00015
Cs1 -0.00052 0.00059 0.00056
Cs2 -0.00048 0.00054 0.00038
Cs3 -0.00114 -0.00080 -0.00048
Cs4 0.00025 0.00072 0.00015
Cs5 0.00243 -0.00095 -0.00130
Cs6 -0.00026 0.00113 -0.00445
Cs7 0.00015 -0.00008 0.00046
Cs8 0.00014 0.00016 -0.00010

Cl13 moved by 0.01500 -0.00001 0.00000
Li1 0.00020 0.00044 -0.00059
Na1 0.00009 0.00005 0.00013
Na2 -0.00164 -0.00171 0.00052
Na3 -0.00401 0.00154 0.00056
Na4 0.00048 0.00062 0.00102
Na5 0.00030 0.00048 0.00005
Na6 -0.00043 -0.00016 0.00053
Na7 0.00063 -0.00055 0.00042
Na8 0.00015 -0.00022 0.00015
Cl1 0.00064 -0.00036 0.00029
Cl2 0.00368 -0.00064 -0.00226
Cl3 0.00011 -0.00017 -0.00084
Cl4 -0.00092 0.00048 -0.00219
Cl5 0.00181 -0.00489 0.00389
Cl6 0.00135 0.00042 0.00025
Cl7 0.00036 -0.00311 0.00007
Cl8 -0.00065 0.00458 -0.00566
Cl9 -0.00089 0.00022 0.00047
Cl10 0.00785 -0.00017 -0.00091
Cl11 0.00255 0.00154 0.00056
Cl12 -0.00033 -0.00037 -0.00013
Cl13 -0.05490 -0.01209 0.02422
Cl14 0.00130 -0.00232 -0.00299
Cl15 0.00001 -0.00038 0.00012
Cl16 0.00036 -0.00150 0.00316
Cl17 0.00007 0.00025 -0.00039
Cl18 -0.00037 0.00013 0.00010
Cl19 0.00007 0.00050 -0.00059
Cl20 -0.00090 0.00039 0.00023
Cu1 0.01882 0.00964 -0.02970
Ga1 0.00130 0.00239 0.00166
Ag1 0.01971 -0.00098 0.00369
Cs1 0.00286 0.00356 0.00282
Cs2 -0.00024 0.00025 0.00070
Cs3 -0.00177 -0.00028 -0.00053
Cs4 0.00043 0.00140 -0.00068
Cs5 -0.00050 -0.00037 0.00000
Cs6 0.00199 0.00199 -0.00067
Cs7 -0.00002 -0.00005 -0.00027
Cs8 0.00048 -0.00053 0.00281

Cl13 moved by -0.01500 0.00001 0.00000
Li1 -0.00066 -0.00065 0.00037
Na1 -0.00035 -0.00040 0.00031
Na2 0.00070 -0.00090 0.00017
Na3 0.00479 -0.00018 -0.00124
Na4 0.00022 -0.00007 0.00031
Na5 -0.00007 -0.00026 0.00083
Na6 0.00026 -0.00030 0.00048
Na7 0.00075 -0.00015 -0.00063
Na8 0.00029 -0.00008 0.00053
Cl1 0.00062 0.00017 -0.00137
Cl2 -0.00384 0.00040 0.00002
Cl3 -0.00007 -0.00011 -0.00051
Cl4 0.00139 0.00139 0.00388
Cl5 -0.00285 0.00366 -0.00250
Cl6 -0.00033 -0.00030 0.00017
Cl7 0.00089 0.00367 0.00006
Cl8 -0.00004 -0.00325 0.00309
Cl9 0.00037 -0.00077 0.00065
Cl10 -0.00931 -0.00041 0.00068
Cl11 -0.00223 -0.00055 -0.00011
Cl12 0.00024 -0.00006 -0.00025
Cl13 0.05069 0.01284 -0.02136
Cl14 -0.00128 0.00199 0.00195
Cl15 -0.00051 0.00018 0.00020
Cl16 0.00030 0.00030 -0.00443
Cl17 -0.00034 0.00002 -0.00010
Cl18 -0.00021 0.00004 0.00038
Cl19 -0.00037 0.00017 -0.00025
Cl20 -0.00034 0.00023 -0.00028
Cu1 -0.01277 -0.01056 0.02570
Ga1 -0.00143 -0.00256 0.00315
Ag1 -0.01735 -0.00005 -0.00463
Cs1 -0.00443 -0.00275 -0.00345
Cs2 0.00010 0.00012 0.00013
Cs3 -0.00031 -0.00064 -0.00125
Cs4 0.00053 0.00002 -0.00155
Cs5 0.00041 0.00035 0.00061
Cs6 -0.00193 -0.00107 -0.00047
Cs7 -0.00069 0.00026 0.00094
Cs8 -0.00084 0.00026 -0.00020

Cl13 moved by -0.00045 0.01499 -0.00001
Li1 -0.00036 -0.00100 -0.00005
Na1 -0.00006 -0.00049 0.00000
Na2 -0.00061 -0.00116 0.00044
Na3 0.00029 0.00233 -0.00047
Na4 0.00038 -0.00005 0.00040
Na5 0.00005 -0.00024 0.00032
Na6 -0.00002 -0.00039 0.00078
Na7 0.00072 -0.00055 0.00057
Na8 0.00018 -0.00037 0.00023
Cl1 0.00074 0.00001 -0.00008
Cl2 0.00002 -0.00076 -0.00109
Cl3 0.00000 0.00015 -0.00060
Cl4 0.00104 0.00215 0.00322
Cl5 -0.00396 0.00245 -0.00178
Cl6 0.00055 0.00111 0.00019
Cl7 0.00113 0.00178 0.00021
Cl8 0.00325 0.00699 -0.00659
Cl9 -0.00040 0.00147 0.00053
Cl10 -0.00096 0.00010 -0.00047
Cl11 0.00109 0.00070 0.00059
Cl12 0.00005 -0.00019 0.00024
Cl13 -0.01216 -0.02655 0.02260
Cl14 -0.00115 0.00039 0.00110
Cl15 -0.00033 0.00017 0.00027
Cl16 0.00041 -0.00026 -0.00193
Cl17 0.00005 0.00002 -0.00067
Cl18 -0.00032 0.00048 0.00017
Cl19 -0.00016 0.00007 -0.00068
Cl20 -0.00071 0.00057 -0.00012
Cu1 0.00963 0.00334 -0.02208
Ga1 -0.00159 -0.00056 0.00149
Ag1 -0.00005 -0.00184 0.00068
Cs1 0.00267 0.00336 0.00254
Cs2 -0.00009 0.00040 0.00045
Cs3 -0.00094 -0.00139 -0.00092
Cs4 0.00122 -0.00019 -0.00172
Cs5 0.00002 0.00030 0.00021
Cs6 0.00104 0.00656 0.00042
Cs7 -0.00036 0.00063 0.00074
Cs8 -0.00027 0.00047 0.00091

Cl13 moved by 0.00045 -0.01499 0.00001
Li1 -0.00008 0.00080 -0.00017
Na1 -0.00020 0.00013 0.00045
Na2 -0.00034 -0.00143 0.00025
Na3 0.00056 -0.00099 -0.00021
Na4 0.00033 0.00060 0.00093
Na5 0.00017 0.00046 0.00056
Na6 -0.00014 -0.00008 0.00024
Na7 0.00066 -0.00016 -0.00077
Na8 0.00025 0.00007 0.00045
Cl1 0.00053 -0.00020 -0.00099
Cl2 -0.00024 0.00052 -0.00112
Cl3 0.00005 -0.00044 -0.00076
Cl4 -0.00055 -0.00026 -0.00153
Cl5 0.00287 -0.00374 0.00319
Cl6 0.00048 -0.00098 0.00023
Cl7 0.00014 -0.00115 -0.00007
Cl8 -0.00387 -0.00561 0.00398
Cl9 -0.00015 -0.00203 0.00056
Cl10 -0.00052 -0.00064 0.00021
Cl11 -0.00081 0.00026 -0.00014
Cl12 -0.00013 -0.00025 -0.00062
Cl13 0.00968 0.02735 -0.02013
Cl14 0.00115 -0.00076 -0.00217
Cl15 -0.00017 -0.00037 0.00005
Cl16 0.00027 -0.00093 0.00062
Cl17 -0.00031 0.00025 0.00018
Cl18 -0.00026 -0.00031 0.00031
Cl19 -0.00014 0.00059 -0.00017
Cl20 -0.00053 0.00006 0.00007
Cu1 -0.00331 -0.00488 0.01865
Ga1 0.00131 0.00043 0.00327
Ag1 0.00042 0.00072 -0.00183
Cs1 -0.00420 -0.00244 -0.00310
Cs2 -0.00007 -0.00003 0.00038
Cs3 -0.00114 0.00046 -0.00086
Cs4 -0.00028 0.00162 -0.00050
Cs5 -0.00012 -0.00032 0.00040
Cs6 -0.00088 -0.00517 -0.00147
Cs7 -0.00035 -0.00041 -0.00008
Cs8 -0.00007 -0.00074 0.00171

Cl13 moved by -0.00428 -0.00310 0.01404
Li1 -0.00015 0.00029 -0.00014
Na1 -0.00055 -0.00116 -0.00061
Na2 -0.00005 -0.00118 0.00040
Na3 0.00278 -0.00043 0.00131
Na4 0.00037 -0.00004 -0.00013
Na5 -0.00008 0.00016 0.00004
Na6 0.00013 0.00013 -0.00025
Na7 0.00076 -0.00027 -0.00126
Na8 0.00023 -0.00028 -0.00013
Cl1 0.00095 0.00008 -0.00006
Cl2 -0.00266 0.00030 -0.00045
Cl3 -0.00032 0.00017 -0.00002
Cl4 -0.00083 0.00689 0.01622
Cl5 0.00227 -0.00300 0.00054
Cl6 0.00044 -0.00002 0.00013
Cl7 0.00041 -0.00028 -0.00014
Cl8 -0.00392 -0.00513 0.00671
Cl9 -0.00024 -0.00039 -0.00027
Cl10 -0.00305 -0.00108 0.00027
Cl11 -0.00046 0.00035 -0.00067
Cl12 0.00025 0.00031 0.00026
Cl13 0.03633 0.02915 -0.08962
Cl14 -0.00172 0.00244 0.00142
Cl15 -0.00038 0.00009 0.00084
Cl16 0.00045 -0.00077 -0.00027
Cl17 -0.00026 0.00013 0.00117
Cl18 -0.00037 -0.00050 0.00082
Cl19 -0.00072 0.00011 0.00079
Cl20 -0.00044 0.00028 0.00039
Cu1 -0.02484 -0.02757 0.05327
Ga1 0.00150 -0.00138 0.00281
Ag1 -0.00558 0.00097 -0.00211
Cs1 0.00070 0.00165 0.00272
Cs2 0.00055 0.00052 -0.00075
Cs3 -0.00084 -0.00026 -0.00020
Cs4 0.00092 -0.00008 -0.00032
Cs5 0.00015 -0.00015 -0.00007
Cs6 -0.00075 0.00007 0.00126
Cs7 -0.00090 0.00060 -0.00065
Cs8 -0.00004 -0.00071 0.00674

Cl13 moved by 0.00428 0.00310 -0.01404
Li1 -0.00030 -0.00049 -0.00009
Na1 0.00029 0.00080 0.00105
Na2 -0.00089 -0.00142 0.00027
Na3 -0.00189 0.00177 -0.00196
Na4 0.00033 0.00059 0.00146
Na5 0.00030 0.00007 0.00084
Na6 -0.00029 -0.00058 0.00128
Na7 0.00063 -0.00043 0.00104
Na8 0.00021 -0.00003 0.00080
Cl1 0.00032 -0.00027 -0.00100
Cl2 0.00248 -0.00055 -0.00179
Cl3 0.00037 -0.00046 -0.00133
Cl4 0.00134 -0.00522 -0.01493
Cl5 -0.00331 0.00168 0.00092
Cl6 0.00059 0.00015 0.00028
Cl7 0.00085 0.00089 0.00027
Cl8 0.00334 0.00661 -0.00944
Cl9 -0.00029 -0.00016 0.00138
Cl10 0.00152 0.00052 -0.00053
Cl11 0.00072 0.00062 0.00111
Cl12 -0.00032 -0.00073 -0.00064
Cl13 -0.04173 -0.03047 0.09738
Cl14 0.00170 -0.00275 -0.00247
Cl15 -0.00013 -0.00030 -0.00051
Cl16 0.00023 -0.00043 -0.00106
Cl17 -0.00001 0.00013 -0.00162
Cl18 -0.00022 0.00066 -0.00034
Cl19 0.00040 0.00056 -0.00162
Cl20 -0.00080 0.00035 -0.00043
Cu1 0.03389 0.02877 -0.06213
Ga1 -0.00177 0.00127 0.00195
Ag1 0.00602 -0.00212 0.00105
Cs1 -0.00214 -0.00069 -0.00316
Cs2 -0.00069 -0.00015 0.00157
Cs3 -0.00124 -0.00067 -0.00156
Cs4 0.00003 0.00151 -0.00191
Cs5 -0.00025 0.00012 0.00068
Cs6 0.00081 0.00082 -0.00239
Cs7 0.00018 -0.00038 0.00130
Cs8 -0.00027 0.00041 -0.00369

Cl14 moved by 0.01500 -0.00001 0.00000
Li1 -0.00010 -0.00002 0.00011
Na1 -0.00006 -0.00004 0.00070
Na2 -0.00056 -0.00126 -0.00026
Na3 0.00466 0.00420 0.00539
Na4 0.00309 0.00381 0.00405
Na5 -0.00078 -0.00044 0.00040
Na6 0.00046 -0.00005 0.00062
Na7 0.00107 -0.00033 -0.00002
Na8 -0.00006 -0.00010 -0.00029
Cl1 0.00095 0.00007 -0.00041
Cl2 0.00007 0.00007 -0.00076
Cl3 -0.00036 -0.00009 -0.00041
Cl4 0.00015 0.00075 0.00043
Cl5 -0.00108 -0.00076 0.00101
Cl6 0.00059 0.00002 0.00051
Cl7 0.00111 0.00099 0.00015
Cl8 -0.00011 0.00049 -0.00172
Cl9 -0.00090 0.00008 0.00021
Cl10 -0.00017 0.00058 0.00000
Cl11 0.00530 0.00027 0.00290
Cl12 0.00590 0.00050 0.00268
Cl13 -0.00004 -0.00063 -0.00060
Cl14 -0.04353 -0.00494 -0.00578
Cl15 0.00055 -0.00217 -0.00115
Cl16 0.00102 -0.00032 -0.00060
Cl17 0.00005 0.00007 0.00019
Cl18 -0.00083 0.00028 0.00040
Cl19 -0.00093 0.00071 -0.00065
Cl20 -0.00058 0.00017 -0.00076
Cu1 0.00296 -0.00057 -0.00111
Ga1 -0.00091 -0.00049 0.00235
Ag1 -0.00077 -0.00134 -0.00079
Cs1 -0.00039 0.00054 -0.00035
Cs2 0.00001 0.00023 0.00016
Cs3 0.00110 -0.00280 0.00034
Cs4 0.00021 0.00063 -0.00111
Cs5 0.01124 0.00327 -0.00523
Cs6 0.00707 0.00404 -0.00483
Cs7 -0.00043 -0.00011 0.00058
Cs8 0.00503 -0.00530 0.00366

Cl14 moved by -0.01500 0.00001 0.00000
Li1 -0.00034 -0.00018 -0.00034
Na1 -0.00021 -0.00030 -0.00025
Na2 -0.00041 -0.00134 0.00094
Na3 -0.00377 -0.00296 -0.00624
Na4 -0.00243 -0.00324 -0.00269
Na5 0.00100 0.00065 0.00049
Na6 -0.00063 -0.00041 0.00041
Na7 0.00031 -0.00038 -0.00017
Na8 0.00050 -0.00021 0.00096
Cl1 0.00032 -0.00026 -0.00066
Cl2 -0.00026 -0.00031 -0.00145
Cl3 0.00040 -0.00020 -0.00096
Cl4 0.00033 0.00107 0.00116
Cl5 0.00006 -0.00056 0.00046
Cl6 0.00044 0.00012 -0.00009
Cl7 0.00017 -0.00039 -0.00002
Cl8 -0.00054 0.00082 -0.00089
Cl9 0.00035 -0.00062 0.00091
Cl10 -0.00128 -0.00113 -0.00026
Cl11 -0.00511 0.00070 -0.00251
Cl12 -0.00589 -0.00090 -0.00299
Cl13 -0.00262 0.00160 0.00276
Cl14 0.04372 0.00480 0.00464
Cl15 -0.00104 0.00197 0.00148
Cl16 -0.00034 -0.00088 -0.00072
Cl17 -0.00032 0.00020 -0.00067
Cl18 0.00024 -0.00011 0.00007
Cl19 0.00063 -0.00004 -0.00021
Cl20 -0.00066 0.00046 0.00072
Cu1 0.00325 -0.00056 -0.00203
Ga1 0.00062 0.00038 0.00241
Ag1 0.00129 0.00022 -0.00033
Cs1 -0.00103 0.00043 -0.00014
Cs2 -0.00016 0.00015 0.00069
Cs3 -0.00318 0.00191 -0.00215
Cs4 0.00073 0.00080 -0.00112
Cs5 -0.01197 -0.00347 0.00622
Cs6 -0.00667 -0.00293 0.00341
Cs7 -0.00028 0.00032 0.00008
Cs8 -0.00522 0.00479 -0.00090

Cl14 moved by -0.00045 0.01499 -0.00001
Li1 -0.00027 0.00019 0.00027
Na1 -0.00003 -0.00017 -0.00048
Na2 -0.00042 -0.00097 0.00057
Na3 0.00370 0.00618 0.00590
Na4 0.00377 0.01118 0.01011
Na5 0.00035 -0.00039 0.00037
Na6 -0.00003 -0.00214 0.00061
Na7 0.00071 0.00023 0.00036
Na8 0.00012 0.00015 0.00031
Cl1 0.00046 0.00019 -0.00018
Cl2 -0.00015 -0.00011 -0.00080
Cl3 0.00010 -0.00033 0.00003
Cl4 0.00025 0.00132 0.00127
Cl5 -0.00054 -0.00161 0.00053
Cl6 0.00042 0.00002 -0.00057
Cl7 0.00051 0.00201 0.00021
Cl8 -0.00032 0.00033 -0.00157
Cl9 0.00012 0.00022 -0.00020
Cl10 0.00075 0.00299 0.00045
Cl11 0.00041 -0.00111 0.00026
Cl12 0.00199 -0.00153 0.00069
Cl13 -0.00350 0.00104 0.00335
Cl14 -0.00370 -0.03972 -0.01119
Cl15 -0.00284 0.00235 0.00225
Cl16 -0.00007 0.00021 -0.00072
Cl17 -0.00022 -0.00017 -0.00085
Cl18 0.00041 0.00280 0.00090
Cl19 0.00025 0.00133 -0.00174
Cl20 -0.00062 -0.00008 -0.00030
Cu1 0.00322 -0.00029 -0.00237
Ga1 -0.00145 -0.00162 0.00218
Ag1 0.00094 -0.00012 -0.00046
Cs1 -0.00078 -0.00024 -0.00056
Cs2 -0.00001 -0.00047 0.00036
Cs3 -0.00366 0.00683 -0.00410
Cs4 0.00051 0.00025 -0.00118
Cs5 0.00227 0.00211 -0.00089
Cs6 0.00309 0.00305 -0.00240
Cs7 -0.00048 -0.00001 0.00058
Cs8 -0.00526 0.00610 -0.00101

Cl14 moved by 0.00045 -0.01499 0.00001
Li1 -0.00018 -0.00039 -0.00050
Na1 -0.00023 -0.00017 0.00093
Na2 -0.00053 -0.00163 0.00010
Na3 -0.00296 -0.00489 -0.00684
Na4 -0.00285 -0.01023 -0.00821
Na5 -0.00013 0.00062 0.00051
Na6 -0.00013 0.00168 0.00041
Na7 0.00067 -0.00094 -0.00054
Na8 0.00032 -0.00045 0.00038
Cl1 0.00080 -0.00039 -0.00090
Cl2 -0.00005 -0.00013 -0.00141
Cl3 -0.00006 0.00004 -0.00140
Cl4 0.00023 0.00049 0.00032
Cl5 -0.00048 0.00028 0.00094
Cl6 0.00061 0.00011 0.00098
Cl7 0.00075 -0.00142 -0.00008
Cl8 -0.00033 0.00099 -0.00103
Cl9 -0.00065 -0.00078 0.00131
Cl10 -0.00225 -0.00357 -0.00072
Cl11 -0.00010 0.00207 0.00021
Cl12 -0.00209 0.00108 -0.00108
Cl13 0.00088 -0.00005 -0.00120
Cl14 0.00345 0.03891 0.00990
Cl15 0.00230 -0.00253 -0.00189
Cl16 0.00075 -0.00140 -0.00059
Cl17 -0.00005 0.00044 0.00036
Cl18 -0.00099 -0.00262 -0.00042
Cl19 -0.00056 -0.00066 0.00090
Cl20 -0.00063 0.00070 0.00024
Cu1 0.00299 -0.00085 -0.00075
Ga1 0.00120 0.00150 0.00257
Ag1 -0.00042 -0.00101 -0.00067
Cs1 -0.00065 0.00120 0.00008
Cs2 -0.00014 0.00085 0.00047
Cs3 0.00139 -0.00736 0.00208
Cs4 0.00044 0.00118 -0.00104
Cs5 -0.00235 -0.00210 0.00149
Cs6 -0.00297 -0.00213 0.00121
Cs7 -0.00023 0.00021 0.00009
Cs8 0.00522 -0.00665 0.00380

Cl14 moved by -0.00428 -0.00310 0.01404
Li1 -0.00011 0.00056 -0.00135
Na1 0.00012 -0.00054 -0.00070
Na2 -0.00090 -0.00125 -0.00047
Na3 0.00411 0.00469 0.00949
Na4 0.00223 0.00566 0.00858
Na5 0.00044 -0.00025 0.00090
Na6 -0.00013 -0.00002 0.00138
Na7 0.00060 0.00005 -0.00203
Na8 0.00005 -0.00022 -0.00049
Cl1 0.00063 0.00009 0.00010
Cl2 0.00012 0.00019 -0.00070
Cl3 0.00029 0.00050 0.00096
Cl4 0.00021 0.00124 0.00184
Cl5 -0.00028 -0.00101 0.00420
Cl6 0.00074 -0.00016 0.00112
Cl7 0.00073 -0.00051 -0.00059
Cl8 -0.00053 0.00065 -0.00020
Cl9 -0.00034 -0.00098 0.00144
Cl10 -0.00072 -0.00062 -0.00111
Cl11 0.00113 0.00119 -0.00032
Cl12 0.00067 0.00099 -0.00100
Cl13 -0.00355 0.00216 0.00266
Cl14 0.00870 -0.00076 -0.03920
Cl15 -0.00165 0.00240 0.00028
Cl16 0.00034 -0.00097 -0.00207
Cl17 0.00010 -0.00009 0.00072
Cl18 -0.00019 -0.00004 -0.00063
Cl19 -0.00038 -0.00161 0.00086
Cl20 -0.00094 0.00024 0.00146
Cu1 0.00336 -0.00070 -0.00237
Ga1 -0.00015 0.00035 0.00400
Ag1 0.00071 -0.00098 -0.00068
Cs1 -0.00091 0.00034 -0.00088
Cs2 -0.00025 0.00019 -0.00027
Cs3 0.00018 -0.00422 0.00274
Cs4 0.00066 0.00082 -0.00178
Cs5 -0.00980 -0.00283 0.00635
Cs6 -0.00663 -0.00299 0.00514
Cs7 -0.00014 0.00024 -0.00090
Cs8 0.00148 -0.00178 0.00354

Cl14 moved by 0.00428 0.00310 -0.01404
Li1 -0.00033 -0.00077 0.00112
Na1 -0.00038 0.00019 0.00115
Na2 -0.00006 -0.00135 0.00114
Na3 -0.00346 -0.00360 -0.01045
Na4 -0.00142 -0.00489 -0.00713
Na5 -0.00021 0.00048 -0.00002
Na6 -0.00004 -0.00043 -0.00034
Na7 0.00078 -0.00076 0.00182
Na8 0.00039 -0.00009 0.00117
Cl1 0.00063 -0.00028 -0.00117
Cl2 -0.00032 -0.00044 -0.00151
Cl3 -0.00024 -0.00078 -0.00232
Cl4 0.00027 0.00058 -0.00024
Cl5 -0.00076 -0.00031 -0.00280
Cl6 0.00029 0.00030 -0.00070
Cl7 0.00055 0.00111 0.00073
Cl8 -0.00012 0.00067 -0.00240
Cl9 -0.00020 0.00043 -0.00032
Cl10 -0.00072 0.00009 0.00086
Cl11 -0.00082 -0.00023 0.00079
Cl12 -0.00078 -0.00142 0.00060
Cl13 0.00093 -0.00119 -0.00050
Cl14 -0.00846 0.00025 0.03847
Cl15 0.00115 -0.00259 0.00003
Cl16 0.00034 -0.00023 0.00075
Cl17 -0.00036 0.00035 -0.00121
Cl18 -0.00040 0.00021 0.00110
Cl19 0.00007 0.00225 -0.00170
Cl20 -0.00031 0.00038 -0.00151
Cu1 0.00285 -0.00044 -0.00076
Ga1 -0.00013 -0.00047 0.00076
Ag1 -0.00019 -0.00015 -0.00045
Cs1 -0.00052 0.00063 0.00039
Cs2 0.00009 0.00019 0.00111
Cs3 -0.00234 0.00342 -0.00456
Cs4 0.00028 0.00061 -0.00045
Cs5 0.00927 0.00270 -0.00558
Cs6 0.00709 0.00410 -0.00651
Cs7 -0.00057 -0.00003 0.00157
Cs8 -0.00181 0.00151 -0.00091

Cl15 moved by 0.01500 -0.00001 0.00000
Li1 -0.00031 -0.00010 0.00018
Na1 0.00208 -0.00006 -0.00042
Na2 -0.00047 -0.00121 0.00023
Na3 0.00081 0.00086 -0.00001
Na4 0.00423 0.00014 0.00096
Na5 0.00265 -0.00005 0.00010
Na6 0.00401 0.00650 -0.00041
Na7 0.00093 0.00024 -0.00034
Na8 -0.00094 -0.00069 0.00091
Cl1 0.00419 -0.00113 -0.00474
Cl2 -0.00004 -0.00016 -0.00087
Cl3 0.00257 -0.00170 0.00266
Cl4 -0.00011 0.00103 0.00102
Cl5 -0.00050 -0.00076 0.00045
Cl6 0.00066 0.00021 -0.00004
Cl7 0.00162 -0.00140 0.00241
Cl8 -0.00034 0.00059 -0.00122
Cl9 -0.00016 -0.00022 0.00035
Cl10 -0.00154 -0.00014 -0.00029
Cl11 -0.00010 0.00044 0.00057
Cl12 0.00304 0.00095 -0.00015
Cl13 -0.00106 0.00042 0.00101
Cl14 0.00080 -0.00274 -0.00237
Cl15 -0.03137 -0.00466 0.00547
Cl16 0.00142 -0.00273 0.00031
Cl17 0.00024 0.00011 -0.00032
Cl18 0.00659 0.00331 -0.00116
Cl19 -0.00062 0.00080 -0.00027
Cl20 -0.00109 0.00070 -0.00057
Cu1 0.00305 -0.00059 -0.00159
Ga1 0.00044 0.00108 0.00144
Ag1 0.00006 -0.00051 -0.00073
Cs1 -0.00052 0.00041 0.00026
Cs2 -0.00130 -0.00048 -0.00068
Cs3 0.00064 -0.00048 -0.00214
Cs4 0.00039 0.00063 -0.00171
Cs5 0.00177 0.00105 0.00037
Cs6 -0.00075 0.00043 -0.00061
Cs7 -0.00015 0.00052 0.00072
Cs8 -0.00081 -0.00061 0.00124

Cl15 moved by -0.01500 0.00001 0.00000
Li1 -0.00014 -0.00010 -0.00041
Na1 -0.00233 -0.00028 0.00077
Na2 -0.00049 -0.00139 0.00045
Na3 0.00007 0.00048 -0.00067
Na4 -0.00291 0.00019 0.00037
Na5 -0.00307 0.00043 0.00074
Na6 -0.00424 -0.00689 0.00142
Na7 0.00046 -0.00095 0.00014
Na8 0.00137 0.00039 -0.00025
Cl1 -0.00296 0.00096 0.00374
Cl2 -0.00016 -0.00008 -0.00134
Cl3 -0.00251 0.00140 -0.00398
Cl4 0.00059 0.00079 0.00056
Cl5 -0.00052 -0.00056 0.00100
Cl6 0.00038 -0.00008 0.00046
Cl7 -0.00036 0.00201 -0.00230
Cl8 -0.00032 0.00072 -0.00138
Cl9 -0.00038 -0.00033 0.00077
Cl10 0.00008 -0.00041 0.00004
Cl11 0.00037 0.00052 -0.00012
Cl12 -0.00315 -0.00141 -0.00023
Cl13 -0.00159 0.00057 0.00116
Cl14 -0.00079 0.00235 0.00127
Cl15 0.03091 0.00439 -0.00498
Cl16 -0.00074 0.00156 -0.00162
Cl17 -0.00050 0.00015 -0.00017
Cl18 -0.00707 -0.00306 0.00160
Cl19 0.00031 -0.00014 -0.00059
Cl20 -0.00014 -0.00007 0.00052
Cu1 0.00316 -0.00055 -0.00154
Ga1 -0.00072 -0.00120 0.00330
Ag1 0.00046 -0.00062 -0.00039
Cs1 -0.00091 0.00056 -0.00075
Cs2 0.00115 0.00085 0.00152
Cs3 -0.00274 -0.00045 0.00035
Cs4 0.00055 0.00080 -0.00051
Cs5 -0.00186 -0.00107 0.00024
Cs6 0.00082 0.00049 -0.00053
Cs7 -0.00056 -0.00031 -0.00005
Cs8 0.00047 0.00034 0.00140

Cl15 moved by -0.00045 0.01499 -0.00001
Li1 -0.00040 -0.00006 0.00054
Na1 -0.00015 0.00249 -0.00181
Na2 -0.00048 -0.00139 0.00022
Na3 0.00027 -0.00008 -0.00092
Na4 -0.00015 0.00341 0.00044
Na5 -0.00087 0.00311 0.00029
Na6 0.00713 0.02288 -0.00264
Na7 0.00102 -0.00122 0.00013
Na8 0.00004 0.00005 0.00080
Cl1 -0.00040 -0.00137 0.00055
Cl2 -0.00008 0.00010 -0.00105
Cl3 -0.00166 -0.00069 -0.00254
Cl4 0.00031 0.00090 0.00146
Cl5 -0.00050 -0.00054 0.00084
Cl6 0.00059 -0.00007 -0.00006
Cl7 -0.00022 0.00065 -0.00144
Cl8 -0.00032 0.00090 -0.00126
Cl9 -0.00031 -0.00050 0.00028
Cl10 -0.00090 0.00082 -0.00111
Cl11 0.00040 0.00080 0.00093
Cl12 0.00094 -0.00052 -0.00011
Cl13 -0.00161 0.00076 0.00127
Cl14 -0.00206 0.00226 0.00205
Cl15 -0.00414 -0.04324 0.00705
Cl16 -0.00188 0.00365 -0.00218
Cl17 -0.00004 0.00066 -0.00027
Cl18 0.00290 -0.00020 -0.00035
Cl19 -0.00012 0.00281 0.00001
Cl20 -0.00016 0.00131 -0.00175
Cu1 0.00311 -0.00083 -0.00173
Ga1 0.00042 -0.00121 0.00423
Ag1 0.00024 -0.00106 -0.00053
Cs1 -0.00076 0.00061 -0.00018
Cs2 -0.00071 0.00010 -0.00040
Cs3 -0.00112 0.00096 -0.00102
Cs4 0.00050 0.00092 -0.00068
Cs5 0.00107 0.00454 0.00084
Cs6 0.00020 0.00090 -0.00094
Cs7 0.00000 -0.00111 -0.00039
Cs8 -0.00007 -0.00146 0.00142

Cl15 moved by 0.00045 -0.01499 0.00001
Li1 -0.00004 -0.00015 -0.00078
Na1 -0.00010 -0.00281 0.00217
Na2 -0.00047 -0.00121 0.00046
Na3 0.00060 0.00142 0.00024
Na4 0.00093 -0.00288 0.00089
Na5 0.00105 -0.00289 0.00059
Na6 -0.00670 -0.02174 0.00337
Na7 0.00035 0.00051 -0.00034
Na8 0.00040 -0.00036 -0.00012
Cl1 0.00169 0.00116 -0.00164
Cl2 -0.00011 -0.00035 -0.00117
Cl3 0.00170 0.00043 0.00117
Cl4 0.00017 0.00090 0.00013
Cl5 -0.00052 -0.00077 0.00062
Cl6 0.00044 0.00021 0.00048
Cl7 0.00149 -0.00008 0.00158
Cl8 -0.00033 0.00042 -0.00134
Cl9 -0.00023 -0.00005 0.00084
Cl10 -0.00056 -0.00137 0.00084
Cl11 -0.00013 0.00017 -0.00048
Cl12 -0.00102 0.00010 -0.00026
Cl13 -0.00104 0.00023 0.00090
Cl14 0.00212 -0.00265 -0.00317
Cl15 0.00313 0.04190 -0.00626
Cl16 0.00251 -0.00480 0.00085
Cl17 -0.00022 -0.00039 -0.00022
Cl18 -0.00350 0.00035 0.00082
Cl19 -0.00018 -0.00214 -0.00086
Cl20 -0.00109 -0.00068 0.00172
Cu1 0.00310 -0.00030 -0.00140
Ga1 -0.00069 0.00111 0.00055
Ag1 0.00028 -0.00006 -0.00060
Cs1 -0.00066 0.00036 -0.00030
Cs2 0.00055 0.00029 0.00124
Cs3 -0.00098 -0.00189 -0.00074
Cs4 0.00045 0.00052 -0.00155
Cs5 -0.00129 -0.00502 -0.00029
Cs6 -0.00013 0.00002 -0.00021
Cs7 -0.00070 0.00132 0.00104
Cs8 -0.00026 0.00120 0.00122

Cl15 moved by -0.00428 -0.00310 0.01404
Li1 0.00006 -0.00011 -0.00155
Na1 -0.00117 -0.00281 0.02192
Na2 -0.00059 -0.00137 -0.00025
Na3 0.00045 0.00056 -0.00090
Na4 -0.00074 -0.00039 0.00359
Na5 -0.00044 -0.00064 0.00326
Na6 -0.00365 -0.00976 0.00397
Na7 0.00036 0.00045 -0.00025
Na8 0.00064 0.00069 0.00007
Cl1 -0.00402 0.00148 0.00296
Cl2 -0.00015 0.00002 -0.00037
Cl3 0.00268 -0.00113 0.00084
Cl4 0.00057 0.00184 0.00239
Cl5 -0.00072 -0.00038 0.00172
Cl6 0.00064 -0.00025 0.00182
Cl7 0.00217 -0.00151 0.00168
Cl8 -0.00022 0.00070 -0.00076
Cl9 -0.00094 -0.00063 0.00192
Cl10 -0.00026 -0.00133 0.00045
Cl11 0.00055 0.00118 0.00046
Cl12 -0.00102 -0.00050 -0.00137
Cl13 -0.00138 0.00057 0.00176
Cl14 -0.00102 0.00195 -0.00037
Cl15 0.01440 0.01632 -0.04402
Cl16 0.00067 -0.00113 -0.00181
Cl17 -0.00022 -0.00006 -0.00027
Cl18 -0.00436 -0.00139 -0.00081
Cl19 0.00003 -0.00003 -0.00132
Cl20 -0.00115 -0.00160 0.00168
Cu1 0.00317 -0.00098 -0.00233
Ga1 -0.00083 0.00177 0.00284
Ag1 0.00012 -0.00081 -0.00110
Cs1 -0.00062 0.00067 -0.00163
Cs2 -0.00019 -0.00057 0.00082
Cs3 -0.00253 -0.00093 0.00435
Cs4 0.00035 0.00089 -0.00236
Cs5 -0.00076 -0.00072 0.00185
Cs6 0.00029 0.00003 -0.00090
Cs7 -0.00021 -0.00040 0.00015
Cs8 0.00003 0.00031 0.00187

Cl15 moved by 0.00428 0.00310 -0.01404
Li1 -0.00051 -0.00009 0.00132
Na1 0.00092 0.00229 -0.01984
Na2 -0.00036 -0.00123 0.00093
Na3 0.00043 0.00078 0.00021
Na4 0.00145 0.00093 -0.00226
Na5 0.00064 0.00087 -0.00238
Na6 0.00354 0.00954 -0.00288
Na7 0.00102 -0.00116 0.00006
Na8 -0.00020 -0.00099 0.00061
Cl1 0.00521 -0.00165 -0.00399
Cl2 -0.00005 -0.00027 -0.00184
Cl3 -0.00262 0.00084 -0.00221
Cl4 -0.00008 -0.00002 -0.00079
Cl5 -0.00031 -0.00095 -0.00027
Cl6 0.00038 0.00039 -0.00142
Cl7 -0.00093 0.00211 -0.00155
Cl8 -0.00044 0.00061 -0.00184
Cl9 0.00042 0.00008 -0.00081
Cl10 -0.00121 0.00079 -0.00070
Cl11 -0.00028 -0.00022 -0.00001
Cl12 0.00095 0.00007 0.00099
Cl13 -0.00127 0.00043 0.00042
Cl14 0.00104 -0.00232 -0.00069
Cl15 -0.01505 -0.01661 0.04307
Cl16 0.00002 -0.00008 0.00052
Cl17 -0.00005 0.00032 -0.00023
Cl18 0.00380 0.00157 0.00131
Cl19 -0.00034 0.00069 0.00046
Cl20 -0.00009 0.00220 -0.00172
Cu1 0.00305 -0.00016 -0.00080
Ga1 0.00056 -0.00189 0.00189
Ag1 0.00041 -0.00031 -0.00003
Cs1 -0.00080 0.00029 0.00115
Cs2 0.00004 0.00095 0.00003
Cs3 0.00058 0.00001 -0.00662
Cs4 0.00060 0.00054 0.00013
Cs5 0.00067 0.00071 -0.00124
Cs6 -0.00023 0.00090 -0.00026
Cs7 -0.00050 0.00061 0.00053
Cs8 -0.00037 -0.00059 0.00078

Cl16 moved by 0.01500 -0.00001 0.00000
Li1 -0.00018 -0.00010 -0.00017
Na1 -0.00005 -0.00010 -0.00020
Na2 -0.00047 -0.00125 0.00044
Na3 0.00054 0.00016 -0.00013
Na4 -0.00022 0.00003 0.00082
Na5 0.00222 0.00248 0.00039
Na6 0.00097 -0.00026 0.00029
Na7 0.00041 -0.00069 -0.00049
Na8 0.00028 -0.00012 0.00044
Cl1 0.00017 0.00036 -0.00113
Cl2 -0.00049 -0.00022 -0.00059
Cl3 0.00027 -0.00007 -0.00059
Cl4 0.00037 0.00094 0.00093
Cl5 -0.00054 -0.00065 0.00077
Cl6 0.00043 0.00002 0.00013
Cl7 -0.00115 0.00040 0.00049
Cl8 -0.00026 0.00065 -0.00117
Cl9 -0.00017 -0.00030 0.00059
Cl10 0.00114 0.00132 -0.00785
Cl11 -0.00001 0.00014 0.00013
Cl12 -0.00033 -0.00027 -0.00024
Cl13 -0.00127 0.00056 0.00123
Cl14 0.00068 -0.00057 -0.00042
Cl15 0.00083 -0.00228 0.00036
Cl16 -0.02280 -0.00473 -0.00241
Cl17 0.00034 -0.00010 -0.00068
Cl18 0.00260 0.00117 0.00054
Cl19 0.00482 0.00279 0.00212
Cl20 -0.00081 0.00037 0.00018
Cu1 0.00309 -0.00056 -0.00166
Ga1 0.00848 -0.00099 0.00613
Ag1 -0.00008 -0.00029 -0.00050
Cs1 -0.00070 0.00047 0.00008
Cs2 -0.00109 0.00015 0.00107
Cs3 -0.00125 -0.00013 -0.00064
Cs4 0.00041 0.00063 -0.00118
Cs5 0.00108 0.00157 0.00034
Cs6 0.00001 0.00050 -0.00077
Cs7 0.00023 0.00028 0.00129
Cs8 0.00250 -0.00131 0.00208

Cl16 moved by -0.01500 0.00001 0.00000
Li1 -0.00027 -0.00011 -0.00006
Na1 -0.00021 -0.00025 0.00064
Na2 -0.00049 -0.00135 0.00023
Na3 0.00035 0.00118 -0.00055
Na4 0.00092 0.00053 0.00050
Na5 -0.00197 -0.00226 0.00051
Na6 -0.00076 -0.00032 0.00071
Na7 0.00098 -0.00002 0.00029
Na8 0.00016 -0.00019 0.00023
Cl1 0.00110 -0.00056 0.00007
Cl2 0.00028 -0.00004 -0.00158
Cl3 -0.00023 -0.00022 -0.00076
Cl4 0.00011 0.00087 0.00067
Cl5 -0.00048 -0.00067 0.00069
Cl6 0.00060 0.00012 0.00029
Cl7 0.00243 0.00025 -0.00031
Cl8 -0.00040 0.00067 -0.00142
Cl9 -0.00036 -0.00024 0.00053
Cl10 -0.00251 -0.00185 0.00743
Cl11 0.00027 0.00081 0.00032
Cl12 0.00025 -0.00016 -0.00014
Cl13 -0.00133 0.00042 0.00095
Cl14 -0.00068 0.00022 -0.00066
Cl15 -0.00133 0.00205 -0.00004
Cl16 0.02314 0.00350 0.00092
Cl17 -0.00061 0.00037 0.00020
Cl18 -0.00324 -0.00103 -0.00007
Cl19 -0.00501 -0.00206 -0.00289
Cl20 -0.00043 0.00026 -0.00022
Cu1 0.00312 -0.00058 -0.00147
Ga1 -0.00874 0.00081 -0.00107
Ag1 0.00059 -0.00078 -0.00066
Cs1 -0.00072 0.00049 -0.00056
Cs2 0.00093 0.00023 -0.00024
Cs3 -0.00083 -0.00079 -0.00113
Cs4 0.00054 0.00079 -0.00107
Cs5 -0.00118 -0.00159 0.00028
Cs6 0.00005 0.00043 -0.00038
Cs7 -0.00096 -0.00008 -0.00068
Cs8 -0.00308 0.00116 0.00053

Cl16 moved by -0.00045 0.01499 -0.00001
Li1 -0.00017 -0.00027 -0.00018
Na1 0.00016 -0.00058 0.00090
Na2 -0.00051 -0.00159 0.00032
Na3 0.00023 0.00058 -0.00026
Na4 0.00072 -0.00043 0.00062
Na5 0.00190 0.00840 0.00054
Na6 0.00062 0.00166 0.00042
Na7 0.00070 -0.00060 -0.00017
Na8 0.00019 -0.00080 0.00026
Cl1 0.00094 0.00109 -0.00273
Cl2 0.00061 0.00014 -0.00265
Cl3 -0.00004 0.00014 -0.00095
Cl4 0.00019 0.00063 0.00037
Cl5 -0.00048 -0.00040 0.00069
Cl6 0.00051 0.00023 0.00027
Cl7 0.00128 0.00284 0.01258
Cl8 -0.00038 0.00078 -0.00133
Cl9 -0.00027 -0.00029 0.00075
Cl10 -0.00004 -0.00177 0.00079
Cl11 0.00011 0.00116 -0.00005
Cl12 -0.00017 0.00108 -0.00009
Cl13 -0.00221 0.00080 0.00070
Cl14 0.00027 0.00064 -0.00068
Cl15 -0.00240 0.00410 -0.00014
Cl16 -0.00303 -0.03727 -0.00108
Cl17 -0.00025 0.00020 0.00008
Cl18 0.00111 0.00006 0.00047
Cl19 0.00098 -0.00032 0.00035
Cl20 -0.00065 0.00069 0.00027
Cu1 0.00308 -0.00049 -0.00131
Ga1 -0.00143 0.01125 -0.00870
Ag1 0.00034 -0.00187 -0.00085
Cs1 -0.00073 0.00076 0.00011
Cs2 -0.00046 0.00075 0.00104
Cs3 -0.00061 -0.00090 -0.00143
Cs4 0.00046 0.00128 -0.00108
Cs5 0.00194 0.00642 -0.00010
Cs6 -0.00013 -0.00034 -0.00073
Cs7 -0.00013 0.00078 0.00234
Cs8 -0.00222 0.00148 0.00065

Cl16 moved by 0.00045 -0.01499 0.00001
Li1 -0.00027 0.00006 -0.00005
Na1 -0.00042 0.00023 -0.00046
Na2 -0.00045 -0.00100 0.00036
Na3 0.00066 0.00077 -0.00042
Na4 -0.00002 0.00098 0.00071
Na5 -0.00194 -0.00902 0.00037
Na6 -0.00075 -0.00213 0.00062
Na7 0.00068 -0.00011 -0.00003
Na8 0.00025 0.00050 0.00041
Cl1 0.00032 -0.00130 0.00168
Cl2 -0.00081 -0.00039 0.00047
Cl3 0.00009 -0.00043 -0.00040
Cl4 0.00030 0.00119 0.00123
Cl5 -0.00054 -0.00093 0.00077
Cl6 0.00052 -0.00009 0.00015
Cl7 -0.00003 -0.00233 -0.01262
Cl8 -0.00028 0.00054 -0.00127
Cl9 -0.00026 -0.00025 0.00037
Cl10 -0.00146 0.00122 -0.00102
Cl11 0.00016 -0.00022 0.00050
Cl12 0.00008 -0.00152 -0.00030
Cl13 -0.00040 0.00019 0.00149
Cl14 -0.00024 -0.00101 -0.00041
Cl15 0.00195 -0.00435 0.00047
Cl16 0.00388 0.03675 -0.00025
Cl17 -0.00002 0.00007 -0.00056
Cl18 -0.00170 0.00012 0.00000
Cl19 -0.00129 0.00097 -0.00121
Cl20 -0.00059 -0.00006 -0.00031
Cu1 0.00314 -0.00065 -0.00183
Ga1 0.00117 -0.01146 0.01364
Ag1 0.00017 0.00080 -0.00033
Cs1 -0.00069 0.00020 -0.00061
Cs2 0.00030 -0.00038 -0.00021
Cs3 -0.00148 -0.00004 -0.00033
Cs4 0.00048 0.00014 -0.00116
Cs5 -0.00189 -0.00599 0.00071
Cs6 0.00019 0.00127 -0.00042
Cs7 -0.00058 -0.00059 -0.00171
Cs8 0.00180 -0.00173 0.00199

Cl16 moved by -0.00428 -0.00310 0.01404
Li1 -0.00020 -0.00037 -0.00126
Na1 -0.00099 0.00019 -0.00052
Na2 -0.00014 -0.00064 -0.00114
Na3 0.00153 0.00215 -0.00038
Na4 0.00030 0.00074 0.00100
Na5 -0.00015 0.00121 0.00323
Na6 -0.00331 -0.00001 0.00392
Na7 0.00073 -0.00079 -0.00101
Na8 0.00059 0.00010 -0.00010
Cl1 0.00025 -0.00336 0.00327
Cl2 -0.00203 -0.00158 0.00438
Cl3 -0.00010 -0.00011 0.00019
Cl4 0.00089 0.00066 0.00275
Cl5 -0.00091 -0.00080 0.00280
Cl6 0.00006 0.00036 0.00144
Cl7 0.00206 0.00788 0.00408
Cl8 -0.00008 0.00030 -0.00002
Cl9 0.00021 0.00008 0.00113
Cl10 -0.00689 -0.00047 0.00284
Cl11 -0.00054 -0.00210 0.00043
Cl12 -0.00020 -0.00045 -0.00118
Cl13 0.00240 -0.00067 0.00237
Cl14 -0.00019 -0.00030 -0.00194
Cl15 0.00078 -0.00172 -0.00104
Cl16 0.00610 0.00766 -0.07535
Cl17 -0.00124 0.00107 0.00129
Cl18 -0.00222 -0.00064 -0.00135
Cl19 0.00180 0.00141 -0.00079
Cl20 -0.00035 0.00088 0.00065
Cu1 0.00291 -0.00054 -0.00286
Ga1 -0.00015 -0.01079 0.05465
Ag1 -0.00160 0.00509 -0.00418
Cs1 -0.00034 0.00024 -0.00228
Cs2 0.00163 0.00075 -0.00194
Cs3 -0.00019 -0.00095 -0.00028
Cs4 0.00003 -0.00018 -0.00374
Cs5 -0.00122 -0.00389 0.00252
Cs6 -0.00087 0.00070 -0.00009
Cs7 0.00024 0.00045 0.00427
Cs8 0.00139 -0.00153 0.00427

Cl16 moved by 0.00428 0.00310 -0.01404
Li1 -0.00025 0.00016 0.00103
Na1 0.00072 -0.00053 0.00099
Na2 -0.00081 -0.00197 0.00181
Na3 -0.00066 -0.00082 -0.00032
Na4 0.00041 -0.00019 0.00034
Na5 0.00034 -0.00106 -0.00234
Na6 0.00323 -0.00048 -0.00287
Na7 0.00065 0.00009 0.00083
Na8 -0.00015 -0.00040 0.00078
Cl1 0.00101 0.00310 -0.00430
Cl2 0.00184 0.00134 -0.00662
Cl3 0.00014 -0.00018 -0.00156
Cl4 -0.00040 0.00115 -0.00116
Cl5 -0.00012 -0.00051 -0.00133
Cl6 0.00097 -0.00023 -0.00102
Cl7 -0.00083 -0.00740 -0.00401
Cl8 -0.00057 0.00102 -0.00258
Cl9 -0.00075 -0.00063 -0.00001
Cl10 0.00558 -0.00006 -0.00325
Cl11 0.00082 0.00308 0.00004
Cl12 0.00012 0.00001 0.00079
Cl13 -0.00506 0.00167 -0.00019
Cl14 0.00020 -0.00007 0.00088
Cl15 -0.00129 0.00155 0.00134
Cl16 -0.00562 -0.00905 0.07797
Cl17 0.00096 -0.00080 -0.00178
Cl18 0.00164 0.00083 0.00181
Cl19 -0.00215 -0.00076 -0.00011
Cl20 -0.00088 -0.00025 -0.00071
Cu1 0.00330 -0.00059 -0.00027
Ga1 -0.00015 0.01101 -0.05400
Ag1 0.00214 -0.00626 0.00303
Cs1 -0.00108 0.00074 0.00179
Cs2 -0.00176 -0.00037 0.00279
Cs3 -0.00189 0.00002 -0.00152
Cs4 0.00092 0.00162 0.00152
Cs5 0.00113 0.00393 -0.00189
Cs6 0.00094 0.00022 -0.00108
Cs7 -0.00088 -0.00017 -0.00320
Cs8 -0.00173 0.00126 -0.00162

Cl17 moved by 0.01500 -0.00001 0.00000
Li1 -0.00084 -0.00078 -0.00132
Na1 -0.00095 -0.00057 0.00038
Na2 0.00226 -0.00145 0.00036
Na3 0.00051 0.00084 -0.00061
Na4 0.00041 0.00049 0.00005
Na5 0.00022 0.00017 0.00061
Na6 -0.00047 -0.00073 0.00009
Na7 0.00696 -0.00194 -0.00046
Na8 0.00344 0.00315 0.00019
Cl1 0.00012 -0.00032 -0.00065
Cl2 -0.00064 -0.00008 -0.00123
Cl3 0.00120 -0.00234 -0.00070
Cl4 0.00133 0.00049 0.00116
Cl5 0.00004 -0.00078 0.00214
Cl6 -0.00071 0.00111 0.00136
Cl7 0.00059 0.00022 -0.00007
Cl8 0.00281 0.00176 -0.00466
Cl9 0.00000 -0.00024 0.00079
Cl10 -0.00055 -0.00022 0.00000
Cl11 -0.00005 0.00050 0.00007
Cl12 -0.00083 0.00030 -0.00078
Cl13 -0.00112 0.00068 0.00106
Cl14 0.00020 -0.00026 -0.00025
Cl15 0.00012 0.00000 0.00021
Cl16 0.00081 -0.00071 -0.00172
Cl17 -0.03164 -0.00390 -0.00197
Cl18 -0.00049 0.00027 0.00056
Cl19 0.00519 0.00266 0.00197
Cl20 0.00335 0.00207 0.00028
Cu1 0.00273 -0.00159 -0.00152
Ga1 -0.00021 -0.00019 0.00313
Ag1 0.00035 -0.00065 -0.00049
Cs1 -0.00077 0.00056 -0.00056
Cs2 0.00198 0.00352 0.00072
Cs3 -0.00106 -0.00052 -0.00113
Cs4 0.00048 0.00088 -0.00069
Cs5 -0.00134 -0.00018 0.00132
Cs6 -0.00012 0.00053 -0.00033
Cs7 0.00546 -0.00265 0.00129
Cs8 0.00124 -0.00012 0.00140

Cl17 moved by -0.01500 0.00001 0.00000
Li1 0.00041 0.00057 0.00109
Na1 0.00069 0.00022 0.00007
Na2 -0.00322 -0.00115 0.00032
Na3 0.00037 0.00050 -0.00008
Na4 0.00029 0.00006 0.00128
Na5 0.00000 0.00006 0.00028
Na6 0.00030 0.00027 0.00094
Na7 -0.00641 0.00152 0.00033
Na8 -0.00304 -0.00342 0.00049
Cl1 0.00114 0.00012 -0.00043
Cl2 0.00044 -0.00016 -0.00100
Cl3 -0.00114 0.00207 -0.00067
Cl4 -0.00083 0.00131 0.00045
Cl5 -0.00108 -0.00054 -0.00068
Cl6 0.00172 -0.00100 -0.00097
Cl7 0.00068 0.00038 0.00021
Cl8 -0.00349 -0.00046 0.00212
Cl9 -0.00054 -0.00031 0.00033
Cl10 -0.00091 -0.00033 -0.00026
Cl11 0.00032 0.00047 0.00038
Cl12 0.00074 -0.00075 0.00041
Cl13 -0.00153 0.00031 0.00112
Cl14 -0.00018 -0.00010 -0.00083
Cl15 -0.00062 -0.00021 0.00011
Cl16 -0.00014 -0.00049 0.00040
Cl17 0.03187 0.00415 0.00138
Cl18 -0.00009 -0.00010 -0.00009
Cl19 -0.00559 -0.00204 -0.00289
Cl20 -0.00453 -0.00140 -0.00032
Cu1 0.00348 0.00046 -0.00162
Ga1 -0.00007 0.00008 0.00163
Ag1 0.00017 -0.00047 -0.00064
Cs1 -0.00065 0.00041 0.00007
Cs2 -0.00212 -0.00318 0.00012
Cs3 -0.00102 -0.00041 -0.00064
Cs4 0.00046 0.00056 -0.00154
Cs5 0.00125 0.00015 -0.00069
Cs6 0.00019 0.00039 -0.00083
Cs7 -0.00575 0.00262 -0.00057
Cs8 -0.00158 -0.00015 0.00124

Cl17 moved by -0.00045 0.01499 -0.00001
Li1 -0.00114 0.00057 -0.00080
Na1 0.00029 -0.00119 0.00016
Na2 -0.00068 0.00173 0.00021
Na3 0.00056 0.00086 -0.00003
Na4 0.00081 -0.00066 0.00138
Na5 0.00011 -0.00093 0.00022
Na6 -0.00023 -0.00057 0.00011
Na7 -0.00058 0.00320 -0.00005
Na8 0.00277 0.01294 0.00006
Cl1 0.00031 0.00189 -0.00050
Cl2 0.00020 0.00073 -0.00281
Cl3 -0.00226 0.00487 -0.00081
Cl4 0.00055 0.00172 0.00014
Cl5 -0.00062 -0.00150 0.00027
Cl6 0.00187 0.00329 0.00533
Cl7 0.00063 0.00085 0.00029
Cl8 -0.00022 -0.00079 -0.00146
Cl9 -0.00003 -0.00015 0.00084
Cl10 -0.00085 -0.00019 0.00002
Cl11 0.00013 0.00009 -0.00003
Cl12 0.00052 0.00170 -0.00301
Cl13 -0.00122 0.00038 0.00110
Cl14 -0.00006 -0.00049 -0.00087
Cl15 -0.00028 0.00042 0.00006
Cl16 0.00009 -0.00053 0.00032
Cl17 -0.00332 -0.04237 -0.00215
Cl18 -0.00027 0.00087 0.00109
Cl19 0.00076 -0.00100 0.00043
Cl20 0.00128 0.00016 0.00020
Cu1 0.00298 -0.00016 -0.00131
Ga1 -0.00005 -0.00051 0.00155
Ag1 -0.00003 -0.00026 -0.00010
Cs1 -0.00076 -0.00052 -0.00011
Cs2 0.00348 0.01063 0.00084
Cs3 -0.00114 -0.00043 -0.00132
Cs4 0.00087 -0.00032 -0.00152
Cs5 -0.00062 0.00068 0.00077
Cs6 0.00009 0.00057 -0.00023
Cs7 -0.00381 0.00291 -0.00006
Cs8 -0.00016 0.00154 0.00181

Cl17 moved by 0.00045 -0.01499 0.00001
Li1 0.00070 -0.00076 0.00058
Na1 -0.00054 0.00085 0.00028
Na2 -0.00027 -0.00433 0.00048
Na3 0.00031 0.00048 -0.00066
Na4 -0.00011 0.00121 -0.00003
Na5 0.00010 0.00116 0.00067
Na6 0.00007 0.00010 0.00092
Na7 0.00186 -0.00389 -0.00015
Na8 -0.00199 -0.01207 0.00058
Cl1 0.00097 -0.00208 -0.00058
Cl2 -0.00040 -0.00097 0.00062
Cl3 0.00226 -0.00513 -0.00055
Cl4 -0.00008 0.00010 0.00146
Cl5 -0.00041 0.00019 0.00117
Cl6 -0.00083 -0.00313 -0.00484
Cl7 0.00064 -0.00025 -0.00015
Cl8 -0.00040 0.00212 -0.00117
Cl9 -0.00051 -0.00041 0.00028
Cl10 -0.00061 -0.00036 -0.00027
Cl11 0.00014 0.00088 0.00048
Cl12 -0.00059 -0.00212 0.00260
Cl13 -0.00143 0.00061 0.00108
Cl14 0.00008 0.00012 -0.00021
Cl15 -0.00022 -0.00062 0.00025
Cl16 0.00059 -0.00066 -0.00163
Cl17 0.00290 0.04209 0.00168
Cl18 -0.00031 -0.00069 -0.00063
Cl19 -0.00105 0.00169 -0.00127
Cl20 -0.00252 0.00045 -0.00025
Cu1 0.00323 -0.00099 -0.00182
Ga1 -0.00023 0.00039 0.00320
Ag1 0.00056 -0.00087 -0.00104
Cs1 -0.00067 0.00149 -0.00038
Cs2 -0.00390 -0.01098 -0.00004
Cs3 -0.00095 -0.00049 -0.00045
Cs4 0.00008 0.00176 -0.00072
Cs5 0.00053 -0.00069 -0.00017
Cs6 -0.00002 0.00035 -0.00092
Cs7 0.00324 -0.00274 0.00074
Cs8 -0.00018 -0.00181 0.00083

Cl17 moved by -0.00428 -0.00310 0.01404
Li1 -0.00111 -0.00058 0.00048
Na1 -0.00001 0.00017 0.00063
Na2 -0.00144 -0.00189 0.00444
Na3 0.00027 0.00083 -0.00138
Na4 -0.00033 0.00086 0.00078
Na5 0.00039 0.00059 0.00052
Na6 -0.00009 -0.00043 0.00048
Na7 -0.00141 -0.00052 0.00306
Na8 -0.00124 -0.00365 0.00313
Cl1 0.00072 -0.00049 -0.00130
Cl2 -0.00050 -0.00177 0.00058
Cl3 0.00036 -0.00069 -0.00184
Cl4 -0.00012 0.00061 0.00040
Cl5 0.00045 -0.00083 0.00177
Cl6 0.00199 0.00383 0.00253
Cl7 0.00060 0.00038 0.00060
Cl8 -0.00451 -0.00029 0.00190
Cl9 -0.00012 -0.00016 0.00084
Cl10 -0.00072 -0.00025 0.00039
Cl11 0.00008 0.00035 0.00140
Cl12 -0.00040 -0.00327 0.00233
Cl13 -0.00154 0.00006 0.00235
Cl14 0.00037 -0.00065 0.00042
Cl15 -0.00042 -0.00026 0.00012
Cl16 -0.00016 -0.00029 0.00093
Cl17 0.00827 0.00815 -0.02016
Cl18 0.00004 0.00039 0.00005
Cl19 0.00073 0.00097 -0.00157
Cl20 -0.00193 -0.00003 -0.00150
Cu1 0.00355 0.00073 -0.00200
Ga1 -0.00022 0.00020 0.00091
Ag1 0.00069 -0.00046 -0.00131
Cs1 -0.00107 0.00048 -0.00029
Cs2 -0.00122 -0.00253 0.00160
Cs3 -0.00111 -0.00051 -0.00188
Cs4 0.00089 0.00047 -0.00133
Cs5 0.00141 0.00034 -0.00076
Cs6 0.00006 0.00051 -0.00210
Cs7 -0.00073 0.00004 0.00199
Cs8 -0.00047 -0.00038 0.00281

Cl17 moved by 0.00428 0.00310 -0.01404
Li1 0.00067 0.00037 -0.00070
Na1 -0.00026 -0.00051 -0.00018
Na2 0.00046 -0.00076 -0.00309
Na3 0.00061 0.00051 0.00070
Na4 0.00104 -0.00031 0.00055
Na5 -0.00017 -0.00036 0.00036
Na6 -0.00008 -0.00003 0.00054
Na7 0.00274 -0.00017 -0.00327
Na8 0.00169 0.00341 -0.00242
Cl1 0.00055 0.00030 0.00023
Cl2 0.00030 0.00150 -0.00279
Cl3 -0.00030 0.00038 0.00048
Cl4 0.00060 0.00121 0.00118
Cl5 -0.00147 -0.00048 -0.00032
Cl6 -0.00094 -0.00366 -0.00212
Cl7 0.00067 0.00021 -0.00046
Cl8 0.00378 0.00160 -0.00445
Cl9 -0.00042 -0.00039 0.00027
Cl10 -0.00074 -0.00029 -0.00064
Cl11 0.00019 0.00061 -0.00094
Cl12 0.00032 0.00289 -0.00274
Cl13 -0.00110 0.00093 -0.00019
Cl14 -0.00036 0.00029 -0.00149
Cl15 -0.00008 0.00006 0.00020
Cl16 0.00084 -0.00091 -0.00223
Cl17 -0.00838 -0.00794 0.01918
Cl18 -0.00063 -0.00022 0.00043
Cl19 -0.00101 -0.00029 0.00075
Cl20 0.00068 0.00065 0.00146
Cu1 0.00267 -0.00186 -0.00112
Ga1 -0.00006 -0.00031 0.00384
Ag1 -0.00016 -0.00067 0.00018
Cs1 -0.00036 0.00049 -0.00018
Cs2 0.00107 0.00290 -0.00078
Cs3 -0.00098 -0.00042 0.00010
Cs4 0.00006 0.00096 -0.00089
Cs5 -0.00153 -0.00036 0.00136
Cs6 0.00001 0.00041 0.00094
Cs7 0.00000 0.00018 -0.00133
Cs8 0.00009 0.00007 -0.00040

Cl18 moved by 0.01500 -0.00001 0.00000
Li1 -0.00018 -0.00008 -0.00014
Na1 -0.00061 -0.00030 0.00131
Na2 -0.00054 -0.00137 0.00023
Na3 0.00041 0.00081 -0.00058
Na4 0.00440 0.00492 -0.00088
Na5 -0.00353 0.00146 -0.00017
Na6 0.00717 -0.00139 -0.00061
Na7 0.00092 -0.00026 0.00018
Na8 0.00026 0.00008 -0.00026
Cl1 0.00173 -0.00043 0.00053
Cl2 0.00004 -0.00007 -0.00119
Cl3 -0.00059 0.00007 -0.00110
Cl4 0.00016 0.00082 0.00060
Cl5 -0.00061 -0.00052 0.00089
Cl6 0.00061 -0.00003 0.00057
Cl7 0.00319 0.00117 -0.00151
Cl8 -0.00035 0.00066 -0.00146
Cl9 -0.00070 -0.00031 0.00056
Cl10 0.00221 -0.00158 0.00119
Cl11 0.00062 0.00086 0.00022
Cl12 0.00113 -0.00348 0.00042
Cl13 -0.00140 0.00046 0.00098
Cl14 -0.00052 0.00051 -0.00043
Cl15 0.00653 0.00327 -0.00134
Cl16 0.00328 0.00091 -0.00150
Cl17 -0.00034 0.00014 0.00005
Cl18 -0.02405 -0.00368 0.00413
Cl19 0.00038 -0.00142 -0.00149
Cl20 -0.00034 0.00033 -0.00019
Cu1 0.00311 -0.00055 -0.00149
Ga1 -0.00285 -0.00180 0.00393
Ag1 0.00030 -0.00079 -0.00044
Cs1 -0.00070 0.00056 -0.00061
Cs2 0.00118 -0.00003 0.00044
Cs3 -0.00101 -0.00097 -0.00218
Cs4 0.00045 0.00070 -0.00078
Cs5 -0.00090 -0.00052 0.00026
Cs6 0.00055 0.00118 0.00035
Cs7 -0.00083 -0.00009 0.00016
Cs8 0.00144 0.00073 0.00138

Cl18 moved by -0.01500 0.00001 0.00000
Li1 -0.00027 -0.00013 -0.00008
Na1 0.00035 -0.00005 -0.00087
Na2 -0.00041 -0.00123 0.00045
Na3 0.00047 0.00053 -0.00011
Na4 -0.00365 -0.00440 0.00222
Na5 0.00398 -0.00130 0.00110
Na6 -0.00819 0.00126 0.00176
Na7 0.00046 -0.00045 -0.00038
Na8 0.00019 -0.00038 0.00094
Cl1 -0.00047 0.00023 -0.00159
Cl2 -0.00024 -0.00017 -0.00103
Cl3 0.00064 -0.00035 -0.00027
Cl4 0.00032 0.00099 0.00099
Cl5 -0.00041 -0.00080 0.00056
Cl6 0.00042 0.00016 -0.00016
Cl7 -0.00188 -0.00056 0.00161
Cl8 -0.00031 0.00066 -0.00114
Cl9 0.00016 -0.00024 0.00056
Cl10 -0.00367 0.00105 -0.00146
Cl11 -0.00035 0.00010 0.00023
Cl12 -0.00123 0.00302 -0.00079
Cl13 -0.00125 0.00053 0.00120
Cl14 0.00055 -0.00087 -0.00064
Cl15 -0.00713 -0.00354 0.00170
Cl16 -0.00256 -0.00207 0.00018
Cl17 0.00007 0.00012 -0.00054
Cl18 0.02409 0.00370 -0.00376
Cl19 -0.00067 0.00209 0.00064
Cl20 -0.00090 0.00029 0.00014
Cu1 0.00310 -0.00058 -0.00164
Ga1 0.00257 0.00167 0.00084
Ag1 0.00023 -0.00034 -0.00069
Cs1 -0.00073 0.00040 0.00012
Cs2 -0.00133 0.00039 0.00037
Cs3 -0.00112 0.00002 0.00037
Cs4 0.00050 0.00073 -0.00144
Cs5 0.00080 0.00050 0.00035
Cs6 -0.00047 -0.00026 -0.00151
Cs7 0.00012 0.00029 0.00050
Cs8 -0.00178 -0.00101 0.00126

Cl18 moved by -0.00045 0.01499 -0.00001
Li1 -0.00024 -0.00022 -0.00019
Na1 -0.00034 0.00002 0.00081
Na2 -0.00052 -0.00152 0.00006
Na3 0.00038 -0.00002 -0.00049
Na4 0.00435 0.01756 -0.00439
Na5 0.00138 0.00252 0.00066
Na6 -0.00211 0.00372 0.00098
Na7 0.00062 -0.00136 -0.00047
Na8 0.00047 -0.00064 0.00111
Cl1 0.00055 -0.00075 -0.00126
Cl2 0.00004 -0.00002 -0.00086
Cl3 0.00033 0.00046 -0.00235
Cl4 0.00005 0.00055 0.00074
Cl5 -0.00050 -0.00035 0.00103
Cl6 0.00052 0.00010 0.00038
Cl7 0.00030 -0.00130 0.00028
Cl8 -0.00036 0.00091 -0.00102
Cl9 -0.00029 -0.00066 0.00082
Cl10 -0.00235 0.00006 -0.00120
Cl11 0.00016 0.00109 0.00043
Cl12 -0.00262 0.00539 -0.00089
Cl13 -0.00127 0.00089 0.00057
Cl14 0.00021 0.00251 -0.00002
Cl15 0.00273 -0.00037 -0.00045
Cl16 0.00135 -0.00065 -0.00108
Cl17 0.00006 0.00091 0.00031
Cl18 -0.00309 -0.03829 0.00539
Cl19 -0.00160 0.00227 0.00115
Cl20 -0.00066 0.00077 -0.00010
Cu1 0.00305 -0.00065 -0.00131
Ga1 0.00014 0.00115 0.00322
Ag1 0.00004 -0.00098 -0.00063
Cs1 -0.00071 0.00075 0.00011
Cs2 -0.00035 0.00201 0.00198
Cs3 -0.00159 0.00052 -0.00169
Cs4 0.00048 0.00109 -0.00086
Cs5 0.00014 -0.00130 0.00041
Cs6 0.00074 -0.00071 -0.00240
Cs7 -0.00024 0.00011 -0.00010
Cs8 0.00076 0.00444 0.00132

Cl18 moved by 0.00045 -0.01499 0.00001
Li1 -0.00021 0.00001 -0.00004
Na1 0.00008 -0.00037 -0.00035
Na2 -0.00044 -0.00108 0.00062
Na3 0.00050 0.00137 -0.00019
Na4 -0.00406 -0.01834 0.00620
Na5 -0.00111 -0.00232 0.00023
Na6 0.00183 -0.00415 0.00006
Na7 0.00077 0.00065 0.00027
Na8 -0.00003 0.00034 -0.00044
Cl1 0.00071 0.00056 0.00018
Cl2 -0.00024 -0.00023 -0.00137
Cl3 -0.00029 -0.00074 0.00099
Cl4 0.00043 0.00127 0.00085
Cl5 -0.00053 -0.00097 0.00042
Cl6 0.00051 0.00003 0.00004
Cl7 0.00095 0.00189 -0.00013
Cl8 -0.00029 0.00040 -0.00159
Cl9 -0.00025 0.00012 0.00030
Cl10 0.00088 -0.00061 0.00094
Cl11 0.00012 -0.00012 0.00002
Cl12 0.00259 -0.00587 0.00053
Cl13 -0.00137 0.00010 0.00160
Cl14 -0.00021 -0.00288 -0.00106
Cl15 -0.00322 0.00020 0.00077
Cl16 -0.00067 -0.00056 -0.00023
Cl17 -0.00033 -0.00065 -0.00079
Cl18 0.00291 0.03937 -0.00543
Cl19 0.00127 -0.00160 -0.00199
Cl20 -0.00058 -0.00014 0.00005
Cu1 0.00317 -0.00049 -0.00181
Ga1 -0.00041 -0.00125 0.00152
Ag1 0.00047 -0.00015 -0.00050
Cs1 -0.00072 0.00022 -0.00059
Cs2 0.00019 -0.00165 -0.00113
Cs3 -0.00051 -0.00147 -0.00011
Cs4 0.00046 0.00034 -0.00137
Cs5 -0.00024 0.00128 0.00019
Cs6 -0.00067 0.00162 0.00125
Cs7 -0.00046 0.00011 0.00077
Cs8 -0.00102 -0.00423 0.00132

Cl18 moved by -0.00428 -0.00310 0.01404
Li1 -0.00045 -0.00034 -0.00083
Na1 0.00038 0.00014 -0.00044
Na2 -0.00058 -0.00152 -0.00023
Na3 0.00036 0.00084 -0.00063
Na4 -0.00320 -0.01044 0.00656
Na5 0.00065 -0.00077 0.00309
Na6 -0.00323 -0.00014 0.00397
Na7 0.00082 -0.00006 -0.00043
Na8 -0.00019 0.00025 0.00012
Cl1 0.00141 -0.00032 -0.00004
Cl2 0.00002 -0.00015 0.00077
Cl3 -0.00026 -0.00159 0.00083
Cl4 -0.00031 0.00105 0.00192
Cl5 -0.00039 -0.00046 0.00126
Cl6 0.00071 0.00002 0.00100
Cl7 -0.00115 -0.00038 0.00076
Cl8 -0.00049 0.00074 -0.00063
Cl9 -0.00017 -0.00015 0.00204
Cl10 0.00027 -0.00087 -0.00004
Cl11 0.00006 0.00074 0.00033
Cl12 0.00042 -0.00120 -0.00148
Cl13 -0.00144 0.00035 0.00175
Cl14 0.00027 -0.00032 -0.00135
Cl15 -0.00416 -0.00163 -0.00087
Cl16 -0.00044 -0.00080 -0.00176
Cl17 0.00019 0.00078 -0.00037
Cl18 0.01110 0.01447 -0.02032
Cl19 -0.00077 0.00165 -0.00073
Cl20 -0.00082 0.00018 0.00041
Cu1 0.00332 -0.00077 -0.00230
Ga1 0.00047 0.00126 0.00297
Ag1 0.00060 -0.00056 -0.00119
Cs1 -0.00104 0.00083 -0.00132
Cs2 -0.00022 0.00132 0.00765
Cs3 -0.00196 -0.00134 -0.00045
Cs4 0.00080 0.00103 -0.00251
Cs5 0.00013 0.00046 0.00094
Cs6 0.00046 -0.00108 -0.00128
Cs7 -0.00041 -0.00016 0.00014
Cs8 -0.00080 -0.00108 0.00269

Cl18 moved by 0.00428 0.00310 -0.01404
Li1 0.00000 0.00013 0.00061
Na1 -0.00064 -0.00049 0.00090
Na2 -0.00038 -0.00109 0.00091
Na3 0.00051 0.00050 -0.00006
Na4 0.00381 0.01055 -0.00521
Na5 -0.00041 0.00099 -0.00222
Na6 0.00299 -0.00028 -0.00297
Na7 0.00056 -0.00064 0.00024
Na8 0.00063 -0.00055 0.00056
Cl1 -0.00015 0.00012 -0.00104
Cl2 -0.00021 -0.00009 -0.00296
Cl3 0.00030 0.00129 -0.00219
Cl4 0.00079 0.00076 -0.00033
Cl5 -0.00063 -0.00086 0.00019
Cl6 0.00032 0.00011 -0.00058
Cl7 0.00245 0.00097 -0.00063
Cl8 -0.00017 0.00058 -0.00198
Cl9 -0.00037 -0.00040 -0.00094
Cl10 -0.00173 0.00032 -0.00020
Cl11 0.00021 0.00023 0.00013
Cl12 -0.00051 0.00079 0.00109
Cl13 -0.00120 0.00064 0.00043
Cl14 -0.00025 -0.00004 0.00028
Cl15 0.00364 0.00141 0.00117
Cl16 0.00111 -0.00040 0.00046
Cl17 -0.00045 -0.00051 -0.00013
Cl18 -0.01156 -0.01404 0.02041
Cl19 0.00046 -0.00098 -0.00014
Cl20 -0.00042 0.00045 -0.00047
Cu1 0.00289 -0.00037 -0.00083
Ga1 -0.00076 -0.00138 0.00177
Ag1 -0.00008 -0.00056 0.00006
Cs1 -0.00038 0.00014 0.00084
Cs2 0.00009 -0.00081 -0.00636
Cs3 -0.00014 0.00041 -0.00136
Cs4 0.00014 0.00040 0.00028
Cs5 -0.00023 -0.00048 -0.00033
Cs6 -0.00038 0.00201 0.00011
Cs7 -0.00030 0.00036 0.00053
Cs8 0.00046 0.00081 -0.00004

Cl19 moved by 0.01500 -0.00001 0.00000
Li1 -0.00049 -0.00002 0.00033
Na1 0.00025 -0.00005 0.00033
Na2 -0.00066 -0.00126 -0.00037
Na3 0.00061 0.00066 -0.00031
Na4 0.00072 0.00030 0.00077
Na5 -0.00058 -0.00036 0.00044
Na6 0.00168 0.00314 0.00285
Na7 0.00345 0.00368 0.00356
Na8 -0.00052 -0.00071 0.00025
Cl1 0.00167 0.00011 -0.00053
Cl2 0.00006 -0.00009 -0.00044
Cl3 -0.00041 -0.00012 -0.00052
Cl4 -0.00043 0.00113 0.00051
Cl5 -0.00039 -0.00090 0.00003
Cl6 0.00080 0.00025 0.00041
Cl7 0.00070 0.00052 0.00042
Cl8 -0.00077 0.00061 -0.00105
Cl9 -0.00036 -0.00032 0.00033
Cl10 -0.00103 -0.00024 0.00034
Cl11 0.00022 0.00043 0.00073
Cl12 0.00101 0.00006 -0.00028
Cl13 -0.00111 0.00049 0.00056
Cl14 -0.00077 0.00019 -0.00093
Cl15 -0.00071 -0.00009 0.00022
Cl16 0.00519 0.00067 0.00320
Cl17 0.00530 0.00122 0.00259
Cl18 0.00023 -0.00133 -0.00058
Cl19 -0.03428 -0.00573 -0.00439
Cl20 0.00028 -0.00108 -0.00107
Cu1 0.00318 -0.00048 -0.00135
Ga1 -0.00009 0.00007 0.00007
Ag1 0.00008 -0.00052 -0.00077
Cs1 -0.00078 0.00035 -0.00005
Cs2 0.00315 -0.00215 0.00185
Cs3 -0.00080 -0.00041 -0.00086
Cs4 0.00058 0.00077 -0.00138
Cs5 0.00287 -0.00202 0.00172
Cs6 -0.00010 0.00036 -0.00034
Cs7 0.00568 0.00188 -0.00347
Cs8 0.00659 0.00099 -0.00280

Cl19 moved by -0.01500 0.00001 0.00000
Li1 0.00004 -0.00019 -0.00056
Na1 -0.00051 -0.00030 0.00013
Na2 -0.00028 -0.00135 0.00105
Na3 0.00026 0.00068 -0.00038
Na4 -0.00001 0.00025 0.00056
Na5 0.00080 0.00058 0.00045
Na6 -0.00178 -0.00353 -0.00177
Na7 -0.00213 -0.00437 -0.00374
Na8 0.00096 0.00041 0.00042
Cl1 -0.00040 -0.00031 -0.00054
Cl2 -0.00026 -0.00015 -0.00177
Cl3 0.00045 -0.00017 -0.00085
Cl4 0.00092 0.00069 0.00107
Cl5 -0.00063 -0.00041 0.00143
Cl6 0.00023 -0.00011 0.00001
Cl7 0.00057 0.00007 -0.00028
Cl8 0.00011 0.00071 -0.00157
Cl9 -0.00018 -0.00023 0.00078
Cl10 -0.00041 -0.00030 -0.00058
Cl11 0.00006 0.00054 -0.00028
Cl12 -0.00109 -0.00049 -0.00009
Cl13 -0.00154 0.00050 0.00161
Cl14 0.00078 -0.00056 -0.00014
Cl15 0.00022 -0.00011 0.00010
Cl16 -0.00463 -0.00191 -0.00459
Cl17 -0.00548 -0.00092 -0.00302
Cl18 -0.00083 0.00151 0.00105
Cl19 0.03398 0.00634 0.00348
Cl20 -0.00151 0.00172 0.00102
Cu1 0.00303 -0.00066 -0.00177
Ga1 -0.00021 -0.00018 0.00469
Ag1 0.00044 -0.00061 -0.00036
Cs1 -0.00064 0.00062 -0.00043
Cs2 -0.00317 0.00237 -0.00090
Cs3 -0.00129 -0.00052 -0.00092
Cs4 0.00037 0.00066 -0.00085
Cs5 -0.00309 0.00214 -0.00121
Cs6 0.00017 0.00056 -0.00082
Cs7 -0.00674 -0.00176 0.00442
Cs8 -0.00657 -0.00119 0.00516

Cl19 moved by -0.00045 0.01499 -0.00001
Li1 -0.00004 -0.00002 -0.00106
Na1 -0.00018 -0.00203 0.00056
Na2 -0.00056 -0.00100 0.00015
Na3 0.00057 0.00124 0.00011
Na4 0.00020 -0.00185 0.00104
Na5 0.00024 -0.00066 0.00036
Na6 0.00238 0.01754 0.01265
Na7 0.00419 0.01172 0.00986
Na8 0.00037 -0.00086 0.00021
Cl1 0.00014 0.00088 -0.00068
Cl2 -0.00010 -0.00044 -0.00173
Cl3 0.00046 0.00214 -0.00025
Cl4 0.00051 0.00133 -0.00071
Cl5 -0.00055 -0.00095 0.00063
Cl6 0.00033 0.00037 0.00062
Cl7 0.00061 0.00033 0.00035
Cl8 -0.00032 -0.00013 -0.00047
Cl9 -0.00024 0.00003 0.00092
Cl10 -0.00025 -0.00080 0.00089
Cl11 0.00002 0.00033 -0.00034
Cl12 -0.00050 0.00075 -0.00028
Cl13 -0.00117 0.00024 0.00086
Cl14 0.00041 0.00081 -0.00226
Cl15 0.00024 0.00239 0.00047
Cl16 0.00261 -0.00120 0.00100
Cl17 0.00205 -0.00118 0.00077
Cl18 -0.00205 0.00200 0.00154
Cl19 -0.00519 -0.04335 -0.02286
Cl20 -0.00274 0.00207 0.00175
Cu1 0.00317 0.00020 -0.00111
Ga1 -0.00046 0.00018 0.00130
Ag1 0.00021 -0.00021 -0.00047
Cs1 -0.00071 0.00022 -0.00019
Cs2 -0.00227 0.00349 -0.00059
Cs3 -0.00106 -0.00111 -0.00125
Cs4 0.00048 0.00023 -0.00125
Cs5 -0.00207 0.00274 -0.00083
Cs6 -0.00003 0.00017 -0.00054
Cs7 0.00083 0.00242 -0.00022
Cs8 0.00048 0.00198 0.00106

Cl19 moved by 0.00045 -0.01499 0.00001
Li1 -0.00041 -0.00018 0.00083
Na1 -0.00008 0.00168 -0.00012
Na2 -0.00040 -0.00160 0.00054
Na3 0.00031 0.00011 -0.00080
Na4 0.00050 0.00239 0.00030
Na5 -0.00002 0.00088 0.00053
Na6 -0.00276 -0.01893 -0.01251
Na7 -0.00257 -0.01192 -0.00942
Na8 0.00006 0.00056 0.00046
Cl1 0.00113 -0.00107 -0.00039
Cl2 -0.00010 0.00019 -0.00047
Cl3 -0.00041 -0.00242 -0.00111
Cl4 -0.00003 0.00049 0.00232
Cl5 -0.00047 -0.00037 0.00082
Cl6 0.00069 -0.00023 -0.00020
Cl7 0.00066 0.00027 -0.00021
Cl8 -0.00033 0.00144 -0.00214
Cl9 -0.00029 -0.00058 0.00019
Cl10 -0.00121 0.00026 -0.00114
Cl11 0.00025 0.00063 0.00079
Cl12 0.00041 -0.00119 -0.00010
Cl13 -0.00148 0.00075 0.00132
Cl14 -0.00039 -0.00118 0.00116
Cl15 -0.00074 -0.00260 -0.00016
Cl16 -0.00193 0.00002 -0.00230
Cl17 -0.00233 0.00143 -0.00127
Cl18 0.00148 -0.00184 -0.00108
Cl19 0.00487 0.04444 0.02225
Cl20 0.00147 -0.00143 -0.00178
Cu1 0.00304 -0.00135 -0.00202
Ga1 0.00019 -0.00030 0.00344
Ag1 0.00032 -0.00091 -0.00066
Cs1 -0.00071 0.00074 -0.00030
Cs2 0.00227 -0.00324 0.00153
Cs3 -0.00102 0.00018 -0.00052
Cs4 0.00047 0.00120 -0.00099
Cs5 0.00183 -0.00264 0.00134
Cs6 0.00010 0.00076 -0.00061
Cs7 -0.00152 -0.00220 0.00088
Cs8 -0.00085 -0.00226 0.00160

Cl19 moved by -0.00428 -0.00310 0.01404
Li1 -0.00004 -0.00035 -0.00076
Na1 -0.00021 0.00011 0.00085
Na2 -0.00074 -0.00139 -0.00024
Na3 0.00034 0.00101 -0.00165
Na4 0.00029 0.00068 0.00147
Na5 0.00039 0.00012 0.00108
Na6 0.00069 0.00705 0.00778
Na7 0.00250 0.00570 0.00762
Na8 0.00051 -0.00023 0.00091
Cl1 0.00064 -0.00082 -0.00112
Cl2 -0.00017 -0.00035 -0.00009
Cl3 0.00020 -0.00013 -0.00136
Cl4 0.00027 -0.00015 0.00227
Cl5 -0.00070 -0.00049 0.00206
Cl6 0.00044 0.00018 0.00065
Cl7 0.00077 0.00066 0.00025
Cl8 0.00012 0.00090 0.00124
Cl9 -0.00032 -0.00024 0.00126
Cl10 0.00074 0.00033 0.00227
Cl11 0.00032 0.00043 0.00098
Cl12 -0.00003 -0.00092 -0.00088
Cl13 -0.00158 0.00031 0.00239
Cl14 -0.00005 -0.00173 0.00087
Cl15 -0.00007 -0.00021 -0.00067
Cl16 0.00080 -0.00004 -0.00156
Cl17 0.00010 0.00095 -0.00156
Cl18 -0.00108 0.00155 -0.00007
Cl19 0.00713 -0.01010 -0.03341
Cl20 -0.00164 0.00191 0.00000
Cu1 0.00337 -0.00023 -0.00288
Ga1 -0.00163 -0.00032 0.00236
Ag1 0.00041 -0.00056 -0.00111
Cs1 -0.00046 0.00071 -0.00122
Cs2 0.00099 -0.00090 0.00279
Cs3 -0.00107 -0.00062 -0.00162
Cs4 0.00026 0.00075 -0.00179
Cs5 0.00089 -0.00113 0.00271
Cs6 0.00022 0.00057 -0.00168
Cs7 -0.00650 -0.00171 0.00548
Cs8 -0.00610 -0.00130 0.00637

Cl19 moved by 0.00428 0.00310 -0.01404
Li1 -0.00040 0.00014 0.00053
Na1 -0.00005 -0.00045 -0.00040
Na2 -0.00022 -0.00121 0.00092
Na3 0.00054 0.00034 0.00096
Na4 0.00041 -0.00014 -0.00014
Na5 -0.00017 0.00010 -0.00020
Na6 -0.00091 -0.00768 -0.00675
Na7 -0.00103 -0.00620 -0.00774
Na8 -0.00007 -0.00007 -0.00023
Cl1 0.00063 0.00062 0.00004
Cl2 -0.00003 0.00010 -0.00213
Cl3 -0.00016 -0.00016 -0.00001
Cl4 0.00021 0.00195 -0.00067
Cl5 -0.00033 -0.00083 -0.00061
Cl6 0.00059 -0.00005 -0.00024
Cl7 0.00050 -0.00006 -0.00010
Cl8 -0.00076 0.00042 -0.00382
Cl9 -0.00022 -0.00031 -0.00014
Cl10 -0.00221 -0.00090 -0.00256
Cl11 -0.00005 0.00054 -0.00052
Cl12 -0.00005 0.00049 0.00051
Cl13 -0.00107 0.00068 -0.00022
Cl14 0.00007 0.00139 -0.00195
Cl15 -0.00043 0.00001 0.00100
Cl16 -0.00009 -0.00115 0.00029
Cl17 -0.00041 -0.00069 0.00105
Cl18 0.00049 -0.00137 0.00056
Cl19 -0.00747 0.01073 0.03251
Cl20 0.00040 -0.00128 -0.00006
Cu1 0.00285 -0.00090 -0.00025
Ga1 0.00136 0.00021 0.00237
Ag1 0.00011 -0.00056 -0.00002
Cs1 -0.00097 0.00026 0.00074
Cs2 -0.00111 0.00125 -0.00195
Cs3 -0.00101 -0.00031 -0.00016
Cs4 0.00068 0.00068 -0.00044
Cs5 -0.00102 0.00114 -0.00211
Cs6 -0.00015 0.00035 0.00052
Cs7 0.00543 0.00184 -0.00459
Cs8 0.00615 0.00109 -0.00395

Cl20 moved by 0.01500 -0.00001 0.00000
Li1 0.00508 0.00016 -0.00498
Na1 0.00332 0.00504 -0.00086
Na2 -0.00145 -0.00201 0.00086
Na3 0.00039 0.00057 -0.00010
Na4 -0.00024 0.00011 0.00163
Na5 0.00023 0.00033 0.00002
Na6 0.00005 -0.00009 0.00082
Na7 -0.00043 0.00091 -0.00010
Na8 -0.00104 0.00075 -0.00035
Cl1 0.00142 -0.00261 -0.00006
Cl2 0.00032 -0.00014 -0.00120
Cl3 0.00599 0.00292 -0.00140
Cl4 -0.00012 0.00117 0.00094
Cl5 -0.00086 0.00007 -0.00017
Cl6 0.00441 -0.00087 -0.00380
Cl7 0.00067 0.00022 0.00003
Cl8 0.00092 -0.00091 0.00033
Cl9 -0.00130 -0.00006 0.00158
Cl10 -0.00077 -0.00030 -0.00031
Cl11 0.00032 0.00061 0.00016
Cl12 0.00075 -0.00053 0.00080
Cl13 -0.00160 0.00040 0.00117
Cl14 0.00005 -0.00018 -0.00086
Cl15 -0.00073 0.00035 -0.00045
Cl16 0.00015 -0.00064 -0.00043
Cl17 0.00378 0.00213 0.00000
Cl18 -0.00002 0.00005 0.00010
Cl19 0.00074 -0.00176 -0.00171
Cl20 -0.02284 -0.00748 0.00920
Cu1 0.00348 -0.00006 -0.00174
Ga1 -0.00013 0.00005 0.00227
Ag1 0.00017 -0.00055 -0.00059
Cs1 -0.00023 0.00105 0.00031
Cs2 -0.00082 -0.00030 0.00032
Cs3 -0.00091 -0.00047 -0.00026
Cs4 -0.00057 0.00041 -0.00202
Cs5 0.00106 -0.00016 0.00061
Cs6 0.00010 0.00049 -0.00091
Cs7 0.00127 0.00165 0.00003
Cs8 -0.00062 -0.00030 0.00114

Cl20 moved by -0.01500 0.00001 0.00000
Li1 -0.00549 -0.00038 0.00483
Na1 -0.00363 -0.00535 0.00129
Na2 0.00049 -0.00058 -0.00018
Na3 0.00049 0.00077 -0.00059
Na4 0.00094 0.00044 -0.00029
Na5 -0.00002 -0.00010 0.00086
Na6 -0.00021 -0.00037 0.00021
Na7 0.00214 -0.00171 -0.00011
Na8 0.00111 -0.00094 0.00098
Cl1 -0.00014 0.00243 -0.00102
Cl2 -0.00052 -0.00011 -0.00101
Cl3 -0.00584 -0.00313 0.00002
Cl4 0.00059 0.00064 0.00065
Cl5 -0.00016 -0.00138 0.00162
Cl6 -0.00343 0.00103 0.00429
Cl7 0.00060 0.00037 0.00011
Cl8 -0.00157 0.00220 -0.00290
Cl9 0.00076 -0.00049 -0.00049
Cl10 -0.00069 -0.00024 0.00006
Cl11 -0.00004 0.00036 0.00030
Cl12 -0.00083 0.00010 -0.00119
Cl13 -0.00105 0.00059 0.00100
Cl14 -0.00003 -0.00019 -0.00022
Cl15 0.00022 -0.00056 0.00077
Cl16 0.00052 -0.00056 -0.00087
Cl17 -0.00410 -0.00191 -0.00049
Cl18 -0.00057 0.00012 0.00037
Cl19 -0.00105 0.00240 0.00084
Cl20 0.02161 0.00802 -0.00930
Cu1 0.00274 -0.00107 -0.00139
Ga1 -0.00014 -0.00017 0.00248
Ag1 0.00035 -0.00058 -0.00054
Cs1 -0.00120 -0.00007 -0.00079
Cs2 0.00066 0.00067 0.00052
Cs3 -0.00118 -0.00045 -0.00151
Cs4 0.00152 0.00102 -0.00022
Cs5 -0.00115 0.00014 0.00004
Cs6 -0.00002 0.00043 -0.00024
Cs7 -0.00195 -0.00142 0.00063
Cs8 0.00027 0.00003 0.00151

Cl20 moved by -0.00045 0.01499 -0.00001
Li1 0.00002 0.00431 -0.00132
Na1 0.00515 0.02016 -0.00308
Na2 -0.00066 -0.00093 0.00072
Na3 0.00036 0.00036 -0.00010
Na4 0.00011 0.00045 0.00122
Na5 0.00039 -0.00035 0.00119
Na6 -0.00017 -0.00124 0.00021
Na7 0.00144 0.00211 -0.00014
Na8 0.00089 0.00234 0.00049
Cl1 -0.00168 0.00548 -0.00109
Cl2 -0.00015 0.00044 -0.00108
Cl3 0.00268 -0.00012 -0.00104
Cl4 0.00012 0.00282 0.00122
Cl5 0.00014 -0.00022 -0.00131
Cl6 -0.00071 -0.00109 0.00147
Cl7 0.00063 0.00071 0.00014
Cl8 -0.00151 0.00150 -0.00266
Cl9 -0.00009 -0.00098 0.00281
Cl10 -0.00081 -0.00009 0.00006
Cl11 0.00023 0.00035 0.00018
Cl12 -0.00026 -0.00075 -0.00090
Cl13 -0.00124 0.00076 0.00113
Cl14 -0.00014 -0.00058 -0.00073
Cl15 0.00015 0.00089 -0.00152
Cl16 0.00040 -0.00022 0.00003
Cl17 0.00148 -0.00001 -0.00011
Cl18 -0.00028 0.00055 0.00020
Cl19 -0.00157 0.00210 0.00125
Cl20 -0.00795 -0.04535 0.00452
Cu1 0.00306 -0.00147 -0.00172
Ga1 -0.00009 -0.00044 0.00192
Ag1 0.00024 -0.00059 -0.00050
Cs1 -0.00025 -0.00112 -0.00134
Cs2 0.00009 -0.00109 0.00038
Cs3 -0.00102 -0.00013 -0.00076
Cs4 0.00003 0.00042 -0.00176
Cs5 -0.00030 0.00157 0.00167
Cs6 0.00004 0.00083 -0.00022
Cs7 0.00125 0.00871 -0.00033
Cs8 -0.00004 -0.00006 0.00092

Cl20 moved by 0.00045 -0.01499 0.00001
Li1 -0.00044 -0.00451 0.00099
Na1 -0.00493 -0.01904 0.00324
Na2 -0.00030 -0.00168 -0.00004
Na3 0.00052 0.00098 -0.00060
Na4 0.00059 0.00011 0.00010
Na5 -0.00017 0.00058 -0.00029
Na6 0.00000 0.00078 0.00082
Na7 -0.00001 -0.00284 -0.00006
Na8 -0.00050 -0.00262 0.00017
Cl1 0.00289 -0.00563 0.00000
Cl2 -0.00005 -0.00069 -0.00112
Cl3 -0.00264 -0.00019 -0.00032
Cl4 0.00037 -0.00100 0.00038
Cl5 -0.00117 -0.00109 0.00278
Cl6 0.00176 0.00121 -0.00107
Cl7 0.00063 -0.00012 -0.00001
Cl8 0.00086 -0.00017 0.00007
Cl9 -0.00045 0.00041 -0.00170
Cl10 -0.00065 -0.00045 -0.00032
Cl11 0.00005 0.00062 0.00028
Cl12 0.00018 0.00031 0.00052
Cl13 -0.00141 0.00024 0.00105
Cl14 0.00016 0.00021 -0.00034
Cl15 -0.00065 -0.00110 0.00183
Cl16 0.00028 -0.00097 -0.00135
Cl17 -0.00175 0.00029 -0.00038
Cl18 -0.00030 -0.00037 0.00027
Cl19 0.00128 -0.00144 -0.00213
Cl20 0.00630 0.04517 -0.00414
Cu1 0.00315 0.00032 -0.00141
Ga1 -0.00019 0.00033 0.00284
Ag1 0.00028 -0.00053 -0.00063
Cs1 -0.00117 0.00209 0.00084
Cs2 -0.00024 0.00147 0.00046
Cs3 -0.00107 -0.00079 -0.00101
Cs4 0.00091 0.00102 -0.00047
Cs5 0.00020 -0.00157 -0.00105
Cs6 0.00003 0.00009 -0.00093
Cs7 -0.00208 -0.00920 0.00102
Cs8 -0.00030 -0.00022 0.00172

Cl20 moved by -0.00428 -0.00310 0.01404
Li1 -0.00704 -0.00195 0.02194
Na1 -0.00301 -0.00814 0.00397
Na2 0.00030 -0.00059 0.00018
Na3 0.00082 0.00094 -0.00163
Na4 0.00094 0.00066 0.00009
Na5 -0.00034 0.00070 0.00017
Na6 0.00001 0.00002 0.00008
Na7 0.00132 -0.00141 0.00270
Na8 0.00014 -0.00095 0.00342
Cl1 0.00112 -0.00123 -0.00184
Cl2 -0.00047 -0.00029 -0.00095
Cl3 -0.00318 -0.00153 -0.00206
Cl4 0.00041 0.00053 0.00000
Cl5 -0.00140 -0.00305 0.00331
Cl6 -0.00379 0.00124 0.00298
Cl7 0.00070 0.00056 0.00065
Cl8 0.00071 -0.00027 -0.00092
Cl9 0.00052 0.00106 0.00494
Cl10 -0.00078 -0.00015 0.00047
Cl11 0.00017 0.00012 0.00177
Cl12 0.00093 -0.00053 0.00040
Cl13 -0.00102 0.00039 0.00152
Cl14 -0.00066 -0.00037 0.00081
Cl15 -0.00070 -0.00207 0.00186
Cl16 0.00056 -0.00039 -0.00006
Cl17 -0.00132 -0.00020 -0.00170
Cl18 -0.00053 -0.00007 0.00066
Cl19 -0.00110 0.00219 -0.00031
Cl20 0.01628 0.01619 -0.04646
Cu1 0.00307 0.00008 -0.00152
Ga1 -0.00022 -0.00023 0.00149
Ag1 0.00014 -0.00062 -0.00084
Cs1 -0.00037 -0.00071 -0.00034
Cs2 0.00015 0.00060 0.00110
Cs3 -0.00047 -0.00025 -0.00278
Cs4 0.00014 0.00008 -0.00077
Cs5 -0.00012 0.00100 0.00651
Cs6 -0.00043 0.00092 -0.00200
Cs7 -0.00129 -0.00187 0.00219
Cs8 -0.00013 -0.00044 0.00098

Cl20 moved by 0.00428 0.00310 -0.01404
Li1 0.00600 0.00162 -0.02020
Na1 0.00280 0.00803 -0.00347
Na2 -0.00125 -0.00201 0.00051
Na3 0.00006 0.00040 0.00095
Na4 -0.00024 -0.00012 0.00123
Na5 0.00057 -0.00048 0.00070
Na6 -0.00018 -0.00049 0.00094
Na7 0.00010 0.00069 -0.00290
Na8 0.00028 0.00065 -0.00274
Cl1 0.00016 0.00102 0.00077
Cl2 0.00027 0.00004 -0.00127
Cl3 0.00323 0.00124 0.00073
Cl4 0.00007 0.00128 0.00159
Cl5 0.00037 0.00170 -0.00183
Cl6 0.00478 -0.00109 -0.00253
Cl7 0.00057 0.00003 -0.00052
Cl8 -0.00136 0.00159 -0.00169
Cl9 -0.00105 -0.00160 -0.00379
Cl10 -0.00068 -0.00039 -0.00073
Cl11 0.00010 0.00085 -0.00133
Cl12 -0.00101 0.00009 -0.00077
Cl13 -0.00162 0.00060 0.00065
Cl14 0.00068 0.00001 -0.00189
Cl15 0.00021 0.00189 -0.00155
Cl16 0.00011 -0.00081 -0.00124
Cl17 0.00107 0.00048 0.00120
Cl18 -0.00005 0.00025 -0.00018
Cl19 0.00079 -0.00153 -0.00053
Cl20 -0.01696 -0.01558 0.04478
Cu1 0.00314 -0.00122 -0.00160
Ga1 -0.00005 0.00013 0.00325
Ag1 0.00038 -0.00051 -0.00028
Cs1 -0.00106 0.00167 -0.00013
Cs2 -0.00031 -0.00023 -0.00026
Cs3 -0.00161 -0.00068 0.00100
Cs4 0.00081 0.00135 -0.00145
Cs5 0.00001 -0.00113 -0.00637
Cs6 0.00050 0.00000 0.00085
Cs7 0.00059 0.00207 -0.00154
Cs8 -0.00021 0.00017 0.00166

Cu1 moved by 0.01500 -0.00001 0.00000
Li1 -0.00064 -0.00080 0.00034
Na1 0.00020 -0.00002 0.00034
Na2 0.00131 -0.00014 0.00048
Na3 0.00167 0.00114 -0.00045
Na4 0.00034 0.00022 0.00054
Na5 0.00009 0.00010 0.00041
Na6 -0.00005 -0.00025 0.00044
Na7 0.00095 -0.00004 -0.00117
Na8 0.00021 -0.00012 0.00032
Cl1 0.00059 -0.00007 -0.00047
Cl2 -0.00232 0.00036 -0.00235
Cl3 0.00020 -0.00051 -0.00059
Cl4 0.00380 0.00120 0.00556
Cl5 -0.00237 0.00045 0.00090
Cl6 0.00013 0.00032 0.00007
Cl7 0.00059 0.00060 0.00003
Cl8 0.01088 0.02183 -0.00657
Cl9 0.00009 -0.00038 0.00026
Cl10 -0.00074 -0.00030 -0.00017
Cl11 0.00063 0.00082 0.00029
Cl12 0.00003 -0.00015 -0.00009
Cl13 0.01451 0.00731 -0.02349
Cl14 -0.00014 -0.00007 -0.00029
Cl15 -0.00031 -0.00010 0.00020
Cl16 0.00032 -0.00063 -0.00088
Cl17 -0.00050 -0.00001 0.00008
Cl18 -0.00029 0.00003 0.00045
Cl19 -0.00008 0.00040 -0.00012
Cl20 -0.00025 0.00028 0.00005
Cu1 -0.03070 -0.02981 0.01905
Ga1 0.00058 -0.00099 0.00321
Ag1 0.00096 -0.00102 0.00359
Cs1 0.00120 0.00187 0.00012
Cs2 -0.00006 -0.00024 -0.00061
Cs3 -0.00083 -0.00062 -0.00104
Cs4 0.00027 0.00008 -0.00103
Cs5 0.00001 0.00000 0.00029
Cs6 -0.00083 -0.00037 -0.00057
Cs7 0.00074 -0.00023 0.00221
Cs8 -0.00017 -0.00014 0.00069

Cu1 moved by -0.01500 0.00001 0.00000
Li1 0.00020 0.00061 -0.00058
Na1 -0.00045 -0.00032 0.00012
Na2 -0.00229 -0.00242 0.00018
Na3 -0.00077 0.00020 -0.00020
Na4 0.00037 0.00032 0.00080
Na5 0.00013 0.00012 0.00048
Na6 -0.00011 -0.00021 0.00059
Na7 0.00043 -0.00067 0.00101
Na8 0.00022 -0.00018 0.00035
Cl1 0.00067 -0.00012 -0.00060
Cl2 0.00201 -0.00057 0.00013
Cl3 -0.00014 0.00022 -0.00077
Cl4 -0.00326 0.00082 -0.00381
Cl5 0.00138 -0.00182 0.00053
Cl6 0.00090 -0.00019 0.00035
Cl7 0.00068 0.00001 0.00011
Cl8 -0.01172 -0.02009 0.00386
Cl9 -0.00063 -0.00017 0.00085
Cl10 -0.00073 -0.00024 -0.00008
Cl11 -0.00035 0.00014 0.00015
Cl12 -0.00011 -0.00028 -0.00029
Cl13 -0.01707 -0.00652 0.02646
Cl14 0.00015 -0.00029 -0.00079
Cl15 -0.00020 -0.00010 0.00011
Cl16 0.00035 -0.00057 -0.00044
Cl17 0.00025 0.00026 -0.00057
Cl18 -0.00030 0.00015 0.00002
Cl19 -0.00023 0.00026 -0.00074
Cl20 -0.00100 0.00035 -0.00009
Cu1 0.03696 0.02839 -0.02329
Ga1 -0.00083 0.00084 0.00156
Ag1 -0.00034 -0.00018 -0.00439
Cs1 -0.00264 -0.00095 -0.00060
Cs2 -0.00011 0.00061 0.00142
Cs3 -0.00125 -0.00030 -0.00073
Cs4 0.00066 0.00132 -0.00121
Cs5 -0.00010 -0.00002 0.00032
Cs6 0.00090 0.00129 -0.00059
Cs7 -0.00145 0.00044 -0.00158
Cs8 -0.00017 -0.00013 0.00195

Cu1 moved by -0.00045 0.01499 -0.00001
Li1 -0.00081 0.00084 -0.00019
Na1 0.00033 0.00206 0.00141
Na2 0.00229 -0.00197 0.00076
Na3 0.00064 -0.00010 -0.00016
Na4 0.00024 0.00044 0.00080
Na5 0.00018 0.00020 0.00074
Na6 -0.00012 -0.00043 0.00074
Na7 0.00075 0.00090 -0.00335
Na8 0.00020 0.00049 0.00014
Cl1 -0.00017 -0.00046 -0.00098
Cl2 0.00110 0.00061 -0.00077
Cl3 0.00044 -0.00154 -0.00061
Cl4 -0.00016 0.01444 0.01869
Cl5 0.00045 -0.00026 0.00036
Cl6 0.00015 -0.00109 0.00018
Cl7 0.00059 -0.00015 0.00003
Cl8 0.01915 0.06217 -0.02274
Cl9 -0.00006 -0.00181 0.00047
Cl10 -0.00081 -0.00035 0.00009
Cl11 0.00013 0.00143 -0.00041
Cl12 -0.00005 -0.00040 -0.00038
Cl13 0.00836 0.00494 -0.02414
Cl14 0.00001 0.00009 -0.00063
Cl15 -0.00027 -0.00037 -0.00035
Cl16 0.00035 -0.00052 -0.00061
Cl17 -0.00114 0.00052 0.00089
Cl18 -0.00028 0.00001 0.00001
Cl19 -0.00006 0.00111 0.00011
Cl20 -0.00013 -0.00056 0.00062
Cu1 -0.02599 -0.08387 0.02712
Ga1 -0.00013 0.00050 0.00207
Ag1 -0.00203 -0.00056 -0.00145
Cs1 0.00065 0.00134 -0.00091
Cs2 -0.00099 -0.00088 0.00096
Cs3 -0.00109 -0.00013 -0.00050
Cs4 -0.00050 0.00349 -0.00161
Cs5 -0.00002 0.00001 0.00021
Cs6 -0.00049 0.00206 0.00301
Cs7 -0.00048 -0.00193 -0.00054
Cs8 -0.00019 -0.00026 0.00096

Cu1 moved by 0.00045 -0.01499 0.00001
Li1 0.00037 -0.00104 -0.00005
Na1 -0.00058 -0.00242 -0.00095
Na2 -0.00328 -0.00062 -0.00009
Na3 0.00022 0.00145 -0.00053
Na4 0.00046 0.00011 0.00054
Na5 0.00004 0.00002 0.00015
Na6 -0.00004 -0.00003 0.00030
Na7 0.00063 -0.00161 0.00320
Na8 0.00024 -0.00080 0.00054
Cl1 0.00144 0.00026 -0.00010
Cl2 -0.00132 -0.00087 -0.00140
Cl3 -0.00039 0.00126 -0.00076
Cl4 0.00051 -0.01348 -0.01847
Cl5 -0.00150 -0.00107 0.00111
Cl6 0.00089 0.00123 0.00024
Cl7 0.00068 0.00076 0.00011
Cl8 -0.01786 -0.05596 0.01822
Cl9 -0.00048 0.00127 0.00066
Cl10 -0.00065 -0.00018 -0.00035
Cl11 0.00014 -0.00048 0.00087
Cl12 -0.00003 -0.00004 -0.00001
Cl13 -0.01094 -0.00346 0.02645
Cl14 0.00001 -0.00046 -0.00046
Cl15 -0.00023 0.00016 0.00066
Cl16 0.00033 -0.00068 -0.00072
Cl17 0.00088 -0.00026 -0.00140
Cl18 -0.00031 0.00017 0.00046
Cl19 -0.00024 -0.00045 -0.00099
Cl20 -0.00112 0.00120 -0.00068
Cu1 0.03035 0.07820 -0.02724
Ga1 -0.00014 -0.00064 0.00270
Ag1 0.00261 -0.00055 0.00035
Cs1 -0.00210 -0.00040 0.00041
Cs2 0.00083 0.00126 -0.00011
Cs3 -0.00100 -0.00080 -0.00128
Cs4 0.00147 -0.00212 -0.00063
Cs5 -0.00008 -0.00003 0.00041
Cs6 0.00056 -0.00104 -0.00409
Cs7 -0.00022 0.00214 0.00121
Cs8 -0.00015 -0.00002 0.00171

Cu1 moved by -0.00428 -0.00310 0.01404
Li1 0.00013 0.00015 -0.00067
Na1 0.00035 0.00094 0.00133
Na2 -0.00222 -0.00144 -0.00019
Na3 -0.00159 0.00131 -0.00058
Na4 0.00032 0.00045 0.00133
Na5 0.00018 0.00002 0.00092
Na6 -0.00007 -0.00039 0.00130
Na7 0.00053 -0.00084 0.00117
Na8 0.00015 -0.00011 0.00051
Cl1 0.00020 -0.00030 -0.00078
Cl2 0.00093 -0.00026 -0.00026
Cl3 0.00044 -0.00048 -0.00118
Cl4 0.00235 0.01367 0.00919
Cl5 -0.00009 -0.00138 0.00183
Cl6 0.00099 0.00012 0.00055
Cl7 0.00072 0.00125 0.00014
Cl8 -0.01329 -0.04157 0.00786
Cl9 -0.00053 0.00000 0.00143
Cl10 -0.00046 0.00021 -0.00049
Cl11 0.00058 0.00046 0.00102
Cl12 -0.00014 -0.00047 -0.00073
Cl13 -0.03527 -0.02334 0.06194
Cl14 0.00048 -0.00101 -0.00143
Cl15 -0.00026 -0.00020 -0.00055
Cl16 0.00025 -0.00037 -0.00186
Cl17 0.00023 0.00033 -0.00094
Cl18 -0.00023 0.00035 -0.00044
Cl19 0.00000 0.00058 -0.00179
Cl20 -0.00099 0.00036 -0.00022
Cu1 0.03988 0.05125 -0.08368
Ga1 -0.00044 -0.00104 0.00359
Ag1 0.00875 -0.00065 0.00080
Cs1 -0.00164 -0.00072 -0.00238
Cs2 -0.00104 0.00022 0.00150
Cs3 -0.00115 -0.00046 -0.00101
Cs4 0.00032 0.00070 -0.00248
Cs5 -0.00006 0.00010 0.00091
Cs6 0.00070 0.00323 -0.00012
Cs7 0.00115 -0.00050 0.00107
Cs8 -0.00012 -0.00017 0.00340

Cu1 moved by 0.00428 0.00310 -0.01404
Li1 -0.00058 -0.00036 0.00045
Na1 -0.00061 -0.00130 -0.00089
Na2 0.00128 -0.00116 0.00087
Na3 0.00248 0.00002 -0.00009
Na4 0.00039 0.00010 -0.00001
Na5 0.00004 0.00020 -0.00004
Na6 -0.00009 -0.00007 -0.00028
Na7 0.00086 0.00013 -0.00138
Na8 0.00029 -0.00019 0.00016
Cl1 0.00107 0.00011 -0.00028
Cl2 -0.00114 0.00002 -0.00194
Cl3 -0.00040 0.00020 -0.00017
Cl4 -0.00204 -0.01243 -0.00774
Cl5 -0.00095 0.00008 -0.00039
Cl6 0.00003 0.00002 -0.00014
Cl7 0.00054 -0.00067 0.00000
Cl8 0.01300 0.04452 -0.01023
Cl9 -0.00001 -0.00056 -0.00033
Cl10 -0.00098 -0.00076 0.00023
Cl11 -0.00030 0.00051 -0.00057
Cl12 0.00006 0.00004 0.00036
Cl13 0.02988 0.02211 -0.05392
Cl14 -0.00047 0.00066 0.00036
Cl15 -0.00024 0.00000 0.00088
Cl16 0.00042 -0.00083 0.00057
Cl17 -0.00050 -0.00007 0.00047
Cl18 -0.00036 -0.00018 0.00092
Cl19 -0.00031 0.00008 0.00095
Cl20 -0.00024 0.00027 0.00018
Cu1 -0.03122 -0.05121 0.07438
Ga1 0.00018 0.00094 0.00116
Ag1 -0.00809 -0.00054 -0.00176
Cs1 0.00018 0.00167 0.00191
Cs2 0.00090 0.00015 -0.00068
Cs3 -0.00093 -0.00046 -0.00077
Cs4 0.00063 0.00073 0.00027
Cs5 -0.00004 -0.00013 -0.00031
Cs6 -0.00064 -0.00224 -0.00097
Cs7 -0.00189 0.00072 -0.00043
Cs8 -0.00022 -0.00010 -0.00079

Ga1 moved by 0.01500 -0.00001 0.00000
Li1 -0.00013 -0.00018 -0.00017
Na1 -0.00003 -0.00013 0.00034
Na2 -0.00083 -0.00172 0.00086
Na3 -0.00059 0.00603 -0.00317
Na4 0.00063 0.00042 0.00104
Na5 0.00012 0.00108 -0.00109
Na6 0.00147 -0.00331 0.00724
Na7 0.00081 -0.00017 0.00030
Na8 0.00014 -0.00017 0.00022
Cl1 0.00075 -0.00026 -0.00002
Cl2 0.00305 -0.00027 -0.00472
Cl3 -0.00004 -0.00023 -0.00107
Cl4 -0.00027 0.00079 0.00077
Cl5 -0.00046 -0.00071 0.00118
Cl6 0.00104 0.00051 0.00050
Cl7 0.00946 0.00272 0.00051
Cl8 -0.00054 0.00081 -0.00164
Cl9 -0.00142 -0.00002 0.00054
Cl10 0.03716 -0.00798 0.00436
Cl11 0.00229 0.00425 0.00038
Cl12 -0.00024 -0.00028 0.00009
Cl13 -0.00001 -0.00091 0.00294
Cl14 -0.00076 -0.00154 -0.00108
Cl15 0.00034 0.00047 -0.00028
Cl16 0.00897 -0.00163 0.00163
Cl17 -0.00021 0.00022 -0.00033
Cl18 -0.00301 0.00030 0.00010
Cl19 -0.00009 0.00001 -0.00209
Cl20 -0.00061 0.00036 -0.00010
Cu1 0.00382 -0.00054 -0.00168
Ga1 -0.06731 0.02370 -0.01803
Ag1 0.00318 -0.01989 0.01506
Cs1 0.00015 0.00057 -0.00347
Cs2 0.00010 0.00010 0.00088
Cs3 -0.00162 -0.00420 -0.00141
Cs4 -0.00018 0.00148 0.00120
Cs5 -0.00174 0.00130 0.00076
Cs6 0.00155 0.00069 -0.00059
Cs7 -0.00046 0.00001 0.00017
Cs8 0.00553 -0.00165 -0.00008

Ga1 moved by -0.01500 0.00001 0.00000
Li1 -0.00032 -0.00003 -0.00006
Na1 -0.00023 -0.00021 0.00011
Na2 -0.00013 -0.00087 -0.00017
Na3 0.00146 -0.00462 0.00245
Na4 0.00007 0.00013 0.00030
Na5 0.00013 -0.00082 0.00195
Na6 -0.00164 0.00280 -0.00611
Na7 0.00057 -0.00054 -0.00049
Na8 0.00030 -0.00013 0.00046
Cl1 0.00051 0.00005 -0.00103
Cl2 -0.00324 0.00002 0.00252
Cl3 0.00009 -0.00005 -0.00029
Cl4 0.00075 0.00103 0.00083
Cl5 -0.00057 -0.00061 0.00028
Cl6 0.00000 -0.00037 -0.00008
Cl7 -0.00808 -0.00182 -0.00036
Cl8 -0.00012 0.00050 -0.00096
Cl9 0.00087 -0.00051 0.00058
Cl10 -0.03544 0.00738 -0.00472
Cl11 -0.00200 -0.00330 0.00008
Cl12 0.00015 -0.00016 -0.00046
Cl13 -0.00272 0.00190 -0.00076
Cl14 0.00077 0.00115 0.00000
Cl15 -0.00082 -0.00068 0.00060
Cl16 -0.00825 0.00046 -0.00317
Cl17 -0.00007 0.00005 -0.00016
Cl18 0.00241 -0.00010 0.00035
Cl19 -0.00021 0.00066 0.00121
Cl20 -0.00063 0.00026 0.00005
Cu1 0.00241 -0.00060 -0.00146
Ga1 0.06348 -0.02413 0.02304
Ag1 -0.00234 0.01876 -0.01619
Cs1 -0.00157 0.00040 0.00295
Cs2 -0.00025 0.00027 -0.00003
Cs3 -0.00049 0.00324 -0.00037
Cs4 0.00114 -0.00006 -0.00341
Cs5 0.00162 -0.00133 -0.00014
Cs6 -0.00145 0.00025 -0.00056
Cs7 -0.00025 0.00019 0.00047
Cs8 -0.00590 0.00143 0.00279

Ga1 moved by -0.00045 0.01499 -0.00001
Li1 -0.00034 0.00065 0.00022
Na1 -0.00002 -0.00040 -0.00052
Na2 -0.00021 0.00030 0.00026
Na3 0.00181 0.00212 -0.00029
Na4 0.00022 0.00093 0.00040
Na5 0.00122 0.00140 -0.00641
Na6 -0.00161 -0.00212 -0.00054
Na7 0.00073 0.00008 -0.00029
Na8 0.00014 -0.00004 0.00031
Cl1 0.00063 0.00051 0.00008
Cl2 -0.00251 -0.00012 0.00214
Cl3 0.00006 -0.00029 -0.00051
Cl4 0.00016 0.00174 0.00153
Cl5 -0.00060 -0.00204 0.00057
Cl6 0.00098 -0.00014 -0.00088
Cl7 0.00249 0.07267 0.00104
Cl8 -0.00026 -0.00077 -0.00095
Cl9 -0.00102 0.00010 -0.00077
Cl10 -0.00841 0.00965 -0.00176
Cl11 0.00015 -0.00098 -0.00110
Cl12 -0.00022 -0.00191 0.00054
Cl13 0.00113 0.00012 0.00027
Cl14 -0.00041 -0.00171 -0.00057
Cl15 0.00086 -0.00125 0.00221
Cl16 -0.00082 0.01080 -0.01029
Cl17 -0.00026 -0.00032 -0.00010
Cl18 -0.00194 0.00121 0.00137
Cl19 -0.00002 0.00060 -0.00056
Cl20 -0.00051 -0.00007 -0.00027
Cu1 0.00216 -0.00003 -0.00278
Ga1 0.02641 -0.14695 0.04705
Ag1 -0.01526 0.04888 -0.03789
Cs1 -0.00059 -0.00102 -0.00056
Cs2 -0.00013 -0.00028 -0.00067
Cs3 -0.00486 0.00146 0.00014
Cs4 0.00124 -0.00221 0.00292
Cs5 0.00068 0.00370 0.00285
Cs6 0.00155 0.00523 0.00074
Cs7 -0.00043 0.00034 -0.00017
Cs8 -0.00219 0.00015 0.00327

Ga1 moved by 0.00045 -0.01499 0.00001
Li1 -0.00011 -0.00086 -0.00045
Na1 -0.00024 0.00005 0.00097
Na2 -0.00074 -0.00289 0.00041
Na3 -0.00090 -0.00080 -0.00039
Na4 0.00048 -0.00038 0.00094
Na5 -0.00101 -0.00116 0.00736
Na6 0.00143 0.00171 0.00155
Na7 0.00065 -0.00079 0.00009
Na8 0.00030 -0.00026 0.00037
Cl1 0.00063 -0.00072 -0.00114
Cl2 0.00228 -0.00012 -0.00431
Cl3 -0.00002 0.00000 -0.00085
Cl4 0.00033 0.00008 0.00008
Cl5 -0.00043 0.00072 0.00089
Cl6 0.00004 0.00027 0.00131
Cl7 -0.00184 -0.07786 -0.00149
Cl8 -0.00039 0.00207 -0.00164
Cl9 0.00049 -0.00065 0.00189
Cl10 0.00687 -0.01014 0.00149
Cl11 0.00013 0.00201 0.00154
Cl12 0.00014 0.00148 -0.00093
Cl13 -0.00374 0.00088 0.00189
Cl14 0.00042 0.00136 -0.00052
Cl15 -0.00137 0.00103 -0.00191
Cl16 0.00148 -0.01193 0.00877
Cl17 0.00000 0.00059 -0.00038
Cl18 0.00137 -0.00107 -0.00090
Cl19 -0.00027 0.00009 -0.00028
Cl20 -0.00073 0.00069 0.00022
Cu1 0.00404 -0.00111 -0.00035
Ga1 -0.02516 0.15066 -0.03963
Ag1 0.01492 -0.04825 0.03480
Cs1 -0.00085 0.00198 0.00010
Cs2 -0.00002 0.00066 0.00149
Cs3 0.00280 -0.00238 -0.00192
Cs4 -0.00030 0.00364 -0.00516
Cs5 -0.00075 -0.00370 -0.00218
Cs6 -0.00150 -0.00431 -0.00189
Cs7 -0.00028 -0.00014 0.00081
Cs8 0.00185 -0.00046 -0.00061

Ga1 moved by -0.00428 -0.00310 0.01404
Li1 -0.00030 -0.00007 0.00088
Na1 0.00035 -0.00028 0.00128
Na2 -0.00080 -0.00185 0.00170
Na3 -0.00073 -0.00192 0.00034
Na4 0.00055 -0.00031 0.00039
Na5 -0.00141 -0.00660 0.00077
Na6 0.00555 -0.00036 -0.00236
Na7 0.00068 -0.00003 0.00095
Na8 -0.00002 -0.00022 0.00092
Cl1 0.00078 0.00135 -0.00288
Cl2 -0.00127 -0.00083 0.00058
Cl3 0.00002 -0.00017 -0.00156
Cl4 -0.00003 0.00093 -0.00102
Cl5 -0.00030 -0.00028 -0.00071
Cl6 0.00073 -0.00039 -0.00082
Cl7 -0.00229 -0.01365 0.00924
Cl8 -0.00047 0.00147 -0.00260
Cl9 -0.00033 -0.00074 0.00029
Cl10 -0.00691 -0.00122 0.00732
Cl11 0.00202 0.00278 0.00085
Cl12 0.00033 -0.00002 0.00050
Cl13 -0.00289 0.00014 0.00075
Cl14 0.00029 0.00034 0.00120
Cl15 -0.00152 0.00167 0.00045
Cl16 0.00147 -0.01318 0.05585
Cl17 0.00062 -0.00056 -0.00166
Cl18 0.00229 0.00064 0.00127
Cl19 -0.00237 -0.00069 -0.00081
Cl20 -0.00075 -0.00006 -0.00096
Cu1 0.00386 -0.00096 0.00011
Ga1 -0.00539 0.06299 -0.10721
Ag1 0.01265 -0.03774 0.02964
Cs1 -0.00142 0.00080 0.00228
Cs2 -0.00101 -0.00020 0.00235
Cs3 -0.00111 0.00059 -0.00189
Cs4 0.00193 0.00342 0.00374
Cs5 0.00091 0.00283 -0.00195
Cs6 0.00049 -0.00095 -0.00128
Cs7 0.00034 0.00086 0.00501
Cs8 -0.00455 0.00247 -0.00092

Ga1 moved by 0.00428 0.00310 -0.01404
Li1 -0.00015 -0.00013 -0.00110
Na1 -0.00061 -0.00007 -0.00083
Na2 -0.00016 -0.00074 -0.00102
Na3 0.00163 0.00327 -0.00101
Na4 0.00016 0.00086 0.00093
Na5 0.00162 0.00675 0.00010
Na6 -0.00568 -0.00011 0.00336
Na7 0.00070 -0.00068 -0.00115
Na8 0.00045 -0.00009 -0.00024
Cl1 0.00049 -0.00154 0.00180
Cl2 0.00112 0.00060 -0.00288
Cl3 0.00003 -0.00012 0.00020
Cl4 0.00051 0.00089 0.00261
Cl5 -0.00073 -0.00105 0.00215
Cl6 0.00030 0.00053 0.00123
Cl7 0.00363 0.01449 -0.00913
Cl8 -0.00018 -0.00016 0.00000
Cl9 -0.00021 0.00019 0.00081
Cl10 0.00564 0.00072 -0.00757
Cl11 -0.00177 -0.00186 -0.00040
Cl12 -0.00042 -0.00041 -0.00087
Cl13 0.00029 0.00086 0.00143
Cl14 -0.00028 -0.00071 -0.00227
Cl15 0.00102 -0.00186 -0.00012
Cl16 -0.00070 0.01154 -0.05282
Cl17 -0.00088 0.00081 0.00117
Cl18 -0.00287 -0.00046 -0.00078
Cl19 0.00204 0.00135 -0.00004
Cl20 -0.00050 0.00068 0.00091
Cu1 0.00234 -0.00018 -0.00324
Ga1 0.00555 -0.06440 0.10855
Ag1 -0.01292 0.03816 -0.03154
Cs1 0.00000 0.00016 -0.00276
Cs2 0.00085 0.00057 -0.00151
Cs3 -0.00100 -0.00149 0.00013
Cs4 -0.00103 -0.00205 -0.00602
Cs5 -0.00101 -0.00285 0.00254
Cs6 -0.00041 0.00191 0.00014
Cs7 -0.00105 -0.00065 -0.00432
Cs8 0.00417 -0.00272 0.00356

Ag1 moved by 0.01500 -0.00001 0.00000
Li1 -0.00003 -0.00010 0.00000
Na1 0.00002 0.00004 0.00053
Na2 -0.00026 0.00062 -0.00120
Na3 0.00704 0.00028 0.00051
Na4 0.00040 0.00018 0.00057
Na5 -0.00007 0.00000 0.00060
Na6 0.00015 -0.00008 0.00040
Na7 0.00062 -0.00040 0.00007
Na8 0.00022 -0.00017 0.00027
Cl1 0.00031 0.00009 -0.00057
Cl2 0.00689 0.00049 -0.01370
Cl3 0.00018 -0.00010 -0.00074
Cl4 0.00076 0.00026 -0.00061
Cl5 -0.00224 -0.00030 0.00044
Cl6 0.00028 -0.00015 0.00037
Cl7 0.00035 0.00190 0.00043
Cl8 0.00096 0.00043 -0.00119
Cl9 -0.00051 -0.00055 0.00036
Cl10 0.00132 -0.00205 0.00109
Cl11 0.00569 0.01416 0.00142
Cl12 0.00023 0.00002 -0.00006
Cl13 0.01634 0.00077 0.00058
Cl14 -0.00102 0.00047 -0.00023
Cl15 -0.00045 -0.00013 -0.00006
Cl16 0.00000 -0.00053 -0.00274
Cl17 -0.00004 -0.00016 0.00017
Cl18 -0.00026 -0.00012 0.00056
Cl19 -0.00033 0.00027 -0.00033
Cl20 -0.00071 0.00029 -0.00019
Cu1 0.00369 -0.00281 0.00690
Ga1 0.00254 -0.01508 0.01358
Ag1 -0.04186 0.00291 -0.00549
Cs1 0.00163 0.00069 0.00081
Cs2 -0.00069 0.00013 -0.00045
Cs3 -0.00004 0.00021 -0.00092
Cs4 -0.00098 0.00066 -0.00084
Cs5 0.00010 -0.00020 0.00106
Cs6 -0.00065 -0.00220 -0.00103
Cs7 0.00030 0.00008 0.00058
Cs8 0.00014 0.00018 -0.00096

Ag1 moved by -0.01500 0.00001 0.00000
Li1 -0.00041 -0.00011 -0.00023
Na1 -0.00027 -0.00039 -0.00008
Na2 -0.00071 -0.00322 0.00188
Na3 -0.00606 0.00110 -0.00118
Na4 0.00030 0.00037 0.00076
Na5 0.00029 0.00023 0.00028
Na6 -0.00032 -0.00039 0.00063
Na7 0.00076 -0.00030 -0.00025
Na8 0.00022 -0.00013 0.00041
Cl1 0.00096 -0.00029 -0.00050
Cl2 -0.00688 -0.00077 0.01095
Cl3 -0.00013 -0.00019 -0.00063
Cl4 -0.00028 0.00155 0.00221
Cl5 0.00121 -0.00103 0.00102
Cl6 0.00075 0.00028 0.00005
Cl7 0.00090 -0.00131 -0.00029
Cl8 -0.00161 0.00091 -0.00143
Cl9 -0.00002 0.00001 0.00075
Cl10 -0.00267 0.00148 -0.00133
Cl11 -0.00536 -0.01286 -0.00089
Cl12 -0.00032 -0.00046 -0.00032
Cl13 -0.02071 0.00013 0.00156
Cl14 0.00104 -0.00084 -0.00085
Cl15 -0.00005 -0.00007 0.00038
Cl16 0.00067 -0.00068 0.00144
Cl17 -0.00022 0.00042 -0.00066
Cl18 -0.00033 0.00030 -0.00009
Cl19 0.00003 0.00040 -0.00052
Cl20 -0.00053 0.00034 0.00014
Cu1 0.00239 0.00179 -0.01047
Ga1 -0.00298 0.01497 -0.00882
Ag1 0.04398 -0.00443 0.00518
Cs1 -0.00306 0.00027 -0.00130
Cs2 0.00053 0.00024 0.00130
Cs3 -0.00204 -0.00114 -0.00086
Cs4 0.00193 0.00078 -0.00139
Cs5 -0.00020 0.00019 -0.00045
Cs6 0.00073 0.00315 -0.00013
Cs7 -0.00100 0.00013 0.00009
Cs8 -0.00050 -0.00045 0.00364

Ag1 moved by -0.00045 0.01499 -0.00001
Li1 -0.00019 0.00004 -0.00024
Na1 -0.00017 0.00003 0.00035
Na2 0.00024 -0.00152 -0.00227
Na3 0.00284 -0.00140 -0.00086
Na4 0.00035 0.00054 0.00095
Na5 0.00018 0.00096 0.00053
Na6 -0.00049 0.00011 0.00047
Na7 0.00076 -0.00035 -0.00031
Na8 0.00020 -0.00007 0.00040
Cl1 0.00066 -0.00049 -0.00056
Cl2 0.00309 -0.00050 -0.00366
Cl3 0.00002 -0.00032 -0.00083
Cl4 0.00006 0.00102 0.00059
Cl5 -0.00105 -0.00017 0.00157
Cl6 0.00046 -0.00049 0.00059
Cl7 0.00019 -0.00470 -0.00108
Cl8 0.00003 0.00147 -0.00107
Cl9 -0.00047 -0.00096 0.00087
Cl10 0.00090 0.00031 -0.00152
Cl11 0.01168 0.02826 0.00510
Cl12 0.00015 -0.00037 -0.00079
Cl13 -0.00221 -0.00083 0.00231
Cl14 -0.00074 0.00022 -0.00114
Cl15 -0.00018 -0.00060 -0.00019
Cl16 0.00060 -0.00192 0.00527
Cl17 -0.00022 0.00044 -0.00010
Cl18 -0.00052 -0.00033 0.00007
Cl19 -0.00010 0.00069 -0.00033
Cl20 -0.00060 0.00028 -0.00008
Cu1 0.00265 -0.00053 -0.00203
Ga1 -0.01909 0.04736 -0.03280
Ag1 0.00411 -0.07310 0.02775
Cs1 -0.00091 0.00092 -0.00018
Cs2 0.00013 0.00021 0.00070
Cs3 -0.00032 0.00111 -0.00079
Cs4 0.00066 0.00428 0.00085
Cs5 0.00004 -0.00101 0.00171
Cs6 -0.00243 0.00243 -0.00035
Cs7 -0.00055 -0.00028 0.00001
Cs8 0.00027 -0.00076 0.00111

Ag1 moved by 0.00045 -0.01499 0.00001
Li1 -0.00026 -0.00024 0.00002
Na1 -0.00008 -0.00038 0.00010
Na2 -0.00119 -0.00108 0.00293
Na3 -0.00196 0.00273 0.00018
Na4 0.00035 0.00001 0.00038
Na5 0.00004 -0.00073 0.00033
Na6 0.00032 -0.00057 0.00056
Na7 0.00062 -0.00035 0.00011
Na8 0.00023 -0.00023 0.00028
Cl1 0.00061 0.00030 -0.00051
Cl2 -0.00341 0.00019 0.00158
Cl3 0.00003 0.00003 -0.00053
Cl4 0.00042 0.00080 0.00101
Cl5 0.00003 -0.00116 -0.00011
Cl6 0.00056 0.00063 -0.00017
Cl7 0.00109 0.00510 0.00124
Cl8 -0.00068 -0.00015 -0.00153
Cl9 -0.00006 0.00041 0.00024
Cl10 -0.00227 -0.00082 0.00128
Cl11 -0.01036 -0.02554 -0.00425
Cl12 -0.00023 -0.00007 0.00041
Cl13 -0.00016 0.00178 -0.00015
Cl14 0.00076 -0.00058 0.00006
Cl15 -0.00031 0.00039 0.00052
Cl16 0.00009 0.00073 -0.00654
Cl17 -0.00004 -0.00018 -0.00038
Cl18 -0.00007 0.00050 0.00041
Cl19 -0.00020 -0.00002 -0.00052
Cl20 -0.00064 0.00034 0.00003
Cu1 0.00353 -0.00063 -0.00113
Ga1 0.01970 -0.04953 0.03960
Ag1 -0.00572 0.07259 -0.03144
Cs1 -0.00052 0.00004 -0.00030
Cs2 -0.00028 0.00016 0.00013
Cs3 -0.00178 -0.00203 -0.00098
Cs4 0.00028 -0.00295 -0.00314
Cs5 -0.00013 0.00099 -0.00110
Cs6 0.00246 -0.00143 -0.00078
Cs7 -0.00016 0.00049 0.00065
Cs8 -0.00060 0.00048 0.00153

Ag1 moved by -0.00428 -0.00310 0.01404
Li1 -0.00027 -0.00035 -0.00015
Na1 -0.00015 -0.00006 0.00056
Na2 -0.00099 -0.00410 0.00062
Na3 -0.00203 0.00041 -0.00228
Na4 0.00034 0.00027 0.00102
Na5 -0.00001 -0.00020 0.00128
Na6 0.00021 -0.00034 0.00106
Na7 0.00078 -0.00047 0.00028
Na8 0.00018 -0.00015 0.00061
Cl1 0.00092 -0.00033 -0.00124
Cl2 -0.01283 0.00023 0.01839
Cl3 -0.00004 -0.00029 -0.00096
Cl4 -0.00004 0.00089 0.00124
Cl5 0.00031 -0.00008 0.00138
Cl6 0.00058 0.00004 0.00047
Cl7 0.00107 0.00645 0.00019
Cl8 -0.00099 0.00052 -0.00053
Cl9 -0.00015 -0.00045 0.00127
Cl10 -0.00437 -0.00117 0.00024
Cl11 -0.00636 -0.00941 -0.00080
Cl12 0.00003 -0.00034 -0.00078
Cl13 -0.00252 0.00199 0.00088
Cl14 0.00025 -0.00036 -0.00066
Cl15 -0.00036 0.00003 -0.00028
Cl16 0.00047 -0.00062 -0.00483
Cl17 -0.00007 0.00059 -0.00102
Cl18 -0.00014 0.00018 -0.00043
Cl19 -0.00030 0.00036 -0.00106
Cl20 -0.00062 0.00038 -0.00024
Cu1 0.00666 -0.00063 -0.00184
Ga1 0.01805 -0.04004 0.03472
Ag1 0.00588 0.04182 -0.04946
Cs1 -0.00227 0.00129 -0.00116
Cs2 0.00031 0.00031 0.00229
Cs3 -0.00071 -0.00079 -0.00130
Cs4 0.00130 0.00286 -0.00173
Cs5 0.00028 0.00031 0.00113
Cs6 -0.00054 0.00144 -0.00138
Cs7 -0.00072 -0.00006 0.00119
Cs8 -0.00113 -0.00016 0.00331

Ag1 moved by 0.00428 0.00310 -0.01404
Li1 -0.00018 0.00015 -0.00008
Na1 -0.00011 -0.00028 -0.00012
Na2 0.00004 0.00153 0.00004
Na3 0.00291 0.00094 0.00162
Na4 0.00036 0.00028 0.00031
Na5 0.00024 0.00043 -0.00039
Na6 -0.00038 -0.00012 -0.00003
Na7 0.00060 -0.00024 -0.00048
Na8 0.00025 -0.00015 0.00006
Cl1 0.00034 0.00013 0.00017
Cl2 0.01374 -0.00066 -0.02208
Cl3 0.00009 0.00001 -0.00040
Cl4 0.00051 0.00092 0.00035
Cl5 -0.00135 -0.00125 0.00008
Cl6 0.00045 0.00010 -0.00005
Cl7 0.00021 -0.00587 -0.00007
Cl8 0.00033 0.00082 -0.00208
Cl9 -0.00038 -0.00010 -0.00016
Cl10 0.00292 0.00063 -0.00053
Cl11 0.00656 0.01031 0.00144
Cl12 -0.00011 -0.00010 0.00039
Cl13 0.00006 -0.00094 0.00132
Cl14 -0.00023 -0.00001 -0.00041
Cl15 -0.00013 -0.00024 0.00060
Cl16 0.00023 -0.00063 0.00366
Cl17 -0.00020 -0.00033 0.00053
Cl18 -0.00045 0.00000 0.00090
Cl19 0.00000 0.00031 0.00021
Cl20 -0.00062 0.00024 0.00019
Cu1 -0.00061 -0.00049 -0.00147
Ga1 -0.01757 0.03834 -0.02898
Ag1 -0.00717 -0.04116 0.04865
Cs1 0.00085 -0.00033 0.00067
Cs2 -0.00047 0.00006 -0.00146
Cs3 -0.00138 -0.00014 -0.00047
Cs4 -0.00036 -0.00144 -0.00050
Cs5 -0.00037 -0.00034 -0.00050
Cs6 0.00061 -0.00049 0.00022
Cs7 0.00002 0.00027 -0.00053
Cs8 0.00076 -0.00013 -0.00061

Cs1 moved by 0.01500 -0.00001 0.00000
Li1 -0.00229 -0.00126 -0.00079
Na1 -0.00009 -0.00098 -0.00236
Na2 -0.00002 -0.00170 0.00039
Na3 -0.00102 -0.00097 -0.00189
Na4 0.00037 0.00029 0.00074
Na5 0.00019 0.00019 0.00073
Na6 -0.00021 -0.00009 0.00015
Na7 0.00101 -0.00028 -0.00031
Na8 0.00016 0.00047 0.00136
Cl1 0.00207 0.00006 0.00042
Cl2 0.01127 -0.00855 0.00005
Cl3 -0.00078 -0.00007 -0.00074
Cl4 0.01001 0.00422 -0.00513
Cl5 0.00090 -0.00026 0.00090
Cl6 0.00335 0.00390 0.00120
Cl7 0.00028 -0.00001 0.00018
Cl8 -0.00108 0.00026 -0.00114
Cl9 0.00687 -0.00986 0.00375
Cl10 -0.00050 -0.00036 -0.00107
Cl11 -0.00029 0.00084 0.00067
Cl12 -0.00014 -0.00032 -0.00045
Cl13 0.00239 0.00413 0.00456
Cl14 0.00033 -0.00024 -0.00066
Cl15 -0.00005 -0.00015 0.00031
Cl16 0.00034 -0.00061 -0.00027
Cl17 -0.00019 0.00009 -0.00065
Cl18 -0.00028 0.00009 -0.00011
Cl19 -0.00022 0.00033 -0.00018
Cl20 -0.00013 0.00079 0.00060
Cu1 0.00505 0.00088 -0.00163
Ga1 0.00073 0.00010 0.00192
Ag1 0.00261 -0.00069 -0.00154
Cs1 -0.04521 0.00841 0.00024
Cs2 0.00154 -0.00015 0.00129
Cs3 -0.00219 -0.00008 -0.00123
Cs4 0.00663 0.00109 -0.00129
Cs5 -0.00008 -0.00008 0.00012
Cs6 0.00048 0.00035 0.00004
Cs7 -0.00165 0.00043 -0.00001
Cs8 -0.00011 -0.00017 0.00184

Cs1 moved by -0.01500 0.00001 0.00000
Li1 0.00183 0.00107 0.00056
Na1 -0.00019 0.00063 0.00280
Na2 -0.00093 -0.00088 0.00029
Na3 0.00192 0.00230 0.00119
Na4 0.00034 0.00026 0.00059
Na5 0.00003 0.00003 0.00016
Na6 0.00004 -0.00037 0.00087
Na7 0.00037 -0.00043 0.00012
Na8 0.00029 -0.00077 -0.00068
Cl1 -0.00079 -0.00025 -0.00149
Cl2 -0.01207 0.00879 -0.00228
Cl3 0.00083 -0.00021 -0.00061
Cl4 -0.00904 -0.00220 0.00639
Cl5 -0.00193 -0.00105 0.00055
Cl6 -0.00237 -0.00390 -0.00081
Cl7 0.00099 0.00061 -0.00005
Cl8 0.00042 0.00105 -0.00146
Cl9 -0.00724 0.00897 -0.00252
Cl10 -0.00098 -0.00018 0.00086
Cl11 0.00056 0.00012 -0.00022
Cl12 0.00006 -0.00011 0.00007
Cl13 -0.00490 -0.00297 -0.00225
Cl14 -0.00031 -0.00012 -0.00042
Cl15 -0.00044 -0.00006 0.00002
Cl16 0.00033 -0.00058 -0.00106
Cl17 -0.00007 0.00017 0.00016
Cl18 -0.00031 0.00008 0.00059
Cl19 -0.00008 0.00033 -0.00068
Cl20 -0.00110 -0.00016 -0.00065
Cu1 0.00120 -0.00199 -0.00149
Ga1 -0.00098 -0.00022 0.00285
Ag1 -0.00209 -0.00043 0.00042
Cs1 0.04361 -0.00783 -0.00063
Cs2 -0.00170 0.00053 -0.00047
Cs3 0.00011 -0.00083 -0.00056
Cs4 -0.00568 0.00031 -0.00094
Cs5 -0.00001 0.00006 0.00049
Cs6 -0.00041 0.00058 -0.00119
Cs7 0.00094 -0.00023 0.00069
Cs8 -0.00024 -0.00010 0.00080

Cs1 moved by -0.00045 0.01499 -0.00001
Li1 -0.00092 0.00541 0.00054
Na1 -0.00083 -0.00118 0.00143
Na2 -0.00065 0.00092 0.00019
Na3 -0.00088 0.00388 0.00373
Na4 0.00031 0.00037 0.00075
Na5 0.00011 0.00002 0.00035
Na6 0.00002 -0.00054 0.00037
Na7 0.00055 0.00022 0.00000
Na8 0.00066 0.00022 0.00214
Cl1 0.00073 0.00125 -0.00003
Cl2 -0.00863 0.00547 -0.00180
Cl3 -0.00012 0.00016 -0.00112
Cl4 0.00322 0.00312 -0.00063
Cl5 -0.00062 -0.00488 0.00085
Cl6 0.00377 0.00775 0.00162
Cl7 0.00059 0.00141 0.00055
Cl8 -0.00049 -0.00042 -0.00105
Cl9 -0.01002 0.01300 -0.00331
Cl10 -0.00095 0.00066 -0.00032
Cl11 0.00014 -0.00053 -0.00021
Cl12 -0.00004 -0.00033 -0.00032
Cl13 0.00178 0.00341 0.00390
Cl14 0.00005 -0.00090 -0.00083
Cl15 -0.00033 0.00002 0.00037
Cl16 0.00033 -0.00032 -0.00087
Cl17 -0.00005 -0.00087 -0.00043
Cl18 -0.00021 0.00036 0.00070
Cl19 -0.00029 0.00007 -0.00029
Cl20 -0.00008 -0.00129 -0.00148
Cu1 0.00448 0.00030 -0.00221
Ga1 -0.00007 -0.00155 0.00242
Ag1 0.00040 -0.00011 0.00050
Cs1 0.00864 -0.03991 -0.00020
Cs2 -0.00034 -0.00008 -0.00047
Cs3 -0.00020 0.00157 -0.00323
Cs4 0.00031 -0.00095 -0.00098
Cs5 -0.00006 0.00024 0.00062
Cs6 -0.00023 0.00191 -0.00084
Cs7 0.00011 0.00227 -0.00207
Cs8 -0.00018 -0.00014 0.00167

Cs1 moved by 0.00045 -0.01499 0.00001
Li1 0.00049 -0.00569 -0.00079
Na1 0.00056 0.00086 -0.00098
Na2 -0.00032 -0.00353 0.00049
Na3 0.00174 -0.00253 -0.00436
Na4 0.00040 0.00018 0.00059
Na5 0.00011 0.00021 0.00054
Na6 -0.00018 0.00008 0.00066
Na7 0.00083 -0.00093 -0.00020
Na8 -0.00023 -0.00052 -0.00148
Cl1 0.00054 -0.00145 -0.00101
Cl2 0.00814 -0.00561 -0.00042
Cl3 0.00016 -0.00045 -0.00024
Cl4 -0.00272 -0.00132 0.00222
Cl5 -0.00041 0.00358 0.00061
Cl6 -0.00299 -0.00810 -0.00129
Cl7 0.00068 -0.00083 -0.00042
Cl8 -0.00017 0.00174 -0.00155
Cl9 0.00999 -0.01413 0.00464
Cl10 -0.00052 -0.00121 0.00004
Cl11 0.00014 0.00150 0.00066
Cl12 -0.00004 -0.00011 -0.00006
Cl13 -0.00431 -0.00236 -0.00163
Cl14 -0.00004 0.00054 -0.00025
Cl15 -0.00017 -0.00023 -0.00005
Cl16 0.00035 -0.00087 -0.00043
Cl17 -0.00021 0.00114 -0.00005
Cl18 -0.00037 -0.00019 -0.00023
Cl19 -0.00002 0.00060 -0.00056
Cl20 -0.00117 0.00192 0.00146
Cu1 0.00177 -0.00144 -0.00093
Ga1 -0.00019 0.00145 0.00233
Ag1 0.00012 -0.00102 -0.00163
Cs1 -0.01019 0.04181 -0.00054
Cs2 0.00019 0.00045 0.00131
Cs3 -0.00190 -0.00251 0.00149
Cs4 0.00064 0.00241 -0.00125
Cs5 -0.00004 -0.00026 -0.00002
Cs6 0.00031 -0.00100 -0.00031
Cs7 -0.00080 -0.00206 0.00270
Cs8 -0.00016 -0.00013 0.00098

Cs1 moved by -0.00428 -0.00310 0.01404
Li1 -0.00006 -0.00026 -0.00154
Na1 -0.00240 0.00132 0.00302
Na2 -0.00053 -0.00149 -0.00015
Na3 -0.00005 0.00409 0.00031
Na4 0.00045 0.00029 0.00134
Na5 0.00016 -0.00012 0.00215
Na6 -0.00007 -0.00065 0.00205
Na7 0.00050 -0.00027 -0.00013
Na8 0.00094 0.00132 0.00042
Cl1 0.00129 0.00024 0.00762
Cl2 -0.00196 0.00122 -0.00054
Cl3 0.00009 -0.00055 -0.00073
Cl4 -0.00839 -0.00158 0.00768
Cl5 -0.00076 -0.00016 0.00197
Cl6 -0.00039 -0.00179 0.00121
Cl7 0.00113 0.00064 -0.00033
Cl8 -0.00011 0.00111 -0.00063
Cl9 0.00293 -0.00438 0.00215
Cl10 0.00008 0.00002 0.00417
Cl11 0.00037 0.00053 0.00038
Cl12 -0.00023 -0.00060 -0.00105
Cl13 -0.00007 0.00160 0.00395
Cl14 -0.00019 -0.00032 -0.00118
Cl15 0.00018 -0.00005 -0.00115
Cl16 0.00064 -0.00031 -0.00259
Cl17 -0.00043 0.00047 -0.00021
Cl18 -0.00066 0.00035 -0.00087
Cl19 0.00007 0.00044 -0.00144
Cl20 -0.00036 -0.00050 -0.00008
Cu1 0.00260 -0.00177 -0.00358
Ga1 -0.00342 -0.00019 0.00402
Ag1 0.00053 -0.00054 -0.00110
Cs1 0.01052 0.00661 -0.02865
Cs2 0.00052 -0.00047 0.00101
Cs3 -0.00146 -0.00301 0.00051
Cs4 -0.00091 0.00109 -0.00270
Cs5 -0.00027 0.00028 0.00119
Cs6 0.00017 0.00015 -0.00058
Cs7 -0.00050 -0.00290 0.00187
Cs8 0.00004 0.00013 0.00220

Cs1 moved by 0.00428 0.00310 -0.01404
Li1 -0.00040 0.00008 0.00133
Na1 0.00218 -0.00169 -0.00260
Na2 -0.00042 -0.00111 0.00083
Na3 0.00093 -0.00272 -0.00102
Na4 0.00025 0.00025 0.00000
Na5 0.00006 0.00034 -0.00128
Na6 -0.00009 0.00019 -0.00102
Na7 0.00088 -0.00044 -0.00006
Na8 -0.00051 -0.00164 0.00026
Cl1 -0.00013 -0.00047 -0.00924
Cl2 0.00182 -0.00149 -0.00169
Cl3 -0.00004 0.00026 -0.00063
Cl4 0.00933 0.00354 -0.00631
Cl5 -0.00026 -0.00115 -0.00052
Cl6 0.00143 0.00194 -0.00081
Cl7 0.00015 -0.00005 0.00047
Cl8 -0.00055 0.00020 -0.00197
Cl9 -0.00346 0.00386 -0.00109
Cl10 -0.00163 -0.00054 -0.00406
Cl11 -0.00009 0.00044 0.00008
Cl12 0.00015 0.00016 0.00068
Cl13 -0.00256 -0.00060 -0.00180
Cl14 0.00021 -0.00005 0.00010
Cl15 -0.00068 -0.00016 0.00148
Cl16 0.00003 -0.00089 0.00129
Cl17 0.00017 -0.00020 -0.00028
Cl18 0.00007 -0.00017 0.00134
Cl19 -0.00038 0.00022 0.00059
Cl20 -0.00088 0.00112 0.00002
Cu1 0.00361 0.00064 0.00046
Ga1 0.00312 0.00008 0.00073
Ag1 -0.00001 -0.00059 -0.00004
Cs1 -0.01230 -0.00584 0.02872
Cs2 -0.00068 0.00085 -0.00017
Cs3 -0.00063 0.00205 -0.00229
Cs4 0.00185 0.00035 0.00047
Cs5 0.00017 -0.00030 -0.00059
Cs6 -0.00010 0.00077 -0.00059
Cs7 -0.00021 0.00316 -0.00122
Cs8 -0.00038 -0.00039 0.00044

Cs2 moved by 0.01500 -0.00001 0.00000
Li1 0.00006 -0.00007 -0.00001
Na1 0.00256 0.00133 0.00042
Na2 -0.00109 -0.00078 0.00101
Na3 0.00061 0.00071 -0.00009
Na4 -0.00034 0.00054 0.00110
Na5 0.00122 -0.00074 -0.00169
Na6 0.00142 -0.00009 0.00339
Na7 0.00030 -0.00149 -0.00040
Na8 -0.00015 -0.00121 0.00037
Cl1 0.00752 -0.00430 -0.00081
Cl2 0.00144 0.00009 0.00111
Cl3 0.00156 0.00062 -0.00075
Cl4 0.01067 0.00358 -0.00542
Cl5 -0.00088 -0.00075 0.00037
Cl6 0.00069 0.00024 -0.00023
Cl7 0.00061 0.00042 0.00029
Cl8 -0.00009 0.00151 -0.00056
Cl9 -0.00056 -0.00027 0.00061
Cl10 -0.00099 -0.00030 -0.00033
Cl11 0.00024 0.00035 0.00012
Cl12 0.00009 0.00024 0.00037
Cl13 -0.00149 0.00048 0.00169
Cl14 0.00009 -0.00011 -0.00068
Cl15 -0.00148 -0.00076 -0.00048
Cl16 -0.00067 -0.00101 0.00077
Cl17 0.00191 0.00390 -0.00001
Cl18 0.00096 -0.00015 0.00041
Cl19 0.00294 -0.00176 0.00113
Cl20 -0.00136 0.00045 0.00003
Cu1 0.00313 -0.00147 -0.00279
Ga1 0.00004 -0.00011 0.00142
Ag1 -0.00035 -0.00037 -0.00030
Cs1 0.00091 0.00027 0.00086
Cs2 -0.03165 -0.00114 0.00044
Cs3 -0.00103 -0.00050 -0.00070
Cs4 -0.00047 0.00118 -0.00178
Cs5 0.00058 -0.00014 0.00037
Cs6 0.00004 0.00037 -0.00087
Cs7 0.00428 0.00113 0.00067
Cs8 -0.00126 0.00013 0.00096

Cs2 moved by -0.01500 0.00001 0.00000
Li1 -0.00051 -0.00014 -0.00022
Na1 -0.00283 -0.00171 0.00003
Na2 0.00013 -0.00183 -0.00035
Na3 0.00026 0.00063 -0.00060
Na4 0.00105 0.00002 0.00024
Na5 -0.00100 0.00095 0.00255
Na6 -0.00157 -0.00037 -0.00239
Na7 0.00109 0.00079 0.00020
Na8 0.00057 0.00089 0.00031
Cl1 -0.00580 0.00381 -0.00026
Cl2 -0.00167 -0.00034 -0.00333
Cl3 -0.00152 -0.00091 -0.00061
Cl4 -0.01074 -0.00191 0.00741
Cl5 -0.00014 -0.00057 0.00107
Cl6 0.00035 -0.00010 0.00065
Cl7 0.00066 0.00017 -0.00015
Cl8 -0.00058 -0.00020 -0.00204
Cl9 0.00002 -0.00028 0.00050
Cl10 -0.00047 -0.00024 0.00008
Cl11 0.00004 0.00062 0.00034
Cl12 -0.00017 -0.00066 -0.00075
Cl13 -0.00115 0.00051 0.00048
Cl14 -0.00008 -0.00025 -0.00039
Cl15 0.00097 0.00057 0.00081
Cl16 0.00135 -0.00019 -0.00206
Cl17 -0.00219 -0.00359 -0.00048
Cl18 -0.00155 0.00032 0.00009
Cl19 -0.00339 0.00259 -0.00209
Cl20 0.00012 0.00017 -0.00008
Cu1 0.00308 0.00035 -0.00033
Ga1 -0.00031 -0.00001 0.00332
Ag1 0.00088 -0.00075 -0.00084
Cs1 -0.00233 0.00069 -0.00132
Cs2 0.03178 0.00174 0.00008
Cs3 -0.00105 -0.00043 -0.00108
Cs4 0.00142 0.00026 -0.00045
Cs5 -0.00067 0.00012 0.00023
Cs6 0.00003 0.00056 -0.00028
Cs7 -0.00497 -0.00088 0.00001
Cs8 0.00092 -0.00042 0.00170

Cs2 moved by -0.00045 0.01499 -0.00001
Li1 -0.00023 0.00044 0.00002
Na1 0.00122 0.00052 -0.00004
Na2 0.00008 -0.00016 0.00278
Na3 0.00043 0.00061 -0.00030
Na4 0.00074 0.00221 0.00324
Na5 -0.00070 -0.00005 0.00188
Na6 -0.00004 -0.00209 0.00001
Na7 -0.00063 0.00383 0.00017
Na8 -0.00069 0.00319 0.00031
Cl1 -0.00289 0.00305 -0.00039
Cl2 -0.00006 0.00082 -0.00063
Cl3 0.00068 0.00262 -0.00052
Cl4 0.00252 0.00274 0.00005
Cl5 -0.00058 -0.00086 0.00024
Cl6 0.00074 -0.00119 0.00024
Cl7 0.00074 0.00076 0.00021
Cl8 0.00060 0.00017 -0.00279
Cl9 -0.00046 -0.00067 0.00061
Cl10 -0.00076 -0.00006 0.00016
Cl11 0.00011 0.00045 0.00005
Cl12 0.00035 -0.00174 -0.00079
Cl13 -0.00125 0.00072 0.00150
Cl14 0.00005 -0.00084 -0.00066
Cl15 -0.00088 -0.00020 -0.00086
Cl16 0.00032 -0.00002 0.00001
Cl17 0.00329 0.01129 0.00029
Cl18 -0.00054 0.00193 0.00170
Cl19 -0.00258 0.00377 -0.00164
Cl20 -0.00109 -0.00098 -0.00001
Cu1 0.00268 -0.00163 -0.00186
Ga1 -0.00023 -0.00052 0.00186
Ag1 0.00023 -0.00054 -0.00046
Cs1 -0.00110 0.00022 -0.00115
Cs2 -0.00067 -0.03034 0.00148
Cs3 -0.00100 -0.00029 -0.00063
Cs4 0.00100 0.00153 -0.00340
Cs5 -0.00018 0.00094 0.00007
Cs6 -0.00001 0.00077 -0.00019
Cs7 0.00060 -0.00103 0.00076
Cs8 0.00020 0.00065 -0.00131

Cs2 moved by 0.00045 -0.01499 0.00001
Li1 -0.00021 -0.00065 -0.00024
Na1 -0.00149 -0.00085 0.00049
Na2 -0.00103 -0.00245 -0.00207
Na3 0.00044 0.00073 -0.00039
Na4 -0.00004 -0.00167 -0.00194
Na5 0.00092 0.00029 -0.00099
Na6 -0.00011 0.00162 0.00103
Na7 0.00198 -0.00451 -0.00036
Na8 0.00115 -0.00350 0.00037
Cl1 0.00431 -0.00330 -0.00069
Cl2 -0.00016 -0.00107 -0.00162
Cl3 -0.00072 -0.00332 -0.00084
Cl4 -0.00202 -0.00089 0.00154
Cl5 -0.00044 -0.00046 0.00121
Cl6 0.00029 0.00133 0.00017
Cl7 0.00053 -0.00017 -0.00007
Cl8 -0.00124 0.00116 0.00017
Cl9 -0.00008 0.00012 0.00050
Cl10 -0.00069 -0.00049 -0.00041
Cl11 0.00016 0.00053 0.00040
Cl12 -0.00044 0.00130 0.00042
Cl13 -0.00140 0.00028 0.00068
Cl14 -0.00003 0.00048 -0.00041
Cl15 0.00038 -0.00001 0.00118
Cl16 0.00035 -0.00117 -0.00132
Cl17 -0.00331 -0.01029 -0.00075
Cl18 -0.00005 -0.00174 -0.00123
Cl19 0.00213 -0.00296 0.00069
Cl20 -0.00015 0.00161 -0.00004
Cu1 0.00353 0.00048 -0.00127
Ga1 -0.00004 0.00042 0.00289
Ag1 0.00030 -0.00058 -0.00068
Cs1 -0.00032 0.00075 0.00066
Cs2 0.00036 0.03025 -0.00052
Cs3 -0.00109 -0.00064 -0.00115
Cs4 -0.00006 -0.00009 0.00119
Cs5 0.00009 -0.00096 0.00054
Cs6 0.00008 0.00016 -0.00096
Cs7 -0.00131 0.00122 -0.00009
Cs8 -0.00054 -0.00093 0.00393

Cs2 moved by -0.00428 -0.00310 0.01404
Li1 -0.00025 -0.00005 -0.00050
Na1 -0.00122 -0.00106 -0.00107
Na2 0.00015 0.00033 0.00036
Na3 0.00080 0.00086 0.00082
Na4 0.00104 0.00226 0.00038
Na5 -0.00193 0.00128 0.00135
Na6 0.00244 -0.00028 0.00186
Na7 0.00091 -0.00083 -0.00136
Na8 0.00049 -0.00048 -0.00041
Cl1 -0.00015 0.00038 0.00117
Cl2 0.00259 0.00068 0.00773
Cl3 -0.00077 -0.00130 0.00087
Cl4 -0.00988 -0.00170 0.00738
Cl5 -0.00069 -0.00113 0.00069
Cl6 0.00014 0.00058 0.00043
Cl7 0.00076 0.00061 -0.00082
Cl8 0.00004 -0.00076 -0.00147
Cl9 0.00014 0.00010 -0.00006
Cl10 -0.00115 0.00008 -0.00113
Cl11 0.00001 0.00001 -0.00073
Cl12 0.00023 -0.00059 -0.00019
Cl13 -0.00102 0.00049 -0.00024
Cl14 -0.00027 -0.00013 -0.00125
Cl15 -0.00079 -0.00068 0.00046
Cl16 0.00124 0.00000 -0.00325
Cl17 -0.00114 -0.00276 0.00096
Cl18 -0.00059 0.00118 0.00699
Cl19 0.00068 -0.00067 0.00189
Cl20 -0.00040 0.00050 0.00060
Cu1 0.00223 0.00039 -0.00023
Ga1 0.00026 -0.00094 0.00459
Ag1 -0.00037 -0.00038 0.00101
Cs1 -0.00028 -0.00021 0.00029
Cs2 0.00967 0.00786 -0.03206
Cs3 -0.00072 -0.00020 0.00014
Cs4 0.00005 -0.00157 0.00107
Cs5 -0.00005 -0.00026 0.00059
Cs6 -0.00020 0.00081 0.00062
Cs7 -0.00166 0.00039 -0.00148
Cs8 -0.00033 -0.00282 0.00402

Cs2 moved by 0.00428 0.00310 -0.01404
Li1 -0.00019 -0.00016 0.00027
Na1 0.00095 0.00071 0.00152
Na2 -0.00111 -0.00293 0.00031
Na3 0.00007 0.00048 -0.00151
Na4 -0.00034 -0.00172 0.00097
Na5 0.00217 -0.00107 -0.00046
Na6 -0.00263 -0.00019 -0.00082
Na7 0.00047 0.00011 0.00116
Na8 -0.00006 0.00018 0.00109
Cl1 0.00141 -0.00058 -0.00223
Cl2 -0.00263 -0.00086 -0.00942
Cl3 0.00080 0.00100 -0.00224
Cl4 0.00989 0.00344 -0.00556
Cl5 -0.00033 -0.00019 0.00077
Cl6 0.00089 -0.00044 0.00000
Cl7 0.00051 -0.00002 0.00095
Cl8 -0.00070 0.00206 -0.00111
Cl9 -0.00067 -0.00065 0.00118
Cl10 -0.00031 -0.00063 0.00087
Cl11 0.00027 0.00096 0.00119
Cl12 -0.00032 0.00016 -0.00020
Cl13 -0.00162 0.00050 0.00242
Cl14 0.00029 -0.00024 0.00017
Cl15 0.00029 0.00048 -0.00015
Cl16 -0.00058 -0.00121 0.00194
Cl17 0.00087 0.00304 -0.00142
Cl18 -0.00002 -0.00113 -0.00698
Cl19 -0.00103 0.00136 -0.00276
Cl20 -0.00084 0.00012 -0.00065
Cu1 0.00397 -0.00152 -0.00289
Ga1 -0.00053 0.00083 0.00016
Ag1 0.00090 -0.00074 -0.00214
Cs1 -0.00115 0.00117 -0.00078
Cs2 -0.00937 -0.00733 0.03259
Cs3 -0.00136 -0.00073 -0.00192
Cs4 0.00089 0.00298 -0.00328
Cs5 -0.00004 0.00024 0.00002
Cs6 0.00027 0.00012 -0.00178
Cs7 0.00094 -0.00019 0.00214
Cs8 -0.00001 0.00258 -0.00140

Cs3 moved by 0.01500 -0.00001 0.00000
Li1 -0.00127 -0.00060 -0.00269
Na1 -0.00009 -0.00003 -0.00041
Na2 -0.00073 -0.00049 0.00185
Na3 -0.00099 0.00036 -0.00022
Na4 0.00023 -0.00040 0.00285
Na5 0.00150 0.00013 -0.00065
Na6 -0.00174 -0.00047 0.00033
Na7 0.00077 -0.00037 -0.00012
Na8 0.00022 -0.00014 0.00059
Cl1 0.00051 -0.00006 -0.00035
Cl2 0.00028 -0.00033 -0.00188
Cl3 0.00009 -0.00016 -0.00081
Cl4 0.00012 0.00088 0.00089
Cl5 0.00084 -0.00016 0.00096
Cl6 0.00260 -0.00002 0.00208
Cl7 0.01149 -0.00124 -0.00141
Cl8 -0.00088 0.00077 -0.00129
Cl9 0.00739 0.00208 -0.00543
Cl10 0.00065 -0.00054 -0.00027
Cl11 0.00427 0.00517 0.00078
Cl12 -0.00086 -0.00015 -0.00033
Cl13 -0.00205 0.00058 0.00110
Cl14 0.00215 -0.00267 0.00094
Cl15 0.00144 -0.00012 -0.00098
Cl16 0.00012 -0.00017 0.00028
Cl17 -0.00015 0.00003 -0.00034
Cl18 -0.00021 -0.00044 -0.00082
Cl19 0.00009 0.00032 -0.00039
Cl20 -0.00048 0.00034 0.00063
Cu1 0.00331 -0.00061 -0.00163
Ga1 -0.00069 -0.00388 0.00130
Ag1 0.00126 0.00020 0.00027
Cs1 -0.00187 0.00129 -0.00085
Cs2 -0.00007 0.00023 0.00077
Cs3 -0.03548 0.00164 0.00536
Cs4 0.00223 0.00045 -0.00029
Cs5 -0.00034 0.00062 -0.00056
Cs6 0.00644 -0.00198 -0.00061
Cs7 -0.00035 0.00000 -0.00004
Cs8 0.00025 -0.00004 0.00141

Cs3 moved by -0.01500 0.00001 0.00000
Li1 0.00080 0.00039 0.00246
Na1 -0.00017 -0.00031 0.00085
Na2 -0.00021 -0.00211 -0.00117
Na3 0.00187 0.00100 -0.00046
Na4 0.00046 0.00095 -0.00152
Na5 -0.00128 0.00009 0.00155
Na6 0.00158 -0.00001 0.00068
Na7 0.00061 -0.00034 -0.00008
Na8 0.00022 -0.00016 0.00010
Cl1 0.00075 -0.00014 -0.00072
Cl2 -0.00048 0.00008 -0.00033
Cl3 -0.00004 -0.00013 -0.00055
Cl4 0.00036 0.00094 0.00071
Cl5 -0.00185 -0.00117 0.00048
Cl6 -0.00156 0.00016 -0.00169
Cl7 -0.01088 0.00206 0.00166
Cl8 0.00022 0.00055 -0.00130
Cl9 -0.00760 -0.00249 0.00622
Cl10 -0.00213 -0.00003 0.00001
Cl11 -0.00417 -0.00445 -0.00036
Cl12 0.00078 -0.00028 -0.00006
Cl13 -0.00059 0.00041 0.00108
Cl14 -0.00213 0.00225 -0.00199
Cl15 -0.00194 -0.00008 0.00132
Cl16 0.00055 -0.00103 -0.00160
Cl17 -0.00011 0.00023 -0.00015
Cl18 -0.00032 0.00064 0.00133
Cl19 -0.00040 0.00035 -0.00047
Cl20 -0.00076 0.00028 -0.00068
Cu1 0.00290 -0.00053 -0.00150
Ga1 0.00043 0.00382 0.00346
Ag1 -0.00074 -0.00132 -0.00140
Cs1 0.00043 -0.00033 0.00037
Cs2 -0.00009 0.00014 0.00007
Cs3 0.03375 -0.00261 -0.00692
Cs4 -0.00128 0.00099 -0.00195
Cs5 0.00025 -0.00063 0.00117
Cs6 -0.00628 0.00283 -0.00055
Cs7 -0.00036 0.00022 0.00071
Cs8 -0.00059 -0.00023 0.00124

Cs3 moved by -0.00045 0.01499 -0.00001
Li1 -0.00052 -0.00198 0.00032
Na1 -0.00007 -0.00025 -0.00001
Na2 0.00034 -0.00120 0.00222
Na3 0.00039 0.00594 0.00023
Na4 -0.00037 -0.00112 -0.00088
Na5 0.00033 -0.00059 0.00083
Na6 -0.00029 0.00090 0.00405
Na7 0.00066 -0.00040 -0.00015
Na8 0.00023 -0.00027 -0.00008
Cl1 0.00059 -0.00002 -0.00026
Cl2 0.00002 -0.00131 -0.00137
Cl3 0.00007 0.00007 -0.00031
Cl4 0.00008 0.00052 0.00087
Cl5 -0.00031 0.00039 -0.00010
Cl6 0.00033 0.00151 -0.00026
Cl7 -0.00329 0.00123 0.00048
Cl8 -0.00032 0.00069 -0.00171
Cl9 0.00212 0.00150 -0.00119
Cl10 0.00075 0.00408 0.00080
Cl11 0.00426 0.00535 0.00097
Cl12 0.00012 0.00021 0.00031
Cl13 -0.00113 -0.00043 0.00116
Cl14 -0.00232 0.00671 -0.00371
Cl15 -0.00031 0.00132 -0.00001
Cl16 0.00068 -0.00103 -0.00120
Cl17 -0.00019 0.00016 -0.00030
Cl18 -0.00078 0.00109 -0.00059
Cl19 -0.00011 -0.00031 -0.00072
Cl20 -0.00064 0.00064 0.00025
Cu1 0.00294 -0.00024 -0.00154
Ga1 -0.00386 0.00186 0.00279
Ag1 0.00091 0.00101 -0.00038
Cs1 -0.00030 0.00251 -0.00237
Cs2 -0.00011 0.00036 0.00071
Cs3 0.00219 -0.03246 0.00196
Cs4 0.00009 0.00097 -0.00183
Cs5 0.00067 0.00127 -0.00104
Cs6 -0.00205 -0.00043 -0.00009
Cs7 -0.00041 0.00049 0.00083
Cs8 -0.00039 0.00125 0.00135

Cs3 moved by 0.00045 -0.01499 0.00001
Li1 0.00007 0.00179 -0.00052
Na1 -0.00019 -0.00010 0.00046
Na2 -0.00130 -0.00139 -0.00155
Na3 0.00049 -0.00466 -0.00094
Na4 0.00107 0.00169 0.00221
Na5 -0.00011 0.00082 0.00005
Na6 0.00013 -0.00137 -0.00299
Na7 0.00072 -0.00030 -0.00005
Na8 0.00020 -0.00003 0.00077
Cl1 0.00068 -0.00017 -0.00081
Cl2 -0.00021 0.00107 -0.00084
Cl3 -0.00003 -0.00036 -0.00105
Cl4 0.00040 0.00130 0.00073
Cl5 -0.00068 -0.00181 0.00148
Cl6 0.00071 -0.00138 0.00068
Cl7 0.00450 -0.00062 -0.00033
Cl8 -0.00033 0.00062 -0.00088
Cl9 -0.00265 -0.00208 0.00230
Cl10 -0.00225 -0.00421 -0.00098
Cl11 -0.00425 -0.00468 -0.00055
Cl12 -0.00020 -0.00065 -0.00069
Cl13 -0.00153 0.00142 0.00102
Cl14 0.00251 -0.00748 0.00288
Cl15 -0.00019 -0.00153 0.00031
Cl16 0.00000 -0.00016 -0.00012
Cl17 -0.00008 0.00010 -0.00019
Cl18 0.00021 -0.00090 0.00108
Cl19 -0.00020 0.00098 -0.00014
Cl20 -0.00060 -0.00002 -0.00031
Cu1 0.00328 -0.00090 -0.00159
Ga1 0.00353 -0.00198 0.00197
Ag1 -0.00039 -0.00213 -0.00075
Cs1 -0.00112 -0.00155 0.00186
Cs2 -0.00004 0.00001 0.00012
Cs3 -0.00409 0.03197 -0.00395
Cs4 0.00086 0.00045 -0.00040
Cs5 -0.00078 -0.00130 0.00167
Cs6 0.00213 0.00138 -0.00107
Cs7 -0.00030 -0.00029 -0.00017
Cs8 0.00005 -0.00152 0.00130

Cs3 moved by -0.00428 -0.00310 0.01404
Li1 -0.00217 0.00121 0.00491
Na1 -0.00033 -0.00053 0.00242
Na2 0.00081 0.00044 0.00073
Na3 0.00089 0.00032 -0.00241
Na4 0.00286 -0.00060 0.00342
Na5 -0.00116 0.00050 0.00114
Na6 0.00024 0.00322 0.00220
Na7 0.00078 -0.00031 0.00074
Na8 0.00028 -0.00039 0.00215
Cl1 0.00097 0.00001 -0.00210
Cl2 -0.00083 0.00019 -0.00053
Cl3 -0.00051 0.00021 -0.00220
Cl4 0.00050 0.00105 0.00003
Cl5 -0.00077 -0.00203 0.00171
Cl6 0.00092 -0.00037 0.00474
Cl7 -0.00304 0.00035 0.00154
Cl8 -0.00017 0.00024 -0.00132
Cl9 -0.00766 -0.00286 0.00801
Cl10 -0.00118 -0.00058 0.00111
Cl11 -0.00125 -0.00133 0.00131
Cl12 0.00013 0.00007 -0.00059
Cl13 -0.00082 0.00064 0.00185
Cl14 0.00108 -0.00386 0.00312
Cl15 -0.00196 -0.00056 0.00588
Cl16 0.00056 -0.00114 -0.00023
Cl17 -0.00034 -0.00026 -0.00136
Cl18 -0.00139 -0.00073 0.00066
Cl19 -0.00020 0.00013 -0.00117
Cl20 -0.00007 0.00037 -0.00195
Cu1 0.00294 -0.00027 -0.00163
Ga1 0.00032 0.00161 0.00165
Ag1 -0.00019 -0.00102 -0.00125
Cs1 -0.00078 -0.00238 0.00119
Cs2 0.00010 0.00039 0.00139
Cs3 0.01398 0.00848 -0.03560
Cs4 0.00065 -0.00020 -0.00103
Cs5 -0.00086 -0.00190 0.00154
Cs6 -0.00176 0.00182 -0.00290
Cs7 -0.00058 0.00041 0.00150
Cs8 0.00005 -0.00034 0.00134

Cs3 moved by 0.00428 0.00310 -0.01404
Li1 0.00176 -0.00145 -0.00523
Na1 0.00007 0.00018 -0.00197
Na2 -0.00177 -0.00305 -0.00004
Na3 -0.00002 0.00104 0.00174
Na4 -0.00212 0.00114 -0.00208
Na5 0.00137 -0.00027 -0.00026
Na6 -0.00039 -0.00365 -0.00118
Na7 0.00060 -0.00040 -0.00093
Na8 0.00015 0.00009 -0.00148
Cl1 0.00030 -0.00021 0.00103
Cl2 0.00064 -0.00044 -0.00169
Cl3 0.00056 -0.00050 0.00083
Cl4 -0.00002 0.00077 0.00156
Cl5 -0.00023 0.00068 -0.00032
Cl6 0.00002 0.00055 -0.00469
Cl7 0.00426 0.00028 -0.00142
Cl8 -0.00048 0.00108 -0.00129
Cl9 0.00760 0.00246 -0.00725
Cl10 -0.00029 0.00002 -0.00137
Cl11 0.00152 0.00228 -0.00088
Cl12 -0.00020 -0.00050 0.00021
Cl13 -0.00184 0.00035 0.00032
Cl14 -0.00100 0.00335 -0.00414
Cl15 0.00133 0.00034 -0.00504
Cl16 0.00012 -0.00006 -0.00106
Cl17 0.00008 0.00053 0.00087
Cl18 0.00082 0.00091 -0.00015
Cl19 -0.00011 0.00054 0.00032
Cl20 -0.00117 0.00026 0.00191
Cu1 0.00327 -0.00087 -0.00149
Ga1 -0.00057 -0.00174 0.00308
Ag1 0.00072 -0.00010 0.00013
Cs1 -0.00065 0.00338 -0.00168
Cs2 -0.00026 -0.00001 -0.00055
Cs3 -0.01641 -0.00942 0.03410
Cs4 0.00030 0.00164 -0.00119
Cs5 0.00075 0.00186 -0.00093
Cs6 0.00182 -0.00089 0.00176
Cs7 -0.00013 -0.00020 -0.00083
Cs8 -0.00039 0.00006 0.00130

Cs4 moved by 0.01500 -0.00001 0.00000
Li1 0.00300 0.00056 0.00071
Na1 0.00081 -0.00016 0.00245
Na2 -0.00074 -0.00232 0.00031
Na3 0.00100 0.00090 -0.00013
Na4 0.00040 0.00029 0.00052
Na5 0.00003 0.00001 0.00041
Na6 0.00004 -0.00030 0.00072
Na7 0.00001 -0.00028 0.00028
Na8 0.00088 -0.00057 -0.00143
Cl1 -0.00036 -0.00042 -0.00002
Cl2 0.00239 0.00353 -0.00172
Cl3 0.00117 -0.00039 -0.00052
Cl4 0.00410 -0.00278 0.00421
Cl5 -0.00161 -0.00070 0.00052
Cl6 0.01095 -0.00720 -0.00244
Cl7 0.00118 -0.00030 0.00121
Cl8 0.00053 0.00054 -0.00132
Cl9 0.01626 0.00731 -0.00454
Cl10 -0.00075 -0.00057 -0.00074
Cl11 0.00045 0.00054 -0.00015
Cl12 0.00002 -0.00019 0.00007
Cl13 -0.00138 0.00124 0.00171
Cl14 -0.00025 -0.00015 -0.00041
Cl15 -0.00033 -0.00008 0.00001
Cl16 0.00027 -0.00061 -0.00114
Cl17 -0.00012 0.00053 0.00029
Cl18 -0.00032 0.00010 0.00058
Cl19 -0.00005 0.00034 -0.00061
Cl20 -0.00166 -0.00015 -0.00079
Cu1 0.00292 -0.00156 -0.00201
Ga1 -0.00081 0.00069 0.00391
Ag1 -0.00119 -0.00043 -0.00010
Cs1 0.00544 0.00052 0.00016
Cs2 -0.00103 0.00068 -0.00019
Cs3 0.00071 -0.00080 -0.00023
Cs4 -0.04149 0.00081 0.00002
Cs5 -0.00002 0.00004 0.00047
Cs6 -0.00046 0.00146 -0.00159
Cs7 0.00027 0.00000 0.00052
Cs8 -0.00024 -0.00012 0.00099

Cs4 moved by -0.01500 0.00001 0.00000
Li1 -0.00346 -0.00079 -0.00095
Na1 -0.00106 -0.00019 -0.00202
Na2 -0.00022 -0.00029 0.00038
Na3 -0.00012 0.00045 -0.00056
Na4 0.00031 0.00026 0.00082
Na5 0.00020 0.00021 0.00047
Na6 -0.00021 -0.00016 0.00031
Na7 0.00137 -0.00042 -0.00047
Na8 -0.00045 0.00026 0.00208
Cl1 0.00162 0.00022 -0.00104
Cl2 -0.00255 -0.00365 -0.00049
Cl3 -0.00112 0.00010 -0.00081
Cl4 -0.00373 0.00477 -0.00275
Cl5 0.00059 -0.00061 0.00093
Cl6 -0.00935 0.00692 0.00272
Cl7 0.00007 0.00090 -0.00109
Cl8 -0.00119 0.00077 -0.00128
Cl9 -0.01771 -0.00833 0.00594
Cl10 -0.00069 0.00002 0.00047
Cl11 -0.00017 0.00044 0.00060
Cl12 -0.00010 -0.00024 -0.00045
Cl13 -0.00128 -0.00026 0.00046
Cl14 0.00027 -0.00021 -0.00067
Cl15 -0.00017 -0.00013 0.00031
Cl16 0.00040 -0.00058 -0.00015
Cl17 -0.00014 -0.00026 -0.00078
Cl18 -0.00027 0.00008 -0.00011
Cl19 -0.00026 0.00033 -0.00024
Cl20 0.00042 0.00079 0.00076
Cu1 0.00330 0.00043 -0.00112
Ga1 0.00051 -0.00082 0.00081
Ag1 0.00172 -0.00072 -0.00104
Cs1 -0.00687 0.00048 -0.00065
Cs2 0.00086 -0.00032 0.00105
Cs3 -0.00280 -0.00014 -0.00153
Cs4 0.04291 0.00122 -0.00226
Cs5 -0.00008 -0.00006 0.00013
Cs6 0.00054 -0.00054 0.00044
Cs7 -0.00097 0.00021 0.00015
Cs8 -0.00010 -0.00015 0.00165

Cs4 moved by -0.00045 0.01499 -0.00001
Li1 -0.00033 0.00100 0.00015
Na1 -0.00009 -0.00151 -0.00012
Na2 -0.00105 0.00134 0.00038
Na3 0.00064 0.00131 0.00015
Na4 0.00035 0.00021 0.00088
Na5 0.00013 -0.00004 0.00005
Na6 -0.00007 -0.00044 0.00039
Na7 0.00086 0.00099 0.00146
Na8 -0.00017 -0.00038 0.00143
Cl1 0.00063 0.00058 -0.00027
Cl2 0.00418 0.00800 -0.00204
Cl3 -0.00026 0.00140 0.00115
Cl4 -0.00414 0.00582 -0.00337
Cl5 -0.00060 -0.00198 0.00083
Cl6 -0.00670 0.00497 0.00159
Cl7 0.00025 0.00361 -0.00253
Cl8 -0.00096 -0.00266 -0.00119
Cl9 0.00727 0.00309 -0.00144
Cl10 -0.00120 0.00022 -0.00047
Cl11 0.00016 -0.00092 0.00026
Cl12 0.00004 -0.00029 -0.00020
Cl13 -0.00063 -0.00041 0.00023
Cl14 -0.00007 -0.00065 -0.00056
Cl15 -0.00033 0.00009 0.00038
Cl16 0.00026 -0.00003 -0.00149
Cl17 0.00003 -0.00092 -0.00070
Cl18 -0.00031 0.00046 0.00064
Cl19 -0.00010 -0.00015 -0.00047
Cl20 -0.00089 0.00002 -0.00084
Cu1 0.00248 0.00226 -0.00114
Ga1 0.00065 -0.00300 0.00484
Ag1 0.00024 0.00310 0.00254
Cs1 -0.00050 -0.00120 -0.00010
Cs2 0.00041 0.00099 -0.00168
Cs3 -0.00136 -0.00020 -0.00192
Cs4 0.00140 -0.02831 0.00254
Cs5 -0.00003 0.00024 0.00057
Cs6 0.00057 0.00239 -0.00178
Cs7 -0.00053 0.00095 0.00019
Cs8 -0.00024 0.00006 0.00167

Cs4 moved by 0.00045 -0.01499 0.00001
Li1 -0.00012 -0.00119 -0.00037
Na1 -0.00016 0.00115 0.00058
Na2 0.00011 -0.00394 0.00030
Na3 0.00024 0.00004 -0.00083
Na4 0.00036 0.00034 0.00046
Na5 0.00009 0.00026 0.00083
Na6 -0.00009 -0.00002 0.00064
Na7 0.00052 -0.00169 -0.00167
Na8 0.00060 0.00008 -0.00075
Cl1 0.00064 -0.00077 -0.00081
Cl2 -0.00412 -0.00780 -0.00019
Cl3 0.00030 -0.00167 -0.00252
Cl4 0.00444 -0.00382 0.00480
Cl5 -0.00042 0.00065 0.00062
Cl6 0.00798 -0.00492 -0.00122
Cl7 0.00102 -0.00297 0.00270
Cl8 0.00031 0.00398 -0.00141
Cl9 -0.00794 -0.00362 0.00259
Cl10 -0.00026 -0.00076 0.00021
Cl11 0.00011 0.00189 0.00019
Cl12 -0.00011 -0.00015 -0.00019
Cl13 -0.00201 0.00140 0.00194
Cl14 0.00008 0.00028 -0.00053
Cl15 -0.00017 -0.00030 -0.00005
Cl16 0.00041 -0.00117 0.00018
Cl17 -0.00029 0.00118 0.00021
Cl18 -0.00028 -0.00028 -0.00017
Cl19 -0.00021 0.00081 -0.00038
Cl20 -0.00035 0.00060 0.00079
Cu1 0.00371 -0.00337 -0.00199
Ga1 -0.00092 0.00285 -0.00008
Ag1 0.00028 -0.00413 -0.00358
Cs1 -0.00092 0.00214 -0.00038
Cs2 -0.00056 -0.00062 0.00250
Cs3 -0.00072 -0.00072 0.00014
Cs4 -0.00067 0.02902 -0.00469
Cs5 -0.00007 -0.00026 0.00004
Cs6 -0.00051 -0.00146 0.00064
Cs7 -0.00018 -0.00074 0.00047
Cs8 -0.00010 -0.00033 0.00098

Cs4 moved by -0.00428 -0.00310 0.01404
Li1 -0.00153 -0.00067 -0.00144
Na1 0.00173 -0.00022 0.00131
Na2 -0.00036 -0.00133 -0.00047
Na3 0.00040 0.00076 -0.00088
Na4 0.00029 0.00011 0.00253
Na5 -0.00004 -0.00034 0.00203
Na6 0.00024 -0.00035 0.00140
Na7 0.00125 0.00147 0.00005
Na8 -0.00142 0.00071 0.00136
Cl1 0.00154 0.00023 -0.00129
Cl2 -0.00176 -0.00287 0.00051
Cl3 -0.00034 0.00133 0.00754
Cl4 0.00278 -0.00161 0.00469
Cl5 -0.00003 -0.00037 0.00141
Cl6 -0.00290 0.00234 0.00224
Cl7 0.00138 -0.00445 0.00774
Cl8 -0.00052 0.00116 -0.00025
Cl9 -0.01107 -0.00525 0.00415
Cl10 -0.00192 -0.00060 -0.00024
Cl11 -0.00031 0.00068 0.00062
Cl12 0.00035 -0.00025 -0.00141
Cl13 -0.00104 -0.00010 0.00188
Cl14 0.00011 -0.00016 -0.00125
Cl15 -0.00077 0.00024 -0.00117
Cl16 0.00032 -0.00068 -0.00297
Cl17 0.00023 -0.00013 -0.00048
Cl18 0.00003 0.00025 -0.00119
Cl19 -0.00044 0.00030 -0.00114
Cl20 -0.00110 -0.00011 0.00031
Cu1 0.00338 -0.00132 -0.00298
Ga1 0.00207 0.00422 0.00784
Ag1 0.00095 0.00053 -0.00147
Cs1 -0.00272 0.00094 -0.00200
Cs2 -0.00052 -0.00227 0.00253
Cs3 -0.00071 -0.00107 -0.00070
Cs4 0.01376 0.01023 -0.03294
Cs5 0.00011 0.00028 0.00112
Cs6 -0.00060 -0.00160 0.00025
Cs7 -0.00037 -0.00017 0.00049
Cs8 -0.00042 0.00012 0.00227

Cs4 moved by 0.00428 0.00310 -0.01404
Li1 0.00107 0.00046 0.00121
Na1 -0.00201 -0.00013 -0.00085
Na2 -0.00060 -0.00127 0.00116
Na3 0.00048 0.00058 0.00019
Na4 0.00041 0.00044 -0.00120
Na5 0.00027 0.00056 -0.00114
Na6 -0.00040 -0.00011 -0.00037
Na7 0.00012 -0.00218 -0.00024
Na8 0.00188 -0.00103 -0.00068
Cl1 -0.00029 -0.00043 0.00021
Cl2 0.00158 0.00268 -0.00269
Cl3 0.00037 -0.00176 -0.00946
Cl4 -0.00239 0.00351 -0.00314
Cl5 -0.00099 -0.00095 0.00004
Cl6 0.00396 -0.00223 -0.00180
Cl7 -0.00002 0.00489 -0.00713
Cl8 -0.00014 0.00015 -0.00235
Cl9 0.01022 0.00457 -0.00305
Cl10 0.00046 0.00005 -0.00001
Cl11 0.00058 0.00029 -0.00016
Cl12 -0.00043 -0.00019 0.00103
Cl13 -0.00161 0.00109 0.00030
Cl14 -0.00009 -0.00020 0.00017
Cl15 0.00027 -0.00044 0.00149
Cl16 0.00036 -0.00052 0.00167
Cl17 -0.00050 0.00039 -0.00001
Cl18 -0.00061 -0.00008 0.00166
Cl19 0.00014 0.00036 0.00029
Cl20 -0.00014 0.00074 -0.00037
Cu1 0.00284 0.00018 -0.00016
Ga1 -0.00230 -0.00426 -0.00301
Ag1 -0.00043 -0.00165 0.00032
Cs1 0.00128 0.00002 0.00152
Cs2 0.00037 0.00268 -0.00170
Cs3 -0.00138 0.00014 -0.00109
Cs4 -0.01255 -0.00852 0.03072
Cs5 -0.00020 -0.00031 -0.00051
Cs6 0.00067 0.00250 -0.00141
Cs7 -0.00033 0.00038 0.00018
Cs8 0.00008 -0.00039 0.00038

Cs5 moved by 0.01500 -0.00001 0.00000
Li1 -0.00018 -0.00004 -0.00025
Na1 -0.00073 -0.00001 0.00073
Na2 -0.00053 -0.00133 0.00023
Na3 0.00013 0.00020 -0.00283
Na4 0.00357 0.00202 0.00124
Na5 -0.00028 -0.00156 0.00037
Na6 -0.00016 -0.00108 0.00017
Na7 0.00183 -0.00028 0.00188
Na8 0.00118 -0.00083 -0.00190
Cl1 0.00085 0.00044 -0.00002
Cl2 0.00009 -0.00017 -0.00134
Cl3 -0.00102 -0.00063 -0.00130
Cl4 0.00032 0.00093 0.00064
Cl5 -0.00046 -0.00072 0.00116
Cl6 0.00058 0.00013 0.00047
Cl7 0.00095 -0.00002 -0.00014
Cl8 -0.00046 0.00063 -0.00150
Cl9 -0.00044 -0.00023 0.00063
Cl10 0.00071 0.00055 0.00052
Cl11 0.00144 0.00011 0.00096
Cl12 0.00881 -0.00534 -0.00121
Cl13 -0.00178 0.00055 0.00118
Cl14 0.01194 0.00256 -0.00680
Cl15 0.00156 0.00113 0.00022
Cl16 0.00147 0.00134 -0.00114
Cl17 -0.00142 -0.00047 0.00079
Cl18 -0.00115 0.00025 0.00020
Cl19 0.00290 -0.00160 0.00114
Cl20 0.00048 0.00009 0.00019
Cu1 0.00316 -0.00054 -0.00155
Ga1 -0.00181 0.00061 0.00305
Ag1 0.00041 -0.00047 -0.00015
Cs1 -0.00075 0.00047 -0.00049
Cs2 0.00055 0.00007 0.00058
Cs3 -0.00134 0.00026 -0.00168
Cs4 0.00051 0.00074 -0.00093
Cs5 -0.03513 0.00085 0.00483
Cs6 0.00146 0.00036 0.00024
Cs7 -0.00138 0.00041 0.00014
Cs8 0.00414 0.00065 0.00170

Cs5 moved by -0.01500 0.00001 0.00000
Li1 -0.00026 -0.00016 0.00002
Na1 0.00046 -0.00035 -0.00028
Na2 -0.00043 -0.00127 0.00046
Na3 0.00073 0.00113 0.00213
Na4 -0.00286 -0.00143 0.00010
Na5 0.00051 0.00181 0.00052
Na6 -0.00002 0.00061 0.00085
Na7 -0.00045 -0.00043 -0.00206
Na8 -0.00074 0.00054 0.00260
Cl1 0.00041 -0.00064 -0.00105
Cl2 -0.00029 -0.00008 -0.00087
Cl3 0.00107 0.00033 -0.00008
Cl4 0.00017 0.00089 0.00095
Cl5 -0.00057 -0.00060 0.00030
Cl6 0.00045 0.00001 -0.00005
Cl7 0.00032 0.00060 0.00028
Cl8 -0.00019 0.00068 -0.00110
Cl9 -0.00010 -0.00032 0.00049
Cl10 -0.00216 -0.00110 -0.00078
Cl11 -0.00115 0.00084 -0.00048
Cl12 -0.00948 0.00526 0.00088
Cl13 -0.00087 0.00044 0.00101
Cl14 -0.01126 -0.00274 0.00533
Cl15 -0.00206 -0.00133 0.00010
Cl16 -0.00079 -0.00255 -0.00018
Cl17 0.00116 0.00075 -0.00130
Cl18 0.00056 -0.00008 0.00027
Cl19 -0.00306 0.00212 -0.00190
Cl20 -0.00173 0.00053 -0.00026
Cu1 0.00305 -0.00060 -0.00158
Ga1 0.00154 -0.00072 0.00172
Ag1 0.00012 -0.00065 -0.00098
Cs1 -0.00068 0.00049 0.00000
Cs2 -0.00070 0.00030 0.00026
Cs3 -0.00075 -0.00118 -0.00010
Cs4 0.00044 0.00069 -0.00129
Cs5 0.03480 -0.00125 -0.00394
Cs6 -0.00138 0.00058 -0.00141
Cs7 0.00068 -0.00019 0.00052
Cs8 -0.00449 -0.00096 0.00093

Cs5 moved by -0.00045 0.01499 -0.00001
Li1 -0.00028 -0.00017 0.00004
Na1 0.00014 0.00087 0.00266
Na2 -0.00047 -0.00143 -0.00013
Na3 0.00022 -0.00047 0.00017
Na4 0.00180 0.00079 0.00066
Na5 -0.00128 0.00339 0.00034
Na6 -0.00067 0.00317 0.00045
Na7 0.00052 -0.00169 -0.00074
Na8 -0.00030 -0.00061 0.00159
Cl1 0.00107 -0.00131 -0.00132
Cl2 0.00003 0.00017 -0.00134
Cl3 -0.00042 -0.00008 -0.00165
Cl4 0.00029 0.00041 0.00064
Cl5 -0.00062 -0.00032 0.00117
Cl6 0.00057 0.00008 0.00021
Cl7 0.00060 -0.00246 0.00001
Cl8 -0.00030 0.00081 -0.00095
Cl9 -0.00038 -0.00052 0.00068
Cl10 -0.00057 -0.00135 -0.00130
Cl11 0.00001 0.00231 -0.00149
Cl12 -0.00543 0.00361 0.00012
Cl13 -0.00167 0.00079 0.00090
Cl14 0.00303 0.00193 -0.00180
Cl15 0.00082 0.00492 0.00080
Cl16 0.00182 0.00537 -0.00294
Cl17 -0.00026 0.00083 0.00020
Cl18 -0.00078 -0.00122 0.00030
Cl19 -0.00225 0.00295 -0.00170
Cl20 -0.00080 0.00187 0.00140
Cu1 0.00311 -0.00055 -0.00144
Ga1 0.00121 0.00364 0.00658
Ag1 0.00006 -0.00156 -0.00051
Cs1 -0.00078 0.00073 0.00011
Cs2 -0.00023 0.00113 0.00032
Cs3 -0.00040 0.00082 -0.00240
Cs4 0.00052 0.00096 -0.00074
Cs5 0.00205 -0.02825 0.00260
Cs6 -0.00032 0.00054 -0.00149
Cs7 0.00008 0.00093 -0.00177
Cs8 0.00023 -0.00105 0.00177

Cs5 moved by 0.00045 -0.01499 0.00001
Li1 -0.00017 -0.00003 -0.00028
Na1 -0.00039 -0.00122 -0.00218
Na2 -0.00048 -0.00117 0.00082
Na3 0.00065 0.00183 -0.00084
Na4 -0.00108 -0.00026 0.00066
Na5 0.00148 -0.00315 0.00054
Na6 0.00052 -0.00365 0.00058
Na7 0.00085 0.00099 0.00054
Na8 0.00074 0.00030 -0.00092
Cl1 0.00021 0.00112 0.00024
Cl2 -0.00022 -0.00042 -0.00087
Cl3 0.00046 -0.00020 0.00029
Cl4 0.00019 0.00141 0.00095
Cl5 -0.00041 -0.00100 0.00028
Cl6 0.00045 0.00006 0.00021
Cl7 0.00067 0.00305 0.00014
Cl8 -0.00036 0.00050 -0.00166
Cl9 -0.00016 -0.00003 0.00044
Cl10 -0.00089 0.00080 0.00106
Cl11 0.00026 -0.00136 0.00190
Cl12 0.00518 -0.00399 -0.00049
Cl13 -0.00098 0.00019 0.00128
Cl14 -0.00302 -0.00233 0.00072
Cl15 -0.00120 -0.00462 -0.00043
Cl16 -0.00127 -0.00702 0.00167
Cl17 -0.00001 -0.00057 -0.00068
Cl18 0.00019 0.00140 0.00018
Cl19 0.00208 -0.00241 0.00093
Cl20 -0.00044 -0.00127 -0.00145
Cu1 0.00310 -0.00059 -0.00169
Ga1 -0.00151 -0.00380 -0.00191
Ag1 0.00046 0.00045 -0.00062
Cs1 -0.00065 0.00023 -0.00059
Cs2 0.00007 -0.00076 0.00052
Cs3 -0.00167 -0.00175 0.00061
Cs4 0.00042 0.00047 -0.00150
Cs5 -0.00208 0.02834 -0.00212
Cs6 0.00038 0.00038 0.00034
Cs7 -0.00079 -0.00071 0.00246
Cs8 -0.00058 0.00081 0.00087

Cs5 moved by -0.00428 -0.00310 0.01404
Li1 -0.00071 -0.00034 0.00216
Na1 0.00056 0.00186 0.00023
Na2 -0.00065 -0.00160 0.00209
Na3 -0.00135 0.00177 0.00329
Na4 -0.00074 -0.00045 -0.00086
Na5 0.00048 0.00005 -0.00050
Na6 -0.00004 -0.00087 -0.00050
Na7 0.00220 -0.00049 0.00091
Na8 -0.00177 0.00105 0.00147
Cl1 0.00082 -0.00056 -0.00057
Cl2 0.00009 -0.00049 -0.00232
Cl3 -0.00041 -0.00078 -0.00058
Cl4 -0.00002 0.00087 0.00008
Cl5 -0.00006 -0.00030 -0.00104
Cl6 0.00097 0.00002 -0.00106
Cl7 0.00049 0.00001 0.00048
Cl8 -0.00060 0.00105 -0.00256
Cl9 -0.00025 -0.00021 -0.00062
Cl10 -0.00093 -0.00132 0.00002
Cl11 -0.00009 -0.00204 0.00595
Cl12 -0.00207 0.00076 0.00157
Cl13 -0.00140 0.00032 0.00062
Cl14 -0.00913 -0.00261 0.00545
Cl15 -0.00093 -0.00092 0.00170
Cl16 -0.00029 -0.00283 0.00207
Cl17 0.00122 0.00064 -0.00131
Cl18 0.00001 0.00041 0.00087
Cl19 0.00082 -0.00067 0.00202
Cl20 -0.00063 0.00139 0.00667
Cu1 0.00308 -0.00068 -0.00101
Ga1 0.00049 0.00135 -0.00027
Ag1 0.00096 0.00095 0.00062
Cs1 -0.00086 0.00073 0.00066
Cs2 -0.00016 -0.00019 0.00065
Cs3 -0.00189 -0.00222 0.00035
Cs4 0.00061 0.00092 -0.00033
Cs5 0.01357 0.00771 -0.02850
Cs6 0.00051 -0.00010 0.00003
Cs7 -0.00043 -0.00238 0.00253
Cs8 -0.00148 0.00018 -0.00045

Cs5 moved by 0.00428 0.00310 -0.01404
Li1 0.00026 0.00013 -0.00238
Na1 -0.00081 -0.00219 0.00021
Na2 -0.00031 -0.00100 -0.00141
Na3 0.00225 -0.00046 -0.00402
Na4 0.00144 0.00100 0.00220
Na5 -0.00025 0.00017 0.00138
Na6 -0.00013 0.00041 0.00153
Na7 -0.00081 -0.00022 -0.00112
Na8 0.00218 -0.00134 -0.00079
Cl1 0.00045 0.00037 -0.00049
Cl2 -0.00028 0.00025 0.00011
Cl3 0.00045 0.00049 -0.00078
Cl4 0.00050 0.00094 0.00152
Cl5 -0.00097 -0.00102 0.00249
Cl6 0.00006 0.00011 0.00148
Cl7 0.00077 0.00058 -0.00035
Cl8 -0.00005 0.00027 -0.00005
Cl9 -0.00029 -0.00034 0.00174
Cl10 -0.00052 0.00077 -0.00029
Cl11 0.00031 0.00314 -0.00596
Cl12 0.00198 -0.00118 -0.00197
Cl13 -0.00124 0.00067 0.00155
Cl14 0.00960 0.00235 -0.00670
Cl15 0.00043 0.00070 -0.00137
Cl16 0.00096 0.00161 -0.00342
Cl17 -0.00147 -0.00037 0.00082
Cl18 -0.00060 -0.00024 -0.00040
Cl19 -0.00108 0.00130 -0.00286
Cl20 -0.00060 -0.00067 -0.00623
Cu1 0.00314 -0.00046 -0.00212
Ga1 -0.00076 -0.00146 0.00505
Ag1 -0.00045 -0.00209 -0.00177
Cs1 -0.00056 0.00024 -0.00114
Cs2 0.00000 0.00056 0.00019
Cs3 -0.00018 0.00131 -0.00213
Cs4 0.00033 0.00052 -0.00190
Cs5 -0.01416 -0.00800 0.02932
Cs6 -0.00044 0.00103 -0.00118
Cs7 -0.00027 0.00256 -0.00185
Cs8 0.00115 -0.00045 0.00310

Cs6 moved by 0.01500 -0.00001 0.00000
Li1 0.00046 -0.00083 0.00140
Na1 -0.00014 -0.00027 0.00031
Na2 0.00126 -0.00145 -0.00099
Na3 0.00327 0.00191 -0.00017
Na4 0.00030 -0.00020 -0.00140
Na5 -0.00006 0.00065 0.00173
Na6 0.00031 -0.00036 0.00049
Na7 0.00066 -0.00018 -0.00050
Na8 0.00029 -0.00018 0.00058
Cl1 0.00056 -0.00012 -0.00070
Cl2 -0.00078 0.00013 -0.00031
Cl3 0.00013 -0.00013 -0.00046
Cl4 0.00044 0.00113 0.00082
Cl5 -0.00048 -0.00109 0.00020
Cl6 -0.00050 0.00014 0.00017
Cl7 0.00251 0.00196 0.00081
Cl8 0.00117 0.00033 -0.00319
Cl9 0.00253 -0.00473 0.00414
Cl10 -0.00192 -0.00029 -0.00011
Cl11 0.01451 -0.00395 -0.00026
Cl12 0.00143 -0.00024 0.00053
Cl13 0.00064 0.00152 0.00108
Cl14 0.00671 0.00295 -0.00492
Cl15 -0.00104 0.00003 0.00023
Cl16 0.00031 -0.00076 -0.00167
Cl17 -0.00029 0.00018 -0.00026
Cl18 0.00021 0.00081 0.00100
Cl19 -0.00029 0.00027 -0.00028
Cl20 -0.00056 0.00032 -0.00051
Cu1 0.00224 -0.00111 -0.00123
Ga1 0.00137 0.00151 0.00366
Ag1 -0.00043 -0.00305 -0.00194
Cs1 -0.00026 0.00022 -0.00002
Cs2 -0.00007 0.00014 0.00016
Cs3 0.00528 -0.00233 -0.00128
Cs4 -0.00003 0.00124 -0.00183
Cs5 0.00137 -0.00032 0.00119
Cs6 -0.03949 0.00556 0.00173
Cs7 -0.00052 0.00029 0.00078
Cs8 -0.00109 0.00029 0.00105

Cs6 moved by -0.01500 0.00001 0.00000
Li1 -0.00090 0.00064 -0.00163
Na1 -0.00012 -0.00007 0.00015
Na2 -0.00222 -0.00116 0.00165
Na3 -0.00240 -0.00059 -0.00052
Na4 0.00041 0.00075 0.00274
Na5 0.00027 -0.00043 -0.00084
Na6 -0.00047 -0.00010 0.00054
Na7 0.00072 -0.00053 0.00031
Na8 0.00015 -0.00012 0.00009
Cl1 0.00071 -0.00007 -0.00037
Cl2 0.00058 -0.00036 -0.00189
Cl3 -0.00009 -0.00016 -0.00090
Cl4 0.00005 0.00069 0.00077
Cl5 -0.00064 -0.00026 0.00119
Cl6 0.00152 -0.00002 0.00026
Cl7 -0.00116 -0.00123 -0.00064
Cl8 -0.00183 0.00098 0.00057
Cl9 -0.00307 0.00426 -0.00310
Cl10 0.00046 -0.00026 -0.00014
Cl11 -0.01337 0.00461 0.00068
Cl12 -0.00152 -0.00020 -0.00091
Cl13 -0.00328 -0.00051 0.00110
Cl14 -0.00703 -0.00352 0.00411
Cl15 0.00053 -0.00024 0.00008
Cl16 0.00036 -0.00044 0.00036
Cl17 0.00002 0.00008 -0.00023
Cl18 -0.00081 -0.00063 -0.00052
Cl19 -0.00002 0.00040 -0.00057
Cl20 -0.00068 0.00031 0.00045
Cu1 0.00397 -0.00001 -0.00188
Ga1 -0.00163 -0.00163 0.00110
Ag1 0.00094 0.00188 0.00080
Cs1 -0.00115 0.00074 -0.00046
Cs2 -0.00008 0.00023 0.00068
Cs3 -0.00744 0.00147 -0.00049
Cs4 0.00096 0.00019 -0.00040
Cs5 -0.00147 0.00029 -0.00056
Cs6 0.03916 -0.00434 -0.00300
Cs7 -0.00018 -0.00008 -0.00012
Cs8 0.00076 -0.00055 0.00159

Cs6 moved by -0.00045 0.01499 -0.00001
Li1 -0.00126 -0.00160 -0.00135
Na1 -0.00011 0.00007 0.00016
Na2 -0.00065 -0.00183 0.00063
Na3 0.00164 0.00132 -0.00015
Na4 0.00011 -0.00094 0.00101
Na5 0.00069 0.00002 0.00207
Na6 -0.00036 0.00023 0.00078
Na7 0.00077 -0.00068 -0.00006
Na8 0.00019 -0.00024 -0.00003
Cl1 0.00059 -0.00015 -0.00059
Cl2 0.00033 -0.00071 -0.00156
Cl3 -0.00001 0.00000 -0.00040
Cl4 0.00030 0.00005 0.00013
Cl5 -0.00025 0.00107 0.00053
Cl6 0.00071 0.00045 0.00072
Cl7 0.00311 0.00040 0.00078
Cl8 -0.00053 0.00254 0.00000
Cl9 -0.00506 0.01012 -0.00695
Cl10 -0.00058 -0.00125 0.00002
Cl11 -0.00506 0.00269 0.00036
Cl12 -0.00012 0.00110 -0.00062
Cl13 0.00010 0.00614 0.00240
Cl14 0.00326 0.00242 -0.00252
Cl15 -0.00026 0.00034 -0.00022
Cl16 0.00037 -0.00140 -0.00054
Cl17 -0.00006 0.00024 -0.00014
Cl18 0.00041 -0.00107 -0.00147
Cl19 -0.00025 0.00003 -0.00041
Cl20 -0.00059 0.00068 0.00057
Cu1 0.00231 0.00095 0.00139
Ga1 0.00005 0.00467 0.00194
Ag1 -0.00236 0.00134 0.00009
Cs1 -0.00085 0.00194 -0.00030
Cs2 -0.00018 0.00049 0.00083
Cs3 -0.00365 -0.00139 -0.00037
Cs4 0.00149 0.00266 -0.00256
Cs5 -0.00020 0.00008 -0.00034
Cs6 0.00620 -0.03274 0.00582
Cs7 -0.00022 0.00010 0.00065
Cs8 -0.00004 0.00185 -0.00028

Cs6 moved by 0.00045 -0.01499 0.00001
Li1 0.00081 0.00138 0.00112
Na1 -0.00015 -0.00042 0.00029
Na2 -0.00031 -0.00077 0.00006
Na3 -0.00078 0.00003 -0.00054
Na4 0.00061 0.00148 0.00031
Na5 -0.00047 0.00019 -0.00118
Na6 0.00019 -0.00069 0.00025
Na7 0.00061 -0.00003 -0.00014
Na8 0.00025 -0.00007 0.00070
Cl1 0.00068 -0.00004 -0.00048
Cl2 -0.00053 0.00045 -0.00065
Cl3 0.00006 -0.00028 -0.00095
Cl4 0.00018 0.00177 0.00147
Cl5 -0.00078 -0.00239 0.00092
Cl6 0.00032 -0.00031 -0.00030
Cl7 -0.00168 0.00038 -0.00059
Cl8 -0.00014 -0.00122 -0.00260
Cl9 0.00427 -0.01027 0.00768
Cl10 -0.00089 0.00070 -0.00027
Cl11 0.00541 -0.00171 0.00008
Cl12 0.00004 -0.00153 0.00025
Cl13 -0.00285 -0.00562 -0.00034
Cl14 -0.00330 -0.00278 0.00148
Cl15 -0.00024 -0.00054 0.00054
Cl16 0.00030 0.00020 -0.00078
Cl17 -0.00021 0.00002 -0.00035
Cl18 -0.00099 0.00126 0.00194
Cl19 -0.00005 0.00063 -0.00044
Cl20 -0.00065 -0.00005 -0.00062
Cu1 0.00392 -0.00213 -0.00459
Ga1 -0.00031 -0.00479 0.00283
Ag1 0.00295 -0.00251 -0.00124
Cs1 -0.00059 -0.00097 -0.00019
Cs2 0.00002 -0.00012 0.00001
Cs3 0.00154 0.00044 -0.00140
Cs4 -0.00053 -0.00122 0.00031
Cs5 0.00010 -0.00009 0.00095
Cs6 -0.00601 0.03362 -0.00647
Cs7 -0.00048 0.00011 0.00002
Cs8 -0.00031 -0.00211 0.00295

Cs6 moved by -0.00428 -0.00310 0.01404
Li1 0.00125 -0.00021 0.00145
Na1 -0.00005 -0.00015 0.00117
Na2 -0.00184 -0.00095 0.00091
Na3 -0.00048 0.00014 -0.00219
Na4 -0.00174 0.00130 0.00402
Na5 0.00131 0.00193 0.00123
Na6 -0.00057 0.00003 0.00055
Na7 0.00043 -0.00083 0.00176
Na8 0.00034 -0.00033 0.00217
Cl1 0.00033 -0.00051 -0.00163
Cl2 0.00013 -0.00043 -0.00089
Cl3 0.00046 -0.00011 -0.00217
Cl4 0.00002 0.00034 0.00010
Cl5 -0.00100 -0.00132 0.00200
Cl6 0.00068 0.00031 -0.00021
Cl7 0.00011 -0.00026 0.00067
Cl8 -0.00227 0.00166 0.00571
Cl9 0.00303 -0.00755 0.00690
Cl10 -0.00036 -0.00011 0.00032
Cl11 -0.00333 0.00144 0.00175
Cl12 0.00001 -0.00067 0.00366
Cl13 -0.00229 -0.00011 0.00280
Cl14 -0.00672 -0.00355 0.00555
Cl15 -0.00006 -0.00058 -0.00019
Cl16 0.00016 -0.00054 0.00003
Cl17 0.00013 0.00043 -0.00164
Cl18 0.00028 -0.00157 -0.00042
Cl19 0.00013 0.00046 -0.00149
Cl20 -0.00095 0.00056 -0.00146
Cu1 0.00354 0.00258 -0.00112
Ga1 -0.00063 -0.00027 0.00164
Ag1 0.00059 -0.00004 -0.00118
Cs1 -0.00024 0.00003 -0.00016
Cs2 -0.00034 0.00049 0.00161
Cs3 -0.00238 0.00073 -0.00312
Cs4 -0.00054 -0.00099 -0.00032
Cs5 0.00034 -0.00078 0.00083
Cs6 0.01264 0.01173 -0.03215
Cs7 -0.00001 0.00029 0.00133
Cs8 -0.00009 -0.00256 0.00219

Cs6 moved by 0.00428 0.00310 -0.01404
Li1 -0.00171 0.00001 -0.00168
Na1 -0.00021 -0.00019 -0.00071
Na2 0.00090 -0.00165 -0.00022
Na3 0.00136 0.00120 0.00150
Na4 0.00241 -0.00073 -0.00265
Na5 -0.00108 -0.00169 -0.00035
Na6 0.00040 -0.00049 0.00047
Na7 0.00095 0.00012 -0.00196
Na8 0.00009 0.00003 -0.00149
Cl1 0.00093 0.00031 0.00055
Cl2 -0.00033 0.00019 -0.00133
Cl3 -0.00041 -0.00018 0.00081
Cl4 0.00047 0.00148 0.00149
Cl5 -0.00003 0.00000 -0.00057
Cl6 0.00034 -0.00018 0.00062
Cl7 0.00115 0.00087 -0.00052
Cl8 0.00175 -0.00047 -0.00881
Cl9 -0.00373 0.00725 -0.00592
Cl10 -0.00109 -0.00043 -0.00058
Cl11 0.00362 -0.00049 -0.00127
Cl12 -0.00003 0.00020 -0.00369
Cl13 -0.00035 0.00114 -0.00062
Cl14 0.00635 0.00301 -0.00640
Cl15 -0.00044 0.00037 0.00051
Cl16 0.00052 -0.00066 -0.00132
Cl17 -0.00040 -0.00016 0.00114
Cl18 -0.00087 0.00173 0.00091
Cl19 -0.00043 0.00021 0.00064
Cl20 -0.00028 0.00007 0.00141
Cu1 0.00267 -0.00376 -0.00202
Ga1 0.00035 0.00014 0.00309
Ag1 -0.00007 -0.00107 0.00007
Cs1 -0.00119 0.00094 -0.00032
Cs2 0.00018 -0.00012 -0.00076
Cs3 0.00031 -0.00166 0.00133
Cs4 0.00149 0.00244 -0.00190
Cs5 -0.00044 0.00075 -0.00023
Cs6 -0.01219 -0.01069 0.03102
Cs7 -0.00070 -0.00008 -0.00066
Cs8 -0.00024 0.00226 0.00046

Cs7 moved by 0.01500 -0.00001 0.00000
Li1 -0.00137 -0.00068 -0.00013
Na1 -0.00057 -0.00117 -0.00012
Na2 0.00171 -0.00209 -0.00183
Na3 0.00036 0.00081 -0.00082
Na4 0.00062 0.00032 0.00072
Na5 -0.00008 0.00035 0.00093
Na6 0.00009 -0.00109 -0.00102
Na7 0.00385 0.00175 -0.00014
Na8 0.00009 -0.00121 0.00040
Cl1 0.00224 0.00176 -0.00009
Cl2 -0.00183 -0.00072 0.00045
Cl3 -0.00065 -0.00004 -0.00061
Cl4 0.00593 -0.00477 0.00375
Cl5 0.00031 -0.00118 -0.00042
Cl6 0.00042 0.00062 0.00076
Cl7 0.00063 0.00023 -0.00006
Cl8 -0.00189 -0.00004 -0.00236
Cl9 0.00006 -0.00022 0.00046
Cl10 -0.00049 -0.00021 0.00009
Cl11 -0.00012 0.00054 0.00032
Cl12 -0.00001 -0.00003 -0.00068
Cl13 -0.00099 0.00050 0.00061
Cl14 -0.00007 -0.00031 -0.00036
Cl15 -0.00005 0.00025 0.00046
Cl16 0.00094 -0.00035 0.00019
Cl17 0.00525 -0.00310 0.00031
Cl18 -0.00077 0.00018 0.00006
Cl19 0.00624 0.00174 -0.00475
Cl20 0.00098 0.00201 -0.00016
Cu1 0.00421 -0.00067 0.00039
Ga1 -0.00024 -0.00014 0.00307
Ag1 0.00091 -0.00074 -0.00080
Cs1 -0.00201 0.00091 -0.00070
Cs2 0.00454 0.00126 0.00068
Cs3 -0.00103 -0.00052 -0.00114
Cs4 0.00109 0.00056 -0.00098
Cs5 -0.00108 0.00039 0.00000
Cs6 -0.00013 0.00059 -0.00023
Cs7 -0.02800 0.00468 0.00172
Cs8 0.00091 -0.00014 0.00206

Cs7 moved by -0.01500 0.00001 0.00000
Li1 0.00093 0.00045 -0.00011
Na1 0.00030 0.00082 0.00057
Na2 -0.00267 -0.00050 0.00255
Na3 0.00052 0.00053 0.00013
Na4 0.00008 0.00023 0.00061
Na5 0.00031 -0.00012 -0.00004
Na6 -0.00026 0.00062 0.00203
Na7 -0.00246 -0.00241 -0.00006
Na8 0.00036 0.00093 0.00028
Cl1 -0.00098 -0.00198 -0.00099
Cl2 0.00163 0.00048 -0.00268
Cl3 0.00070 -0.00025 -0.00075
Cl4 -0.00524 0.00634 -0.00201
Cl5 -0.00132 -0.00015 0.00186
Cl6 0.00060 -0.00049 -0.00034
Cl7 0.00064 0.00036 0.00019
Cl8 0.00127 0.00136 -0.00024
Cl9 -0.00059 -0.00032 0.00066
Cl10 -0.00097 -0.00034 -0.00034
Cl11 0.00039 0.00043 0.00013
Cl12 -0.00008 -0.00040 0.00030
Cl13 -0.00166 0.00049 0.00157
Cl14 0.00009 -0.00005 -0.00072
Cl15 -0.00045 -0.00045 -0.00014
Cl16 -0.00025 -0.00084 -0.00148
Cl17 -0.00595 0.00362 -0.00085
Cl18 0.00018 0.00000 0.00043
Cl19 -0.00618 -0.00098 0.00361
Cl20 -0.00224 -0.00141 0.00010
Cu1 0.00202 -0.00048 -0.00349
Ga1 -0.00003 0.00003 0.00169
Ag1 -0.00039 -0.00039 -0.00033
Cs1 0.00059 0.00007 0.00021
Cs2 -0.00472 -0.00093 0.00016
Cs3 -0.00105 -0.00041 -0.00064
Cs4 -0.00015 0.00087 -0.00125
Cs5 0.00098 -0.00041 0.00062
Cs6 0.00020 0.00034 -0.00092
Cs7 0.02710 -0.00451 -0.00085
Cs8 -0.00125 -0.00013 0.00057

Cs7 moved by -0.00045 0.01499 -0.00001
Li1 -0.00071 0.00290 0.00354
Na1 -0.00101 0.00379 0.00036
Na2 -0.00149 -0.00169 0.00147
Na3 0.00032 -0.00005 -0.00028
Na4 0.00028 0.00072 0.00068
Na5 0.00041 0.00085 0.00195
Na6 -0.00076 -0.00060 0.00135
Na7 0.00258 0.00030 -0.00027
Na8 -0.00072 0.00265 0.00011
Cl1 0.00185 0.00414 0.00020
Cl2 -0.00043 0.00064 -0.00048
Cl3 -0.00043 -0.00143 -0.00068
Cl4 -0.00503 0.00707 -0.00128
Cl5 -0.00097 0.00178 0.00362
Cl6 0.00112 -0.00139 -0.00048
Cl7 0.00063 0.00012 -0.00008
Cl8 -0.00071 0.00197 -0.00220
Cl9 -0.00033 -0.00135 -0.00007
Cl10 -0.00066 -0.00019 0.00006
Cl11 0.00039 0.00081 0.00033
Cl12 0.00011 -0.00118 -0.00014
Cl13 -0.00149 0.00101 0.00169
Cl14 -0.00020 -0.00029 -0.00049
Cl15 0.00015 -0.00131 -0.00052
Cl16 0.00050 0.00009 -0.00014
Cl17 -0.00299 0.00300 -0.00054
Cl18 -0.00047 0.00008 -0.00009
Cl19 0.00148 0.00265 -0.00112
Cl20 0.00093 0.00963 0.00033
Cu1 0.00273 -0.00260 -0.00283
Ga1 -0.00023 0.00018 0.00319
Ag1 0.00022 -0.00094 -0.00083
Cs1 -0.00034 0.00264 -0.00287
Cs2 0.00079 -0.00093 0.00079
Cs3 -0.00115 -0.00008 -0.00050
Cs4 0.00035 0.00156 -0.00126
Cs5 0.00028 0.00080 -0.00206
Cs6 0.00022 0.00046 -0.00033
Cs7 0.00497 -0.03527 -0.00074
Cs8 -0.00021 -0.00054 0.00063

Cs7 moved by 0.00045 -0.01499 0.00001
Li1 0.00025 -0.00308 -0.00370
Na1 0.00077 -0.00416 0.00009
Na2 0.00053 -0.00093 -0.00080
Na3 0.00056 0.00139 -0.00041
Na4 0.00043 -0.00018 0.00065
Na5 -0.00020 -0.00062 -0.00109
Na6 0.00060 0.00016 -0.00032
Na7 -0.00118 -0.00103 0.00007
Na8 0.00113 -0.00295 0.00056
Cl1 -0.00072 -0.00477 -0.00134
Cl2 0.00023 -0.00090 -0.00173
Cl3 0.00047 0.00114 -0.00069
Cl4 0.00577 -0.00545 0.00300
Cl5 -0.00006 -0.00311 -0.00212
Cl6 -0.00007 0.00153 0.00089
Cl7 0.00064 0.00047 0.00021
Cl8 0.00006 -0.00065 -0.00040
Cl9 -0.00022 0.00080 0.00117
Cl10 -0.00079 -0.00036 -0.00032
Cl11 -0.00012 0.00016 0.00013
Cl12 -0.00019 0.00075 -0.00024
Cl13 -0.00116 -0.00002 0.00048
Cl14 0.00022 -0.00007 -0.00058
Cl15 -0.00066 0.00111 0.00086
Cl16 0.00018 -0.00128 -0.00116
Cl17 0.00261 -0.00269 0.00004
Cl18 -0.00012 0.00009 0.00057
Cl19 -0.00179 -0.00200 0.00027
Cl20 -0.00206 -0.00827 -0.00038
Cu1 0.00347 0.00148 -0.00030
Ga1 -0.00005 -0.00029 0.00158
Ag1 0.00031 -0.00018 -0.00030
Cs1 -0.00109 -0.00168 0.00242
Cs2 -0.00095 0.00133 0.00005
Cs3 -0.00093 -0.00085 -0.00127
Cs4 0.00060 -0.00013 -0.00096
Cs5 -0.00038 -0.00084 0.00265
Cs6 -0.00015 0.00047 -0.00082
Cs7 -0.00580 0.03534 0.00123
Cs8 -0.00013 0.00027 0.00202

Cs7 moved by -0.00428 -0.00310 0.01404
Li1 0.00026 0.00267 -0.00101
Na1 -0.00010 -0.00054 -0.00067
Na2 -0.00262 -0.00026 0.00086
Na3 -0.00002 0.00013 0.00155
Na4 0.00021 0.00030 0.00065
Na5 0.00050 0.00111 0.00040
Na6 -0.00128 0.00101 0.00231
Na7 -0.00068 -0.00152 -0.00168
Na8 0.00052 -0.00044 -0.00028
Cl1 0.00025 -0.00108 0.00072
Cl2 0.00171 0.00076 -0.00263
Cl3 0.00023 0.00016 -0.00014
Cl4 0.00289 -0.00170 0.00293
Cl5 -0.00228 0.00300 0.01099
Cl6 0.00090 -0.00034 0.00058
Cl7 0.00060 -0.00010 -0.00080
Cl8 -0.00099 0.00001 -0.00052
Cl9 -0.00070 -0.00039 0.00035
Cl10 -0.00039 -0.00013 -0.00137
Cl11 0.00035 0.00055 -0.00096
Cl12 -0.00040 0.00013 -0.00024
Cl13 -0.00195 0.00076 0.00004
Cl14 0.00031 0.00011 -0.00171
Cl15 -0.00004 -0.00061 -0.00002
Cl16 0.00102 0.00108 0.00323
Cl17 -0.00031 0.00017 0.00149
Cl18 -0.00028 -0.00035 0.00002
Cl19 -0.00581 -0.00113 0.00459
Cl20 -0.00168 -0.00267 0.00159
Cu1 0.00465 -0.00089 -0.00075
Ga1 -0.00023 -0.00054 0.00653
Ag1 0.00031 -0.00072 0.00042
Cs1 -0.00074 -0.00235 0.00139
Cs2 -0.00129 0.00051 -0.00136
Cs3 -0.00137 -0.00007 0.00026
Cs4 0.00049 0.00046 -0.00095
Cs5 0.00000 -0.00227 0.00257
Cs6 0.00047 0.00073 0.00046
Cs7 0.00761 0.00504 -0.03117
Cs8 -0.00010 -0.00056 0.00234

Cs7 moved by 0.00428 0.00310 -0.01404
Li1 -0.00070 -0.00286 0.00076
Na1 -0.00017 0.00020 0.00112
Na2 0.00164 -0.00233 -0.00019
Na3 0.00090 0.00122 -0.00223
Na4 0.00050 0.00026 0.00069
Na5 -0.00028 -0.00090 0.00050
Na6 0.00113 -0.00149 -0.00130
Na7 0.00206 0.00082 0.00150
Na8 -0.00008 0.00013 0.00095
Cl1 0.00102 0.00089 -0.00180
Cl2 -0.00188 -0.00100 0.00042
Cl3 -0.00018 -0.00045 -0.00123
Cl4 -0.00237 0.00350 -0.00136
Cl5 0.00117 -0.00407 -0.00897
Cl6 0.00013 0.00048 -0.00015
Cl7 0.00067 0.00070 0.00094
Cl8 0.00034 0.00130 -0.00206
Cl9 0.00016 -0.00015 0.00077
Cl10 -0.00107 -0.00042 0.00112
Cl11 -0.00007 0.00042 0.00141
Cl12 0.00032 -0.00057 -0.00015
Cl13 -0.00070 0.00024 0.00214
Cl14 -0.00029 -0.00048 0.00064
Cl15 -0.00046 0.00041 0.00033
Cl16 -0.00041 -0.00236 -0.00495
Cl17 0.00006 0.00009 -0.00199
Cl18 -0.00031 0.00053 0.00045
Cl19 0.00588 0.00187 -0.00568
Cl20 0.00044 0.00330 -0.00162
Cu1 0.00159 -0.00026 -0.00238
Ga1 -0.00005 0.00043 -0.00179
Ag1 0.00021 -0.00040 -0.00155
Cs1 -0.00068 0.00327 -0.00186
Cs2 0.00115 -0.00013 0.00220
Cs3 -0.00071 -0.00086 -0.00204
Cs4 0.00045 0.00097 -0.00129
Cs5 -0.00011 0.00228 -0.00197
Cs6 -0.00040 0.00019 -0.00162
Cs7 -0.00864 -0.00505 0.03193
Cs8 -0.00024 0.00029 0.00031

Cs8 moved by 0.01500 -0.00001 0.00000
Li1 -0.00019 -0.00015 -0.00008
Na1 0.00006 -0.00015 0.00019
Na2 -0.00044 -0.00126 0.00042
Na3 0.00153 0.00056 0.00110
Na4 -0.00021 -0.00077 0.00014
Na5 0.00011 -0.00043 0.00058
Na6 0.00257 0.00236 0.00048
Na7 0.00048 -0.00106 -0.00165
Na8 0.00012 0.00012 0.00083
Cl1 0.00060 -0.00004 -0.00086
Cl2 -0.00040 -0.00020 -0.00054
Cl3 0.00025 0.00012 -0.00036
Cl4 0.00019 0.00084 0.00095
Cl5 -0.00057 -0.00065 0.00041
Cl6 0.00042 0.00003 0.00010
Cl7 0.00038 0.00136 0.00041
Cl8 -0.00018 0.00067 -0.00108
Cl9 -0.00012 -0.00027 0.00052
Cl10 -0.00484 -0.00086 -0.00091
Cl11 -0.00055 0.00002 0.00043
Cl12 0.00151 0.00141 0.00032
Cl13 -0.00065 0.00041 0.00141
Cl14 0.00505 -0.00515 0.00161
Cl15 -0.00089 -0.00003 0.00020
Cl16 0.00325 -0.00260 0.00146
Cl17 0.00128 0.00019 -0.00010
Cl18 0.00132 0.00103 0.00027
Cl19 0.00624 0.00115 -0.00462
Cl20 -0.00106 0.00043 -0.00009
Cu1 0.00311 -0.00059 -0.00151
Ga1 0.00561 -0.00193 -0.00099
Ag1 0.00058 -0.00011 -0.00139
Cs1 -0.00065 0.00048 0.00000
Cs2 -0.00116 0.00053 -0.00001
Cs3 -0.00062 -0.00067 -0.00057
Cs4 0.00040 0.00064 -0.00142
Cs5 0.00427 0.00054 0.00034
Cs6 -0.00089 0.00057 -0.00075
Cs7 0.00073 0.00010 0.00075
Cs8 -0.02660 0.00338 0.00404

Cs8 moved by -0.01500 0.00001 0.00000
Li1 -0.00026 -0.00006 -0.00014
Na1 -0.00032 -0.00020 0.00026
Na2 -0.00052 -0.00134 0.00026
Na3 -0.00065 0.00079 -0.00180
Na4 0.00093 0.00133 0.00119
Na5 0.00011 0.00064 0.00031
Na6 -0.00274 -0.00286 0.00055
Na7 0.00090 0.00036 0.00147
Na8 0.00031 -0.00043 -0.00016
Cl1 0.00067 -0.00015 -0.00021
Cl2 0.00021 -0.00004 -0.00167
Cl3 -0.00020 -0.00041 -0.00101
Cl4 0.00029 0.00098 0.00063
Cl5 -0.00046 -0.00067 0.00104
Cl6 0.00061 0.00011 0.00032
Cl7 0.00089 -0.00076 -0.00027
Cl8 -0.00047 0.00065 -0.00153
Cl9 -0.00041 -0.00028 0.00059
Cl10 0.00337 0.00031 0.00066
Cl11 0.00082 0.00094 0.00003
Cl12 -0.00159 -0.00181 -0.00069
Cl13 -0.00198 0.00058 0.00079
Cl14 -0.00520 0.00503 -0.00279
Cl15 0.00039 -0.00018 0.00012
Cl16 -0.00233 0.00126 -0.00272
Cl17 -0.00155 0.00008 -0.00039
Cl18 -0.00190 -0.00085 0.00021
Cl19 -0.00692 -0.00056 0.00407
Cl20 -0.00018 0.00019 0.00004
Cu1 0.00310 -0.00055 -0.00161
Ga1 -0.00582 0.00177 0.00567
Ag1 -0.00006 -0.00100 0.00024
Cs1 -0.00078 0.00049 -0.00049
Cs2 0.00101 -0.00015 0.00084
Cs3 -0.00146 -0.00025 -0.00121
Cs4 0.00054 0.00079 -0.00081
Cs5 -0.00436 -0.00053 0.00028
Cs6 0.00096 0.00035 -0.00040
Cs7 -0.00144 0.00011 -0.00007
Cs8 0.02648 -0.00368 -0.00160

Cs8 moved by -0.00045 0.01499 -0.00001
Li1 -0.00020 0.00006 0.00003
Na1 -0.00019 0.00018 0.00027
Na2 -0.00052 -0.00139 0.00031
Na3 -0.00024 -0.00043 -0.00139
Na4 -0.00052 0.00432 0.00109
Na5 -0.00061 0.00269 0.00014
Na6 0.00254 0.00094 -0.00008
Na7 0.00016 -0.00081 0.00069
Na8 0.00049 0.00033 0.00190
Cl1 0.00079 -0.00098 -0.00059
Cl2 0.00001 0.00020 -0.00102
Cl3 0.00033 -0.00113 -0.00138
Cl4 0.00006 0.00090 0.00103
Cl5 -0.00050 -0.00061 0.00118
Cl6 0.00054 -0.00010 0.00004
Cl7 0.00086 -0.00028 -0.00036
Cl8 -0.00030 0.00087 -0.00111
Cl9 -0.00021 -0.00087 0.00038
Cl10 -0.00111 0.00027 -0.00077
Cl11 0.00019 0.00088 0.00080
Cl12 0.00106 0.00387 0.00072
Cl13 -0.00173 0.00109 0.00049
Cl14 -0.00533 0.00634 -0.00260
Cl15 -0.00070 -0.00145 0.00020
Cl16 -0.00094 0.00101 -0.00223
Cl17 -0.00016 0.00181 -0.00011
Cl18 0.00050 0.00416 0.00045
Cl19 0.00075 0.00246 -0.00077
Cl20 -0.00078 0.00039 -0.00039
Cu1 0.00311 -0.00069 -0.00163
Ga1 -0.00184 0.00027 0.00484
Ag1 0.00056 -0.00119 -0.00059
Cs1 -0.00075 0.00048 0.00002
Cs2 0.00023 0.00098 -0.00218
Cs3 -0.00097 0.00093 -0.00078
Cs4 0.00049 0.00092 -0.00078
Cs5 0.00062 -0.00094 0.00069
Cs6 0.00049 0.00245 -0.00259
Cs7 -0.00039 -0.00030 -0.00022
Cs8 0.00423 -0.02762 0.00632

Cs8 moved by 0.00045 -0.01499 0.00001
Li1 -0.00025 -0.00027 -0.00026
Na1 -0.00007 -0.00053 0.00019
Na2 -0.00043 -0.00121 0.00036
Na3 0.00112 0.00176 0.00070
Na4 0.00120 -0.00375 0.00026
Na5 0.00085 -0.00246 0.00075
Na6 -0.00274 -0.00139 0.00111
Na7 0.00122 0.00009 -0.00089
Na8 -0.00005 -0.00063 -0.00121
Cl1 0.00047 0.00079 -0.00049
Cl2 -0.00020 -0.00044 -0.00120
Cl3 -0.00028 0.00085 0.00000
Cl4 0.00042 0.00092 0.00056
Cl5 -0.00053 -0.00070 0.00028
Cl6 0.00049 0.00024 0.00038
Cl7 0.00040 0.00086 0.00050
Cl8 -0.00036 0.00044 -0.00148
Cl9 -0.00032 0.00031 0.00074
Cl10 -0.00036 -0.00083 0.00051
Cl11 0.00008 0.00009 -0.00035
Cl12 -0.00101 -0.00390 -0.00102
Cl13 -0.00091 -0.00010 0.00171
Cl14 0.00506 -0.00641 0.00138
Cl15 0.00021 0.00125 0.00012
Cl16 0.00169 -0.00224 0.00094
Cl17 -0.00010 -0.00154 -0.00037
Cl18 -0.00116 -0.00450 0.00002
Cl19 -0.00104 -0.00179 -0.00009
Cl20 -0.00047 0.00025 0.00034
Cu1 0.00311 -0.00045 -0.00149
Ga1 0.00158 -0.00035 -0.00009
Ag1 -0.00005 0.00006 -0.00053
Cs1 -0.00068 0.00050 -0.00050
Cs2 -0.00039 -0.00060 0.00305
Cs3 -0.00113 -0.00186 -0.00100
Cs4 0.00046 0.00052 -0.00144
Cs5 -0.00072 0.00090 -0.00008
Cs6 -0.00041 -0.00152 0.00141
Cs7 -0.00032 0.00051 0.00089
Cs8 -0.00438 0.02718 -0.00367

Cs8 moved by -0.00428 -0.00310 0.01404
Li1 -0.00001 -0.00010 0.00066
Na1 -0.00024 -0.00002 0.00035
Na2 -0.00056 -0.00152 0.00196
Na3 0.00132 0.00032 0.00028
Na4 0.00028 0.00009 -0.00024
Na5 0.00044 -0.00016 -0.00010
Na6 -0.00179 -0.00192 -0.00103
Na7 -0.00060 0.00082 0.00217
Na8 0.00068 0.00110 0.00044
Cl1 0.00021 0.00023 -0.00071
Cl2 0.00035 0.00003 -0.00273
Cl3 0.00027 -0.00066 -0.00103
Cl4 0.00052 0.00075 -0.00078
Cl5 -0.00087 -0.00022 -0.00037
Cl6 0.00038 -0.00036 -0.00070
Cl7 0.00065 -0.00081 0.00044
Cl8 0.00013 0.00117 -0.00283
Cl9 -0.00049 -0.00034 -0.00009
Cl10 0.00016 -0.00083 0.00090
Cl11 0.00073 0.00101 -0.00004
Cl12 -0.00039 -0.00090 0.00114
Cl13 -0.00004 0.00008 0.00647
Cl14 0.00172 -0.00221 0.00163
Cl15 -0.00004 0.00024 0.00069
Cl16 0.00052 -0.00097 0.00208
Cl17 -0.00045 0.00025 0.00154
Cl18 -0.00088 -0.00108 0.00156
Cl19 -0.00618 -0.00074 0.00498
Cl20 -0.00063 -0.00012 -0.00040
Cu1 0.00252 -0.00091 0.00027
Ga1 -0.00277 0.00218 0.00058
Ag1 -0.00202 -0.00082 0.00090
Cs1 -0.00024 0.00082 0.00074
Cs2 -0.00017 -0.00256 0.00316
Cs3 -0.00110 -0.00066 -0.00095
Cs4 0.00018 0.00101 -0.00018
Cs5 -0.00109 0.00046 -0.00135
Cs6 -0.00004 -0.00148 0.00035
Cs7 0.00004 -0.00044 0.00142
Cs8 0.00951 0.00926 -0.02119

Cs8 moved by 0.00428 0.00310 -0.01404
Li1 -0.00044 -0.00011 -0.00089
Na1 -0.00002 -0.00033 0.00009
Na2 -0.00040 -0.00108 -0.00128
Na3 -0.00045 0.00103 -0.00095
Na4 0.00043 0.00045 0.00156
Na5 -0.00022 0.00038 0.00099
Na6 0.00163 0.00146 0.00204
Na7 0.00196 -0.00151 -0.00235
Na8 -0.00024 -0.00140 0.00023
Cl1 0.00105 -0.00042 -0.00035
Cl2 -0.00055 -0.00028 0.00051
Cl3 -0.00023 0.00037 -0.00032
Cl4 -0.00004 0.00107 0.00237
Cl5 -0.00016 -0.00110 0.00182
Cl6 0.00065 0.00049 0.00111
Cl7 0.00061 0.00141 -0.00031
Cl8 -0.00079 0.00014 0.00022
Cl9 -0.00004 -0.00021 0.00120
Cl10 -0.00163 0.00028 -0.00117
Cl11 -0.00047 -0.00005 0.00048
Cl12 0.00031 0.00045 -0.00151
Cl13 -0.00264 0.00094 -0.00475
Cl14 -0.00171 0.00184 -0.00270
Cl15 -0.00046 -0.00045 -0.00036
Cl16 0.00014 -0.00022 -0.00342
Cl17 0.00021 0.00005 -0.00178
Cl18 0.00029 0.00125 -0.00110
Cl19 0.00548 0.00136 -0.00558
Cl20 -0.00061 0.00074 0.00036
Cu1 0.00369 -0.00023 -0.00340
Ga1 0.00254 -0.00232 0.00418
Ag1 0.00259 -0.00030 -0.00208
Cs1 -0.00119 0.00014 -0.00122
Cs2 0.00002 0.00289 -0.00229
Cs3 -0.00098 -0.00026 -0.00082
Cs4 0.00077 0.00042 -0.00205
Cs5 0.00098 -0.00048 0.00196
Cs6 0.00011 0.00243 -0.00149
Cs7 -0.00074 0.00065 -0.00075
Cs8 -0.00947 -0.00948 0.02383
```

### The stretched cell

Its vectors, as rows in Å, are:

```
 9.2447   0.0004  -0.0015
-0.3019  10.2750   0.0046
-3.7836  -2.7095  12.3844
```

It returned this stress in GPa, positive in tension:

```
 0.2097   0.0005  -0.0002
 0.0005   0.2091   0.0002
-0.0002   0.0002   0.2083
```

So its pressure is -0.2092 GPa from the relaxed cell's 0.0001, at a volume +1.20% from it. The largest force left on an atom is 3.5 meV/Å. Its displaced cells returned these forces in eV/Å, with the shifts in Å:

```
at rest
Li1 -0.00019 -0.00010 -0.00008
Na1 -0.00013 -0.00016 0.00028
Na2 -0.00047 -0.00127 0.00034
Na3 0.00039 0.00059 -0.00041
Na4 0.00034 0.00026 0.00062
Na5 0.00006 0.00012 0.00038
Na6 -0.00008 -0.00022 0.00053
Na7 0.00062 -0.00033 -0.00009
Na8 0.00021 -0.00015 0.00036
Cl1 0.00060 -0.00008 -0.00056
Cl2 -0.00001 -0.00011 -0.00100
Cl3 0.00004 -0.00015 -0.00066
Cl4 0.00024 0.00091 0.00081
Cl5 -0.00046 -0.00058 0.00080
Cl6 0.00048 0.00010 0.00022
Cl7 0.00060 0.00020 0.00006
Cl8 -0.00037 0.00063 -0.00132
Cl9 -0.00029 -0.00032 0.00052
Cl10 -0.00063 -0.00023 -0.00015
Cl11 0.00015 0.00055 0.00023
Cl12 -0.00002 -0.00023 -0.00019
Cl13 -0.00150 0.00045 0.00101
Cl14 0.00002 -0.00020 -0.00054
Cl15 -0.00026 -0.00010 0.00015
Cl16 0.00031 -0.00062 -0.00052
Cl17 -0.00009 0.00014 -0.00026
Cl18 -0.00029 0.00001 0.00007
Cl19 -0.00015 0.00033 -0.00042
Cl20 -0.00056 0.00030 0.00004
Cu1 0.00311 -0.00054 -0.00153
Ga1 -0.00022 0.00004 0.00228
Ag1 0.00033 -0.00056 -0.00055
Cs1 -0.00068 0.00046 -0.00020
Cs2 -0.00010 0.00021 0.00041
Cs3 -0.00088 -0.00050 -0.00085
Cs4 0.00045 0.00075 -0.00112
Cs5 -0.00004 -0.00008 0.00029
Cs6 -0.00008 0.00054 -0.00057
Cs7 -0.00032 0.00005 0.00035
Cs8 -0.00017 -0.00011 0.00130

Li1 moved by 0.01500 0.00000 0.00000
Li1 -0.03460 -0.00897 -0.00264
Na1 0.00007 0.00089 -0.00038
Na2 0.00250 0.00217 -0.00025
Na3 0.00054 0.00080 -0.00077
Na4 0.00031 0.00023 0.00072
Na5 0.00008 0.00020 0.00047
Na6 -0.00012 -0.00024 0.00046
Na7 0.00233 -0.00036 -0.00084
Na8 0.00002 -0.00081 0.00389
Cl1 0.00111 0.00019 -0.00101
Cl2 -0.00029 0.00002 -0.00086
Cl3 -0.00104 -0.00013 -0.00094
Cl4 0.00023 0.00092 0.00083
Cl5 0.00304 0.00144 0.00000
Cl6 0.01335 -0.00298 0.00017
Cl7 0.00028 0.00018 0.00025
Cl8 -0.00215 0.00168 -0.00153
Cl9 0.01127 0.00831 0.01058
Cl10 -0.00059 -0.00015 -0.00001
Cl11 -0.00030 0.00019 0.00063
Cl12 0.00013 -0.00021 -0.00045
Cl13 -0.00109 0.00034 0.00118
Cl14 0.00014 -0.00024 -0.00040
Cl15 -0.00034 -0.00029 0.00038
Cl16 0.00036 -0.00057 -0.00045
Cl17 -0.00071 -0.00080 -0.00161
Cl18 -0.00026 -0.00002 -0.00015
Cl19 -0.00041 0.00050 -0.00027
Cl20 0.00473 0.00066 -0.00470
Cu1 0.00272 -0.00109 -0.00142
Ga1 -0.00013 -0.00006 0.00219
Ag1 0.00053 -0.00051 -0.00055
Cs1 -0.00273 -0.00025 -0.00080
Cs2 0.00018 0.00021 0.00047
Cs3 -0.00192 -0.00082 -0.00326
Cs4 0.00367 0.00074 -0.00153
Cs5 0.00001 -0.00013 -0.00024
Cs6 0.00064 -0.00045 0.00092
Cs7 -0.00144 -0.00050 0.00038
Cs8 -0.00014 -0.00009 0.00154

Li1 moved by -0.01500 0.00000 0.00000
Li1 0.03547 0.00768 0.00203
Na1 -0.00034 -0.00121 0.00093
Na2 -0.00348 -0.00475 0.00093
Na3 0.00025 0.00038 -0.00007
Na4 0.00036 0.00028 0.00051
Na5 0.00005 0.00004 0.00029
Na6 -0.00003 -0.00020 0.00061
Na7 -0.00109 -0.00029 0.00064
Na8 0.00041 0.00053 -0.00320
Cl1 0.00008 -0.00035 -0.00011
Cl2 0.00025 -0.00024 -0.00114
Cl3 0.00112 -0.00018 -0.00038
Cl4 0.00026 0.00091 0.00079
Cl5 -0.00392 -0.00246 0.00154
Cl6 -0.01375 0.00371 0.00036
Cl7 0.00093 0.00022 -0.00013
Cl8 0.00138 -0.00040 -0.00111
Cl9 -0.01167 -0.00855 -0.00910
Cl10 -0.00067 -0.00032 -0.00029
Cl11 0.00060 0.00091 -0.00018
Cl12 -0.00018 -0.00024 0.00006
Cl13 -0.00189 0.00057 0.00084
Cl14 -0.00010 -0.00016 -0.00068
Cl15 -0.00017 0.00008 -0.00009
Cl16 0.00026 -0.00067 -0.00058
Cl17 0.00053 0.00109 0.00111
Cl18 -0.00032 0.00003 0.00030
Cl19 0.00013 0.00015 -0.00056
Cl20 -0.00590 -0.00003 0.00472
Cu1 0.00349 -0.00001 -0.00163
Ga1 -0.00030 0.00014 0.00237
Ag1 0.00014 -0.00060 -0.00056
Cs1 0.00139 0.00116 0.00040
Cs2 -0.00039 0.00021 0.00034
Cs3 0.00018 -0.00018 0.00157
Cs4 -0.00277 0.00077 -0.00071
Cs5 -0.00008 -0.00002 0.00083
Cs6 -0.00079 0.00154 -0.00205
Cs7 0.00080 0.00062 0.00033
Cs8 -0.00021 -0.00013 0.00105

Li1 moved by -0.00044 0.01499 0.00001
Li1 -0.00744 -0.04632 -0.00369
Na1 0.00033 0.00047 -0.00097
Na2 0.00256 -0.00242 0.00047
Na3 0.00116 0.00222 -0.00229
Na4 0.00032 0.00005 0.00040
Na5 0.00009 0.00013 0.00032
Na6 -0.00015 -0.00004 0.00066
Na7 0.00068 -0.00105 0.00009
Na8 -0.00044 -0.00070 -0.00129
Cl1 0.00069 -0.00105 0.00010
Cl2 -0.00055 -0.00163 -0.00106
Cl3 0.00013 -0.00015 -0.00015
Cl4 0.00018 -0.00030 0.00080
Cl5 0.00149 0.01833 -0.00561
Cl6 -0.00345 0.00619 0.00018
Cl7 0.00046 -0.00037 -0.00031
Cl8 0.00090 0.00092 -0.00132
Cl9 0.00796 0.01209 0.01016
Cl10 -0.00044 -0.00062 -0.00027
Cl11 -0.00065 0.00069 0.00088
Cl12 0.00001 -0.00004 -0.00001
Cl13 -0.00094 -0.00040 0.00138
Cl14 0.00010 0.00011 0.00024
Cl15 -0.00025 -0.00006 0.00014
Cl16 0.00031 -0.00078 -0.00081
Cl17 -0.00077 0.00081 -0.00080
Cl18 -0.00027 -0.00012 -0.00018
Cl19 -0.00005 0.00041 -0.00063
Cl20 -0.00047 0.00485 -0.00058
Cu1 0.00245 0.00034 -0.00126
Ga1 -0.00029 0.00079 0.00244
Ag1 0.00033 -0.00042 -0.00078
Cs1 -0.00173 0.00595 0.00051
Cs2 -0.00007 0.00074 0.00060
Cs3 -0.00133 -0.00232 0.00006
Cs4 0.00101 0.00184 -0.00125
Cs5 0.00002 -0.00015 0.00005
Cs6 -0.00078 -0.00091 -0.00123
Cs7 -0.00088 0.00288 0.00370
Cs8 -0.00022 0.00004 0.00131

Li1 moved by 0.00044 -0.01499 -0.00001
Li1 0.00717 0.04745 0.00216
Na1 -0.00058 -0.00079 0.00150
Na2 -0.00353 -0.00011 0.00020
Na3 -0.00037 -0.00105 0.00147
Na4 0.00036 0.00046 0.00083
Na5 0.00004 0.00010 0.00043
Na6 -0.00001 -0.00040 0.00040
Na7 0.00055 0.00040 -0.00027
Na8 0.00087 0.00039 0.00201
Cl1 0.00052 0.00089 -0.00121
Cl2 0.00053 0.00141 -0.00093
Cl3 -0.00005 -0.00015 -0.00117
Cl4 0.00030 0.00212 0.00081
Cl5 -0.00269 -0.02105 0.00799
Cl6 0.00427 -0.00598 0.00027
Cl7 0.00075 0.00077 0.00044
Cl8 -0.00166 0.00032 -0.00131
Cl9 -0.00816 -0.01251 -0.00865
Cl10 -0.00082 0.00015 -0.00003
Cl11 0.00096 0.00041 -0.00043
Cl12 -0.00006 -0.00041 -0.00038
Cl13 -0.00205 0.00130 0.00064
Cl14 -0.00006 -0.00051 -0.00133
Cl15 -0.00026 -0.00014 0.00015
Cl16 0.00031 -0.00045 -0.00022
Cl17 0.00058 -0.00055 0.00029
Cl18 -0.00031 0.00013 0.00032
Cl19 -0.00024 0.00024 -0.00020
Cl20 -0.00068 -0.00427 0.00078
Cu1 0.00377 -0.00142 -0.00179
Ga1 -0.00014 -0.00071 0.00212
Ag1 0.00034 -0.00070 -0.00032
Cs1 0.00036 -0.00495 -0.00088
Cs2 -0.00013 -0.00032 0.00021
Cs3 -0.00042 0.00132 -0.00177
Cs4 -0.00011 -0.00035 -0.00099
Cs5 -0.00010 0.00000 0.00054
Cs6 0.00063 0.00201 0.00009
Cs7 0.00024 -0.00281 -0.00305
Cs8 -0.00013 -0.00026 0.00128

Li1 moved by -0.00429 -0.00307 0.01404
Li1 0.00904 0.00936 -0.04617
Na1 -0.00122 -0.00342 0.00096
Na2 -0.00272 -0.00188 -0.00086
Na3 -0.00012 -0.00029 0.00104
Na4 0.00030 0.00013 0.00134
Na5 0.00018 -0.00015 0.00102
Na6 -0.00010 -0.00011 0.00117
Na7 -0.00187 0.00052 -0.00032
Na8 0.00351 -0.00112 0.00059
Cl1 -0.00011 0.00098 -0.00046
Cl2 0.00076 0.00025 -0.00071
Cl3 0.00138 0.00056 -0.00038
Cl4 0.00041 0.00123 0.00178
Cl5 -0.00283 -0.01194 0.00936
Cl6 -0.00335 0.00009 0.00490
Cl7 0.00070 -0.00011 -0.00037
Cl8 -0.00012 -0.00004 0.00000
Cl9 0.00353 0.00398 0.01023
Cl10 -0.00052 -0.00038 -0.00060
Cl11 0.00067 0.00103 -0.00053
Cl12 -0.00053 -0.00003 -0.00119
Cl13 -0.00217 0.00070 0.00076
Cl14 0.00016 0.00011 -0.00183
Cl15 0.00004 0.00055 -0.00111
Cl16 0.00024 -0.00067 -0.00165
Cl17 -0.00091 -0.00042 0.00034
Cl18 -0.00032 -0.00003 -0.00053
Cl19 0.00033 -0.00059 -0.00112
Cl20 -0.00598 -0.00176 0.01824
Cu1 0.00376 -0.00061 -0.00206
Ga1 -0.00028 0.00023 0.00330
Ag1 0.00038 -0.00073 -0.00053
Cs1 -0.00048 0.00016 -0.00164
Cs2 -0.00009 0.00022 0.00001
Cs3 -0.00284 0.00030 0.00395
Cs4 0.00018 0.00080 -0.00200
Cs5 -0.00021 0.00009 0.00273
Cs6 0.00124 0.00004 0.00078
Cs7 0.00009 0.00296 -0.00046
Cs8 -0.00015 -0.00002 0.00202

Li1 moved by 0.00429 0.00307 -0.01404
Li1 -0.01002 -0.00915 0.04772
Na1 0.00097 0.00313 -0.00041
Na2 0.00177 -0.00065 0.00153
Na3 0.00090 0.00146 -0.00187
Na4 0.00038 0.00038 -0.00010
Na5 -0.00005 0.00038 -0.00027
Na6 -0.00005 -0.00033 -0.00010
Na7 0.00313 -0.00117 0.00015
Na8 -0.00311 0.00084 0.00013
Cl1 0.00132 -0.00115 -0.00066
Cl2 -0.00079 -0.00048 -0.00128
Cl3 -0.00131 -0.00086 -0.00095
Cl4 0.00008 0.00060 -0.00017
Cl5 0.00185 0.01013 -0.00759
Cl6 0.00434 0.00010 -0.00450
Cl7 0.00051 0.00050 0.00050
Cl8 -0.00062 0.00129 -0.00264
Cl9 -0.00401 -0.00454 -0.00923
Cl10 -0.00073 -0.00009 0.00031
Cl11 -0.00036 0.00008 0.00099
Cl12 0.00049 -0.00042 0.00081
Cl13 -0.00082 0.00021 0.00127
Cl14 -0.00013 -0.00051 0.00075
Cl15 -0.00055 -0.00076 0.00140
Cl16 0.00038 -0.00057 0.00063
Cl17 0.00073 0.00069 -0.00087
Cl18 -0.00026 0.00004 0.00067
Cl19 -0.00062 0.00125 0.00028
Cl20 0.00543 0.00252 -0.02005
Cu1 0.00246 -0.00047 -0.00100
Ga1 -0.00015 -0.00015 0.00125
Ag1 0.00028 -0.00040 -0.00058
Cs1 -0.00087 0.00075 0.00124
Cs2 -0.00012 0.00020 0.00080
Cs3 0.00106 -0.00128 -0.00557
Cs4 0.00072 0.00069 -0.00024
Cs5 0.00013 -0.00025 -0.00216
Cs6 -0.00138 0.00105 -0.00193
Cs7 -0.00074 -0.00286 0.00118
Cs8 -0.00020 -0.00020 0.00057

Na1 moved by 0.01500 0.00000 0.00000
Li1 0.00002 0.00036 -0.00110
Na1 -0.02573 -0.00435 0.00088
Na2 -0.00024 -0.00129 0.00045
Na3 0.00037 0.00050 -0.00056
Na4 0.00158 0.00022 -0.00219
Na5 0.00063 -0.00016 0.00293
Na6 -0.00042 0.00012 0.00006
Na7 -0.00009 -0.00259 0.00021
Na8 0.00455 0.00170 0.00029
Cl1 0.00782 -0.00185 -0.00060
Cl2 -0.00058 -0.00010 -0.00096
Cl3 0.00448 -0.00095 -0.00070
Cl4 0.00247 0.00259 0.00227
Cl5 -0.00047 -0.00066 0.00109
Cl6 -0.00063 -0.00023 0.00051
Cl7 0.00061 0.00010 -0.00015
Cl8 -0.00030 0.00062 -0.00147
Cl9 0.00036 -0.00036 0.00080
Cl10 -0.00070 -0.00023 -0.00002
Cl11 0.00010 0.00056 0.00019
Cl12 -0.00130 -0.00069 -0.00054
Cl13 -0.00129 0.00052 0.00065
Cl14 0.00009 -0.00010 -0.00022
Cl15 0.00208 -0.00006 -0.00035
Cl16 0.00039 -0.00034 -0.00133
Cl17 -0.00092 0.00054 -0.00029
Cl18 -0.00079 -0.00023 0.00042
Cl19 0.00024 0.00030 -0.00040
Cl20 0.00297 0.00503 -0.00083
Cu1 0.00344 -0.00008 -0.00082
Ga1 -0.00012 0.00015 0.00283
Ag1 0.00048 -0.00060 -0.00054
Cs1 -0.00064 -0.00020 -0.00269
Cs2 0.00256 0.00163 0.00040
Cs3 -0.00084 -0.00044 -0.00104
Cs4 0.00133 0.00081 0.00112
Cs5 -0.00066 0.00017 0.00089
Cs6 -0.00009 0.00056 -0.00049
Cs7 -0.00077 -0.00082 0.00006
Cs8 0.00002 -0.00016 0.00122

Na1 moved by -0.01500 0.00000 0.00000
Li1 -0.00039 -0.00056 0.00092
Na1 0.02568 0.00395 -0.00046
Na2 -0.00071 -0.00125 0.00023
Na3 0.00042 0.00068 -0.00027
Na4 -0.00090 0.00030 0.00340
Na5 -0.00051 0.00040 -0.00220
Na6 0.00025 -0.00057 0.00101
Na7 0.00132 0.00192 -0.00038
Na8 -0.00415 -0.00202 0.00043
Cl1 -0.00747 0.00201 -0.00053
Cl2 0.00056 -0.00013 -0.00104
Cl3 -0.00374 0.00043 -0.00062
Cl4 -0.00201 -0.00076 -0.00064
Cl5 -0.00045 -0.00050 0.00050
Cl6 0.00159 0.00043 -0.00009
Cl7 0.00059 0.00030 0.00028
Cl8 -0.00044 0.00064 -0.00116
Cl9 -0.00094 -0.00028 0.00024
Cl10 -0.00056 -0.00023 -0.00028
Cl11 0.00021 0.00054 0.00027
Cl12 0.00125 0.00025 0.00016
Cl13 -0.00170 0.00039 0.00138
Cl14 -0.00005 -0.00030 -0.00085
Cl15 -0.00260 -0.00017 0.00077
Cl16 0.00022 -0.00090 0.00030
Cl17 0.00073 -0.00027 -0.00023
Cl18 0.00022 0.00024 -0.00027
Cl19 -0.00053 0.00036 -0.00044
Cl20 -0.00405 -0.00444 0.00090
Cu1 0.00278 -0.00101 -0.00225
Ga1 -0.00031 -0.00007 0.00173
Ag1 0.00018 -0.00052 -0.00056
Cs1 -0.00070 0.00113 0.00231
Cs2 -0.00276 -0.00118 0.00041
Cs3 -0.00092 -0.00056 -0.00065
Cs4 -0.00043 0.00069 -0.00335
Cs5 0.00059 -0.00031 -0.00031
Cs6 -0.00006 0.00053 -0.00066
Cs7 0.00013 0.00093 0.00064
Cs8 -0.00037 -0.00006 0.00137

Na1 moved by -0.00044 0.01499 0.00001
Li1 0.00085 0.00055 -0.00308
Na1 -0.00336 -0.03740 -0.00075
Na2 -0.00028 -0.00084 0.00016
Na3 0.00035 0.00090 -0.00025
Na4 0.00021 -0.00059 0.00154
Na5 -0.00042 -0.00037 -0.00051
Na6 0.00025 0.00053 -0.00086
Na7 -0.00136 0.00190 -0.00030
Na8 0.00173 -0.00107 0.00048
Cl1 -0.00189 0.00372 -0.00064
Cl2 -0.00027 -0.00032 -0.00131
Cl3 -0.00030 0.00303 -0.00071
Cl4 0.00235 0.00747 0.00488
Cl5 -0.00053 -0.00145 0.00123
Cl6 -0.00018 0.00049 0.00103
Cl7 0.00062 0.00035 0.00018
Cl8 -0.00042 -0.00084 -0.00098
Cl9 -0.00028 0.00018 0.00183
Cl10 -0.00065 -0.00025 -0.00025
Cl11 0.00002 0.00037 -0.00002
Cl12 -0.00020 0.00023 -0.00066
Cl13 -0.00128 0.00014 -0.00002
Cl14 0.00014 -0.00019 -0.00089
Cl15 -0.00020 0.00269 -0.00188
Cl16 0.00038 -0.00104 -0.00018
Cl17 -0.00047 -0.00090 -0.00024
Cl18 -0.00041 0.00019 0.00040
Cl19 -0.00004 -0.00150 -0.00050
Cl20 0.00390 0.01768 -0.00230
Cu1 0.00328 0.00170 0.00019
Ga1 -0.00018 -0.00019 0.00213
Ag1 0.00055 -0.00035 -0.00033
Cs1 -0.00146 -0.00055 0.00095
Cs2 0.00131 0.00088 0.00011
Cs3 -0.00074 -0.00058 -0.00120
Cs4 0.00044 -0.00056 -0.00155
Cs5 0.00013 0.00095 0.00273
Cs6 -0.00018 0.00078 -0.00053
Cs7 -0.00129 0.00400 0.00054
Cs8 -0.00016 0.00025 0.00155

Na1 moved by 0.00044 -0.01499 -0.00001
Li1 -0.00124 -0.00075 0.00292
Na1 0.00345 0.03812 0.00055
Na2 -0.00067 -0.00170 0.00051
Na3 0.00043 0.00028 -0.00058
Na4 0.00046 0.00111 -0.00030
Na5 0.00056 0.00059 0.00127
Na6 -0.00040 -0.00097 0.00190
Na7 0.00262 -0.00257 0.00013
Na8 -0.00132 0.00079 0.00024
Cl1 0.00300 -0.00387 -0.00048
Cl2 0.00024 0.00010 -0.00068
Cl3 0.00041 -0.00335 -0.00060
Cl4 -0.00170 -0.00525 -0.00286
Cl5 -0.00038 0.00029 0.00036
Cl6 0.00115 -0.00030 -0.00060
Cl7 0.00058 0.00005 -0.00005
Cl8 -0.00033 0.00210 -0.00166
Cl9 -0.00031 -0.00083 -0.00080
Cl10 -0.00061 -0.00022 -0.00005
Cl11 0.00028 0.00074 0.00048
Cl12 0.00016 -0.00069 0.00027
Cl13 -0.00171 0.00077 0.00204
Cl14 -0.00011 -0.00021 -0.00019
Cl15 -0.00031 -0.00292 0.00226
Cl16 0.00023 -0.00019 -0.00084
Cl17 0.00028 0.00117 -0.00028
Cl18 -0.00017 -0.00017 -0.00025
Cl19 -0.00026 0.00215 -0.00033
Cl20 -0.00548 -0.01845 0.00265
Cu1 0.00294 -0.00279 -0.00326
Ga1 -0.00025 0.00026 0.00243
Ag1 0.00012 -0.00077 -0.00078
Cs1 0.00011 0.00146 -0.00136
Cs2 -0.00150 -0.00046 0.00071
Cs3 -0.00102 -0.00042 -0.00049
Cs4 0.00046 0.00205 -0.00071
Cs5 -0.00022 -0.00110 -0.00217
Cs6 0.00002 0.00030 -0.00062
Cs7 0.00062 -0.00387 0.00017
Cs8 -0.00019 -0.00047 0.00104

Na1 moved by -0.00429 -0.00307 0.01404
Li1 -0.00108 -0.00156 0.00106
Na1 0.00868 0.00818 -0.03392
Na2 -0.00048 -0.00138 0.00045
Na3 0.00030 0.00077 0.00033
Na4 -0.00254 0.00117 0.00166
Na5 0.00232 -0.00050 0.00029
Na6 -0.00070 -0.00288 0.00182
Na7 0.00150 -0.00016 -0.00103
Na8 -0.00155 -0.00029 -0.00056
Cl1 -0.00115 -0.00025 0.00254
Cl2 0.00021 -0.00038 -0.00126
Cl3 -0.00087 -0.00082 0.00245
Cl4 0.00077 0.00322 0.00436
Cl5 -0.00024 -0.00039 0.00031
Cl6 0.00128 0.00051 -0.00018
Cl7 0.00033 0.00076 -0.00079
Cl8 -0.00071 0.00034 -0.00150
Cl9 -0.00013 0.00063 -0.00196
Cl10 -0.00063 0.00009 -0.00087
Cl11 -0.00005 0.00034 -0.00039
Cl12 -0.00031 -0.00055 0.00006
Cl13 -0.00168 0.00028 0.00041
Cl14 0.00042 -0.00087 -0.00149
Cl15 -0.00157 -0.00248 0.01880
Cl16 -0.00013 0.00001 -0.00110
Cl17 0.00037 0.00018 0.00019
Cl18 0.00091 0.00062 -0.00028
Cl19 -0.00018 0.00102 0.00032
Cl20 -0.00354 -0.00770 0.00366
Cu1 0.00311 0.00002 -0.00067
Ga1 -0.00013 -0.00064 0.00309
Ag1 0.00054 -0.00047 -0.00014
Cs1 -0.00288 0.00188 0.00254
Cs2 -0.00096 -0.00056 -0.00082
Cs3 -0.00148 -0.00071 0.00122
Cs4 0.00224 0.00072 -0.00006
Cs5 0.00058 0.00194 0.00030
Cs6 0.00003 0.00044 0.00033
Cs7 -0.00031 -0.00040 -0.00058
Cs8 -0.00026 -0.00014 0.00139

Na1 moved by 0.00429 0.00307 -0.01404
Li1 0.00069 0.00133 -0.00124
Na1 -0.00895 -0.00856 0.03609
Na2 -0.00047 -0.00116 0.00022
Na3 0.00048 0.00041 -0.00116
Na4 0.00325 -0.00067 -0.00044
Na5 -0.00220 0.00074 0.00047
Na6 0.00055 0.00245 -0.00077
Na7 -0.00026 -0.00048 0.00086
Na8 0.00198 0.00000 0.00126
Cl1 0.00238 0.00009 -0.00368
Cl2 -0.00023 0.00015 -0.00073
Cl3 0.00094 0.00052 -0.00378
Cl4 -0.00024 -0.00130 -0.00270
Cl5 -0.00067 -0.00077 0.00128
Cl6 -0.00030 -0.00031 0.00061
Cl7 0.00088 -0.00036 0.00092
Cl8 -0.00003 0.00092 -0.00113
Cl9 -0.00046 -0.00125 0.00296
Cl10 -0.00063 -0.00055 0.00058
Cl11 0.00036 0.00077 0.00085
Cl12 0.00027 0.00009 -0.00046
Cl13 -0.00131 0.00062 0.00161
Cl14 -0.00039 0.00047 0.00041
Cl15 0.00107 0.00245 -0.02006
Cl16 0.00074 -0.00124 0.00006
Cl17 -0.00056 0.00009 -0.00070
Cl18 -0.00149 -0.00061 0.00043
Cl19 -0.00011 -0.00037 -0.00116
Cl20 0.00237 0.00809 -0.00363
Cu1 0.00311 -0.00111 -0.00241
Ga1 -0.00030 0.00072 0.00148
Ag1 0.00013 -0.00064 -0.00097
Cs1 0.00150 -0.00092 -0.00292
Cs2 0.00076 0.00098 0.00164
Cs3 -0.00027 -0.00028 -0.00292
Cs4 -0.00132 0.00078 -0.00219
Cs5 -0.00066 -0.00210 0.00029
Cs6 -0.00018 0.00064 -0.00147
Cs7 -0.00033 0.00049 0.00128
Cs8 -0.00008 -0.00008 0.00121

Na2 moved by 0.01500 0.00000 0.00000
Li1 0.00282 0.00306 -0.00088
Na1 0.00011 0.00004 0.00039
Na2 -0.03780 -0.00265 -0.00415
Na3 0.00010 -0.00107 0.00199
Na4 0.00039 0.00031 0.00076
Na5 0.00004 0.00011 0.00026
Na6 -0.00003 -0.00014 0.00064
Na7 0.00136 -0.00138 0.00258
Na8 -0.00004 0.00005 -0.00030
Cl1 0.00062 -0.00008 -0.00038
Cl2 0.00215 0.00036 -0.00111
Cl3 0.00017 0.00004 -0.00090
Cl4 -0.00032 -0.00004 0.00034
Cl5 0.00978 -0.00139 0.00297
Cl6 0.00349 0.00144 0.00006
Cl7 0.00075 0.00020 0.00015
Cl8 0.01173 -0.00117 0.00058
Cl9 -0.00130 -0.00076 0.00045
Cl10 -0.00039 -0.00029 -0.00025
Cl11 0.00239 0.00032 0.00022
Cl12 -0.00003 -0.00023 -0.00006
Cl13 -0.00269 0.00027 0.00110
Cl14 -0.00007 -0.00015 -0.00101
Cl15 -0.00025 -0.00011 0.00003
Cl16 0.00032 -0.00065 -0.00016
Cl17 0.00270 0.00001 -0.00042
Cl18 -0.00034 -0.00004 -0.00006
Cl19 -0.00034 0.00025 -0.00078
Cl20 -0.00151 0.00006 0.00055
Cu1 0.00488 0.00231 -0.00224
Ga1 -0.00058 0.00031 0.00188
Ag1 0.00056 0.00016 -0.00089
Cs1 -0.00024 0.00029 -0.00015
Cs2 -0.00071 0.00077 0.00104
Cs3 -0.00117 0.00028 0.00057
Cs4 0.00021 0.00018 -0.00120
Cs5 -0.00009 -0.00008 0.00010
Cs6 0.00163 0.00041 -0.00152
Cs7 0.00181 -0.00085 -0.00144
Cs8 -0.00013 -0.00016 0.00121

Na2 moved by -0.01500 0.00000 0.00000
Li1 -0.00316 -0.00321 0.00071
Na1 -0.00037 -0.00036 0.00017
Na2 0.03701 0.00014 0.00470
Na3 0.00068 0.00224 -0.00281
Na4 0.00028 0.00020 0.00048
Na5 0.00009 0.00013 0.00049
Na6 -0.00012 -0.00031 0.00042
Na7 -0.00012 0.00074 -0.00279
Na8 0.00046 -0.00035 0.00102
Cl1 0.00059 -0.00008 -0.00074
Cl2 -0.00218 -0.00052 -0.00088
Cl3 -0.00011 -0.00034 -0.00042
Cl4 0.00081 0.00188 0.00128
Cl5 -0.00968 0.00013 -0.00112
Cl6 -0.00252 -0.00124 0.00037
Cl7 0.00045 0.00020 -0.00002
Cl8 -0.01368 0.00241 -0.00335
Cl9 0.00072 0.00011 0.00058
Cl10 -0.00087 -0.00017 -0.00005
Cl11 -0.00209 0.00078 0.00023
Cl12 -0.00001 -0.00022 -0.00033
Cl13 -0.00030 0.00064 0.00092
Cl14 0.00010 -0.00025 -0.00008
Cl15 -0.00026 -0.00010 0.00026
Cl16 0.00030 -0.00059 -0.00087
Cl17 -0.00289 0.00026 -0.00008
Cl18 -0.00024 0.00005 0.00020
Cl19 0.00004 0.00041 -0.00006
Cl20 0.00039 0.00053 -0.00047
Cu1 0.00133 -0.00341 -0.00082
Ga1 0.00014 -0.00023 0.00268
Ag1 0.00012 -0.00127 -0.00022
Cs1 -0.00112 0.00063 -0.00025
Cs2 0.00052 -0.00034 -0.00022
Cs3 -0.00060 -0.00128 -0.00226
Cs4 0.00070 0.00132 -0.00104
Cs5 0.00001 -0.00007 0.00048
Cs6 -0.00179 0.00068 0.00039
Cs7 -0.00245 0.00093 0.00211
Cs8 -0.00021 -0.00006 0.00138

Na2 moved by -0.00044 0.01499 0.00001
Li1 0.00319 -0.00126 0.00010
Na1 -0.00015 0.00026 0.00025
Na2 -0.00091 -0.03190 0.00236
Na3 -0.00101 0.00064 -0.00245
Na4 0.00039 0.00030 0.00044
Na5 0.00003 0.00023 0.00039
Na6 -0.00009 -0.00005 0.00057
Na7 -0.00027 -0.00096 -0.00103
Na8 0.00045 0.00038 -0.00196
Cl1 0.00066 -0.00095 -0.00042
Cl2 -0.00094 0.00896 -0.00024
Cl3 0.00041 -0.00079 -0.00007
Cl4 -0.00004 0.00065 0.00073
Cl5 -0.00179 0.00259 0.00015
Cl6 0.00178 0.00848 -0.00010
Cl7 0.00072 -0.00091 -0.00036
Cl8 -0.00036 0.00303 -0.00172
Cl9 -0.00099 -0.00042 0.00017
Cl10 -0.00035 -0.00068 0.00004
Cl11 0.00006 0.00295 0.00034
Cl12 -0.00007 -0.00019 0.00003
Cl13 -0.00186 0.00058 0.00105
Cl14 0.00006 0.00012 -0.00040
Cl15 -0.00017 -0.00020 0.00009
Cl16 0.00036 -0.00090 0.00016
Cl17 -0.00032 0.00320 -0.00021
Cl18 -0.00035 -0.00021 -0.00021
Cl19 -0.00009 0.00063 -0.00042
Cl20 -0.00125 0.00065 0.00064
Cu1 0.00414 -0.00124 -0.00145
Ga1 -0.00063 0.00160 0.00189
Ag1 0.00224 -0.00077 -0.00299
Cs1 -0.00111 0.00265 -0.00004
Cs2 0.00046 0.00134 0.00255
Cs3 -0.00010 -0.00040 0.00121
Cs4 -0.00053 0.00331 -0.00088
Cs5 -0.00007 -0.00021 -0.00005
Cs6 -0.00028 0.00002 -0.00034
Cs7 -0.00112 -0.00033 0.00113
Cs8 -0.00013 -0.00020 0.00105

Na2 moved by 0.00044 -0.01499 -0.00001
Li1 -0.00355 0.00103 -0.00027
Na1 -0.00011 -0.00058 0.00031
Na2 -0.00031 0.02950 -0.00176
Na3 0.00181 0.00055 0.00163
Na4 0.00029 0.00021 0.00079
Na5 0.00009 0.00001 0.00037
Na6 -0.00006 -0.00039 0.00050
Na7 0.00152 0.00029 0.00085
Na8 -0.00002 -0.00068 0.00266
Cl1 0.00055 0.00079 -0.00069
Cl2 0.00088 -0.01021 -0.00164
Cl3 -0.00033 0.00048 -0.00124
Cl4 0.00053 0.00116 0.00088
Cl5 0.00082 -0.00373 0.00143
Cl6 -0.00055 -0.00742 0.00048
Cl7 0.00049 0.00130 0.00047
Cl8 -0.00031 -0.00179 -0.00090
Cl9 0.00040 -0.00021 0.00086
Cl10 -0.00091 0.00021 -0.00034
Cl11 0.00024 -0.00186 0.00011
Cl12 0.00002 -0.00026 -0.00042
Cl13 -0.00113 0.00032 0.00097
Cl14 -0.00002 -0.00052 -0.00068
Cl15 -0.00034 -0.00001 0.00020
Cl16 0.00025 -0.00034 -0.00120
Cl17 0.00014 -0.00293 -0.00029
Cl18 -0.00023 0.00022 0.00036
Cl19 -0.00020 0.00003 -0.00042
Cl20 0.00012 -0.00003 -0.00056
Cu1 0.00208 0.00019 -0.00161
Ga1 0.00020 -0.00151 0.00267
Ag1 -0.00159 -0.00034 0.00191
Cs1 -0.00023 -0.00172 -0.00036
Cs2 -0.00067 -0.00091 -0.00176
Cs3 -0.00165 -0.00061 -0.00289
Cs4 0.00143 -0.00180 -0.00136
Cs5 -0.00001 0.00006 0.00063
Cs6 0.00012 0.00106 -0.00081
Cs7 0.00047 0.00044 -0.00043
Cs8 -0.00021 -0.00002 0.00155

Na2 moved by -0.00429 -0.00307 0.01404
Li1 -0.00230 -0.00067 -0.00122
Na1 -0.00009 -0.00046 0.00037
Na2 0.00638 0.00725 -0.01649
Na3 0.00293 -0.00085 0.00056
Na4 0.00051 0.00025 0.00127
Na5 -0.00012 0.00011 0.00095
Na6 0.00008 -0.00002 0.00106
Na7 0.00326 -0.00070 0.00001
Na8 -0.00041 -0.00245 0.00132
Cl1 0.00082 -0.00008 -0.00063
Cl2 -0.00048 -0.00307 0.00135
Cl3 -0.00049 0.00056 -0.00081
Cl4 0.00039 0.00112 0.00157
Cl5 -0.00133 -0.00146 0.00379
Cl6 -0.00079 -0.00216 0.00297
Cl7 0.00059 0.00033 -0.00022
Cl8 -0.00329 0.00007 0.00049
Cl9 0.00012 -0.00043 0.00117
Cl10 -0.00104 -0.00005 -0.00042
Cl11 0.00036 0.00201 0.00171
Cl12 0.00028 0.00021 -0.00143
Cl13 -0.00092 0.00056 0.00114
Cl14 -0.00053 -0.00009 -0.00136
Cl15 -0.00037 -0.00020 -0.00045
Cl16 0.00038 -0.00057 -0.00221
Cl17 -0.00083 -0.00047 0.00273
Cl18 -0.00036 -0.00020 -0.00048
Cl19 -0.00077 0.00010 -0.00114
Cl20 0.00034 0.00067 -0.00016
Cu1 0.00253 -0.00080 -0.00174
Ga1 0.00044 -0.00042 0.00396
Ag1 -0.00158 -0.00321 -0.00065
Cs1 -0.00067 -0.00007 -0.00075
Cs2 0.00063 0.00209 0.00050
Cs3 0.00040 0.00102 -0.00053
Cs4 0.00069 0.00042 -0.00195
Cs5 -0.00011 -0.00047 0.00202
Cs6 -0.00178 0.00092 -0.00012
Cs7 -0.00276 0.00133 0.00082
Cs8 -0.00012 -0.00010 0.00300

Na2 moved by 0.00429 0.00307 -0.01404
Li1 0.00193 0.00047 0.00107
Na1 -0.00017 0.00015 0.00019
Na2 -0.00730 -0.00977 0.01738
Na3 -0.00212 0.00201 -0.00140
Na4 0.00017 0.00026 -0.00003
Na5 0.00025 0.00013 -0.00019
Na6 -0.00024 -0.00042 0.00000
Na7 -0.00204 0.00005 -0.00018
Na8 0.00084 0.00219 -0.00060
Cl1 0.00038 -0.00008 -0.00050
Cl2 0.00046 0.00280 -0.00335
Cl3 0.00057 -0.00087 -0.00052
Cl4 0.00009 0.00070 0.00004
Cl5 0.00036 0.00031 -0.00220
Cl6 0.00177 0.00241 -0.00254
Cl7 0.00062 0.00006 0.00034
Cl8 0.00258 0.00117 -0.00315
Cl9 -0.00070 -0.00021 -0.00013
Cl10 -0.00022 -0.00041 0.00013
Cl11 -0.00012 -0.00094 -0.00080
Cl12 -0.00033 -0.00067 0.00105
Cl13 -0.00207 0.00034 0.00089
Cl14 0.00057 -0.00031 0.00028
Cl15 -0.00014 -0.00001 0.00074
Cl16 0.00023 -0.00066 0.00118
Cl17 0.00067 0.00080 -0.00388
Cl18 -0.00022 0.00021 0.00063
Cl19 0.00048 0.00056 0.00030
Cl20 -0.00147 -0.00007 0.00023
Cu1 0.00369 -0.00026 -0.00132
Ga1 -0.00087 0.00051 0.00060
Ag1 0.00223 0.00206 -0.00047
Cs1 -0.00069 0.00100 0.00035
Cs2 -0.00084 -0.00168 0.00032
Cs3 -0.00214 -0.00200 -0.00117
Cs4 0.00022 0.00107 -0.00030
Cs5 0.00003 0.00032 -0.00143
Cs6 0.00161 0.00017 -0.00103
Cs7 0.00214 -0.00124 -0.00012
Cs8 -0.00023 -0.00012 -0.00041

Na3 moved by 0.01500 0.00000 0.00000
Li1 -0.00004 0.00066 -0.00041
Na1 -0.00016 -0.00020 0.00016
Na2 -0.00076 -0.00268 0.00263
Na3 -0.01957 -0.00061 0.00202
Na4 0.00058 0.00081 0.00112
Na5 0.00018 0.00022 0.00013
Na6 -0.00025 -0.00021 0.00033
Na7 0.00063 -0.00036 0.00000
Na8 0.00021 -0.00011 0.00035
Cl1 0.00076 -0.00015 -0.00043
Cl2 -0.00088 -0.00115 -0.00263
Cl3 -0.00003 -0.00025 -0.00083
Cl4 -0.00006 0.00117 0.00141
Cl5 0.00282 0.00334 -0.00436
Cl6 0.00102 0.00001 0.00005
Cl7 0.00073 -0.00076 0.00018
Cl8 -0.00114 0.00050 -0.00128
Cl9 -0.00049 -0.00043 0.00048
Cl10 0.00060 0.00032 -0.00041
Cl11 0.00954 -0.00638 -0.00094
Cl12 -0.00057 -0.00030 -0.00014
Cl13 -0.00607 0.00029 0.00222
Cl14 0.00414 0.00301 0.00501
Cl15 0.00011 -0.00025 0.00024
Cl16 0.00038 -0.00080 0.00056
Cl17 -0.00002 0.00025 -0.00039
Cl18 -0.00031 -0.00005 -0.00003
Cl19 0.00004 0.00046 -0.00044
Cl20 -0.00061 0.00022 0.00040
Cu1 0.00427 -0.00027 -0.00332
Ga1 -0.00107 0.00129 0.00105
Ag1 0.00646 0.00197 -0.00056
Cs1 -0.00213 -0.00077 -0.00134
Cs2 0.00007 0.00021 0.00084
Cs3 -0.00231 -0.00064 -0.00084
Cs4 0.00101 0.00094 -0.00095
Cs5 -0.00033 -0.00031 -0.00174
Cs6 0.00277 0.00183 -0.00042
Cs7 -0.00039 -0.00006 -0.00018
Cs8 0.00089 -0.00074 0.00244

Na3 moved by -0.01500 0.00000 0.00000
Li1 -0.00033 -0.00088 0.00025
Na1 -0.00010 -0.00012 0.00039
Na2 -0.00018 0.00015 -0.00197
Na3 0.02114 0.00112 -0.00298
Na4 0.00010 -0.00030 0.00011
Na5 -0.00006 0.00002 0.00063
Na6 0.00010 -0.00023 0.00073
Na7 0.00061 -0.00029 -0.00018
Na8 0.00022 -0.00018 0.00037
Cl1 0.00044 -0.00002 -0.00069
Cl2 0.00079 0.00092 0.00061
Cl3 0.00010 -0.00005 -0.00048
Cl4 0.00055 0.00066 0.00021
Cl5 -0.00378 -0.00444 0.00588
Cl6 -0.00006 0.00019 0.00037
Cl7 0.00047 0.00118 -0.00005
Cl8 0.00040 0.00075 -0.00134
Cl9 -0.00009 -0.00021 0.00055
Cl10 -0.00188 -0.00077 0.00012
Cl11 -0.00998 0.00801 0.00148
Cl12 0.00053 -0.00015 -0.00025
Cl13 0.00317 0.00059 -0.00020
Cl14 -0.00411 -0.00331 -0.00595
Cl15 -0.00062 0.00005 0.00005
Cl16 0.00023 -0.00043 -0.00162
Cl17 -0.00017 0.00002 -0.00013
Cl18 -0.00026 0.00006 0.00017
Cl19 -0.00033 0.00020 -0.00040
Cl20 -0.00051 0.00039 -0.00033
Cu1 0.00196 -0.00080 0.00024
Ga1 0.00069 -0.00124 0.00353
Ag1 -0.00586 -0.00310 -0.00055
Cs1 0.00076 0.00171 0.00096
Cs2 -0.00028 0.00021 -0.00003
Cs3 0.00057 -0.00037 -0.00085
Cs4 -0.00010 0.00055 -0.00130
Cs5 0.00027 0.00016 0.00232
Cs6 -0.00291 -0.00072 -0.00072
Cs7 -0.00026 0.00017 0.00088
Cs8 -0.00124 0.00052 0.00017

Na3 moved by -0.00044 0.01499 0.00001
Li1 0.00002 0.00151 -0.00058
Na1 -0.00022 0.00015 0.00051
Na2 -0.00212 -0.00123 -0.00177
Na3 0.00016 -0.03185 0.00219
Na4 0.00053 0.00117 0.00129
Na5 0.00006 0.00067 0.00035
Na6 -0.00035 0.00060 -0.00085
Na7 0.00065 -0.00042 -0.00009
Na8 0.00020 0.00006 0.00044
Cl1 0.00057 -0.00027 -0.00105
Cl2 -0.00124 0.00157 -0.00184
Cl3 0.00003 -0.00040 -0.00093
Cl4 0.00042 0.00107 0.00039
Cl5 0.00309 0.00705 -0.00722
Cl6 0.00063 -0.00119 0.00046
Cl7 0.00013 -0.00156 -0.00008
Cl8 -0.00053 0.00112 -0.00117
Cl9 -0.00037 -0.00173 0.00074
Cl10 -0.00383 0.00489 -0.00150
Cl11 -0.00490 0.00729 0.00087
Cl12 -0.00027 -0.00044 -0.00059
Cl13 -0.00037 0.00212 0.00041
Cl14 0.00327 0.00530 0.00564
Cl15 -0.00007 -0.00085 -0.00007
Cl16 -0.00021 -0.00070 0.00083
Cl17 0.00008 0.00032 0.00001
Cl18 -0.00014 -0.00067 0.00016
Cl19 -0.00015 0.00088 0.00005
Cl20 -0.00066 0.00000 0.00021
Cu1 0.00351 -0.00128 -0.00079
Ga1 0.00511 0.00156 0.00155
Ag1 -0.00030 -0.00267 -0.00141
Cs1 -0.00214 0.00348 0.00346
Cs2 -0.00007 0.00015 0.00060
Cs3 -0.00124 0.00480 -0.00018
Cs4 0.00064 0.00137 -0.00083
Cs5 -0.00050 -0.00119 0.00113
Cs6 0.00109 0.00115 -0.00064
Cs7 -0.00018 -0.00063 -0.00033
Cs8 -0.00031 -0.00119 0.00062

Na3 moved by 0.00044 -0.01499 -0.00001
Li1 -0.00039 -0.00173 0.00041
Na1 -0.00004 -0.00046 0.00004
Na2 0.00117 -0.00131 0.00243
Na3 0.00069 0.03324 -0.00308
Na4 0.00014 -0.00066 -0.00005
Na5 0.00006 -0.00044 0.00040
Na6 0.00020 -0.00104 0.00192
Na7 0.00059 -0.00023 -0.00009
Na8 0.00023 -0.00036 0.00027
Cl1 0.00063 0.00011 -0.00006
Cl2 0.00120 -0.00182 -0.00017
Cl3 0.00004 0.00010 -0.00039
Cl4 0.00006 0.00075 0.00123
Cl5 -0.00384 -0.00803 0.00842
Cl6 0.00034 0.00139 -0.00002
Cl7 0.00109 0.00196 0.00020
Cl8 -0.00022 0.00013 -0.00146
Cl9 -0.00022 0.00109 0.00030
Cl10 0.00253 -0.00593 0.00148
Cl11 0.00490 -0.00605 -0.00039
Cl12 0.00023 -0.00002 0.00020
Cl13 -0.00259 -0.00123 0.00160
Cl14 -0.00312 -0.00565 -0.00649
Cl15 -0.00044 0.00065 0.00036
Cl16 0.00082 -0.00053 -0.00187
Cl17 -0.00027 -0.00005 -0.00053
Cl18 -0.00044 0.00068 -0.00002
Cl19 -0.00014 -0.00023 -0.00090
Cl20 -0.00046 0.00061 -0.00014
Cu1 0.00271 0.00020 -0.00226
Ga1 -0.00558 -0.00148 0.00302
Ag1 0.00098 0.00156 0.00030
Cs1 0.00081 -0.00257 -0.00391
Cs2 -0.00013 0.00027 0.00022
Cs3 -0.00052 -0.00574 -0.00150
Cs4 0.00026 0.00013 -0.00141
Cs5 0.00043 0.00104 -0.00056
Cs6 -0.00124 -0.00006 -0.00050
Cs7 -0.00047 0.00074 0.00103
Cs8 -0.00004 0.00098 0.00197

Na3 moved by -0.00429 -0.00307 0.01404
Li1 -0.00060 -0.00243 0.00108
Na1 -0.00024 -0.00006 0.00100
Na2 0.00218 -0.00270 0.00135
Na3 0.00841 0.00962 -0.03485
Na4 0.00058 0.00092 0.00168
Na5 -0.00001 0.00013 0.00082
Na6 0.00004 -0.00068 0.00153
Na7 0.00068 -0.00035 0.00065
Na8 0.00029 -0.00021 0.00110
Cl1 0.00056 -0.00026 -0.00144
Cl2 -0.00272 -0.00143 -0.00042
Cl3 -0.00001 -0.00023 -0.00134
Cl4 0.00042 0.00068 0.00031
Cl5 -0.00648 -0.01076 0.01560
Cl6 -0.00022 0.00079 0.00020
Cl7 0.00100 0.00113 0.00030
Cl8 0.00008 0.00095 -0.00133
Cl9 0.00020 0.00008 0.00127
Cl10 0.00137 -0.00325 0.00269
Cl11 -0.00241 0.00206 0.00303
Cl12 -0.00017 -0.00052 -0.00066
Cl13 0.00052 0.00005 0.00264
Cl14 0.00315 0.00346 0.00874
Cl15 -0.00009 -0.00043 -0.00042
Cl16 0.00059 -0.00047 -0.00102
Cl17 -0.00041 0.00034 -0.00133
Cl18 -0.00053 0.00001 -0.00032
Cl19 -0.00016 0.00059 -0.00172
Cl20 -0.00028 0.00065 -0.00128
Cu1 0.00256 -0.00029 -0.00138
Ga1 -0.00366 -0.00064 0.00262
Ag1 -0.00059 -0.00130 -0.00213
Cs1 -0.00128 0.00375 0.00039
Cs2 0.00007 0.00027 0.00146
Cs3 -0.00030 -0.00101 -0.00290
Cs4 0.00044 0.00100 -0.00158
Cs5 -0.00213 0.00065 0.00366
Cs6 -0.00098 0.00020 -0.00234
Cs7 -0.00077 0.00029 0.00239
Cs8 0.00090 -0.00063 0.00193

Na3 moved by 0.00429 0.00307 -0.01404
Li1 0.00023 0.00223 -0.00125
Na1 -0.00002 -0.00026 -0.00045
Na2 -0.00315 0.00018 -0.00069
Na3 -0.00826 -0.00933 0.03481
Na4 0.00009 -0.00041 -0.00045
Na5 0.00013 0.00011 -0.00007
Na6 -0.00020 0.00023 -0.00047
Na7 0.00056 -0.00029 -0.00083
Na8 0.00014 -0.00008 -0.00038
Cl1 0.00064 0.00010 0.00032
Cl2 0.00269 0.00121 -0.00161
Cl3 0.00008 -0.00008 0.00002
Cl4 0.00006 0.00115 0.00130
Cl5 0.00603 0.01051 -0.01508
Cl6 0.00119 -0.00060 0.00022
Cl7 0.00021 -0.00073 -0.00018
Cl8 -0.00083 0.00030 -0.00131
Cl9 -0.00079 -0.00072 -0.00024
Cl10 -0.00264 0.00255 -0.00290
Cl11 0.00273 -0.00096 -0.00260
Cl12 0.00013 0.00007 0.00028
Cl13 -0.00349 0.00086 -0.00063
Cl14 -0.00291 -0.00364 -0.00957
Cl15 -0.00042 0.00022 0.00071
Cl16 0.00002 -0.00076 -0.00001
Cl17 0.00022 -0.00007 0.00081
Cl18 -0.00004 0.00000 0.00046
Cl19 -0.00014 0.00007 0.00088
Cl20 -0.00084 -0.00005 0.00135
Cu1 0.00367 -0.00079 -0.00167
Ga1 0.00323 0.00071 0.00193
Ag1 0.00127 0.00020 0.00102
Cs1 -0.00008 -0.00285 -0.00077
Cs2 -0.00028 0.00015 -0.00065
Cs3 -0.00145 0.00000 0.00121
Cs4 0.00047 0.00050 -0.00066
Cs5 0.00202 -0.00078 -0.00304
Cs6 0.00083 0.00088 0.00120
Cs7 0.00013 -0.00019 -0.00169
Cs8 -0.00124 0.00041 0.00066

Na4 moved by 0.01500 0.00000 0.00000
Li1 -0.00021 -0.00012 -0.00014
Na1 0.00111 -0.00024 -0.00244
Na2 -0.00042 -0.00122 0.00055
Na3 0.00064 0.00079 -0.00003
Na4 -0.02604 -0.00345 0.00027
Na5 0.00462 0.00218 0.00026
Na6 -0.00099 -0.00246 0.00105
Na7 0.00015 0.00005 -0.00049
Na8 0.00102 -0.00056 0.00313
Cl1 -0.00087 -0.00057 -0.00098
Cl2 -0.00002 -0.00008 -0.00114
Cl3 0.00238 -0.00013 -0.00160
Cl4 0.00029 0.00109 0.00107
Cl5 -0.00041 -0.00063 0.00063
Cl6 0.00046 0.00008 -0.00009
Cl7 -0.00001 0.00011 -0.00006
Cl8 -0.00035 0.00068 -0.00119
Cl9 -0.00001 -0.00039 0.00060
Cl10 -0.00070 -0.00010 -0.00026
Cl11 -0.00038 0.00044 0.00020
Cl12 0.01030 -0.00321 -0.00054
Cl13 -0.00137 0.00048 0.00108
Cl14 0.00284 0.00271 0.00254
Cl15 0.00168 0.00001 0.00001
Cl16 -0.00026 -0.00026 -0.00067
Cl17 -0.00002 0.00058 -0.00087
Cl18 0.00367 0.00403 -0.00130
Cl19 0.00022 0.00018 -0.00040
Cl20 -0.00115 0.00006 0.00039
Cu1 0.00309 -0.00065 -0.00160
Ga1 0.00007 -0.00006 0.00254
Ag1 0.00038 -0.00056 -0.00055
Cs1 -0.00066 0.00042 -0.00009
Cs2 -0.00080 0.00054 0.00099
Cs3 -0.00093 -0.00116 0.00150
Cs4 0.00050 0.00074 -0.00119
Cs5 0.00314 0.00142 0.00044
Cs6 -0.00016 0.00027 -0.00273
Cs7 -0.00005 -0.00002 0.00027
Cs8 -0.00075 -0.00099 0.00085

Na4 moved by -0.01500 0.00000 0.00000
Li1 -0.00017 -0.00008 -0.00003
Na1 -0.00137 -0.00007 0.00302
Na2 -0.00053 -0.00132 0.00013
Na3 0.00015 0.00039 -0.00079
Na4 0.02623 0.00416 0.00115
Na5 -0.00447 -0.00192 0.00049
Na6 0.00085 0.00204 0.00002
Na7 0.00110 -0.00069 0.00031
Na8 -0.00059 0.00026 -0.00239
Cl1 0.00208 0.00040 -0.00015
Cl2 -0.00001 -0.00014 -0.00085
Cl3 -0.00230 -0.00016 0.00016
Cl4 0.00019 0.00074 0.00054
Cl5 -0.00051 -0.00053 0.00096
Cl6 0.00051 0.00011 0.00052
Cl7 0.00122 0.00027 0.00019
Cl8 -0.00040 0.00057 -0.00144
Cl9 -0.00058 -0.00025 0.00043
Cl10 -0.00057 -0.00037 -0.00004
Cl11 0.00068 0.00067 0.00026
Cl12 -0.00936 0.00238 0.00010
Cl13 -0.00161 0.00042 0.00094
Cl14 -0.00275 -0.00312 -0.00362
Cl15 -0.00272 -0.00005 0.00029
Cl16 0.00087 -0.00097 -0.00036
Cl17 -0.00017 -0.00031 0.00035
Cl18 -0.00430 -0.00403 0.00145
Cl19 -0.00052 0.00048 -0.00043
Cl20 0.00003 0.00055 -0.00032
Cu1 0.00313 -0.00043 -0.00146
Ga1 -0.00050 0.00015 0.00201
Ag1 0.00029 -0.00056 -0.00056
Cs1 -0.00069 0.00051 -0.00030
Cs2 0.00059 -0.00012 -0.00019
Cs3 -0.00081 0.00017 -0.00321
Cs4 0.00041 0.00075 -0.00106
Cs5 -0.00323 -0.00160 0.00013
Cs6 0.00000 0.00081 0.00158
Cs7 -0.00059 0.00012 0.00044
Cs8 0.00040 0.00077 0.00174

Na4 moved by -0.00044 0.01499 0.00001
Li1 -0.00021 -0.00030 -0.00027
Na1 -0.00020 -0.00101 0.00114
Na2 -0.00042 -0.00122 0.00036
Na3 0.00094 0.00152 0.00066
Na4 -0.00284 -0.04002 -0.00058
Na5 0.00158 -0.00093 0.00039
Na6 -0.00238 0.00237 0.00040
Na7 0.00091 0.00057 -0.00174
Na8 -0.00042 -0.00063 -0.00072
Cl1 0.00035 0.00036 -0.00106
Cl2 -0.00005 -0.00029 -0.00138
Cl3 0.00004 0.00262 -0.00234
Cl4 0.00035 0.00083 0.00040
Cl5 -0.00047 -0.00048 0.00038
Cl6 0.00051 0.00024 0.00045
Cl7 0.00036 -0.00016 0.00050
Cl8 -0.00038 0.00048 -0.00138
Cl9 -0.00037 -0.00006 0.00085
Cl10 -0.00036 -0.00100 0.00018
Cl11 -0.00022 0.00052 -0.00017
Cl12 -0.00332 0.00398 -0.00012
Cl13 -0.00116 0.00013 0.00072
Cl14 0.00290 0.00920 0.00694
Cl15 0.00007 0.00295 0.00011
Cl16 0.00008 -0.00132 -0.00024
Cl17 0.00010 -0.00081 0.00022
Cl18 0.00419 0.01814 -0.00542
Cl19 -0.00012 -0.00178 -0.00046
Cl20 -0.00070 0.00046 0.00041
Cu1 0.00306 -0.00037 -0.00133
Ga1 -0.00010 0.00066 0.00184
Ag1 0.00024 -0.00029 -0.00052
Cs1 -0.00066 0.00055 -0.00016
Cs2 0.00015 0.00206 0.00304
Cs3 -0.00148 -0.00189 -0.00225
Cs4 0.00047 0.00067 -0.00133
Cs5 0.00155 0.00044 0.00016
Cs6 -0.00055 -0.00058 0.00016
Cs7 -0.00029 0.00050 0.00050
Cs8 -0.00117 0.00391 0.00165

Na4 moved by 0.00044 -0.01499 -0.00001
Li1 -0.00017 0.00010 0.00010
Na1 -0.00005 0.00069 -0.00060
Na2 -0.00053 -0.00131 0.00032
Na3 -0.00015 -0.00034 -0.00148
Na4 0.00326 0.03950 0.00286
Na5 -0.00144 0.00115 0.00037
Na6 0.00220 -0.00279 0.00066
Na7 0.00033 -0.00121 0.00159
Na8 0.00084 0.00035 0.00143
Cl1 0.00085 -0.00052 -0.00006
Cl2 0.00002 0.00007 -0.00062
Cl3 0.00004 -0.00289 0.00092
Cl4 0.00013 0.00100 0.00121
Cl5 -0.00044 -0.00068 0.00121
Cl6 0.00046 -0.00005 -0.00002
Cl7 0.00084 0.00056 -0.00037
Cl8 -0.00037 0.00077 -0.00126
Cl9 -0.00021 -0.00058 0.00019
Cl10 -0.00090 0.00053 -0.00047
Cl11 0.00053 0.00058 0.00063
Cl12 0.00338 -0.00443 -0.00028
Cl13 -0.00183 0.00078 0.00130
Cl14 -0.00305 -0.00996 -0.00854
Cl15 -0.00062 -0.00313 0.00017
Cl16 0.00054 0.00009 -0.00079
Cl17 -0.00030 0.00107 -0.00075
Cl18 -0.00438 -0.01681 0.00513
Cl19 -0.00016 0.00244 -0.00038
Cl20 -0.00042 0.00014 -0.00034
Cu1 0.00315 -0.00070 -0.00173
Ga1 -0.00033 -0.00059 0.00272
Ag1 0.00043 -0.00083 -0.00058
Cs1 -0.00069 0.00037 -0.00024
Cs2 -0.00035 -0.00162 -0.00221
Cs3 -0.00027 0.00088 0.00056
Cs4 0.00044 0.00082 -0.00092
Cs5 -0.00165 -0.00058 0.00042
Cs6 0.00039 0.00167 -0.00129
Cs7 -0.00036 -0.00040 0.00020
Cs8 0.00084 -0.00415 0.00092

Na4 moved by -0.00429 -0.00307 0.01404
Li1 -0.00008 -0.00025 0.00068
Na1 -0.00311 0.00083 0.00132
Na2 -0.00037 -0.00145 0.00093
Na3 0.00069 0.00098 0.00061
Na4 0.00821 0.00791 -0.04282
Na5 -0.00196 -0.00016 -0.00055
Na6 0.00113 -0.00024 -0.00051
Na7 0.00012 -0.00326 0.00118
Na8 0.00263 -0.00079 0.00014
Cl1 0.00031 -0.00040 -0.00018
Cl2 -0.00005 -0.00033 -0.00160
Cl3 -0.00145 -0.00262 0.02020
Cl4 0.00054 0.00009 -0.00008
Cl5 -0.00052 -0.00052 -0.00003
Cl6 -0.00006 0.00035 -0.00091
Cl7 0.00082 0.00062 -0.00008
Cl8 -0.00024 0.00088 -0.00216
Cl9 -0.00011 0.00006 -0.00064
Cl10 -0.00110 -0.00020 -0.00028
Cl11 -0.00002 0.00021 -0.00011
Cl12 -0.00281 -0.00004 0.00291
Cl13 -0.00126 0.00027 0.00029
Cl14 0.00128 0.00436 0.00671
Cl15 -0.00073 -0.00093 0.00320
Cl16 0.00066 -0.00062 -0.00017
Cl17 -0.00073 0.00085 -0.00010
Cl18 -0.00356 -0.00908 0.00571
Cl19 -0.00017 0.00116 0.00050
Cl20 0.00053 0.00088 -0.00031
Cu1 0.00300 -0.00043 -0.00089
Ga1 0.00002 -0.00030 0.00208
Ag1 0.00025 -0.00035 -0.00017
Cs1 -0.00062 0.00053 0.00046
Cs2 0.00044 0.00213 0.00008
Cs3 0.00123 -0.00134 0.00164
Cs4 0.00030 0.00096 0.00078
Cs5 -0.00076 -0.00060 -0.00109
Cs6 -0.00178 0.00113 0.00253
Cs7 -0.00036 -0.00001 0.00033
Cs8 -0.00029 -0.00029 0.00038

Na4 moved by 0.00429 0.00307 -0.01404
Li1 -0.00030 0.00005 -0.00084
Na1 0.00281 -0.00113 -0.00076
Na2 -0.00058 -0.00109 -0.00025
Na3 0.00010 0.00020 -0.00143
Na4 -0.00746 -0.00742 0.04256
Na5 0.00209 0.00040 0.00131
Na6 -0.00128 -0.00021 0.00158
Na7 0.00112 0.00259 -0.00134
Na8 -0.00219 0.00050 0.00057
Cl1 0.00089 0.00024 -0.00092
Cl2 0.00003 0.00011 -0.00040
Cl3 0.00149 0.00218 -0.01992
Cl4 -0.00005 0.00173 0.00169
Cl5 -0.00038 -0.00063 0.00162
Cl6 0.00102 -0.00016 0.00134
Cl7 0.00039 -0.00023 0.00020
Cl8 -0.00051 0.00037 -0.00047
Cl9 -0.00047 -0.00070 0.00168
Cl10 -0.00016 -0.00027 -0.00001
Cl11 0.00032 0.00090 0.00057
Cl12 0.00276 -0.00042 -0.00327
Cl13 -0.00173 0.00064 0.00172
Cl14 -0.00133 -0.00496 -0.00791
Cl15 0.00022 0.00072 -0.00290
Cl16 -0.00005 -0.00062 -0.00086
Cl17 0.00054 -0.00057 -0.00041
Cl18 0.00306 0.00947 -0.00558
Cl19 -0.00012 -0.00050 -0.00133
Cl20 -0.00164 -0.00027 0.00038
Cu1 0.00321 -0.00065 -0.00217
Ga1 -0.00045 0.00038 0.00249
Ag1 0.00041 -0.00077 -0.00094
Cs1 -0.00073 0.00039 -0.00085
Cs2 -0.00064 -0.00171 0.00072
Cs3 -0.00301 0.00034 -0.00335
Cs4 0.00061 0.00054 -0.00302
Cs5 0.00068 0.00045 0.00166
Cs6 0.00165 -0.00006 -0.00371
Cs7 -0.00028 0.00011 0.00036
Cs8 -0.00006 0.00008 0.00221

Na5 moved by 0.01500 0.00000 0.00000
Li1 -0.00017 -0.00007 0.00005
Na1 0.00044 -0.00064 0.00277
Na2 -0.00050 -0.00130 0.00012
Na3 0.00051 0.00059 -0.00045
Na4 0.00487 0.00188 0.00020
Na5 -0.01514 -0.00908 0.00203
Na6 0.00356 0.00152 -0.00008
Na7 0.00086 -0.00039 -0.00011
Na8 -0.00021 0.00007 -0.00073
Cl1 0.00329 -0.00015 -0.00010
Cl2 -0.00003 -0.00016 -0.00057
Cl3 -0.00112 -0.00025 -0.00053
Cl4 0.00002 0.00075 0.00062
Cl5 -0.00051 -0.00057 0.00075
Cl6 0.00049 0.00015 0.00035
Cl7 0.00200 -0.00007 -0.00072
Cl8 -0.00039 0.00060 -0.00136
Cl9 -0.00043 -0.00030 0.00028
Cl10 -0.00124 -0.00037 -0.00006
Cl11 0.00033 0.00066 0.00049
Cl12 0.00437 0.00432 -0.00022
Cl13 -0.00131 0.00040 0.00085
Cl14 -0.00087 0.00001 -0.00043
Cl15 0.00199 -0.00079 0.00021
Cl16 0.00240 0.00098 0.00030
Cl17 0.00001 0.00015 0.00008
Cl18 -0.00477 0.00133 -0.00035
Cl19 -0.00085 0.00044 -0.00031
Cl20 -0.00042 0.00058 -0.00034
Cu1 0.00309 -0.00047 -0.00145
Ga1 -0.00023 0.00107 0.00091
Ag1 0.00016 -0.00049 -0.00073
Cs1 -0.00060 0.00046 -0.00014
Cs2 0.00097 -0.00049 -0.00154
Cs3 0.00043 -0.00027 -0.00173
Cs4 0.00038 0.00076 -0.00130
Cs5 -0.00044 -0.00147 0.00025
Cs6 -0.00023 0.00106 0.00068
Cs7 -0.00053 0.00035 0.00077
Cs8 -0.00017 -0.00082 0.00149

Na5 moved by -0.01500 0.00000 0.00000
Li1 -0.00021 -0.00013 -0.00022
Na1 -0.00070 0.00031 -0.00219
Na2 -0.00045 -0.00124 0.00055
Na3 0.00027 0.00058 -0.00038
Na4 -0.00422 -0.00141 0.00103
Na5 0.01490 0.00953 -0.00124
Na6 -0.00370 -0.00193 0.00114
Na7 0.00038 -0.00026 -0.00007
Na8 0.00065 -0.00036 0.00144
Cl1 -0.00208 -0.00001 -0.00107
Cl2 0.00001 -0.00007 -0.00143
Cl3 0.00119 -0.00004 -0.00080
Cl4 0.00047 0.00107 0.00099
Cl5 -0.00040 -0.00059 0.00084
Cl6 0.00047 0.00004 0.00008
Cl7 -0.00079 0.00049 0.00086
Cl8 -0.00036 0.00065 -0.00128
Cl9 -0.00015 -0.00034 0.00076
Cl10 0.00000 -0.00010 -0.00023
Cl11 -0.00001 0.00045 -0.00003
Cl12 -0.00442 -0.00490 -0.00016
Cl13 -0.00168 0.00050 0.00117
Cl14 0.00090 -0.00041 -0.00065
Cl15 -0.00191 0.00046 0.00011
Cl16 -0.00180 -0.00220 -0.00135
Cl17 -0.00020 0.00012 -0.00060
Cl18 0.00402 -0.00130 0.00047
Cl19 0.00056 0.00021 -0.00053
Cl20 -0.00069 0.00003 0.00041
Cu1 0.00313 -0.00061 -0.00161
Ga1 -0.00022 -0.00101 0.00367
Ag1 0.00051 -0.00063 -0.00037
Cs1 -0.00076 0.00046 -0.00026
Cs2 -0.00117 0.00092 0.00238
Cs3 -0.00218 -0.00073 0.00002
Cs4 0.00054 0.00073 -0.00093
Cs5 0.00035 0.00131 0.00033
Cs6 0.00009 0.00002 -0.00182
Cs7 -0.00012 -0.00025 -0.00008
Cs8 -0.00017 0.00062 0.00110

Na5 moved by -0.00044 0.01499 0.00001
Li1 -0.00011 -0.00008 -0.00034
Na1 -0.00043 -0.00063 -0.00065
Na2 -0.00049 -0.00116 0.00036
Na3 0.00049 0.00115 -0.00025
Na4 0.00225 -0.00076 0.00074
Na5 -0.00866 -0.03434 0.00184
Na6 0.00129 -0.00090 0.00076
Na7 0.00069 0.00015 -0.00019
Na8 0.00045 0.00049 -0.00245
Cl1 0.00051 0.00283 -0.00035
Cl2 -0.00021 -0.00039 -0.00061
Cl3 -0.00041 0.00011 0.00020
Cl4 0.00031 0.00111 0.00087
Cl5 -0.00047 -0.00077 0.00060
Cl6 0.00042 0.00019 0.00048
Cl7 0.00079 0.00217 -0.00019
Cl8 -0.00037 0.00044 -0.00140
Cl9 -0.00028 -0.00001 0.00059
Cl10 -0.00146 -0.00046 0.00047
Cl11 0.00028 -0.00017 -0.00038
Cl12 0.00464 0.01322 -0.00032
Cl13 -0.00113 0.00012 0.00110
Cl14 -0.00050 -0.00072 -0.00122
Cl15 -0.00028 0.00290 -0.00006
Cl16 0.00232 0.00707 0.00331
Cl17 -0.00004 -0.00089 0.00001
Cl18 0.00142 0.00235 0.00014
Cl19 -0.00059 -0.00045 -0.00073
Cl20 -0.00035 -0.00017 0.00065
Cu1 0.00310 -0.00045 -0.00161
Ga1 0.00069 0.00114 -0.00420
Ag1 0.00023 0.00028 -0.00075
Cs1 -0.00060 0.00037 -0.00045
Cs2 -0.00091 0.00002 0.00135
Cs3 -0.00089 -0.00118 -0.00055
Cs4 0.00036 0.00058 -0.00166
Cs5 -0.00169 0.00313 0.00044
Cs6 0.00040 0.00048 0.00135
Cs7 -0.00007 0.00078 0.00165
Cs8 -0.00070 0.00245 0.00141

Na5 moved by 0.00044 -0.01499 -0.00001
Li1 -0.00027 -0.00011 0.00018
Na1 0.00017 0.00032 0.00120
Na2 -0.00046 -0.00138 0.00032
Na3 0.00030 0.00003 -0.00058
Na4 -0.00158 0.00129 0.00049
Na5 0.00907 0.03491 -0.00100
Na6 -0.00144 0.00044 0.00031
Na7 0.00055 -0.00080 0.00001
Na8 -0.00003 -0.00078 0.00319
Cl1 0.00069 -0.00299 -0.00084
Cl2 0.00018 0.00017 -0.00138
Cl3 0.00048 -0.00042 -0.00152
Cl4 0.00018 0.00072 0.00075
Cl5 -0.00045 -0.00039 0.00099
Cl6 0.00055 0.00000 -0.00005
Cl7 0.00042 -0.00175 0.00033
Cl8 -0.00038 0.00081 -0.00123
Cl9 -0.00030 -0.00063 0.00044
Cl10 0.00020 -0.00001 -0.00075
Cl11 0.00003 0.00128 0.00084
Cl12 -0.00519 -0.01480 -0.00005
Cl13 -0.00186 0.00079 0.00092
Cl14 0.00054 0.00031 0.00014
Cl15 -0.00021 -0.00312 0.00035
Cl16 -0.00148 -0.00754 -0.00436
Cl17 -0.00015 0.00116 -0.00053
Cl18 -0.00202 -0.00232 0.00000
Cl19 0.00030 0.00111 -0.00011
Cl20 -0.00077 0.00078 -0.00059
Cu1 0.00312 -0.00063 -0.00144
Ga1 -0.00112 -0.00107 0.00870
Ag1 0.00043 -0.00140 -0.00036
Cs1 -0.00076 0.00056 0.00005
Cs2 0.00071 0.00039 -0.00054
Cs3 -0.00086 0.00019 -0.00114
Cs4 0.00055 0.00091 -0.00059
Cs5 0.00163 -0.00330 0.00013
Cs6 -0.00056 0.00061 -0.00250
Cs7 -0.00057 -0.00068 -0.00094
Cs8 0.00035 -0.00267 0.00118

Na5 moved by -0.00429 -0.00307 0.01404
Li1 -0.00012 -0.00017 0.00059
Na1 0.00218 -0.00069 0.00021
Na2 -0.00057 -0.00128 0.00094
Na3 0.00011 0.00044 -0.00007
Na4 -0.00149 0.00000 -0.00026
Na5 0.00771 0.01124 -0.02690
Na6 -0.00141 -0.00059 -0.00027
Na7 0.00061 -0.00060 0.00000
Na8 -0.00064 -0.00291 0.00185
Cl1 -0.00013 -0.00075 0.00990
Cl2 0.00043 -0.00018 -0.00230
Cl3 0.00098 0.00018 -0.00097
Cl4 -0.00023 0.00059 -0.00012
Cl5 -0.00044 -0.00063 0.00020
Cl6 0.00082 0.00047 -0.00093
Cl7 0.00017 0.00359 0.00554
Cl8 -0.00042 0.00054 -0.00181
Cl9 -0.00066 -0.00014 -0.00030
Cl10 0.00060 0.00037 -0.00039
Cl11 0.00043 0.00043 -0.00021
Cl12 -0.00233 -0.00433 0.00258
Cl13 -0.00199 0.00042 0.00050
Cl14 0.00035 -0.00023 -0.00002
Cl15 -0.00117 -0.00066 0.00294
Cl16 -0.00075 -0.00254 0.00129
Cl17 0.00003 0.00013 -0.00033
Cl18 -0.00002 -0.00065 0.00266
Cl19 0.00014 0.00038 0.00024
Cl20 -0.00104 0.00102 -0.00022
Cu1 0.00309 -0.00030 -0.00099
Ga1 -0.00184 -0.00691 0.00258
Ag1 0.00054 -0.00067 0.00045
Cs1 -0.00046 0.00041 0.00161
Cs2 -0.00217 0.00167 0.00134
Cs3 -0.00229 -0.00009 -0.00019
Cs4 0.00048 0.00042 0.00052
Cs5 0.00033 -0.00042 -0.00071
Cs6 0.00098 0.00186 0.00006
Cs7 0.00016 0.00126 0.00035
Cs8 0.00007 -0.00069 0.00066

Na5 moved by 0.00429 0.00307 -0.01404
Li1 -0.00025 -0.00004 -0.00076
Na1 -0.00242 0.00037 0.00033
Na2 -0.00038 -0.00126 -0.00026
Na3 0.00068 0.00074 -0.00076
Na4 0.00217 0.00052 0.00148
Na5 -0.00774 -0.01116 0.02737
Na6 0.00127 0.00014 0.00135
Na7 0.00063 -0.00005 -0.00018
Na8 0.00106 0.00258 -0.00112
Cl1 0.00139 0.00059 -0.01003
Cl2 -0.00046 -0.00005 0.00030
Cl3 -0.00089 -0.00048 -0.00035
Cl4 0.00071 0.00123 0.00173
Cl5 -0.00047 -0.00053 0.00139
Cl6 0.00014 -0.00027 0.00136
Cl7 0.00117 -0.00309 -0.00609
Cl8 -0.00033 0.00071 -0.00082
Cl9 0.00007 -0.00050 0.00133
Cl10 -0.00186 -0.00084 0.00009
Cl11 -0.00013 0.00068 0.00067
Cl12 0.00228 0.00383 -0.00300
Cl13 -0.00100 0.00049 0.00152
Cl14 -0.00031 -0.00018 -0.00107
Cl15 0.00066 0.00045 -0.00265
Cl16 0.00137 0.00133 -0.00233
Cl17 -0.00021 0.00014 -0.00018
Cl18 -0.00057 0.00067 -0.00251
Cl19 -0.00043 0.00027 -0.00107
Cl20 -0.00008 -0.00040 0.00029
Cu1 0.00313 -0.00078 -0.00206
Ga1 0.00143 0.00706 0.00199
Ag1 0.00013 -0.00045 -0.00156
Cs1 -0.00089 0.00052 -0.00200
Cs2 0.00195 -0.00123 -0.00053
Cs3 0.00055 -0.00091 -0.00150
Cs4 0.00042 0.00107 -0.00277
Cs5 -0.00041 0.00027 0.00129
Cs6 -0.00114 -0.00079 -0.00120
Cs7 -0.00080 -0.00116 0.00034
Cs8 -0.00042 0.00047 0.00194

Na6 moved by 0.01500 0.00000 0.00000
Li1 -0.00024 -0.00017 -0.00014
Na1 -0.00046 0.00016 -0.00043
Na2 -0.00043 -0.00128 0.00052
Na3 0.00021 0.00030 -0.00040
Na4 -0.00059 -0.00207 0.00111
Na5 0.00368 0.00158 0.00038
Na6 -0.02122 -0.00654 -0.00346
Na7 0.00064 -0.00016 0.00016
Na8 0.00044 -0.00006 0.00055
Cl1 -0.00033 -0.00037 -0.00027
Cl2 0.00005 0.00000 -0.00187
Cl3 0.00037 0.00021 -0.00099
Cl4 0.00063 0.00096 0.00078
Cl5 -0.00044 -0.00047 0.00092
Cl6 0.00050 0.00003 0.00015
Cl7 -0.00039 -0.00036 -0.00087
Cl8 -0.00037 0.00066 -0.00143
Cl9 -0.00028 -0.00031 0.00078
Cl10 0.00116 -0.00079 0.00140
Cl11 0.00018 0.00081 0.00008
Cl12 -0.00086 0.00021 -0.00033
Cl13 -0.00185 0.00050 0.00115
Cl14 0.00057 -0.00014 -0.00039
Cl15 0.00388 0.00635 -0.00082
Cl16 0.00046 0.00027 -0.00357
Cl17 -0.00048 -0.00003 -0.00043
Cl18 0.00782 -0.00187 -0.00126
Cl19 0.00171 0.00265 0.00133
Cl20 -0.00044 0.00023 0.00015
Cu1 0.00314 -0.00058 -0.00153
Ga1 0.00129 -0.00128 0.00828
Ag1 0.00056 -0.00096 -0.00024
Cs1 -0.00081 0.00056 -0.00019
Cs2 0.00126 0.00029 0.00353
Cs3 -0.00245 -0.00070 -0.00101
Cs4 0.00058 0.00077 -0.00074
Cs5 -0.00012 -0.00065 0.00018
Cs6 0.00030 0.00030 -0.00100
Cs7 -0.00015 -0.00061 -0.00100
Cs8 0.00247 0.00260 0.00090

Na6 moved by -0.01500 0.00000 0.00000
Li1 -0.00014 -0.00003 -0.00003
Na1 0.00021 -0.00047 0.00097
Na2 -0.00052 -0.00126 0.00015
Na3 0.00057 0.00087 -0.00042
Na4 0.00125 0.00257 0.00013
Na5 -0.00358 -0.00137 0.00038
Na6 0.02053 0.00646 0.00459
Na7 0.00060 -0.00050 -0.00035
Na8 -0.00001 -0.00023 0.00017
Cl1 0.00153 0.00022 -0.00086
Cl2 -0.00008 -0.00023 -0.00013
Cl3 -0.00029 -0.00050 -0.00033
Cl4 -0.00014 0.00087 0.00085
Cl5 -0.00047 -0.00069 0.00067
Cl6 0.00047 0.00017 0.00028
Cl7 0.00160 0.00076 0.00101
Cl8 -0.00038 0.00059 -0.00120
Cl9 -0.00030 -0.00033 0.00025
Cl10 -0.00241 0.00030 -0.00162
Cl11 0.00012 0.00030 0.00038
Cl12 0.00081 -0.00066 -0.00006
Cl13 -0.00114 0.00041 0.00088
Cl14 -0.00053 -0.00026 -0.00069
Cl15 -0.00434 -0.00662 0.00112
Cl16 -0.00019 -0.00141 0.00258
Cl17 0.00029 0.00030 -0.00009
Cl18 -0.00754 0.00155 0.00130
Cl19 -0.00205 -0.00208 -0.00223
Cl20 -0.00069 0.00038 -0.00008
Cu1 0.00308 -0.00049 -0.00153
Ga1 -0.00170 0.00139 -0.00379
Ag1 0.00010 -0.00015 -0.00087
Cs1 -0.00055 0.00037 -0.00021
Cs2 -0.00147 0.00014 -0.00269
Cs3 0.00070 -0.00029 -0.00067
Cs4 0.00033 0.00073 -0.00150
Cs5 0.00005 0.00050 0.00040
Cs6 -0.00046 0.00079 -0.00014
Cs7 -0.00049 0.00071 0.00170
Cs8 -0.00281 -0.00278 0.00169

Na6 moved by -0.00044 0.01499 0.00001
Li1 -0.00021 0.00008 0.00007
Na1 0.00022 0.00059 -0.00227
Na2 -0.00039 -0.00110 0.00061
Na3 0.00041 0.00142 -0.00072
Na4 -0.00187 0.00283 0.00046
Na5 0.00168 -0.00054 0.00038
Na6 -0.00583 -0.05188 -0.00351
Na7 0.00094 0.00132 0.00092
Na8 0.00016 0.00040 0.00021
Cl1 -0.00004 0.00038 0.00034
Cl2 0.00000 -0.00015 -0.00070
Cl3 0.00058 -0.00104 0.00021
Cl4 0.00021 0.00155 0.00132
Cl5 -0.00039 -0.00095 0.00047
Cl6 0.00045 0.00003 -0.00005
Cl7 0.00042 0.00202 -0.00046
Cl8 -0.00040 0.00056 -0.00176
Cl9 -0.00010 -0.00019 0.00017
Cl10 0.00013 0.00408 -0.00652
Cl11 -0.00004 -0.00010 0.00010
Cl12 -0.00019 -0.00128 -0.00025
Cl13 -0.00142 0.00031 0.00136
Cl14 0.00017 -0.00209 -0.00070
Cl15 0.00554 0.01983 -0.00275
Cl16 0.00048 0.00125 0.00026
Cl17 -0.00058 -0.00019 -0.00069
Cl18 -0.00179 0.00400 0.00062
Cl19 0.00298 0.01778 0.01190
Cl20 -0.00043 -0.00069 0.00013
Cu1 0.00308 -0.00075 -0.00175
Ga1 -0.00319 -0.00190 0.00067
Ag1 0.00047 -0.00021 -0.00057
Cs1 -0.00054 0.00017 -0.00066
Cs2 -0.00002 -0.00157 -0.00014
Cs3 -0.00102 0.00059 0.00280
Cs4 0.00038 0.00054 -0.00132
Cs5 -0.00087 0.00330 0.00011
Cs6 -0.00021 0.00099 -0.00024
Cs7 -0.00118 -0.00036 0.00134
Cs8 0.00233 0.00100 0.00061

Na6 moved by 0.00044 -0.01499 -0.00001
Li1 -0.00017 -0.00028 -0.00024
Na1 -0.00049 -0.00091 0.00283
Na2 -0.00056 -0.00144 0.00007
Na3 0.00038 -0.00024 -0.00011
Na4 0.00257 -0.00234 0.00079
Na5 -0.00156 0.00079 0.00037
Na6 0.00597 0.05208 0.00369
Na7 0.00030 -0.00197 -0.00110
Na8 0.00027 -0.00069 0.00051
Cl1 0.00125 -0.00054 -0.00146
Cl2 -0.00003 -0.00008 -0.00129
Cl3 -0.00051 0.00075 -0.00153
Cl4 0.00027 0.00027 0.00030
Cl5 -0.00052 -0.00021 0.00113
Cl6 0.00051 0.00016 0.00049
Cl7 0.00079 -0.00163 0.00058
Cl8 -0.00035 0.00070 -0.00087
Cl9 -0.00049 -0.00045 0.00087
Cl10 -0.00142 -0.00453 0.00605
Cl11 0.00035 0.00121 0.00036
Cl12 0.00014 0.00083 -0.00014
Cl13 -0.00157 0.00060 0.00066
Cl14 -0.00014 0.00169 -0.00038
Cl15 -0.00660 -0.02154 0.00332
Cl16 0.00011 -0.00247 -0.00129
Cl17 0.00039 0.00047 0.00017
Cl18 0.00129 -0.00401 -0.00048
Cl19 -0.00308 -0.01624 -0.01191
Cl20 -0.00069 0.00130 -0.00006
Cu1 0.00313 -0.00033 -0.00131
Ga1 0.00277 0.00198 0.00390
Ag1 0.00019 -0.00091 -0.00054
Cs1 -0.00082 0.00076 0.00026
Cs2 -0.00019 0.00200 0.00093
Cs3 -0.00073 -0.00159 -0.00452
Cs4 0.00052 0.00095 -0.00093
Cs5 0.00078 -0.00344 0.00047
Cs6 0.00005 0.00010 -0.00091
Cs7 0.00054 0.00045 -0.00065
Cs8 -0.00265 -0.00122 0.00198

Na6 moved by -0.00429 -0.00307 0.01404
Li1 -0.00024 0.00000 0.00054
Na1 -0.00055 -0.00173 0.00188
Na2 -0.00040 -0.00126 0.00080
Na3 0.00026 -0.00080 0.00031
Na4 0.00155 0.00031 -0.00042
Na5 -0.00190 0.00002 -0.00057
Na6 0.00354 0.00866 -0.03140
Na7 0.00079 -0.00002 0.00066
Na8 0.00020 -0.00028 0.00044
Cl1 0.00129 0.00033 -0.00110
Cl2 -0.00027 0.00002 -0.00186
Cl3 -0.00042 0.00019 -0.00105
Cl4 0.00024 0.00084 -0.00109
Cl5 -0.00035 -0.00064 0.00004
Cl6 0.00042 0.00002 -0.00049
Cl7 -0.00005 -0.00035 0.00039
Cl8 -0.00042 0.00062 -0.00193
Cl9 -0.00007 -0.00045 -0.00019
Cl10 -0.00299 -0.00619 0.01429
Cl11 -0.00002 0.00059 0.00024
Cl12 0.00041 -0.00024 0.00029
Cl13 -0.00139 0.00072 0.00020
Cl14 -0.00007 0.00027 0.00035
Cl15 -0.00354 -0.00900 0.00370
Cl16 0.00001 -0.00133 0.00354
Cl17 -0.00028 -0.00012 -0.00036
Cl18 -0.00318 0.00002 0.00356
Cl19 0.00071 0.00716 0.00673
Cl20 -0.00034 0.00025 -0.00043
Cu1 0.00304 -0.00029 -0.00068
Ga1 0.00613 0.00012 -0.00030
Ag1 0.00014 -0.00057 -0.00014
Cs1 -0.00102 0.00036 0.00127
Cs2 0.00208 0.00016 0.00167
Cs3 -0.00052 0.00246 0.00064
Cs4 0.00062 0.00069 -0.00030
Cs5 -0.00017 -0.00067 -0.00076
Cs6 -0.00018 0.00075 -0.00044
Cs7 -0.00163 0.00103 0.00205
Cs8 -0.00145 -0.00166 -0.00008

Na6 moved by 0.00429 0.00307 -0.01404
Li1 -0.00014 -0.00020 -0.00071
Na1 0.00029 0.00138 -0.00132
Na2 -0.00055 -0.00128 -0.00013
Na3 0.00053 0.00198 -0.00113
Na4 -0.00088 0.00022 0.00165
Na5 0.00202 0.00021 0.00131
Na6 -0.00352 -0.00952 0.03354
Na7 0.00044 -0.00064 -0.00084
Na8 0.00023 -0.00001 0.00027
Cl1 -0.00007 -0.00049 -0.00001
Cl2 0.00024 -0.00025 -0.00014
Cl3 0.00049 -0.00048 -0.00027
Cl4 0.00024 0.00098 0.00268
Cl5 -0.00056 -0.00052 0.00156
Cl6 0.00055 0.00017 0.00092
Cl7 0.00126 0.00075 -0.00028
Cl8 -0.00033 0.00063 -0.00070
Cl9 -0.00052 -0.00019 0.00122
Cl10 0.00155 0.00625 -0.01563
Cl11 0.00033 0.00051 0.00021
Cl12 -0.00046 -0.00022 -0.00068
Cl13 -0.00160 0.00018 0.00182
Cl14 0.00011 -0.00067 -0.00143
Cl15 0.00298 0.00857 -0.00346
Cl16 0.00059 0.00011 -0.00458
Cl17 0.00009 0.00039 -0.00015
Cl18 0.00266 -0.00004 -0.00340
Cl19 -0.00095 -0.00634 -0.00756
Cl20 -0.00079 0.00036 0.00051
Cu1 0.00318 -0.00078 -0.00237
Ga1 -0.00659 -0.00005 0.00490
Ag1 0.00053 -0.00054 -0.00097
Cs1 -0.00034 0.00056 -0.00167
Cs2 -0.00226 0.00027 -0.00086
Cs3 -0.00124 -0.00348 -0.00233
Cs4 0.00029 0.00080 -0.00194
Cs5 0.00010 0.00051 0.00134
Cs6 0.00002 0.00034 -0.00070
Cs7 0.00097 -0.00091 -0.00134
Cs8 0.00111 0.00144 0.00269

Na7 moved by 0.01500 0.00000 0.00000
Li1 0.00152 0.00001 -0.00219
Na1 -0.00083 -0.00216 0.00056
Na2 0.00026 -0.00215 0.00322
Na3 0.00040 0.00062 -0.00034
Na4 -0.00014 0.00053 0.00001
Na5 0.00030 0.00020 0.00046
Na6 -0.00005 0.00010 0.00080
Na7 -0.01680 -0.00796 -0.00256
Na8 0.00443 0.00223 0.00027
Cl1 -0.00013 0.00028 -0.00068
Cl2 0.00010 0.00006 -0.00147
Cl3 0.00307 0.00306 -0.00105
Cl4 0.00057 0.00081 0.00079
Cl5 -0.00103 -0.00081 0.00099
Cl6 -0.00116 -0.00060 -0.00041
Cl7 0.00059 0.00017 0.00002
Cl8 0.00079 0.00165 -0.00287
Cl9 -0.00042 -0.00004 0.00129
Cl10 -0.00074 -0.00026 -0.00028
Cl11 0.00017 0.00057 0.00004
Cl12 -0.00084 -0.00071 0.00039
Cl13 -0.00156 0.00048 0.00107
Cl14 0.00039 -0.00017 -0.00052
Cl15 -0.00003 0.00021 -0.00004
Cl16 0.00002 -0.00061 -0.00056
Cl17 0.00663 -0.00088 -0.00068
Cl18 -0.00005 -0.00007 0.00027
Cl19 0.00278 0.00358 0.00295
Cl20 -0.00322 0.00142 0.00048
Cu1 0.00338 -0.00048 -0.00162
Ga1 -0.00009 0.00008 0.00232
Ag1 0.00026 -0.00049 -0.00046
Cs1 -0.00036 0.00034 -0.00033
Cs2 -0.00054 -0.00111 0.00023
Cs3 -0.00079 -0.00052 -0.00072
Cs4 -0.00023 0.00088 -0.00072
Cs5 0.00105 -0.00023 0.00213
Cs6 -0.00011 0.00062 -0.00084
Cs7 0.00282 0.00196 0.00029
Cs8 -0.00040 -0.00063 -0.00024

Na7 moved by -0.01500 0.00000 0.00000
Li1 -0.00190 -0.00021 0.00205
Na1 0.00058 0.00186 -0.00001
Na2 -0.00122 -0.00040 -0.00251
Na3 0.00038 0.00056 -0.00048
Na4 0.00081 -0.00002 0.00124
Na5 -0.00018 0.00004 0.00029
Na6 -0.00009 -0.00053 0.00028
Na7 0.01743 0.00753 0.00254
Na8 -0.00398 -0.00248 0.00044
Cl1 0.00133 -0.00045 -0.00043
Cl2 -0.00012 -0.00028 -0.00053
Cl3 -0.00304 -0.00340 -0.00026
Cl4 -0.00009 0.00101 0.00082
Cl5 0.00012 -0.00034 0.00059
Cl6 0.00213 0.00078 0.00082
Cl7 0.00062 0.00022 0.00010
Cl8 -0.00151 -0.00035 0.00013
Cl9 -0.00018 -0.00061 -0.00027
Cl10 -0.00052 -0.00021 -0.00001
Cl11 0.00014 0.00053 0.00042
Cl12 0.00080 0.00025 -0.00077
Cl13 -0.00144 0.00042 0.00096
Cl14 -0.00035 -0.00023 -0.00057
Cl15 -0.00049 -0.00043 0.00034
Cl16 0.00059 -0.00062 -0.00047
Cl17 -0.00600 0.00088 0.00010
Cl18 -0.00053 0.00008 -0.00012
Cl19 -0.00301 -0.00292 -0.00379
Cl20 0.00186 -0.00076 -0.00040
Cu1 0.00285 -0.00058 -0.00144
Ga1 -0.00034 0.00000 0.00224
Ag1 0.00040 -0.00063 -0.00065
Cs1 -0.00099 0.00059 -0.00007
Cs2 0.00032 0.00153 0.00058
Cs3 -0.00096 -0.00047 -0.00097
Cs4 0.00114 0.00061 -0.00153
Cs5 -0.00112 0.00008 -0.00157
Cs6 -0.00004 0.00046 -0.00031
Cs7 -0.00348 -0.00189 0.00040
Cs8 0.00005 0.00041 0.00282

Na7 moved by -0.00044 0.01499 0.00001
Li1 -0.00027 -0.00083 0.00071
Na1 -0.00237 0.00208 0.00022
Na2 -0.00155 -0.00189 -0.00062
Na3 0.00036 0.00049 -0.00048
Na4 0.00072 0.00115 -0.00218
Na5 -0.00001 0.00059 0.00016
Na6 0.00009 0.00142 0.00127
Na7 -0.00670 -0.04475 0.00067
Na8 0.00245 -0.00091 0.00010
Cl1 0.00039 -0.00111 -0.00058
Cl2 0.00019 -0.00079 -0.00087
Cl3 0.00362 0.01805 -0.00264
Cl4 0.00034 -0.00086 0.00051
Cl5 -0.00065 -0.00012 0.00101
Cl6 -0.00006 0.00063 -0.00049
Cl7 0.00058 -0.00021 -0.00016
Cl8 0.00045 0.00503 -0.00877
Cl9 -0.00007 -0.00017 -0.00013
Cl10 -0.00078 -0.00040 -0.00055
Cl11 0.00034 0.00063 0.00056
Cl12 -0.00070 0.00020 0.00069
Cl13 -0.00170 0.00024 0.00102
Cl14 0.00003 0.00038 0.00002
Cl15 0.00033 -0.00096 0.00100
Cl16 -0.00002 -0.00087 -0.00113
Cl17 -0.00182 0.00367 -0.00020
Cl18 -0.00019 -0.00103 0.00018
Cl19 0.00347 0.01116 0.00873
Cl20 0.00119 0.00263 -0.00016
Cu1 0.00344 0.00076 -0.00166
Ga1 -0.00004 0.00049 0.00276
Ag1 0.00028 -0.00056 -0.00069
Cs1 -0.00062 0.00104 0.00004
Cs2 -0.00120 0.00436 0.00049
Cs3 -0.00090 -0.00055 -0.00081
Cs4 0.00053 0.00208 0.00113
Cs5 -0.00001 -0.00138 -0.00020
Cs6 0.00010 0.00021 -0.00109
Cs7 0.00161 0.00069 -0.00008
Cs8 -0.00087 -0.00058 0.00223

Na7 moved by 0.00044 -0.01499 -0.00001
Li1 -0.00010 0.00063 -0.00088
Na1 0.00209 -0.00238 0.00033
Na2 0.00060 -0.00064 0.00129
Na3 0.00043 0.00069 -0.00035
Na4 -0.00004 -0.00064 0.00341
Na5 0.00013 -0.00035 0.00059
Na6 -0.00024 -0.00186 -0.00020
Na7 0.00780 0.04309 -0.00028
Na8 -0.00200 0.00061 0.00061
Cl1 0.00081 0.00095 -0.00053
Cl2 -0.00022 0.00056 -0.00113
Cl3 -0.00322 -0.01690 0.00113
Cl4 0.00015 0.00268 0.00110
Cl5 -0.00026 -0.00104 0.00059
Cl6 0.00102 -0.00043 0.00092
Cl7 0.00063 0.00061 0.00028
Cl8 -0.00122 -0.00381 0.00636
Cl9 -0.00051 -0.00047 0.00116
Cl10 -0.00048 -0.00006 0.00026
Cl11 -0.00003 0.00047 -0.00010
Cl12 0.00065 -0.00065 -0.00107
Cl13 -0.00129 0.00066 0.00100
Cl14 0.00001 -0.00078 -0.00110
Cl15 -0.00083 0.00075 -0.00070
Cl16 0.00063 -0.00036 0.00009
Cl17 0.00169 -0.00340 -0.00032
Cl18 -0.00038 0.00103 -0.00004
Cl19 -0.00398 -0.01096 -0.01016
Cl20 -0.00233 -0.00200 0.00023
Cu1 0.00278 -0.00182 -0.00139
Ga1 -0.00039 -0.00041 0.00181
Ag1 0.00039 -0.00056 -0.00042
Cs1 -0.00074 -0.00011 -0.00044
Cs2 0.00101 -0.00396 0.00032
Cs3 -0.00085 -0.00045 -0.00088
Cs4 0.00038 -0.00058 -0.00335
Cs5 -0.00007 0.00122 0.00078
Cs6 -0.00025 0.00088 -0.00006
Cs7 -0.00227 -0.00058 0.00077
Cs8 0.00052 0.00036 0.00037

Na7 moved by -0.00429 -0.00307 0.01404
Li1 -0.00137 0.00017 -0.00004
Na1 0.00081 -0.00022 -0.00070
Na2 0.00205 -0.00169 0.00038
Na3 0.00048 0.00060 0.00035
Na4 0.00003 -0.00156 0.00217
Na5 -0.00001 -0.00009 0.00046
Na6 0.00012 0.00031 0.00134
Na7 0.00477 0.01173 -0.03648
Na8 -0.00196 -0.00081 -0.00061
Cl1 0.00104 -0.00003 -0.00004
Cl2 -0.00066 0.00047 -0.00091
Cl3 -0.00194 -0.00605 0.00274
Cl4 0.00038 0.00226 0.00205
Cl5 0.00026 -0.00044 0.00056
Cl6 0.00012 -0.00021 0.00064
Cl7 0.00054 0.00016 -0.00033
Cl8 -0.00176 -0.00696 0.01797
Cl9 0.00023 -0.00083 -0.00020
Cl10 -0.00088 -0.00022 -0.00069
Cl11 -0.00033 0.00067 -0.00082
Cl12 0.00076 0.00032 -0.00091
Cl13 -0.00093 0.00113 0.00013
Cl14 -0.00001 0.00009 -0.00240
Cl15 -0.00066 0.00017 -0.00015
Cl16 0.00008 -0.00065 -0.00146
Cl17 -0.00190 -0.00032 0.00297
Cl18 -0.00010 -0.00012 -0.00033
Cl19 0.00150 0.00550 0.00712
Cl20 -0.00014 -0.00054 0.00271
Cu1 0.00190 -0.00393 -0.00119
Ga1 0.00008 -0.00024 0.00332
Ag1 0.00053 -0.00078 -0.00016
Cs1 -0.00098 0.00047 -0.00029
Cs2 -0.00002 -0.00002 -0.00089
Cs3 -0.00091 -0.00052 -0.00008
Cs4 0.00098 0.00190 -0.00113
Cs5 0.00141 -0.00033 0.00127
Cs6 -0.00047 0.00063 0.00133
Cs7 -0.00165 -0.00077 -0.00118
Cs8 -0.00141 0.00078 0.00349

Na7 moved by 0.00429 0.00307 -0.01404
Li1 0.00098 -0.00037 -0.00013
Na1 -0.00106 -0.00010 0.00125
Na2 -0.00299 -0.00085 0.00029
Na3 0.00031 0.00058 -0.00117
Na4 0.00065 0.00211 -0.00093
Na5 0.00014 0.00033 0.00029
Na6 -0.00028 -0.00074 -0.00027
Na7 -0.00340 -0.01158 0.03494
Na8 0.00239 0.00051 0.00134
Cl1 0.00017 -0.00013 -0.00108
Cl2 0.00063 -0.00069 -0.00109
Cl3 0.00202 0.00588 -0.00402
Cl4 0.00010 -0.00043 -0.00042
Cl5 -0.00117 -0.00072 0.00104
Cl6 0.00084 0.00040 -0.00020
Cl7 0.00067 0.00024 0.00045
Cl8 0.00094 0.00748 -0.01925
Cl9 -0.00081 0.00019 0.00123
Cl10 -0.00038 -0.00024 0.00039
Cl11 0.00064 0.00044 0.00128
Cl12 -0.00082 -0.00078 0.00052
Cl13 -0.00206 -0.00023 0.00190
Cl14 0.00006 -0.00049 0.00134
Cl15 0.00015 -0.00038 0.00043
Cl16 0.00053 -0.00058 0.00042
Cl17 0.00173 0.00057 -0.00347
Cl18 -0.00048 0.00013 0.00047
Cl19 -0.00188 -0.00505 -0.00805
Cl20 -0.00100 0.00115 -0.00262
Cu1 0.00433 0.00285 -0.00186
Ga1 -0.00051 0.00032 0.00125
Ag1 0.00014 -0.00034 -0.00094
Cs1 -0.00038 0.00046 -0.00011
Cs2 -0.00018 0.00045 0.00170
Cs3 -0.00084 -0.00047 -0.00161
Cs4 -0.00006 -0.00040 -0.00112
Cs5 -0.00150 0.00017 -0.00069
Cs6 0.00032 0.00045 -0.00248
Cs7 0.00100 0.00087 0.00186
Cs8 0.00108 -0.00103 -0.00092

Na8 moved by 0.01500 0.00000 0.00000
Li1 -0.00039 -0.00077 0.00327
Na1 0.00423 0.00151 0.00008
Na2 -0.00072 -0.00103 -0.00036
Na3 0.00039 0.00058 -0.00034
Na4 0.00114 -0.00035 0.00329
Na5 -0.00037 0.00034 -0.00061
Na6 0.00015 -0.00027 0.00058
Na7 0.00481 0.00200 -0.00061
Na8 -0.01723 -0.00631 -0.00005
Cl1 0.00397 0.00168 -0.00052
Cl2 0.00019 -0.00004 -0.00077
Cl3 0.00005 0.00008 -0.00060
Cl4 -0.00043 0.00124 0.00098
Cl5 -0.00019 -0.00032 0.00033
Cl6 0.00319 0.00008 -0.00021
Cl7 0.00064 0.00027 0.00020
Cl8 -0.00091 0.00052 -0.00127
Cl9 -0.00060 -0.00050 -0.00019
Cl10 -0.00061 -0.00021 -0.00018
Cl11 0.00022 0.00055 0.00036
Cl12 0.00277 -0.00028 -0.00001
Cl13 -0.00157 0.00042 0.00099
Cl14 -0.00025 -0.00030 -0.00083
Cl15 -0.00140 -0.00031 0.00019
Cl16 0.00036 -0.00064 -0.00011
Cl17 0.00315 0.00213 -0.00027
Cl18 -0.00025 0.00026 -0.00030
Cl19 -0.00089 0.00044 -0.00031
Cl20 -0.00183 0.00104 -0.00027
Cu1 0.00311 -0.00055 -0.00161
Ga1 -0.00029 -0.00004 0.00199
Ag1 0.00033 -0.00058 -0.00060
Cs1 -0.00075 0.00089 0.00064
Cs2 -0.00045 -0.00070 0.00038
Cs3 -0.00089 -0.00048 -0.00078
Cs4 0.00112 0.00040 -0.00271
Cs5 0.00092 -0.00052 -0.00158
Cs6 -0.00001 0.00051 -0.00044
Cs7 -0.00046 -0.00088 0.00041
Cs8 -0.00028 0.00015 0.00182

Na8 moved by -0.01500 0.00000 0.00000
Li1 0.00000 0.00056 -0.00340
Na1 -0.00447 -0.00179 0.00048
Na2 -0.00022 -0.00150 0.00103
Na3 0.00040 0.00060 -0.00049
Na4 -0.00046 0.00087 -0.00208
Na5 0.00048 -0.00011 0.00137
Na6 -0.00030 -0.00017 0.00049
Na7 -0.00359 -0.00270 0.00044
Na8 0.01778 0.00593 0.00073
Cl1 -0.00275 -0.00177 -0.00059
Cl2 -0.00022 -0.00018 -0.00122
Cl3 -0.00043 -0.00027 -0.00073
Cl4 0.00092 0.00058 0.00063
Cl5 -0.00071 -0.00084 0.00126
Cl6 -0.00222 0.00012 0.00059
Cl7 0.00056 0.00013 -0.00007
Cl8 0.00016 0.00074 -0.00137
Cl9 0.00002 -0.00014 0.00122
Cl10 -0.00065 -0.00025 -0.00012
Cl11 0.00008 0.00055 0.00010
Cl12 -0.00282 -0.00018 -0.00034
Cl13 -0.00142 0.00049 0.00103
Cl14 0.00028 -0.00010 -0.00025
Cl15 0.00089 0.00009 0.00011
Cl16 0.00025 -0.00059 -0.00093
Cl17 -0.00332 -0.00187 -0.00024
Cl18 -0.00034 -0.00025 0.00045
Cl19 0.00059 0.00022 -0.00053
Cl20 0.00104 -0.00050 0.00038
Cu1 0.00311 -0.00053 -0.00145
Ga1 -0.00014 0.00012 0.00257
Ag1 0.00033 -0.00054 -0.00051
Cs1 -0.00061 0.00003 -0.00104
Cs2 0.00026 0.00113 0.00043
Cs3 -0.00087 -0.00051 -0.00092
Cs4 -0.00021 0.00109 0.00048
Cs5 -0.00100 0.00037 0.00214
Cs6 -0.00014 0.00057 -0.00070
Cs7 -0.00020 0.00097 0.00028
Cs8 -0.00006 -0.00037 0.00078

Na8 moved by -0.00044 0.01499 0.00001
Li1 -0.00085 -0.00064 -0.00156
Na1 0.00160 -0.00109 0.00050
Na2 -0.00027 -0.00074 -0.00193
Na3 0.00043 0.00080 -0.00042
Na4 -0.00010 -0.00024 -0.00038
Na5 0.00029 0.00075 -0.00233
Na6 0.00000 0.00032 0.00054
Na7 0.00285 -0.00107 -0.00021
Na8 -0.00540 -0.03137 0.00211
Cl1 0.00269 0.00737 -0.00084
Cl2 0.00017 -0.00088 -0.00110
Cl3 0.00034 0.00268 -0.00078
Cl4 -0.00017 0.00015 0.00029
Cl5 -0.00030 -0.00083 0.00141
Cl6 0.00042 0.00287 -0.00013
Cl7 0.00057 0.00005 0.00014
Cl8 -0.00091 0.00014 -0.00066
Cl9 -0.00024 0.00011 0.00069
Cl10 -0.00057 -0.00032 -0.00028
Cl11 0.00010 0.00049 0.00029
Cl12 -0.00010 0.00286 -0.00017
Cl13 -0.00155 0.00023 0.00082
Cl14 0.00008 0.00010 -0.00051
Cl15 -0.00076 0.00008 0.00091
Cl16 0.00034 -0.00125 -0.00041
Cl17 0.00244 0.01050 -0.00017
Cl18 -0.00005 -0.00051 0.00047
Cl19 -0.00069 -0.00038 -0.00084
Cl20 0.00047 0.00278 0.00002
Cu1 0.00315 0.00012 -0.00133
Ga1 -0.00023 0.00014 0.00224
Ag1 0.00031 -0.00047 -0.00053
Cs1 -0.00008 0.00081 0.00159
Cs2 -0.00111 0.00348 0.00048
Cs3 -0.00087 -0.00062 -0.00113
Cs4 0.00005 0.00050 -0.00037
Cs5 -0.00070 -0.00054 0.00124
Cs6 -0.00011 0.00046 -0.00080
Cs7 -0.00136 0.00280 0.00034
Cs8 0.00010 0.00036 0.00279

Na8 moved by 0.00044 -0.01499 -0.00001
Li1 0.00047 0.00045 0.00138
Na1 -0.00185 0.00076 0.00005
Na2 -0.00069 -0.00180 0.00262
Na3 0.00036 0.00038 -0.00040
Na4 0.00078 0.00074 0.00162
Na5 -0.00016 -0.00052 0.00306
Na6 -0.00015 -0.00077 0.00053
Na7 -0.00162 0.00044 0.00003
Na8 0.00583 0.03139 -0.00141
Cl1 -0.00118 -0.00676 -0.00030
Cl2 -0.00020 0.00065 -0.00090
Cl3 -0.00030 -0.00297 -0.00055
Cl4 0.00065 0.00167 0.00133
Cl5 -0.00061 -0.00034 0.00018
Cl6 0.00055 -0.00267 0.00051
Cl7 0.00064 0.00035 -0.00001
Cl8 0.00016 0.00111 -0.00198
Cl9 -0.00035 -0.00075 0.00035
Cl10 -0.00069 -0.00014 -0.00001
Cl11 0.00021 0.00062 0.00017
Cl12 0.00006 -0.00331 -0.00017
Cl13 -0.00144 0.00067 0.00120
Cl14 -0.00004 -0.00050 -0.00057
Cl15 0.00025 -0.00029 -0.00062
Cl16 0.00027 0.00002 -0.00062
Cl17 -0.00294 -0.01130 -0.00032
Cl18 -0.00053 0.00052 -0.00032
Cl19 0.00040 0.00103 0.00001
Cl20 -0.00156 -0.00219 0.00005
Cu1 0.00307 -0.00119 -0.00173
Ga1 -0.00020 -0.00007 0.00231
Ag1 0.00035 -0.00064 -0.00057
Cs1 -0.00127 0.00011 -0.00198
Cs2 0.00089 -0.00305 0.00033
Cs3 -0.00089 -0.00038 -0.00057
Cs4 0.00086 0.00098 -0.00187
Cs5 0.00061 0.00040 -0.00067
Cs6 -0.00004 0.00063 -0.00035
Cs7 0.00073 -0.00270 0.00036
Cs8 -0.00045 -0.00058 -0.00021

Na8 moved by -0.00429 -0.00307 0.01404
Li1 0.00334 -0.00125 0.00017
Na1 -0.00182 -0.00034 -0.00061
Na2 -0.00106 -0.00363 0.00130
Na3 0.00038 0.00063 0.00032
Na4 0.00277 -0.00039 0.00042
Na5 -0.00087 -0.00273 0.00180
Na6 0.00002 -0.00045 0.00063
Na7 -0.00115 -0.00110 -0.00097
Na8 0.00612 0.00973 -0.02778
Cl1 -0.00068 -0.00201 0.00248
Cl2 0.00018 -0.00028 -0.00128
Cl3 -0.00040 -0.00081 0.00230
Cl4 0.00049 0.00085 0.00125
Cl5 -0.00112 0.00044 0.00027
Cl6 -0.00046 -0.00074 0.00837
Cl7 0.00086 0.00040 -0.00070
Cl8 0.00015 0.00114 -0.00158
Cl9 -0.00105 -0.00015 -0.00010
Cl10 -0.00058 -0.00036 -0.00055
Cl11 0.00042 0.00077 -0.00078
Cl12 -0.00059 -0.00096 0.00616
Cl13 -0.00163 0.00040 0.00052
Cl14 -0.00051 -0.00028 -0.00148
Cl15 0.00070 0.00035 -0.00002
Cl16 0.00039 -0.00055 -0.00111
Cl17 -0.00173 -0.00292 0.00251
Cl18 -0.00090 0.00074 -0.00011
Cl19 0.00009 0.00032 0.00015
Cl20 -0.00102 -0.00030 0.00309
Cu1 0.00308 -0.00085 -0.00141
Ga1 -0.00030 -0.00001 0.00292
Ag1 0.00027 -0.00053 -0.00027
Cs1 0.00016 0.00195 -0.00009
Cs2 0.00023 -0.00021 -0.00035
Cs3 -0.00065 -0.00086 0.00098
Cs4 -0.00128 0.00183 -0.00011
Cs5 -0.00222 0.00120 0.00133
Cs6 0.00013 0.00026 0.00124
Cs7 -0.00002 -0.00044 -0.00031
Cs8 0.00027 0.00118 0.00141

Na8 moved by 0.00429 0.00307 -0.01404
Li1 -0.00368 0.00104 -0.00034
Na1 0.00156 0.00002 0.00118
Na2 0.00011 0.00107 -0.00063
Na3 0.00041 0.00055 -0.00115
Na4 -0.00211 0.00091 0.00083
Na5 0.00100 0.00300 -0.00106
Na6 -0.00017 0.00001 0.00044
Na7 0.00238 0.00045 0.00078
Na8 -0.00565 -0.01000 0.02843
Cl1 0.00189 0.00189 -0.00359
Cl2 -0.00020 0.00005 -0.00071
Cl3 0.00046 0.00051 -0.00362
Cl4 0.00000 0.00098 0.00037
Cl5 0.00021 -0.00159 0.00133
Cl6 0.00142 0.00087 -0.00707
Cl7 0.00035 0.00000 0.00083
Cl8 -0.00089 0.00012 -0.00105
Cl9 0.00046 -0.00049 0.00113
Cl10 -0.00068 -0.00011 0.00026
Cl11 -0.00012 0.00034 0.00124
Cl12 0.00050 0.00055 -0.00734
Cl13 -0.00136 0.00051 0.00150
Cl14 0.00055 -0.00012 0.00040
Cl15 -0.00122 -0.00056 0.00031
Cl16 0.00023 -0.00068 0.00007
Cl17 0.00154 0.00317 -0.00305
Cl18 0.00033 -0.00074 0.00025
Cl19 -0.00039 0.00033 -0.00100
Cl20 -0.00010 0.00090 -0.00302
Cu1 0.00314 -0.00023 -0.00165
Ga1 -0.00013 0.00009 0.00164
Ag1 0.00040 -0.00059 -0.00084
Cs1 -0.00151 -0.00102 -0.00031
Cs2 -0.00043 0.00063 0.00116
Cs3 -0.00110 -0.00013 -0.00267
Cs4 0.00217 -0.00033 -0.00213
Cs5 0.00216 -0.00136 -0.00075
Cs6 -0.00028 0.00083 -0.00239
Cs7 -0.00063 0.00054 0.00100
Cs8 -0.00062 -0.00141 0.00119

Cl1 moved by 0.01500 0.00000 0.00000
Li1 0.00033 0.00000 -0.00066
Na1 0.00794 -0.00255 0.00024
Na2 -0.00046 -0.00122 0.00059
Na3 0.00055 0.00056 -0.00041
Na4 -0.00114 -0.00003 -0.00020
Na5 0.00275 0.00011 0.00040
Na6 -0.00101 -0.00089 0.00083
Na7 -0.00011 -0.00055 0.00011
Na8 0.00356 0.00184 0.00046
Cl1 -0.02999 0.00140 -0.00211
Cl2 0.00030 -0.00033 -0.00214
Cl3 0.00320 0.00088 -0.00069
Cl4 0.00413 0.00299 0.00314
Cl5 -0.00073 -0.00052 0.00104
Cl6 -0.00001 0.00069 -0.00066
Cl7 0.00043 0.00021 -0.00001
Cl8 0.00001 0.00095 -0.00133
Cl9 -0.00014 -0.00043 0.00085
Cl10 -0.00069 -0.00019 0.00001
Cl11 0.00010 0.00046 0.00009
Cl12 -0.00062 0.00135 0.00154
Cl13 -0.00149 0.00057 0.00138
Cl14 0.00033 -0.00035 -0.00048
Cl15 0.00318 -0.00098 -0.00378
Cl16 -0.00015 -0.00034 -0.00099
Cl17 -0.00058 -0.00019 -0.00039
Cl18 0.00085 -0.00007 0.00123
Cl19 0.00084 -0.00008 -0.00023
Cl20 0.00014 -0.00196 0.00031
Cu1 0.00306 -0.00137 -0.00220
Ga1 -0.00010 0.00004 0.00248
Ag1 -0.00001 -0.00054 -0.00033
Cs1 0.00082 0.00058 0.00080
Cs2 0.00511 -0.00231 0.00081
Cs3 -0.00098 -0.00054 -0.00052
Cs4 -0.00052 0.00072 -0.00050
Cs5 0.00017 0.00036 0.00066
Cs6 -0.00015 0.00050 -0.00092
Cs7 0.00128 0.00119 0.00067
Cs8 -0.00022 0.00004 0.00089

Cl1 moved by -0.01500 0.00000 0.00000
Li1 -0.00070 -0.00020 0.00050
Na1 -0.00735 0.00190 0.00032
Na2 -0.00049 -0.00133 0.00008
Na3 0.00024 0.00062 -0.00041
Na4 0.00181 0.00055 0.00145
Na5 -0.00262 0.00013 0.00039
Na6 0.00086 0.00045 0.00025
Na7 0.00135 -0.00010 -0.00028
Na8 -0.00315 -0.00223 0.00026
Cl1 0.03068 -0.00139 0.00093
Cl2 -0.00032 0.00011 0.00015
Cl3 -0.00315 -0.00120 -0.00064
Cl4 -0.00359 -0.00113 -0.00147
Cl5 -0.00018 -0.00064 0.00055
Cl6 0.00099 -0.00049 0.00108
Cl7 0.00078 0.00019 0.00014
Cl8 -0.00075 0.00031 -0.00130
Cl9 -0.00045 -0.00021 0.00018
Cl10 -0.00057 -0.00027 -0.00031
Cl11 0.00020 0.00065 0.00037
Cl12 0.00059 -0.00179 -0.00192
Cl13 -0.00150 0.00034 0.00064
Cl14 -0.00029 -0.00005 -0.00060
Cl15 -0.00366 0.00075 0.00401
Cl16 0.00076 -0.00090 -0.00003
Cl17 0.00040 0.00047 -0.00012
Cl18 -0.00143 0.00008 -0.00110
Cl19 -0.00114 0.00075 -0.00061
Cl20 -0.00128 0.00255 -0.00024
Cu1 0.00316 0.00028 -0.00087
Ga1 -0.00033 0.00004 0.00207
Ag1 0.00067 -0.00058 -0.00078
Cs1 -0.00218 0.00035 -0.00122
Cs2 -0.00570 0.00296 0.00001
Cs3 -0.00077 -0.00046 -0.00116
Cs4 0.00143 0.00077 -0.00175
Cs5 -0.00025 -0.00051 -0.00008
Cs6 0.00000 0.00059 -0.00023
Cs7 -0.00192 -0.00107 0.00004
Cs8 -0.00013 -0.00026 0.00171

Cl1 moved by -0.00044 0.01499 0.00001
Li1 0.00007 -0.00107 0.00094
Na1 -0.00222 0.00364 0.00033
Na2 -0.00048 -0.00214 0.00014
Na3 0.00032 0.00040 -0.00067
Na4 -0.00011 0.00069 0.00025
Na5 -0.00009 0.00303 0.00029
Na6 -0.00034 0.00026 0.00097
Na7 0.00101 -0.00134 -0.00015
Na8 0.00168 0.00652 0.00037
Cl1 0.00298 -0.02915 -0.00304
Cl2 -0.00029 -0.00013 -0.00021
Cl3 0.00111 -0.00041 -0.00076
Cl4 0.00078 0.00014 0.00174
Cl5 -0.00059 0.00023 0.00134
Cl6 0.00110 0.00136 -0.00185
Cl7 0.00061 -0.00042 -0.00013
Cl8 -0.00031 0.00116 -0.00124
Cl9 -0.00041 -0.00051 0.00009
Cl10 -0.00039 -0.00028 -0.00030
Cl11 0.00018 0.00095 0.00047
Cl12 0.00142 0.00202 0.00361
Cl13 -0.00175 0.00055 0.00114
Cl14 0.00018 0.00009 -0.00023
Cl15 -0.00133 -0.00137 0.00126
Cl16 0.00075 0.00047 -0.00338
Cl17 -0.00030 0.00211 -0.00030
Cl18 -0.00067 -0.00066 -0.00045
Cl19 0.00007 0.00129 -0.00090
Cl20 -0.00305 0.00576 -0.00074
Cu1 0.00313 -0.00087 -0.00179
Ga1 -0.00037 0.00065 0.00385
Ag1 0.00052 -0.00095 -0.00083
Cs1 -0.00060 0.00188 0.00036
Cs2 -0.00352 0.00299 0.00038
Cs3 -0.00083 -0.00042 -0.00070
Cs4 0.00018 0.00139 -0.00075
Cs5 0.00049 -0.00126 -0.00032
Cs6 -0.00010 0.00047 -0.00102
Cs7 0.00130 0.00394 0.00073
Cs8 -0.00012 -0.00099 0.00148

Cl1 moved by 0.00044 -0.01499 -0.00001
Li1 -0.00044 0.00086 -0.00112
Na1 0.00208 -0.00397 0.00023
Na2 -0.00047 -0.00040 0.00053
Na3 0.00046 0.00078 -0.00016
Na4 0.00079 -0.00018 0.00099
Na5 0.00021 -0.00279 0.00050
Na6 0.00019 -0.00069 0.00010
Na7 0.00023 0.00068 -0.00002
Na8 -0.00158 -0.00759 0.00037
Cl1 -0.00156 0.02942 0.00182
Cl2 0.00026 -0.00011 -0.00178
Cl3 -0.00103 0.00012 -0.00057
Cl4 -0.00030 0.00167 -0.00013
Cl5 -0.00032 -0.00139 0.00026
Cl6 -0.00014 -0.00116 0.00230
Cl7 0.00060 0.00081 0.00026
Cl8 -0.00044 0.00009 -0.00138
Cl9 -0.00017 -0.00012 0.00095
Cl10 -0.00086 -0.00019 0.00000
Cl11 0.00013 0.00015 -0.00001
Cl12 -0.00148 -0.00248 -0.00404
Cl13 -0.00124 0.00036 0.00088
Cl14 -0.00014 -0.00049 -0.00085
Cl15 0.00079 0.00118 -0.00094
Cl16 -0.00013 -0.00170 0.00231
Cl17 0.00010 -0.00184 -0.00022
Cl18 0.00009 0.00066 0.00060
Cl19 -0.00036 -0.00063 0.00005
Cl20 0.00198 -0.00520 0.00082
Cu1 0.00309 -0.00020 -0.00126
Ga1 -0.00006 -0.00056 0.00071
Ag1 0.00014 -0.00017 -0.00028
Cs1 -0.00076 -0.00096 -0.00079
Cs2 0.00318 -0.00252 0.00044
Cs3 -0.00092 -0.00058 -0.00099
Cs4 0.00073 0.00010 -0.00149
Cs5 -0.00057 0.00110 0.00091
Cs6 -0.00006 0.00061 -0.00013
Cs7 -0.00180 -0.00345 0.00003
Cs8 -0.00023 0.00078 0.00112

Cl1 moved by -0.00429 -0.00307 0.01404
Li1 -0.00082 0.00067 -0.00001
Na1 -0.00195 -0.00037 0.00337
Na2 -0.00031 -0.00098 0.00032
Na3 0.00048 0.00017 -0.00130
Na4 0.00046 -0.00023 0.00108
Na5 -0.00027 -0.00024 0.01006
Na6 0.00052 0.00072 0.00008
Na7 0.00064 -0.00008 0.00035
Na8 -0.00108 -0.00247 0.00332
Cl1 0.00753 0.00325 -0.03162
Cl2 -0.00119 0.00058 0.00017
Cl3 -0.00110 -0.00034 -0.00186
Cl4 0.00091 0.00136 0.00008
Cl5 -0.00022 -0.00065 0.00087
Cl6 -0.00012 -0.00212 0.00199
Cl7 0.00049 -0.00017 0.00107
Cl8 -0.00049 0.00069 -0.00135
Cl9 0.00025 -0.00117 0.00119
Cl10 -0.00127 -0.00044 0.00104
Cl11 0.00014 0.00067 0.00094
Cl12 0.00130 0.00250 0.00117
Cl13 -0.00072 0.00083 0.00167
Cl14 0.00002 0.00012 0.00012
Cl15 -0.00479 0.00124 0.00334
Cl16 -0.00017 -0.00284 0.00319
Cl17 0.00000 -0.00013 -0.00101
Cl18 0.00047 -0.00050 0.00047
Cl19 -0.00047 0.00011 -0.00099
Cl20 0.00019 -0.00066 -0.00118
Cu1 0.00317 -0.00065 -0.00162
Ga1 0.00023 0.00052 -0.00012
Ag1 0.00038 -0.00051 -0.00130
Cs1 -0.00037 0.00056 0.00712
Cs2 -0.00128 0.00056 0.00207
Cs3 -0.00068 -0.00025 -0.00240
Cs4 0.00124 0.00088 -0.00191
Cs5 0.00027 -0.00068 0.00024
Cs6 -0.00020 0.00052 -0.00151
Cs7 -0.00075 -0.00045 0.00176
Cs8 -0.00047 -0.00003 0.00110

Cl1 moved by 0.00429 0.00307 -0.01404
Li1 0.00043 -0.00087 -0.00014
Na1 0.00169 0.00005 -0.00280
Na2 -0.00064 -0.00156 0.00036
Na3 0.00030 0.00100 0.00048
Na4 0.00020 0.00074 0.00015
Na5 0.00032 0.00046 -0.01029
Na6 -0.00068 -0.00117 0.00098
Na7 0.00060 -0.00057 -0.00052
Na8 0.00148 0.00211 -0.00262
Cl1 -0.00639 -0.00333 0.03111
Cl2 0.00116 -0.00080 -0.00217
Cl3 0.00117 0.00004 0.00054
Cl4 -0.00044 0.00046 0.00151
Cl5 -0.00069 -0.00051 0.00072
Cl6 0.00107 0.00228 -0.00155
Cl7 0.00072 0.00056 -0.00094
Cl8 -0.00026 0.00056 -0.00129
Cl9 -0.00083 0.00052 -0.00016
Cl10 0.00001 -0.00002 -0.00133
Cl11 0.00017 0.00044 -0.00048
Cl12 -0.00136 -0.00296 -0.00155
Cl13 -0.00226 0.00008 0.00035
Cl14 0.00002 -0.00052 -0.00120
Cl15 0.00435 -0.00148 -0.00309
Cl16 0.00079 0.00164 -0.00425
Cl17 -0.00018 0.00040 0.00049
Cl18 -0.00105 0.00051 -0.00032
Cl19 0.00018 0.00054 0.00016
Cl20 -0.00132 0.00129 0.00124
Cu1 0.00305 -0.00042 -0.00143
Ga1 -0.00066 -0.00044 0.00468
Ag1 0.00029 -0.00061 0.00019
Cs1 -0.00089 0.00040 -0.00705
Cs2 0.00109 -0.00014 -0.00127
Cs3 -0.00107 -0.00074 0.00071
Cs4 -0.00032 0.00061 -0.00033
Cs5 -0.00035 0.00052 0.00032
Cs6 0.00005 0.00057 0.00036
Cs7 0.00010 0.00054 -0.00106
Cs8 0.00013 -0.00019 0.00149

Cl2 moved by 0.01500 0.00000 0.00000
Li1 -0.00046 -0.00065 0.00054
Na1 -0.00070 -0.00043 0.00028
Na2 0.00169 -0.00213 0.00031
Na3 -0.00041 -0.00065 -0.00382
Na4 0.00033 0.00022 0.00056
Na5 0.00004 -0.00008 0.00081
Na6 -0.00001 -0.00021 0.00028
Na7 0.00072 -0.00012 -0.00069
Na8 0.00042 0.00005 0.00067
Cl1 0.00090 -0.00035 -0.00178
Cl2 -0.03217 0.00470 0.01052
Cl3 -0.00016 -0.00008 -0.00046
Cl4 0.00328 0.00246 0.00228
Cl5 0.00386 0.00395 0.00108
Cl6 -0.00039 -0.00028 0.00018
Cl7 0.00038 0.00108 0.00010
Cl8 0.00165 -0.00373 -0.00011
Cl9 0.00142 -0.00153 0.00108
Cl10 -0.00198 -0.00072 0.00134
Cl11 -0.00215 -0.00179 -0.00104
Cl12 -0.00004 -0.00035 -0.00043
Cl13 0.00217 0.00066 -0.00054
Cl14 0.00018 -0.00025 -0.00027
Cl15 -0.00019 -0.00008 0.00012
Cl16 -0.00010 0.00008 -0.00260
Cl17 -0.00064 0.00042 -0.00078
Cl18 -0.00015 0.00015 0.00027
Cl19 0.00000 0.00033 -0.00043
Cl20 -0.00015 0.00026 -0.00025
Cu1 0.00103 0.00056 -0.00083
Ga1 0.00297 -0.00230 0.00144
Ag1 0.00749 0.00276 -0.01186
Cs1 0.01042 -0.00699 -0.00042
Cs2 0.00152 0.00029 0.00366
Cs3 -0.00050 -0.00036 -0.00148
Cs4 0.00280 0.00443 -0.00119
Cs5 0.00014 0.00006 0.00057
Cs6 -0.00074 0.00096 -0.00043
Cs7 -0.00200 -0.00033 0.00162
Cs8 -0.00048 -0.00001 0.00170

Cl2 moved by -0.01500 0.00000 0.00000
Li1 0.00009 0.00045 -0.00070
Na1 0.00044 0.00012 0.00028
Na2 -0.00264 -0.00043 0.00036
Na3 0.00126 0.00184 0.00302
Na4 0.00034 0.00029 0.00067
Na5 0.00008 0.00031 -0.00005
Na6 -0.00014 -0.00023 0.00078
Na7 0.00051 -0.00053 0.00052
Na8 0.00001 -0.00034 0.00005
Cl1 0.00029 0.00018 0.00066
Cl2 0.03181 -0.00447 -0.01318
Cl3 0.00024 -0.00022 -0.00086
Cl4 -0.00285 -0.00067 -0.00072
Cl5 -0.00472 -0.00502 0.00052
Cl6 0.00135 0.00047 0.00025
Cl7 0.00082 -0.00066 0.00003
Cl8 -0.00242 0.00508 -0.00255
Cl9 -0.00199 0.00087 -0.00004
Cl10 0.00070 0.00025 -0.00162
Cl11 0.00247 0.00285 0.00146
Cl12 0.00000 -0.00010 0.00004
Cl13 -0.00523 0.00025 0.00260
Cl14 -0.00015 -0.00015 -0.00080
Cl15 -0.00032 -0.00013 0.00017
Cl16 0.00071 -0.00131 0.00155
Cl17 0.00045 -0.00016 0.00027
Cl18 -0.00043 -0.00014 -0.00012
Cl19 -0.00029 0.00032 -0.00041
Cl20 -0.00098 0.00034 0.00031
Cu1 0.00520 -0.00166 -0.00224
Ga1 -0.00337 0.00237 0.00313
Ag1 -0.00705 -0.00386 0.01141
Cs1 -0.01121 0.00749 0.00002
Cs2 -0.00170 0.00013 -0.00285
Cs3 -0.00124 -0.00063 -0.00022
Cs4 -0.00193 -0.00305 -0.00105
Cs5 -0.00022 -0.00021 0.00002
Cs6 0.00057 0.00013 -0.00072
Cs7 0.00136 0.00042 -0.00090
Cs8 0.00013 -0.00021 0.00088

Cl2 moved by -0.00044 0.01499 0.00001
Li1 -0.00005 -0.00160 0.00000
Na1 -0.00010 -0.00036 -0.00004
Na2 -0.00007 0.00886 -0.00062
Na3 -0.00061 0.00231 -0.00166
Na4 0.00037 0.00008 0.00036
Na5 0.00002 -0.00016 0.00022
Na6 0.00004 -0.00025 0.00072
Na7 0.00079 -0.00100 0.00046
Na8 0.00028 -0.00092 0.00003
Cl1 0.00037 -0.00009 0.00014
Cl2 0.00543 -0.03692 -0.00450
Cl3 0.00009 0.00029 -0.00001
Cl4 0.00028 -0.00028 0.00110
Cl5 0.00331 0.00243 0.00107
Cl6 0.00021 0.00195 0.00030
Cl7 0.00054 0.00084 -0.00020
Cl8 -0.00354 0.00375 -0.00227
Cl9 0.00054 0.00154 0.00001
Cl10 -0.00075 -0.00028 -0.00063
Cl11 -0.00056 0.00564 0.00717
Cl12 -0.00008 0.00004 0.00001
Cl13 -0.00211 -0.00020 0.00123
Cl14 0.00020 -0.00017 -0.00016
Cl15 -0.00030 0.00011 0.00033
Cl16 0.00022 -0.00039 -0.00200
Cl17 -0.00004 0.00096 -0.00175
Cl18 -0.00024 0.00010 0.00007
Cl19 -0.00013 0.00002 -0.00072
Cl20 -0.00058 0.00086 -0.00001
Cu1 0.00362 0.00021 -0.00141
Ga1 -0.00047 0.00009 0.00147
Ag1 0.00067 -0.00092 0.00051
Cs1 -0.00865 0.00545 -0.00022
Cs2 0.00005 0.00119 0.00129
Cs3 -0.00108 -0.00168 -0.00080
Cs4 0.00330 0.00736 -0.00115
Cs5 -0.00009 0.00020 -0.00007
Cs6 0.00019 -0.00004 -0.00096
Cs7 -0.00083 0.00077 0.00121
Cs8 -0.00025 0.00020 0.00149

Cl2 moved by 0.00044 -0.01499 -0.00001
Li1 -0.00033 0.00140 -0.00016
Na1 -0.00016 0.00004 0.00060
Na2 -0.00083 -0.01038 0.00118
Na3 0.00141 -0.00110 0.00086
Na4 0.00031 0.00044 0.00088
Na5 0.00011 0.00039 0.00054
Na6 -0.00019 -0.00019 0.00035
Na7 0.00045 0.00036 -0.00063
Na8 0.00015 0.00063 0.00070
Cl1 0.00083 -0.00007 -0.00126
Cl2 -0.00561 0.03596 0.00258
Cl3 -0.00002 -0.00059 -0.00132
Cl4 0.00021 0.00211 0.00052
Cl5 -0.00417 -0.00358 0.00053
Cl6 0.00076 -0.00175 0.00013
Cl7 0.00067 -0.00042 0.00034
Cl8 0.00272 -0.00247 -0.00038
Cl9 -0.00114 -0.00218 0.00103
Cl10 -0.00051 -0.00018 0.00034
Cl11 0.00084 -0.00449 -0.00660
Cl12 0.00004 -0.00049 -0.00040
Cl13 -0.00087 0.00110 0.00078
Cl14 -0.00016 -0.00023 -0.00093
Cl15 -0.00021 -0.00032 -0.00004
Cl16 0.00039 -0.00084 0.00094
Cl17 -0.00015 -0.00069 0.00122
Cl18 -0.00033 -0.00008 0.00008
Cl19 -0.00016 0.00063 -0.00012
Cl20 -0.00054 -0.00026 0.00008
Cu1 0.00259 -0.00128 -0.00165
Ga1 0.00006 -0.00004 0.00307
Ag1 0.00006 -0.00018 -0.00172
Cs1 0.00755 -0.00460 -0.00017
Cs2 -0.00024 -0.00076 -0.00043
Cs3 -0.00067 0.00068 -0.00090
Cs4 -0.00263 -0.00626 -0.00109
Cs5 0.00001 -0.00035 0.00066
Cs6 -0.00035 0.00114 -0.00020
Cs7 0.00019 -0.00067 -0.00051
Cs8 -0.00010 -0.00041 0.00111

Cl2 moved by -0.00429 -0.00307 0.01404
Li1 -0.00001 0.00031 0.00002
Na1 0.00007 -0.00033 0.00002
Na2 -0.00129 -0.00230 0.00299
Na3 -0.00065 -0.00021 0.00082
Na4 0.00020 -0.00005 -0.00003
Na5 0.00048 0.00061 -0.00081
Na6 -0.00093 0.00004 -0.00048
Na7 0.00012 -0.00014 -0.00005
Na8 0.00035 -0.00013 0.00009
Cl1 -0.00050 0.00069 0.00065
Cl2 0.02006 0.00293 -0.04484
Cl3 0.00041 0.00035 -0.00063
Cl4 0.00084 0.00092 -0.00004
Cl5 -0.00249 -0.00219 -0.00108
Cl6 0.00070 -0.00002 -0.00049
Cl7 0.00075 -0.00280 -0.00027
Cl8 0.00074 0.00063 -0.00264
Cl9 -0.00098 0.00002 -0.00012
Cl10 0.00095 -0.00074 -0.00009
Cl11 0.00124 0.00822 0.00475
Cl12 -0.00023 -0.00003 0.00069
Cl13 -0.00348 0.00054 0.00177
Cl14 0.00025 0.00010 -0.00015
Cl15 -0.00004 -0.00011 0.00093
Cl16 0.00094 -0.00228 0.00580
Cl17 -0.00006 -0.00168 0.00143
Cl18 -0.00042 0.00016 0.00190
Cl19 0.00044 -0.00015 0.00072
Cl20 -0.00076 0.00023 0.00026
Cu1 0.00246 -0.00076 -0.00121
Ga1 -0.00450 0.00363 0.00413
Ag1 -0.01436 -0.00394 0.01990
Cs1 -0.00115 0.00098 0.00076
Cs2 0.00135 0.00043 0.00802
Cs3 -0.00166 -0.00054 -0.00037
Cs4 -0.00141 -0.00259 0.00020
Cs5 -0.00031 -0.00042 -0.00102
Cs6 0.00079 0.00015 -0.00017
Cs7 0.00165 0.00063 -0.00113
Cs8 0.00047 -0.00012 -0.00026

Cl2 moved by 0.00429 0.00307 -0.01404
Li1 -0.00037 -0.00051 -0.00020
Na1 -0.00033 0.00001 0.00053
Na2 0.00034 -0.00017 -0.00232
Na3 0.00147 0.00141 -0.00159
Na4 0.00048 0.00057 0.00127
Na5 -0.00036 -0.00036 0.00157
Na6 0.00078 -0.00048 0.00156
Na7 0.00113 -0.00051 -0.00014
Na8 0.00007 -0.00016 0.00061
Cl1 0.00172 -0.00087 -0.00176
Cl2 -0.01855 -0.00337 0.04142
Cl3 -0.00034 -0.00065 -0.00068
Cl4 -0.00034 0.00091 0.00169
Cl5 0.00157 0.00102 0.00270
Cl6 0.00027 0.00021 0.00093
Cl7 0.00046 0.00318 0.00037
Cl8 -0.00147 0.00059 0.00002
Cl9 0.00040 -0.00065 0.00115
Cl10 -0.00221 0.00027 -0.00022
Cl11 -0.00090 -0.00699 -0.00425
Cl12 0.00019 -0.00042 -0.00109
Cl13 0.00047 0.00037 0.00027
Cl14 -0.00021 -0.00050 -0.00094
Cl15 -0.00047 -0.00010 -0.00064
Cl16 -0.00032 0.00102 -0.00677
Cl17 -0.00013 0.00198 -0.00196
Cl18 -0.00016 -0.00015 -0.00178
Cl19 -0.00073 0.00082 -0.00156
Cl20 -0.00036 0.00038 -0.00018
Cu1 0.00374 -0.00031 -0.00186
Ga1 0.00403 -0.00358 0.00057
Ag1 0.01375 0.00295 -0.01943
Cs1 -0.00028 -0.00002 -0.00116
Cs2 -0.00170 -0.00005 -0.00768
Cs3 -0.00009 -0.00045 -0.00132
Cs4 0.00230 0.00405 -0.00247
Cs5 0.00023 0.00026 0.00161
Cs6 -0.00095 0.00095 -0.00096
Cs7 -0.00232 -0.00054 0.00182
Cs8 -0.00081 -0.00011 0.00287

Cl3 moved by 0.01500 0.00000 0.00000
Li1 -0.00127 -0.00004 0.00103
Na1 0.00364 -0.00028 0.00051
Na2 -0.00033 -0.00089 -0.00010
Na3 0.00033 0.00058 -0.00048
Na4 0.00267 0.00032 -0.00018
Na5 -0.00109 -0.00036 0.00092
Na6 0.00025 0.00034 0.00027
Na7 0.00370 0.00319 -0.00050
Na8 0.00069 0.00011 0.00004
Cl1 0.00379 0.00110 -0.00055
Cl2 -0.00022 -0.00007 -0.00065
Cl3 -0.02500 -0.00124 0.00154
Cl4 0.00076 -0.00137 -0.00077
Cl5 -0.00013 -0.00064 0.00071
Cl6 0.00216 -0.00059 0.00218
Cl7 0.00076 0.00019 0.00016
Cl8 -0.00078 0.00056 -0.00155
Cl9 -0.00008 -0.00033 0.00004
Cl10 -0.00063 -0.00027 -0.00006
Cl11 0.00020 0.00051 0.00031
Cl12 0.00260 -0.00095 -0.00350
Cl13 -0.00141 0.00043 0.00067
Cl14 -0.00037 -0.00014 -0.00037
Cl15 0.00217 -0.00171 0.00331
Cl16 0.00056 -0.00068 -0.00057
Cl17 0.00104 -0.00211 -0.00003
Cl18 -0.00092 0.00032 -0.00035
Cl19 -0.00058 0.00076 -0.00026
Cl20 0.00514 0.00297 -0.00095
Cu1 0.00328 -0.00012 -0.00095
Ga1 -0.00028 0.00008 0.00226
Ag1 0.00049 -0.00056 -0.00058
Cs1 -0.00147 0.00030 -0.00040
Cs2 0.00143 0.00077 0.00022
Cs3 -0.00082 -0.00045 -0.00138
Cs4 0.00171 0.00052 -0.00124
Cs5 -0.00109 -0.00056 -0.00061
Cs6 0.00003 0.00052 -0.00009
Cs7 -0.00100 -0.00041 0.00026
Cs8 0.00005 0.00021 0.00170

Cl3 moved by -0.01500 0.00000 0.00000
Li1 0.00089 -0.00016 -0.00121
Na1 -0.00457 0.00019 0.00004
Na2 -0.00061 -0.00164 0.00078
Na3 0.00046 0.00060 -0.00035
Na4 -0.00201 0.00019 0.00152
Na5 0.00122 0.00060 -0.00016
Na6 -0.00041 -0.00078 0.00080
Na7 -0.00241 -0.00383 0.00033
Na8 0.00021 -0.00054 0.00068
Cl1 -0.00256 -0.00123 -0.00057
Cl2 0.00019 -0.00016 -0.00135
Cl3 0.02528 0.00088 -0.00290
Cl4 -0.00027 0.00321 0.00240
Cl5 -0.00078 -0.00053 0.00089
Cl6 -0.00119 0.00077 -0.00172
Cl7 0.00045 0.00021 -0.00004
Cl8 0.00003 0.00070 -0.00109
Cl9 -0.00050 -0.00031 0.00100
Cl10 -0.00063 -0.00020 -0.00023
Cl11 0.00011 0.00060 0.00015
Cl12 -0.00263 0.00049 0.00307
Cl13 -0.00158 0.00048 0.00135
Cl14 0.00041 -0.00026 -0.00070
Cl15 -0.00269 0.00152 -0.00306
Cl16 0.00006 -0.00056 -0.00047
Cl17 -0.00124 0.00236 -0.00049
Cl18 0.00034 -0.00031 0.00050
Cl19 0.00029 -0.00010 -0.00058
Cl20 -0.00634 -0.00243 0.00104
Cu1 0.00294 -0.00096 -0.00211
Ga1 -0.00015 0.00001 0.00230
Ag1 0.00017 -0.00056 -0.00052
Cs1 0.00011 0.00062 -0.00001
Cs2 -0.00163 -0.00035 0.00059
Cs3 -0.00094 -0.00054 -0.00032
Cs4 -0.00080 0.00097 -0.00104
Cs5 0.00101 0.00041 0.00120
Cs6 -0.00018 0.00057 -0.00105
Cs7 0.00035 0.00051 0.00044
Cs8 -0.00039 -0.00043 0.00088

Cl3 moved by -0.00044 0.01499 0.00001
Li1 -0.00013 -0.00011 0.00065
Na1 -0.00097 0.00303 0.00004
Na2 -0.00029 -0.00191 0.00103
Na3 0.00029 0.00033 -0.00058
Na4 0.00028 0.00300 -0.00126
Na5 -0.00001 0.00040 0.00074
Na6 0.00027 -0.00112 0.00082
Na7 0.00359 0.01642 -0.00152
Na8 0.00041 0.00266 0.00034
Cl1 0.00155 -0.00036 -0.00050
Cl2 0.00007 0.00033 -0.00035
Cl3 -0.00014 -0.03554 0.00248
Cl4 -0.00127 0.00371 0.00314
Cl5 -0.00046 -0.00027 0.00056
Cl6 -0.00010 -0.00047 -0.00090
Cl7 0.00066 0.00026 0.00013
Cl8 0.00003 0.00226 -0.00225
Cl9 -0.00050 -0.00074 0.00021
Cl10 -0.00062 -0.00011 -0.00009
Cl11 0.00019 0.00072 0.00029
Cl12 -0.00090 -0.00131 0.00082
Cl13 -0.00152 0.00075 0.00140
Cl14 0.00008 -0.00040 0.00009
Cl15 -0.00188 -0.00062 -0.00161
Cl16 0.00038 -0.00033 -0.00038
Cl17 -0.00229 0.00496 -0.00045
Cl18 -0.00006 0.00067 -0.00127
Cl19 -0.00007 0.00263 0.00014
Cl20 0.00213 0.00026 -0.00045
Cu1 0.00272 -0.00196 -0.00231
Ga1 -0.00030 -0.00010 0.00219
Ag1 0.00038 -0.00073 -0.00074
Cs1 -0.00058 0.00077 -0.00053
Cs2 0.00044 0.00253 0.00012
Cs3 -0.00090 -0.00028 -0.00041
Cs4 0.00019 0.00228 0.00040
Cs5 -0.00051 0.00001 -0.00050
Cs6 -0.00006 0.00068 -0.00051
Cs7 -0.00019 -0.00120 0.00044
Cs8 0.00010 -0.00110 0.00058

Cl3 moved by 0.00044 -0.01499 -0.00001
Li1 -0.00025 -0.00010 -0.00081
Na1 0.00064 -0.00333 0.00051
Na2 -0.00066 -0.00063 -0.00036
Na3 0.00049 0.00084 -0.00025
Na4 0.00039 -0.00251 0.00258
Na5 0.00013 -0.00015 0.00001
Na6 -0.00042 0.00068 0.00026
Na7 -0.00269 -0.01852 0.00154
Na8 0.00007 -0.00297 0.00038
Cl1 -0.00034 0.00018 -0.00062
Cl2 -0.00009 -0.00056 -0.00163
Cl3 0.00051 0.03639 -0.00412
Cl4 0.00173 -0.00185 -0.00149
Cl5 -0.00045 -0.00089 0.00103
Cl6 0.00106 0.00067 0.00132
Cl7 0.00055 0.00013 0.00000
Cl8 -0.00078 -0.00101 -0.00038
Cl9 -0.00009 0.00010 0.00082
Cl10 -0.00063 -0.00035 -0.00020
Cl11 0.00012 0.00038 0.00018
Cl12 0.00083 0.00087 -0.00119
Cl13 -0.00147 0.00016 0.00062
Cl14 -0.00004 0.00000 -0.00117
Cl15 0.00137 0.00039 0.00191
Cl16 0.00024 -0.00091 -0.00066
Cl17 0.00214 -0.00471 -0.00007
Cl18 -0.00052 -0.00067 0.00140
Cl19 -0.00023 -0.00197 -0.00099
Cl20 -0.00325 0.00037 0.00052
Cu1 0.00349 0.00088 -0.00075
Ga1 -0.00013 0.00019 0.00237
Ag1 0.00029 -0.00039 -0.00037
Cs1 -0.00078 0.00017 0.00013
Cs2 -0.00056 -0.00176 0.00068
Cs3 -0.00085 -0.00071 -0.00128
Cs4 0.00071 -0.00080 -0.00265
Cs5 0.00043 -0.00017 0.00108
Cs6 -0.00009 0.00041 -0.00064
Cs7 -0.00046 0.00129 0.00026
Cs8 -0.00045 0.00087 0.00202

Cl3 moved by -0.00429 -0.00307 0.01404
Li1 -0.00014 0.00035 -0.00025
Na1 -0.00121 -0.00079 0.00335
Na2 -0.00078 -0.00071 0.00023
Na3 0.00027 0.00039 -0.00115
Na4 -0.00114 -0.00181 0.01993
Na5 0.00054 0.00101 0.00005
Na6 -0.00055 0.00060 0.00024
Na7 -0.00129 -0.00677 0.00321
Na8 0.00019 -0.00093 0.00342
Cl1 -0.00055 -0.00046 -0.00180
Cl2 0.00022 0.00040 -0.00102
Cl3 0.00948 0.01062 -0.04193
Cl4 -0.00048 0.00255 0.00084
Cl5 -0.00050 -0.00089 0.00118
Cl6 0.00198 -0.00035 0.00092
Cl7 0.00069 -0.00012 0.00128
Cl8 -0.00050 -0.00034 -0.00074
Cl9 -0.00100 -0.00069 0.00146
Cl10 -0.00026 -0.00029 0.00027
Cl11 0.00033 0.00072 0.00088
Cl12 -0.00356 0.00096 0.00261
Cl13 -0.00167 0.00047 0.00166
Cl14 0.00037 0.00049 0.00117
Cl15 0.00240 -0.00118 0.00161
Cl16 0.00030 -0.00090 0.00031
Cl17 0.00002 -0.00032 -0.00149
Cl18 -0.00055 -0.00183 0.00145
Cl19 0.00012 0.00016 -0.00114
Cl20 -0.00347 -0.00082 -0.00123
Cu1 0.00323 -0.00030 -0.00201
Ga1 -0.00054 0.00020 0.00137
Ag1 0.00023 -0.00066 -0.00085
Cs1 -0.00051 0.00004 -0.00023
Cs2 -0.00070 -0.00021 0.00217
Cs3 -0.00101 -0.00022 -0.00224
Cs4 0.00025 0.00190 0.00627
Cs5 -0.00024 -0.00087 0.00042
Cs6 0.00009 0.00079 -0.00207
Cs7 -0.00009 0.00045 0.00093
Cs8 0.00002 -0.00064 0.00092

Cl3 moved by 0.00429 0.00307 -0.01404
Li1 -0.00023 -0.00055 0.00009
Na1 0.00093 0.00048 -0.00280
Na2 -0.00018 -0.00183 0.00045
Na3 0.00052 0.00079 0.00033
Na4 0.00185 0.00247 -0.02029
Na5 -0.00042 -0.00078 0.00070
Na6 0.00040 -0.00105 0.00082
Na7 0.00252 0.00598 -0.00343
Na8 0.00027 0.00063 -0.00270
Cl1 0.00175 0.00029 0.00069
Cl2 -0.00024 -0.00062 -0.00098
Cl3 -0.00947 -0.01107 0.04185
Cl4 0.00097 -0.00072 0.00076
Cl5 -0.00041 -0.00027 0.00041
Cl6 -0.00101 0.00055 -0.00049
Cl7 0.00052 0.00051 -0.00115
Cl8 -0.00025 0.00159 -0.00190
Cl9 0.00041 0.00004 -0.00043
Cl10 -0.00100 -0.00017 -0.00056
Cl11 -0.00002 0.00039 -0.00042
Cl12 0.00357 -0.00144 -0.00303
Cl13 -0.00132 0.00044 0.00036
Cl14 -0.00034 -0.00090 -0.00225
Cl15 -0.00292 0.00097 -0.00130
Cl16 0.00031 -0.00033 -0.00133
Cl17 -0.00023 0.00061 0.00097
Cl18 -0.00003 0.00185 -0.00132
Cl19 -0.00041 0.00050 0.00031
Cl20 0.00234 0.00143 0.00128
Cu1 0.00299 -0.00077 -0.00104
Ga1 0.00010 -0.00012 0.00318
Ag1 0.00044 -0.00046 -0.00026
Cs1 -0.00084 0.00088 -0.00016
Cs2 0.00050 0.00065 -0.00135
Cs3 -0.00074 -0.00078 0.00054
Cs4 0.00067 -0.00028 -0.00804
Cs5 0.00016 0.00072 0.00015
Cs6 -0.00025 0.00031 0.00092
Cs7 -0.00055 -0.00035 -0.00023
Cs8 -0.00036 0.00042 0.00166

Cl4 moved by 0.01500 0.00000 0.00000
Li1 -0.00021 -0.00016 0.00007
Na1 0.00212 0.00192 0.00194
Na2 -0.00104 -0.00157 0.00026
Na3 0.00008 0.00076 -0.00028
Na4 0.00039 0.00037 0.00097
Na5 -0.00016 0.00018 -0.00018
Na6 0.00031 -0.00024 0.00065
Na7 0.00095 -0.00022 0.00018
Na8 -0.00046 -0.00057 0.00032
Cl1 0.00444 0.00056 0.00147
Cl2 0.00307 0.00002 0.00061
Cl3 0.00055 -0.00164 -0.00160
Cl4 -0.03911 -0.00258 0.00039
Cl5 -0.00021 -0.00080 0.00035
Cl6 0.00150 0.00054 0.00018
Cl7 0.00073 0.00030 0.00052
Cl8 -0.00070 0.00470 -0.00091
Cl9 -0.00112 0.00019 0.00023
Cl10 -0.00021 -0.00029 -0.00065
Cl11 0.00022 0.00064 0.00038
Cl12 0.00022 -0.00010 -0.00006
Cl13 -0.00265 0.00124 -0.00026
Cl14 -0.00007 -0.00019 -0.00060
Cl15 -0.00061 -0.00004 0.00041
Cl16 0.00043 -0.00067 0.00021
Cl17 0.00094 0.00051 -0.00025
Cl18 -0.00036 -0.00019 -0.00058
Cl19 -0.00082 0.00056 -0.00053
Cl20 -0.00090 0.00019 0.00007
Cu1 0.00680 -0.00089 0.00185
Ga1 -0.00072 -0.00005 0.00181
Ag1 0.00085 -0.00073 -0.00073
Cs1 0.00809 0.00344 -0.00553
Cs2 0.01005 0.00268 -0.00584
Cs3 -0.00100 -0.00066 -0.00065
Cs4 0.00413 -0.00315 0.00165
Cs5 0.00004 -0.00003 0.00006
Cs6 0.00012 0.00060 -0.00075
Cs7 0.00454 -0.00436 0.00328
Cs8 -0.00022 -0.00028 0.00153

Cl4 moved by -0.01500 0.00000 0.00000
Li1 -0.00018 -0.00004 -0.00024
Na1 -0.00235 -0.00226 -0.00141
Na2 0.00010 -0.00097 0.00041
Na3 0.00070 0.00042 -0.00055
Na4 0.00029 0.00015 0.00026
Na5 0.00028 0.00006 0.00094
Na6 -0.00046 -0.00020 0.00041
Na7 0.00029 -0.00043 -0.00036
Na8 0.00089 0.00028 0.00040
Cl1 -0.00328 -0.00075 -0.00262
Cl2 -0.00306 -0.00023 -0.00258
Cl3 -0.00049 0.00133 0.00028
Cl4 0.03969 0.00457 0.00148
Cl5 -0.00070 -0.00036 0.00125
Cl6 -0.00054 -0.00035 0.00024
Cl7 0.00048 0.00010 -0.00040
Cl8 -0.00008 -0.00349 -0.00174
Cl9 0.00054 -0.00083 0.00080
Cl10 -0.00105 -0.00017 0.00037
Cl11 0.00008 0.00047 0.00008
Cl12 -0.00027 -0.00035 -0.00033
Cl13 -0.00033 -0.00034 0.00219
Cl14 0.00011 -0.00021 -0.00048
Cl15 0.00010 -0.00017 -0.00011
Cl16 0.00018 -0.00056 -0.00124
Cl17 -0.00113 -0.00023 -0.00027
Cl18 -0.00022 0.00019 0.00072
Cl19 0.00053 0.00009 -0.00030
Cl20 -0.00021 0.00042 0.00000
Cu1 -0.00065 -0.00029 -0.00497
Ga1 0.00030 0.00013 0.00275
Ag1 -0.00017 -0.00039 -0.00038
Cs1 -0.00990 -0.00270 0.00545
Cs2 -0.00975 -0.00212 0.00629
Cs3 -0.00075 -0.00033 -0.00105
Cs4 -0.00313 0.00449 -0.00378
Cs5 -0.00012 -0.00012 0.00053
Cs6 -0.00028 0.00049 -0.00039
Cs7 -0.00535 0.00468 -0.00272
Cs8 -0.00012 0.00006 0.00107

Cl4 moved by -0.00044 0.01499 0.00001
Li1 -0.00018 -0.00131 -0.00002
Na1 0.00140 0.00600 0.00436
Na2 -0.00142 -0.00154 0.00021
Na3 0.00065 0.00075 -0.00055
Na4 0.00051 0.00017 -0.00023
Na5 -0.00009 0.00031 0.00004
Na6 -0.00004 0.00042 0.00061
Na7 0.00051 -0.00210 0.00092
Na8 0.00056 -0.00088 0.00022
Cl1 0.00255 -0.00080 0.00034
Cl2 0.00146 -0.00126 -0.00082
Cl3 -0.00225 0.00259 0.00099
Cl4 -0.00222 -0.05023 -0.02226
Cl5 -0.00093 0.00019 0.00117
Cl6 0.00017 0.00117 0.00025
Cl7 0.00058 -0.00032 -0.00046
Cl8 0.00431 0.01379 0.00105
Cl9 0.00007 0.00107 -0.00048
Cl10 -0.00044 -0.00048 -0.00037
Cl11 0.00039 0.00065 0.00063
Cl12 -0.00014 0.00013 0.00028
Cl13 -0.00182 0.00170 0.00755
Cl14 -0.00014 0.00020 -0.00015
Cl15 -0.00014 -0.00012 0.00116
Cl16 0.00033 -0.00090 -0.00083
Cl17 -0.00048 0.00089 -0.00053
Cl18 -0.00037 -0.00036 0.00014
Cl19 0.00009 0.00072 -0.00134
Cl20 -0.00027 0.00223 0.00015
Cu1 0.00322 0.01304 0.01533
Ga1 -0.00033 0.00087 0.00242
Ag1 -0.00034 -0.00045 -0.00073
Cs1 0.00203 0.00266 -0.00118
Cs2 0.00215 0.00204 -0.00075
Cs3 -0.00091 -0.00088 -0.00080
Cs4 -0.00294 0.00520 -0.00366
Cs5 -0.00003 -0.00057 0.00014
Cs6 0.00014 -0.00032 -0.00128
Cs7 -0.00546 0.00585 -0.00263
Cs8 -0.00024 -0.00012 0.00109

Cl4 moved by 0.00044 -0.01499 -0.00001
Li1 -0.00019 0.00111 -0.00016
Na1 -0.00182 -0.00670 -0.00420
Na2 0.00047 -0.00099 0.00046
Na3 0.00013 0.00043 -0.00027
Na4 0.00016 0.00034 0.00148
Na5 0.00022 -0.00007 0.00071
Na6 -0.00011 -0.00086 0.00046
Na7 0.00073 0.00146 -0.00110
Na8 -0.00013 0.00059 0.00050
Cl1 -0.00135 0.00065 -0.00146
Cl2 -0.00149 0.00104 -0.00118
Cl3 0.00237 -0.00293 -0.00235
Cl4 0.00262 0.05133 0.02272
Cl5 0.00001 -0.00136 0.00043
Cl6 0.00080 -0.00098 0.00018
Cl7 0.00063 0.00072 0.00059
Cl8 -0.00496 -0.01231 -0.00366
Cl9 -0.00066 -0.00172 0.00153
Cl10 -0.00082 0.00002 0.00008
Cl11 -0.00009 0.00044 -0.00018
Cl12 0.00009 -0.00058 -0.00067
Cl13 -0.00114 -0.00079 -0.00555
Cl14 0.00018 -0.00061 -0.00094
Cl15 -0.00038 -0.00009 -0.00087
Cl16 0.00028 -0.00034 -0.00021
Cl17 0.00028 -0.00062 0.00001
Cl18 -0.00021 0.00037 0.00000
Cl19 -0.00038 -0.00006 0.00049
Cl20 -0.00085 -0.00163 -0.00009
Cu1 0.00317 -0.01320 -0.01684
Ga1 -0.00011 -0.00080 0.00214
Ag1 0.00102 -0.00067 -0.00036
Cs1 -0.00337 -0.00172 0.00077
Cs2 -0.00239 -0.00165 0.00157
Cs3 -0.00084 -0.00012 -0.00090
Cs4 0.00402 -0.00386 0.00156
Cs5 -0.00005 0.00042 0.00044
Cs6 -0.00030 0.00143 0.00014
Cs7 0.00458 -0.00557 0.00319
Cs8 -0.00011 -0.00010 0.00151

Cl4 moved by -0.00429 -0.00307 0.01404
Li1 -0.00017 0.00016 0.00084
Na1 0.00023 0.00156 0.00364
Na2 -0.00055 -0.00121 0.00099
Na3 0.00099 0.00013 -0.00083
Na4 0.00054 -0.00013 -0.00020
Na5 -0.00001 0.00012 -0.00036
Na6 -0.00023 0.00013 -0.00129
Na7 0.00053 -0.00027 0.00078
Na8 0.00050 -0.00035 0.00078
Cl1 0.00125 0.00081 -0.00118
Cl2 0.00018 0.00040 -0.00187
Cl3 -0.00113 0.00183 -0.00067
Cl4 0.01160 -0.00899 -0.04416
Cl5 -0.00073 -0.00022 0.00016
Cl6 0.00060 -0.00061 -0.00066
Cl7 0.00059 -0.00012 0.00063
Cl8 -0.00002 0.00179 -0.00058
Cl9 -0.00045 -0.00120 0.00071
Cl10 -0.00064 -0.00044 0.00076
Cl11 0.00039 0.00074 0.00054
Cl12 -0.00003 -0.00002 0.00042
Cl13 -0.00379 0.00226 0.01506
Cl14 -0.00025 0.00015 0.00041
Cl15 0.00003 0.00049 0.00166
Cl16 0.00040 -0.00093 0.00125
Cl17 0.00000 -0.00071 -0.00064
Cl18 -0.00044 0.00006 0.00129
Cl19 -0.00026 -0.00114 0.00081
Cl20 -0.00037 0.00035 -0.00066
Cu1 0.00654 0.01372 0.00739
Ga1 -0.00008 0.00057 0.00073
Ag1 -0.00101 -0.00075 -0.00047
Cs1 -0.00917 -0.00236 0.00656
Cs2 -0.00867 -0.00157 0.00648
Cs3 -0.00075 -0.00031 -0.00163
Cs4 0.00309 -0.00253 0.00250
Cs5 -0.00020 -0.00015 -0.00040
Cs6 -0.00016 0.00006 -0.00119
Cs7 0.00164 -0.00146 0.00258
Cs8 0.00000 0.00016 -0.00018

Cl4 moved by 0.00429 0.00307 -0.01404
Li1 -0.00022 -0.00036 -0.00100
Na1 -0.00053 -0.00194 -0.00312
Na2 -0.00039 -0.00133 -0.00032
Na3 -0.00021 0.00105 0.00000
Na4 0.00014 0.00065 0.00144
Na5 0.00014 0.00012 0.00111
Na6 0.00008 -0.00057 0.00238
Na7 0.00071 -0.00038 -0.00098
Na8 -0.00008 0.00006 -0.00007
Cl1 -0.00002 -0.00098 0.00008
Cl2 -0.00023 -0.00062 -0.00013
Cl3 0.00120 -0.00215 -0.00064
Cl4 -0.01135 0.01020 0.04518
Cl5 -0.00017 -0.00094 0.00143
Cl6 0.00036 0.00080 0.00109
Cl7 0.00061 0.00051 -0.00051
Cl8 -0.00076 -0.00061 -0.00204
Cl9 -0.00013 0.00055 0.00032
Cl10 -0.00063 -0.00003 -0.00105
Cl11 -0.00009 0.00036 -0.00008
Cl12 -0.00001 -0.00043 -0.00081
Cl13 0.00076 -0.00133 -0.01282
Cl14 0.00029 -0.00055 -0.00150
Cl15 -0.00054 -0.00071 -0.00138
Cl16 0.00022 -0.00030 -0.00229
Cl17 -0.00019 0.00099 0.00013
Cl18 -0.00014 -0.00005 -0.00115
Cl19 -0.00003 0.00183 -0.00166
Cl20 -0.00074 0.00026 0.00074
Cu1 -0.00005 -0.01393 -0.01009
Ga1 -0.00035 -0.00050 0.00384
Ag1 0.00168 -0.00037 -0.00063
Cs1 0.00739 0.00315 -0.00677
Cs2 0.00889 0.00207 -0.00586
Cs3 -0.00100 -0.00068 -0.00006
Cs4 -0.00210 0.00396 -0.00473
Cs5 0.00013 0.00000 0.00099
Cs6 0.00001 0.00103 0.00006
Cs7 -0.00230 0.00156 -0.00187
Cs8 -0.00035 -0.00039 0.00278

Cl5 moved by 0.01500 0.00000 0.00000
Li1 0.00328 0.00205 -0.00102
Na1 -0.00014 -0.00023 0.00049
Na2 0.00874 -0.00223 0.00205
Na3 0.00372 0.00412 -0.00527
Na4 0.00039 0.00024 0.00056
Na5 0.00001 0.00011 0.00037
Na6 -0.00006 -0.00015 0.00067
Na7 0.00004 -0.00054 0.00046
Na8 0.00047 0.00002 -0.00024
Cl1 0.00032 -0.00022 -0.00042
Cl2 0.00426 0.00372 -0.00102
Cl3 0.00036 -0.00015 -0.00061
Cl4 0.00049 0.00045 0.00048
Cl5 -0.03232 -0.00518 0.00574
Cl6 0.00211 -0.00532 0.00166
Cl7 0.00079 0.00042 0.00000
Cl8 0.00482 0.00149 -0.00227
Cl9 -0.00001 0.00280 0.00089
Cl10 -0.00053 -0.00021 -0.00029
Cl11 0.00421 0.00115 -0.00274
Cl12 0.00004 -0.00032 0.00006
Cl13 0.00079 -0.00268 0.00381
Cl14 -0.00055 -0.00024 -0.00044
Cl15 -0.00025 -0.00010 -0.00006
Cl16 0.00028 -0.00059 -0.00094
Cl17 0.00047 0.00003 0.00096
Cl18 -0.00037 0.00001 0.00017
Cl19 -0.00001 0.00030 -0.00059
Cl20 -0.00092 0.00097 -0.00088
Cu1 0.00123 0.00042 -0.00141
Ga1 -0.00016 -0.00004 0.00251
Ag1 -0.00141 -0.00115 -0.00032
Cs1 0.00074 0.00041 -0.00005
Cs2 -0.00049 0.00012 0.00009
Cs3 0.00040 -0.00013 -0.00052
Cs4 -0.00065 0.00063 -0.00098
Cs5 0.00002 -0.00017 0.00077
Cs6 -0.00047 0.00064 -0.00137
Cs7 0.00058 -0.00033 -0.00119
Cs8 -0.00023 -0.00010 0.00090

Cl5 moved by -0.01500 0.00000 0.00000
Li1 -0.00368 -0.00233 0.00089
Na1 -0.00012 -0.00008 0.00006
Na2 -0.01072 -0.00019 -0.00164
Na3 -0.00288 -0.00300 0.00451
Na4 0.00029 0.00027 0.00068
Na5 0.00012 0.00013 0.00038
Na6 -0.00010 -0.00029 0.00040
Na7 0.00120 -0.00012 -0.00062
Na8 -0.00005 -0.00031 0.00095
Cl1 0.00088 0.00006 -0.00069
Cl2 -0.00432 -0.00402 -0.00099
Cl3 -0.00029 -0.00015 -0.00071
Cl4 0.00000 0.00137 0.00113
Cl5 0.03235 0.00406 -0.00411
Cl6 -0.00113 0.00556 -0.00125
Cl7 0.00042 -0.00003 0.00013
Cl8 -0.00543 -0.00021 -0.00040
Cl9 -0.00059 -0.00343 0.00015
Cl10 -0.00073 -0.00026 0.00000
Cl11 -0.00396 -0.00005 0.00326
Cl12 -0.00009 -0.00013 -0.00044
Cl13 -0.00377 0.00352 -0.00173
Cl14 0.00058 -0.00016 -0.00065
Cl15 -0.00026 -0.00011 0.00035
Cl16 0.00034 -0.00064 -0.00008
Cl17 -0.00065 0.00024 -0.00149
Cl18 -0.00021 0.00000 -0.00003
Cl19 -0.00029 0.00036 -0.00025
Cl20 -0.00021 -0.00036 0.00096
Cu1 0.00498 -0.00149 -0.00166
Ga1 -0.00028 0.00013 0.00204
Ag1 0.00208 0.00003 -0.00079
Cs1 -0.00209 0.00051 -0.00034
Cs2 0.00028 0.00030 0.00073
Cs3 -0.00216 -0.00085 -0.00115
Cs4 0.00156 0.00086 -0.00127
Cs5 -0.00010 0.00002 -0.00020
Cs6 0.00039 0.00047 0.00027
Cs7 -0.00124 0.00044 0.00192
Cs8 -0.00011 -0.00012 0.00169

Cl5 moved by -0.00044 0.01499 0.00001
Li1 0.00180 0.02035 -0.00731
Na1 -0.00021 -0.00102 0.00026
Na2 -0.00151 0.00189 -0.00020
Na3 0.00410 0.00804 -0.00854
Na4 0.00029 0.00035 0.00069
Na5 0.00008 -0.00007 0.00029
Na6 0.00003 -0.00059 0.00042
Na7 0.00040 0.00014 0.00007
Na8 0.00047 -0.00038 0.00149
Cl1 0.00067 0.00073 -0.00044
Cl2 0.00431 0.00290 -0.00066
Cl3 -0.00003 0.00016 -0.00094
Cl4 0.00002 0.00170 0.00130
Cl5 -0.00417 -0.04869 0.01965
Cl6 -0.00455 0.00773 -0.00196
Cl7 0.00051 0.00135 0.00034
Cl8 -0.00056 -0.00095 -0.00098
Cl9 0.00242 0.00561 0.00130
Cl10 -0.00080 0.00070 -0.00052
Cl11 0.00037 -0.00090 -0.00001
Cl12 -0.00007 -0.00030 -0.00029
Cl13 -0.00555 0.00315 -0.00191
Cl14 -0.00006 -0.00114 -0.00110
Cl15 -0.00035 0.00003 0.00042
Cl16 0.00032 -0.00037 -0.00064
Cl17 -0.00025 -0.00072 -0.00070
Cl18 -0.00017 0.00030 0.00036
Cl19 -0.00038 0.00003 -0.00038
Cl20 0.00019 0.00078 -0.00219
Cu1 0.00428 -0.00017 -0.00190
Ga1 -0.00029 -0.00129 0.00239
Ag1 0.00073 -0.00006 0.00028
Cs1 -0.00031 -0.00375 -0.00048
Cs2 -0.00018 0.00002 -0.00016
Cs3 -0.00028 0.00023 -0.00223
Cs4 0.00044 -0.00055 -0.00113
Cs5 -0.00010 0.00025 0.00072
Cs6 -0.00062 0.00218 -0.00110
Cs7 -0.00082 0.00240 0.00400
Cs8 -0.00017 -0.00006 0.00178

Cl5 moved by 0.00044 -0.01499 -0.00001
Li1 -0.00190 -0.01902 0.00637
Na1 -0.00005 0.00071 0.00029
Na2 0.00057 -0.00445 0.00087
Na3 -0.00348 -0.00705 0.00813
Na4 0.00039 0.00016 0.00055
Na5 0.00005 0.00031 0.00047
Na6 -0.00018 0.00015 0.00064
Na7 0.00084 -0.00078 -0.00025
Na8 -0.00004 0.00010 -0.00077
Cl1 0.00053 -0.00089 -0.00068
Cl2 -0.00440 -0.00315 -0.00134
Cl3 0.00010 -0.00046 -0.00038
Cl4 0.00047 0.00013 0.00031
Cl5 0.00316 0.04598 -0.01770
Cl6 0.00542 -0.00742 0.00233
Cl7 0.00069 -0.00096 -0.00021
Cl8 -0.00020 0.00221 -0.00165
Cl9 -0.00296 -0.00616 -0.00026
Cl10 -0.00046 -0.00117 0.00023
Cl11 -0.00002 0.00201 0.00045
Cl12 0.00002 -0.00016 -0.00010
Cl13 0.00265 -0.00228 0.00399
Cl14 0.00009 0.00074 0.00000
Cl15 -0.00016 -0.00024 -0.00012
Cl16 0.00030 -0.00087 -0.00038
Cl17 0.00006 0.00098 0.00020
Cl18 -0.00041 -0.00030 -0.00022
Cl19 0.00009 0.00063 -0.00045
Cl20 -0.00131 -0.00018 0.00225
Cu1 0.00193 -0.00092 -0.00116
Ga1 -0.00014 0.00138 0.00216
Ag1 -0.00007 -0.00108 -0.00139
Cs1 -0.00104 0.00467 0.00008
Cs2 -0.00002 0.00040 0.00097
Cs3 -0.00149 -0.00114 0.00059
Cs4 0.00047 0.00205 -0.00112
Cs5 0.00002 -0.00040 -0.00014
Cs6 0.00048 -0.00109 -0.00004
Cs7 0.00019 -0.00229 -0.00335
Cs8 -0.00018 -0.00017 0.00081

Cl5 moved by -0.00429 -0.00307 0.01404
Li1 -0.00227 -0.01081 0.00836
Na1 0.00017 0.00046 -0.00009
Na2 -0.00117 -0.00217 0.00337
Na3 -0.00637 -0.00992 0.01550
Na4 0.00017 -0.00015 -0.00034
Na5 0.00004 -0.00003 -0.00025
Na6 0.00001 -0.00047 -0.00027
Na7 0.00102 -0.00016 -0.00042
Na8 -0.00034 0.00042 -0.00024
Cl1 0.00090 0.00030 -0.00036
Cl2 -0.00189 -0.00159 -0.00282
Cl3 -0.00013 -0.00044 -0.00030
Cl4 -0.00020 0.00122 0.00012
Cl5 0.01448 0.02832 -0.04211
Cl6 0.00240 -0.00220 -0.00132
Cl7 0.00039 0.00022 0.00020
Cl8 -0.00295 0.00078 -0.00212
Cl9 -0.00055 -0.00138 -0.00134
Cl10 -0.00089 -0.00063 0.00030
Cl11 -0.00414 -0.00003 0.00230
Cl12 0.00021 -0.00023 0.00072
Cl13 0.00160 -0.00128 0.00096
Cl14 0.00048 -0.00010 0.00300
Cl15 -0.00049 -0.00003 0.00107
Cl16 0.00035 -0.00070 0.00165
Cl17 0.00114 -0.00006 0.00086
Cl18 -0.00015 0.00021 0.00060
Cl19 -0.00077 0.00029 0.00072
Cl20 -0.00145 -0.00194 0.00261
Cu1 0.00357 -0.00124 -0.00039
Ga1 0.00020 0.00022 0.00087
Ag1 0.00049 0.00030 -0.00006
Cs1 -0.00101 0.00146 0.00114
Cs2 -0.00030 -0.00018 0.00039
Cs3 -0.00101 -0.00183 -0.00008
Cs4 0.00059 0.00114 -0.00052
Cs5 0.00036 0.00029 -0.00147
Cs6 -0.00065 -0.00014 0.00055
Cs7 -0.00140 0.00179 0.00899
Cs8 -0.00044 0.00028 0.00022

Cl5 moved by 0.00429 0.00307 -0.01404
Li1 0.00196 0.01130 -0.00872
Na1 -0.00043 -0.00078 0.00064
Na2 0.00025 -0.00037 -0.00269
Na3 0.00669 0.01021 -0.01526
Na4 0.00050 0.00066 0.00157
Na5 0.00009 0.00026 0.00100
Na6 -0.00017 0.00003 0.00134
Na7 0.00021 -0.00049 0.00024
Na8 0.00078 -0.00071 0.00095
Cl1 0.00030 -0.00047 -0.00075
Cl2 0.00188 0.00138 0.00081
Cl3 0.00020 0.00014 -0.00101
Cl4 0.00069 0.00060 0.00151
Cl5 -0.01512 -0.02906 0.04321
Cl6 -0.00141 0.00234 0.00178
Cl7 0.00081 0.00018 -0.00008
Cl8 0.00223 0.00047 -0.00050
Cl9 -0.00006 0.00070 0.00237
Cl10 -0.00037 0.00016 -0.00059
Cl11 0.00438 0.00113 -0.00182
Cl12 -0.00025 -0.00022 -0.00111
Cl13 -0.00458 0.00219 0.00104
Cl14 -0.00044 -0.00030 -0.00403
Cl15 -0.00002 -0.00018 -0.00078
Cl16 0.00026 -0.00053 -0.00270
Cl17 -0.00133 0.00033 -0.00137
Cl18 -0.00043 -0.00020 -0.00046
Cl19 0.00049 0.00036 -0.00156
Cl20 0.00034 0.00259 -0.00257
Cu1 0.00266 0.00016 -0.00267
Ga1 -0.00063 -0.00013 0.00370
Ag1 0.00017 -0.00142 -0.00104
Cs1 -0.00034 -0.00054 -0.00153
Cs2 0.00010 0.00061 0.00041
Cs3 -0.00076 0.00087 -0.00155
Cs4 0.00032 0.00036 -0.00172
Cs5 -0.00043 -0.00044 0.00205
Cs6 0.00051 0.00123 -0.00167
Cs7 0.00083 -0.00189 -0.00880
Cs8 0.00009 -0.00050 0.00237

Cl6 moved by 0.01500 0.00000 0.00000
Li1 0.01403 -0.00385 -0.00085
Na1 -0.00124 -0.00086 0.00063
Na2 0.00253 -0.00004 0.00017
Na3 0.00093 0.00075 -0.00097
Na4 0.00031 0.00028 0.00004
Na5 0.00007 0.00005 0.00072
Na6 -0.00006 -0.00025 0.00046
Na7 -0.00103 -0.00091 -0.00110
Na8 0.00291 -0.00013 0.00019
Cl1 0.00010 0.00052 -0.00121
Cl2 -0.00088 -0.00041 -0.00110
Cl3 0.00171 -0.00068 0.00132
Cl4 0.00126 0.00063 0.00118
Cl5 0.00116 -0.00553 0.00225
Cl6 -0.04482 0.00842 -0.00111
Cl7 0.00061 -0.00011 -0.00060
Cl8 0.00106 0.00187 -0.00143
Cl9 0.00762 0.00102 0.00345
Cl10 -0.00114 -0.00022 0.00000
Cl11 -0.00008 0.00097 -0.00037
Cl12 -0.00025 -0.00023 -0.00015
Cl13 -0.00068 0.00052 0.00118
Cl14 0.00009 -0.00029 -0.00030
Cl15 -0.00011 -0.00003 0.00033
Cl16 0.00022 -0.00063 -0.00101
Cl17 -0.00131 0.00142 0.00119
Cl18 -0.00021 0.00001 0.00030
Cl19 0.00014 0.00017 -0.00044
Cl20 0.00328 -0.00076 -0.00357
Cu1 0.00273 -0.00093 -0.00123
Ga1 0.00030 0.00052 0.00276
Ag1 0.00010 -0.00062 -0.00056
Cs1 0.00203 0.00340 0.00039
Cs2 0.00006 0.00044 0.00011
Cs3 0.00117 -0.00060 0.00007
Cs4 0.00913 -0.00513 -0.00290
Cs5 0.00001 -0.00002 0.00081
Cs6 -0.00109 0.00071 -0.00064
Cs7 -0.00041 0.00064 0.00086
Cs8 -0.00027 -0.00009 0.00113

Cl6 moved by -0.01500 0.00000 0.00000
Li1 -0.01306 0.00309 0.00060
Na1 0.00099 0.00054 -0.00007
Na2 -0.00348 -0.00255 0.00051
Na3 -0.00014 0.00043 0.00014
Na4 0.00036 0.00023 0.00120
Na5 0.00006 0.00018 0.00002
Na6 -0.00009 -0.00019 0.00061
Na7 0.00226 0.00027 0.00094
Na8 -0.00249 -0.00016 0.00055
Cl1 0.00110 -0.00069 0.00010
Cl2 0.00086 0.00019 -0.00090
Cl3 -0.00164 0.00039 -0.00266
Cl4 -0.00078 0.00120 0.00043
Cl5 -0.00208 0.00435 -0.00066
Cl6 0.04476 -0.00807 0.00139
Cl7 0.00060 0.00051 0.00073
Cl8 -0.00182 -0.00064 -0.00120
Cl9 -0.00808 -0.00166 -0.00236
Cl10 -0.00011 -0.00025 -0.00030
Cl11 0.00040 0.00014 0.00082
Cl12 0.00020 -0.00022 -0.00023
Cl13 -0.00231 0.00039 0.00084
Cl14 -0.00006 -0.00011 -0.00079
Cl15 -0.00040 -0.00018 -0.00004
Cl16 0.00039 -0.00061 -0.00001
Cl17 0.00114 -0.00113 -0.00169
Cl18 -0.00037 0.00000 -0.00016
Cl19 -0.00043 0.00049 -0.00040
Cl20 -0.00437 0.00135 0.00360
Cu1 0.00349 -0.00014 -0.00183
Ga1 -0.00074 -0.00044 0.00179
Ag1 0.00056 -0.00050 -0.00055
Cs1 -0.00335 -0.00236 -0.00076
Cs2 -0.00027 -0.00002 0.00071
Cs3 -0.00293 -0.00040 -0.00175
Cs4 -0.00873 0.00698 0.00078
Cs5 -0.00009 -0.00014 -0.00023
Cs6 0.00094 0.00038 -0.00051
Cs7 -0.00022 -0.00054 -0.00016
Cs8 -0.00008 -0.00013 0.00146

Cl6 moved by -0.00044 0.01499 0.00001
Li1 -0.00382 0.00598 0.00022
Na1 -0.00042 0.00026 0.00069
Na2 0.00065 0.00625 0.00009
Na3 0.00029 -0.00071 0.00003
Na4 0.00032 0.00040 0.00093
Na5 0.00012 0.00022 0.00080
Na6 -0.00015 -0.00029 0.00042
Na7 -0.00002 0.00020 -0.00049
Na8 0.00011 0.00262 0.00012
Cl1 0.00121 0.00118 -0.00244
Cl2 -0.00037 0.00173 -0.00083
Cl3 -0.00069 -0.00073 -0.00153
Cl4 0.00066 0.00201 0.00041
Cl5 -0.00588 0.00692 -0.00169
Cl6 0.01002 -0.03848 -0.00183
Cl7 0.00059 0.00018 0.00041
Cl8 0.00042 0.00147 -0.00141
Cl9 -0.00021 -0.00233 0.00105
Cl10 -0.00090 -0.00011 0.00039
Cl11 0.00072 0.00164 -0.00075
Cl12 -0.00003 -0.00065 -0.00036
Cl13 -0.00120 0.00146 0.00123
Cl14 -0.00003 -0.00026 -0.00082
Cl15 -0.00012 -0.00024 -0.00018
Cl16 0.00026 -0.00046 -0.00017
Cl17 0.00095 0.00320 0.00456
Cl18 -0.00038 0.00005 0.00001
Cl19 0.00003 0.00063 -0.00017
Cl20 -0.00159 -0.00085 0.00083
Cu1 0.00335 -0.00167 -0.00166
Ga1 0.00020 -0.00017 0.00188
Ag1 0.00015 -0.00113 -0.00079
Cs1 0.00261 0.00739 0.00064
Cs2 0.00006 -0.00104 0.00074
Cs3 -0.00102 0.00097 -0.00102
Cs4 -0.00594 0.00514 0.00008
Cs5 0.00001 -0.00006 0.00026
Cs6 0.00001 0.00091 -0.00021
Cs7 0.00022 -0.00135 -0.00025
Cs8 -0.00021 -0.00028 0.00081

Cl6 moved by 0.00044 -0.01499 -0.00001
Li1 0.00365 -0.00620 -0.00040
Na1 0.00016 -0.00056 -0.00014
Na2 -0.00186 -0.00965 0.00064
Na3 0.00050 0.00189 -0.00087
Na4 0.00035 0.00011 0.00030
Na5 0.00001 0.00002 -0.00004
Na6 -0.00001 -0.00015 0.00065
Na7 0.00126 -0.00085 0.00031
Na8 0.00031 -0.00292 0.00062
Cl1 0.00000 -0.00134 0.00130
Cl2 0.00033 -0.00196 -0.00116
Cl3 0.00077 0.00042 0.00022
Cl4 -0.00017 -0.00019 0.00120
Cl5 0.00509 -0.00821 0.00333
Cl6 -0.00907 0.03924 0.00210
Cl7 0.00062 0.00020 -0.00029
Cl8 -0.00117 -0.00021 -0.00123
Cl9 -0.00043 0.00168 -0.00003
Cl10 -0.00036 -0.00036 -0.00068
Cl11 -0.00042 -0.00054 0.00122
Cl12 -0.00002 0.00019 -0.00003
Cl13 -0.00178 -0.00055 0.00081
Cl14 0.00007 -0.00014 -0.00026
Cl15 -0.00039 0.00002 0.00047
Cl16 0.00036 -0.00078 -0.00086
Cl17 -0.00116 -0.00295 -0.00515
Cl18 -0.00020 -0.00005 0.00014
Cl19 -0.00032 0.00004 -0.00066
Cl20 0.00044 0.00147 -0.00073
Cu1 0.00287 0.00059 -0.00140
Ga1 -0.00063 0.00027 0.00267
Ag1 0.00052 0.00000 -0.00032
Cs1 -0.00372 -0.00604 -0.00096
Cs2 -0.00026 0.00146 0.00008
Cs3 -0.00074 -0.00197 -0.00068
Cs4 0.00664 -0.00357 -0.00229
Cs5 -0.00009 -0.00010 0.00031
Cs6 -0.00017 0.00017 -0.00094
Cs7 -0.00087 0.00145 0.00096
Cs8 -0.00014 0.00006 0.00178

Cl6 moved by -0.00429 -0.00307 0.01404
Li1 -0.00344 -0.00039 0.00474
Na1 0.00053 0.00074 -0.00005
Na2 -0.00177 -0.00358 0.00308
Na3 0.00011 0.00103 -0.00034
Na4 0.00006 0.00043 -0.00045
Na5 0.00018 0.00037 -0.00086
Na6 -0.00012 -0.00045 -0.00020
Na7 0.00065 -0.00094 0.00038
Na8 -0.00093 -0.00101 0.00756
Cl1 -0.00018 -0.00247 0.00110
Cl2 0.00029 -0.00032 -0.00170
Cl3 0.00152 -0.00086 -0.00001
Cl4 -0.00017 0.00080 -0.00009
Cl5 0.00155 -0.00264 -0.00069
Cl6 0.01037 0.00383 -0.02662
Cl7 0.00018 0.00111 0.00093
Cl8 -0.00090 0.00027 -0.00213
Cl9 -0.00012 -0.00006 -0.00108
Cl10 -0.00060 0.00024 0.00007
Cl11 -0.00037 -0.00098 0.00114
Cl12 0.00005 -0.00029 0.00110
Cl13 -0.00175 0.00022 0.00083
Cl14 0.00031 -0.00088 0.00029
Cl15 -0.00055 -0.00035 0.00163
Cl16 0.00027 -0.00058 0.00077
Cl17 0.00111 0.00381 0.00190
Cl18 0.00002 0.00014 0.00092
Cl19 -0.00007 0.00070 0.00013
Cl20 -0.00512 0.00186 0.00266
Cu1 0.00305 -0.00023 -0.00129
Ga1 -0.00019 -0.00107 0.00107
Ag1 0.00059 -0.00006 -0.00012
Cs1 -0.00130 -0.00058 0.00114
Cs2 -0.00060 0.00042 0.00053
Cs3 0.00014 -0.00104 0.00367
Cs4 -0.00300 0.00268 0.00079
Cs5 0.00017 -0.00008 -0.00104
Cs6 0.00019 0.00090 -0.00095
Cs7 0.00011 -0.00045 0.00069
Cs8 -0.00024 -0.00024 0.00048

Cl6 moved by 0.00429 0.00307 -0.01404
Li1 0.00311 0.00017 -0.00488
Na1 -0.00080 -0.00105 0.00060
Na2 0.00080 0.00096 -0.00243
Na3 0.00068 0.00015 -0.00047
Na4 0.00062 0.00009 0.00168
Na5 -0.00005 -0.00014 0.00162
Na6 -0.00003 0.00001 0.00127
Na7 0.00058 0.00029 -0.00057
Na8 0.00136 0.00077 -0.00772
Cl1 0.00140 0.00234 -0.00223
Cl2 -0.00031 0.00009 -0.00029
Cl3 -0.00146 0.00056 -0.00130
Cl4 0.00065 0.00102 0.00171
Cl5 -0.00248 0.00151 0.00225
Cl6 -0.00950 -0.00356 0.02769
Cl7 0.00102 -0.00070 -0.00080
Cl8 0.00016 0.00098 -0.00051
Cl9 -0.00050 -0.00058 0.00209
Cl10 -0.00065 -0.00070 -0.00037
Cl11 0.00067 0.00207 -0.00068
Cl12 -0.00010 -0.00016 -0.00149
Cl13 -0.00124 0.00069 0.00118
Cl14 -0.00027 0.00047 -0.00137
Cl15 0.00003 0.00014 -0.00133
Cl16 0.00034 -0.00065 -0.00181
Cl17 -0.00131 -0.00356 -0.00241
Cl18 -0.00059 -0.00013 -0.00077
Cl19 -0.00022 -0.00004 -0.00096
Cl20 0.00407 -0.00128 -0.00262
Cu1 0.00317 -0.00085 -0.00177
Ga1 -0.00024 0.00114 0.00350
Ag1 0.00008 -0.00106 -0.00098
Cs1 -0.00007 0.00149 -0.00153
Cs2 0.00040 0.00000 0.00027
Cs3 -0.00178 0.00001 -0.00502
Cs4 0.00390 -0.00116 -0.00306
Cs5 -0.00025 -0.00007 0.00162
Cs6 -0.00033 0.00019 -0.00019
Cs7 -0.00075 0.00054 0.00000
Cs8 -0.00010 0.00002 0.00211

Cl7 moved by 0.01500 0.00000 0.00000
Li1 -0.00051 -0.00025 -0.00011
Na1 -0.00012 -0.00014 -0.00001
Na2 -0.00032 -0.00114 0.00039
Na3 0.00053 0.00011 -0.00005
Na4 -0.00027 0.00000 0.00060
Na5 0.00146 0.00034 0.00030
Na6 -0.00107 -0.00043 -0.00052
Na7 0.00060 -0.00035 -0.00016
Na8 0.00025 -0.00018 0.00063
Cl1 0.00043 -0.00008 -0.00073
Cl2 -0.00024 -0.00019 -0.00092
Cl3 0.00019 -0.00009 -0.00050
Cl4 0.00037 0.00089 0.00083
Cl5 -0.00027 -0.00067 0.00061
Cl6 0.00049 0.00008 -0.00024
Cl7 -0.02494 -0.00637 -0.00101
Cl8 -0.00040 0.00072 -0.00118
Cl9 0.00102 0.00000 0.00083
Cl10 0.00158 0.00675 -0.00023
Cl11 -0.00042 0.00013 0.00023
Cl12 0.00004 0.00037 -0.00066
Cl13 -0.00177 0.00092 0.00081
Cl14 0.00050 -0.00033 -0.00030
Cl15 0.00068 -0.00089 0.00189
Cl16 -0.00143 0.00000 0.00061
Cl17 -0.00014 0.00013 -0.00031
Cl18 0.00199 -0.00025 -0.00100
Cl19 -0.00008 0.00030 -0.00027
Cl20 -0.00053 0.00031 0.00011
Cu1 0.00307 -0.00059 -0.00146
Ga1 0.00861 0.00229 0.00229
Ag1 0.00008 -0.00102 -0.00026
Cs1 -0.00103 0.00041 0.00020
Cs2 -0.00013 0.00031 0.00055
Cs3 0.00984 -0.00393 -0.00216
Cs4 0.00109 0.00045 -0.00041
Cs5 0.00027 -0.00010 0.00022
Cs6 0.00132 0.00233 -0.00018
Cs7 -0.00033 0.00005 0.00031
Cs8 -0.00041 0.00011 0.00129

Cl7 moved by -0.01500 0.00000 0.00000
Li1 0.00014 0.00006 -0.00005
Na1 -0.00014 -0.00018 0.00056
Na2 -0.00062 -0.00139 0.00028
Na3 0.00027 0.00107 -0.00077
Na4 0.00095 0.00052 0.00063
Na5 -0.00133 -0.00011 0.00042
Na6 0.00093 -0.00002 0.00158
Na7 0.00064 -0.00030 -0.00001
Na8 0.00017 -0.00011 0.00008
Cl1 0.00077 -0.00008 -0.00038
Cl2 0.00020 -0.00004 -0.00105
Cl3 -0.00012 -0.00021 -0.00082
Cl4 0.00012 0.00093 0.00079
Cl5 -0.00064 -0.00050 0.00098
Cl6 0.00048 0.00011 0.00066
Cl7 0.02558 0.00737 0.00130
Cl8 -0.00034 0.00053 -0.00145
Cl9 -0.00161 -0.00064 0.00018
Cl10 -0.00272 -0.00705 -0.00006
Cl11 0.00072 0.00092 0.00024
Cl12 -0.00008 -0.00083 0.00027
Cl13 -0.00119 -0.00002 0.00122
Cl14 -0.00047 -0.00008 -0.00077
Cl15 -0.00119 0.00067 -0.00157
Cl16 0.00203 -0.00127 -0.00170
Cl17 -0.00005 0.00014 -0.00020
Cl18 -0.00260 0.00027 0.00118
Cl19 -0.00022 0.00036 -0.00057
Cl20 -0.00059 0.00030 -0.00004
Cu1 0.00315 -0.00049 -0.00160
Ga1 -0.00910 -0.00254 0.00226
Ag1 0.00057 -0.00006 -0.00090
Cs1 -0.00032 0.00051 -0.00059
Cs2 -0.00007 0.00011 0.00025
Cs3 -0.01100 0.00270 0.00037
Cs4 -0.00017 0.00102 -0.00180
Cs5 -0.00035 -0.00004 0.00037
Cs6 -0.00153 -0.00132 -0.00099
Cs7 -0.00031 0.00005 0.00040
Cs8 0.00005 -0.00033 0.00131

Cl7 moved by -0.00044 0.01499 0.00001
Li1 -0.00020 -0.00068 -0.00054
Na1 -0.00023 -0.00002 0.00088
Na2 -0.00048 -0.00238 0.00024
Na3 -0.00058 -0.00118 -0.00011
Na4 0.00028 -0.00010 0.00097
Na5 -0.00026 0.00204 0.00431
Na6 -0.00061 0.00160 0.00020
Na7 0.00059 -0.00074 -0.00023
Na8 0.00029 -0.00029 0.00055
Cl1 0.00062 -0.00070 -0.00108
Cl2 0.00086 0.00054 -0.00379
Cl3 0.00002 -0.00009 -0.00099
Cl4 0.00034 0.00039 0.00039
Cl5 -0.00024 0.00058 0.00114
Cl6 0.00017 0.00008 0.00110
Cl7 -0.00590 -0.08870 -0.00897
Cl8 -0.00043 0.00154 -0.00118
Cl9 0.00014 -0.00105 0.00184
Cl10 0.00530 -0.00033 -0.00005
Cl11 0.00109 0.01022 -0.00014
Cl12 0.00045 0.00182 -0.00151
Cl13 -0.00491 0.00180 -0.00033
Cl14 0.00066 0.00152 -0.00078
Cl15 -0.00194 0.00016 -0.00223
Cl16 0.00051 0.00185 0.00816
Cl17 -0.00017 0.00068 -0.00009
Cl18 0.00048 -0.00152 -0.00068
Cl19 0.00009 0.00038 0.00002
Cl20 -0.00064 0.00072 0.00036
Cu1 0.00339 -0.00097 -0.00051
Ga1 0.00195 0.07547 0.00401
Ag1 0.00192 -0.00533 0.00551
Cs1 -0.00098 0.00158 0.00030
Cs2 0.00002 0.00067 0.00091
Cs3 -0.00254 0.00040 -0.00110
Cs4 -0.00011 0.00385 -0.00516
Cs5 -0.00035 -0.00284 -0.00069
Cs6 0.00086 -0.00020 -0.00090
Cs7 -0.00039 -0.00012 -0.00013
Cs8 0.00090 -0.00067 0.00031

Cl7 moved by 0.00044 -0.01499 -0.00001
Li1 -0.00018 0.00047 0.00037
Na1 -0.00003 -0.00030 -0.00033
Na2 -0.00047 -0.00016 0.00044
Na3 0.00135 0.00237 -0.00071
Na4 0.00040 0.00061 0.00026
Na5 0.00038 -0.00184 -0.00352
Na6 0.00046 -0.00203 0.00088
Na7 0.00064 0.00008 0.00005
Na8 0.00014 0.00000 0.00016
Cl1 0.00059 0.00054 -0.00004
Cl2 -0.00088 -0.00078 0.00177
Cl3 0.00005 -0.00021 -0.00033
Cl4 0.00015 0.00142 0.00123
Cl5 -0.00067 -0.00174 0.00044
Cl6 0.00079 0.00012 -0.00066
Cl7 0.00637 0.08384 0.00841
Cl8 -0.00032 -0.00029 -0.00146
Cl9 -0.00072 0.00042 -0.00080
Cl10 -0.00647 -0.00011 -0.00023
Cl11 -0.00076 -0.00915 0.00058
Cl12 -0.00050 -0.00227 0.00114
Cl13 0.00191 -0.00090 0.00234
Cl14 -0.00063 -0.00191 -0.00029
Cl15 0.00143 -0.00034 0.00251
Cl16 0.00011 -0.00303 -0.00902
Cl17 -0.00002 -0.00041 -0.00042
Cl18 -0.00103 0.00153 0.00080
Cl19 -0.00038 0.00027 -0.00086
Cl20 -0.00048 -0.00011 -0.00028
Cu1 0.00283 -0.00011 -0.00255
Ga1 -0.00172 -0.07004 0.00111
Ag1 -0.00122 0.00426 -0.00655
Cs1 -0.00037 -0.00065 -0.00070
Cs2 -0.00023 -0.00024 -0.00009
Cs3 0.00084 -0.00142 -0.00060
Cs4 0.00101 -0.00237 0.00286
Cs5 0.00026 0.00269 0.00125
Cs6 -0.00112 0.00112 -0.00028
Cs7 -0.00026 0.00023 0.00083
Cs8 -0.00124 0.00047 0.00228

Cl7 moved by -0.00429 -0.00307 0.01404
Li1 0.00009 -0.00028 -0.00044
Na1 -0.00031 -0.00009 -0.00066
Na2 -0.00044 -0.00146 0.00000
Na3 0.00067 0.00097 -0.00033
Na4 0.00041 0.00081 0.00046
Na5 -0.00108 -0.00068 0.00545
Na6 -0.00055 -0.00105 0.00088
Na7 0.00059 -0.00044 -0.00049
Na8 0.00031 -0.00003 -0.00047
Cl1 0.00058 -0.00014 0.00055
Cl2 -0.00010 -0.00048 -0.00079
Cl3 0.00009 -0.00012 0.00062
Cl4 0.00061 0.00055 0.00149
Cl5 -0.00061 -0.00054 0.00096
Cl6 -0.00008 0.00041 0.00091
Cl7 0.00824 0.01177 -0.02890
Cl8 -0.00028 0.00060 -0.00119
Cl9 -0.00007 0.00001 0.00033
Cl10 -0.00226 -0.00180 -0.00142
Cl11 -0.00021 -0.00121 -0.00004
Cl12 -0.00058 -0.00165 0.00044
Cl13 -0.00068 0.00016 0.00119
Cl14 -0.00019 -0.00038 -0.00118
Cl15 0.00198 -0.00121 0.00204
Cl16 0.00125 0.01034 0.00361
Cl17 -0.00019 0.00022 0.00025
Cl18 -0.00247 0.00056 0.00080
Cl19 0.00010 0.00059 -0.00022
Cl20 -0.00059 0.00028 0.00054
Cu1 0.00302 -0.00048 -0.00172
Ga1 -0.00280 -0.01527 0.01161
Ag1 0.00040 -0.00051 -0.00191
Cs1 -0.00041 0.00069 -0.00069
Cs2 0.00007 0.00021 -0.00052
Cs3 -0.00496 0.00059 0.00076
Cs4 0.00126 -0.00164 0.00546
Cs5 -0.00027 0.00046 0.00086
Cs6 -0.00014 0.00068 0.00036
Cs7 -0.00042 -0.00005 -0.00046
Cs8 -0.00002 -0.00044 0.00189

Cl7 moved by 0.00429 0.00307 -0.01404
Li1 -0.00047 0.00008 0.00027
Na1 0.00006 -0.00023 0.00121
Na2 -0.00051 -0.00107 0.00067
Na3 0.00013 0.00022 -0.00049
Na4 0.00027 -0.00029 0.00078
Na5 0.00108 0.00078 -0.00404
Na6 0.00040 0.00060 0.00021
Na7 0.00065 -0.00021 0.00031
Na8 0.00011 -0.00026 0.00119
Cl1 0.00062 -0.00002 -0.00165
Cl2 0.00006 0.00025 -0.00117
Cl3 -0.00002 -0.00019 -0.00195
Cl4 -0.00013 0.00129 0.00013
Cl5 -0.00030 -0.00063 0.00064
Cl6 0.00105 -0.00022 -0.00048
Cl7 -0.00684 -0.01127 0.02849
Cl8 -0.00047 0.00064 -0.00144
Cl9 -0.00052 -0.00065 0.00071
Cl10 0.00098 0.00136 0.00115
Cl11 0.00051 0.00226 0.00051
Cl12 0.00053 0.00117 -0.00082
Cl13 -0.00228 0.00073 0.00084
Cl14 0.00022 -0.00002 0.00009
Cl15 -0.00246 0.00099 -0.00173
Cl16 -0.00059 -0.01144 -0.00455
Cl17 0.00000 0.00005 -0.00077
Cl18 0.00185 -0.00054 -0.00065
Cl19 -0.00040 0.00007 -0.00062
Cl20 -0.00053 0.00032 -0.00047
Cu1 0.00319 -0.00060 -0.00135
Ga1 0.00235 0.01512 -0.00695
Ag1 0.00024 -0.00055 0.00075
Cs1 -0.00095 0.00023 0.00028
Cs2 -0.00028 0.00021 0.00133
Cs3 0.00324 -0.00161 -0.00242
Cs4 -0.00045 0.00325 -0.00813
Cs5 0.00019 -0.00060 -0.00026
Cs6 0.00000 0.00043 -0.00150
Cs7 -0.00022 0.00014 0.00116
Cs8 -0.00033 0.00022 0.00071

Cl8 moved by 0.01500 0.00000 0.00000
Li1 -0.00195 0.00112 -0.00009
Na1 -0.00006 -0.00020 -0.00007
Na2 0.01282 -0.00091 0.00123
Na3 -0.00038 0.00041 -0.00020
Na4 0.00036 0.00025 0.00078
Na5 0.00005 0.00012 0.00033
Na6 -0.00007 -0.00025 0.00048
Na7 0.00176 0.00052 -0.00093
Na8 -0.00032 -0.00070 0.00063
Cl1 0.00098 -0.00001 -0.00055
Cl2 0.00203 -0.00321 0.00014
Cl3 -0.00037 0.00024 -0.00084
Cl4 -0.00004 0.00556 0.00213
Cl5 0.00462 -0.00061 -0.00039
Cl6 0.00192 0.00094 0.00027
Cl7 0.00057 0.00014 0.00014
Cl8 -0.03803 -0.02370 0.00986
Cl9 0.00014 -0.00127 0.00009
Cl10 -0.00050 -0.00022 -0.00010
Cl11 0.00106 -0.00013 0.00251
Cl12 -0.00003 -0.00004 -0.00049
Cl13 -0.00173 0.00410 -0.00227
Cl14 0.00024 -0.00020 -0.00069
Cl15 -0.00027 -0.00009 0.00026
Cl16 0.00038 -0.00066 -0.00025
Cl17 0.00301 0.00037 -0.00368
Cl18 -0.00031 -0.00002 -0.00011
Cl19 -0.00059 0.00032 -0.00007
Cl20 0.00058 -0.00072 0.00112
Cu1 0.01500 0.01790 -0.00818
Ga1 -0.00042 0.00010 0.00209
Ag1 0.00165 -0.00016 -0.00079
Cs1 -0.00146 0.00028 -0.00023
Cs2 0.00018 0.00115 0.00109
Cs3 -0.00141 -0.00053 -0.00087
Cs4 0.00134 0.00015 -0.00120
Cs5 -0.00017 -0.00005 -0.00003
Cs6 0.00138 0.00046 -0.00201
Cs7 -0.00196 -0.00037 -0.00096
Cs8 -0.00003 -0.00007 0.00185

Cl8 moved by -0.01500 0.00000 0.00000
Li1 0.00157 -0.00134 -0.00008
Na1 -0.00020 -0.00012 0.00062
Na2 -0.01258 -0.00161 -0.00042
Na3 0.00116 0.00077 -0.00063
Na4 0.00031 0.00026 0.00046
Na5 0.00008 0.00011 0.00043
Na6 -0.00008 -0.00020 0.00059
Na7 -0.00054 -0.00122 0.00088
Na8 0.00075 0.00040 0.00009
Cl1 0.00022 -0.00016 -0.00057
Cl2 -0.00204 0.00293 -0.00212
Cl3 0.00044 -0.00054 -0.00048
Cl4 0.00057 -0.00370 -0.00050
Cl5 -0.00564 -0.00055 0.00202
Cl6 -0.00095 -0.00073 0.00016
Cl7 0.00063 0.00026 -0.00002
Cl8 0.03587 0.02532 -0.01288
Cl9 -0.00072 0.00064 0.00094
Cl10 -0.00075 -0.00024 -0.00019
Cl11 -0.00075 0.00123 -0.00202
Cl12 -0.00002 -0.00041 0.00010
Cl13 -0.00123 -0.00318 0.00431
Cl14 -0.00019 -0.00020 -0.00039
Cl15 -0.00024 -0.00011 0.00003
Cl16 0.00023 -0.00057 -0.00078
Cl17 -0.00316 -0.00009 0.00310
Cl18 -0.00027 0.00003 0.00025
Cl19 0.00030 0.00034 -0.00075
Cl20 -0.00170 0.00135 -0.00106
Cu1 -0.00856 -0.01934 0.00518
Ga1 -0.00001 -0.00002 0.00248
Ag1 -0.00098 -0.00095 -0.00032
Cs1 0.00010 0.00065 -0.00017
Cs2 -0.00037 -0.00073 -0.00028
Cs3 -0.00034 -0.00047 -0.00082
Cs4 -0.00042 0.00134 -0.00105
Cs5 0.00009 -0.00010 0.00061
Cs6 -0.00152 0.00064 0.00087
Cs7 0.00129 0.00047 0.00165
Cs8 -0.00032 -0.00014 0.00075

Cl8 moved by -0.00044 0.01499 0.00001
Li1 0.00091 0.00020 -0.00040
Na1 -0.00014 -0.00163 -0.00034
Na2 -0.00268 0.00110 -0.00031
Na3 0.00028 0.00108 0.00000
Na4 0.00039 0.00012 0.00088
Na5 0.00003 -0.00007 0.00024
Na6 -0.00004 -0.00029 0.00053
Na7 0.00160 0.00411 -0.00657
Na8 0.00012 -0.00062 0.00076
Cl1 0.00091 0.00046 -0.00027
Cl2 -0.00443 0.00294 -0.00169
Cl3 -0.00002 0.00147 -0.00136
Cl4 0.00431 0.01383 0.00612
Cl5 0.00025 -0.00214 0.00092
Cl6 0.00170 0.00095 0.00041
Cl7 0.00070 0.00113 0.00027
Cl8 -0.02270 -0.08146 0.03107
Cl9 -0.00164 0.00150 0.00153
Cl10 -0.00062 0.00005 -0.00040
Cl11 -0.00010 -0.00071 0.00001
Cl12 0.00005 -0.00019 -0.00021
Cl13 0.00251 0.00669 -0.00263
Cl14 -0.00015 -0.00054 -0.00067
Cl15 -0.00032 0.00014 0.00023
Cl16 0.00029 -0.00050 -0.00092
Cl17 0.00097 -0.00127 -0.00119
Cl18 -0.00028 0.00026 0.00022
Cl19 -0.00019 -0.00048 -0.00042
Cl20 -0.00203 0.00108 -0.00117
Cu1 0.02258 0.05394 -0.02641
Ga1 -0.00005 -0.00138 0.00293
Ag1 0.00012 0.00023 -0.00057
Cs1 -0.00106 -0.00063 -0.00008
Cs2 0.00075 -0.00027 -0.00099
Cs3 -0.00076 -0.00048 -0.00125
Cs4 0.00034 -0.00258 -0.00136
Cs5 -0.00006 0.00007 0.00073
Cs6 -0.00037 0.00243 0.00073
Cs7 -0.00097 0.00135 -0.00022
Cs8 -0.00017 0.00011 0.00189

Cl8 moved by 0.00044 -0.01499 -0.00001
Li1 -0.00127 -0.00039 0.00023
Na1 -0.00012 0.00131 0.00090
Na2 0.00164 -0.00360 0.00097
Na3 0.00049 0.00010 -0.00082
Na4 0.00029 0.00040 0.00037
Na5 0.00009 0.00031 0.00051
Na6 -0.00011 -0.00016 0.00054
Na7 -0.00033 -0.00474 0.00621
Na8 0.00031 0.00033 -0.00004
Cl1 0.00029 -0.00062 -0.00085
Cl2 0.00449 -0.00321 -0.00028
Cl3 0.00010 -0.00176 0.00002
Cl4 -0.00391 -0.01224 -0.00464
Cl5 -0.00115 0.00097 0.00068
Cl6 -0.00071 -0.00075 0.00003
Cl7 0.00051 -0.00072 -0.00014
Cl8 0.02415 0.08773 -0.03552
Cl9 0.00102 -0.00211 -0.00047
Cl10 -0.00064 -0.00051 0.00011
Cl11 0.00040 0.00181 0.00043
Cl12 -0.00010 -0.00027 -0.00018
Cl13 -0.00559 -0.00586 0.00474
Cl14 0.00019 0.00013 -0.00042
Cl15 -0.00019 -0.00035 0.00006
Cl16 0.00032 -0.00073 -0.00012
Cl17 -0.00117 0.00153 0.00069
Cl18 -0.00029 -0.00024 -0.00007
Cl19 -0.00010 0.00113 -0.00042
Cl20 0.00089 -0.00047 0.00122
Cu1 -0.01838 -0.05970 0.02542
Ga1 -0.00038 0.00145 0.00164
Ag1 0.00058 -0.00134 -0.00052
Cs1 -0.00031 0.00153 -0.00033
Cs2 -0.00095 0.00068 0.00180
Cs3 -0.00099 -0.00051 -0.00044
Cs4 0.00056 0.00402 -0.00090
Cs5 -0.00002 -0.00022 -0.00014
Cs6 0.00023 -0.00134 -0.00190
Cs7 0.00032 -0.00125 0.00091
Cs8 -0.00018 -0.00033 0.00071

Cl8 moved by -0.00429 -0.00307 0.01404
Li1 -0.00010 -0.00053 0.00123
Na1 -0.00029 0.00046 0.00034
Na2 -0.00191 -0.00218 0.00254
Na3 0.00067 0.00068 -0.00052
Na4 0.00044 0.00023 -0.00030
Na5 0.00004 0.00007 -0.00010
Na6 -0.00019 -0.00062 -0.00018
Na7 -0.00128 -0.00828 0.01745
Na8 0.00043 0.00073 0.00008
Cl1 0.00042 -0.00015 -0.00063
Cl2 0.00144 -0.00069 -0.00236
Cl3 -0.00005 -0.00147 -0.00015
Cl4 -0.00011 -0.00085 0.00070
Cl5 -0.00298 0.00003 0.00011
Cl6 -0.00029 -0.00041 -0.00070
Cl7 0.00072 0.00016 0.00019
Cl8 0.02614 0.05716 -0.05369
Cl9 -0.00050 0.00006 -0.00033
Cl10 -0.00053 -0.00043 0.00029
Cl11 0.00181 0.00043 0.00195
Cl12 0.00007 -0.00051 0.00110
Cl13 -0.00647 -0.00701 0.00867
Cl14 -0.00040 -0.00037 0.00045
Cl15 -0.00016 -0.00012 0.00066
Cl16 0.00041 -0.00065 0.00081
Cl17 -0.00432 0.00010 0.00299
Cl18 -0.00043 0.00020 0.00077
Cl19 0.00024 0.00125 0.00224
Cl20 0.00079 -0.00069 0.00042
Cu1 -0.00981 -0.03759 0.00917
Ga1 -0.00051 0.00064 0.00087
Ag1 0.00007 -0.00059 0.00036
Cs1 -0.00023 0.00097 0.00055
Cs2 0.00034 -0.00135 0.00022
Cs3 -0.00075 -0.00087 -0.00085
Cs4 0.00020 0.00169 0.00000
Cs5 -0.00018 0.00020 -0.00092
Cs6 -0.00196 0.00124 0.00592
Cs7 -0.00074 -0.00096 0.00108
Cs8 0.00000 0.00001 -0.00040

Cl8 moved by 0.00429 0.00307 -0.01404
Li1 -0.00028 0.00033 -0.00140
Na1 0.00003 -0.00079 0.00020
Na2 0.00094 -0.00035 -0.00186
Na3 0.00012 0.00050 -0.00029
Na4 0.00024 0.00028 0.00153
Na5 0.00009 0.00016 0.00085
Na6 0.00004 0.00018 0.00125
Na7 0.00259 0.00833 -0.01894
Na8 -0.00001 -0.00103 0.00063
Cl1 0.00079 -0.00001 -0.00048
Cl2 -0.00148 0.00048 0.00035
Cl3 0.00012 0.00119 -0.00117
Cl4 0.00062 0.00276 0.00100
Cl5 0.00205 -0.00120 0.00148
Cl6 0.00126 0.00061 0.00113
Cl7 0.00049 0.00024 -0.00007
Cl8 -0.02630 -0.05482 0.05186
Cl9 -0.00008 -0.00070 0.00136
Cl10 -0.00073 -0.00003 -0.00059
Cl11 -0.00148 0.00068 -0.00148
Cl12 -0.00011 0.00006 -0.00147
Cl13 0.00338 0.00782 -0.00647
Cl14 0.00043 -0.00004 -0.00153
Cl15 -0.00035 -0.00009 -0.00036
Cl16 0.00021 -0.00059 -0.00185
Cl17 0.00421 0.00018 -0.00357
Cl18 -0.00015 -0.00019 -0.00063
Cl19 -0.00054 -0.00061 -0.00310
Cl20 -0.00191 0.00131 -0.00034
Cu1 0.01554 0.03460 -0.01234
Ga1 0.00008 -0.00057 0.00370
Ag1 0.00060 -0.00052 -0.00145
Cs1 -0.00113 -0.00006 -0.00094
Cs2 -0.00054 0.00179 0.00057
Cs3 -0.00100 -0.00013 -0.00083
Cs4 0.00072 -0.00020 -0.00225
Cs5 0.00010 -0.00036 0.00150
Cs6 0.00168 -0.00003 -0.00662
Cs7 0.00009 0.00107 -0.00039
Cs8 -0.00035 -0.00023 0.00300

Cl9 moved by 0.01500 0.00000 0.00000
Li1 0.01118 0.00808 0.00905
Na1 0.00052 -0.00012 0.00065
Na2 -0.00149 -0.00199 0.00031
Na3 0.00019 0.00050 0.00004
Na4 0.00062 0.00019 0.00088
Na5 -0.00008 0.00012 -0.00006
Na6 -0.00007 -0.00003 0.00082
Na7 0.00050 -0.00011 0.00048
Na8 -0.00010 -0.00010 -0.00052
Cl1 0.00076 -0.00020 0.00004
Cl2 0.00170 0.00079 -0.00102
Cl3 0.00025 -0.00035 -0.00140
Cl4 -0.00060 0.00125 0.00046
Cl5 -0.00015 0.00213 0.00122
Cl6 0.00827 0.00042 0.00285
Cl7 0.00192 0.00067 0.00082
Cl8 0.00005 -0.00070 -0.00170
Cl9 -0.05226 -0.00748 -0.00936
Cl10 0.00035 -0.00055 -0.00049
Cl11 0.00123 0.00117 0.00025
Cl12 0.00012 -0.00024 0.00030
Cl13 -0.00212 0.00029 0.00081
Cl14 -0.00062 0.00017 -0.00072
Cl15 -0.00015 -0.00014 -0.00052
Cl16 0.00041 -0.00061 0.00002
Cl17 0.00018 0.00038 0.00004
Cl18 -0.00069 -0.00002 0.00004
Cl19 -0.00023 0.00035 -0.00050
Cl20 -0.00160 0.00045 0.00062
Cu1 0.00346 -0.00032 -0.00164
Ga1 -0.00134 -0.00072 0.00173
Ag1 0.00008 -0.00076 -0.00055
Cs1 0.00572 -0.00825 0.00280
Cs2 -0.00039 0.00002 0.00070
Cs3 0.00590 0.00170 -0.00544
Cs4 0.01591 0.00813 -0.00511
Cs5 -0.00021 -0.00019 0.00024
Cs6 0.00279 -0.00386 0.00278
Cs7 0.00000 0.00000 -0.00002
Cs8 -0.00003 -0.00005 0.00111

Cl9 moved by -0.01500 0.00000 0.00000
Li1 -0.01176 -0.00870 -0.00969
Na1 -0.00078 -0.00019 -0.00012
Na2 0.00053 -0.00054 0.00037
Na3 0.00059 0.00067 -0.00086
Na4 0.00005 0.00033 0.00036
Na5 0.00020 0.00011 0.00081
Na6 -0.00009 -0.00041 0.00025
Na7 0.00075 -0.00054 -0.00065
Na8 0.00052 -0.00019 0.00125
Cl1 0.00045 0.00003 -0.00115
Cl2 -0.00171 -0.00099 -0.00098
Cl3 -0.00018 0.00005 0.00007
Cl4 0.00107 0.00057 0.00116
Cl5 -0.00074 -0.00327 0.00037
Cl6 -0.00744 -0.00026 -0.00250
Cl7 -0.00071 -0.00027 -0.00068
Cl8 -0.00081 0.00194 -0.00093
Cl9 0.05161 0.00678 0.01088
Cl10 -0.00160 0.00009 0.00020
Cl11 -0.00093 -0.00007 0.00021
Cl12 -0.00016 -0.00022 -0.00069
Cl13 -0.00088 0.00062 0.00121
Cl14 0.00066 -0.00057 -0.00036
Cl15 -0.00036 -0.00007 0.00082
Cl16 0.00021 -0.00062 -0.00104
Cl17 -0.00037 -0.00011 -0.00056
Cl18 0.00012 0.00003 0.00010
Cl19 -0.00006 0.00031 -0.00034
Cl20 0.00049 0.00017 -0.00051
Cu1 0.00276 -0.00076 -0.00142
Ga1 0.00090 0.00079 0.00283
Ag1 0.00060 -0.00036 -0.00056
Cs1 -0.00721 0.00949 -0.00330
Cs2 0.00019 0.00040 0.00012
Cs3 -0.00797 -0.00282 0.00405
Cs4 -0.01420 -0.00622 0.00262
Cs5 0.00013 0.00004 0.00034
Cs6 -0.00294 0.00487 -0.00385
Cs7 -0.00065 0.00010 0.00071
Cs8 -0.00031 -0.00017 0.00149

Cl9 moved by -0.00044 0.01499 0.00001
Li1 0.00769 0.01208 0.00926
Na1 -0.00019 0.00035 0.00136
Na2 -0.00088 -0.00138 0.00006
Na3 0.00029 -0.00082 -0.00034
Na4 0.00026 0.00052 0.00105
Na5 0.00009 0.00043 0.00065
Na6 -0.00006 -0.00010 0.00042
Na7 0.00091 -0.00018 -0.00053
Na8 0.00004 0.00028 0.00060
Cl1 0.00049 -0.00028 -0.00156
Cl2 -0.00127 0.00168 -0.00060
Cl3 0.00002 -0.00057 -0.00112
Cl4 0.00078 0.00232 0.00034
Cl5 0.00261 0.00527 0.00192
Cl6 0.00162 -0.00188 0.00041
Cl7 0.00088 -0.00055 0.00033
Cl8 -0.00134 0.00244 -0.00081
Cl9 -0.00559 -0.04516 0.00269
Cl10 -0.00110 -0.00028 0.00041
Cl11 -0.00022 0.00132 0.00031
Cl12 -0.00007 -0.00038 -0.00102
Cl13 -0.00100 0.00218 0.00142
Cl14 0.00038 0.00027 -0.00107
Cl15 -0.00021 -0.00033 -0.00022
Cl16 0.00027 -0.00063 -0.00017
Cl17 -0.00006 0.00025 -0.00010
Cl18 -0.00031 -0.00035 0.00012
Cl19 -0.00019 0.00062 -0.00033
Cl20 -0.00033 -0.00042 0.00135
Cu1 0.00298 -0.00205 -0.00161
Ga1 0.00007 0.00043 0.00198
Ag1 0.00007 -0.00124 -0.00097
Cs1 -0.00957 0.01339 -0.00434
Cs2 -0.00009 -0.00017 0.00070
Cs3 0.00092 0.00124 -0.00220
Cs4 0.00691 0.00389 -0.00284
Cs5 0.00000 -0.00030 0.00033
Cs6 -0.00438 0.00978 -0.00700
Cs7 -0.00028 -0.00100 0.00000
Cs8 -0.00017 -0.00069 0.00112

Cl9 moved by 0.00044 -0.01499 -0.00001
Li1 -0.00850 -0.01252 -0.00993
Na1 -0.00008 -0.00065 -0.00081
Na2 -0.00006 -0.00118 0.00061
Na3 0.00050 0.00200 -0.00050
Na4 0.00042 -0.00001 0.00019
Na5 0.00004 -0.00019 0.00010
Na6 -0.00009 -0.00034 0.00065
Na7 0.00033 -0.00048 0.00035
Na8 0.00039 -0.00057 0.00011
Cl1 0.00071 0.00011 0.00043
Cl2 0.00122 -0.00191 -0.00139
Cl3 0.00005 0.00026 -0.00019
Cl4 -0.00029 -0.00049 0.00126
Cl5 -0.00359 -0.00653 -0.00036
Cl6 -0.00060 0.00207 0.00004
Cl7 0.00032 0.00093 -0.00021
Cl8 0.00061 -0.00120 -0.00183
Cl9 0.00560 0.04465 -0.00126
Cl10 -0.00015 -0.00019 -0.00070
Cl11 0.00054 -0.00021 0.00015
Cl12 0.00002 -0.00007 0.00064
Cl13 -0.00199 -0.00126 0.00060
Cl14 -0.00035 -0.00066 -0.00001
Cl15 -0.00030 0.00012 0.00051
Cl16 0.00034 -0.00061 -0.00086
Cl17 -0.00013 0.00003 -0.00042
Cl18 -0.00027 0.00036 0.00002
Cl19 -0.00010 0.00004 -0.00051
Cl20 -0.00079 0.00105 -0.00124
Cu1 0.00323 0.00097 -0.00144
Ga1 -0.00051 -0.00033 0.00257
Ag1 0.00059 0.00011 -0.00014
Cs1 0.00776 -0.01192 0.00373
Cs2 -0.00011 0.00060 0.00012
Cs3 -0.00267 -0.00222 0.00052
Cs4 -0.00592 -0.00241 0.00057
Cs5 -0.00008 0.00015 0.00025
Cs6 0.00447 -0.00905 0.00620
Cs7 -0.00037 0.00109 0.00071
Cs8 -0.00017 0.00047 0.00146

Cl9 moved by -0.00429 -0.00307 0.01404
Li1 0.00394 0.00393 0.00974
Na1 -0.00005 0.00097 -0.00217
Na2 -0.00016 -0.00136 0.00096
Na3 0.00044 0.00111 0.00023
Na4 0.00035 0.00054 -0.00062
Na5 -0.00012 0.00011 -0.00043
Na6 0.00017 -0.00062 -0.00023
Na7 0.00132 -0.00100 -0.00079
Na8 -0.00032 -0.00011 -0.00023
Cl1 0.00090 -0.00040 0.00016
Cl2 0.00027 -0.00120 -0.00165
Cl3 -0.00047 -0.00031 0.00040
Cl4 0.00011 -0.00042 0.00091
Cl5 -0.00082 -0.00182 -0.00115
Cl6 0.00070 0.00099 -0.00122
Cl7 0.00046 0.00146 -0.00004
Cl8 -0.00070 0.00157 -0.00207
Cl9 0.00661 0.01274 -0.02702
Cl10 -0.00110 0.00036 -0.00030
Cl11 0.00025 -0.00059 -0.00033
Cl12 0.00018 -0.00036 0.00094
Cl13 -0.00149 0.00010 0.00013
Cl14 -0.00018 -0.00112 0.00025
Cl15 -0.00049 -0.00031 0.00164
Cl16 0.00031 -0.00044 -0.00012
Cl17 0.00004 0.00031 0.00003
Cl18 -0.00016 0.00033 0.00155
Cl19 -0.00032 0.00059 0.00029
Cl20 0.00062 0.00243 0.00470
Cu1 0.00277 -0.00038 -0.00071
Ga1 0.00005 -0.00105 0.00197
Ag1 0.00029 -0.00008 0.00025
Cs1 0.00182 -0.00285 0.00150
Cs2 0.00003 0.00040 -0.00031
Cs3 -0.00844 -0.00311 0.00616
Cs4 -0.00946 -0.00371 0.00208
Cs5 0.00008 0.00012 -0.00084
Cs6 0.00333 -0.00635 0.00547
Cs7 -0.00051 -0.00031 0.00015
Cs8 -0.00025 -0.00017 0.00071

Cl9 moved by 0.00429 0.00307 -0.01404
Li1 -0.00447 -0.00427 -0.00991
Na1 -0.00021 -0.00129 0.00273
Na2 -0.00079 -0.00118 -0.00029
Na3 0.00034 0.00007 -0.00105
Na4 0.00032 -0.00002 0.00185
Na5 0.00025 0.00012 0.00118
Na6 -0.00032 0.00018 0.00129
Na7 -0.00009 0.00036 0.00061
Na8 0.00075 -0.00018 0.00093
Cl1 0.00031 0.00024 -0.00127
Cl2 -0.00029 0.00098 -0.00035
Cl3 0.00054 0.00000 -0.00171
Cl4 0.00038 0.00226 0.00071
Cl5 -0.00007 0.00069 0.00274
Cl6 0.00031 -0.00079 0.00166
Cl7 0.00074 -0.00106 0.00016
Cl8 -0.00005 -0.00031 -0.00056
Cl9 -0.00706 -0.01299 0.02760
Cl10 -0.00016 -0.00082 0.00000
Cl11 0.00006 0.00168 0.00078
Cl12 -0.00022 -0.00009 -0.00133
Cl13 -0.00150 0.00080 0.00189
Cl14 0.00022 0.00071 -0.00133
Cl15 -0.00002 0.00010 -0.00134
Cl16 0.00030 -0.00080 -0.00091
Cl17 -0.00023 -0.00004 -0.00054
Cl18 -0.00042 -0.00032 -0.00139
Cl19 0.00003 0.00006 -0.00113
Cl20 -0.00177 -0.00187 -0.00469
Cu1 0.00345 -0.00070 -0.00235
Ga1 -0.00048 0.00112 0.00259
Ag1 0.00038 -0.00104 -0.00135
Cs1 -0.00317 0.00376 -0.00185
Cs2 -0.00023 0.00002 0.00112
Cs3 0.00623 0.00198 -0.00754
Cs4 0.01066 0.00533 -0.00430
Cs5 -0.00016 -0.00027 0.00142
Cs6 -0.00333 0.00721 -0.00651
Cs7 -0.00013 0.00041 0.00054
Cs8 -0.00010 -0.00005 0.00188

Cl10 moved by 0.01500 0.00000 0.00000
Li1 -0.00014 0.00009 0.00008
Na1 -0.00020 -0.00018 0.00026
Na2 -0.00024 -0.00098 0.00003
Na3 0.00164 -0.00255 0.00141
Na4 0.00028 0.00053 0.00016
Na5 -0.00056 -0.00073 0.00132
Na6 0.00171 0.00061 -0.00118
Na7 0.00051 -0.00047 -0.00042
Na8 0.00023 -0.00009 0.00043
Cl1 0.00055 0.00015 -0.00121
Cl2 -0.00134 -0.00027 0.00024
Cl3 0.00004 -0.00015 -0.00027
Cl4 0.00066 0.00112 0.00097
Cl5 -0.00036 -0.00074 0.00052
Cl6 -0.00003 -0.00019 0.00003
Cl7 0.00272 0.00611 0.00029
Cl8 -0.00025 0.00064 -0.00117
Cl9 0.00068 -0.00077 0.00021
Cl10 -0.04955 0.00220 0.00033
Cl11 -0.00137 -0.00120 0.00066
Cl12 0.00041 -0.00032 -0.00042
Cl13 0.00681 0.00041 0.00122
Cl14 0.00055 0.00125 -0.00006
Cl15 -0.00107 -0.00030 0.00037
Cl16 0.00206 0.00009 -0.00642
Cl17 0.00009 0.00003 -0.00021
Cl18 0.00255 -0.00144 0.00169
Cl19 -0.00047 0.00078 0.00113
Cl20 -0.00060 0.00022 -0.00005
Cu1 0.00311 -0.00063 -0.00128
Ga1 0.03341 -0.00656 0.00544
Ag1 0.00229 0.00125 -0.00350
Cs1 -0.00046 0.00025 0.00094
Cs2 -0.00034 0.00017 -0.00015
Cs3 0.00056 0.00112 -0.00055
Cs4 0.00040 0.00026 -0.00249
Cs5 0.00135 0.00014 0.00055
Cs6 -0.00125 0.00067 -0.00053
Cs7 -0.00009 0.00013 0.00080
Cs8 -0.00426 -0.00064 0.00087

Cl10 moved by -0.01500 0.00000 0.00000
Li1 -0.00023 -0.00029 -0.00025
Na1 -0.00006 -0.00014 0.00030
Na2 -0.00072 -0.00156 0.00064
Na3 -0.00084 0.00374 -0.00225
Na4 0.00041 -0.00001 0.00108
Na5 0.00068 0.00097 -0.00057
Na6 -0.00186 -0.00104 0.00223
Na7 0.00073 -0.00017 0.00025
Na8 0.00019 -0.00021 0.00029
Cl1 0.00066 -0.00032 0.00009
Cl2 0.00134 0.00005 -0.00224
Cl3 0.00004 -0.00016 -0.00106
Cl4 -0.00018 0.00070 0.00064
Cl5 -0.00056 -0.00041 0.00108
Cl6 0.00100 0.00038 0.00041
Cl7 -0.00159 -0.00580 -0.00016
Cl8 -0.00050 0.00061 -0.00147
Cl9 -0.00128 0.00013 0.00081
Cl10 0.05148 -0.00260 -0.00078
Cl11 0.00170 0.00232 -0.00021
Cl12 -0.00045 -0.00013 0.00004
Cl13 -0.00981 0.00053 0.00076
Cl14 -0.00054 -0.00166 -0.00102
Cl15 0.00056 0.00010 -0.00009
Cl16 -0.00151 -0.00134 0.00547
Cl17 -0.00028 0.00025 -0.00030
Cl18 -0.00312 0.00143 -0.00152
Cl19 0.00017 -0.00013 -0.00199
Cl20 -0.00052 0.00039 0.00012
Cu1 0.00310 -0.00045 -0.00176
Ga1 -0.03682 0.00662 -0.00071
Ag1 -0.00173 -0.00235 0.00240
Cs1 -0.00087 0.00067 -0.00136
Cs2 0.00014 0.00025 0.00096
Cs3 -0.00229 -0.00212 -0.00114
Cs4 0.00050 0.00124 0.00025
Cs5 -0.00145 -0.00028 0.00004
Cs6 0.00110 0.00041 -0.00062
Cs7 -0.00056 -0.00003 -0.00010
Cs8 0.00394 0.00040 0.00170

Cl10 moved by -0.00044 0.01499 0.00001
Li1 -0.00010 -0.00049 -0.00030
Na1 -0.00013 -0.00017 0.00061
Na2 -0.00054 -0.00172 0.00043
Na3 0.00093 0.00638 -0.00234
Na4 0.00048 -0.00052 0.00054
Na5 -0.00005 -0.00009 0.00090
Na6 -0.00066 0.00404 -0.00519
Na7 0.00060 -0.00049 -0.00011
Na8 0.00023 -0.00024 0.00021
Cl1 0.00064 -0.00013 -0.00076
Cl2 -0.00047 -0.00018 -0.00174
Cl3 0.00000 -0.00003 -0.00072
Cl4 0.00017 0.00066 0.00051
Cl5 -0.00043 0.00036 0.00059
Cl6 0.00051 0.00023 0.00075
Cl7 0.00738 0.00008 0.00049
Cl8 -0.00037 0.00090 -0.00147
Cl9 -0.00064 -0.00036 0.00104
Cl10 0.00317 -0.02715 0.01114
Cl11 -0.00011 0.00129 0.00024
Cl12 -0.00001 0.00027 -0.00015
Cl13 -0.00159 0.00078 0.00033
Cl14 0.00079 0.00289 0.00003
Cl15 -0.00010 0.00100 -0.00073
Cl16 0.00177 -0.00208 -0.00042
Cl17 -0.00004 0.00023 -0.00021
Cl18 -0.00160 0.00028 -0.00091
Cl19 -0.00011 -0.00020 0.00006
Cl20 -0.00059 0.00048 0.00019
Cu1 0.00307 -0.00061 -0.00106
Ga1 -0.00880 0.00991 0.00099
Ag1 -0.00137 -0.00011 -0.00184
Cs1 -0.00077 0.00146 0.00022
Cs2 -0.00012 0.00042 0.00084
Cs3 -0.00104 0.00272 -0.00047
Cs4 0.00017 0.00123 -0.00141
Cs5 0.00075 -0.00116 -0.00082
Cs6 -0.00007 -0.00041 -0.00062
Cs7 -0.00026 0.00014 0.00053
Cs8 -0.00069 0.00041 0.00065

Cl10 moved by 0.00044 -0.01499 -0.00001
Li1 -0.00027 0.00028 0.00014
Na1 -0.00013 -0.00015 -0.00007
Na2 -0.00041 -0.00081 0.00025
Na3 -0.00008 -0.00465 0.00126
Na4 0.00020 0.00103 0.00069
Na5 0.00018 0.00032 -0.00015
Na6 0.00054 -0.00449 0.00643
Na7 0.00064 -0.00016 -0.00006
Na8 0.00019 -0.00006 0.00051
Cl1 0.00056 -0.00003 -0.00035
Cl2 0.00043 -0.00005 -0.00026
Cl3 0.00007 -0.00027 -0.00060
Cl4 0.00032 0.00117 0.00111
Cl5 -0.00047 -0.00152 0.00099
Cl6 0.00045 -0.00003 -0.00033
Cl7 -0.00629 0.00025 -0.00037
Cl8 -0.00038 0.00035 -0.00116
Cl9 0.00006 -0.00027 -0.00001
Cl10 -0.00460 0.02659 -0.01126
Cl11 0.00039 -0.00020 0.00022
Cl12 -0.00003 -0.00072 -0.00024
Cl13 -0.00135 0.00012 0.00170
Cl14 -0.00073 -0.00326 -0.00109
Cl15 -0.00042 -0.00121 0.00104
Cl16 -0.00112 0.00086 -0.00065
Cl17 -0.00015 0.00004 -0.00031
Cl18 0.00104 -0.00026 0.00106
Cl19 -0.00019 0.00085 -0.00091
Cl20 -0.00053 0.00012 -0.00012
Cu1 0.00315 -0.00047 -0.00200
Ga1 0.00846 -0.00992 0.00359
Ag1 0.00204 -0.00097 0.00070
Cs1 -0.00059 -0.00054 -0.00059
Cs2 -0.00008 0.00000 -0.00002
Cs3 -0.00067 -0.00408 -0.00129
Cs4 0.00074 0.00026 -0.00084
Cs5 -0.00082 0.00102 0.00139
Cs6 -0.00009 0.00150 -0.00052
Cs7 -0.00038 -0.00003 0.00017
Cs8 0.00033 -0.00061 0.00195

Cl10 moved by -0.00429 -0.00307 0.01404
Li1 -0.00009 -0.00019 -0.00052
Na1 0.00001 -0.00024 -0.00049
Na2 -0.00062 -0.00109 0.00014
Na3 -0.00031 -0.00092 0.00180
Na4 0.00023 0.00063 0.00067
Na5 0.00035 0.00098 -0.00009
Na6 0.00105 -0.00745 0.01686
Na7 0.00053 -0.00063 -0.00065
Na8 0.00018 -0.00027 -0.00007
Cl1 0.00076 -0.00028 0.00086
Cl2 0.00184 -0.00046 -0.00082
Cl3 0.00012 -0.00013 -0.00032
Cl4 -0.00034 0.00068 0.00153
Cl5 -0.00062 -0.00108 0.00125
Cl6 0.00077 0.00065 0.00054
Cl7 -0.00151 -0.00143 -0.00139
Cl8 -0.00037 0.00033 -0.00093
Cl9 -0.00083 0.00032 0.00036
Cl10 0.01386 0.01525 -0.03535
Cl11 0.00074 0.00068 -0.00031
Cl12 -0.00022 -0.00027 -0.00014
Cl13 -0.00453 0.00009 0.00116
Cl14 -0.00019 -0.00076 -0.00163
Cl15 -0.00021 -0.00121 0.00061
Cl16 -0.00783 0.00011 0.00229
Cl17 -0.00004 0.00028 0.00030
Cl18 0.00036 -0.00055 0.00006
Cl19 0.00036 0.00125 0.00165
Cl20 -0.00071 0.00045 0.00062
Cu1 0.00308 -0.00030 -0.00201
Ga1 -0.00452 -0.00145 0.01015
Ag1 0.00118 -0.00243 0.00106
Cs1 -0.00132 0.00013 0.00229
Cs2 -0.00021 0.00042 -0.00052
Cs3 -0.00136 -0.00095 0.00038
Cs4 0.00001 0.00047 -0.00100
Cs5 -0.00001 -0.00099 0.00054
Cs6 0.00028 0.00084 -0.00010
Cs7 -0.00021 0.00018 -0.00095
Cs8 0.00037 -0.00070 0.00217

Cl10 moved by 0.00429 0.00307 -0.01404
Li1 -0.00029 -0.00001 0.00035
Na1 -0.00028 -0.00008 0.00105
Na2 -0.00032 -0.00145 0.00053
Na3 0.00111 0.00230 -0.00270
Na4 0.00045 -0.00012 0.00057
Na5 -0.00022 -0.00074 0.00085
Na6 -0.00099 0.00649 -0.01474
Na7 0.00071 -0.00002 0.00047
Na8 0.00025 -0.00002 0.00079
Cl1 0.00044 0.00011 -0.00200
Cl2 -0.00190 0.00025 -0.00120
Cl3 -0.00005 -0.00018 -0.00101
Cl4 0.00084 0.00115 0.00009
Cl5 -0.00029 -0.00007 0.00035
Cl6 0.00019 -0.00047 -0.00011
Cl7 0.00270 0.00185 0.00150
Cl8 -0.00038 0.00093 -0.00171
Cl9 0.00025 -0.00097 0.00068
Cl10 -0.01506 -0.01540 0.03423
Cl11 -0.00044 0.00042 0.00078
Cl12 0.00017 -0.00018 -0.00025
Cl13 0.00162 0.00082 0.00087
Cl14 0.00023 0.00035 0.00055
Cl15 -0.00030 0.00100 -0.00032
Cl16 0.00820 -0.00134 -0.00316
Cl17 -0.00015 -0.00001 -0.00082
Cl18 -0.00094 0.00056 0.00007
Cl19 -0.00065 -0.00058 -0.00248
Cl20 -0.00040 0.00015 -0.00055
Cu1 0.00314 -0.00078 -0.00104
Ga1 0.00390 0.00148 -0.00557
Ag1 -0.00049 0.00132 -0.00220
Cs1 0.00006 0.00079 -0.00297
Cs2 0.00001 0.00000 0.00134
Cs3 -0.00038 -0.00002 -0.00208
Cs4 0.00090 0.00102 -0.00126
Cs5 -0.00007 0.00084 0.00006
Cs6 -0.00043 0.00025 -0.00105
Cs7 -0.00044 -0.00009 0.00164
Cs8 -0.00072 0.00048 0.00043

Cl11 moved by 0.01500 0.00000 0.00000
Li1 -0.00064 -0.00092 0.00016
Na1 -0.00018 -0.00029 0.00001
Na2 0.00177 -0.00129 0.00126
Na3 0.01052 -0.00429 -0.00124
Na4 -0.00019 -0.00013 0.00019
Na5 0.00023 0.00024 0.00075
Na6 -0.00004 -0.00041 0.00031
Na7 0.00064 -0.00014 -0.00056
Na8 0.00028 -0.00020 0.00065
Cl1 0.00055 -0.00006 -0.00058
Cl2 -0.00233 -0.00086 -0.00070
Cl3 0.00008 -0.00011 -0.00045
Cl4 0.00032 0.00115 0.00114
Cl5 0.00365 -0.00026 -0.00247
Cl6 0.00024 0.00066 -0.00029
Cl7 0.00003 0.00112 -0.00030
Cl8 0.00053 0.00040 0.00066
Cl9 0.00078 -0.00066 0.00086
Cl10 -0.00218 -0.00053 -0.00005
Cl11 -0.04526 -0.00562 -0.00166
Cl12 0.00038 -0.00014 -0.00097
Cl13 0.00080 0.00142 0.00131
Cl14 0.00507 0.00029 0.00210
Cl15 -0.00050 0.00016 0.00057
Cl16 0.00015 -0.00065 -0.00137
Cl17 -0.00029 0.00012 -0.00038
Cl18 0.00017 0.00006 0.00014
Cl19 -0.00007 0.00021 -0.00021
Cl20 -0.00039 0.00041 0.00014
Cu1 0.00358 -0.00055 -0.00095
Ga1 0.00204 0.00019 0.00499
Ag1 0.00575 0.00944 -0.00327
Cs1 -0.00110 0.00046 -0.00008
Cs2 0.00000 0.00019 0.00028
Cs3 0.00299 0.00337 -0.00012
Cs4 0.00075 0.00077 -0.00152
Cs5 0.00129 -0.00012 0.00035
Cs6 0.01203 -0.00367 -0.00101
Cs7 -0.00057 0.00030 0.00056
Cs8 -0.00087 -0.00006 0.00172

Cl11 moved by -0.01500 0.00000 0.00000
Li1 0.00027 0.00071 -0.00031
Na1 -0.00008 -0.00003 0.00054
Na2 -0.00271 -0.00124 -0.00061
Na3 -0.00900 0.00495 0.00032
Na4 0.00087 0.00064 0.00104
Na5 -0.00011 -0.00001 0.00000
Na6 -0.00011 -0.00003 0.00075
Na7 0.00060 -0.00051 0.00038
Na8 0.00014 -0.00010 0.00006
Cl1 0.00065 -0.00010 -0.00053
Cl2 0.00229 0.00068 -0.00124
Cl3 -0.00001 -0.00019 -0.00087
Cl4 0.00017 0.00067 0.00047
Cl5 -0.00452 -0.00090 0.00399
Cl6 0.00072 -0.00047 0.00072
Cl7 0.00117 -0.00070 0.00042
Cl8 -0.00128 0.00086 -0.00332
Cl9 -0.00137 0.00004 0.00015
Cl10 0.00090 0.00006 -0.00024
Cl11 0.04541 0.00710 0.00226
Cl12 -0.00041 -0.00031 0.00059
Cl13 -0.00382 -0.00054 0.00070
Cl14 -0.00495 -0.00070 -0.00311
Cl15 -0.00002 -0.00037 -0.00028
Cl16 0.00046 -0.00058 0.00031
Cl17 0.00010 0.00015 -0.00014
Cl18 -0.00074 -0.00004 0.00001
Cl19 -0.00023 0.00045 -0.00062
Cl20 -0.00073 0.00020 -0.00008
Cu1 0.00263 -0.00053 -0.00211
Ga1 -0.00243 -0.00010 -0.00042
Ag1 -0.00511 -0.01096 0.00210
Cs1 -0.00025 0.00047 -0.00032
Cs2 -0.00020 0.00024 0.00053
Cs3 -0.00458 -0.00416 -0.00154
Cs4 0.00015 0.00072 -0.00073
Cs5 -0.00137 -0.00003 0.00022
Cs6 -0.01297 0.00503 -0.00011
Cs7 -0.00007 -0.00020 0.00014
Cs8 0.00051 -0.00015 0.00086

Cl11 moved by -0.00044 0.01499 0.00001
Li1 -0.00054 0.00006 0.00033
Na1 -0.00012 -0.00034 0.00001
Na2 -0.00077 0.00114 0.00233
Na3 -0.00691 0.00712 0.00043
Na4 0.00024 0.00024 0.00022
Na5 0.00016 -0.00061 0.00010
Na6 0.00018 -0.00087 0.00052
Na7 0.00064 -0.00025 0.00007
Na8 0.00021 -0.00021 0.00057
Cl1 0.00051 0.00031 -0.00038
Cl2 -0.00224 0.00487 0.00741
Cl3 -0.00001 0.00001 -0.00047
Cl4 0.00033 0.00102 0.00105
Cl5 0.00001 -0.00203 0.00016
Cl6 0.00090 0.00118 -0.00104
Cl7 0.00022 0.00985 0.00022
Cl8 -0.00108 -0.00065 -0.00199
Cl9 0.00030 0.00047 -0.00035
Cl10 -0.00235 0.00048 -0.00040
Cl11 -0.00459 -0.05160 -0.00850
Cl12 -0.00018 -0.00044 0.00036
Cl13 -0.00058 0.00061 0.00122
Cl14 -0.00026 -0.00178 -0.00023
Cl15 -0.00030 0.00021 0.00091
Cl16 -0.00003 -0.00001 -0.00324
Cl17 -0.00008 -0.00026 -0.00048
Cl18 0.00005 0.00059 0.00054
Cl19 -0.00020 0.00017 -0.00053
Cl20 -0.00044 0.00018 -0.00032
Cu1 0.00343 0.00040 -0.00130
Ga1 0.00340 -0.00131 0.00555
Ag1 0.01231 0.02335 -0.00094
Cs1 -0.00030 -0.00054 -0.00028
Cs2 -0.00024 0.00018 -0.00015
Cs3 0.00337 0.00418 -0.00024
Cs4 0.00049 -0.00069 -0.00121
Cs5 -0.00041 0.00163 -0.00186
Cs6 -0.00428 0.00267 -0.00039
Cs7 -0.00027 0.00036 0.00050
Cs8 -0.00059 0.00029 0.00177

Cl11 moved by 0.00044 -0.01499 -0.00001
Li1 0.00016 -0.00025 -0.00050
Na1 -0.00014 0.00002 0.00054
Na2 -0.00018 -0.00365 -0.00167
Na3 0.00804 -0.00607 -0.00129
Na4 0.00044 0.00028 0.00101
Na5 -0.00003 0.00085 0.00064
Na6 -0.00033 0.00042 0.00054
Na7 0.00060 -0.00040 -0.00025
Na8 0.00022 -0.00008 0.00016
Cl1 0.00070 -0.00048 -0.00074
Cl2 0.00226 -0.00516 -0.00958
Cl3 0.00008 -0.00032 -0.00085
Cl4 0.00016 0.00081 0.00057
Cl5 -0.00095 0.00086 0.00146
Cl6 0.00007 -0.00099 0.00145
Cl7 0.00098 -0.00944 -0.00009
Cl8 0.00034 0.00190 -0.00063
Cl9 -0.00088 -0.00112 0.00137
Cl10 0.00108 -0.00093 0.00010
Cl11 0.00549 0.05453 0.00943
Cl12 0.00013 -0.00002 -0.00075
Cl13 -0.00242 0.00029 0.00080
Cl14 0.00026 0.00137 -0.00086
Cl15 -0.00021 -0.00042 -0.00061
Cl16 0.00065 -0.00121 0.00223
Cl17 -0.00011 0.00053 -0.00004
Cl18 -0.00062 -0.00058 -0.00039
Cl19 -0.00009 0.00050 -0.00030
Cl20 -0.00068 0.00042 0.00039
Cu1 0.00279 -0.00148 -0.00176
Ga1 -0.00386 0.00124 -0.00097
Ag1 -0.01277 -0.02625 -0.00052
Cs1 -0.00105 0.00145 -0.00012
Cs2 0.00004 0.00024 0.00096
Cs3 -0.00488 -0.00491 -0.00141
Cs4 0.00043 0.00216 -0.00103
Cs5 0.00033 -0.00176 0.00246
Cs6 0.00408 -0.00159 -0.00076
Cs7 -0.00038 -0.00026 0.00019
Cs8 0.00025 -0.00052 0.00082

Cl11 moved by -0.00429 -0.00307 0.01404
Li1 0.00039 0.00073 -0.00075
Na1 -0.00015 -0.00032 -0.00027
Na2 -0.00104 -0.00163 0.00070
Na3 -0.00206 0.00114 0.00224
Na4 0.00048 0.00000 0.00040
Na5 0.00023 -0.00033 -0.00017
Na6 -0.00028 -0.00015 0.00055
Na7 0.00043 -0.00009 -0.00102
Na8 0.00032 -0.00006 -0.00073
Cl1 0.00051 0.00006 0.00014
Cl2 -0.00006 0.00546 0.00273
Cl3 0.00011 -0.00014 -0.00008
Cl4 0.00034 0.00120 0.00110
Cl5 -0.00452 -0.00068 0.00299
Cl6 -0.00009 -0.00122 0.00115
Cl7 0.00084 -0.00238 -0.00022
Cl8 0.00161 0.00081 0.00056
Cl9 -0.00071 -0.00030 0.00006
Cl10 0.00058 -0.00027 -0.00054
Cl11 0.01246 0.00485 -0.01919
Cl12 -0.00095 0.00016 0.00081
Cl13 -0.00206 0.00048 0.00017
Cl14 0.00104 0.00012 -0.00119
Cl15 0.00013 0.00043 0.00034
Cl16 0.00033 -0.00096 0.00034
Cl17 -0.00018 -0.00002 0.00089
Cl18 -0.00048 0.00006 0.00012
Cl19 0.00030 -0.00012 0.00033
Cl20 -0.00073 0.00023 0.00158
Cu1 0.00297 -0.00133 -0.00108
Ga1 -0.00141 -0.00099 0.00130
Ag1 -0.00276 -0.00442 0.00046
Cs1 -0.00022 0.00028 -0.00003
Cs2 -0.00021 0.00006 -0.00048
Cs3 -0.00236 -0.00188 0.00032
Cs4 0.00001 0.00105 -0.00071
Cs5 0.00030 -0.00167 0.00606
Cs6 -0.00324 0.00149 0.00098
Cs7 -0.00017 0.00001 -0.00086
Cs8 0.00030 0.00034 0.00098

Cl11 moved by 0.00429 0.00307 -0.01404
Li1 -0.00077 -0.00094 0.00057
Na1 -0.00011 0.00000 0.00082
Na2 0.00016 -0.00086 -0.00049
Na3 0.00284 0.00004 -0.00304
Na4 0.00019 0.00051 0.00085
Na5 -0.00011 0.00057 0.00092
Na6 0.00013 -0.00029 0.00052
Na7 0.00081 -0.00056 0.00084
Na8 0.00011 -0.00023 0.00144
Cl1 0.00069 -0.00022 -0.00125
Cl2 0.00002 -0.00575 -0.00472
Cl3 -0.00003 -0.00016 -0.00124
Cl4 0.00014 0.00062 0.00052
Cl5 0.00368 -0.00049 -0.00143
Cl6 0.00106 0.00143 -0.00072
Cl7 0.00036 0.00278 0.00034
Cl8 -0.00239 0.00043 -0.00322
Cl9 0.00013 -0.00033 0.00098
Cl10 -0.00184 -0.00020 0.00024
Cl11 -0.01239 -0.00373 0.01982
Cl12 0.00089 -0.00061 -0.00119
Cl13 -0.00092 0.00043 0.00185
Cl14 -0.00101 -0.00052 0.00008
Cl15 -0.00064 -0.00063 -0.00005
Cl16 0.00028 -0.00028 -0.00139
Cl17 -0.00001 0.00029 -0.00141
Cl18 -0.00009 -0.00005 0.00003
Cl19 -0.00058 0.00076 -0.00117
Cl20 -0.00040 0.00038 -0.00150
Cu1 0.00326 0.00026 -0.00197
Ga1 0.00101 0.00106 0.00329
Ag1 0.00347 0.00339 -0.00167
Cs1 -0.00114 0.00064 -0.00037
Cs2 0.00000 0.00036 0.00129
Cs3 0.00061 0.00089 -0.00200
Cs4 0.00090 0.00044 -0.00154
Cs5 -0.00031 0.00141 -0.00506
Cs6 0.00310 -0.00040 -0.00215
Cs7 -0.00048 0.00010 0.00155
Cs8 -0.00064 -0.00055 0.00162

Cl12 moved by 0.01500 0.00000 0.00000
Li1 -0.00003 -0.00006 -0.00057
Na1 -0.00141 -0.00038 -0.00048
Na2 -0.00048 -0.00131 0.00065
Na3 -0.00016 0.00033 -0.00079
Na4 0.00968 -0.00261 0.00000
Na5 0.00446 0.00524 0.00036
Na6 -0.00091 -0.00041 0.00070
Na7 -0.00020 -0.00102 0.00035
Na8 0.00301 -0.00015 0.00062
Cl1 -0.00001 0.00134 0.00098
Cl2 -0.00003 -0.00017 -0.00124
Cl3 0.00265 -0.00093 -0.00382
Cl4 0.00049 0.00080 0.00085
Cl5 -0.00039 -0.00062 0.00105
Cl6 0.00026 0.00008 0.00022
Cl7 0.00066 0.00067 -0.00041
Cl8 -0.00038 0.00070 -0.00121
Cl9 -0.00015 -0.00036 0.00077
Cl10 -0.00020 -0.00021 -0.00022
Cl11 0.00054 0.00041 -0.00067
Cl12 -0.03710 0.00032 -0.00147
Cl13 -0.00178 0.00054 0.00125
Cl14 0.00559 0.00190 0.00237
Cl15 0.00278 0.00096 0.00027
Cl16 0.00002 -0.00075 -0.00081
Cl17 -0.00085 0.00066 -0.00076
Cl18 0.00086 -0.00250 0.00031
Cl19 0.00090 -0.00007 -0.00021
Cl20 0.00022 0.00010 0.00129
Cu1 0.00318 -0.00055 -0.00161
Ga1 -0.00042 -0.00017 0.00258
Ag1 0.00061 -0.00037 -0.00035
Cs1 -0.00078 0.00046 -0.00043
Cs2 0.00002 0.00061 0.00084
Cs3 -0.00169 -0.00036 -0.00087
Cs4 0.00051 0.00082 -0.00067
Cs5 0.00805 -0.00441 -0.00011
Cs6 0.00140 0.00053 -0.00035
Cs7 -0.00029 0.00020 0.00002
Cs8 0.00136 0.00075 0.00158

Cl12 moved by -0.01500 0.00000 0.00000
Li1 -0.00034 -0.00014 0.00040
Na1 0.00115 0.00006 0.00102
Na2 -0.00046 -0.00122 0.00002
Na3 0.00095 0.00086 -0.00002
Na4 -0.00998 0.00352 0.00129
Na5 -0.00434 -0.00485 0.00039
Na6 0.00076 -0.00003 0.00037
Na7 0.00143 0.00037 -0.00053
Na8 -0.00258 -0.00015 0.00008
Cl1 0.00119 -0.00152 -0.00212
Cl2 0.00001 -0.00005 -0.00075
Cl3 -0.00259 0.00064 0.00254
Cl4 0.00000 0.00102 0.00077
Cl5 -0.00052 -0.00054 0.00054
Cl6 0.00071 0.00011 0.00021
Cl7 0.00054 -0.00028 0.00054
Cl8 -0.00037 0.00055 -0.00143
Cl9 -0.00043 -0.00028 0.00027
Cl10 -0.00106 -0.00026 -0.00008
Cl11 -0.00025 0.00069 0.00112
Cl12 0.03760 -0.00098 0.00116
Cl13 -0.00121 0.00037 0.00077
Cl14 -0.00563 -0.00233 -0.00353
Cl15 -0.00327 -0.00115 0.00002
Cl16 0.00058 -0.00049 -0.00022
Cl17 0.00067 -0.00037 0.00023
Cl18 -0.00142 0.00252 -0.00017
Cl19 -0.00118 0.00072 -0.00062
Cl20 -0.00135 0.00051 -0.00121
Cu1 0.00304 -0.00053 -0.00144
Ga1 -0.00001 0.00026 0.00199
Ag1 0.00006 -0.00075 -0.00076
Cs1 -0.00058 0.00047 0.00004
Cs2 -0.00023 -0.00019 -0.00003
Cs3 -0.00006 -0.00064 -0.00081
Cs4 0.00040 0.00067 -0.00158
Cs5 -0.00762 0.00396 0.00064
Cs6 -0.00155 0.00055 -0.00079
Cs7 -0.00035 -0.00010 0.00068
Cs8 -0.00171 -0.00099 0.00101

Cl12 moved by -0.00044 0.01499 0.00001
Li1 -0.00018 0.00009 0.00018
Na1 -0.00056 0.00029 -0.00009
Na2 -0.00048 -0.00123 0.00080
Na3 0.00033 0.00038 -0.00079
Na4 -0.00281 0.00448 0.00089
Na5 0.00481 0.01468 0.00051
Na6 0.00039 -0.00125 0.00042
Na7 0.00017 0.00010 0.00043
Na8 0.00008 0.00294 0.00020
Cl1 0.00220 0.00218 0.00331
Cl2 -0.00014 0.00015 -0.00077
Cl3 -0.00075 -0.00124 0.00024
Cl4 0.00036 0.00127 0.00114
Cl5 -0.00055 -0.00065 0.00074
Cl6 0.00048 -0.00032 0.00005
Cl7 0.00121 0.00224 -0.00080
Cl8 -0.00019 0.00067 -0.00156
Cl9 -0.00031 -0.00047 0.00033
Cl10 -0.00074 0.00026 -0.00012
Cl11 0.00023 0.00035 0.00065
Cl12 0.00151 -0.03639 -0.00201
Cl13 -0.00164 0.00049 0.00150
Cl14 0.00054 -0.00152 0.00052
Cl15 0.00080 -0.00044 0.00013
Cl16 0.00026 0.00069 -0.00047
Cl17 0.00044 0.00192 -0.00278
Cl18 -0.00348 0.00544 -0.00067
Cl19 0.00010 0.00131 -0.00084
Cl20 -0.00091 -0.00023 -0.00055
Cu1 0.00317 -0.00073 -0.00181
Ga1 -0.00028 -0.00164 0.00208
Ag1 0.00055 -0.00072 -0.00063
Cs1 -0.00078 0.00036 -0.00065
Cs2 0.00033 -0.00124 -0.00022
Cs3 -0.00081 -0.00007 -0.00044
Cs4 0.00048 0.00069 -0.00115
Cs5 -0.00462 0.00329 0.00047
Cs6 -0.00011 0.00189 -0.00060
Cs7 -0.00015 -0.00091 0.00056
Cs8 0.00104 0.00290 0.00176

Cl12 moved by 0.00044 -0.01499 -0.00001
Li1 -0.00020 -0.00029 -0.00035
Na1 0.00030 -0.00060 0.00064
Na2 -0.00047 -0.00131 -0.00013
Na3 0.00045 0.00079 -0.00004
Na4 0.00335 -0.00395 0.00034
Na5 -0.00416 -0.01331 0.00022
Na6 -0.00053 0.00082 0.00065
Na7 0.00107 -0.00076 -0.00060
Na8 0.00035 -0.00323 0.00051
Cl1 -0.00098 -0.00234 -0.00439
Cl2 0.00011 -0.00038 -0.00123
Cl3 0.00085 0.00093 -0.00159
Cl4 0.00012 0.00055 0.00047
Cl5 -0.00036 -0.00050 0.00086
Cl6 0.00048 0.00052 0.00037
Cl7 0.00000 -0.00185 0.00092
Cl8 -0.00056 0.00058 -0.00107
Cl9 -0.00028 -0.00017 0.00070
Cl10 -0.00052 -0.00072 -0.00018
Cl11 0.00008 0.00076 -0.00018
Cl12 -0.00196 0.03513 0.00170
Cl13 -0.00134 0.00042 0.00051
Cl14 -0.00047 0.00115 -0.00159
Cl15 -0.00132 0.00022 0.00016
Cl16 0.00036 -0.00192 -0.00057
Cl17 -0.00063 -0.00166 0.00229
Cl18 0.00285 -0.00539 0.00081
Cl19 -0.00040 -0.00065 0.00001
Cl20 -0.00022 0.00084 0.00062
Cu1 0.00305 -0.00035 -0.00124
Ga1 -0.00015 0.00172 0.00249
Ag1 0.00011 -0.00040 -0.00048
Cs1 -0.00058 0.00056 0.00025
Cs2 -0.00053 0.00167 0.00102
Cs3 -0.00094 -0.00092 -0.00125
Cs4 0.00043 0.00081 -0.00109
Cs5 0.00468 -0.00348 0.00010
Cs6 -0.00004 -0.00081 -0.00054
Cs7 -0.00050 0.00101 0.00013
Cs8 -0.00152 -0.00347 0.00075

Cl12 moved by -0.00429 -0.00307 0.01404
Li1 -0.00047 0.00001 -0.00103
Na1 0.00001 -0.00063 0.00063
Na2 -0.00034 -0.00105 -0.00100
Na3 0.00062 0.00034 -0.00076
Na4 -0.00221 0.00036 0.00375
Na5 -0.00216 -0.00431 0.00313
Na6 -0.00005 -0.00001 0.00095
Na7 0.00150 0.00063 -0.00068
Na8 -0.00039 -0.00080 0.00751
Cl1 0.00208 0.00267 0.00084
Cl2 -0.00020 0.00004 -0.00011
Cl3 -0.00367 0.00116 0.00217
Cl4 0.00028 0.00132 0.00148
Cl5 -0.00022 -0.00063 0.00170
Cl6 0.00058 0.00003 0.00152
Cl7 0.00003 -0.00161 0.00060
Cl8 -0.00069 0.00057 -0.00011
Cl9 0.00013 -0.00104 0.00159
Cl10 -0.00095 -0.00031 -0.00013
Cl11 -0.00070 0.00113 0.00129
Cl12 0.00930 0.00511 -0.02377
Cl13 -0.00133 0.00083 0.00142
Cl14 0.00084 0.00032 -0.00141
Cl15 -0.00132 -0.00028 -0.00104
Cl16 0.00035 -0.00076 -0.00141
Cl17 -0.00053 -0.00291 0.00206
Cl18 0.00055 -0.00094 -0.00110
Cl19 -0.00058 0.00015 -0.00113
Cl20 0.00023 -0.00016 0.00054
Cu1 0.00317 -0.00066 -0.00200
Ga1 0.00012 0.00117 0.00314
Ag1 0.00033 -0.00112 -0.00126
Cs1 -0.00086 0.00036 -0.00100
Cs2 0.00030 -0.00014 0.00044
Cs3 -0.00075 -0.00017 -0.00127
Cs4 0.00066 0.00074 -0.00238
Cs5 -0.00224 0.00065 0.00201
Cs6 -0.00013 0.00005 0.00180
Cs7 -0.00082 0.00023 0.00024
Cs8 -0.00048 -0.00036 0.00278

Cl12 moved by 0.00429 0.00307 -0.01404
Li1 0.00010 -0.00021 0.00087
Na1 -0.00026 0.00031 -0.00007
Na2 -0.00061 -0.00149 0.00168
Na3 0.00016 0.00084 -0.00007
Na4 0.00286 0.00017 -0.00254
Na5 0.00230 0.00461 -0.00233
Na6 -0.00011 -0.00043 0.00012
Na7 -0.00025 -0.00128 0.00051
Na8 0.00087 0.00047 -0.00599
Cl1 -0.00086 -0.00283 -0.00197
Cl2 0.00018 -0.00026 -0.00189
Cl3 0.00368 -0.00144 -0.00345
Cl4 0.00021 0.00051 0.00014
Cl5 -0.00069 -0.00053 -0.00011
Cl6 0.00038 0.00016 -0.00109
Cl7 0.00118 0.00202 -0.00048
Cl8 -0.00006 0.00068 -0.00253
Cl9 -0.00072 0.00041 -0.00056
Cl10 -0.00031 -0.00016 -0.00016
Cl11 0.00102 -0.00003 -0.00084
Cl12 -0.00932 -0.00564 0.02276
Cl13 -0.00166 0.00008 0.00061
Cl14 -0.00078 -0.00072 0.00036
Cl15 0.00081 0.00007 0.00133
Cl16 0.00026 -0.00048 0.00039
Cl17 0.00034 0.00313 -0.00255
Cl18 -0.00111 0.00093 0.00125
Cl19 0.00029 0.00050 0.00029
Cl20 -0.00134 0.00077 -0.00047
Cu1 0.00305 -0.00041 -0.00105
Ga1 -0.00056 -0.00110 0.00141
Ag1 0.00034 0.00001 0.00015
Cs1 -0.00049 0.00057 0.00060
Cs2 -0.00050 0.00057 0.00038
Cs3 -0.00101 -0.00083 -0.00043
Cs4 0.00024 0.00075 0.00013
Cs5 0.00215 -0.00081 -0.00142
Cs6 -0.00008 0.00106 -0.00324
Cs7 0.00017 -0.00013 0.00046
Cs8 0.00014 0.00015 -0.00019

Cl13 moved by 0.01500 0.00000 0.00000
Li1 0.00021 0.00046 -0.00056
Na1 0.00007 0.00006 0.00019
Na2 -0.00166 -0.00167 0.00050
Na3 -0.00427 0.00157 0.00053
Na4 0.00046 0.00060 0.00098
Na5 0.00025 0.00049 -0.00001
Na6 -0.00043 -0.00015 0.00055
Na7 0.00056 -0.00053 0.00045
Na8 0.00014 -0.00021 0.00018
Cl1 0.00061 -0.00033 0.00021
Cl2 0.00370 -0.00063 -0.00210
Cl3 0.00012 -0.00018 -0.00083
Cl4 -0.00092 0.00056 -0.00201
Cl5 0.00182 -0.00457 0.00388
Cl6 0.00129 0.00041 0.00026
Cl7 0.00030 -0.00324 0.00007
Cl8 -0.00064 0.00467 -0.00576
Cl9 -0.00091 0.00016 0.00044
Cl10 0.00769 -0.00013 -0.00086
Cl11 0.00249 0.00156 0.00055
Cl12 -0.00031 -0.00039 -0.00014
Cl13 -0.05153 -0.01134 0.02499
Cl14 0.00119 -0.00223 -0.00282
Cl15 0.00001 -0.00038 0.00011
Cl16 0.00034 -0.00146 0.00328
Cl17 0.00012 0.00025 -0.00040
Cl18 -0.00036 0.00006 -0.00008
Cl19 0.00008 0.00049 -0.00060
Cl20 -0.00083 0.00037 0.00029
Cu1 0.01874 0.00903 -0.02960
Ga1 0.00112 0.00242 0.00148
Ag1 0.01777 -0.00114 0.00335
Cs1 0.00223 0.00291 0.00216
Cs2 -0.00026 0.00028 0.00070
Cs3 -0.00162 -0.00031 -0.00050
Cs4 0.00045 0.00141 -0.00071
Cs5 -0.00048 -0.00042 0.00001
Cs6 0.00189 0.00211 -0.00067
Cs7 0.00000 -0.00011 -0.00025
Cs8 0.00055 -0.00046 0.00274

Cl13 moved by -0.01500 0.00000 0.00000
Li1 -0.00059 -0.00067 0.00039
Na1 -0.00034 -0.00038 0.00036
Na2 0.00072 -0.00087 0.00018
Na3 0.00498 -0.00038 -0.00135
Na4 0.00022 -0.00009 0.00025
Na5 -0.00012 -0.00025 0.00077
Na6 0.00028 -0.00029 0.00051
Na7 0.00068 -0.00011 -0.00063
Na8 0.00029 -0.00008 0.00054
Cl1 0.00059 0.00017 -0.00133
Cl2 -0.00369 0.00040 0.00009
Cl3 -0.00005 -0.00012 -0.00049
Cl4 0.00140 0.00131 0.00372
Cl5 -0.00274 0.00350 -0.00235
Cl6 -0.00034 -0.00022 0.00017
Cl7 0.00088 0.00359 0.00004
Cl8 -0.00014 -0.00341 0.00316
Cl9 0.00034 -0.00080 0.00060
Cl10 -0.00894 -0.00037 0.00058
Cl11 -0.00214 -0.00043 -0.00008
Cl12 0.00026 -0.00007 -0.00025
Cl13 0.04709 0.01203 -0.02229
Cl14 -0.00115 0.00186 0.00178
Cl15 -0.00052 0.00017 0.00019
Cl16 0.00026 0.00022 -0.00427
Cl17 -0.00032 0.00002 -0.00012
Cl18 -0.00021 -0.00005 0.00023
Cl19 -0.00036 0.00017 -0.00023
Cl20 -0.00029 0.00023 -0.00022
Cu1 -0.01269 -0.00990 0.02567
Ga1 -0.00142 -0.00239 0.00314
Ag1 -0.01540 0.00010 -0.00429
Cs1 -0.00372 -0.00211 -0.00268
Cs2 0.00006 0.00014 0.00011
Cs3 -0.00014 -0.00068 -0.00119
Cs4 0.00048 0.00007 -0.00154
Cs5 0.00041 0.00027 0.00056
Cs6 -0.00205 -0.00103 -0.00047
Cs7 -0.00066 0.00021 0.00095
Cs8 -0.00091 0.00024 -0.00018

Cl13 moved by -0.00044 0.01499 0.00001
Li1 -0.00032 -0.00097 -0.00003
Na1 -0.00007 -0.00049 0.00005
Na2 -0.00063 -0.00113 0.00042
Na3 0.00037 0.00223 -0.00054
Na4 0.00037 -0.00007 0.00035
Na5 0.00001 -0.00023 0.00026
Na6 -0.00002 -0.00036 0.00080
Na7 0.00065 -0.00053 0.00059
Na8 0.00018 -0.00036 0.00025
Cl1 0.00072 0.00003 -0.00013
Cl2 0.00007 -0.00074 -0.00095
Cl3 0.00000 0.00015 -0.00058
Cl4 0.00107 0.00223 0.00338
Cl5 -0.00365 0.00217 -0.00155
Cl6 0.00052 0.00109 0.00020
Cl7 0.00109 0.00168 0.00020
Cl8 0.00328 0.00692 -0.00660
Cl9 -0.00045 0.00137 0.00046
Cl10 -0.00094 0.00010 -0.00046
Cl11 0.00107 0.00071 0.00058
Cl12 0.00007 -0.00018 0.00024
Cl13 -0.01164 -0.02535 0.02214
Cl14 -0.00104 0.00031 0.00096
Cl15 -0.00033 0.00017 0.00026
Cl16 0.00038 -0.00031 -0.00179
Cl17 0.00010 0.00002 -0.00067
Cl18 -0.00032 0.00038 -0.00002
Cl19 -0.00016 0.00006 -0.00067
Cl20 -0.00064 0.00056 -0.00006
Cu1 0.00910 0.00293 -0.02147
Ga1 -0.00160 -0.00050 0.00145
Ag1 -0.00005 -0.00155 0.00064
Cs1 0.00208 0.00296 0.00204
Cs2 -0.00010 0.00044 0.00043
Cs3 -0.00077 -0.00140 -0.00088
Cs4 0.00121 -0.00019 -0.00172
Cs5 0.00002 0.00022 0.00019
Cs6 0.00096 0.00650 0.00040
Cs7 -0.00034 0.00056 0.00074
Cs8 -0.00026 0.00057 0.00107

Cl13 moved by 0.00044 -0.01499 -0.00001
Li1 -0.00006 0.00077 -0.00013
Na1 -0.00019 0.00016 0.00050
Na2 -0.00032 -0.00140 0.00025
Na3 0.00039 -0.00106 -0.00028
Na4 0.00031 0.00059 0.00088
Na5 0.00012 0.00046 0.00049
Na6 -0.00013 -0.00008 0.00026
Na7 0.00059 -0.00012 -0.00076
Na8 0.00025 0.00007 0.00047
Cl1 0.00049 -0.00019 -0.00099
Cl2 -0.00012 0.00052 -0.00104
Cl3 0.00007 -0.00045 -0.00074
Cl4 -0.00058 -0.00033 -0.00167
Cl5 0.00268 -0.00331 0.00310
Cl6 0.00044 -0.00090 0.00022
Cl7 0.00013 -0.00125 -0.00007
Cl8 -0.00400 -0.00561 0.00395
Cl9 -0.00015 -0.00203 0.00055
Cl10 -0.00033 -0.00056 0.00017
Cl11 -0.00076 0.00039 -0.00013
Cl12 -0.00012 -0.00027 -0.00063
Cl13 0.00880 0.02608 -0.01988
Cl14 0.00107 -0.00071 -0.00204
Cl15 -0.00018 -0.00037 0.00004
Cl16 0.00024 -0.00093 0.00076
Cl17 -0.00029 0.00024 0.00015
Cl18 -0.00026 -0.00037 0.00017
Cl19 -0.00013 0.00059 -0.00017
Cl20 -0.00048 0.00005 0.00012
Cu1 -0.00279 -0.00442 0.01816
Ga1 0.00116 0.00056 0.00312
Ag1 0.00058 0.00045 -0.00177
Cs1 -0.00352 -0.00208 -0.00251
Cs2 -0.00010 -0.00001 0.00037
Cs3 -0.00097 0.00041 -0.00082
Cs4 -0.00031 0.00167 -0.00051
Cs5 -0.00011 -0.00037 0.00039
Cs6 -0.00102 -0.00496 -0.00145
Cs7 -0.00031 -0.00046 -0.00005
Cs8 -0.00009 -0.00079 0.00150

Cl13 moved by -0.00429 -0.00307 0.01404
Li1 -0.00012 0.00027 -0.00009
Na1 -0.00055 -0.00113 -0.00058
Na2 -0.00001 -0.00114 0.00042
Na3 0.00288 -0.00056 0.00122
Na4 0.00036 -0.00004 -0.00019
Na5 -0.00013 0.00016 -0.00003
Na6 0.00015 0.00012 -0.00023
Na7 0.00068 -0.00021 -0.00126
Na8 0.00022 -0.00026 -0.00010
Cl1 0.00092 0.00010 -0.00007
Cl2 -0.00257 0.00034 -0.00036
Cl3 -0.00030 0.00015 0.00001
Cl4 -0.00072 0.00678 0.01591
Cl5 0.00211 -0.00265 0.00053
Cl6 0.00039 0.00000 0.00012
Cl7 0.00039 -0.00035 -0.00013
Cl8 -0.00409 -0.00530 0.00686
Cl9 -0.00026 -0.00043 -0.00031
Cl10 -0.00281 -0.00098 0.00020
Cl11 -0.00043 0.00043 -0.00065
Cl12 0.00027 0.00029 0.00028
Cl13 0.03577 0.02841 -0.08792
Cl14 -0.00158 0.00229 0.00127
Cl15 -0.00039 0.00008 0.00083
Cl16 0.00041 -0.00077 -0.00015
Cl17 -0.00025 0.00012 0.00110
Cl18 -0.00037 -0.00057 0.00070
Cl19 -0.00069 0.00011 0.00079
Cl20 -0.00038 0.00027 0.00044
Cu1 -0.02458 -0.02663 0.05351
Ga1 0.00136 -0.00129 0.00271
Ag1 -0.00511 0.00096 -0.00189
Cs1 0.00042 0.00137 0.00258
Cs2 0.00051 0.00051 -0.00075
Cs3 -0.00067 -0.00031 -0.00018
Cs4 0.00089 -0.00005 -0.00033
Cs5 0.00016 -0.00020 -0.00009
Cs6 -0.00088 0.00011 0.00126
Cs7 -0.00087 0.00053 -0.00061
Cs8 -0.00017 -0.00051 0.00519

Cl13 moved by 0.00429 0.00307 -0.01404
Li1 -0.00026 -0.00046 -0.00008
Na1 0.00029 0.00081 0.00112
Na2 -0.00093 -0.00139 0.00024
Na3 -0.00208 0.00173 -0.00201
Na4 0.00031 0.00056 0.00142
Na5 0.00025 0.00008 0.00078
Na6 -0.00029 -0.00056 0.00129
Na7 0.00056 -0.00044 0.00107
Na8 0.00020 -0.00004 0.00081
Cl1 0.00028 -0.00026 -0.00103
Cl2 0.00256 -0.00056 -0.00166
Cl3 0.00038 -0.00045 -0.00132
Cl4 0.00123 -0.00510 -0.01458
Cl5 -0.00303 0.00149 0.00107
Cl6 0.00057 0.00019 0.00031
Cl7 0.00081 0.00076 0.00025
Cl8 0.00342 0.00672 -0.00961
Cl9 -0.00032 -0.00022 0.00133
Cl10 0.00149 0.00050 -0.00049
Cl11 0.00072 0.00067 0.00109
Cl12 -0.00031 -0.00073 -0.00066
Cl13 -0.04152 -0.02974 0.09565
Cl14 0.00158 -0.00263 -0.00232
Cl15 -0.00013 -0.00028 -0.00053
Cl16 0.00021 -0.00046 -0.00090
Cl17 0.00006 0.00015 -0.00159
Cl18 -0.00021 0.00057 -0.00054
Cl19 0.00038 0.00054 -0.00161
Cl20 -0.00074 0.00034 -0.00036
Cu1 0.03362 0.02782 -0.06234
Ga1 -0.00180 0.00137 0.00185
Ag1 0.00570 -0.00210 0.00086
Cs1 -0.00178 -0.00045 -0.00294
Cs2 -0.00071 -0.00009 0.00153
Cs3 -0.00108 -0.00068 -0.00150
Cs4 0.00002 0.00154 -0.00191
Cs5 -0.00024 0.00005 0.00067
Cs6 0.00071 0.00094 -0.00238
Cs7 0.00021 -0.00043 0.00129
Cs8 -0.00016 0.00027 -0.00226

Cl14 moved by 0.01500 0.00000 0.00000
Li1 -0.00006 -0.00002 0.00012
Na1 -0.00006 -0.00003 0.00076
Na2 -0.00056 -0.00123 -0.00026
Na3 0.00452 0.00385 0.00473
Na4 0.00311 0.00333 0.00355
Na5 -0.00082 -0.00043 0.00034
Na6 0.00047 -0.00005 0.00064
Na7 0.00099 -0.00030 0.00000
Na8 -0.00005 -0.00010 -0.00029
Cl1 0.00091 0.00009 -0.00042
Cl2 0.00015 0.00008 -0.00066
Cl3 -0.00035 -0.00010 -0.00039
Cl4 0.00015 0.00075 0.00045
Cl5 -0.00102 -0.00067 0.00110
Cl6 0.00056 0.00005 0.00054
Cl7 0.00109 0.00086 0.00013
Cl8 -0.00016 0.00046 -0.00173
Cl9 -0.00094 0.00003 0.00018
Cl10 -0.00008 0.00055 -0.00004
Cl11 0.00513 0.00044 0.00280
Cl12 0.00563 0.00046 0.00257
Cl13 -0.00032 -0.00057 -0.00055
Cl14 -0.04035 -0.00418 -0.00571
Cl15 0.00048 -0.00205 -0.00112
Cl16 0.00097 -0.00035 -0.00047
Cl17 0.00008 0.00007 0.00018
Cl18 -0.00083 0.00019 0.00025
Cl19 -0.00092 0.00070 -0.00065
Cl20 -0.00051 0.00017 -0.00068
Cu1 0.00297 -0.00054 -0.00107
Ga1 -0.00098 -0.00037 0.00226
Ag1 -0.00068 -0.00133 -0.00079
Cs1 -0.00036 0.00052 -0.00031
Cs2 -0.00001 0.00025 0.00015
Cs3 0.00132 -0.00285 0.00041
Cs4 0.00020 0.00066 -0.00111
Cs5 0.00987 0.00279 -0.00452
Cs6 0.00633 0.00365 -0.00436
Cs7 -0.00040 -0.00015 0.00058
Cs8 0.00454 -0.00460 0.00338

Cl14 moved by -0.01500 0.00000 0.00000
Li1 -0.00031 -0.00018 -0.00030
Na1 -0.00020 -0.00028 -0.00020
Na2 -0.00039 -0.00131 0.00094
Na3 -0.00373 -0.00277 -0.00571
Na4 -0.00247 -0.00279 -0.00228
Na5 0.00095 0.00066 0.00042
Na6 -0.00063 -0.00039 0.00043
Na7 0.00025 -0.00035 -0.00017
Na8 0.00048 -0.00020 0.00099
Cl1 0.00029 -0.00025 -0.00069
Cl2 -0.00018 -0.00030 -0.00134
Cl3 0.00042 -0.00020 -0.00094
Cl4 0.00033 0.00107 0.00116
Cl5 0.00011 -0.00049 0.00051
Cl6 0.00041 0.00014 -0.00011
Cl7 0.00012 -0.00046 -0.00001
Cl8 -0.00059 0.00079 -0.00091
Cl9 0.00034 -0.00066 0.00085
Cl10 -0.00117 -0.00101 -0.00026
Cl11 -0.00489 0.00067 -0.00240
Cl12 -0.00560 -0.00088 -0.00289
Cl13 -0.00267 0.00147 0.00256
Cl14 0.04054 0.00398 0.00459
Cl15 -0.00098 0.00185 0.00142
Cl16 -0.00035 -0.00089 -0.00057
Cl17 -0.00027 0.00020 -0.00070
Cl18 0.00024 -0.00019 -0.00011
Cl19 0.00063 -0.00004 -0.00020
Cl20 -0.00061 0.00044 0.00076
Cu1 0.00325 -0.00053 -0.00199
Ga1 0.00053 0.00045 0.00230
Ag1 0.00135 0.00022 -0.00031
Cs1 -0.00099 0.00040 -0.00009
Cs2 -0.00019 0.00017 0.00066
Cs3 -0.00307 0.00190 -0.00213
Cs4 0.00071 0.00083 -0.00113
Cs5 -0.01053 -0.00310 0.00544
Cs6 -0.00617 -0.00239 0.00297
Cs7 -0.00024 0.00026 0.00011
Cs8 -0.00474 0.00416 -0.00069

Cl14 moved by -0.00044 0.01499 0.00001
Li1 -0.00023 0.00021 0.00030
Na1 -0.00003 -0.00015 -0.00042
Na2 -0.00043 -0.00094 0.00055
Na3 0.00337 0.00603 0.00528
Na4 0.00327 0.01002 0.00878
Na5 0.00030 -0.00037 0.00030
Na6 -0.00003 -0.00211 0.00064
Na7 0.00064 0.00025 0.00036
Na8 0.00012 0.00015 0.00033
Cl1 0.00044 0.00020 -0.00021
Cl2 -0.00006 -0.00009 -0.00070
Cl3 0.00011 -0.00036 0.00004
Cl4 0.00026 0.00132 0.00128
Cl5 -0.00048 -0.00152 0.00069
Cl6 0.00039 0.00004 -0.00056
Cl7 0.00046 0.00189 0.00021
Cl8 -0.00038 0.00030 -0.00155
Cl9 0.00010 0.00015 -0.00023
Cl10 0.00080 0.00284 0.00038
Cl11 0.00052 -0.00101 0.00031
Cl12 0.00192 -0.00153 0.00064
Cl13 -0.00356 0.00093 0.00315
Cl14 -0.00298 -0.03697 -0.01016
Cl15 -0.00272 0.00216 0.00215
Cl16 -0.00007 0.00016 -0.00058
Cl17 -0.00018 -0.00016 -0.00085
Cl18 0.00040 0.00271 0.00074
Cl19 0.00025 0.00128 -0.00170
Cl20 -0.00055 -0.00008 -0.00023
Cu1 0.00323 -0.00028 -0.00234
Ga1 -0.00149 -0.00149 0.00210
Ag1 0.00100 -0.00016 -0.00046
Cs1 -0.00074 -0.00026 -0.00050
Cs2 -0.00004 -0.00042 0.00033
Cs3 -0.00349 0.00653 -0.00394
Cs4 0.00049 0.00029 -0.00118
Cs5 0.00191 0.00204 -0.00070
Cs6 0.00254 0.00295 -0.00209
Cs7 -0.00045 -0.00007 0.00058
Cs8 -0.00461 0.00549 -0.00075

Cl14 moved by 0.00044 -0.01499 -0.00001
Li1 -0.00015 -0.00041 -0.00046
Na1 -0.00023 -0.00017 0.00097
Na2 -0.00052 -0.00159 0.00012
Na3 -0.00271 -0.00491 -0.00636
Na4 -0.00240 -0.00913 -0.00702
Na5 -0.00017 0.00062 0.00045
Na6 -0.00012 0.00167 0.00042
Na7 0.00060 -0.00091 -0.00053
Na8 0.00031 -0.00044 0.00040
Cl1 0.00076 -0.00036 -0.00091
Cl2 0.00004 -0.00013 -0.00130
Cl3 -0.00004 0.00005 -0.00137
Cl4 0.00023 0.00050 0.00033
Cl5 -0.00043 0.00036 0.00092
Cl6 0.00058 0.00015 0.00098
Cl7 0.00074 -0.00150 -0.00008
Cl8 -0.00037 0.00096 -0.00108
Cl9 -0.00068 -0.00079 0.00126
Cl10 -0.00208 -0.00334 -0.00068
Cl11 -0.00018 0.00211 0.00016
Cl12 -0.00198 0.00106 -0.00104
Cl13 0.00059 -0.00003 -0.00115
Cl14 0.00281 0.03616 0.00891
Cl15 0.00218 -0.00236 -0.00183
Cl16 0.00069 -0.00140 -0.00045
Cl17 -0.00001 0.00044 0.00034
Cl18 -0.00097 -0.00269 -0.00059
Cl19 -0.00054 -0.00062 0.00088
Cl20 -0.00057 0.00069 0.00029
Cu1 0.00299 -0.00080 -0.00071
Ga1 0.00108 0.00157 0.00246
Ag1 -0.00034 -0.00097 -0.00065
Cs1 -0.00061 0.00118 0.00011
Cs2 -0.00017 0.00085 0.00048
Cs3 0.00156 -0.00715 0.00201
Cs4 0.00042 0.00120 -0.00106
Cs5 -0.00197 -0.00217 0.00127
Cs6 -0.00265 -0.00187 0.00091
Cs7 -0.00020 0.00016 0.00012
Cs8 0.00453 -0.00597 0.00348

Cl14 moved by -0.00429 -0.00307 0.01404
Li1 -0.00009 0.00055 -0.00132
Na1 0.00013 -0.00052 -0.00065
Na2 -0.00089 -0.00123 -0.00046
Na3 0.00359 0.00421 0.00873
Na4 0.00188 0.00484 0.00801
Na5 0.00038 -0.00025 0.00082
Na6 -0.00011 -0.00003 0.00139
Na7 0.00053 0.00008 -0.00196
Na8 0.00004 -0.00020 -0.00047
Cl1 0.00060 0.00010 0.00007
Cl2 0.00020 0.00019 -0.00061
Cl3 0.00029 0.00047 0.00101
Cl4 0.00021 0.00124 0.00183
Cl5 -0.00019 -0.00087 0.00414
Cl6 0.00071 -0.00013 0.00113
Cl7 0.00071 -0.00056 -0.00060
Cl8 -0.00058 0.00062 -0.00023
Cl9 -0.00035 -0.00102 0.00140
Cl10 -0.00063 -0.00055 -0.00112
Cl11 0.00107 0.00127 -0.00035
Cl12 0.00068 0.00091 -0.00098
Cl13 -0.00356 0.00198 0.00245
Cl14 0.00769 -0.00064 -0.03675
Cl15 -0.00162 0.00230 0.00026
Cl16 0.00029 -0.00098 -0.00194
Cl17 0.00014 -0.00009 0.00070
Cl18 -0.00017 -0.00008 -0.00075
Cl19 -0.00037 -0.00153 0.00083
Cl20 -0.00088 0.00023 0.00151
Cu1 0.00335 -0.00067 -0.00233
Ga1 -0.00022 0.00043 0.00389
Ag1 0.00078 -0.00098 -0.00067
Cs1 -0.00086 0.00033 -0.00082
Cs2 -0.00027 0.00020 -0.00029
Cs3 0.00036 -0.00409 0.00272
Cs4 0.00064 0.00086 -0.00178
Cs5 -0.00857 -0.00255 0.00585
Cs6 -0.00607 -0.00244 0.00471
Cs7 -0.00010 0.00018 -0.00086
Cs8 0.00123 -0.00157 0.00348

Cl14 moved by 0.00429 0.00307 -0.01404
Li1 -0.00029 -0.00076 0.00115
Na1 -0.00038 0.00020 0.00121
Na2 -0.00005 -0.00131 0.00113
Na3 -0.00302 -0.00326 -0.00982
Na4 -0.00110 -0.00411 -0.00665
Na5 -0.00025 0.00049 -0.00006
Na6 -0.00005 -0.00041 -0.00031
Na7 0.00071 -0.00073 0.00177
Na8 0.00039 -0.00009 0.00119
Cl1 0.00060 -0.00027 -0.00119
Cl2 -0.00022 -0.00042 -0.00138
Cl3 -0.00021 -0.00077 -0.00232
Cl4 0.00027 0.00058 -0.00022
Cl5 -0.00073 -0.00028 -0.00260
Cl6 0.00026 0.00033 -0.00069
Cl7 0.00050 0.00097 0.00073
Cl8 -0.00017 0.00063 -0.00241
Cl9 -0.00024 0.00038 -0.00036
Cl10 -0.00062 0.00010 0.00083
Cl11 -0.00073 -0.00017 0.00083
Cl12 -0.00076 -0.00136 0.00057
Cl13 0.00059 -0.00110 -0.00044
Cl14 -0.00745 0.00010 0.03597
Cl15 0.00111 -0.00250 0.00002
Cl16 0.00032 -0.00025 0.00090
Cl17 -0.00033 0.00036 -0.00122
Cl18 -0.00041 0.00009 0.00089
Cl19 0.00007 0.00216 -0.00166
Cl20 -0.00024 0.00038 -0.00144
Cu1 0.00287 -0.00041 -0.00073
Ga1 -0.00022 -0.00036 0.00068
Ag1 -0.00012 -0.00014 -0.00044
Cs1 -0.00049 0.00059 0.00042
Cs2 0.00007 0.00022 0.00111
Cs3 -0.00218 0.00322 -0.00446
Cs4 0.00026 0.00063 -0.00046
Cs5 0.00809 0.00230 -0.00512
Cs6 0.00628 0.00369 -0.00606
Cs7 -0.00054 -0.00008 0.00156
Cs8 -0.00156 0.00134 -0.00090

Cl15 moved by 0.01500 0.00000 0.00000
Li1 -0.00027 -0.00010 0.00021
Na1 0.00221 -0.00003 -0.00044
Na2 -0.00047 -0.00118 0.00023
Na3 0.00076 0.00079 -0.00008
Na4 0.00280 0.00058 0.00087
Na5 0.00172 0.00021 -0.00002
Na6 0.00401 0.00601 -0.00035
Na7 0.00085 0.00026 -0.00032
Na8 -0.00093 -0.00069 0.00091
Cl1 0.00401 -0.00103 -0.00457
Cl2 0.00005 -0.00016 -0.00076
Cl3 0.00247 -0.00171 0.00260
Cl4 -0.00011 0.00102 0.00102
Cl5 -0.00045 -0.00067 0.00053
Cl6 0.00063 0.00024 -0.00002
Cl7 0.00154 -0.00145 0.00234
Cl8 -0.00039 0.00056 -0.00124
Cl9 -0.00019 -0.00027 0.00031
Cl10 -0.00145 -0.00010 -0.00031
Cl11 -0.00009 0.00050 0.00055
Cl12 0.00299 0.00091 -0.00015
Cl13 -0.00123 0.00038 0.00094
Cl14 0.00075 -0.00264 -0.00231
Cl15 -0.02864 -0.00504 0.00502
Cl16 0.00135 -0.00271 0.00046
Cl17 0.00028 0.00012 -0.00032
Cl18 0.00654 0.00325 -0.00119
Cl19 -0.00063 0.00080 -0.00026
Cl20 -0.00102 0.00069 -0.00051
Cu1 0.00306 -0.00055 -0.00155
Ga1 0.00037 0.00117 0.00134
Ag1 0.00014 -0.00049 -0.00072
Cs1 -0.00049 0.00039 0.00030
Cs2 -0.00129 -0.00044 -0.00072
Cs3 0.00074 -0.00055 -0.00175
Cs4 0.00038 0.00066 -0.00172
Cs5 0.00178 0.00091 0.00034
Cs6 -0.00083 0.00050 -0.00061
Cs7 -0.00012 0.00047 0.00073
Cs8 -0.00081 -0.00059 0.00123

Cl15 moved by -0.01500 0.00000 0.00000
Li1 -0.00010 -0.00010 -0.00037
Na1 -0.00246 -0.00028 0.00090
Na2 -0.00048 -0.00136 0.00044
Na3 0.00003 0.00039 -0.00075
Na4 -0.00159 -0.00024 0.00037
Na5 -0.00218 0.00017 0.00074
Na6 -0.00422 -0.00637 0.00140
Na7 0.00039 -0.00091 0.00015
Na8 0.00136 0.00040 -0.00020
Cl1 -0.00283 0.00088 0.00352
Cl2 -0.00007 -0.00007 -0.00123
Cl3 -0.00239 0.00139 -0.00388
Cl4 0.00059 0.00080 0.00058
Cl5 -0.00046 -0.00049 0.00106
Cl6 0.00034 -0.00005 0.00045
Cl7 -0.00033 0.00187 -0.00224
Cl8 -0.00036 0.00069 -0.00140
Cl9 -0.00040 -0.00037 0.00073
Cl10 0.00019 -0.00037 0.00002
Cl11 0.00040 0.00061 -0.00010
Cl12 -0.00306 -0.00139 -0.00023
Cl13 -0.00176 0.00052 0.00108
Cl14 -0.00071 0.00222 0.00122
Cl15 0.02818 0.00474 -0.00458
Cl16 -0.00072 0.00150 -0.00149
Cl17 -0.00047 0.00015 -0.00020
Cl18 -0.00701 -0.00317 0.00130
Cl19 0.00033 -0.00015 -0.00058
Cl20 -0.00009 -0.00008 0.00057
Cu1 0.00316 -0.00052 -0.00151
Ga1 -0.00081 -0.00109 0.00321
Ag1 0.00053 -0.00063 -0.00038
Cs1 -0.00086 0.00053 -0.00070
Cs2 0.00110 0.00086 0.00152
Cs3 -0.00250 -0.00045 0.00004
Cs4 0.00053 0.00083 -0.00052
Cs5 -0.00186 -0.00106 0.00024
Cs6 0.00068 0.00059 -0.00053
Cs7 -0.00053 -0.00037 -0.00003
Cs8 0.00047 0.00037 0.00137

Cl15 moved by -0.00044 0.01499 0.00001
Li1 -0.00037 -0.00007 0.00056
Na1 -0.00014 0.00266 -0.00173
Na2 -0.00048 -0.00137 0.00022
Na3 0.00023 -0.00017 -0.00098
Na4 0.00034 0.00327 0.00041
Na5 -0.00064 0.00311 0.00025
Na6 0.00657 0.02123 -0.00242
Na7 0.00093 -0.00119 0.00012
Na8 0.00005 0.00004 0.00080
Cl1 -0.00035 -0.00136 0.00045
Cl2 0.00001 0.00011 -0.00096
Cl3 -0.00165 -0.00065 -0.00252
Cl4 0.00032 0.00089 0.00146
Cl5 -0.00045 -0.00044 0.00091
Cl6 0.00055 -0.00003 -0.00004
Cl7 -0.00020 0.00046 -0.00137
Cl8 -0.00036 0.00087 -0.00128
Cl9 -0.00033 -0.00055 0.00025
Cl10 -0.00081 0.00086 -0.00115
Cl11 0.00042 0.00088 0.00094
Cl12 0.00094 -0.00055 -0.00013
Cl13 -0.00178 0.00072 0.00118
Cl14 -0.00194 0.00206 0.00194
Cl15 -0.00456 -0.04103 0.00681
Cl16 -0.00186 0.00352 -0.00207
Cl17 -0.00001 0.00066 -0.00027
Cl18 0.00291 -0.00028 -0.00045
Cl19 -0.00011 0.00282 0.00003
Cl20 -0.00010 0.00126 -0.00164
Cu1 0.00311 -0.00080 -0.00168
Ga1 0.00036 -0.00103 0.00413
Ag1 0.00030 -0.00107 -0.00052
Cs1 -0.00073 0.00059 -0.00013
Cs2 -0.00072 0.00014 -0.00041
Cs3 -0.00099 0.00097 -0.00089
Cs4 0.00048 0.00095 -0.00068
Cs5 0.00100 0.00416 0.00078
Cs6 0.00008 0.00095 -0.00094
Cs7 0.00003 -0.00116 -0.00038
Cs8 -0.00007 -0.00143 0.00139

Cl15 moved by 0.00044 -0.01499 -0.00001
Li1 -0.00001 -0.00013 -0.00073
Na1 -0.00011 -0.00295 0.00221
Na2 -0.00047 -0.00117 0.00046
Na3 0.00055 0.00135 0.00016
Na4 0.00041 -0.00278 0.00083
Na5 0.00072 -0.00287 0.00049
Na6 -0.00616 -0.02016 0.00321
Na7 0.00031 0.00054 -0.00030
Na8 0.00038 -0.00035 -0.00009
Cl1 0.00158 0.00118 -0.00159
Cl2 -0.00003 -0.00033 -0.00104
Cl3 0.00172 0.00037 0.00120
Cl4 0.00017 0.00093 0.00016
Cl5 -0.00046 -0.00071 0.00068
Cl6 0.00041 0.00023 0.00048
Cl7 0.00141 -0.00009 0.00149
Cl8 -0.00039 0.00038 -0.00136
Cl9 -0.00026 -0.00009 0.00079
Cl10 -0.00045 -0.00133 0.00084
Cl11 -0.00012 0.00023 -0.00048
Cl12 -0.00099 0.00011 -0.00026
Cl13 -0.00121 0.00019 0.00084
Cl14 0.00201 -0.00248 -0.00305
Cl15 0.00357 0.03975 -0.00608
Cl16 0.00243 -0.00472 0.00101
Cl17 -0.00018 -0.00039 -0.00024
Cl18 -0.00349 0.00027 0.00060
Cl19 -0.00018 -0.00216 -0.00086
Cl20 -0.00103 -0.00065 0.00172
Cu1 0.00311 -0.00028 -0.00137
Ga1 -0.00079 0.00113 0.00045
Ag1 0.00036 -0.00005 -0.00059
Cs1 -0.00062 0.00033 -0.00026
Cs2 0.00052 0.00029 0.00122
Cs3 -0.00077 -0.00197 -0.00078
Cs4 0.00043 0.00054 -0.00156
Cs5 -0.00119 -0.00476 -0.00026
Cs6 -0.00024 0.00013 -0.00021
Cs7 -0.00067 0.00126 0.00107
Cs8 -0.00027 0.00121 0.00120

Cl15 moved by -0.00429 -0.00307 0.01404
Li1 0.00009 -0.00010 -0.00149
Na1 -0.00133 -0.00283 0.02050
Na2 -0.00058 -0.00133 -0.00024
Na3 0.00041 0.00049 -0.00098
Na4 -0.00042 -0.00052 0.00359
Na5 -0.00033 -0.00069 0.00328
Na6 -0.00346 -0.00902 0.00407
Na7 0.00031 0.00047 -0.00023
Na8 0.00062 0.00069 0.00011
Cl1 -0.00388 0.00140 0.00274
Cl2 -0.00006 0.00003 -0.00026
Cl3 0.00266 -0.00115 0.00079
Cl4 0.00058 0.00184 0.00242
Cl5 -0.00065 -0.00034 0.00177
Cl6 0.00060 -0.00021 0.00180
Cl7 0.00210 -0.00154 0.00159
Cl8 -0.00026 0.00068 -0.00079
Cl9 -0.00094 -0.00065 0.00185
Cl10 -0.00014 -0.00132 0.00046
Cl11 0.00057 0.00122 0.00047
Cl12 -0.00099 -0.00050 -0.00137
Cl13 -0.00155 0.00052 0.00169
Cl14 -0.00098 0.00187 -0.00037
Cl15 0.01329 0.01575 -0.04117
Cl16 0.00065 -0.00114 -0.00166
Cl17 -0.00018 -0.00006 -0.00028
Cl18 -0.00429 -0.00146 -0.00107
Cl19 0.00005 -0.00003 -0.00132
Cl20 -0.00109 -0.00156 0.00167
Cu1 0.00316 -0.00096 -0.00230
Ga1 -0.00093 0.00184 0.00272
Ag1 0.00019 -0.00080 -0.00109
Cs1 -0.00057 0.00065 -0.00157
Cs2 -0.00023 -0.00053 0.00080
Cs3 -0.00202 -0.00090 0.00328
Cs4 0.00032 0.00092 -0.00235
Cs5 -0.00075 -0.00071 0.00188
Cs6 0.00016 0.00013 -0.00090
Cs7 -0.00017 -0.00047 0.00017
Cs8 0.00003 0.00034 0.00183

Cl15 moved by 0.00429 0.00307 -0.01404
Li1 -0.00047 -0.00009 0.00132
Na1 0.00106 0.00233 -0.01838
Na2 -0.00036 -0.00121 0.00092
Na3 0.00038 0.00069 0.00015
Na4 0.00111 0.00103 -0.00236
Na5 0.00043 0.00093 -0.00253
Na6 0.00336 0.00881 -0.00295
Na7 0.00093 -0.00112 0.00006
Na8 -0.00019 -0.00098 0.00062
Cl1 0.00501 -0.00153 -0.00381
Cl2 0.00004 -0.00025 -0.00173
Cl3 -0.00258 0.00085 -0.00212
Cl4 -0.00009 -0.00001 -0.00080
Cl5 -0.00026 -0.00083 -0.00018
Cl6 0.00036 0.00041 -0.00138
Cl7 -0.00092 0.00195 -0.00147
Cl8 -0.00048 0.00057 -0.00185
Cl9 0.00036 0.00001 -0.00082
Cl10 -0.00112 0.00086 -0.00075
Cl11 -0.00027 -0.00013 -0.00001
Cl12 0.00095 0.00005 0.00098
Cl13 -0.00144 0.00039 0.00033
Cl14 0.00102 -0.00228 -0.00069
Cl15 -0.01392 -0.01602 0.04022
Cl16 -0.00002 -0.00011 0.00065
Cl17 -0.00001 0.00033 -0.00024
Cl18 0.00373 0.00148 0.00124
Cl19 -0.00034 0.00068 0.00048
Cl20 -0.00003 0.00214 -0.00159
Cu1 0.00306 -0.00012 -0.00076
Ga1 0.00050 -0.00176 0.00182
Ag1 0.00047 -0.00032 -0.00001
Cs1 -0.00078 0.00027 0.00118
Cs2 0.00003 0.00096 0.00002
Cs3 0.00038 -0.00010 -0.00541
Cs4 0.00059 0.00057 0.00011
Cs5 0.00067 0.00057 -0.00130
Cs6 -0.00032 0.00096 -0.00025
Cs7 -0.00047 0.00057 0.00054
Cs8 -0.00037 -0.00056 0.00076

Cl16 moved by 0.01500 0.00000 0.00000
Li1 -0.00014 -0.00010 -0.00014
Na1 -0.00004 -0.00008 -0.00015
Na2 -0.00046 -0.00121 0.00043
Na3 0.00047 0.00008 -0.00019
Na4 -0.00023 0.00001 0.00077
Na5 0.00217 0.00207 0.00032
Na6 0.00043 -0.00008 0.00036
Na7 0.00033 -0.00066 -0.00049
Na8 0.00027 -0.00011 0.00046
Cl1 0.00015 0.00035 -0.00112
Cl2 -0.00042 -0.00021 -0.00045
Cl3 0.00029 -0.00007 -0.00057
Cl4 0.00037 0.00094 0.00095
Cl5 -0.00049 -0.00057 0.00084
Cl6 0.00039 0.00005 0.00014
Cl7 -0.00112 0.00037 0.00057
Cl8 -0.00030 0.00061 -0.00119
Cl9 -0.00019 -0.00035 0.00055
Cl10 0.00120 0.00128 -0.00792
Cl11 -0.00001 0.00020 0.00013
Cl12 -0.00030 -0.00028 -0.00025
Cl13 -0.00144 0.00052 0.00114
Cl14 0.00067 -0.00055 -0.00044
Cl15 0.00078 -0.00223 0.00036
Cl16 -0.02144 -0.00441 -0.00201
Cl17 0.00036 -0.00008 -0.00068
Cl18 0.00248 0.00100 0.00030
Cl19 0.00453 0.00264 0.00203
Cl20 -0.00075 0.00036 0.00023
Cu1 0.00309 -0.00053 -0.00163
Ga1 0.00848 -0.00083 0.00619
Ag1 -0.00001 -0.00026 -0.00051
Cs1 -0.00067 0.00045 0.00012
Cs2 -0.00106 0.00018 0.00099
Cs3 -0.00106 -0.00017 -0.00059
Cs4 0.00038 0.00066 -0.00121
Cs5 0.00108 0.00125 0.00035
Cs6 -0.00012 0.00058 -0.00075
Cs7 0.00032 0.00019 0.00114
Cs8 0.00198 -0.00098 0.00191

Cl16 moved by -0.01500 0.00000 0.00000
Li1 -0.00024 -0.00010 -0.00003
Na1 -0.00022 -0.00024 0.00069
Na2 -0.00049 -0.00132 0.00023
Na3 0.00032 0.00110 -0.00063
Na4 0.00090 0.00051 0.00047
Na5 -0.00203 -0.00185 0.00045
Na6 -0.00023 -0.00047 0.00069
Na7 0.00091 0.00000 0.00030
Na8 0.00016 -0.00018 0.00025
Cl1 0.00106 -0.00051 0.00001
Cl2 0.00038 -0.00002 -0.00151
Cl3 -0.00022 -0.00023 -0.00074
Cl4 0.00012 0.00088 0.00067
Cl5 -0.00042 -0.00059 0.00076
Cl6 0.00057 0.00015 0.00030
Cl7 0.00234 0.00008 -0.00040
Cl8 -0.00045 0.00064 -0.00144
Cl9 -0.00039 -0.00029 0.00049
Cl10 -0.00237 -0.00173 0.00746
Cl11 0.00031 0.00089 0.00033
Cl12 0.00026 -0.00017 -0.00014
Cl13 -0.00151 0.00038 0.00088
Cl14 -0.00064 0.00016 -0.00065
Cl15 -0.00129 0.00199 -0.00007
Cl16 0.02174 0.00315 0.00080
Cl17 -0.00055 0.00036 0.00018
Cl18 -0.00310 -0.00102 -0.00017
Cl19 -0.00472 -0.00192 -0.00279
Cl20 -0.00037 0.00025 -0.00016
Cu1 0.00313 -0.00055 -0.00143
Ga1 -0.00889 0.00085 -0.00132
Ag1 0.00066 -0.00080 -0.00063
Cs1 -0.00068 0.00047 -0.00052
Cs2 0.00086 0.00025 -0.00020
Cs3 -0.00068 -0.00083 -0.00109
Cs4 0.00052 0.00083 -0.00105
Cs5 -0.00117 -0.00140 0.00024
Cs6 -0.00005 0.00051 -0.00039
Cs7 -0.00098 -0.00010 -0.00048
Cs8 -0.00255 0.00088 0.00066

Cl16 moved by -0.00044 0.01499 0.00001
Li1 -0.00014 -0.00026 -0.00016
Na1 0.00015 -0.00058 0.00095
Na2 -0.00050 -0.00155 0.00031
Na3 0.00021 0.00052 -0.00033
Na4 0.00070 -0.00043 0.00057
Na5 0.00148 0.00703 0.00042
Na6 0.00076 0.00165 0.00044
Na7 0.00063 -0.00057 -0.00017
Na8 0.00019 -0.00078 0.00027
Cl1 0.00089 0.00099 -0.00260
Cl2 0.00069 0.00013 -0.00249
Cl3 -0.00003 0.00014 -0.00092
Cl4 0.00019 0.00063 0.00040
Cl5 -0.00043 -0.00033 0.00077
Cl6 0.00047 0.00026 0.00029
Cl7 0.00128 0.00261 0.01232
Cl8 -0.00042 0.00074 -0.00134
Cl9 -0.00029 -0.00033 0.00071
Cl10 0.00001 -0.00173 0.00076
Cl11 0.00012 0.00114 -0.00001
Cl12 -0.00015 0.00107 -0.00010
Cl13 -0.00232 0.00073 0.00065
Cl14 0.00027 0.00060 -0.00069
Cl15 -0.00236 0.00399 -0.00016
Cl16 -0.00276 -0.03412 -0.00137
Cl17 -0.00022 0.00020 0.00007
Cl18 0.00101 -0.00007 0.00025
Cl19 0.00093 -0.00033 0.00033
Cl20 -0.00059 0.00068 0.00034
Cu1 0.00308 -0.00045 -0.00129
Ga1 -0.00150 0.01126 -0.00816
Ag1 0.00035 -0.00183 -0.00087
Cs1 -0.00069 0.00072 0.00013
Cs2 -0.00045 0.00075 0.00100
Cs3 -0.00044 -0.00093 -0.00137
Cs4 0.00044 0.00130 -0.00111
Cs5 0.00164 0.00528 0.00004
Cs6 -0.00024 -0.00024 -0.00071
Cs7 -0.00014 0.00077 0.00207
Cs8 -0.00184 0.00135 0.00076

Cl16 moved by 0.00044 -0.01499 -0.00001
Li1 -0.00024 0.00006 -0.00001
Na1 -0.00041 0.00026 -0.00041
Na2 -0.00044 -0.00098 0.00036
Na3 0.00058 0.00067 -0.00049
Na4 -0.00004 0.00095 0.00067
Na5 -0.00159 -0.00756 0.00037
Na6 -0.00089 -0.00211 0.00064
Na7 0.00061 -0.00008 -0.00001
Na8 0.00024 0.00049 0.00043
Cl1 0.00031 -0.00116 0.00151
Cl2 -0.00072 -0.00037 0.00053
Cl3 0.00010 -0.00044 -0.00039
Cl4 0.00030 0.00119 0.00123
Cl5 -0.00048 -0.00083 0.00083
Cl6 0.00049 -0.00007 0.00015
Cl7 -0.00009 -0.00230 -0.01238
Cl8 -0.00033 0.00051 -0.00129
Cl9 -0.00029 -0.00031 0.00033
Cl10 -0.00131 0.00126 -0.00104
Cl11 0.00018 -0.00007 0.00047
Cl12 0.00009 -0.00153 -0.00029
Cl13 -0.00064 0.00017 0.00138
Cl14 -0.00022 -0.00100 -0.00041
Cl15 0.00191 -0.00424 0.00046
Cl16 0.00353 0.03351 0.00030
Cl17 0.00002 0.00007 -0.00058
Cl18 -0.00160 0.00009 -0.00011
Cl19 -0.00122 0.00098 -0.00117
Cl20 -0.00053 -0.00007 -0.00026
Cu1 0.00314 -0.00062 -0.00178
Ga1 0.00108 -0.01127 0.01291
Ag1 0.00029 0.00076 -0.00029
Cs1 -0.00066 0.00020 -0.00054
Cs2 0.00025 -0.00033 -0.00020
Cs3 -0.00131 -0.00007 -0.00031
Cs4 0.00046 0.00019 -0.00115
Cs5 -0.00159 -0.00504 0.00054
Cs6 0.00008 0.00133 -0.00042
Cs7 -0.00051 -0.00069 -0.00140
Cs8 0.00143 -0.00155 0.00183

Cl16 moved by -0.00429 -0.00307 0.01404
Li1 -0.00016 -0.00035 -0.00123
Na1 -0.00097 0.00019 -0.00048
Na2 -0.00014 -0.00058 -0.00114
Na3 0.00143 0.00205 -0.00041
Na4 0.00029 0.00073 0.00095
Na5 -0.00010 0.00163 0.00324
Na6 -0.00318 -0.00004 0.00393
Na7 0.00066 -0.00075 -0.00103
Na8 0.00059 0.00009 -0.00010
Cl1 0.00022 -0.00314 0.00304
Cl2 -0.00198 -0.00157 0.00453
Cl3 -0.00007 -0.00010 0.00020
Cl4 0.00090 0.00069 0.00277
Cl5 -0.00085 -0.00076 0.00283
Cl6 0.00004 0.00038 0.00144
Cl7 0.00203 0.00767 0.00354
Cl8 -0.00014 0.00024 -0.00003
Cl9 0.00017 0.00003 0.00109
Cl10 -0.00678 -0.00041 0.00285
Cl11 -0.00058 -0.00205 0.00037
Cl12 -0.00019 -0.00044 -0.00117
Cl13 0.00219 -0.00071 0.00226
Cl14 -0.00018 -0.00032 -0.00195
Cl15 0.00079 -0.00173 -0.00104
Cl16 0.00584 0.00655 -0.07232
Cl17 -0.00120 0.00104 0.00129
Cl18 -0.00218 -0.00070 -0.00143
Cl19 0.00182 0.00139 -0.00072
Cl20 -0.00030 0.00088 0.00075
Cu1 0.00292 -0.00052 -0.00283
Ga1 0.00005 -0.01020 0.05336
Ag1 -0.00142 0.00517 -0.00426
Cs1 -0.00029 0.00020 -0.00220
Cs2 0.00147 0.00076 -0.00193
Cs3 -0.00003 -0.00099 -0.00023
Cs4 -0.00001 -0.00019 -0.00372
Cs5 -0.00116 -0.00362 0.00245
Cs6 -0.00096 0.00080 -0.00009
Cs7 0.00008 0.00020 0.00323
Cs8 0.00137 -0.00149 0.00420

Cl16 moved by 0.00429 0.00307 -0.01404
Li1 -0.00022 0.00014 0.00107
Na1 0.00071 -0.00050 0.00105
Na2 -0.00081 -0.00196 0.00181
Na3 -0.00064 -0.00087 -0.00043
Na4 0.00039 -0.00021 0.00030
Na5 0.00020 -0.00147 -0.00247
Na6 0.00310 -0.00044 -0.00284
Na7 0.00059 0.00010 0.00087
Na8 -0.00016 -0.00037 0.00082
Cl1 0.00098 0.00291 -0.00412
Cl2 0.00196 0.00135 -0.00654
Cl3 0.00014 -0.00020 -0.00153
Cl4 -0.00041 0.00113 -0.00115
Cl5 -0.00006 -0.00039 -0.00121
Cl6 0.00093 -0.00019 -0.00101
Cl7 -0.00086 -0.00738 -0.00347
Cl8 -0.00061 0.00102 -0.00261
Cl9 -0.00076 -0.00067 -0.00006
Cl10 0.00567 -0.00004 -0.00330
Cl11 0.00089 0.00316 0.00010
Cl12 0.00015 -0.00001 0.00078
Cl13 -0.00520 0.00163 -0.00024
Cl14 0.00021 -0.00009 0.00089
Cl15 -0.00131 0.00155 0.00132
Cl16 -0.00539 -0.00793 0.07515
Cl17 0.00099 -0.00075 -0.00181
Cl18 0.00161 0.00072 0.00156
Cl19 -0.00216 -0.00075 -0.00017
Cl20 -0.00081 -0.00026 -0.00069
Cu1 0.00330 -0.00056 -0.00023
Ga1 -0.00052 0.01056 -0.05279
Ag1 0.00210 -0.00634 0.00312
Cs1 -0.00106 0.00073 0.00180
Cs2 -0.00165 -0.00033 0.00275
Cs3 -0.00171 -0.00001 -0.00148
Cs4 0.00092 0.00169 0.00147
Cs5 0.00108 0.00352 -0.00185
Cs6 0.00081 0.00029 -0.00107
Cs7 -0.00067 -0.00004 -0.00216
Cs8 -0.00171 0.00127 -0.00160

Cl17 moved by 0.01500 0.00000 0.00000
Li1 -0.00080 -0.00080 -0.00131
Na1 -0.00096 -0.00056 0.00043
Na2 0.00232 -0.00142 0.00035
Na3 0.00046 0.00076 -0.00069
Na4 0.00041 0.00046 0.00001
Na5 0.00017 0.00018 0.00055
Na6 -0.00046 -0.00072 0.00011
Na7 0.00653 -0.00176 -0.00041
Na8 0.00344 0.00266 0.00021
Cl1 0.00010 -0.00030 -0.00066
Cl2 -0.00056 -0.00007 -0.00112
Cl3 0.00118 -0.00233 -0.00065
Cl4 0.00129 0.00055 0.00115
Cl5 0.00010 -0.00072 0.00226
Cl6 -0.00075 0.00110 0.00134
Cl7 0.00056 0.00012 -0.00007
Cl8 0.00270 0.00179 -0.00465
Cl9 -0.00002 -0.00028 0.00075
Cl10 -0.00045 -0.00018 -0.00002
Cl11 -0.00004 0.00056 0.00008
Cl12 -0.00078 0.00028 -0.00077
Cl13 -0.00127 0.00065 0.00096
Cl14 0.00020 -0.00028 -0.00025
Cl15 0.00012 -0.00001 0.00019
Cl16 0.00076 -0.00073 -0.00158
Cl17 -0.02994 -0.00373 -0.00165
Cl18 -0.00050 0.00019 0.00040
Cl19 0.00500 0.00254 0.00192
Cl20 0.00328 0.00204 0.00033
Cu1 0.00273 -0.00158 -0.00147
Ga1 -0.00028 -0.00008 0.00303
Ag1 0.00043 -0.00065 -0.00047
Cs1 -0.00074 0.00054 -0.00051
Cs2 0.00198 0.00326 0.00066
Cs3 -0.00089 -0.00055 -0.00109
Cs4 0.00046 0.00091 -0.00070
Cs5 -0.00129 -0.00023 0.00124
Cs6 -0.00024 0.00062 -0.00032
Cs7 0.00451 -0.00213 0.00112
Cs8 0.00126 -0.00011 0.00131

Cl17 moved by -0.01500 0.00000 0.00000
Li1 0.00044 0.00059 0.00113
Na1 0.00070 0.00024 0.00013
Na2 -0.00327 -0.00112 0.00032
Na3 0.00032 0.00042 -0.00013
Na4 0.00026 0.00005 0.00123
Na5 -0.00004 0.00006 0.00020
Na6 0.00030 0.00028 0.00096
Na7 -0.00610 0.00139 0.00030
Na8 -0.00304 -0.00291 0.00050
Cl1 0.00109 0.00014 -0.00046
Cl2 0.00053 -0.00015 -0.00088
Cl3 -0.00110 0.00204 -0.00067
Cl4 -0.00078 0.00126 0.00047
Cl5 -0.00102 -0.00044 -0.00066
Cl6 0.00170 -0.00093 -0.00093
Cl7 0.00065 0.00027 0.00019
Cl8 -0.00348 -0.00054 0.00207
Cl9 -0.00057 -0.00036 0.00028
Cl10 -0.00081 -0.00029 -0.00027
Cl11 0.00035 0.00055 0.00038
Cl12 0.00073 -0.00075 0.00040
Cl13 -0.00172 0.00026 0.00107
Cl14 -0.00015 -0.00012 -0.00083
Cl15 -0.00063 -0.00020 0.00010
Cl16 -0.00015 -0.00051 0.00053
Cl17 0.03026 0.00397 0.00105
Cl18 -0.00007 -0.00018 -0.00025
Cl19 -0.00537 -0.00192 -0.00282
Cl20 -0.00434 -0.00139 -0.00025
Cu1 0.00349 0.00051 -0.00159
Ga1 -0.00015 0.00017 0.00154
Ag1 0.00024 -0.00047 -0.00063
Cs1 -0.00061 0.00039 0.00011
Cs2 -0.00217 -0.00288 0.00015
Cs3 -0.00086 -0.00044 -0.00060
Cs4 0.00044 0.00059 -0.00155
Cs5 0.00121 0.00007 -0.00065
Cs6 0.00008 0.00047 -0.00084
Cs7 -0.00477 0.00202 -0.00038
Cs8 -0.00160 -0.00011 0.00128

Cl17 moved by -0.00044 0.01499 0.00001
Li1 -0.00111 0.00058 -0.00078
Na1 0.00030 -0.00117 0.00022
Na2 -0.00068 0.00179 0.00030
Na3 0.00051 0.00077 -0.00011
Na4 0.00078 -0.00067 0.00133
Na5 0.00007 -0.00091 0.00015
Na6 -0.00023 -0.00055 0.00015
Na7 -0.00049 0.00324 -0.00005
Na8 0.00228 0.01127 0.00010
Cl1 0.00029 0.00189 -0.00051
Cl2 0.00029 0.00072 -0.00267
Cl3 -0.00225 0.00470 -0.00079
Cl4 0.00058 0.00169 0.00018
Cl5 -0.00058 -0.00143 0.00032
Cl6 0.00180 0.00319 0.00522
Cl7 0.00060 0.00075 0.00027
Cl8 -0.00022 -0.00080 -0.00151
Cl9 -0.00005 -0.00021 0.00080
Cl10 -0.00074 -0.00014 -0.00001
Cl11 0.00015 0.00016 -0.00002
Cl12 0.00052 0.00157 -0.00286
Cl13 -0.00139 0.00034 0.00100
Cl14 -0.00005 -0.00050 -0.00087
Cl15 -0.00029 0.00042 0.00005
Cl16 0.00007 -0.00056 0.00042
Cl17 -0.00314 -0.03887 -0.00208
Cl18 -0.00026 0.00078 0.00092
Cl19 0.00071 -0.00101 0.00039
Cl20 0.00130 0.00014 0.00026
Cu1 0.00299 -0.00015 -0.00128
Ga1 -0.00013 -0.00042 0.00150
Ag1 0.00004 -0.00025 -0.00009
Cs1 -0.00072 -0.00053 -0.00007
Cs2 0.00307 0.00950 0.00071
Cs3 -0.00097 -0.00046 -0.00128
Cs4 0.00085 -0.00027 -0.00153
Cs5 -0.00058 0.00058 0.00075
Cs6 -0.00003 0.00067 -0.00023
Cs7 -0.00312 0.00258 0.00005
Cs8 -0.00018 0.00158 0.00167

Cl17 moved by 0.00044 -0.01499 -0.00001
Li1 0.00074 -0.00077 0.00062
Na1 -0.00055 0.00086 0.00033
Na2 -0.00026 -0.00433 0.00039
Na3 0.00028 0.00040 -0.00072
Na4 -0.00011 0.00119 -0.00009
Na5 0.00005 0.00115 0.00061
Na6 0.00008 0.00009 0.00092
Na7 0.00164 -0.00387 -0.00012
Na8 -0.00154 -0.01048 0.00058
Cl1 0.00092 -0.00205 -0.00060
Cl2 -0.00032 -0.00095 0.00069
Cl3 0.00228 -0.00498 -0.00053
Cl4 -0.00010 0.00014 0.00145
Cl5 -0.00034 0.00027 0.00126
Cl6 -0.00082 -0.00298 -0.00473
Cl7 0.00061 -0.00035 -0.00015
Cl8 -0.00050 0.00206 -0.00115
Cl9 -0.00053 -0.00044 0.00023
Cl10 -0.00051 -0.00032 -0.00028
Cl11 0.00016 0.00095 0.00048
Cl12 -0.00055 -0.00201 0.00245
Cl13 -0.00160 0.00057 0.00102
Cl14 0.00009 0.00010 -0.00021
Cl15 -0.00023 -0.00063 0.00024
Cl16 0.00054 -0.00067 -0.00145
Cl17 0.00281 0.03864 0.00158
Cl18 -0.00032 -0.00077 -0.00079
Cl19 -0.00098 0.00169 -0.00122
Cl20 -0.00242 0.00045 -0.00018
Cu1 0.00323 -0.00094 -0.00178
Ga1 -0.00031 0.00050 0.00306
Ag1 0.00063 -0.00087 -0.00102
Cs1 -0.00064 0.00145 -0.00033
Cs2 -0.00352 -0.00974 0.00008
Cs3 -0.00078 -0.00053 -0.00041
Cs4 0.00006 0.00177 -0.00072
Cs5 0.00051 -0.00072 -0.00017
Cs6 -0.00013 0.00042 -0.00091
Cs7 0.00260 -0.00252 0.00066
Cs8 -0.00017 -0.00179 0.00091

Cl17 moved by -0.00429 -0.00307 0.01404
Li1 -0.00109 -0.00058 0.00052
Na1 0.00000 0.00018 0.00068
Na2 -0.00142 -0.00185 0.00393
Na3 0.00022 0.00075 -0.00145
Na4 -0.00034 0.00082 0.00072
Na5 0.00035 0.00058 0.00045
Na6 -0.00009 -0.00042 0.00049
Na7 -0.00139 -0.00054 0.00312
Na8 -0.00113 -0.00308 0.00325
Cl1 0.00068 -0.00046 -0.00133
Cl2 -0.00041 -0.00171 0.00062
Cl3 0.00039 -0.00069 -0.00183
Cl4 -0.00012 0.00060 0.00040
Cl5 0.00055 -0.00075 0.00184
Cl6 0.00193 0.00377 0.00243
Cl7 0.00057 0.00026 0.00059
Cl8 -0.00452 -0.00040 0.00182
Cl9 -0.00014 -0.00020 0.00079
Cl10 -0.00062 -0.00022 0.00037
Cl11 0.00010 0.00042 0.00140
Cl12 -0.00037 -0.00311 0.00215
Cl13 -0.00171 0.00003 0.00224
Cl14 0.00039 -0.00066 0.00041
Cl15 -0.00042 -0.00026 0.00011
Cl16 -0.00018 -0.00031 0.00109
Cl17 0.00811 0.00743 -0.01920
Cl18 0.00004 0.00032 -0.00013
Cl19 0.00074 0.00094 -0.00154
Cl20 -0.00183 -0.00004 -0.00143
Cu1 0.00354 0.00078 -0.00196
Ga1 -0.00030 0.00031 0.00080
Ag1 0.00074 -0.00045 -0.00130
Cs1 -0.00103 0.00046 -0.00024
Cs2 -0.00119 -0.00225 0.00173
Cs3 -0.00094 -0.00054 -0.00183
Cs4 0.00087 0.00051 -0.00133
Cs5 0.00134 0.00027 -0.00073
Cs6 -0.00005 0.00058 -0.00207
Cs7 -0.00072 -0.00005 0.00209
Cs8 -0.00057 -0.00045 0.00230

Cl17 moved by 0.00429 0.00307 -0.01404
Li1 0.00072 0.00038 -0.00068
Na1 -0.00026 -0.00050 -0.00013
Na2 0.00044 -0.00074 -0.00261
Na3 0.00056 0.00043 0.00062
Na4 0.00102 -0.00031 0.00050
Na5 -0.00023 -0.00034 0.00030
Na6 -0.00006 -0.00002 0.00057
Na7 0.00258 -0.00009 -0.00331
Na8 0.00157 0.00286 -0.00251
Cl1 0.00052 0.00030 0.00022
Cl2 0.00038 0.00146 -0.00261
Cl3 -0.00030 0.00036 0.00052
Cl4 0.00061 0.00122 0.00121
Cl5 -0.00146 -0.00041 -0.00025
Cl6 -0.00095 -0.00354 -0.00201
Cl7 0.00064 0.00013 -0.00046
Cl8 0.00369 0.00164 -0.00441
Cl9 -0.00044 -0.00044 0.00024
Cl10 -0.00064 -0.00025 -0.00066
Cl11 0.00020 0.00068 -0.00094
Cl12 0.00033 0.00270 -0.00257
Cl13 -0.00127 0.00088 -0.00023
Cl14 -0.00036 0.00026 -0.00149
Cl15 -0.00009 0.00005 0.00019
Cl16 0.00080 -0.00093 -0.00212
Cl17 -0.00815 -0.00721 0.01821
Cl18 -0.00062 -0.00032 0.00028
Cl19 -0.00100 -0.00028 0.00073
Cl20 0.00070 0.00064 0.00151
Cu1 0.00267 -0.00185 -0.00110
Ga1 -0.00013 -0.00022 0.00376
Ag1 -0.00008 -0.00067 0.00019
Cs1 -0.00032 0.00046 -0.00015
Cs2 0.00100 0.00266 -0.00094
Cs3 -0.00081 -0.00045 0.00014
Cs4 0.00004 0.00099 -0.00091
Cs5 -0.00144 -0.00042 0.00130
Cs6 -0.00010 0.00051 0.00093
Cs7 0.00005 0.00016 -0.00139
Cs8 0.00019 0.00020 0.00008

Cl18 moved by 0.01500 0.00000 0.00000
Li1 -0.00016 -0.00008 -0.00011
Na1 -0.00064 -0.00029 0.00137
Na2 -0.00053 -0.00133 0.00023
Na3 0.00037 0.00074 -0.00065
Na4 0.00435 0.00465 -0.00074
Na5 -0.00424 0.00168 -0.00031
Na6 0.00718 -0.00138 -0.00047
Na7 0.00086 -0.00022 0.00021
Na8 0.00026 0.00010 -0.00023
Cl1 0.00174 -0.00043 0.00054
Cl2 0.00012 -0.00006 -0.00109
Cl3 -0.00059 0.00007 -0.00109
Cl4 0.00017 0.00083 0.00061
Cl5 -0.00053 -0.00046 0.00095
Cl6 0.00057 0.00001 0.00055
Cl7 0.00292 0.00103 -0.00138
Cl8 -0.00040 0.00063 -0.00148
Cl9 -0.00070 -0.00035 0.00053
Cl10 0.00220 -0.00146 0.00113
Cl11 0.00061 0.00090 0.00023
Cl12 0.00111 -0.00338 0.00036
Cl13 -0.00157 0.00042 0.00090
Cl14 -0.00051 0.00047 -0.00042
Cl15 0.00647 0.00326 -0.00131
Cl16 0.00312 0.00079 -0.00139
Cl17 -0.00031 0.00016 0.00003
Cl18 -0.02255 -0.00350 0.00407
Cl19 0.00040 -0.00150 -0.00153
Cl20 -0.00027 0.00031 -0.00013
Cu1 0.00311 -0.00052 -0.00145
Ga1 -0.00286 -0.00160 0.00380
Ag1 0.00036 -0.00078 -0.00043
Cs1 -0.00067 0.00053 -0.00056
Cs2 0.00119 0.00000 0.00039
Cs3 -0.00117 -0.00116 -0.00241
Cs4 0.00044 0.00074 -0.00080
Cs5 -0.00089 -0.00058 0.00023
Cs6 0.00036 0.00122 0.00031
Cs7 -0.00082 -0.00015 0.00019
Cs8 0.00148 0.00069 0.00134

Cl18 moved by -0.01500 0.00000 0.00000
Li1 -0.00022 -0.00012 -0.00006
Na1 0.00037 -0.00002 -0.00083
Na2 -0.00042 -0.00121 0.00044
Na3 0.00042 0.00044 -0.00018
Na4 -0.00362 -0.00416 0.00198
Na5 0.00455 -0.00149 0.00109
Na6 -0.00819 0.00126 0.00165
Na7 0.00038 -0.00043 -0.00038
Na8 0.00017 -0.00039 0.00095
Cl1 -0.00054 0.00027 -0.00164
Cl2 -0.00015 -0.00016 -0.00092
Cl3 0.00067 -0.00036 -0.00025
Cl4 0.00032 0.00099 0.00101
Cl5 -0.00038 -0.00070 0.00065
Cl6 0.00040 0.00018 -0.00012
Cl7 -0.00168 -0.00062 0.00147
Cl8 -0.00035 0.00062 -0.00116
Cl9 0.00011 -0.00029 0.00051
Cl10 -0.00346 0.00101 -0.00144
Cl11 -0.00030 0.00020 0.00022
Cl12 -0.00117 0.00290 -0.00074
Cl13 -0.00142 0.00048 0.00112
Cl14 0.00056 -0.00086 -0.00065
Cl15 -0.00708 -0.00354 0.00163
Cl16 -0.00246 -0.00199 0.00035
Cl17 0.00012 0.00011 -0.00055
Cl18 0.02265 0.00332 -0.00402
Cl19 -0.00068 0.00216 0.00070
Cl20 -0.00085 0.00029 0.00021
Cu1 0.00310 -0.00055 -0.00161
Ga1 0.00242 0.00167 0.00078
Ag1 0.00030 -0.00035 -0.00067
Cs1 -0.00069 0.00039 0.00017
Cs2 -0.00139 0.00042 0.00039
Cs3 -0.00062 0.00015 0.00070
Cs4 0.00047 0.00076 -0.00144
Cs5 0.00081 0.00043 0.00035
Cs6 -0.00051 -0.00014 -0.00146
Cs7 0.00018 0.00024 0.00050
Cs8 -0.00183 -0.00091 0.00125

Cl18 moved by -0.00044 0.01499 0.00001
Li1 -0.00021 -0.00023 -0.00015
Na1 -0.00035 0.00002 0.00087
Na2 -0.00052 -0.00148 0.00006
Na3 0.00034 -0.00009 -0.00056
Na4 0.00406 0.01705 -0.00394
Na5 0.00153 0.00243 0.00061
Na6 -0.00206 0.00379 0.00095
Na7 0.00054 -0.00136 -0.00048
Na8 0.00047 -0.00067 0.00113
Cl1 0.00049 -0.00073 -0.00130
Cl2 0.00013 -0.00002 -0.00077
Cl3 0.00037 0.00053 -0.00236
Cl4 0.00006 0.00054 0.00073
Cl5 -0.00045 -0.00028 0.00108
Cl6 0.00048 0.00015 0.00036
Cl7 0.00027 -0.00137 0.00028
Cl8 -0.00040 0.00087 -0.00106
Cl9 -0.00031 -0.00067 0.00078
Cl10 -0.00215 0.00003 -0.00117
Cl11 0.00019 0.00113 0.00043
Cl12 -0.00254 0.00518 -0.00080
Cl13 -0.00144 0.00083 0.00050
Cl14 0.00022 0.00249 0.00001
Cl15 0.00276 -0.00037 -0.00044
Cl16 0.00123 -0.00072 -0.00095
Cl17 0.00010 0.00091 0.00031
Cl18 -0.00284 -0.03696 0.00489
Cl19 -0.00167 0.00232 0.00121
Cl20 -0.00060 0.00077 -0.00005
Cu1 0.00305 -0.00060 -0.00128
Ga1 0.00008 0.00124 0.00309
Ag1 0.00012 -0.00096 -0.00061
Cs1 -0.00068 0.00073 0.00015
Cs2 -0.00038 0.00204 0.00190
Cs3 -0.00159 0.00033 -0.00182
Cs4 0.00047 0.00111 -0.00087
Cs5 0.00016 -0.00136 0.00039
Cs6 0.00061 -0.00065 -0.00231
Cs7 -0.00021 0.00007 -0.00008
Cs8 0.00065 0.00396 0.00123

Cl18 moved by 0.00044 -0.01499 -0.00001
Li1 -0.00017 0.00003 -0.00001
Na1 0.00009 -0.00034 -0.00031
Na2 -0.00043 -0.00106 0.00061
Na3 0.00045 0.00127 -0.00026
Na4 -0.00377 -0.01788 0.00562
Na5 -0.00136 -0.00222 0.00014
Na6 0.00180 -0.00420 0.00013
Na7 0.00070 0.00071 0.00030
Na8 -0.00004 0.00037 -0.00042
Cl1 0.00070 0.00057 0.00017
Cl2 -0.00015 -0.00021 -0.00124
Cl3 -0.00030 -0.00082 0.00105
Cl4 0.00043 0.00128 0.00088
Cl5 -0.00047 -0.00088 0.00051
Cl6 0.00048 0.00005 0.00007
Cl7 0.00093 0.00176 -0.00015
Cl8 -0.00035 0.00038 -0.00158
Cl9 -0.00028 0.00004 0.00025
Cl10 0.00088 -0.00050 0.00087
Cl11 0.00012 -0.00003 0.00002
Cl12 0.00254 -0.00567 0.00043
Cl13 -0.00155 0.00008 0.00151
Cl14 -0.00020 -0.00289 -0.00110
Cl15 -0.00325 0.00019 0.00073
Cl16 -0.00062 -0.00053 -0.00008
Cl17 -0.00029 -0.00065 -0.00081
Cl18 0.00266 0.03789 -0.00522
Cl19 0.00136 -0.00166 -0.00203
Cl20 -0.00052 -0.00016 0.00012
Cu1 0.00317 -0.00047 -0.00178
Ga1 -0.00051 -0.00114 0.00146
Ag1 0.00054 -0.00016 -0.00049
Cs1 -0.00068 0.00020 -0.00055
Cs2 0.00017 -0.00163 -0.00108
Cs3 -0.00017 -0.00135 0.00012
Cs4 0.00044 0.00038 -0.00138
Cs5 -0.00024 0.00121 0.00018
Cs6 -0.00076 0.00173 0.00118
Cs7 -0.00044 0.00003 0.00078
Cs8 -0.00092 -0.00371 0.00134

Cl18 moved by -0.00429 -0.00307 0.01404
Li1 -0.00040 -0.00032 -0.00078
Na1 0.00039 0.00016 -0.00035
Na2 -0.00057 -0.00148 -0.00023
Na3 0.00032 0.00077 -0.00072
Na4 -0.00295 -0.00978 0.00616
Na5 0.00068 -0.00077 0.00300
Na6 -0.00315 -0.00016 0.00397
Na7 0.00075 -0.00003 -0.00041
Na8 -0.00020 0.00025 0.00017
Cl1 0.00138 -0.00031 -0.00011
Cl2 0.00010 -0.00014 0.00089
Cl3 -0.00025 -0.00162 0.00080
Cl4 -0.00031 0.00106 0.00193
Cl5 -0.00034 -0.00040 0.00132
Cl6 0.00067 0.00005 0.00099
Cl7 -0.00101 -0.00045 0.00068
Cl8 -0.00053 0.00071 -0.00065
Cl9 -0.00020 -0.00020 0.00193
Cl10 0.00036 -0.00081 -0.00005
Cl11 0.00008 0.00077 0.00035
Cl12 0.00038 -0.00110 -0.00149
Cl13 -0.00163 0.00029 0.00170
Cl14 0.00030 -0.00031 -0.00131
Cl15 -0.00402 -0.00157 -0.00094
Cl16 -0.00048 -0.00083 -0.00156
Cl17 0.00023 0.00078 -0.00040
Cl18 0.01071 0.01363 -0.01959
Cl19 -0.00077 0.00166 -0.00075
Cl20 -0.00076 0.00017 0.00045
Cu1 0.00332 -0.00073 -0.00228
Ga1 0.00034 0.00130 0.00280
Ag1 0.00068 -0.00055 -0.00119
Cs1 -0.00099 0.00079 -0.00126
Cs2 -0.00030 0.00127 0.00758
Cs3 -0.00195 -0.00145 -0.00068
Cs4 0.00077 0.00104 -0.00249
Cs5 0.00014 0.00038 0.00092
Cs6 0.00036 -0.00093 -0.00133
Cs7 -0.00037 -0.00021 0.00018
Cs8 -0.00080 -0.00093 0.00272

Cl18 moved by 0.00429 0.00307 -0.01404
Li1 0.00003 0.00012 0.00061
Na1 -0.00064 -0.00047 0.00091
Na2 -0.00038 -0.00106 0.00090
Na3 0.00047 0.00041 -0.00012
Na4 0.00355 0.00990 -0.00492
Na5 -0.00053 0.00101 -0.00226
Na6 0.00293 -0.00025 -0.00292
Na7 0.00049 -0.00061 0.00024
Na8 0.00063 -0.00055 0.00055
Cl1 -0.00018 0.00015 -0.00102
Cl2 -0.00012 -0.00008 -0.00286
Cl3 0.00032 0.00130 -0.00212
Cl4 0.00079 0.00077 -0.00031
Cl5 -0.00057 -0.00076 0.00028
Cl6 0.00029 0.00014 -0.00056
Cl7 0.00225 0.00084 -0.00056
Cl8 -0.00022 0.00055 -0.00199
Cl9 -0.00039 -0.00045 -0.00090
Cl10 -0.00161 0.00034 -0.00024
Cl11 0.00023 0.00033 0.00011
Cl12 -0.00044 0.00067 0.00109
Cl13 -0.00136 0.00061 0.00032
Cl14 -0.00026 -0.00008 0.00024
Cl15 0.00350 0.00135 0.00121
Cl16 0.00109 -0.00041 0.00054
Cl17 -0.00042 -0.00050 -0.00013
Cl18 -0.01118 -0.01340 0.01936
Cl19 0.00048 -0.00100 -0.00010
Cl20 -0.00036 0.00044 -0.00039
Cu1 0.00289 -0.00035 -0.00078
Ga1 -0.00079 -0.00123 0.00175
Ag1 -0.00002 -0.00057 0.00007
Cs1 -0.00036 0.00013 0.00086
Cs2 0.00012 -0.00072 -0.00633
Cs3 0.00019 0.00045 -0.00104
Cs4 0.00014 0.00045 0.00024
Cs5 -0.00022 -0.00053 -0.00034
Cs6 -0.00051 0.00203 0.00017
Cs7 -0.00028 0.00030 0.00052
Cs8 0.00045 0.00073 -0.00012

Cl19 moved by 0.01500 0.00000 0.00000
Li1 -0.00046 -0.00002 0.00036
Na1 0.00025 -0.00004 0.00038
Na2 -0.00066 -0.00122 -0.00038
Na3 0.00058 0.00059 -0.00037
Na4 0.00071 0.00029 0.00071
Na5 -0.00064 -0.00035 0.00036
Na6 0.00183 0.00290 0.00269
Na7 0.00349 0.00349 0.00344
Na8 -0.00053 -0.00072 0.00026
Cl1 0.00159 0.00016 -0.00055
Cl2 0.00013 -0.00010 -0.00032
Cl3 -0.00040 -0.00009 -0.00049
Cl4 -0.00043 0.00113 0.00052
Cl5 -0.00032 -0.00081 0.00012
Cl6 0.00077 0.00028 0.00042
Cl7 0.00068 0.00043 0.00040
Cl8 -0.00082 0.00056 -0.00106
Cl9 -0.00038 -0.00036 0.00029
Cl10 -0.00094 -0.00020 0.00031
Cl11 0.00023 0.00050 0.00071
Cl12 0.00101 0.00006 -0.00028
Cl13 -0.00127 0.00044 0.00050
Cl14 -0.00076 0.00017 -0.00093
Cl15 -0.00073 -0.00008 0.00021
Cl16 0.00489 0.00057 0.00325
Cl17 0.00513 0.00115 0.00250
Cl18 0.00025 -0.00149 -0.00076
Cl19 -0.03188 -0.00570 -0.00436
Cl20 0.00031 -0.00103 -0.00098
Cu1 0.00318 -0.00043 -0.00132
Ga1 -0.00017 0.00014 0.00002
Ag1 0.00016 -0.00051 -0.00077
Cs1 -0.00075 0.00033 -0.00001
Cs2 0.00264 -0.00161 0.00146
Cs3 -0.00063 -0.00045 -0.00082
Cs4 0.00056 0.00080 -0.00138
Cs5 0.00257 -0.00176 0.00146
Cs6 -0.00021 0.00044 -0.00034
Cs7 0.00516 0.00168 -0.00301
Cs8 0.00587 0.00088 -0.00227

Cl19 moved by -0.01500 0.00000 0.00000
Li1 0.00008 -0.00019 -0.00053
Na1 -0.00051 -0.00028 0.00017
Na2 -0.00028 -0.00132 0.00105
Na3 0.00021 0.00059 -0.00046
Na4 -0.00003 0.00023 0.00052
Na5 0.00077 0.00059 0.00039
Na6 -0.00193 -0.00328 -0.00158
Na7 -0.00231 -0.00412 -0.00360
Na8 0.00096 0.00042 0.00045
Cl1 -0.00039 -0.00033 -0.00057
Cl2 -0.00016 -0.00013 -0.00167
Cl3 0.00047 -0.00022 -0.00083
Cl4 0.00092 0.00070 0.00108
Cl5 -0.00059 -0.00034 0.00149
Cl6 0.00020 -0.00008 0.00001
Cl7 0.00053 -0.00004 -0.00028
Cl8 0.00007 0.00069 -0.00159
Cl9 -0.00021 -0.00028 0.00074
Cl10 -0.00030 -0.00026 -0.00059
Cl11 0.00007 0.00060 -0.00026
Cl12 -0.00106 -0.00051 -0.00011
Cl13 -0.00171 0.00047 0.00151
Cl14 0.00080 -0.00058 -0.00014
Cl15 0.00023 -0.00012 0.00008
Cl16 -0.00437 -0.00185 -0.00436
Cl17 -0.00524 -0.00085 -0.00296
Cl18 -0.00084 0.00150 0.00090
Cl19 0.03161 0.00630 0.00347
Cl20 -0.00142 0.00165 0.00106
Cu1 0.00303 -0.00065 -0.00173
Ga1 -0.00029 -0.00005 0.00456
Ag1 0.00051 -0.00061 -0.00034
Cs1 -0.00061 0.00060 -0.00039
Cs2 -0.00272 0.00189 -0.00056
Cs3 -0.00112 -0.00055 -0.00088
Cs4 0.00035 0.00070 -0.00086
Cs5 -0.00277 0.00174 -0.00097
Cs6 0.00006 0.00065 -0.00081
Cs7 -0.00614 -0.00166 0.00397
Cs8 -0.00588 -0.00103 0.00460

Cl19 moved by -0.00044 0.01499 0.00001
Li1 0.00000 -0.00001 -0.00100
Na1 -0.00016 -0.00199 0.00060
Na2 -0.00055 -0.00097 0.00015
Na3 0.00052 0.00115 0.00003
Na4 0.00018 -0.00186 0.00100
Na5 0.00020 -0.00065 0.00030
Na6 0.00214 0.01633 0.01172
Na7 0.00390 0.01095 0.00918
Na8 0.00035 -0.00083 0.00023
Cl1 0.00016 0.00086 -0.00071
Cl2 -0.00001 -0.00042 -0.00160
Cl3 0.00048 0.00217 -0.00021
Cl4 0.00050 0.00130 -0.00060
Cl5 -0.00049 -0.00088 0.00070
Cl6 0.00031 0.00038 0.00062
Cl7 0.00058 0.00025 0.00034
Cl8 -0.00037 -0.00018 -0.00052
Cl9 -0.00027 -0.00002 0.00088
Cl10 -0.00016 -0.00075 0.00085
Cl11 0.00003 0.00038 -0.00033
Cl12 -0.00045 0.00073 -0.00029
Cl13 -0.00134 0.00020 0.00079
Cl14 0.00041 0.00076 -0.00219
Cl15 0.00023 0.00240 0.00045
Cl16 0.00246 -0.00123 0.00108
Cl17 0.00198 -0.00119 0.00071
Cl18 -0.00213 0.00198 0.00137
Cl19 -0.00522 -0.04055 -0.02194
Cl20 -0.00259 0.00193 0.00174
Cu1 0.00319 0.00021 -0.00109
Ga1 -0.00054 0.00025 0.00124
Ag1 0.00028 -0.00020 -0.00047
Cs1 -0.00068 0.00020 -0.00016
Cs2 -0.00178 0.00308 -0.00026
Cs3 -0.00089 -0.00113 -0.00119
Cs4 0.00046 0.00027 -0.00127
Cs5 -0.00171 0.00242 -0.00061
Cs6 -0.00014 0.00027 -0.00053
Cs7 0.00075 0.00236 -0.00013
Cs8 0.00039 0.00205 0.00109

Cl19 moved by 0.00044 -0.01499 -0.00001
Li1 -0.00037 -0.00019 0.00083
Na1 -0.00009 0.00167 -0.00006
Na2 -0.00040 -0.00156 0.00053
Na3 0.00027 0.00004 -0.00085
Na4 0.00049 0.00237 0.00024
Na5 -0.00007 0.00088 0.00045
Na6 -0.00248 -0.01765 -0.01150
Na7 -0.00244 -0.01114 -0.00876
Na8 0.00008 0.00054 0.00048
Cl1 0.00105 -0.00102 -0.00041
Cl2 -0.00001 0.00019 -0.00039
Cl3 -0.00040 -0.00246 -0.00111
Cl4 -0.00002 0.00052 0.00223
Cl5 -0.00042 -0.00029 0.00088
Cl6 0.00065 -0.00019 -0.00019
Cl7 0.00063 0.00016 -0.00021
Cl8 -0.00038 0.00143 -0.00213
Cl9 -0.00032 -0.00062 0.00016
Cl10 -0.00109 0.00029 -0.00113
Cl11 0.00027 0.00072 0.00078
Cl12 0.00040 -0.00119 -0.00010
Cl13 -0.00165 0.00071 0.00123
Cl14 -0.00037 -0.00115 0.00108
Cl15 -0.00075 -0.00261 -0.00017
Cl16 -0.00183 0.00002 -0.00211
Cl17 -0.00218 0.00144 -0.00123
Cl18 0.00157 -0.00198 -0.00125
Cl19 0.00492 0.04162 0.02134
Cl20 0.00144 -0.00131 -0.00164
Cu1 0.00303 -0.00130 -0.00196
Ga1 0.00010 -0.00017 0.00331
Ag1 0.00039 -0.00091 -0.00064
Cs1 -0.00068 0.00072 -0.00024
Cs2 0.00171 -0.00278 0.00116
Cs3 -0.00086 0.00013 -0.00049
Cs4 0.00045 0.00122 -0.00098
Cs5 0.00150 -0.00245 0.00110
Cs6 -0.00001 0.00082 -0.00062
Cs7 -0.00137 -0.00225 0.00082
Cs8 -0.00076 -0.00228 0.00152

Cl19 moved by -0.00429 -0.00307 0.01404
Li1 -0.00001 -0.00034 -0.00073
Na1 -0.00021 0.00011 0.00091
Na2 -0.00074 -0.00135 -0.00024
Na3 0.00030 0.00092 -0.00172
Na4 0.00028 0.00064 0.00143
Na5 0.00035 0.00012 0.00102
Na6 0.00054 0.00650 0.00763
Na7 0.00233 0.00533 0.00760
Na8 0.00051 -0.00023 0.00093
Cl1 0.00058 -0.00079 -0.00115
Cl2 -0.00006 -0.00033 0.00000
Cl3 0.00022 -0.00011 -0.00136
Cl4 0.00028 -0.00009 0.00220
Cl5 -0.00065 -0.00042 0.00211
Cl6 0.00041 0.00021 0.00066
Cl7 0.00073 0.00053 0.00025
Cl8 0.00008 0.00083 0.00122
Cl9 -0.00034 -0.00029 0.00121
Cl10 0.00082 0.00035 0.00213
Cl11 0.00035 0.00050 0.00099
Cl12 -0.00004 -0.00090 -0.00088
Cl13 -0.00176 0.00027 0.00230
Cl14 -0.00004 -0.00171 0.00082
Cl15 -0.00006 -0.00020 -0.00070
Cl16 0.00079 -0.00007 -0.00136
Cl17 0.00017 0.00093 -0.00154
Cl18 -0.00111 0.00153 -0.00027
Cl19 0.00647 -0.00987 -0.03188
Cl20 -0.00156 0.00186 0.00005
Cu1 0.00338 -0.00019 -0.00282
Ga1 -0.00168 -0.00018 0.00222
Ag1 0.00047 -0.00055 -0.00110
Cs1 -0.00042 0.00068 -0.00115
Cs2 0.00070 -0.00068 0.00269
Cs3 -0.00091 -0.00064 -0.00157
Cs4 0.00025 0.00078 -0.00178
Cs5 0.00067 -0.00104 0.00259
Cs6 0.00011 0.00064 -0.00167
Cs7 -0.00583 -0.00160 0.00509
Cs8 -0.00534 -0.00114 0.00587

Cl19 moved by 0.00429 0.00307 -0.01404
Li1 -0.00036 0.00014 0.00056
Na1 -0.00005 -0.00042 -0.00036
Na2 -0.00021 -0.00119 0.00091
Na3 0.00049 0.00026 0.00090
Na4 0.00040 -0.00013 -0.00020
Na5 -0.00022 0.00011 -0.00027
Na6 -0.00075 -0.00711 -0.00657
Na7 -0.00100 -0.00578 -0.00768
Na8 -0.00008 -0.00005 -0.00021
Cl1 0.00062 0.00062 0.00003
Cl2 0.00004 0.00011 -0.00200
Cl3 -0.00015 -0.00019 0.00004
Cl4 0.00021 0.00190 -0.00058
Cl5 -0.00026 -0.00073 -0.00052
Cl6 0.00055 -0.00002 -0.00023
Cl7 0.00047 -0.00014 -0.00012
Cl8 -0.00082 0.00044 -0.00383
Cl9 -0.00024 -0.00035 -0.00018
Cl10 -0.00209 -0.00083 -0.00245
Cl11 -0.00004 0.00060 -0.00053
Cl12 0.00000 0.00045 0.00050
Cl13 -0.00123 0.00064 -0.00028
Cl14 0.00008 0.00133 -0.00191
Cl15 -0.00044 0.00000 0.00099
Cl16 -0.00014 -0.00116 0.00036
Cl17 -0.00039 -0.00066 0.00100
Cl18 0.00053 -0.00152 0.00042
Cl19 -0.00680 0.01049 0.03098
Cl20 0.00044 -0.00125 0.00001
Cu1 0.00284 -0.00089 -0.00024
Ga1 0.00125 0.00027 0.00232
Ag1 0.00019 -0.00056 -0.00001
Cs1 -0.00093 0.00024 0.00076
Cs2 -0.00087 0.00108 -0.00187
Cs3 -0.00084 -0.00035 -0.00012
Cs4 0.00065 0.00072 -0.00046
Cs5 -0.00079 0.00091 -0.00202
Cs6 -0.00027 0.00044 0.00052
Cs7 0.00484 0.00163 -0.00418
Cs8 0.00535 0.00098 -0.00349

Cl20 moved by 0.01500 0.00000 0.00000
Li1 0.00515 0.00016 -0.00445
Na1 0.00336 0.00466 -0.00076
Na2 -0.00143 -0.00198 0.00086
Na3 0.00034 0.00049 -0.00015
Na4 -0.00025 0.00010 0.00157
Na5 0.00020 0.00033 -0.00005
Na6 0.00005 -0.00008 0.00084
Na7 -0.00180 0.00133 -0.00004
Na8 -0.00139 0.00087 -0.00038
Cl1 0.00132 -0.00257 -0.00008
Cl2 0.00040 -0.00012 -0.00109
Cl3 0.00582 0.00275 -0.00139
Cl4 -0.00011 0.00119 0.00096
Cl5 -0.00080 0.00016 -0.00011
Cl6 0.00428 -0.00080 -0.00369
Cl7 0.00063 0.00012 0.00003
Cl8 0.00077 -0.00082 0.00017
Cl9 -0.00134 -0.00012 0.00151
Cl10 -0.00067 -0.00027 -0.00033
Cl11 0.00033 0.00068 0.00014
Cl12 0.00076 -0.00055 0.00081
Cl13 -0.00177 0.00036 0.00110
Cl14 0.00007 -0.00019 -0.00087
Cl15 -0.00072 0.00034 -0.00046
Cl16 0.00012 -0.00065 -0.00031
Cl17 0.00369 0.00208 -0.00002
Cl18 0.00000 -0.00002 -0.00006
Cl19 0.00072 -0.00168 -0.00167
Cl20 -0.02070 -0.00750 0.00883
Cu1 0.00347 -0.00006 -0.00171
Ga1 -0.00021 0.00015 0.00218
Ag1 0.00024 -0.00054 -0.00057
Cs1 -0.00019 0.00102 0.00034
Cs2 -0.00084 -0.00027 0.00030
Cs3 -0.00074 -0.00051 -0.00022
Cs4 -0.00059 0.00043 -0.00203
Cs5 0.00115 -0.00022 0.00052
Cs6 -0.00002 0.00057 -0.00090
Cs7 0.00131 0.00144 0.00007
Cs8 -0.00062 -0.00028 0.00111

Cl20 moved by -0.01500 0.00000 0.00000
Li1 -0.00549 -0.00037 0.00437
Na1 -0.00366 -0.00493 0.00130
Na2 0.00047 -0.00055 -0.00019
Na3 0.00044 0.00069 -0.00067
Na4 0.00093 0.00041 -0.00032
Na5 -0.00007 -0.00010 0.00080
Na6 -0.00020 -0.00036 0.00023
Na7 0.00328 -0.00205 -0.00015
Na8 0.00148 -0.00107 0.00106
Cl1 -0.00010 0.00242 -0.00104
Cl2 -0.00043 -0.00010 -0.00090
Cl3 -0.00565 -0.00298 0.00005
Cl4 0.00059 0.00063 0.00065
Cl5 -0.00010 -0.00131 0.00169
Cl6 -0.00336 0.00101 0.00419
Cl7 0.00057 0.00027 0.00010
Cl8 -0.00152 0.00205 -0.00278
Cl9 0.00075 -0.00052 -0.00050
Cl10 -0.00059 -0.00020 0.00004
Cl11 -0.00002 0.00042 0.00033
Cl12 -0.00081 0.00010 -0.00121
Cl13 -0.00122 0.00054 0.00092
Cl14 -0.00004 -0.00021 -0.00022
Cl15 0.00020 -0.00056 0.00076
Cl16 0.00050 -0.00058 -0.00072
Cl17 -0.00393 -0.00185 -0.00050
Cl18 -0.00058 0.00003 0.00020
Cl19 -0.00101 0.00231 0.00081
Cl20 0.01965 0.00800 -0.00882
Cu1 0.00275 -0.00101 -0.00135
Ga1 -0.00023 -0.00007 0.00238
Ag1 0.00043 -0.00058 -0.00053
Cs1 -0.00117 -0.00008 -0.00073
Cs2 0.00064 0.00069 0.00051
Cs3 -0.00101 -0.00048 -0.00147
Cs4 0.00151 0.00105 -0.00023
Cs5 -0.00122 0.00008 0.00009
Cs6 -0.00013 0.00052 -0.00024
Cs7 -0.00194 -0.00131 0.00062
Cs8 0.00027 0.00006 0.00149

Cl20 moved by -0.00044 0.01499 0.00001
Li1 0.00001 0.00447 -0.00116
Na1 0.00473 0.01859 -0.00284
Na2 -0.00068 -0.00092 0.00072
Na3 0.00031 0.00028 -0.00014
Na4 0.00011 0.00042 0.00116
Na5 0.00034 -0.00035 0.00113
Na6 -0.00015 -0.00122 0.00023
Na7 0.00180 0.00196 -0.00015
Na8 0.00100 0.00235 0.00052
Cl1 -0.00170 0.00543 -0.00113
Cl2 -0.00007 0.00045 -0.00096
Cl3 0.00257 -0.00022 -0.00101
Cl4 0.00015 0.00283 0.00125
Cl5 0.00022 -0.00010 -0.00127
Cl6 -0.00068 -0.00107 0.00142
Cl7 0.00061 0.00061 0.00013
Cl8 -0.00144 0.00142 -0.00258
Cl9 -0.00012 -0.00107 0.00266
Cl10 -0.00071 -0.00005 0.00003
Cl11 0.00025 0.00043 0.00017
Cl12 -0.00025 -0.00076 -0.00090
Cl13 -0.00142 0.00071 0.00105
Cl14 -0.00012 -0.00059 -0.00074
Cl15 0.00015 0.00085 -0.00149
Cl16 0.00037 -0.00023 0.00018
Cl17 0.00151 -0.00002 -0.00013
Cl18 -0.00029 0.00047 0.00003
Cl19 -0.00150 0.00196 0.00120
Cl20 -0.00791 -0.04270 0.00453
Cu1 0.00305 -0.00144 -0.00170
Ga1 -0.00016 -0.00034 0.00183
Ag1 0.00032 -0.00059 -0.00050
Cs1 -0.00022 -0.00111 -0.00131
Cs2 0.00007 -0.00104 0.00036
Cs3 -0.00085 -0.00017 -0.00071
Cs4 0.00001 0.00047 -0.00176
Cs5 -0.00029 0.00151 0.00137
Cs6 -0.00007 0.00090 -0.00022
Cs7 0.00108 0.00790 -0.00019
Cs8 -0.00005 -0.00003 0.00090

Cl20 moved by 0.00044 -0.01499 -0.00001
Li1 -0.00036 -0.00466 0.00091
Na1 -0.00453 -0.01753 0.00311
Na2 -0.00027 -0.00163 -0.00005
Na3 0.00048 0.00089 -0.00069
Na4 0.00056 0.00010 0.00007
Na5 -0.00021 0.00059 -0.00037
Na6 0.00000 0.00078 0.00084
Na7 -0.00052 -0.00264 -0.00003
Na8 -0.00062 -0.00261 0.00019
Cl1 0.00285 -0.00555 -0.00001
Cl2 0.00004 -0.00067 -0.00103
Cl3 -0.00250 -0.00010 -0.00031
Cl4 0.00035 -0.00101 0.00038
Cl5 -0.00113 -0.00106 0.00288
Cl6 0.00166 0.00125 -0.00101
Cl7 0.00060 -0.00022 -0.00001
Cl8 0.00070 -0.00016 -0.00005
Cl9 -0.00046 0.00041 -0.00164
Cl10 -0.00055 -0.00041 -0.00033
Cl11 0.00006 0.00067 0.00030
Cl12 0.00021 0.00030 0.00051
Cl13 -0.00157 0.00019 0.00098
Cl14 0.00016 0.00019 -0.00034
Cl15 -0.00065 -0.00106 0.00177
Cl16 0.00024 -0.00099 -0.00123
Cl17 -0.00170 0.00030 -0.00039
Cl18 -0.00029 -0.00047 0.00011
Cl19 0.00123 -0.00131 -0.00206
Cl20 0.00640 0.04256 -0.00405
Cu1 0.00317 0.00035 -0.00137
Ga1 -0.00027 0.00042 0.00274
Ag1 0.00035 -0.00053 -0.00061
Cs1 -0.00113 0.00204 0.00089
Cs2 -0.00027 0.00146 0.00045
Cs3 -0.00090 -0.00082 -0.00097
Cs4 0.00090 0.00103 -0.00049
Cs5 0.00021 -0.00165 -0.00079
Cs6 -0.00008 0.00018 -0.00092
Cs7 -0.00184 -0.00846 0.00090
Cs8 -0.00030 -0.00019 0.00169

Cl20 moved by -0.00429 -0.00307 0.01404
Li1 -0.00648 -0.00196 0.01997
Na1 -0.00289 -0.00748 0.00409
Na2 0.00033 -0.00056 0.00019
Na3 0.00076 0.00086 -0.00171
Na4 0.00088 0.00063 0.00006
Na5 -0.00038 0.00072 0.00010
Na6 0.00001 0.00003 0.00009
Na7 0.00156 -0.00147 0.00266
Na8 0.00015 -0.00096 0.00349
Cl1 0.00112 -0.00121 -0.00187
Cl2 -0.00038 -0.00027 -0.00085
Cl3 -0.00309 -0.00145 -0.00201
Cl4 0.00040 0.00055 0.00000
Cl5 -0.00136 -0.00301 0.00337
Cl6 -0.00377 0.00124 0.00289
Cl7 0.00067 0.00043 0.00065
Cl8 0.00053 -0.00021 -0.00104
Cl9 0.00051 0.00101 0.00493
Cl10 -0.00068 -0.00012 0.00046
Cl11 0.00018 0.00021 0.00176
Cl12 0.00096 -0.00054 0.00041
Cl13 -0.00119 0.00035 0.00143
Cl14 -0.00063 -0.00038 0.00081
Cl15 -0.00071 -0.00201 0.00178
Cl16 0.00053 -0.00040 0.00012
Cl17 -0.00126 -0.00019 -0.00170
Cl18 -0.00053 -0.00016 0.00047
Cl19 -0.00107 0.00213 -0.00032
Cl20 0.01532 0.01556 -0.04316
Cu1 0.00308 0.00008 -0.00148
Ga1 -0.00030 -0.00011 0.00138
Ag1 0.00021 -0.00061 -0.00084
Cs1 -0.00034 -0.00073 -0.00029
Cs2 0.00012 0.00062 0.00109
Cs3 -0.00031 -0.00029 -0.00272
Cs4 0.00013 0.00012 -0.00078
Cs5 -0.00019 0.00063 0.00535
Cs6 -0.00055 0.00101 -0.00197
Cs7 -0.00121 -0.00164 0.00223
Cs8 -0.00013 -0.00041 0.00096

Cl20 moved by 0.00429 0.00307 -0.01404
Li1 0.00553 0.00162 -0.01829
Na1 0.00268 0.00740 -0.00351
Na2 -0.00127 -0.00198 0.00050
Na3 0.00002 0.00033 0.00089
Na4 -0.00022 -0.00011 0.00117
Na5 0.00051 -0.00049 0.00064
Na6 -0.00017 -0.00048 0.00097
Na7 -0.00028 0.00080 -0.00284
Na8 0.00025 0.00067 -0.00277
Cl1 0.00010 0.00102 0.00076
Cl2 0.00036 0.00005 -0.00116
Cl3 0.00316 0.00115 0.00072
Cl4 0.00008 0.00127 0.00161
Cl5 0.00044 0.00183 -0.00175
Cl6 0.00469 -0.00103 -0.00243
Cl7 0.00054 -0.00004 -0.00053
Cl8 -0.00128 0.00146 -0.00160
Cl9 -0.00109 -0.00163 -0.00386
Cl10 -0.00058 -0.00035 -0.00075
Cl11 0.00012 0.00089 -0.00132
Cl12 -0.00101 0.00009 -0.00079
Cl13 -0.00179 0.00056 0.00059
Cl14 0.00068 -0.00001 -0.00189
Cl15 0.00020 0.00182 -0.00150
Cl16 0.00008 -0.00084 -0.00115
Cl17 0.00108 0.00047 0.00118
Cl18 -0.00005 0.00017 -0.00032
Cl19 0.00078 -0.00147 -0.00051
Cl20 -0.01591 -0.01497 0.04169
Cu1 0.00314 -0.00116 -0.00157
Ga1 -0.00013 0.00020 0.00317
Ag1 0.00046 -0.00051 -0.00026
Cs1 -0.00102 0.00166 -0.00009
Cs2 -0.00032 -0.00020 -0.00028
Cs3 -0.00144 -0.00071 0.00103
Cs4 0.00079 0.00138 -0.00146
Cs5 0.00010 -0.00087 -0.00520
Cs6 0.00040 0.00008 0.00083
Cs7 0.00057 0.00174 -0.00155
Cs8 -0.00022 0.00019 0.00163

Cu1 moved by 0.01500 0.00000 0.00000
Li1 -0.00057 -0.00076 0.00034
Na1 0.00020 0.00003 0.00042
Na2 0.00128 -0.00017 0.00049
Na3 0.00156 0.00102 -0.00054
Na4 0.00032 0.00021 0.00049
Na5 0.00005 0.00011 0.00035
Na6 -0.00005 -0.00024 0.00046
Na7 0.00088 0.00001 -0.00122
Na8 0.00021 -0.00011 0.00034
Cl1 0.00055 -0.00006 -0.00050
Cl2 -0.00216 0.00035 -0.00222
Cl3 0.00021 -0.00053 -0.00057
Cl4 0.00399 0.00114 0.00556
Cl5 -0.00231 0.00052 0.00094
Cl6 0.00010 0.00032 0.00008
Cl7 0.00057 0.00049 0.00002
Cl8 0.01132 0.02167 -0.00676
Cl9 0.00005 -0.00044 0.00024
Cl10 -0.00063 -0.00027 -0.00019
Cl11 0.00063 0.00089 0.00029
Cl12 0.00005 -0.00017 -0.00010
Cl13 0.01427 0.00679 -0.02346
Cl14 -0.00012 -0.00008 -0.00030
Cl15 -0.00031 -0.00011 0.00018
Cl16 0.00029 -0.00065 -0.00074
Cl17 -0.00047 0.00000 0.00006
Cl18 -0.00028 -0.00006 0.00029
Cl19 -0.00008 0.00041 -0.00010
Cl20 -0.00020 0.00026 0.00010
Cu1 -0.03100 -0.02914 0.01969
Ga1 0.00048 -0.00088 0.00311
Ag1 0.00096 -0.00090 0.00328
Cs1 0.00117 0.00176 0.00014
Cs2 -0.00009 -0.00023 -0.00062
Cs3 -0.00068 -0.00064 -0.00097
Cs4 0.00023 0.00018 -0.00104
Cs5 0.00001 -0.00006 0.00027
Cs6 -0.00090 -0.00026 -0.00050
Cs7 0.00064 -0.00029 0.00205
Cs8 -0.00017 -0.00011 0.00065

Cu1 moved by -0.01500 0.00000 0.00000
Li1 0.00021 0.00058 -0.00052
Na1 -0.00046 -0.00033 0.00014
Na2 -0.00226 -0.00233 0.00017
Na3 -0.00075 0.00016 -0.00025
Na4 0.00035 0.00030 0.00075
Na5 0.00008 0.00013 0.00041
Na6 -0.00010 -0.00020 0.00061
Na7 0.00036 -0.00067 0.00107
Na8 0.00022 -0.00019 0.00038
Cl1 0.00065 -0.00010 -0.00061
Cl2 0.00202 -0.00055 0.00022
Cl3 -0.00013 0.00023 -0.00076
Cl4 -0.00345 0.00088 -0.00380
Cl5 0.00144 -0.00172 0.00063
Cl6 0.00087 -0.00014 0.00035
Cl7 0.00064 -0.00008 0.00010
Cl8 -0.01224 -0.01996 0.00401
Cl9 -0.00064 -0.00020 0.00080
Cl10 -0.00064 -0.00020 -0.00011
Cl11 -0.00031 0.00021 0.00016
Cl12 -0.00009 -0.00029 -0.00029
Cl13 -0.01717 -0.00606 0.02625
Cl14 0.00015 -0.00031 -0.00078
Cl15 -0.00021 -0.00010 0.00011
Cl16 0.00033 -0.00059 -0.00031
Cl17 0.00029 0.00026 -0.00058
Cl18 -0.00029 0.00007 -0.00015
Cl19 -0.00022 0.00025 -0.00075
Cl20 -0.00092 0.00035 -0.00003
Cu1 0.03724 0.02772 -0.02381
Ga1 -0.00090 0.00093 0.00147
Ag1 -0.00019 -0.00030 -0.00406
Cs1 -0.00254 -0.00088 -0.00053
Cs2 -0.00012 0.00065 0.00141
Cs3 -0.00107 -0.00035 -0.00071
Cs4 0.00066 0.00128 -0.00121
Cs5 -0.00009 -0.00009 0.00032
Cs6 0.00075 0.00134 -0.00065
Cs7 -0.00128 0.00039 -0.00139
Cs8 -0.00018 -0.00011 0.00194

Cu1 moved by -0.00044 0.01499 0.00001
Li1 -0.00071 0.00079 -0.00015
Na1 0.00033 0.00210 0.00152
Na2 0.00232 -0.00193 0.00077
Na3 0.00062 -0.00015 -0.00023
Na4 0.00023 0.00042 0.00075
Na5 0.00013 0.00020 0.00067
Na6 -0.00012 -0.00043 0.00074
Na7 0.00066 0.00096 -0.00335
Na8 0.00020 0.00050 0.00017
Cl1 -0.00022 -0.00044 -0.00101
Cl2 0.00115 0.00064 -0.00067
Cl3 0.00046 -0.00154 -0.00059
Cl4 -0.00023 0.01361 0.01756
Cl5 0.00054 -0.00022 0.00044
Cl6 0.00010 -0.00105 0.00018
Cl7 0.00056 -0.00023 0.00002
Cl8 0.01888 0.05974 -0.02243
Cl9 -0.00009 -0.00182 0.00044
Cl10 -0.00072 -0.00030 0.00006
Cl11 0.00012 0.00147 -0.00041
Cl12 -0.00003 -0.00042 -0.00037
Cl13 0.00753 0.00447 -0.02348
Cl14 0.00002 0.00005 -0.00063
Cl15 -0.00027 -0.00036 -0.00037
Cl16 0.00032 -0.00053 -0.00048
Cl17 -0.00112 0.00050 0.00089
Cl18 -0.00027 -0.00006 -0.00015
Cl19 -0.00004 0.00108 0.00013
Cl20 -0.00010 -0.00057 0.00065
Cu1 -0.02525 -0.08007 0.02715
Ga1 -0.00021 0.00057 0.00198
Ag1 -0.00180 -0.00051 -0.00127
Cs1 0.00066 0.00127 -0.00088
Cs2 -0.00101 -0.00088 0.00092
Cs3 -0.00091 -0.00017 -0.00048
Cs4 -0.00052 0.00346 -0.00162
Cs5 -0.00001 -0.00004 0.00021
Cs6 -0.00058 0.00205 0.00286
Cs7 -0.00042 -0.00193 -0.00047
Cs8 -0.00019 -0.00023 0.00094

Cu1 moved by 0.00044 -0.01499 -0.00001
Li1 0.00034 -0.00098 -0.00002
Na1 -0.00059 -0.00242 -0.00096
Na2 -0.00330 -0.00060 -0.00011
Na3 0.00016 0.00134 -0.00060
Na4 0.00045 0.00010 0.00050
Na5 -0.00001 0.00003 0.00008
Na6 -0.00003 -0.00001 0.00033
Na7 0.00057 -0.00161 0.00322
Na8 0.00022 -0.00080 0.00055
Cl1 0.00143 0.00028 -0.00011
Cl2 -0.00119 -0.00089 -0.00128
Cl3 -0.00038 0.00125 -0.00074
Cl4 0.00057 -0.01261 -0.01727
Cl5 -0.00147 -0.00096 0.00117
Cl6 0.00088 0.00125 0.00025
Cl7 0.00065 0.00064 0.00010
Cl8 -0.01769 -0.05377 0.01791
Cl9 -0.00050 0.00119 0.00061
Cl10 -0.00054 -0.00016 -0.00036
Cl11 0.00017 -0.00039 0.00088
Cl12 -0.00001 -0.00004 -0.00002
Cl13 -0.01043 -0.00307 0.02558
Cl14 0.00002 -0.00046 -0.00046
Cl15 -0.00024 0.00016 0.00066
Cl16 0.00030 -0.00070 -0.00057
Cl17 0.00094 -0.00023 -0.00142
Cl18 -0.00030 0.00007 0.00029
Cl19 -0.00025 -0.00043 -0.00099
Cl20 -0.00103 0.00118 -0.00058
Cu1 0.02960 0.07460 -0.02722
Ga1 -0.00022 -0.00052 0.00260
Ag1 0.00252 -0.00059 0.00018
Cs1 -0.00204 -0.00037 0.00047
Cs2 0.00080 0.00131 -0.00010
Cs3 -0.00084 -0.00082 -0.00122
Cs4 0.00145 -0.00203 -0.00064
Cs5 -0.00007 -0.00011 0.00038
Cs6 0.00043 -0.00087 -0.00394
Cs7 -0.00022 0.00204 0.00117
Cs8 -0.00016 0.00001 0.00168

Cu1 moved by -0.00429 -0.00307 0.01404
Li1 0.00013 0.00017 -0.00064
Na1 0.00034 0.00096 0.00141
Na2 -0.00222 -0.00139 -0.00020
Na3 -0.00165 0.00125 -0.00063
Na4 0.00030 0.00042 0.00129
Na5 0.00013 0.00003 0.00086
Na6 -0.00007 -0.00037 0.00131
Na7 0.00045 -0.00081 0.00119
Na8 0.00014 -0.00011 0.00054
Cl1 0.00017 -0.00028 -0.00082
Cl2 0.00101 -0.00027 -0.00014
Cl3 0.00044 -0.00047 -0.00117
Cl4 0.00235 0.01305 0.00884
Cl5 -0.00001 -0.00132 0.00192
Cl6 0.00096 0.00015 0.00056
Cl7 0.00069 0.00116 0.00012
Cl8 -0.01361 -0.04069 0.00799
Cl9 -0.00054 -0.00006 0.00138
Cl10 -0.00038 0.00024 -0.00050
Cl11 0.00056 0.00049 0.00100
Cl12 -0.00012 -0.00047 -0.00074
Cl13 -0.03519 -0.02264 0.06204
Cl14 0.00049 -0.00103 -0.00142
Cl15 -0.00026 -0.00020 -0.00056
Cl16 0.00022 -0.00040 -0.00173
Cl17 0.00028 0.00033 -0.00095
Cl18 -0.00022 0.00027 -0.00062
Cl19 0.00001 0.00056 -0.00176
Cl20 -0.00093 0.00034 -0.00015
Cu1 0.04028 0.05025 -0.08329
Ga1 -0.00051 -0.00091 0.00349
Ag1 0.00853 -0.00061 0.00056
Cs1 -0.00155 -0.00068 -0.00230
Cs2 -0.00106 0.00026 0.00148
Cs3 -0.00099 -0.00050 -0.00097
Cs4 0.00030 0.00073 -0.00248
Cs5 -0.00005 0.00003 0.00088
Cs6 0.00060 0.00323 -0.00020
Cs7 0.00108 -0.00054 0.00103
Cs8 -0.00013 -0.00014 0.00338

Cu1 moved by 0.00429 0.00307 -0.01404
Li1 -0.00051 -0.00037 0.00048
Na1 -0.00061 -0.00128 -0.00087
Na2 0.00129 -0.00114 0.00087
Na3 0.00245 -0.00008 -0.00018
Na4 0.00038 0.00009 -0.00006
Na5 -0.00001 0.00021 -0.00012
Na6 -0.00008 -0.00006 -0.00025
Na7 0.00079 0.00017 -0.00138
Na8 0.00029 -0.00019 0.00018
Cl1 0.00104 0.00012 -0.00029
Cl2 -0.00105 0.00005 -0.00184
Cl3 -0.00038 0.00017 -0.00014
Cl4 -0.00204 -0.01179 -0.00735
Cl5 -0.00092 0.00017 -0.00034
Cl6 0.00000 0.00004 -0.00014
Cl7 0.00051 -0.00077 0.00000
Cl8 0.01326 0.04359 -0.01041
Cl9 -0.00004 -0.00058 -0.00036
Cl10 -0.00086 -0.00071 0.00020
Cl11 -0.00025 0.00061 -0.00055
Cl12 0.00008 0.00002 0.00036
Cl13 0.02947 0.02140 -0.05413
Cl14 -0.00046 0.00064 0.00035
Cl15 -0.00025 -0.00001 0.00087
Cl16 0.00040 -0.00084 0.00072
Cl17 -0.00047 -0.00006 0.00044
Cl18 -0.00036 -0.00027 0.00077
Cl19 -0.00030 0.00009 0.00094
Cl20 -0.00019 0.00027 0.00022
Cu1 -0.03165 -0.05025 0.07404
Ga1 0.00009 0.00100 0.00107
Ag1 -0.00774 -0.00057 -0.00150
Cs1 0.00016 0.00159 0.00191
Cs2 0.00087 0.00017 -0.00069
Cs3 -0.00076 -0.00050 -0.00072
Cs4 0.00061 0.00076 0.00025
Cs5 -0.00003 -0.00019 -0.00031
Cs6 -0.00077 -0.00208 -0.00089
Cs7 -0.00175 0.00065 -0.00035
Cs8 -0.00022 -0.00008 -0.00081

Ga1 moved by 0.01500 0.00000 0.00000
Li1 -0.00010 -0.00017 -0.00014
Na1 -0.00003 -0.00012 0.00040
Na2 -0.00083 -0.00169 0.00084
Na3 -0.00049 0.00594 -0.00321
Na4 0.00062 0.00038 0.00099
Na5 0.00007 0.00105 -0.00119
Na6 0.00142 -0.00318 0.00720
Na7 0.00074 -0.00015 0.00031
Na8 0.00014 -0.00016 0.00024
Cl1 0.00072 -0.00024 -0.00007
Cl2 0.00316 -0.00029 -0.00462
Cl3 -0.00003 -0.00024 -0.00104
Cl4 -0.00027 0.00079 0.00077
Cl5 -0.00040 -0.00066 0.00125
Cl6 0.00100 0.00053 0.00050
Cl7 0.00951 0.00242 0.00047
Cl8 -0.00058 0.00078 -0.00166
Cl9 -0.00142 -0.00005 0.00051
Cl10 0.03604 -0.00786 0.00435
Cl11 0.00239 0.00424 0.00043
Cl12 -0.00023 -0.00030 0.00009
Cl13 -0.00026 -0.00089 0.00279
Cl14 -0.00074 -0.00152 -0.00106
Cl15 0.00035 0.00048 -0.00031
Cl16 0.00901 -0.00164 0.00209
Cl17 -0.00016 0.00022 -0.00035
Cl18 -0.00294 0.00024 -0.00010
Cl19 -0.00008 0.00001 -0.00205
Cl20 -0.00055 0.00036 -0.00004
Cu1 0.00380 -0.00051 -0.00163
Ga1 -0.06602 0.02297 -0.01825
Ag1 0.00308 -0.01912 0.01489
Cs1 0.00018 0.00054 -0.00337
Cs2 0.00007 0.00013 0.00087
Cs3 -0.00149 -0.00417 -0.00136
Cs4 -0.00008 0.00148 0.00111
Cs5 -0.00166 0.00112 0.00069
Cs6 0.00140 0.00076 -0.00058
Cs7 -0.00042 -0.00005 0.00019
Cs8 0.00506 -0.00145 0.00005

Ga1 moved by -0.01500 0.00000 0.00000
Li1 -0.00028 -0.00003 -0.00003
Na1 -0.00023 -0.00020 0.00015
Na2 -0.00012 -0.00084 -0.00016
Na3 0.00127 -0.00469 0.00235
Na4 0.00005 0.00013 0.00026
Na5 0.00008 -0.00077 0.00191
Na6 -0.00158 0.00269 -0.00603
Na7 0.00050 -0.00050 -0.00048
Na8 0.00029 -0.00013 0.00048
Cl1 0.00048 0.00007 -0.00103
Cl2 -0.00318 0.00006 0.00263
Cl3 0.00010 -0.00007 -0.00028
Cl4 0.00075 0.00104 0.00085
Cl5 -0.00051 -0.00051 0.00036
Cl6 -0.00003 -0.00033 -0.00006
Cl7 -0.00820 -0.00175 -0.00034
Cl8 -0.00017 0.00046 -0.00097
Cl9 0.00082 -0.00057 0.00053
Cl10 -0.03419 0.00734 -0.00475
Cl11 -0.00207 -0.00315 0.00003
Cl12 0.00018 -0.00016 -0.00048
Cl13 -0.00281 0.00180 -0.00077
Cl14 0.00077 0.00110 -0.00003
Cl15 -0.00083 -0.00069 0.00060
Cl16 -0.00836 0.00043 -0.00335
Cl17 -0.00003 0.00005 -0.00017
Cl18 0.00235 -0.00020 0.00022
Cl19 -0.00020 0.00064 0.00118
Cl20 -0.00057 0.00025 0.00012
Cu1 0.00242 -0.00056 -0.00143
Ga1 0.06210 -0.02317 0.02307
Ag1 -0.00211 0.01799 -0.01600
Cs1 -0.00153 0.00039 0.00293
Cs2 -0.00027 0.00029 -0.00006
Cs3 -0.00028 0.00314 -0.00034
Cs4 0.00101 0.00000 -0.00333
Cs5 0.00155 -0.00128 -0.00010
Cs6 -0.00153 0.00034 -0.00056
Cs7 -0.00023 0.00014 0.00048
Cs8 -0.00543 0.00128 0.00260

Ga1 moved by -0.00044 0.01499 0.00001
Li1 -0.00029 0.00065 0.00025
Na1 -0.00002 -0.00038 -0.00047
Na2 -0.00019 0.00031 0.00024
Na3 0.00170 0.00198 -0.00032
Na4 0.00023 0.00088 0.00035
Na5 0.00110 0.00123 -0.00644
Na6 -0.00147 -0.00209 -0.00042
Na7 0.00065 0.00012 -0.00029
Na8 0.00014 -0.00004 0.00031
Cl1 0.00060 0.00052 0.00007
Cl2 -0.00246 -0.00011 0.00227
Cl3 0.00007 -0.00029 -0.00049
Cl4 0.00017 0.00175 0.00154
Cl5 -0.00054 -0.00192 0.00066
Cl6 0.00094 -0.00012 -0.00086
Cl7 0.00245 0.07016 0.00023
Cl8 -0.00031 -0.00079 -0.00094
Cl9 -0.00101 0.00003 -0.00079
Cl10 -0.00828 0.00974 -0.00173
Cl11 0.00024 -0.00080 -0.00111
Cl12 -0.00023 -0.00191 0.00057
Cl13 0.00089 0.00003 0.00016
Cl14 -0.00037 -0.00170 -0.00057
Cl15 0.00085 -0.00117 0.00219
Cl16 -0.00079 0.01068 -0.00956
Cl17 -0.00022 -0.00033 -0.00011
Cl18 -0.00184 0.00112 0.00117
Cl19 -0.00005 0.00056 -0.00053
Cl20 -0.00045 -0.00007 -0.00018
Cu1 0.00218 -0.00002 -0.00271
Ga1 0.02547 -0.14183 0.04659
Ag1 -0.01454 0.04670 -0.03712
Cs1 -0.00053 -0.00101 -0.00049
Cs2 -0.00017 -0.00024 -0.00069
Cs3 -0.00470 0.00143 0.00019
Cs4 0.00120 -0.00210 0.00276
Cs5 0.00057 0.00332 0.00253
Cs6 0.00140 0.00525 0.00078
Cs7 -0.00040 0.00029 -0.00012
Cs8 -0.00201 0.00018 0.00309

Ga1 moved by 0.00044 -0.01499 -0.00001
Li1 -0.00008 -0.00085 -0.00042
Na1 -0.00024 0.00007 0.00102
Na2 -0.00075 -0.00284 0.00042
Na3 -0.00088 -0.00082 -0.00050
Na4 0.00045 -0.00036 0.00089
Na5 -0.00098 -0.00098 0.00726
Na6 0.00129 0.00170 0.00147
Na7 0.00058 -0.00077 0.00011
Na8 0.00029 -0.00025 0.00041
Cl1 0.00060 -0.00069 -0.00118
Cl2 0.00239 -0.00011 -0.00422
Cl3 0.00000 -0.00001 -0.00083
Cl4 0.00032 0.00008 0.00009
Cl5 -0.00037 0.00076 0.00095
Cl6 0.00002 0.00031 0.00130
Cl7 -0.00187 -0.07538 -0.00063
Cl8 -0.00044 0.00204 -0.00168
Cl9 0.00043 -0.00067 0.00183
Cl10 0.00695 -0.01015 0.00143
Cl11 0.00008 0.00196 0.00155
Cl12 0.00019 0.00146 -0.00097
Cl13 -0.00384 0.00088 0.00184
Cl14 0.00041 0.00131 -0.00052
Cl15 -0.00138 0.00096 -0.00192
Cl16 0.00140 -0.01186 0.00832
Cl17 0.00003 0.00060 -0.00040
Cl18 0.00127 -0.00114 -0.00103
Cl19 -0.00023 0.00011 -0.00029
Cl20 -0.00067 0.00068 0.00025
Cu1 0.00403 -0.00105 -0.00035
Ga1 -0.02442 0.14570 -0.03949
Ag1 0.01438 -0.04619 0.03411
Cs1 -0.00083 0.00193 0.00011
Cs2 -0.00003 0.00067 0.00148
Cs3 0.00298 -0.00242 -0.00189
Cs4 -0.00029 0.00360 -0.00501
Cs5 -0.00063 -0.00346 -0.00189
Cs6 -0.00156 -0.00416 -0.00192
Cs7 -0.00025 -0.00020 0.00078
Cs8 0.00166 -0.00044 -0.00050

Ga1 moved by -0.00429 -0.00307 0.01404
Li1 -0.00027 -0.00009 0.00090
Na1 0.00034 -0.00025 0.00133
Na2 -0.00080 -0.00184 0.00169
Na3 -0.00077 -0.00197 0.00022
Na4 0.00053 -0.00032 0.00034
Na5 -0.00144 -0.00649 0.00080
Na6 0.00543 -0.00033 -0.00238
Na7 0.00061 -0.00002 0.00098
Na8 -0.00002 -0.00021 0.00095
Cl1 0.00076 0.00132 -0.00285
Cl2 -0.00121 -0.00082 0.00072
Cl3 0.00003 -0.00018 -0.00151
Cl4 -0.00003 0.00090 -0.00099
Cl5 -0.00024 -0.00017 -0.00063
Cl6 0.00069 -0.00034 -0.00080
Cl7 -0.00237 -0.01385 0.00942
Cl8 -0.00051 0.00146 -0.00264
Cl9 -0.00033 -0.00076 0.00025
Cl10 -0.00634 -0.00116 0.00734
Cl11 0.00200 0.00286 0.00091
Cl12 0.00035 -0.00004 0.00048
Cl13 -0.00310 0.00013 0.00068
Cl14 0.00030 0.00032 0.00118
Cl15 -0.00153 0.00164 0.00042
Cl16 0.00158 -0.01261 0.05466
Cl17 0.00065 -0.00051 -0.00168
Cl18 0.00223 0.00052 0.00104
Cl19 -0.00232 -0.00066 -0.00085
Cl20 -0.00068 -0.00007 -0.00092
Cu1 0.00386 -0.00092 0.00013
Ga1 -0.00580 0.06187 -0.10561
Ag1 0.01252 -0.03671 0.02970
Cs1 -0.00138 0.00080 0.00226
Cs2 -0.00095 -0.00015 0.00230
Cs3 -0.00091 0.00054 -0.00184
Cs4 0.00182 0.00326 0.00317
Cs5 0.00090 0.00263 -0.00193
Cs6 0.00036 -0.00088 -0.00128
Cs7 0.00036 0.00075 0.00499
Cs8 -0.00430 0.00235 -0.00094

Ga1 moved by 0.00429 0.00307 -0.01404
Li1 -0.00010 -0.00011 -0.00106
Na1 -0.00060 -0.00007 -0.00078
Na2 -0.00015 -0.00069 -0.00102
Na3 0.00157 0.00315 -0.00103
Na4 0.00015 0.00083 0.00089
Na5 0.00156 0.00665 -0.00006
Na6 -0.00555 -0.00013 0.00343
Na7 0.00063 -0.00063 -0.00116
Na8 0.00045 -0.00009 -0.00023
Cl1 0.00045 -0.00148 0.00172
Cl2 0.00123 0.00062 -0.00280
Cl3 0.00005 -0.00012 0.00020
Cl4 0.00052 0.00093 0.00261
Cl5 -0.00068 -0.00099 0.00221
Cl6 0.00028 0.00053 0.00123
Cl7 0.00365 0.01446 -0.00932
Cl8 -0.00024 -0.00022 0.00000
Cl9 -0.00026 0.00012 0.00077
Cl10 0.00526 0.00075 -0.00763
Cl11 -0.00172 -0.00180 -0.00045
Cl12 -0.00040 -0.00041 -0.00085
Cl13 0.00016 0.00078 0.00134
Cl14 -0.00026 -0.00073 -0.00226
Cl15 0.00102 -0.00184 -0.00011
Cl16 -0.00085 0.01098 -0.05145
Cl17 -0.00083 0.00078 0.00116
Cl18 -0.00279 -0.00050 -0.00088
Cl19 0.00200 0.00131 0.00001
Cl20 -0.00044 0.00067 0.00099
Cu1 0.00235 -0.00015 -0.00319
Ga1 0.00577 -0.06311 0.10690
Ag1 -0.01265 0.03713 -0.03161
Cs1 0.00004 0.00012 -0.00265
Cs2 0.00074 0.00057 -0.00149
Cs3 -0.00086 -0.00151 0.00015
Cs4 -0.00094 -0.00182 -0.00546
Cs5 -0.00098 -0.00278 0.00249
Cs6 -0.00051 0.00200 0.00015
Cs7 -0.00100 -0.00064 -0.00427
Cs8 0.00392 -0.00255 0.00352

Ag1 moved by 0.01500 0.00000 0.00000
Li1 0.00001 -0.00010 0.00003
Na1 0.00002 0.00006 0.00059
Na2 -0.00026 0.00066 -0.00121
Na3 0.00660 0.00015 0.00038
Na4 0.00038 0.00017 0.00053
Na5 -0.00011 0.00001 0.00052
Na6 0.00015 -0.00007 0.00043
Na7 0.00055 -0.00038 0.00009
Na8 0.00022 -0.00017 0.00029
Cl1 0.00026 0.00010 -0.00057
Cl2 0.00736 0.00040 -0.01395
Cl3 0.00020 -0.00010 -0.00071
Cl4 0.00075 0.00025 -0.00061
Cl5 -0.00220 -0.00024 0.00052
Cl6 0.00025 -0.00009 0.00038
Cl7 0.00035 0.00176 0.00042
Cl8 0.00094 0.00045 -0.00125
Cl9 -0.00055 -0.00059 0.00033
Cl10 0.00144 -0.00190 0.00101
Cl11 0.00561 0.01342 0.00137
Cl12 0.00025 0.00000 -0.00007
Cl13 0.01428 0.00059 0.00033
Cl14 -0.00099 0.00044 -0.00024
Cl15 -0.00045 -0.00014 -0.00007
Cl16 -0.00003 -0.00060 -0.00249
Cl17 0.00000 -0.00016 0.00014
Cl18 -0.00026 -0.00021 0.00041
Cl19 -0.00032 0.00027 -0.00034
Cl20 -0.00065 0.00028 -0.00013
Cu1 0.00362 -0.00263 0.00665
Ga1 0.00230 -0.01433 0.01336
Ag1 -0.03948 0.00314 -0.00453
Cs1 0.00170 0.00067 0.00082
Cs2 -0.00073 0.00016 -0.00049
Cs3 0.00010 0.00018 -0.00087
Cs4 -0.00098 0.00074 -0.00080
Cs5 0.00008 -0.00030 0.00096
Cs6 -0.00078 -0.00206 -0.00104
Cs7 0.00031 0.00002 0.00060
Cs8 0.00005 0.00016 -0.00080

Ag1 moved by -0.01500 0.00000 0.00000
Li1 -0.00038 -0.00010 -0.00020
Na1 -0.00028 -0.00038 -0.00004
Na2 -0.00070 -0.00319 0.00188
Na3 -0.00573 0.00106 -0.00119
Na4 0.00029 0.00035 0.00071
Na5 0.00024 0.00022 0.00023
Na6 -0.00031 -0.00037 0.00064
Na7 0.00069 -0.00027 -0.00026
Na8 0.00021 -0.00012 0.00043
Cl1 0.00094 -0.00026 -0.00054
Cl2 -0.00717 -0.00066 0.01139
Cl3 -0.00012 -0.00020 -0.00061
Cl4 -0.00027 0.00158 0.00224
Cl5 0.00129 -0.00094 0.00108
Cl6 0.00072 0.00029 0.00005
Cl7 0.00084 -0.00137 -0.00029
Cl8 -0.00169 0.00083 -0.00140
Cl9 -0.00003 -0.00005 0.00071
Cl10 -0.00259 0.00141 -0.00129
Cl11 -0.00525 -0.01197 -0.00084
Cl12 -0.00030 -0.00045 -0.00032
Cl13 -0.01888 0.00024 0.00168
Cl14 0.00104 -0.00084 -0.00085
Cl15 -0.00006 -0.00007 0.00036
Cl16 0.00064 -0.00064 0.00147
Cl17 -0.00019 0.00043 -0.00066
Cl18 -0.00032 0.00022 -0.00027
Cl19 0.00003 0.00039 -0.00051
Cl20 -0.00047 0.00032 0.00020
Cu1 0.00246 0.00167 -0.01014
Ga1 -0.00290 0.01442 -0.00879
Ag1 0.04162 -0.00466 0.00425
Cs1 -0.00305 0.00025 -0.00122
Cs2 0.00052 0.00026 0.00130
Cs3 -0.00186 -0.00117 -0.00082
Cs4 0.00189 0.00077 -0.00144
Cs5 -0.00016 0.00015 -0.00038
Cs6 0.00064 0.00317 -0.00011
Cs7 -0.00095 0.00008 0.00010
Cs8 -0.00041 -0.00038 0.00343

Ag1 moved by -0.00044 0.01499 0.00001
Li1 -0.00015 0.00004 -0.00022
Na1 -0.00018 0.00005 0.00039
Na2 0.00024 -0.00151 -0.00226
Na3 0.00275 -0.00145 -0.00091
Na4 0.00034 0.00053 0.00090
Na5 0.00014 0.00096 0.00045
Na6 -0.00049 0.00011 0.00047
Na7 0.00069 -0.00032 -0.00031
Na8 0.00020 -0.00006 0.00041
Cl1 0.00063 -0.00047 -0.00058
Cl2 0.00302 -0.00043 -0.00328
Cl3 0.00003 -0.00032 -0.00080
Cl4 0.00006 0.00104 0.00062
Cl5 -0.00100 -0.00010 0.00165
Cl6 0.00043 -0.00047 0.00060
Cl7 0.00014 -0.00475 -0.00111
Cl8 -0.00001 0.00143 -0.00106
Cl9 -0.00048 -0.00099 0.00082
Cl10 0.00115 0.00031 -0.00152
Cl11 0.01069 0.02609 0.00483
Cl12 0.00016 -0.00039 -0.00078
Cl13 -0.00247 -0.00059 0.00224
Cl14 -0.00073 0.00017 -0.00115
Cl15 -0.00018 -0.00061 -0.00019
Cl16 0.00059 -0.00190 0.00550
Cl17 -0.00019 0.00045 -0.00011
Cl18 -0.00050 -0.00039 -0.00008
Cl19 -0.00009 0.00069 -0.00032
Cl20 -0.00054 0.00027 -0.00001
Cu1 0.00278 -0.00046 -0.00190
Ga1 -0.01843 0.04540 -0.03210
Ag1 0.00443 -0.06897 0.02686
Cs1 -0.00091 0.00090 -0.00015
Cs2 0.00011 0.00023 0.00070
Cs3 -0.00017 0.00110 -0.00074
Cs4 0.00068 0.00410 0.00066
Cs5 0.00001 -0.00105 0.00165
Cs6 -0.00247 0.00244 -0.00034
Cs7 -0.00052 -0.00033 0.00001
Cs8 0.00023 -0.00072 0.00115

Ag1 moved by 0.00044 -0.01499 -0.00001
Li1 -0.00023 -0.00024 0.00005
Na1 -0.00008 -0.00036 0.00016
Na2 -0.00118 -0.00102 0.00292
Na3 -0.00196 0.00262 0.00009
Na4 0.00034 -0.00001 0.00033
Na5 -0.00001 -0.00072 0.00028
Na6 0.00033 -0.00056 0.00059
Na7 0.00055 -0.00033 0.00013
Na8 0.00023 -0.00023 0.00031
Cl1 0.00057 0.00031 -0.00054
Cl2 -0.00316 0.00014 0.00141
Cl3 0.00004 0.00002 -0.00052
Cl4 0.00043 0.00079 0.00101
Cl5 0.00009 -0.00106 -0.00005
Cl6 0.00053 0.00066 -0.00017
Cl7 0.00108 0.00495 0.00126
Cl8 -0.00073 -0.00017 -0.00158
Cl9 -0.00010 0.00035 0.00020
Cl10 -0.00233 -0.00075 0.00124
Cl11 -0.00940 -0.02336 -0.00398
Cl12 -0.00020 -0.00007 0.00039
Cl13 -0.00026 0.00145 -0.00024
Cl14 0.00076 -0.00057 0.00007
Cl15 -0.00033 0.00040 0.00049
Cl16 0.00003 0.00068 -0.00650
Cl17 0.00000 -0.00018 -0.00040
Cl18 -0.00008 0.00040 0.00023
Cl19 -0.00020 -0.00003 -0.00051
Cl20 -0.00058 0.00033 0.00009
Cu1 0.00341 -0.00064 -0.00119
Ga1 0.01883 -0.04725 0.03864
Ag1 -0.00576 0.06846 -0.03046
Cs1 -0.00045 0.00002 -0.00024
Cs2 -0.00031 0.00019 0.00010
Cs3 -0.00159 -0.00208 -0.00095
Cs4 0.00023 -0.00271 -0.00296
Cs5 -0.00009 0.00090 -0.00106
Cs6 0.00228 -0.00128 -0.00078
Cs7 -0.00013 0.00043 0.00068
Cs8 -0.00057 0.00050 0.00145

Ag1 moved by -0.00429 -0.00307 0.01404
Li1 -0.00025 -0.00034 -0.00011
Na1 -0.00015 -0.00005 0.00062
Na2 -0.00099 -0.00407 0.00063
Na3 -0.00189 0.00035 -0.00228
Na4 0.00033 0.00026 0.00098
Na5 -0.00007 -0.00020 0.00122
Na6 0.00023 -0.00034 0.00108
Na7 0.00071 -0.00044 0.00029
Na8 0.00017 -0.00014 0.00064
Cl1 0.00090 -0.00030 -0.00128
Cl2 -0.01310 0.00041 0.01892
Cl3 -0.00004 -0.00030 -0.00096
Cl4 -0.00003 0.00090 0.00125
Cl5 0.00038 0.00000 0.00144
Cl6 0.00056 0.00005 0.00047
Cl7 0.00108 0.00638 0.00019
Cl8 -0.00105 0.00050 -0.00057
Cl9 -0.00017 -0.00049 0.00122
Cl10 -0.00433 -0.00112 0.00029
Cl11 -0.00604 -0.00853 -0.00067
Cl12 0.00005 -0.00032 -0.00077
Cl13 -0.00244 0.00187 0.00095
Cl14 0.00025 -0.00038 -0.00067
Cl15 -0.00037 0.00004 -0.00030
Cl16 0.00042 -0.00065 -0.00483
Cl17 -0.00003 0.00060 -0.00103
Cl18 -0.00014 0.00009 -0.00060
Cl19 -0.00030 0.00035 -0.00105
Cl20 -0.00056 0.00037 -0.00018
Cu1 0.00636 -0.00050 -0.00204
Ga1 0.01769 -0.03897 0.03468
Ag1 0.00609 0.04001 -0.04948
Cs1 -0.00228 0.00126 -0.00111
Cs2 0.00031 0.00032 0.00230
Cs3 -0.00053 -0.00081 -0.00127
Cs4 0.00130 0.00274 -0.00179
Cs5 0.00021 0.00020 0.00095
Cs6 -0.00064 0.00149 -0.00135
Cs7 -0.00067 -0.00011 0.00119
Cs8 -0.00095 -0.00010 0.00303

Ag1 moved by 0.00429 0.00307 -0.01404
Li1 -0.00013 0.00014 -0.00006
Na1 -0.00011 -0.00026 -0.00007
Na2 0.00005 0.00156 0.00004
Na3 0.00268 0.00084 0.00148
Na4 0.00034 0.00026 0.00026
Na5 0.00020 0.00045 -0.00047
Na6 -0.00039 -0.00010 -0.00001
Na7 0.00053 -0.00022 -0.00047
Na8 0.00025 -0.00015 0.00007
Cl1 0.00030 0.00014 0.00017
Cl2 0.01421 -0.00083 -0.02243
Cl3 0.00011 0.00000 -0.00036
Cl4 0.00051 0.00092 0.00036
Cl5 -0.00130 -0.00117 0.00016
Cl6 0.00041 0.00015 -0.00004
Cl7 0.00014 -0.00601 -0.00008
Cl8 0.00030 0.00078 -0.00208
Cl9 -0.00041 -0.00015 -0.00019
Cl10 0.00309 0.00067 -0.00062
Cl11 0.00627 0.00956 0.00130
Cl12 -0.00010 -0.00013 0.00038
Cl13 -0.00037 -0.00091 0.00110
Cl14 -0.00020 -0.00002 -0.00041
Cl15 -0.00013 -0.00025 0.00060
Cl16 0.00022 -0.00063 0.00393
Cl17 -0.00016 -0.00033 0.00052
Cl18 -0.00044 -0.00009 0.00075
Cl19 0.00002 0.00031 0.00022
Cl20 -0.00056 0.00024 0.00026
Cu1 -0.00030 -0.00056 -0.00119
Ga1 -0.01737 0.03748 -0.02909
Ag1 -0.00727 -0.03933 0.04871
Cs1 0.00093 -0.00034 0.00071
Cs2 -0.00051 0.00010 -0.00150
Cs3 -0.00122 -0.00018 -0.00042
Cs4 -0.00040 -0.00126 -0.00045
Cs5 -0.00028 -0.00035 -0.00036
Cs6 0.00048 -0.00038 0.00020
Cs7 0.00003 0.00021 -0.00051
Cs8 0.00058 -0.00014 -0.00039

Cs1 moved by 0.01500 0.00000 0.00000
Li1 -0.00225 -0.00120 -0.00074
Na1 -0.00011 -0.00094 -0.00223
Na2 -0.00003 -0.00169 0.00039
Na3 -0.00104 -0.00094 -0.00183
Na4 0.00035 0.00027 0.00068
Na5 0.00014 0.00020 0.00065
Na6 -0.00021 -0.00008 0.00016
Na7 0.00094 -0.00026 -0.00030
Na8 0.00015 0.00045 0.00136
Cl1 0.00211 0.00005 0.00020
Cl2 0.01051 -0.00768 0.00012
Cl3 -0.00075 -0.00007 -0.00070
Cl4 0.00947 0.00399 -0.00480
Cl5 0.00096 -0.00017 0.00096
Cl6 0.00315 0.00328 0.00108
Cl7 0.00024 -0.00011 0.00017
Cl8 -0.00115 0.00023 -0.00116
Cl9 0.00625 -0.00895 0.00335
Cl10 -0.00043 -0.00032 -0.00082
Cl11 -0.00027 0.00091 0.00067
Cl12 -0.00012 -0.00033 -0.00044
Cl13 0.00155 0.00342 0.00378
Cl14 0.00034 -0.00026 -0.00066
Cl15 -0.00007 -0.00015 0.00030
Cl16 0.00031 -0.00063 -0.00011
Cl17 -0.00016 0.00009 -0.00066
Cl18 -0.00028 0.00001 -0.00026
Cl19 -0.00021 0.00033 -0.00017
Cl20 -0.00007 0.00077 0.00065
Cu1 0.00498 0.00088 -0.00157
Ga1 0.00065 0.00021 0.00183
Ag1 0.00271 -0.00072 -0.00157
Cs1 -0.04209 0.00804 0.00093
Cs2 0.00149 -0.00010 0.00126
Cs3 -0.00200 -0.00009 -0.00120
Cs4 0.00635 0.00107 -0.00127
Cs5 -0.00007 -0.00014 0.00010
Cs6 0.00038 0.00043 0.00002
Cs7 -0.00157 0.00038 0.00000
Cs8 -0.00011 -0.00014 0.00179

Cs1 moved by -0.01500 0.00000 0.00000
Li1 0.00186 0.00102 0.00058
Na1 -0.00017 0.00062 0.00277
Na2 -0.00092 -0.00084 0.00028
Na3 0.00185 0.00210 0.00100
Na4 0.00032 0.00024 0.00055
Na5 -0.00002 0.00004 0.00011
Na6 0.00005 -0.00036 0.00090
Na7 0.00030 -0.00039 0.00012
Na8 0.00029 -0.00074 -0.00064
Cl1 -0.00090 -0.00020 -0.00132
Cl2 -0.01112 0.00790 -0.00214
Cl3 0.00083 -0.00023 -0.00061
Cl4 -0.00852 -0.00196 0.00610
Cl5 -0.00187 -0.00099 0.00063
Cl6 -0.00223 -0.00321 -0.00067
Cl7 0.00096 0.00051 -0.00005
Cl8 0.00040 0.00102 -0.00147
Cl9 -0.00668 0.00800 -0.00222
Cl10 -0.00084 -0.00014 0.00056
Cl11 0.00058 0.00019 -0.00021
Cl12 0.00008 -0.00013 0.00005
Cl13 -0.00441 -0.00237 -0.00164
Cl14 -0.00030 -0.00014 -0.00042
Cl15 -0.00044 -0.00006 -0.00001
Cl16 0.00030 -0.00060 -0.00093
Cl17 -0.00003 0.00017 0.00014
Cl18 -0.00030 0.00000 0.00041
Cl19 -0.00007 0.00033 -0.00067
Cl20 -0.00104 -0.00017 -0.00058
Cu1 0.00127 -0.00193 -0.00149
Ga1 -0.00106 -0.00013 0.00274
Ag1 -0.00205 -0.00040 0.00047
Cs1 0.04059 -0.00748 -0.00122
Cs2 -0.00169 0.00053 -0.00047
Cs3 0.00026 -0.00089 -0.00050
Cs4 -0.00544 0.00040 -0.00097
Cs5 -0.00001 -0.00001 0.00048
Cs6 -0.00053 0.00065 -0.00117
Cs7 0.00092 -0.00029 0.00071
Cs8 -0.00024 -0.00008 0.00080

Cs1 moved by -0.00044 0.01499 0.00001
Li1 -0.00082 0.00532 0.00058
Na1 -0.00080 -0.00115 0.00142
Na2 -0.00067 0.00092 0.00019
Na3 -0.00081 0.00363 0.00345
Na4 0.00030 0.00035 0.00070
Na5 0.00006 0.00002 0.00029
Na6 0.00002 -0.00052 0.00040
Na7 0.00049 0.00024 0.00001
Na8 0.00064 0.00020 0.00211
Cl1 0.00068 0.00134 -0.00013
Cl2 -0.00770 0.00498 -0.00166
Cl3 -0.00010 0.00014 -0.00109
Cl4 0.00305 0.00310 -0.00053
Cl5 -0.00055 -0.00480 0.00093
Cl6 0.00317 0.00658 0.00142
Cl7 0.00057 0.00131 0.00053
Cl8 -0.00054 -0.00044 -0.00106
Cl9 -0.00912 0.01205 -0.00299
Cl10 -0.00084 0.00076 -0.00033
Cl11 0.00016 -0.00045 -0.00020
Cl12 -0.00002 -0.00033 -0.00032
Cl13 0.00098 0.00299 0.00328
Cl14 0.00007 -0.00091 -0.00082
Cl15 -0.00033 0.00002 0.00035
Cl16 0.00030 -0.00035 -0.00076
Cl17 -0.00002 -0.00085 -0.00044
Cl18 -0.00022 0.00027 0.00051
Cl19 -0.00028 0.00007 -0.00029
Cl20 -0.00003 -0.00127 -0.00142
Cu1 0.00439 0.00028 -0.00216
Ga1 -0.00016 -0.00142 0.00235
Ag1 0.00047 -0.00012 0.00049
Cs1 0.00823 -0.03664 0.00028
Cs2 -0.00035 -0.00004 -0.00046
Cs3 -0.00003 0.00148 -0.00314
Cs4 0.00025 -0.00086 -0.00099
Cs5 -0.00005 0.00017 0.00060
Cs6 -0.00035 0.00197 -0.00083
Cs7 0.00012 0.00208 -0.00191
Cs8 -0.00018 -0.00011 0.00163

Cs1 moved by 0.00044 -0.01499 -0.00001
Li1 0.00047 -0.00560 -0.00077
Na1 0.00053 0.00086 -0.00086
Na2 -0.00030 -0.00346 0.00048
Na3 0.00158 -0.00244 -0.00423
Na4 0.00038 0.00017 0.00054
Na5 0.00006 0.00022 0.00047
Na6 -0.00018 0.00008 0.00066
Na7 0.00075 -0.00089 -0.00019
Na8 -0.00022 -0.00049 -0.00141
Cl1 0.00053 -0.00150 -0.00096
Cl2 0.00740 -0.00511 -0.00034
Cl3 0.00017 -0.00045 -0.00023
Cl4 -0.00255 -0.00129 0.00215
Cl5 -0.00037 0.00365 0.00067
Cl6 -0.00243 -0.00682 -0.00106
Cl7 0.00064 -0.00093 -0.00041
Cl8 -0.00021 0.00170 -0.00157
Cl9 0.00900 -0.01324 0.00422
Cl10 -0.00042 -0.00123 0.00002
Cl11 0.00015 0.00156 0.00065
Cl12 -0.00002 -0.00013 -0.00007
Cl13 -0.00386 -0.00203 -0.00118
Cl14 -0.00003 0.00052 -0.00027
Cl15 -0.00018 -0.00024 -0.00006
Cl16 0.00032 -0.00088 -0.00027
Cl17 -0.00017 0.00113 -0.00007
Cl18 -0.00036 -0.00026 -0.00037
Cl19 -0.00002 0.00059 -0.00055
Cl20 -0.00110 0.00188 0.00152
Cu1 0.00186 -0.00136 -0.00091
Ga1 -0.00026 0.00151 0.00220
Ag1 0.00019 -0.00101 -0.00160
Cs1 -0.00971 0.03845 -0.00092
Cs2 0.00015 0.00046 0.00128
Cs3 -0.00173 -0.00248 0.00148
Cs4 0.00066 0.00238 -0.00126
Cs5 -0.00003 -0.00033 -0.00003
Cs6 0.00021 -0.00089 -0.00031
Cs7 -0.00075 -0.00198 0.00258
Cs8 -0.00017 -0.00011 0.00096

Cs1 moved by -0.00429 -0.00307 0.01404
Li1 -0.00002 -0.00025 -0.00150
Na1 -0.00232 0.00128 0.00300
Na2 -0.00052 -0.00144 -0.00015
Na3 -0.00001 0.00384 0.00020
Na4 0.00044 0.00028 0.00128
Na5 0.00010 -0.00012 0.00208
Na6 -0.00005 -0.00063 0.00205
Na7 0.00043 -0.00024 -0.00012
Na8 0.00093 0.00130 0.00043
Cl1 0.00105 0.00014 0.00639
Cl2 -0.00180 0.00109 -0.00031
Cl3 0.00011 -0.00055 -0.00073
Cl4 -0.00788 -0.00141 0.00743
Cl5 -0.00071 -0.00009 0.00204
Cl6 -0.00033 -0.00146 0.00137
Cl7 0.00109 0.00054 -0.00033
Cl8 -0.00014 0.00108 -0.00066
Cl9 0.00253 -0.00412 0.00215
Cl10 0.00039 0.00001 0.00331
Cl11 0.00039 0.00058 0.00038
Cl12 -0.00021 -0.00060 -0.00105
Cl13 -0.00058 0.00130 0.00369
Cl14 -0.00019 -0.00032 -0.00117
Cl15 0.00017 -0.00004 -0.00115
Cl16 0.00061 -0.00034 -0.00242
Cl17 -0.00038 0.00046 -0.00022
Cl18 -0.00065 0.00027 -0.00102
Cl19 0.00007 0.00043 -0.00141
Cl20 -0.00031 -0.00053 -0.00002
Cu1 0.00262 -0.00173 -0.00353
Ga1 -0.00344 -0.00008 0.00388
Ag1 0.00057 -0.00053 -0.00108
Cs1 0.01039 0.00640 -0.02617
Cs2 0.00047 -0.00042 0.00095
Cs3 -0.00129 -0.00299 0.00053
Cs4 -0.00087 0.00112 -0.00266
Cs5 -0.00025 0.00021 0.00116
Cs6 0.00005 0.00024 -0.00057
Cs7 -0.00047 -0.00279 0.00180
Cs8 0.00002 0.00014 0.00214

Cs1 moved by 0.00429 0.00307 -0.01404
Li1 -0.00036 0.00007 0.00134
Na1 0.00210 -0.00162 -0.00247
Na2 -0.00042 -0.00110 0.00082
Na3 0.00080 -0.00264 -0.00105
Na4 0.00024 0.00024 -0.00004
Na5 0.00003 0.00035 -0.00134
Na6 -0.00010 0.00019 -0.00098
Na7 0.00081 -0.00041 -0.00005
Na8 -0.00051 -0.00160 0.00030
Cl1 0.00006 -0.00033 -0.00800
Cl2 0.00183 -0.00133 -0.00170
Cl3 -0.00004 0.00025 -0.00060
Cl4 0.00880 0.00336 -0.00603
Cl5 -0.00020 -0.00107 -0.00045
Cl6 0.00130 0.00166 -0.00095
Cl7 0.00012 -0.00014 0.00046
Cl8 -0.00061 0.00017 -0.00198
Cl9 -0.00311 0.00350 -0.00117
Cl10 -0.00173 -0.00046 -0.00327
Cl11 -0.00008 0.00052 0.00008
Cl12 0.00017 0.00015 0.00067
Cl13 -0.00238 -0.00038 -0.00168
Cl14 0.00022 -0.00008 0.00009
Cl15 -0.00068 -0.00016 0.00145
Cl16 0.00000 -0.00090 0.00139
Cl17 0.00019 -0.00019 -0.00031
Cl18 0.00007 -0.00025 0.00116
Cl19 -0.00037 0.00023 0.00057
Cl20 -0.00081 0.00114 0.00008
Cu1 0.00360 0.00066 0.00048
Ga1 0.00298 0.00017 0.00069
Ag1 0.00010 -0.00059 -0.00004
Cs1 -0.01208 -0.00566 0.02629
Cs2 -0.00067 0.00085 -0.00013
Cs3 -0.00046 0.00197 -0.00222
Cs4 0.00178 0.00038 0.00041
Cs5 0.00017 -0.00036 -0.00059
Cs6 -0.00020 0.00085 -0.00058
Cs7 -0.00018 0.00293 -0.00112
Cs8 -0.00037 -0.00036 0.00045

Cs2 moved by 0.01500 0.00000 0.00000
Li1 0.00010 -0.00006 0.00003
Na1 0.00252 0.00131 0.00049
Na2 -0.00109 -0.00072 0.00105
Na3 0.00057 0.00062 -0.00016
Na4 -0.00035 0.00049 0.00104
Na5 0.00113 -0.00066 -0.00168
Na6 0.00129 -0.00009 0.00328
Na7 0.00019 -0.00144 -0.00038
Na8 -0.00014 -0.00117 0.00038
Cl1 0.00622 -0.00340 -0.00087
Cl2 0.00158 0.00007 0.00116
Cl3 0.00157 0.00039 -0.00072
Cl4 0.00988 0.00341 -0.00481
Cl5 -0.00084 -0.00067 0.00045
Cl6 0.00065 0.00027 -0.00023
Cl7 0.00058 0.00032 0.00027
Cl8 -0.00010 0.00148 -0.00057
Cl9 -0.00058 -0.00032 0.00057
Cl10 -0.00087 -0.00026 -0.00035
Cl11 0.00025 0.00042 0.00012
Cl12 0.00011 0.00021 0.00037
Cl13 -0.00166 0.00045 0.00161
Cl14 0.00011 -0.00013 -0.00068
Cl15 -0.00145 -0.00076 -0.00050
Cl16 -0.00065 -0.00100 0.00079
Cl17 0.00197 0.00352 -0.00006
Cl18 0.00100 -0.00023 0.00020
Cl19 0.00247 -0.00126 0.00083
Cl20 -0.00130 0.00045 0.00008
Cu1 0.00313 -0.00144 -0.00274
Ga1 -0.00005 -0.00002 0.00141
Ag1 -0.00029 -0.00037 -0.00027
Cs1 0.00091 0.00026 0.00086
Cs2 -0.02890 -0.00169 0.00044
Cs3 -0.00086 -0.00053 -0.00066
Cs4 -0.00047 0.00120 -0.00178
Cs5 0.00057 -0.00021 0.00036
Cs6 -0.00007 0.00045 -0.00087
Cs7 0.00410 0.00098 0.00063
Cs8 -0.00121 0.00016 0.00092

Cs2 moved by -0.01500 0.00000 0.00000
Li1 -0.00047 -0.00014 -0.00019
Na1 -0.00279 -0.00165 0.00006
Na2 0.00014 -0.00182 -0.00038
Na3 0.00022 0.00055 -0.00066
Na4 0.00103 0.00003 0.00021
Na5 -0.00101 0.00089 0.00241
Na6 -0.00143 -0.00035 -0.00224
Na7 0.00106 0.00079 0.00020
Na8 0.00056 0.00086 0.00033
Cl1 -0.00460 0.00299 -0.00025
Cl2 -0.00164 -0.00030 -0.00316
Cl3 -0.00150 -0.00069 -0.00060
Cl4 -0.00991 -0.00172 0.00679
Cl5 -0.00007 -0.00049 0.00114
Cl6 0.00032 -0.00007 0.00066
Cl7 0.00063 0.00008 -0.00014
Cl8 -0.00066 -0.00024 -0.00206
Cl9 0.00000 -0.00032 0.00047
Cl10 -0.00039 -0.00020 0.00005
Cl11 0.00005 0.00069 0.00034
Cl12 -0.00015 -0.00066 -0.00076
Cl13 -0.00133 0.00046 0.00040
Cl14 -0.00007 -0.00027 -0.00040
Cl15 0.00094 0.00056 0.00080
Cl16 0.00126 -0.00025 -0.00180
Cl17 -0.00217 -0.00320 -0.00045
Cl18 -0.00158 0.00025 -0.00003
Cl19 -0.00289 0.00206 -0.00176
Cl20 0.00018 0.00015 -0.00001
Cu1 0.00309 0.00038 -0.00030
Ga1 -0.00039 0.00011 0.00314
Ag1 0.00096 -0.00076 -0.00084
Cs1 -0.00227 0.00066 -0.00124
Cs2 0.02898 0.00232 0.00006
Cs3 -0.00088 -0.00046 -0.00103
Cs4 0.00139 0.00029 -0.00047
Cs5 -0.00065 0.00006 0.00022
Cs6 -0.00008 0.00064 -0.00027
Cs7 -0.00473 -0.00084 0.00007
Cs8 0.00086 -0.00039 0.00169

Cs2 moved by -0.00044 0.01499 0.00001
Li1 -0.00019 0.00043 0.00004
Na1 0.00119 0.00052 0.00004
Na2 0.00010 -0.00014 0.00276
Na3 0.00039 0.00053 -0.00037
Na4 0.00068 0.00210 0.00314
Na5 -0.00067 -0.00006 0.00172
Na6 -0.00003 -0.00201 0.00003
Na7 -0.00070 0.00384 0.00017
Na8 -0.00068 0.00311 0.00034
Cl1 -0.00212 0.00266 -0.00039
Cl2 0.00001 0.00086 -0.00058
Cl3 0.00051 0.00181 -0.00048
Cl4 0.00235 0.00277 0.00019
Cl5 -0.00054 -0.00076 0.00031
Cl6 0.00071 -0.00116 0.00024
Cl7 0.00070 0.00065 0.00019
Cl8 0.00057 0.00016 -0.00283
Cl9 -0.00047 -0.00071 0.00057
Cl10 -0.00066 -0.00002 0.00012
Cl11 0.00013 0.00053 0.00006
Cl12 0.00037 -0.00168 -0.00078
Cl13 -0.00142 0.00068 0.00139
Cl14 0.00005 -0.00084 -0.00067
Cl15 -0.00087 -0.00019 -0.00085
Cl16 0.00030 -0.00007 0.00013
Cl17 0.00303 0.01009 0.00018
Cl18 -0.00054 0.00185 0.00147
Cl19 -0.00204 0.00332 -0.00134
Cl20 -0.00102 -0.00097 0.00005
Cu1 0.00267 -0.00163 -0.00182
Ga1 -0.00030 -0.00041 0.00179
Ag1 0.00031 -0.00055 -0.00046
Cs1 -0.00104 0.00021 -0.00106
Cs2 -0.00133 -0.02741 0.00118
Cs3 -0.00084 -0.00032 -0.00060
Cs4 0.00097 0.00156 -0.00333
Cs5 -0.00017 0.00084 0.00008
Cs6 -0.00012 0.00084 -0.00020
Cs7 0.00054 -0.00104 0.00074
Cs8 0.00019 0.00062 -0.00118

Cs2 moved by 0.00044 -0.01499 -0.00001
Li1 -0.00018 -0.00063 -0.00021
Na1 -0.00146 -0.00082 0.00052
Na2 -0.00105 -0.00240 -0.00206
Na3 0.00040 0.00065 -0.00046
Na4 -0.00002 -0.00159 -0.00194
Na5 0.00080 0.00031 -0.00097
Na6 -0.00011 0.00156 0.00105
Na7 0.00191 -0.00446 -0.00034
Na8 0.00113 -0.00341 0.00038
Cl1 0.00346 -0.00288 -0.00073
Cl2 -0.00005 -0.00108 -0.00145
Cl3 -0.00052 -0.00249 -0.00085
Cl4 -0.00185 -0.00091 0.00143
Cl5 -0.00037 -0.00039 0.00128
Cl6 0.00025 0.00135 0.00018
Cl7 0.00051 -0.00026 -0.00006
Cl8 -0.00130 0.00111 0.00018
Cl9 -0.00011 0.00007 0.00046
Cl10 -0.00059 -0.00044 -0.00041
Cl11 0.00018 0.00058 0.00041
Cl12 -0.00042 0.00123 0.00040
Cl13 -0.00157 0.00023 0.00064
Cl14 -0.00001 0.00044 -0.00040
Cl15 0.00036 -0.00003 0.00115
Cl16 0.00032 -0.00116 -0.00117
Cl17 -0.00299 -0.00913 -0.00068
Cl18 -0.00004 -0.00182 -0.00133
Cl19 0.00162 -0.00253 0.00042
Cl20 -0.00010 0.00157 0.00002
Cu1 0.00355 0.00053 -0.00124
Ga1 -0.00013 0.00050 0.00277
Ag1 0.00036 -0.00057 -0.00066
Cs1 -0.00031 0.00072 0.00066
Cs2 0.00098 0.02739 -0.00026
Cs3 -0.00091 -0.00067 -0.00109
Cs4 -0.00007 -0.00005 0.00111
Cs5 0.00009 -0.00100 0.00050
Cs6 -0.00003 0.00025 -0.00095
Cs7 -0.00118 0.00112 -0.00004
Cs8 -0.00053 -0.00085 0.00374

Cs2 moved by -0.00429 -0.00307 0.01404
Li1 -0.00021 -0.00004 -0.00048
Na1 -0.00118 -0.00101 -0.00104
Na2 0.00018 0.00038 0.00034
Na3 0.00075 0.00078 0.00073
Na4 0.00102 0.00229 0.00038
Na5 -0.00192 0.00121 0.00125
Na6 0.00242 -0.00031 0.00190
Na7 0.00085 -0.00078 -0.00139
Na8 0.00047 -0.00044 -0.00039
Cl1 -0.00003 0.00026 0.00128
Cl2 0.00263 0.00055 0.00751
Cl3 -0.00069 -0.00102 0.00096
Cl4 -0.00898 -0.00151 0.00690
Cl5 -0.00063 -0.00105 0.00078
Cl6 0.00011 0.00060 0.00045
Cl7 0.00073 0.00054 -0.00080
Cl8 0.00000 -0.00082 -0.00148
Cl9 0.00010 0.00004 -0.00008
Cl10 -0.00107 0.00012 -0.00114
Cl11 0.00001 0.00007 -0.00074
Cl12 0.00027 -0.00062 -0.00021
Cl13 -0.00118 0.00044 -0.00029
Cl14 -0.00025 -0.00017 -0.00127
Cl15 -0.00083 -0.00069 0.00043
Cl16 0.00114 -0.00004 -0.00307
Cl17 -0.00108 -0.00251 0.00108
Cl18 -0.00063 0.00103 0.00678
Cl19 0.00037 -0.00041 0.00181
Cl20 -0.00034 0.00048 0.00067
Cu1 0.00224 0.00040 -0.00021
Ga1 0.00019 -0.00085 0.00444
Ag1 -0.00031 -0.00036 0.00104
Cs1 -0.00026 -0.00022 0.00028
Cs2 0.00896 0.00718 -0.03120
Cs3 -0.00056 -0.00025 0.00017
Cs4 0.00003 -0.00150 0.00097
Cs5 -0.00003 -0.00030 0.00059
Cs6 -0.00032 0.00088 0.00061
Cs7 -0.00159 0.00034 -0.00141
Cs8 -0.00036 -0.00268 0.00386

Cs2 moved by 0.00429 0.00307 -0.01404
Li1 -0.00017 -0.00016 0.00031
Na1 0.00092 0.00069 0.00158
Na2 -0.00112 -0.00291 0.00032
Na3 0.00003 0.00040 -0.00155
Na4 -0.00035 -0.00178 0.00087
Na5 0.00207 -0.00099 -0.00050
Na6 -0.00259 -0.00013 -0.00082
Na7 0.00040 0.00012 0.00121
Na8 -0.00005 0.00015 0.00111
Cl1 0.00124 -0.00043 -0.00239
Cl2 -0.00251 -0.00072 -0.00899
Cl3 0.00076 0.00071 -0.00229
Cl4 0.00902 0.00326 -0.00507
Cl5 -0.00028 -0.00011 0.00082
Cl6 0.00086 -0.00041 -0.00001
Cl7 0.00047 -0.00014 0.00092
Cl8 -0.00075 0.00206 -0.00114
Cl9 -0.00068 -0.00068 0.00112
Cl10 -0.00019 -0.00059 0.00085
Cl11 0.00029 0.00103 0.00119
Cl12 -0.00031 0.00017 -0.00018
Cl13 -0.00180 0.00046 0.00231
Cl14 0.00029 -0.00023 0.00018
Cl15 0.00032 0.00048 -0.00014
Cl16 -0.00054 -0.00120 0.00204
Cl17 0.00089 0.00279 -0.00157
Cl18 0.00003 -0.00115 -0.00710
Cl19 -0.00070 0.00109 -0.00266
Cl20 -0.00077 0.00013 -0.00059
Cu1 0.00396 -0.00147 -0.00284
Ga1 -0.00062 0.00093 0.00012
Ag1 0.00098 -0.00075 -0.00215
Cs1 -0.00109 0.00114 -0.00069
Cs2 -0.00875 -0.00660 0.03173
Cs3 -0.00119 -0.00075 -0.00186
Cs4 0.00087 0.00296 -0.00320
Cs5 -0.00004 0.00015 0.00000
Cs6 0.00016 0.00021 -0.00176
Cs7 0.00093 -0.00024 0.00210
Cs8 0.00001 0.00250 -0.00128

Cs3 moved by 0.01500 0.00000 0.00000
Li1 -0.00125 -0.00059 -0.00260
Na1 -0.00009 -0.00002 -0.00033
Na2 -0.00075 -0.00050 0.00177
Na3 -0.00105 0.00020 -0.00032
Na4 0.00027 -0.00035 0.00274
Na5 0.00137 0.00014 -0.00073
Na6 -0.00166 -0.00042 0.00039
Na7 0.00070 -0.00034 -0.00010
Na8 0.00020 -0.00014 0.00060
Cl1 0.00049 -0.00004 -0.00037
Cl2 0.00036 -0.00030 -0.00176
Cl3 0.00010 -0.00017 -0.00079
Cl4 0.00012 0.00088 0.00090
Cl5 0.00083 0.00006 0.00118
Cl6 0.00254 0.00002 0.00184
Cl7 0.01072 -0.00108 -0.00138
Cl8 -0.00091 0.00073 -0.00132
Cl9 0.00680 0.00174 -0.00492
Cl10 0.00079 -0.00038 -0.00027
Cl11 0.00386 0.00467 0.00071
Cl12 -0.00084 -0.00019 -0.00030
Cl13 -0.00223 0.00053 0.00102
Cl14 0.00221 -0.00269 0.00096
Cl15 0.00136 -0.00017 -0.00064
Cl16 0.00012 -0.00019 0.00041
Cl17 -0.00011 0.00004 -0.00036
Cl18 -0.00054 -0.00071 -0.00130
Cl19 0.00010 0.00032 -0.00038
Cl20 -0.00042 0.00033 0.00069
Cu1 0.00331 -0.00057 -0.00160
Ga1 -0.00082 -0.00379 0.00123
Ag1 0.00131 0.00018 0.00028
Cs1 -0.00181 0.00128 -0.00080
Cs2 -0.00009 0.00025 0.00075
Cs3 -0.03244 0.00188 0.00487
Cs4 0.00219 0.00050 -0.00030
Cs5 -0.00036 0.00053 -0.00057
Cs6 0.00568 -0.00155 -0.00057
Cs7 -0.00031 -0.00006 -0.00002
Cs8 0.00026 -0.00005 0.00138

Cs3 moved by -0.01500 0.00000 0.00000
Li1 0.00085 0.00038 0.00243
Na1 -0.00017 -0.00030 0.00088
Na2 -0.00018 -0.00203 -0.00110
Na3 0.00184 0.00100 -0.00050
Na4 0.00039 0.00086 -0.00150
Na5 -0.00124 0.00009 0.00150
Na6 0.00150 -0.00004 0.00066
Na7 0.00053 -0.00031 -0.00007
Na8 0.00022 -0.00016 0.00012
Cl1 0.00071 -0.00012 -0.00075
Cl2 -0.00038 0.00008 -0.00023
Cl3 -0.00002 -0.00013 -0.00053
Cl4 0.00037 0.00095 0.00072
Cl5 -0.00173 -0.00123 0.00039
Cl6 -0.00157 0.00018 -0.00143
Cl7 -0.01012 0.00169 0.00162
Cl8 0.00016 0.00053 -0.00130
Cl9 -0.00707 -0.00226 0.00564
Cl10 -0.00206 -0.00010 -0.00003
Cl11 -0.00371 -0.00380 -0.00028
Cl12 0.00080 -0.00026 -0.00010
Cl13 -0.00075 0.00038 0.00100
Cl14 -0.00217 0.00223 -0.00201
Cl15 -0.00188 -0.00004 0.00096
Cl16 0.00049 -0.00105 -0.00146
Cl17 -0.00008 0.00023 -0.00016
Cl18 0.00000 0.00073 0.00147
Cl19 -0.00039 0.00034 -0.00045
Cl20 -0.00069 0.00028 -0.00061
Cu1 0.00291 -0.00051 -0.00146
Ga1 0.00040 0.00392 0.00334
Ag1 -0.00065 -0.00130 -0.00139
Cs1 0.00045 -0.00036 0.00041
Cs2 -0.00011 0.00017 0.00006
Cs3 0.03105 -0.00292 -0.00636
Cs4 -0.00128 0.00100 -0.00196
Cs5 0.00030 -0.00068 0.00115
Cs6 -0.00577 0.00258 -0.00058
Cs7 -0.00033 0.00016 0.00072
Cs8 -0.00061 -0.00017 0.00121

Cs3 moved by -0.00044 0.01499 0.00001
Li1 -0.00048 -0.00191 0.00035
Na1 -0.00007 -0.00024 0.00007
Na2 0.00031 -0.00116 0.00217
Na3 0.00030 0.00583 0.00015
Na4 -0.00033 -0.00112 -0.00085
Na5 0.00025 -0.00056 0.00077
Na6 -0.00024 0.00086 0.00390
Na7 0.00059 -0.00038 -0.00013
Na8 0.00023 -0.00026 -0.00005
Cl1 0.00056 0.00000 -0.00030
Cl2 0.00011 -0.00128 -0.00123
Cl3 0.00008 0.00006 -0.00030
Cl4 0.00008 0.00053 0.00087
Cl5 -0.00012 0.00005 -0.00042
Cl6 0.00032 0.00156 -0.00010
Cl7 -0.00304 0.00106 0.00046
Cl8 -0.00039 0.00064 -0.00171
Cl9 0.00176 0.00140 -0.00097
Cl10 0.00093 0.00341 0.00065
Cl11 0.00368 0.00494 0.00089
Cl12 0.00014 0.00020 0.00030
Cl13 -0.00129 -0.00045 0.00107
Cl14 -0.00233 0.00645 -0.00361
Cl15 -0.00035 0.00137 0.00004
Cl16 0.00065 -0.00105 -0.00106
Cl17 -0.00015 0.00017 -0.00032
Cl18 -0.00093 0.00086 -0.00092
Cl19 -0.00011 -0.00030 -0.00070
Cl20 -0.00058 0.00062 0.00031
Cu1 0.00296 -0.00022 -0.00151
Ga1 -0.00388 0.00196 0.00269
Ag1 0.00098 0.00103 -0.00035
Cs1 -0.00024 0.00243 -0.00228
Cs2 -0.00014 0.00038 0.00069
Cs3 0.00255 -0.03035 0.00231
Cs4 0.00007 0.00098 -0.00182
Cs5 0.00068 0.00117 -0.00107
Cs6 -0.00182 -0.00035 -0.00010
Cs7 -0.00038 0.00042 0.00084
Cs8 -0.00040 0.00124 0.00131

Cs3 moved by 0.00044 -0.01499 -0.00001
Li1 0.00009 0.00173 -0.00049
Na1 -0.00019 -0.00008 0.00048
Na2 -0.00127 -0.00137 -0.00151
Na3 0.00049 -0.00472 -0.00099
Na4 0.00100 0.00165 0.00209
Na5 -0.00012 0.00080 -0.00002
Na6 0.00008 -0.00132 -0.00280
Na7 0.00064 -0.00027 -0.00004
Na8 0.00020 -0.00003 0.00078
Cl1 0.00064 -0.00016 -0.00082
Cl2 -0.00014 0.00106 -0.00075
Cl3 -0.00001 -0.00037 -0.00103
Cl4 0.00040 0.00130 0.00075
Cl5 -0.00077 -0.00130 0.00196
Cl6 0.00065 -0.00138 0.00053
Cl7 0.00419 -0.00065 -0.00032
Cl8 -0.00036 0.00061 -0.00092
Cl9 -0.00234 -0.00207 0.00199
Cl10 -0.00223 -0.00349 -0.00087
Cl11 -0.00363 -0.00412 -0.00047
Cl12 -0.00019 -0.00066 -0.00069
Cl13 -0.00170 0.00135 0.00095
Cl14 0.00255 -0.00724 0.00277
Cl15 -0.00016 -0.00158 0.00023
Cl16 -0.00003 -0.00018 0.00002
Cl17 -0.00004 0.00010 -0.00020
Cl18 0.00036 -0.00083 0.00107
Cl19 -0.00019 0.00096 -0.00014
Cl20 -0.00054 -0.00002 -0.00024
Cu1 0.00326 -0.00086 -0.00156
Ga1 0.00340 -0.00190 0.00188
Ag1 -0.00031 -0.00214 -0.00075
Cs1 -0.00111 -0.00151 0.00186
Cs2 -0.00007 0.00004 0.00012
Cs3 -0.00412 0.02978 -0.00422
Cs4 0.00084 0.00050 -0.00043
Cs5 -0.00077 -0.00133 0.00167
Cs6 0.00167 0.00146 -0.00105
Cs7 -0.00027 -0.00032 -0.00014
Cs8 0.00006 -0.00146 0.00129

Cs3 moved by -0.00429 -0.00307 0.01404
Li1 -0.00206 0.00119 0.00476
Na1 -0.00033 -0.00052 0.00244
Na2 0.00077 0.00044 0.00070
Na3 0.00083 0.00025 -0.00247
Na4 0.00271 -0.00054 0.00320
Na5 -0.00119 0.00051 0.00108
Na6 0.00026 0.00305 0.00207
Na7 0.00072 -0.00027 0.00073
Na8 0.00027 -0.00039 0.00216
Cl1 0.00094 0.00004 -0.00210
Cl2 -0.00073 0.00021 -0.00043
Cl3 -0.00049 0.00020 -0.00216
Cl4 0.00050 0.00105 0.00005
Cl5 -0.00059 -0.00223 0.00143
Cl6 0.00073 -0.00030 0.00420
Cl7 -0.00290 0.00017 0.00158
Cl8 -0.00024 0.00022 -0.00133
Cl9 -0.00696 -0.00260 0.00738
Cl10 -0.00110 -0.00051 0.00113
Cl11 -0.00104 -0.00105 0.00142
Cl12 0.00016 0.00005 -0.00061
Cl13 -0.00100 0.00060 0.00175
Cl14 0.00110 -0.00370 0.00305
Cl15 -0.00160 -0.00047 0.00470
Cl16 0.00053 -0.00115 -0.00008
Cl17 -0.00031 -0.00026 -0.00136
Cl18 -0.00153 -0.00091 0.00022
Cl19 -0.00020 0.00013 -0.00116
Cl20 -0.00001 0.00037 -0.00187
Cu1 0.00296 -0.00025 -0.00160
Ga1 0.00023 0.00172 0.00156
Ag1 -0.00011 -0.00100 -0.00124
Cs1 -0.00076 -0.00234 0.00120
Cs2 0.00008 0.00040 0.00137
Cs3 0.01280 0.00818 -0.03232
Cs4 0.00064 -0.00015 -0.00106
Cs5 -0.00084 -0.00197 0.00154
Cs6 -0.00173 0.00180 -0.00277
Cs7 -0.00055 0.00035 0.00149
Cs8 0.00004 -0.00031 0.00133

Cs3 moved by 0.00429 0.00307 -0.01404
Li1 0.00172 -0.00142 -0.00502
Na1 0.00007 0.00020 -0.00188
Na2 -0.00172 -0.00298 -0.00002
Na3 -0.00005 0.00094 0.00165
Na4 -0.00200 0.00105 -0.00195
Na5 0.00129 -0.00026 -0.00033
Na6 -0.00040 -0.00346 -0.00101
Na7 0.00052 -0.00038 -0.00091
Na8 0.00015 0.00009 -0.00145
Cl1 0.00027 -0.00020 0.00098
Cl2 0.00071 -0.00044 -0.00158
Cl3 0.00056 -0.00051 0.00083
Cl4 -0.00001 0.00077 0.00156
Cl5 -0.00030 0.00105 0.00010
Cl6 0.00015 0.00053 -0.00412
Cl7 0.00406 0.00026 -0.00147
Cl8 -0.00051 0.00104 -0.00130
Cl9 0.00681 0.00209 -0.00668
Cl10 -0.00017 0.00004 -0.00143
Cl11 0.00134 0.00214 -0.00099
Cl12 -0.00020 -0.00050 0.00023
Cl13 -0.00199 0.00031 0.00027
Cl14 -0.00100 0.00317 -0.00408
Cl15 0.00098 0.00025 -0.00395
Cl16 0.00009 -0.00009 -0.00093
Cl17 0.00012 0.00053 0.00085
Cl18 0.00096 0.00092 -0.00005
Cl19 -0.00009 0.00052 0.00032
Cl20 -0.00111 0.00024 0.00195
Cu1 0.00326 -0.00083 -0.00145
Ga1 -0.00065 -0.00166 0.00298
Ag1 0.00078 -0.00011 0.00014
Cs1 -0.00059 0.00330 -0.00160
Cs2 -0.00028 0.00002 -0.00056
Cs3 -0.01487 -0.00919 0.03090
Cs4 0.00028 0.00165 -0.00118
Cs5 0.00075 0.00179 -0.00096
Cs6 0.00157 -0.00071 0.00164
Cs7 -0.00010 -0.00025 -0.00079
Cs8 -0.00039 0.00009 0.00126

Cs4 moved by 0.01500 0.00000 0.00000
Li1 0.00302 0.00054 0.00075
Na1 0.00076 -0.00014 0.00244
Na2 -0.00072 -0.00226 0.00030
Na3 0.00095 0.00080 -0.00021
Na4 0.00038 0.00027 0.00047
Na5 -0.00002 0.00002 0.00036
Na6 0.00004 -0.00029 0.00074
Na7 -0.00006 -0.00026 0.00027
Na8 0.00088 -0.00054 -0.00137
Cl1 -0.00037 -0.00039 -0.00008
Cl2 0.00237 0.00299 -0.00160
Cl3 0.00129 -0.00037 -0.00054
Cl4 0.00382 -0.00238 0.00389
Cl5 -0.00156 -0.00062 0.00059
Cl6 0.00968 -0.00612 -0.00213
Cl7 0.00123 -0.00033 0.00105
Cl8 0.00050 0.00054 -0.00134
Cl9 0.01434 0.00633 -0.00400
Cl10 -0.00067 -0.00052 -0.00071
Cl11 0.00045 0.00059 -0.00015
Cl12 0.00004 -0.00020 0.00005
Cl13 -0.00151 0.00121 0.00164
Cl14 -0.00024 -0.00017 -0.00041
Cl15 -0.00033 -0.00008 -0.00001
Cl16 0.00024 -0.00063 -0.00102
Cl17 -0.00008 0.00053 0.00027
Cl18 -0.00030 0.00002 0.00041
Cl19 -0.00004 0.00034 -0.00060
Cl20 -0.00161 -0.00016 -0.00073
Cu1 0.00290 -0.00153 -0.00198
Ga1 -0.00078 0.00076 0.00373
Ag1 -0.00110 -0.00038 -0.00005
Cs1 0.00521 0.00045 0.00018
Cs2 -0.00103 0.00070 -0.00021
Cs3 0.00086 -0.00084 -0.00018
Cs4 -0.03793 0.00079 -0.00020
Cs5 -0.00001 -0.00002 0.00047
Cs6 -0.00061 0.00154 -0.00156
Cs7 0.00028 -0.00006 0.00054
Cs8 -0.00025 -0.00010 0.00098

Cs4 moved by -0.01500 0.00000 0.00000
Li1 -0.00341 -0.00077 -0.00093
Na1 -0.00101 -0.00017 -0.00191
Na2 -0.00023 -0.00029 0.00038
Na3 -0.00017 0.00039 -0.00061
Na4 0.00029 0.00024 0.00077
Na5 0.00014 0.00022 0.00039
Na6 -0.00020 -0.00015 0.00034
Na7 0.00131 -0.00038 -0.00044
Na8 -0.00046 0.00024 0.00207
Cl1 0.00158 0.00022 -0.00102
Cl2 -0.00235 -0.00308 -0.00040
Cl3 -0.00122 0.00008 -0.00075
Cl4 -0.00344 0.00436 -0.00239
Cl5 0.00065 -0.00053 0.00100
Cl6 -0.00818 0.00594 0.00243
Cl7 -0.00003 0.00074 -0.00093
Cl8 -0.00125 0.00071 -0.00129
Cl9 -0.01576 -0.00740 0.00529
Cl10 -0.00057 0.00005 0.00040
Cl11 -0.00014 0.00052 0.00061
Cl12 -0.00008 -0.00026 -0.00044
Cl13 -0.00149 -0.00031 0.00038
Cl14 0.00028 -0.00023 -0.00067
Cl15 -0.00018 -0.00013 0.00030
Cl16 0.00038 -0.00061 0.00001
Cl17 -0.00010 -0.00026 -0.00079
Cl18 -0.00027 -0.00001 -0.00027
Cl19 -0.00025 0.00032 -0.00024
Cl20 0.00049 0.00078 0.00082
Cu1 0.00333 0.00045 -0.00108
Ga1 0.00031 -0.00069 0.00080
Ag1 0.00177 -0.00075 -0.00107
Cs1 -0.00657 0.00051 -0.00058
Cs2 0.00082 -0.00029 0.00104
Cs3 -0.00262 -0.00017 -0.00149
Cs4 0.03926 0.00124 -0.00205
Cs5 -0.00007 -0.00013 0.00011
Cs6 0.00047 -0.00045 0.00042
Cs7 -0.00092 0.00016 0.00016
Cs8 -0.00010 -0.00012 0.00162

Cs4 moved by -0.00044 0.01499 0.00001
Li1 -0.00030 0.00098 0.00019
Na1 -0.00009 -0.00147 -0.00008
Na2 -0.00103 0.00130 0.00037
Na3 0.00057 0.00121 0.00005
Na4 0.00033 0.00018 0.00083
Na5 0.00008 -0.00004 0.00000
Na6 -0.00006 -0.00043 0.00043
Na7 0.00078 0.00101 0.00146
Na8 -0.00015 -0.00038 0.00140
Cl1 0.00061 0.00058 -0.00029
Cl2 0.00378 0.00692 -0.00188
Cl3 -0.00023 0.00140 0.00077
Cl4 -0.00377 0.00552 -0.00302
Cl5 -0.00054 -0.00189 0.00090
Cl6 -0.00571 0.00441 0.00138
Cl7 0.00031 0.00333 -0.00196
Cl8 -0.00099 -0.00268 -0.00121
Cl9 0.00637 0.00285 -0.00123
Cl10 -0.00112 0.00025 -0.00047
Cl11 0.00017 -0.00087 0.00026
Cl12 0.00005 -0.00029 -0.00020
Cl13 -0.00082 -0.00048 0.00015
Cl14 -0.00006 -0.00066 -0.00055
Cl15 -0.00034 0.00010 0.00035
Cl16 0.00023 -0.00006 -0.00141
Cl17 0.00006 -0.00090 -0.00070
Cl18 -0.00030 0.00037 0.00046
Cl19 -0.00010 -0.00014 -0.00047
Cl20 -0.00084 0.00002 -0.00078
Cu1 0.00255 0.00223 -0.00110
Ga1 0.00054 -0.00282 0.00456
Ag1 0.00036 0.00288 0.00235
Cs1 -0.00051 -0.00116 -0.00006
Cs2 0.00038 0.00101 -0.00165
Cs3 -0.00117 -0.00026 -0.00185
Cs4 0.00127 -0.02565 0.00240
Cs5 -0.00002 0.00017 0.00055
Cs6 0.00045 0.00247 -0.00178
Cs7 -0.00050 0.00088 0.00021
Cs8 -0.00025 0.00009 0.00163

Cs4 moved by 0.00044 -0.01499 -0.00001
Li1 -0.00008 -0.00117 -0.00035
Na1 -0.00016 0.00114 0.00064
Na2 0.00010 -0.00384 0.00030
Na3 0.00021 -0.00003 -0.00087
Na4 0.00034 0.00034 0.00041
Na5 0.00005 0.00028 0.00075
Na6 -0.00009 -0.00002 0.00064
Na7 0.00046 -0.00166 -0.00165
Na8 0.00058 0.00010 -0.00068
Cl1 0.00060 -0.00073 -0.00082
Cl2 -0.00356 -0.00675 -0.00014
Cl3 0.00030 -0.00168 -0.00209
Cl4 0.00408 -0.00352 0.00449
Cl5 -0.00037 0.00072 0.00069
Cl6 0.00691 -0.00429 -0.00100
Cl7 0.00091 -0.00290 0.00212
Cl8 0.00025 0.00395 -0.00142
Cl9 -0.00708 -0.00348 0.00230
Cl10 -0.00014 -0.00071 0.00018
Cl11 0.00013 0.00198 0.00019
Cl12 -0.00010 -0.00017 -0.00019
Cl13 -0.00216 0.00139 0.00186
Cl14 0.00010 0.00025 -0.00054
Cl15 -0.00017 -0.00031 -0.00006
Cl16 0.00039 -0.00117 0.00038
Cl17 -0.00026 0.00116 0.00019
Cl18 -0.00028 -0.00036 -0.00031
Cl19 -0.00019 0.00080 -0.00037
Cl20 -0.00028 0.00057 0.00084
Cu1 0.00364 -0.00328 -0.00195
Ga1 -0.00097 0.00287 0.00001
Ag1 0.00030 -0.00391 -0.00337
Cs1 -0.00084 0.00206 -0.00033
Cs2 -0.00058 -0.00059 0.00244
Cs3 -0.00057 -0.00073 0.00016
Cs4 -0.00054 0.02647 -0.00456
Cs5 -0.00006 -0.00032 0.00003
Cs6 -0.00061 -0.00138 0.00064
Cs7 -0.00015 -0.00077 0.00048
Cs8 -0.00010 -0.00031 0.00096

Cs4 moved by -0.00429 -0.00307 0.01404
Li1 -0.00150 -0.00064 -0.00141
Na1 0.00169 -0.00023 0.00135
Na2 -0.00037 -0.00128 -0.00046
Na3 0.00035 0.00068 -0.00092
Na4 0.00027 0.00007 0.00245
Na5 -0.00009 -0.00033 0.00194
Na6 0.00024 -0.00033 0.00139
Na7 0.00116 0.00149 0.00006
Na8 -0.00139 0.00067 0.00135
Cl1 0.00146 0.00024 -0.00128
Cl2 -0.00151 -0.00241 0.00068
Cl3 -0.00037 0.00096 0.00621
Cl4 0.00249 -0.00136 0.00451
Cl5 0.00002 -0.00030 0.00148
Cl6 -0.00254 0.00201 0.00227
Cl7 0.00118 -0.00410 0.00658
Cl8 -0.00057 0.00111 -0.00027
Cl9 -0.00983 -0.00473 0.00394
Cl10 -0.00180 -0.00055 -0.00024
Cl11 -0.00031 0.00074 0.00062
Cl12 0.00037 -0.00024 -0.00139
Cl13 -0.00124 -0.00014 0.00179
Cl14 0.00012 -0.00017 -0.00125
Cl15 -0.00078 0.00024 -0.00116
Cl16 0.00027 -0.00071 -0.00279
Cl17 0.00027 -0.00014 -0.00049
Cl18 0.00002 0.00018 -0.00132
Cl19 -0.00043 0.00028 -0.00112
Cl20 -0.00103 -0.00012 0.00037
Cu1 0.00337 -0.00128 -0.00293
Ga1 0.00189 0.00414 0.00718
Ag1 0.00105 0.00040 -0.00150
Cs1 -0.00257 0.00092 -0.00189
Cs2 -0.00054 -0.00218 0.00244
Cs3 -0.00055 -0.00108 -0.00068
Cs4 0.01251 0.00957 -0.02956
Cs5 0.00012 0.00021 0.00109
Cs6 -0.00069 -0.00151 0.00024
Cs7 -0.00033 -0.00021 0.00051
Cs8 -0.00042 0.00014 0.00221

Cs4 moved by 0.00429 0.00307 -0.01404
Li1 0.00111 0.00044 0.00124
Na1 -0.00196 -0.00009 -0.00079
Na2 -0.00059 -0.00125 0.00114
Na3 0.00043 0.00050 0.00009
Na4 0.00041 0.00044 -0.00122
Na5 0.00022 0.00056 -0.00118
Na6 -0.00039 -0.00011 -0.00032
Na7 0.00007 -0.00215 -0.00023
Na8 0.00183 -0.00098 -0.00063
Cl1 -0.00027 -0.00040 0.00016
Cl2 0.00150 0.00223 -0.00265
Cl3 0.00044 -0.00138 -0.00803
Cl4 -0.00209 0.00326 -0.00293
Cl5 -0.00093 -0.00086 0.00012
Cl6 0.00354 -0.00184 -0.00183
Cl7 0.00012 0.00435 -0.00604
Cl8 -0.00018 0.00014 -0.00236
Cl9 0.00895 0.00398 -0.00292
Cl10 0.00054 0.00009 -0.00004
Cl11 0.00061 0.00037 -0.00016
Cl12 -0.00042 -0.00021 0.00101
Cl13 -0.00175 0.00104 0.00024
Cl14 -0.00008 -0.00023 0.00017
Cl15 0.00027 -0.00045 0.00146
Cl16 0.00035 -0.00053 0.00177
Cl17 -0.00046 0.00041 -0.00003
Cl18 -0.00059 -0.00017 0.00147
Cl19 0.00014 0.00038 0.00028
Cl20 -0.00008 0.00073 -0.00031
Cu1 0.00286 0.00019 -0.00013
Ga1 -0.00228 -0.00399 -0.00255
Ag1 -0.00038 -0.00151 0.00038
Cs1 0.00122 0.00000 0.00149
Cs2 0.00034 0.00263 -0.00164
Cs3 -0.00121 0.00008 -0.00103
Cs4 -0.01137 -0.00784 0.02734
Cs5 -0.00020 -0.00036 -0.00051
Cs6 0.00053 0.00258 -0.00139
Cs7 -0.00031 0.00031 0.00019
Cs8 0.00007 -0.00036 0.00038

Cs5 moved by 0.01500 0.00000 0.00000
Li1 -0.00014 -0.00004 -0.00024
Na1 -0.00076 -0.00001 0.00077
Na2 -0.00052 -0.00130 0.00024
Na3 0.00009 0.00011 -0.00283
Na4 0.00353 0.00197 0.00120
Na5 -0.00032 -0.00154 0.00029
Na6 -0.00016 -0.00105 0.00019
Na7 0.00170 -0.00027 0.00182
Na8 0.00117 -0.00077 -0.00181
Cl1 0.00081 0.00045 -0.00004
Cl2 0.00017 -0.00015 -0.00124
Cl3 -0.00101 -0.00066 -0.00131
Cl4 0.00032 0.00093 0.00066
Cl5 -0.00039 -0.00063 0.00123
Cl6 0.00053 0.00015 0.00047
Cl7 0.00091 -0.00010 -0.00016
Cl8 -0.00050 0.00060 -0.00151
Cl9 -0.00046 -0.00028 0.00060
Cl10 0.00078 0.00059 0.00049
Cl11 0.00149 0.00022 0.00089
Cl12 0.00754 -0.00449 -0.00109
Cl13 -0.00194 0.00051 0.00110
Cl14 0.01053 0.00213 -0.00601
Cl15 0.00157 0.00105 0.00019
Cl16 0.00143 0.00103 -0.00102
Cl17 -0.00135 -0.00044 0.00071
Cl18 -0.00114 0.00018 0.00004
Cl19 0.00259 -0.00127 0.00089
Cl20 0.00062 0.00009 0.00019
Cu1 0.00316 -0.00051 -0.00152
Ga1 -0.00182 0.00060 0.00292
Ag1 0.00046 -0.00050 -0.00025
Cs1 -0.00071 0.00045 -0.00044
Cs2 0.00051 0.00009 0.00057
Cs3 -0.00121 0.00022 -0.00164
Cs4 0.00049 0.00077 -0.00093
Cs5 -0.03188 0.00048 0.00458
Cs6 0.00131 0.00045 0.00022
Cs7 -0.00132 0.00035 0.00015
Cs8 0.00394 0.00061 0.00164

Cs5 moved by -0.01500 0.00000 0.00000
Li1 -0.00023 -0.00016 0.00006
Na1 0.00049 -0.00032 -0.00023
Na2 -0.00043 -0.00124 0.00044
Na3 0.00069 0.00106 0.00199
Na4 -0.00285 -0.00142 0.00005
Na5 0.00046 0.00180 0.00047
Na6 0.00000 0.00060 0.00088
Na7 -0.00047 -0.00039 -0.00198
Na8 -0.00074 0.00048 0.00255
Cl1 0.00039 -0.00062 -0.00108
Cl2 -0.00019 -0.00007 -0.00076
Cl3 0.00109 0.00035 -0.00002
Cl4 0.00017 0.00090 0.00096
Cl5 -0.00052 -0.00053 0.00037
Cl6 0.00043 0.00004 -0.00004
Cl7 0.00029 0.00049 0.00028
Cl8 -0.00025 0.00065 -0.00112
Cl9 -0.00013 -0.00036 0.00044
Cl10 -0.00202 -0.00106 -0.00078
Cl11 -0.00117 0.00088 -0.00041
Cl12 -0.00813 0.00435 0.00075
Cl13 -0.00105 0.00040 0.00093
Cl14 -0.00988 -0.00236 0.00458
Cl15 -0.00208 -0.00125 0.00009
Cl16 -0.00081 -0.00228 -0.00003
Cl17 0.00116 0.00072 -0.00124
Cl18 0.00057 -0.00017 0.00010
Cl19 -0.00275 0.00179 -0.00164
Cl20 -0.00174 0.00052 -0.00013
Cu1 0.00306 -0.00057 -0.00154
Ga1 0.00139 -0.00051 0.00166
Ag1 0.00021 -0.00061 -0.00086
Cs1 -0.00064 0.00047 0.00004
Cs2 -0.00071 0.00033 0.00024
Cs3 -0.00055 -0.00122 -0.00005
Cs4 0.00042 0.00072 -0.00131
Cs5 0.03159 -0.00097 -0.00374
Cs6 -0.00146 0.00065 -0.00139
Cs7 0.00068 -0.00024 0.00054
Cs8 -0.00429 -0.00087 0.00094

Cs5 moved by -0.00044 0.01499 0.00001
Li1 -0.00024 -0.00018 0.00007
Na1 0.00013 0.00087 0.00273
Na2 -0.00048 -0.00140 -0.00011
Na3 0.00016 -0.00051 0.00011
Na4 0.00176 0.00075 0.00062
Na5 -0.00133 0.00335 0.00028
Na6 -0.00064 0.00315 0.00048
Na7 0.00043 -0.00163 -0.00075
Na8 -0.00026 -0.00062 0.00154
Cl1 0.00104 -0.00127 -0.00134
Cl2 0.00012 0.00016 -0.00125
Cl3 -0.00042 -0.00005 -0.00162
Cl4 0.00029 0.00042 0.00064
Cl5 -0.00055 -0.00025 0.00121
Cl6 0.00054 0.00012 0.00022
Cl7 0.00057 -0.00256 0.00003
Cl8 -0.00034 0.00077 -0.00097
Cl9 -0.00040 -0.00055 0.00064
Cl10 -0.00046 -0.00135 -0.00131
Cl11 0.00007 0.00225 -0.00109
Cl12 -0.00451 0.00319 0.00006
Cl13 -0.00182 0.00074 0.00083
Cl14 0.00266 0.00191 -0.00159
Cl15 0.00074 0.00460 0.00077
Cl16 0.00154 0.00433 -0.00276
Cl17 -0.00021 0.00079 0.00018
Cl18 -0.00077 -0.00130 0.00012
Cl19 -0.00191 0.00270 -0.00147
Cl20 -0.00074 0.00188 0.00114
Cu1 0.00312 -0.00051 -0.00140
Ga1 0.00102 0.00343 0.00623
Ag1 0.00010 -0.00153 -0.00056
Cs1 -0.00074 0.00071 0.00015
Cs2 -0.00026 0.00113 0.00032
Cs3 -0.00026 0.00075 -0.00237
Cs4 0.00050 0.00099 -0.00075
Cs5 0.00164 -0.02576 0.00238
Cs6 -0.00040 0.00059 -0.00144
Cs7 0.00011 0.00088 -0.00168
Cs8 0.00018 -0.00099 0.00173

Cs5 moved by 0.00044 -0.01499 -0.00001
Li1 -0.00013 -0.00002 -0.00024
Na1 -0.00039 -0.00119 -0.00215
Na2 -0.00047 -0.00114 0.00079
Na3 0.00062 0.00171 -0.00092
Na4 -0.00107 -0.00026 0.00061
Na5 0.00143 -0.00310 0.00047
Na6 0.00051 -0.00360 0.00060
Na7 0.00080 0.00098 0.00056
Na8 0.00069 0.00031 -0.00083
Cl1 0.00017 0.00110 0.00021
Cl2 -0.00015 -0.00039 -0.00074
Cl3 0.00049 -0.00024 0.00030
Cl4 0.00020 0.00141 0.00097
Cl5 -0.00035 -0.00091 0.00037
Cl6 0.00042 0.00008 0.00021
Cl7 0.00064 0.00295 0.00011
Cl8 -0.00041 0.00047 -0.00166
Cl9 -0.00019 -0.00009 0.00040
Cl10 -0.00080 0.00087 0.00103
Cl11 0.00023 -0.00116 0.00152
Cl12 0.00431 -0.00360 -0.00044
Cl13 -0.00116 0.00017 0.00119
Cl14 -0.00262 -0.00234 0.00051
Cl15 -0.00113 -0.00432 -0.00042
Cl16 -0.00104 -0.00597 0.00176
Cl17 0.00002 -0.00053 -0.00069
Cl18 0.00019 0.00131 0.00002
Cl19 0.00174 -0.00216 0.00071
Cl20 -0.00038 -0.00129 -0.00107
Cu1 0.00310 -0.00057 -0.00166
Ga1 -0.00147 -0.00339 -0.00174
Ag1 0.00056 0.00043 -0.00056
Cs1 -0.00061 0.00021 -0.00054
Cs2 0.00005 -0.00071 0.00050
Cs3 -0.00148 -0.00175 0.00067
Cs4 0.00040 0.00050 -0.00149
Cs5 -0.00168 0.02568 -0.00194
Cs6 0.00024 0.00049 0.00030
Cs7 -0.00076 -0.00077 0.00240
Cs8 -0.00053 0.00079 0.00086

Cs5 moved by -0.00429 -0.00307 0.01404
Li1 -0.00069 -0.00035 0.00217
Na1 0.00056 0.00190 0.00031
Na2 -0.00064 -0.00156 0.00205
Na3 -0.00136 0.00168 0.00310
Na4 -0.00074 -0.00046 -0.00090
Na5 0.00042 0.00008 -0.00056
Na6 -0.00005 -0.00084 -0.00047
Na7 0.00208 -0.00048 0.00091
Na8 -0.00172 0.00098 0.00144
Cl1 0.00080 -0.00056 -0.00060
Cl2 0.00017 -0.00049 -0.00218
Cl3 -0.00041 -0.00079 -0.00056
Cl4 -0.00001 0.00086 0.00009
Cl5 0.00000 -0.00021 -0.00095
Cl6 0.00094 0.00007 -0.00105
Cl7 0.00045 -0.00007 0.00047
Cl8 -0.00065 0.00100 -0.00254
Cl9 -0.00027 -0.00025 -0.00067
Cl10 -0.00083 -0.00128 -0.00001
Cl11 -0.00018 -0.00167 0.00523
Cl12 -0.00176 0.00054 0.00166
Cl13 -0.00156 0.00028 0.00054
Cl14 -0.00796 -0.00231 0.00496
Cl15 -0.00093 -0.00087 0.00172
Cl16 -0.00023 -0.00239 0.00219
Cl17 0.00119 0.00063 -0.00128
Cl18 0.00000 0.00032 0.00070
Cl19 0.00060 -0.00051 0.00193
Cl20 -0.00066 0.00110 0.00555
Cu1 0.00307 -0.00063 -0.00098
Ga1 0.00037 0.00127 -0.00035
Ag1 0.00097 0.00090 0.00048
Cs1 -0.00083 0.00070 0.00068
Cs2 -0.00018 -0.00014 0.00064
Cs3 -0.00170 -0.00226 0.00041
Cs4 0.00060 0.00094 -0.00035
Cs5 0.01255 0.00702 -0.02582
Cs6 0.00040 0.00001 0.00002
Cs7 -0.00041 -0.00237 0.00244
Cs8 -0.00141 0.00021 -0.00041

Cs5 moved by 0.00429 0.00307 -0.01404
Li1 0.00031 0.00015 -0.00233
Na1 -0.00082 -0.00221 0.00023
Na2 -0.00031 -0.00098 -0.00138
Na3 0.00217 -0.00052 -0.00397
Na4 0.00141 0.00097 0.00214
Na5 -0.00029 0.00014 0.00131
Na6 -0.00011 0.00040 0.00155
Na7 -0.00083 -0.00017 -0.00109
Na8 0.00212 -0.00126 -0.00073
Cl1 0.00040 0.00040 -0.00051
Cl2 -0.00019 0.00027 0.00019
Cl3 0.00049 0.00048 -0.00075
Cl4 0.00049 0.00096 0.00153
Cl5 -0.00091 -0.00095 0.00254
Cl6 0.00003 0.00013 0.00148
Cl7 0.00076 0.00046 -0.00035
Cl8 -0.00010 0.00025 -0.00009
Cl9 -0.00032 -0.00039 0.00170
Cl10 -0.00042 0.00081 -0.00029
Cl11 0.00043 0.00289 -0.00520
Cl12 0.00171 -0.00098 -0.00206
Cl13 -0.00143 0.00063 0.00148
Cl14 0.00841 0.00200 -0.00621
Cl15 0.00042 0.00065 -0.00143
Cl16 0.00084 0.00114 -0.00326
Cl17 -0.00136 -0.00035 0.00076
Cl18 -0.00058 -0.00031 -0.00056
Cl19 -0.00085 0.00113 -0.00274
Cl20 -0.00045 -0.00041 -0.00503
Cu1 0.00315 -0.00045 -0.00207
Ga1 -0.00080 -0.00118 0.00494
Ag1 -0.00031 -0.00204 -0.00160
Cs1 -0.00052 0.00022 -0.00108
Cs2 -0.00002 0.00056 0.00016
Cs3 -0.00004 0.00129 -0.00211
Cs4 0.00031 0.00056 -0.00190
Cs5 -0.01308 -0.00740 0.02661
Cs6 -0.00055 0.00108 -0.00116
Cs7 -0.00023 0.00244 -0.00173
Cs8 0.00107 -0.00043 0.00300

Cs6 moved by 0.01500 0.00000 0.00000
Li1 0.00053 -0.00078 0.00138
Na1 -0.00014 -0.00026 0.00036
Na2 0.00124 -0.00142 -0.00099
Na3 0.00323 0.00182 -0.00024
Na4 0.00027 -0.00022 -0.00134
Na5 -0.00010 0.00059 0.00156
Na6 0.00031 -0.00034 0.00052
Na7 0.00059 -0.00015 -0.00048
Na8 0.00028 -0.00018 0.00059
Cl1 0.00053 -0.00010 -0.00072
Cl2 -0.00067 0.00014 -0.00021
Cl3 0.00014 -0.00014 -0.00044
Cl4 0.00044 0.00114 0.00083
Cl5 -0.00093 -0.00115 -0.00010
Cl6 -0.00054 0.00015 0.00020
Cl7 0.00207 0.00129 0.00067
Cl8 0.00108 0.00037 -0.00289
Cl9 0.00257 -0.00461 0.00396
Cl10 -0.00181 -0.00025 -0.00013
Cl11 0.01305 -0.00340 -0.00019
Cl12 0.00145 -0.00022 0.00023
Cl13 0.00048 0.00150 0.00099
Cl14 0.00610 0.00249 -0.00449
Cl15 -0.00101 0.00003 0.00020
Cl16 0.00027 -0.00078 -0.00151
Cl17 -0.00025 0.00018 -0.00027
Cl18 0.00014 0.00071 0.00082
Cl19 -0.00028 0.00026 -0.00027
Cl20 -0.00051 0.00031 -0.00045
Cu1 0.00228 -0.00106 -0.00116
Ga1 0.00125 0.00156 0.00353
Ag1 -0.00038 -0.00298 -0.00190
Cs1 -0.00022 0.00019 0.00002
Cs2 -0.00010 0.00017 0.00014
Cs3 0.00482 -0.00205 -0.00121
Cs4 -0.00009 0.00126 -0.00182
Cs5 0.00135 -0.00036 0.00117
Cs6 -0.03589 0.00573 0.00184
Cs7 -0.00049 0.00023 0.00079
Cs8 -0.00108 0.00032 0.00102

Cs6 moved by -0.01500 0.00000 0.00000
Li1 -0.00090 0.00059 -0.00156
Na1 -0.00012 -0.00006 0.00020
Na2 -0.00219 -0.00112 0.00164
Na3 -0.00245 -0.00067 -0.00059
Na4 0.00042 0.00074 0.00259
Na5 0.00022 -0.00036 -0.00081
Na6 -0.00046 -0.00010 0.00055
Na7 0.00065 -0.00050 0.00031
Na8 0.00014 -0.00011 0.00012
Cl1 0.00067 -0.00006 -0.00040
Cl2 0.00064 -0.00036 -0.00178
Cl3 -0.00007 -0.00017 -0.00088
Cl4 0.00004 0.00069 0.00079
Cl5 -0.00006 -0.00003 0.00165
Cl6 0.00150 0.00003 0.00024
Cl7 -0.00079 -0.00078 -0.00051
Cl8 -0.00183 0.00088 0.00023
Cl9 -0.00317 0.00406 -0.00300
Cl10 0.00055 -0.00021 -0.00016
Cl11 -0.01194 0.00423 0.00062
Cl12 -0.00150 -0.00024 -0.00062
Cl13 -0.00346 -0.00059 0.00104
Cl14 -0.00640 -0.00307 0.00367
Cl15 0.00050 -0.00025 0.00008
Cl16 0.00034 -0.00046 0.00048
Cl17 0.00007 0.00009 -0.00025
Cl18 -0.00073 -0.00069 -0.00067
Cl19 -0.00001 0.00040 -0.00057
Cl20 -0.00061 0.00029 0.00052
Cu1 0.00394 0.00000 -0.00189
Ga1 -0.00168 -0.00148 0.00104
Ag1 0.00103 0.00182 0.00078
Cs1 -0.00113 0.00073 -0.00041
Cs2 -0.00011 0.00026 0.00067
Cs3 -0.00663 0.00111 -0.00048
Cs4 0.00099 0.00023 -0.00042
Cs5 -0.00143 0.00020 -0.00057
Cs6 0.03535 -0.00437 -0.00310
Cs7 -0.00016 -0.00013 -0.00009
Cs8 0.00074 -0.00053 0.00157

Cs6 moved by -0.00044 0.01499 0.00001
Li1 -0.00120 -0.00158 -0.00129
Na1 -0.00011 0.00008 0.00022
Na2 -0.00066 -0.00179 0.00062
Na3 0.00158 0.00120 -0.00025
Na4 0.00008 -0.00087 0.00097
Na5 0.00059 0.00005 0.00191
Na6 -0.00033 0.00022 0.00078
Na7 0.00070 -0.00066 -0.00003
Na8 0.00018 -0.00023 0.00001
Cl1 0.00056 -0.00015 -0.00061
Cl2 0.00042 -0.00070 -0.00144
Cl3 0.00000 -0.00002 -0.00039
Cl4 0.00029 0.00003 0.00012
Cl5 -0.00036 0.00107 0.00046
Cl6 0.00067 0.00047 0.00072
Cl7 0.00246 -0.00035 0.00063
Cl8 -0.00051 0.00252 -0.00021
Cl9 -0.00486 0.00928 -0.00630
Cl10 -0.00047 -0.00119 0.00000
Cl11 -0.00452 0.00266 0.00035
Cl12 -0.00008 0.00113 -0.00044
Cl13 -0.00003 0.00597 0.00226
Cl14 0.00283 0.00222 -0.00221
Cl15 -0.00027 0.00030 -0.00022
Cl16 0.00034 -0.00140 -0.00038
Cl17 -0.00001 0.00026 -0.00017
Cl18 0.00038 -0.00118 -0.00159
Cl19 -0.00024 0.00005 -0.00041
Cl20 -0.00054 0.00066 0.00063
Cu1 0.00234 0.00090 0.00133
Ga1 -0.00004 0.00471 0.00181
Ag1 -0.00223 0.00127 0.00007
Cs1 -0.00080 0.00190 -0.00025
Cs2 -0.00020 0.00051 0.00081
Cs3 -0.00311 -0.00143 -0.00033
Cs4 0.00147 0.00269 -0.00256
Cs5 -0.00018 -0.00002 -0.00033
Cs6 0.00609 -0.03040 0.00536
Cs7 -0.00019 0.00004 0.00065
Cs8 -0.00002 0.00176 -0.00029

Cs6 moved by 0.00044 -0.01499 -0.00001
Li1 0.00083 0.00136 0.00112
Na1 -0.00015 -0.00040 0.00033
Na2 -0.00029 -0.00075 0.00006
Na3 -0.00081 -0.00001 -0.00057
Na4 0.00061 0.00137 0.00025
Na5 -0.00046 0.00017 -0.00115
Na6 0.00017 -0.00067 0.00030
Na7 0.00054 0.00001 -0.00015
Na8 0.00024 -0.00006 0.00069
Cl1 0.00064 -0.00001 -0.00050
Cl2 -0.00045 0.00046 -0.00055
Cl3 0.00007 -0.00028 -0.00093
Cl4 0.00020 0.00179 0.00151
Cl5 -0.00055 -0.00224 0.00112
Cl6 0.00029 -0.00027 -0.00029
Cl7 -0.00111 0.00092 -0.00046
Cl8 -0.00025 -0.00126 -0.00242
Cl9 0.00403 -0.00955 0.00698
Cl10 -0.00080 0.00072 -0.00029
Cl11 0.00490 -0.00156 0.00010
Cl12 0.00003 -0.00157 0.00007
Cl13 -0.00306 -0.00553 -0.00035
Cl14 -0.00284 -0.00262 0.00116
Cl15 -0.00024 -0.00050 0.00051
Cl16 0.00027 0.00016 -0.00066
Cl17 -0.00018 0.00001 -0.00035
Cl18 -0.00095 0.00120 0.00172
Cl19 -0.00005 0.00061 -0.00043
Cl20 -0.00058 -0.00005 -0.00055
Cu1 0.00389 -0.00201 -0.00446
Ga1 -0.00038 -0.00463 0.00276
Ag1 0.00296 -0.00243 -0.00119
Cs1 -0.00056 -0.00097 -0.00015
Cs2 0.00000 -0.00008 0.00000
Cs3 0.00135 0.00041 -0.00135
Cs4 -0.00055 -0.00119 0.00030
Cs5 0.00010 -0.00013 0.00091
Cs6 -0.00611 0.03149 -0.00602
Cs7 -0.00045 0.00006 0.00005
Cs8 -0.00032 -0.00197 0.00290

Cs6 moved by -0.00429 -0.00307 0.01404
Li1 0.00119 -0.00018 0.00139
Na1 -0.00005 -0.00013 0.00120
Na2 -0.00182 -0.00093 0.00089
Na3 -0.00054 0.00004 -0.00224
Na4 -0.00162 0.00125 0.00378
Na5 0.00118 0.00184 0.00110
Na6 -0.00054 0.00002 0.00056
Na7 0.00037 -0.00080 0.00174
Na8 0.00033 -0.00033 0.00217
Cl1 0.00031 -0.00049 -0.00163
Cl2 0.00022 -0.00042 -0.00078
Cl3 0.00046 -0.00011 -0.00213
Cl4 0.00001 0.00036 0.00012
Cl5 -0.00112 -0.00127 0.00187
Cl6 0.00067 0.00034 -0.00021
Cl7 0.00020 -0.00024 0.00077
Cl8 -0.00206 0.00144 0.00480
Cl9 0.00281 -0.00696 0.00640
Cl10 -0.00027 -0.00008 0.00030
Cl11 -0.00294 0.00139 0.00180
Cl12 -0.00021 -0.00054 0.00247
Cl13 -0.00247 -0.00015 0.00273
Cl14 -0.00599 -0.00310 0.00511
Cl15 -0.00007 -0.00057 -0.00020
Cl16 0.00014 -0.00055 0.00016
Cl17 0.00018 0.00043 -0.00163
Cl18 0.00028 -0.00157 -0.00065
Cl19 0.00014 0.00046 -0.00148
Cl20 -0.00089 0.00055 -0.00137
Cu1 0.00357 0.00248 -0.00117
Ga1 -0.00069 -0.00011 0.00157
Ag1 0.00063 -0.00004 -0.00115
Cs1 -0.00023 0.00002 -0.00013
Cs2 -0.00036 0.00051 0.00158
Cs3 -0.00208 0.00060 -0.00296
Cs4 -0.00052 -0.00096 -0.00035
Cs5 0.00034 -0.00080 0.00080
Cs6 0.01156 0.01087 -0.02877
Cs7 0.00001 0.00022 0.00132
Cs8 -0.00011 -0.00249 0.00219

Cs6 moved by 0.00429 0.00307 -0.01404
Li1 -0.00158 -0.00002 -0.00156
Na1 -0.00021 -0.00018 -0.00065
Na2 0.00089 -0.00162 -0.00021
Na3 0.00132 0.00114 0.00141
Na4 0.00226 -0.00072 -0.00250
Na5 -0.00104 -0.00159 -0.00035
Na6 0.00038 -0.00047 0.00050
Na7 0.00088 0.00015 -0.00192
Na8 0.00010 0.00004 -0.00144
Cl1 0.00089 0.00032 0.00051
Cl2 -0.00025 0.00019 -0.00123
Cl3 -0.00039 -0.00020 0.00080
Cl4 0.00048 0.00147 0.00149
Cl5 0.00020 0.00011 -0.00030
Cl6 0.00028 -0.00015 0.00063
Cl7 0.00101 0.00065 -0.00063
Cl8 0.00143 -0.00031 -0.00789
Cl9 -0.00355 0.00655 -0.00549
Cl10 -0.00097 -0.00039 -0.00059
Cl11 0.00326 -0.00030 -0.00132
Cl12 0.00021 0.00006 -0.00255
Cl13 -0.00052 0.00109 -0.00071
Cl14 0.00567 0.00254 -0.00598
Cl15 -0.00044 0.00036 0.00050
Cl16 0.00048 -0.00068 -0.00118
Cl17 -0.00037 -0.00015 0.00111
Cl18 -0.00085 0.00157 0.00080
Cl19 -0.00042 0.00020 0.00064
Cl20 -0.00023 0.00006 0.00144
Cu1 0.00264 -0.00361 -0.00189
Ga1 0.00025 0.00017 0.00298
Ag1 0.00003 -0.00107 0.00006
Cs1 -0.00113 0.00091 -0.00027
Cs2 0.00016 -0.00008 -0.00076
Cs3 0.00034 -0.00159 0.00125
Cs4 0.00144 0.00247 -0.00189
Cs5 -0.00042 0.00065 -0.00023
Cs6 -0.01135 -0.00968 0.02765
Cs7 -0.00066 -0.00013 -0.00062
Cs8 -0.00023 0.00224 0.00040

Cs7 moved by 0.01500 0.00000 0.00000
Li1 -0.00131 -0.00071 -0.00012
Na1 -0.00059 -0.00113 -0.00006
Na2 0.00166 -0.00199 -0.00178
Na3 0.00033 0.00074 -0.00088
Na4 0.00060 0.00030 0.00067
Na5 -0.00014 0.00036 0.00088
Na6 0.00009 -0.00108 -0.00099
Na7 0.00377 0.00173 -0.00010
Na8 0.00009 -0.00119 0.00041
Cl1 0.00220 0.00149 -0.00018
Cl2 -0.00169 -0.00067 0.00048
Cl3 -0.00064 -0.00004 -0.00060
Cl4 0.00528 -0.00408 0.00342
Cl5 0.00046 -0.00106 -0.00023
Cl6 0.00038 0.00064 0.00076
Cl7 0.00060 0.00013 -0.00006
Cl8 -0.00199 -0.00007 -0.00241
Cl9 0.00004 -0.00026 0.00043
Cl10 -0.00039 -0.00017 0.00006
Cl11 -0.00010 0.00060 0.00033
Cl12 0.00001 -0.00005 -0.00068
Cl13 -0.00116 0.00045 0.00054
Cl14 -0.00006 -0.00033 -0.00036
Cl15 -0.00005 0.00026 0.00045
Cl16 0.00097 -0.00041 0.00013
Cl17 0.00435 -0.00248 0.00012
Cl18 -0.00079 0.00011 -0.00010
Cl19 0.00568 0.00160 -0.00426
Cl20 0.00106 0.00180 -0.00009
Cu1 0.00407 -0.00061 0.00027
Ga1 -0.00032 -0.00003 0.00297
Ag1 0.00096 -0.00074 -0.00077
Cs1 -0.00192 0.00087 -0.00065
Cs2 0.00431 0.00119 0.00062
Cs3 -0.00086 -0.00056 -0.00110
Cs4 0.00106 0.00059 -0.00099
Cs5 -0.00104 0.00033 -0.00002
Cs6 -0.00024 0.00067 -0.00024
Cs7 -0.02558 0.00392 0.00209
Cs8 0.00090 -0.00011 0.00202

Cs7 moved by -0.01500 0.00000 0.00000
Li1 0.00093 0.00049 -0.00006
Na1 0.00032 0.00081 0.00062
Na2 -0.00261 -0.00053 0.00248
Na3 0.00046 0.00045 0.00005
Na4 0.00007 0.00022 0.00057
Na5 0.00027 -0.00012 -0.00013
Na6 -0.00025 0.00063 0.00205
Na7 -0.00252 -0.00234 -0.00008
Na8 0.00035 0.00091 0.00031
Cl1 -0.00100 -0.00169 -0.00095
Cl2 0.00166 0.00045 -0.00250
Cl3 0.00072 -0.00026 -0.00072
Cl4 -0.00461 0.00568 -0.00167
Cl5 -0.00136 -0.00010 0.00181
Cl6 0.00057 -0.00045 -0.00033
Cl7 0.00061 0.00026 0.00018
Cl8 0.00127 0.00132 -0.00022
Cl9 -0.00062 -0.00038 0.00061
Cl10 -0.00086 -0.00030 -0.00036
Cl11 0.00040 0.00050 0.00013
Cl12 -0.00005 -0.00041 0.00029
Cl13 -0.00182 0.00046 0.00148
Cl14 0.00010 -0.00007 -0.00072
Cl15 -0.00045 -0.00046 -0.00015
Cl16 -0.00034 -0.00082 -0.00115
Cl17 -0.00493 0.00297 -0.00069
Cl18 0.00021 -0.00009 0.00025
Cl19 -0.00562 -0.00086 0.00315
Cl20 -0.00219 -0.00121 0.00015
Cu1 0.00216 -0.00047 -0.00330
Ga1 -0.00012 0.00012 0.00161
Ag1 -0.00030 -0.00038 -0.00033
Cs1 0.00057 0.00007 0.00024
Cs2 -0.00452 -0.00080 0.00019
Cs3 -0.00088 -0.00044 -0.00060
Cs4 -0.00015 0.00090 -0.00126
Cs5 0.00096 -0.00048 0.00061
Cs6 0.00009 0.00042 -0.00091
Cs7 0.02475 -0.00385 -0.00120
Cs8 -0.00125 -0.00011 0.00056

Cs7 moved by -0.00044 0.01499 0.00001
Li1 -0.00072 0.00276 0.00350
Na1 -0.00098 0.00377 0.00040
Na2 -0.00142 -0.00167 0.00141
Na3 0.00028 -0.00010 -0.00033
Na4 0.00026 0.00070 0.00063
Na5 0.00037 0.00085 0.00190
Na6 -0.00074 -0.00061 0.00133
Na7 0.00246 0.00030 -0.00023
Na8 -0.00072 0.00261 0.00014
Cl1 0.00162 0.00340 0.00003
Cl2 -0.00034 0.00061 -0.00038
Cl3 -0.00041 -0.00141 -0.00065
Cl4 -0.00431 0.00653 -0.00098
Cl5 -0.00087 0.00177 0.00321
Cl6 0.00108 -0.00130 -0.00046
Cl7 0.00060 0.00002 -0.00008
Cl8 -0.00074 0.00194 -0.00221
Cl9 -0.00036 -0.00136 -0.00012
Cl10 -0.00056 -0.00015 0.00003
Cl11 0.00041 0.00087 0.00033
Cl12 0.00013 -0.00119 -0.00015
Cl13 -0.00166 0.00096 0.00160
Cl14 -0.00018 -0.00031 -0.00049
Cl15 0.00015 -0.00131 -0.00055
Cl16 0.00044 0.00012 -0.00020
Cl17 -0.00236 0.00273 -0.00047
Cl18 -0.00047 0.00001 -0.00025
Cl19 0.00136 0.00264 -0.00101
Cl20 0.00082 0.00883 0.00045
Cu1 0.00273 -0.00253 -0.00276
Ga1 -0.00031 0.00029 0.00304
Ag1 0.00028 -0.00094 -0.00081
Cs1 -0.00031 0.00248 -0.00268
Cs2 0.00067 -0.00086 0.00075
Cs3 -0.00098 -0.00013 -0.00047
Cs4 0.00032 0.00157 -0.00126
Cs5 0.00029 0.00074 -0.00200
Cs6 0.00010 0.00053 -0.00034
Cs7 0.00424 -0.03266 -0.00051
Cs8 -0.00020 -0.00050 0.00062

Cs7 moved by 0.00044 -0.01499 -0.00001
Li1 0.00034 -0.00293 -0.00361
Na1 0.00075 -0.00411 0.00015
Na2 0.00048 -0.00088 -0.00074
Na3 0.00050 0.00128 -0.00050
Na4 0.00042 -0.00019 0.00060
Na5 -0.00025 -0.00061 -0.00116
Na6 0.00058 0.00018 -0.00026
Na7 -0.00120 -0.00097 0.00005
Na8 0.00112 -0.00290 0.00057
Cl1 -0.00054 -0.00396 -0.00121
Cl2 0.00031 -0.00084 -0.00162
Cl3 0.00048 0.00111 -0.00067
Cl4 0.00503 -0.00490 0.00272
Cl5 -0.00005 -0.00293 -0.00157
Cl6 -0.00011 0.00150 0.00088
Cl7 0.00061 0.00037 0.00020
Cl8 0.00000 -0.00068 -0.00042
Cl9 -0.00023 0.00073 0.00114
Cl10 -0.00069 -0.00032 -0.00033
Cl11 -0.00010 0.00023 0.00013
Cl12 -0.00017 0.00074 -0.00024
Cl13 -0.00133 -0.00005 0.00042
Cl14 0.00022 -0.00008 -0.00058
Cl15 -0.00067 0.00111 0.00085
Cl16 0.00018 -0.00134 -0.00083
Cl17 0.00206 -0.00241 -0.00006
Cl18 -0.00011 -0.00001 0.00040
Cl19 -0.00165 -0.00200 0.00017
Cl20 -0.00183 -0.00752 -0.00038
Cu1 0.00348 0.00146 -0.00030
Ga1 -0.00013 -0.00021 0.00154
Ag1 0.00038 -0.00019 -0.00029
Cs1 -0.00105 -0.00157 0.00231
Cs2 -0.00088 0.00130 0.00006
Cs3 -0.00077 -0.00087 -0.00122
Cs4 0.00059 -0.00008 -0.00098
Cs5 -0.00036 -0.00090 0.00256
Cs6 -0.00026 0.00055 -0.00080
Cs7 -0.00500 0.03261 0.00103
Cs8 -0.00014 0.00028 0.00198

Cs7 moved by -0.00429 -0.00307 0.01404
Li1 0.00027 0.00266 -0.00094
Na1 -0.00009 -0.00051 -0.00062
Na2 -0.00258 -0.00028 0.00085
Na3 -0.00006 0.00004 0.00146
Na4 0.00020 0.00029 0.00059
Na5 0.00046 0.00112 0.00031
Na6 -0.00124 0.00100 0.00231
Na7 -0.00072 -0.00145 -0.00168
Na8 0.00050 -0.00041 -0.00025
Cl1 0.00021 -0.00096 0.00077
Cl2 0.00173 0.00075 -0.00249
Cl3 0.00024 0.00015 -0.00011
Cl4 0.00258 -0.00149 0.00294
Cl5 -0.00213 0.00259 0.01007
Cl6 0.00087 -0.00033 0.00057
Cl7 0.00056 -0.00020 -0.00080
Cl8 -0.00104 0.00000 -0.00057
Cl9 -0.00072 -0.00046 0.00030
Cl10 -0.00030 -0.00009 -0.00137
Cl11 0.00037 0.00062 -0.00093
Cl12 -0.00037 0.00011 -0.00023
Cl13 -0.00212 0.00071 -0.00002
Cl14 0.00030 0.00008 -0.00170
Cl15 -0.00004 -0.00063 -0.00002
Cl16 0.00082 0.00078 0.00233
Cl17 -0.00029 0.00014 0.00156
Cl18 -0.00025 -0.00043 -0.00012
Cl19 -0.00519 -0.00101 0.00419
Cl20 -0.00156 -0.00233 0.00169
Cu1 0.00452 -0.00083 -0.00077
Ga1 -0.00031 -0.00042 0.00642
Ag1 0.00039 -0.00074 0.00042
Cs1 -0.00072 -0.00220 0.00134
Cs2 -0.00128 0.00052 -0.00132
Cs3 -0.00120 -0.00011 0.00028
Cs4 0.00048 0.00050 -0.00095
Cs5 0.00000 -0.00227 0.00245
Cs6 0.00035 0.00081 0.00044
Cs7 0.00746 0.00483 -0.02868
Cs8 -0.00010 -0.00053 0.00227

Cs7 moved by 0.00429 0.00307 -0.01404
Li1 -0.00064 -0.00285 0.00075
Na1 -0.00017 0.00021 0.00118
Na2 0.00160 -0.00224 -0.00018
Na3 0.00084 0.00114 -0.00227
Na4 0.00048 0.00023 0.00065
Na5 -0.00033 -0.00089 0.00045
Na6 0.00111 -0.00145 -0.00126
Na7 0.00197 0.00080 0.00151
Na8 -0.00007 0.00012 0.00097
Cl1 0.00100 0.00080 -0.00189
Cl2 -0.00174 -0.00097 0.00049
Cl3 -0.00017 -0.00046 -0.00121
Cl4 -0.00206 0.00330 -0.00133
Cl5 0.00114 -0.00352 -0.00794
Cl6 0.00010 0.00052 -0.00013
Cl7 0.00064 0.00060 0.00092
Cl8 0.00030 0.00125 -0.00205
Cl9 0.00013 -0.00018 0.00074
Cl10 -0.00096 -0.00038 0.00108
Cl11 -0.00006 0.00048 0.00139
Cl12 0.00033 -0.00057 -0.00017
Cl13 -0.00088 0.00020 0.00203
Cl14 -0.00027 -0.00048 0.00062
Cl15 -0.00047 0.00042 0.00031
Cl16 -0.00026 -0.00209 -0.00374
Cl17 0.00011 0.00013 -0.00208
Cl18 -0.00033 0.00044 0.00025
Cl19 0.00525 0.00174 -0.00525
Cl20 0.00044 0.00294 -0.00160
Cu1 0.00172 -0.00025 -0.00228
Ga1 -0.00013 0.00049 -0.00186
Ag1 0.00027 -0.00038 -0.00152
Cs1 -0.00063 0.00309 -0.00173
Cs2 0.00109 -0.00009 0.00214
Cs3 -0.00055 -0.00088 -0.00197
Cs4 0.00042 0.00099 -0.00130
Cs5 -0.00008 0.00215 -0.00188
Cs6 -0.00050 0.00028 -0.00159
Cs7 -0.00841 -0.00494 0.02945
Cs8 -0.00024 0.00031 0.00033

Cs8 moved by 0.01500 0.00000 0.00000
Li1 -0.00015 -0.00015 -0.00005
Na1 0.00007 -0.00014 0.00025
Na2 -0.00044 -0.00123 0.00041
Na3 0.00146 0.00049 0.00102
Na4 -0.00023 -0.00076 0.00010
Na5 0.00006 -0.00041 0.00052
Na6 0.00256 0.00233 0.00054
Na7 0.00040 -0.00102 -0.00164
Na8 0.00010 0.00012 0.00086
Cl1 0.00056 -0.00003 -0.00088
Cl2 -0.00032 -0.00019 -0.00042
Cl3 0.00026 0.00013 -0.00033
Cl4 0.00019 0.00085 0.00097
Cl5 -0.00052 -0.00058 0.00049
Cl6 0.00039 0.00006 0.00010
Cl7 0.00037 0.00127 0.00039
Cl8 -0.00023 0.00063 -0.00109
Cl9 -0.00015 -0.00032 0.00048
Cl10 -0.00473 -0.00086 -0.00095
Cl11 -0.00054 0.00011 0.00043
Cl12 0.00151 0.00111 0.00024
Cl13 -0.00076 0.00039 0.00122
Cl14 0.00458 -0.00452 0.00135
Cl15 -0.00090 -0.00003 0.00018
Cl16 0.00268 -0.00225 0.00150
Cl17 0.00133 0.00017 -0.00022
Cl18 0.00137 0.00084 0.00009
Cl19 0.00555 0.00105 -0.00403
Cl20 -0.00101 0.00042 -0.00003
Cu1 0.00311 -0.00056 -0.00148
Ga1 0.00505 -0.00166 -0.00091
Ag1 0.00056 -0.00015 -0.00122
Cs1 -0.00061 0.00046 0.00003
Cs2 -0.00113 0.00054 -0.00004
Cs3 -0.00044 -0.00072 -0.00053
Cs4 0.00038 0.00067 -0.00143
Cs5 0.00408 0.00041 0.00033
Cs6 -0.00099 0.00066 -0.00076
Cs7 0.00075 0.00005 0.00076
Cs8 -0.02423 0.00279 0.00376

Cs8 moved by -0.01500 0.00000 0.00000
Li1 -0.00023 -0.00006 -0.00011
Na1 -0.00033 -0.00018 0.00031
Na2 -0.00051 -0.00131 0.00025
Na3 -0.00067 0.00070 -0.00186
Na4 0.00092 0.00128 0.00114
Na5 0.00006 0.00064 0.00023
Na6 -0.00272 -0.00281 0.00054
Na7 0.00085 0.00037 0.00147
Na8 0.00032 -0.00042 -0.00014
Cl1 0.00065 -0.00013 -0.00023
Cl2 0.00029 -0.00003 -0.00157
Cl3 -0.00019 -0.00043 -0.00099
Cl4 0.00029 0.00098 0.00065
Cl5 -0.00040 -0.00058 0.00110
Cl6 0.00058 0.00014 0.00033
Cl7 0.00084 -0.00086 -0.00026
Cl8 -0.00052 0.00062 -0.00155
Cl9 -0.00043 -0.00032 0.00055
Cl10 0.00347 0.00040 0.00067
Cl11 0.00084 0.00099 0.00004
Cl12 -0.00155 -0.00153 -0.00062
Cl13 -0.00221 0.00051 0.00082
Cl14 -0.00470 0.00435 -0.00253
Cl15 0.00038 -0.00019 0.00011
Cl16 -0.00184 0.00089 -0.00249
Cl17 -0.00153 0.00010 -0.00030
Cl18 -0.00194 -0.00083 0.00005
Cl19 -0.00619 -0.00046 0.00348
Cl20 -0.00011 0.00019 0.00010
Cu1 0.00310 -0.00052 -0.00157
Ga1 -0.00543 0.00170 0.00541
Ag1 0.00011 -0.00096 0.00010
Cs1 -0.00074 0.00047 -0.00043
Cs2 0.00094 -0.00012 0.00084
Cs3 -0.00130 -0.00028 -0.00116
Cs4 0.00053 0.00082 -0.00082
Cs5 -0.00415 -0.00053 0.00026
Cs6 0.00083 0.00042 -0.00038
Cs7 -0.00140 0.00005 -0.00005
Cs8 0.02410 -0.00304 -0.00136

Cs8 moved by -0.00044 0.01499 0.00001
Li1 -0.00017 0.00005 0.00005
Na1 -0.00019 0.00020 0.00031
Na2 -0.00052 -0.00136 0.00031
Na3 -0.00027 -0.00051 -0.00144
Na4 -0.00053 0.00430 0.00105
Na5 -0.00065 0.00267 0.00009
Na6 0.00251 0.00090 -0.00003
Na7 0.00011 -0.00080 0.00066
Na8 0.00048 0.00032 0.00192
Cl1 0.00075 -0.00096 -0.00061
Cl2 0.00010 0.00020 -0.00092
Cl3 0.00035 -0.00113 -0.00136
Cl4 0.00007 0.00090 0.00104
Cl5 -0.00045 -0.00052 0.00124
Cl6 0.00051 -0.00007 0.00006
Cl7 0.00083 -0.00040 -0.00035
Cl8 -0.00034 0.00085 -0.00113
Cl9 -0.00023 -0.00090 0.00035
Cl10 -0.00103 0.00027 -0.00080
Cl11 0.00022 0.00097 0.00080
Cl12 0.00086 0.00313 0.00053
Cl13 -0.00187 0.00113 0.00064
Cl14 -0.00463 0.00566 -0.00233
Cl15 -0.00072 -0.00144 0.00018
Cl16 -0.00066 0.00083 -0.00202
Cl17 -0.00013 0.00182 -0.00023
Cl18 0.00043 0.00359 0.00028
Cl19 0.00064 0.00250 -0.00067
Cl20 -0.00072 0.00038 -0.00032
Cu1 0.00310 -0.00065 -0.00158
Ga1 -0.00173 0.00038 0.00463
Ag1 0.00059 -0.00118 -0.00056
Cs1 -0.00071 0.00047 0.00005
Cs2 0.00020 0.00095 -0.00209
Cs3 -0.00083 0.00086 -0.00076
Cs4 0.00047 0.00095 -0.00080
Cs5 0.00058 -0.00097 0.00067
Cs6 0.00038 0.00242 -0.00257
Cs7 -0.00036 -0.00034 -0.00020
Cs8 0.00354 -0.02547 0.00592

Cs8 moved by 0.00044 -0.01499 -0.00001
Li1 -0.00021 -0.00026 -0.00022
Na1 -0.00008 -0.00051 0.00024
Na2 -0.00043 -0.00117 0.00036
Na3 0.00106 0.00168 0.00061
Na4 0.00119 -0.00377 0.00020
Na5 0.00079 -0.00244 0.00067
Na6 -0.00270 -0.00133 0.00111
Na7 0.00113 0.00013 -0.00084
Na8 -0.00005 -0.00062 -0.00119
Cl1 0.00045 0.00080 -0.00051
Cl2 -0.00012 -0.00042 -0.00108
Cl3 -0.00028 0.00083 0.00002
Cl4 0.00041 0.00092 0.00057
Cl5 -0.00047 -0.00063 0.00036
Cl6 0.00046 0.00027 0.00038
Cl7 0.00037 0.00078 0.00048
Cl8 -0.00041 0.00040 -0.00150
Cl9 -0.00035 0.00025 0.00069
Cl10 -0.00023 -0.00075 0.00051
Cl11 0.00009 0.00013 -0.00034
Cl12 -0.00079 -0.00321 -0.00084
Cl13 -0.00112 -0.00022 0.00140
Cl14 0.00440 -0.00579 0.00112
Cl15 0.00021 0.00123 0.00011
Cl16 0.00133 -0.00210 0.00099
Cl17 -0.00006 -0.00155 -0.00028
Cl18 -0.00108 -0.00407 -0.00012
Cl19 -0.00092 -0.00184 -0.00018
Cl20 -0.00040 0.00023 0.00039
Cu1 0.00311 -0.00042 -0.00147
Ga1 0.00131 -0.00027 -0.00007
Ag1 0.00007 0.00005 -0.00055
Cs1 -0.00064 0.00046 -0.00045
Cs2 -0.00041 -0.00052 0.00292
Cs3 -0.00093 -0.00185 -0.00094
Cs4 0.00044 0.00054 -0.00144
Cs5 -0.00066 0.00080 -0.00008
Cs6 -0.00053 -0.00133 0.00140
Cs7 -0.00029 0.00044 0.00089
Cs8 -0.00371 0.02511 -0.00332

Cs8 moved by -0.00429 -0.00307 0.01404
Li1 0.00003 -0.00009 0.00069
Na1 -0.00024 0.00000 0.00040
Na2 -0.00055 -0.00150 0.00195
Na3 0.00127 0.00024 0.00021
Na4 0.00027 0.00006 -0.00029
Na5 0.00039 -0.00014 -0.00017
Na6 -0.00175 -0.00185 -0.00100
Na7 -0.00065 0.00081 0.00217
Na8 0.00068 0.00110 0.00046
Cl1 0.00020 0.00024 -0.00073
Cl2 0.00044 0.00004 -0.00259
Cl3 0.00029 -0.00070 -0.00101
Cl4 0.00051 0.00074 -0.00075
Cl5 -0.00081 -0.00015 -0.00029
Cl6 0.00035 -0.00032 -0.00069
Cl7 0.00061 -0.00091 0.00043
Cl8 0.00009 0.00115 -0.00284
Cl9 -0.00052 -0.00037 -0.00012
Cl10 0.00026 -0.00078 0.00083
Cl11 0.00074 0.00105 -0.00004
Cl12 -0.00037 -0.00078 0.00122
Cl13 -0.00027 0.00019 0.00495
Cl14 0.00149 -0.00200 0.00161
Cl15 -0.00004 0.00023 0.00067
Cl16 0.00043 -0.00094 0.00217
Cl17 -0.00048 0.00015 0.00103
Cl18 -0.00088 -0.00108 0.00144
Cl19 -0.00542 -0.00066 0.00448
Cl20 -0.00058 -0.00012 -0.00034
Cu1 0.00250 -0.00088 0.00030
Ga1 -0.00261 0.00210 0.00049
Ag1 -0.00175 -0.00075 0.00069
Cs1 -0.00022 0.00079 0.00074
Cs2 -0.00022 -0.00237 0.00301
Cs3 -0.00093 -0.00070 -0.00089
Cs4 0.00017 0.00103 -0.00021
Cs5 -0.00105 0.00038 -0.00131
Cs6 -0.00016 -0.00136 0.00038
Cs7 0.00006 -0.00049 0.00138
Cs8 0.00871 0.00865 -0.01843

Cs8 moved by 0.00429 0.00307 -0.01404
Li1 -0.00041 -0.00011 -0.00085
Na1 -0.00002 -0.00032 0.00015
Na2 -0.00039 -0.00104 -0.00127
Na3 -0.00050 0.00094 -0.00103
Na4 0.00041 0.00045 0.00152
Na5 -0.00027 0.00038 0.00092
Na6 0.00159 0.00141 0.00205
Na7 0.00188 -0.00144 -0.00233
Na8 -0.00025 -0.00139 0.00025
Cl1 0.00100 -0.00040 -0.00038
Cl2 -0.00046 -0.00026 0.00059
Cl3 -0.00022 0.00039 -0.00030
Cl4 -0.00002 0.00108 0.00236
Cl5 -0.00010 -0.00101 0.00189
Cl6 0.00061 0.00051 0.00111
Cl7 0.00059 0.00131 -0.00031
Cl8 -0.00084 0.00010 0.00021
Cl9 -0.00006 -0.00027 0.00115
Cl10 -0.00152 0.00031 -0.00114
Cl11 -0.00044 0.00005 0.00050
Cl12 0.00033 0.00032 -0.00160
Cl13 -0.00274 0.00075 -0.00331
Cl14 -0.00146 0.00160 -0.00268
Cl15 -0.00047 -0.00044 -0.00037
Cl16 0.00018 -0.00029 -0.00323
Cl17 0.00031 0.00015 -0.00132
Cl18 0.00030 0.00107 -0.00131
Cl19 0.00476 0.00126 -0.00508
Cl20 -0.00054 0.00073 0.00042
Cu1 0.00371 -0.00020 -0.00335
Ga1 0.00221 -0.00204 0.00408
Ag1 0.00245 -0.00037 -0.00183
Cs1 -0.00113 0.00013 -0.00114
Cs2 0.00002 0.00276 -0.00218
Cs3 -0.00082 -0.00030 -0.00079
Cs4 0.00074 0.00046 -0.00204
Cs5 0.00096 -0.00053 0.00189
Cs6 0.00000 0.00247 -0.00152
Cs7 -0.00070 0.00059 -0.00069
Cs8 -0.00870 -0.00882 0.02097
```

### The modes' shifts

Each relaxed mode's eigenvector was applied to the two cells' dynamical matrices, which gives its frequency in each to first order and keeps the modes paired. The bulk modulus from the two cells is 0.4314/0.02400 = 18.0 GPa. For the highest mode the slope is (404.42 − 395.88)/0.4314 = 19.80 cm⁻¹ per GPa, and its Grüneisen parameter, the modulus times the slope over the frequency, is 18.0 × 19.80/400.1 = 0.89. An error bar is half the difference between the slopes from squeezing and from stretching, so it holds both the noise and the curvature.

| cm⁻¹ | Symmetry | Squeezed | Stretched | Slope (cm⁻¹ per GPa) | Grüneisen parameter | Kinetic energy and motion |
| --- | --- | --- | --- | --- | --- | --- |
| 25.65 | A | 26.25 | 25.17 | 2.51 ± 0.20 | 1.76 | Cs 52%, Cl 22% |
| 27.60 | A | 28.34 | 27.00 | 3.11 ± 0.22 | 2.03 | Cs 63%, Cl 25% |
| 32.23 | A | 33.11 | 31.49 | 3.74 ± 0.20 | 2.09 | Cs 55%, Cl 29% |
| 34.32 | A | 34.57 | 34.13 | 1.02 ± 0.08 | 0.54 | Cs 52%, Cl 26% |
| 36.23 | A | 36.52 | 35.97 | 1.28 ± 0.03 | 0.63 | Cs 61%, Cl 24% |
| 38.91 | A | 39.76 | 38.18 | 3.67 ± 0.20 | 1.70 | Cs 53%, Cl 20% |
| 41.46 | A | 42.39 | 40.60 | 4.16 ± 0.05 | 1.80 | Cs 68%, Cl 15% |
| 41.93 | A | 42.45 | 41.46 | 2.29 ± 0.04 | 0.98 | Cs 68%, Cl 20% |
| 44.23 | A | 45.08 | 43.45 | 3.79 ± 0.04 | 1.54 | Cs 62%, Cl 21% |
| 44.89 | A | 45.98 | 43.93 | 4.76 ± 0.13 | 1.90 | Cs 65%, Cl 21% |
| 46.35 | A | 47.37 | 45.40 | 4.58 ± 0.03 | 1.77 | Cs 77% |
| 48.61 | A | 49.56 | 47.73 | 4.24 ± 0.04 | 1.57 | Cs 77% |
| 48.87 | A | 49.77 | 48.02 | 4.07 ± 0.03 | 1.50 | Cs 66%, Cl 18% |
| 50.10 | A | 50.94 | 49.30 | 3.80 ± 0.03 | 1.36 | Cs 79% |
| 52.27 | A | 53.22 | 51.38 | 4.27 ± 0.01 | 1.47 | Cs 71%, Cl 16% |
| 52.88 | A | 54.03 | 51.80 | 5.17 ± 0.01 | 1.76 | Cs 56%, Cl 16% |
| 54.11 | A | 55.06 | 53.19 | 4.35 ± 0.05 | 1.44 | Cs 68% |
| 54.89 | A | 55.73 | 54.09 | 3.82 ± 0.01 | 1.25 | Cs 60%, Cl 18% |
| 56.05 | A | 56.94 | 55.21 | 4.01 ± 0.01 | 1.29 | Cs 62%, Cl 21% |
| 56.84 | A | 57.80 | 55.95 | 4.30 ± 0.02 | 1.36 | Cs 40%, Cl 24%, Cu 17% |
| 57.78 | A | 58.80 | 56.79 | 4.66 ± 0.04 | 1.45 | Cs 54%, Cl 22% |
| 59.50 | A | 60.69 | 58.34 | 5.46 ± 0.08 | 1.65 | Cs 69% |
| 61.62 | A | 62.60 | 60.68 | 4.45 ± 0.04 | 1.30 | Cs 62%, Cl 19% |
| 62.07 | A | 63.30 | 60.93 | 5.51 ± 0.04 | 1.59 | Cs 62%, Cl 27% |
| 63.49 | A | 64.59 | 62.44 | 4.98 ± 0.04 | 1.41 | Cs 45%, Cl 24% |
| 65.27 | A | 66.43 | 64.17 | 5.23 ± 0.01 | 1.44 | Cs 75% |
| 67.30 | A | 68.39 | 66.27 | 4.92 ± 0.02 | 1.31 | Cs 57%, Cl 16% |
| 68.11 | A | 69.23 | 67.02 | 5.12 ± 0.08 | 1.35 | Cs 47%, Cl 28%, Na 15% |
| 70.50 | A | 71.74 | 69.36 | 5.52 ± 0.06 | 1.41 | Cl 45%, Cs 20% |
| 72.53 | A | 74.76 | 70.41 | 10.09 ± 0.06 | 2.50 | Cl 43%, Cs 28%, Na 17% |
| 74.15 | A | 76.13 | 72.25 | 8.98 ± 0.09 | 2.18 | Cl 44%, Cs 24%, Ga 17% |
| 75.13 | A | 76.44 | 73.87 | 5.96 ± 0.05 | 1.43 | Cl 44%, Cs 18%, Na 17% |
| 76.65 | A | 78.31 | 75.05 | 7.57 ± 0.10 | 1.77 | Cl 44%, Cs 28% |
| 78.67 | A | 81.16 | 76.33 | 11.20 ± 0.01 | 2.56 | Cl 46%, Na 31%, Cs 19% |
| 80.05 | A | 82.10 | 78.11 | 9.25 ± 0.01 | 2.08 | Cl 37%, Na 32% |
| 81.24 | A | 82.40 | 80.15 | 5.20 ± 0.01 | 1.15 | Cl 52%, Na 26% |
| 82.94 | A | 84.84 | 81.19 | 8.45 ± 0.10 | 1.83 | Cl 52%, Na 27% |
| 83.87 | A | 85.28 | 82.53 | 6.38 ± 0.03 | 1.37 | Cl 60%, Cs 18%, Na 17% |
| 87.08 | A | 88.42 | 85.83 | 5.99 ± 0.04 | 1.24 | Cl 66% |
| 87.68 | A | 89.21 | 86.19 | 6.99 ± 0.13 | 1.43 | Cl 64%, Na 17% |
| 90.23 | A | 91.92 | 88.58 | 7.74 ± 0.13 | 1.54 | Cl 68% |
| 90.50 | A | 92.07 | 88.97 | 7.20 ± 0.11 | 1.43 | Cl 60%, Na 23% |
| 92.03 | A | 93.63 | 90.48 | 7.31 ± 0.12 | 1.43 | Cl 66%, Na 17% |
| 93.75 | A | 95.21 | 92.36 | 6.61 ± 0.06 | 1.27 | Cl 59%, Na 21%, Cs 17% |
| 94.46 | A | 96.68 | 92.29 | 10.18 ± 0.21 | 1.94 | Cl 73% |
| 97.53 | A | 99.32 | 95.80 | 8.15 ± 0.12 | 1.50 | Cl 73%, Na 17% |
| 98.21 | A | 100.29 | 96.19 | 9.49 ± 0.15 | 1.74 | Cl 70%, Na 15% |
| 99.50 | A | 101.60 | 97.47 | 9.56 ± 0.14 | 1.73 | Cl 63%, Na 22% |
| 100.49 | A | 102.32 | 98.73 | 8.31 ± 0.08 | 1.49 | Cl 63%, Na 24% |
| 102.03 | A | 103.79 | 100.33 | 8.01 ± 0.12 | 1.41 | Cl 63%, Na 29% |
| 103.60 | A | 105.27 | 101.99 | 7.59 ± 0.10 | 1.32 | Cl 67%, Na 19% |
| 104.95 | A | 106.85 | 103.08 | 8.73 ± 0.17 | 1.50 | Cl 62%, Na 26% |
| 105.97 | A | 108.51 | 103.49 | 11.65 ± 0.22 | 1.98 | Cl 72%, Na 21% |
| 109.32 | A | 111.55 | 107.15 | 10.19 ± 0.18 | 1.68 | Cl 65%, Na 26% |
| 109.77 | A | 112.21 | 107.38 | 11.22 ± 0.21 | 1.84 | Cl 82% |
| 110.99 | A | 113.47 | 108.56 | 11.38 ± 0.22 | 1.84 | Cl 64%, Na 27% |
| 111.91 | A | 114.10 | 109.77 | 10.03 ± 0.17 | 1.61 | Cl 70%, Na 19% |
| 114.14 | A | 116.23 | 112.12 | 9.54 ± 0.13 | 1.50 | Cl 73%, Na 20% |
| 115.38 | A | 117.45 | 113.36 | 9.50 ± 0.18 | 1.48 | Cl 70%, Na 23% |
| 118.22 | A | 120.16 | 116.32 | 8.89 ± 0.15 | 1.35 | Cl 73%, Na 22% |
| 118.61 | A | 120.94 | 116.34 | 10.65 ± 0.17 | 1.61 | Cl 65%, Na 24% |
| 119.79 | A | 121.98 | 117.66 | 10.01 ± 0.18 | 1.50 | Cl 72%, Na 19% |
| 120.84 | A | 122.65 | 119.07 | 8.29 ± 0.15 | 1.23 | Cl 72%, Na 18% |
| 123.69 | A | 125.85 | 121.58 | 9.90 ± 0.19 | 1.44 | Cl 68%, Na 27% |
| 124.99 | A | 127.07 | 122.98 | 9.48 ± 0.10 | 1.36 | Cl 73%, Na 21% |
| 126.60 | A | 128.49 | 124.75 | 8.67 ± 0.17 | 1.23 | Cl 79% |
| 129.65 | A | 131.49 | 127.85 | 8.44 ± 0.16 | 1.17 | Cl 79% |
| 129.89 | A | 131.58 | 128.24 | 7.76 ± 0.15 | 1.07 | Cl 75%, Na 18% |
| 130.69 | A | 132.81 | 128.61 | 9.72 ± 0.19 | 1.34 | Cl 76%, Na 17% |
| 133.16 | A | 135.31 | 131.04 | 9.89 ± 0.22 | 1.34 | Cl 74%, Na 17% |
| 136.87 | A | 139.17 | 134.62 | 10.55 ± 0.20 | 1.39 | Cl 77% |
| 139.06 | A | 141.11 | 137.06 | 9.39 ± 0.19 | 1.21 | Cl 75%, Na 18% |
| 140.10 | A | 142.39 | 137.85 | 10.53 ± 0.22 | 1.35 | Cl 86% |
| 141.65 | A | 143.77 | 139.59 | 9.68 ± 0.19 | 1.23 | Cl 66%, Na 30% |
| 143.59 | A | 145.73 | 141.51 | 9.77 ± 0.17 | 1.22 | Cl 72%, Na 24% |
| 144.52 | A | 147.06 | 142.04 | 11.63 ± 0.24 | 1.45 | Cl 74% |
| 146.63 | A | 149.13 | 144.18 | 11.47 ± 0.22 | 1.41 | Cl 72%, Na 22% |
| 148.34 | A | 150.63 | 146.10 | 10.50 ± 0.23 | 1.27 | Cl 76%, Na 16% |
| 149.72 | A | 152.47 | 147.02 | 12.64 ± 0.29 | 1.52 | Cl 69%, Na 24% |
| 152.26 | A | 154.58 | 149.98 | 10.65 ± 0.23 | 1.26 | Cl 89% |
| 152.62 | A | 155.53 | 149.76 | 13.36 ± 0.28 | 1.57 | Cl 67%, Na 30% |
| 156.63 | A | 159.07 | 154.25 | 11.17 ± 0.22 | 1.28 | Cl 81% |
| 158.18 | A | 160.64 | 155.73 | 11.38 ± 0.29 | 1.29 | Cl 79% |
| 160.43 | A | 163.60 | 157.32 | 14.55 ± 0.31 | 1.63 | Cl 70%, Na 27% |
| 161.87 | A | 165.02 | 158.79 | 14.43 ± 0.29 | 1.60 | Cl 54%, Na 44% |
| 163.36 | A | 165.97 | 160.79 | 11.99 ± 0.29 | 1.32 | Cl 80% |
| 165.67 | A | 169.05 | 162.37 | 15.50 ± 0.31 | 1.68 | Cl 70%, Na 25% |
| 167.64 | A | 169.99 | 165.32 | 10.84 ± 0.26 | 1.16 | Cl 67%, Na 29% |
| 169.46 | A | 172.16 | 166.78 | 12.47 ± 0.34 | 1.32 | Cl 66%, Na 32% |
| 169.75 | A | 173.22 | 166.32 | 15.99 ± 0.40 | 1.69 | Cl 56%, Na 41% |
| 174.07 | A | 176.78 | 171.39 | 12.50 ± 0.29 | 1.29 | Cl 61%, Na 33% |
| 174.41 | A | 178.15 | 170.71 | 17.26 ± 0.42 | 1.78 | Cl 54%, Na 42% |
| 177.88 | A | 181.16 | 174.66 | 15.04 ± 0.34 | 1.52 | Cl 63%, Na 30% |
| 182.21 | A | 184.21 | 180.22 | 9.26 ± 0.25 | 0.91 | Cl 62%, Na 17%, Ga 16% |
| 186.58 | A | 189.40 | 183.81 | 12.96 ± 0.27 | 1.25 | Cl 57%, Na 38% |
| 188.70 | A | 192.73 | 184.74 | 18.51 ± 0.41 | 1.76 | Na 69%, Cl 30% |
| 190.68 | A | 193.96 | 187.46 | 15.07 ± 0.32 | 1.42 | Na 67%, Cl 31% |
| 193.44 | A | 195.86 | 191.02 | 11.22 ± 0.33 | 1.04 | Na 49%, Cl 46% |
| 195.48 | A | 198.33 | 192.67 | 13.12 ± 0.33 | 1.21 | Cl 67%, Na 24% |
| 198.59 | A | 200.93 | 196.26 | 10.81 ± 0.31 | 0.98 | Cl 46%, Na 43% |
| 199.38 | A | 202.08 | 196.71 | 12.44 ± 0.32 | 1.12 | Na 52%, Cl 45% |
| 202.84 | A | 205.51 | 200.19 | 12.32 ± 0.36 | 1.09 | Na 65%, Cl 32% |
| 204.08 | A | 207.24 | 200.95 | 14.57 ± 0.41 | 1.28 | Na 55%, Cl 39% |
| 207.85 | A | 210.64 | 205.02 | 13.02 ± 0.47 | 1.13 | Na 61%, Cl 37% |
| 211.66 | A | 214.38 | 208.87 | 12.77 ± 0.55 | 1.08 | Na 59%, Cl 39% |
| 218.19 | A | 221.50 | 214.86 | 15.37 ± 0.51 | 1.27 | Cl 60%, Na 32% |
| 218.91 | A | 222.20 | 215.60 | 15.31 ± 0.51 | 1.26 | Na 59%, Cl 39% |
| 220.76 | A | 224.10 | 217.41 | 15.51 ± 0.49 | 1.26 | Cl 51%, Na 44% |
| 228.79 | A | 233.16 | 224.45 | 20.19 ± 0.56 | 1.59 | Na 62%, Cl 36% |
| 236.98 | A | 238.99 | 234.98 | 9.30 ± 0.27 | 0.71 | Cl 62%, Ga 29%; stretches Ga–Cl |
| 248.31 | A | 252.14 | 244.50 | 17.70 ± 0.48 | 1.28 | Na 61%, Cl 39% |
| 263.22 | A | 264.60 | 261.84 | 6.38 ± 0.20 | 0.44 | Cl 89%; stretches Cu–Cl |
| 283.08 | A | 285.12 | 281.03 | 9.48 ± 0.32 | 0.60 | Cl 49%, Ga 43%; stretches Ga–Cl |
| 286.72 | A | 288.36 | 285.04 | 7.69 ± 0.34 | 0.48 | Cl 62%, Cu 34%; stretches Cu–Cl out of phase |
| 300.95 | A | 302.75 | 299.09 | 8.50 ± 0.39 | 0.51 | Li 87% |
| 373.23 | A | 378.76 | 367.72 | 25.60 ± 0.71 | 1.23 | Li 91% |
| 400.14 | A | 404.42 | 395.88 | 19.80 ± 0.56 | 0.89 | Li 91% |

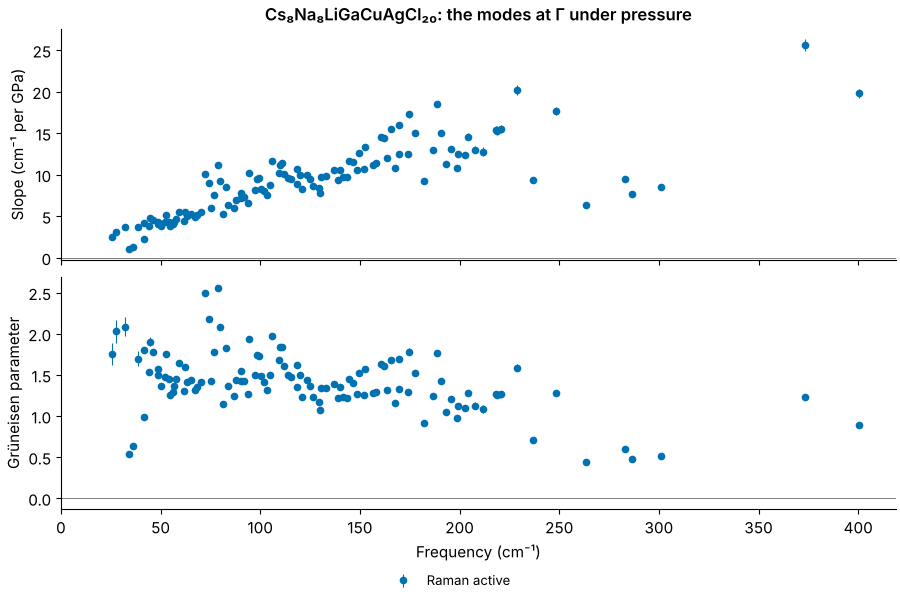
The slope with pressure (top) and the Grüneisen parameter (bottom) of each mode at Γ of polymorph F2 of Cs8Na8LiGaCuAgCl20. An error bar is half the difference between the slopes from squeezing and from stretching.

The error bars are numerical, and rounded up. They leave out the functional's own error, which is usually the larger, and all effects of temperature.


```
Our DFT code, r²SCAN+rVV10, the forces in the squeezed cell: 40 atoms (P1 at rest), 3×3×2 k-points, 500 eV, 4 s (median of 241 runs) on one NVIDIA H100 GPU
Our DFT code, r²SCAN+rVV10, the forces in the stretched cell: 40 atoms (P1 at rest), 3×3×2 k-points, 500 eV, 4 s (median of 241 runs) on one NVIDIA H100 GPU
```

## Thermal expansion and heat capacity of polymorph F2

The phonons here are calculated in the learned interatomic potential that was used for the structure search.

A harmonic crystal doesn't expand. A real one does because its frequencies change with strain, so that straining it can lower the phonons' free energy at the cost of some elastic energy. Two routes are taken. The first expands to first order about the static structure, which gives every direction. The second finds the least of the free energy over several volumes, which also gives the bulk modulus against temperature, but it keeps the static shape of the cell at each volume. Neither includes the change of frequency that the phonons' own amplitudes bring.

Polymorph F2 is an ensemble of orderings, and the values are those of ordering F2-1 (P1, 40 atoms) alone. It stands for 95% of the weight at 300 K, which is its own and that of any other orderings that weren't calculated and are assigned to it. It is periodic, so disorder among the sites isn't included.

### Polymorph F2

The ordering (P1, 40 atoms) was taken from DFT and relaxed again in the learned potential, since phonons need a structure at rest in the forces that are used. Its volume went from 28.983 to 29.148 Å³ per atom, a change of 0.6%, and the furthest that an atom moved within the cell was 0.184 Å. The conventional cell is then a = 9.220, b = 10.175 and c = 13.200 Å, with α = 101.0°, β = 105.9° and γ = 91.2°.

The force constants come from moving each of the 40 atoms of the primitive cell by ±0.02 Å along three axes, in a supercell of 1560 atoms whose shortest repeat is 37.0 Å. On a mesh of 8×8×6 wave vectors, which avoids Γ, the frequencies reach 12.11 THz and average 3.72 THz. The lowest is 0.13 THz, so none is imaginary.

The mesh's modes are spread as follows, per atom of the crystal. Each mode is divided among the elements by their shares of its kinetic energy.

| Frequency (THz) | All | Li | Na | Cl | Cu | Ga | Ag | Cs |
| --- | --- | --- | --- | --- | --- | --- | --- | --- |
| 0.00 to 0.40 | 0.0072 | 0.0000 | 0.0005 | 0.0022 | 0.0002 | 0.0002 | 0.0004 | 0.0036 |
| 0.40 to 0.81 | 0.0719 | 0.0002 | 0.0034 | 0.0195 | 0.0046 | 0.0021 | 0.0057 | 0.0364 |
| 0.81 to 1.21 | 0.1686 | 0.0003 | 0.0065 | 0.0371 | 0.0090 | 0.0048 | 0.0126 | 0.0983 |
| 1.21 to 1.61 | 0.2581 | 0.0003 | 0.0093 | 0.0441 | 0.0148 | 0.0058 | 0.0129 | 0.1709 |
| 1.61 to 2.02 | 0.2658 | 0.0005 | 0.0145 | 0.0545 | 0.0227 | 0.0099 | 0.0166 | 0.1471 |
| 2.02 to 2.42 | 0.1842 | 0.0004 | 0.0357 | 0.0816 | 0.0033 | 0.0076 | 0.0058 | 0.0499 |
| 2.42 to 2.83 | 0.2271 | 0.0010 | 0.0443 | 0.1410 | 0.0015 | 0.0049 | 0.0028 | 0.0315 |
| 2.83 to 3.23 | 0.2526 | 0.0008 | 0.0530 | 0.1717 | 0.0007 | 0.0024 | 0.0019 | 0.0221 |
| 3.23 to 3.63 | 0.1961 | 0.0008 | 0.0449 | 0.1344 | 0.0010 | 0.0014 | 0.0014 | 0.0123 |
| 3.63 to 4.04 | 0.2017 | 0.0009 | 0.0335 | 0.1531 | 0.0009 | 0.0011 | 0.0018 | 0.0104 |
| 4.04 to 4.44 | 0.1809 | 0.0005 | 0.0363 | 0.1338 | 0.0006 | 0.0009 | 0.0027 | 0.0060 |
| 4.44 to 4.84 | 0.1872 | 0.0004 | 0.0426 | 0.1344 | 0.0005 | 0.0011 | 0.0023 | 0.0059 |
| 4.84 to 5.25 | 0.1587 | 0.0005 | 0.0509 | 0.1014 | 0.0002 | 0.0018 | 0.0015 | 0.0025 |
| 5.25 to 5.65 | 0.0931 | 0.0003 | 0.0280 | 0.0563 | 0.0002 | 0.0047 | 0.0024 | 0.0011 |
| 5.65 to 6.05 | 0.1327 | 0.0003 | 0.0663 | 0.0591 | 0.0011 | 0.0039 | 0.0014 | 0.0006 |
| 6.05 to 6.46 | 0.1158 | 0.0002 | 0.0628 | 0.0475 | 0.0014 | 0.0024 | 0.0010 | 0.0005 |
| 6.46 to 6.86 | 0.0734 | 0.0002 | 0.0310 | 0.0372 | 0.0031 | 0.0012 | 0.0003 | 0.0003 |
| 6.86 to 7.27 | 0.0500 | 0.0001 | 0.0170 | 0.0293 | 0.0024 | 0.0010 | 0.0001 | 0.0001 |
| 7.27 to 7.67 | 0.0486 | 0.0003 | 0.0165 | 0.0252 | 0.0003 | 0.0060 | 0.0001 | 0.0001 |
| 7.67 to 8.07 | 0.0249 | 0.0003 | 0.0015 | 0.0166 | 0.0060 | 0.0003 | 0.0000 | 0.0000 |
| 8.07 to 8.48 | 0.0016 | 0.0000 | 0.0001 | 0.0010 | 0.0004 | 0.0000 | 0.0000 | 0.0000 |
| 8.48 to 8.88 | 0.0276 | 0.0056 | 0.0004 | 0.0105 | 0.0000 | 0.0099 | 0.0011 | 0.0000 |
| 8.88 to 9.28 | 0.0224 | 0.0153 | 0.0007 | 0.0043 | 0.0001 | 0.0018 | 0.0002 | 0.0001 |
| 10.50 to 10.90 | 0.0201 | 0.0182 | 0.0002 | 0.0016 | 0.0000 | 0.0000 | 0.0000 | 0.0000 |
| 10.90 to 11.30 | 0.0049 | 0.0045 | 0.0000 | 0.0004 | 0.0000 | 0.0000 | 0.0000 | 0.0000 |
| 11.71 to 12.11 | 0.0250 | 0.0228 | 0.0001 | 0.0021 | 0.0000 | 0.0000 | 0.0000 | 0.0000 |

#### Heat capacity and entropy

With x = hν/kT, a mode adds k·x²eˣ/(eˣ − 1)² to the heat capacity, k[x/(eˣ − 1) − ln(1 − e⁻ˣ)] to the entropy, and hν/2 + kT ln(1 − e⁻ˣ) to the free energy. These are averaged over the mesh, and given per atom. The mean square frequency is 18.46 THz², which corresponds to a Debye temperature of (h/k)·√(5⟨ν²⟩/3) = 266 K.

| T (K) | Free energy (meV) | Energy (meV) | Entropy (k) | Cv (k) | Cv (J/(g K)) |
| --- | --- | --- | --- | --- | --- |
| 0 | 23.05 | 23.05 | 0.0000 | 0.0000 | 0.0000 |
| 30 | 22.71 | 23.78 | 0.4136 | 0.7610 | 0.1148 |
| 40 | 22.24 | 24.58 | 0.6796 | 1.0983 | 0.1657 |
| 50 | 21.54 | 25.66 | 0.9573 | 1.3941 | 0.2103 |
| 75 | 18.73 | 29.30 | 1.6343 | 1.9387 | 0.2925 |
| 100 | 14.55 | 33.86 | 2.2416 | 2.2715 | 0.3427 |
| 125 | 9.13 | 38.99 | 2.7724 | 2.4779 | 0.3739 |
| 150 | 2.65 | 44.49 | 3.2367 | 2.6111 | 0.3940 |
| 200 | −13.03 | 56.10 | 4.0114 | 2.7636 | 0.4170 |
| 250 | −31.71 | 68.20 | 4.6374 | 2.8426 | 0.4289 |
| 300 | −52.85 | 80.55 | 5.1601 | 2.8882 | 0.4358 |
| 350 | −76.07 | 93.06 | 5.6076 | 2.9167 | 0.4401 |
| 400 | −101.09 | 105.67 | 5.9984 | 2.9356 | 0.4429 |
| 450 | −127.69 | 118.35 | 6.3450 | 2.9488 | 0.4449 |
| 500 | −155.71 | 131.08 | 6.6562 | 2.9583 | 0.4464 |
| 600 | −215.47 | 156.63 | 7.1967 | 2.9709 | 0.4483 |
| 700 | −279.51 | 182.27 | 7.6553 | 2.9785 | 0.4494 |
| 800 | −347.23 | 207.96 | 8.0534 | 2.9835 | 0.4502 |
| 900 | −418.18 | 233.68 | 8.4050 | 2.9870 | 0.4507 |
| 1000 | −491.99 | 259.43 | 8.7199 | 2.9894 | 0.4510 |

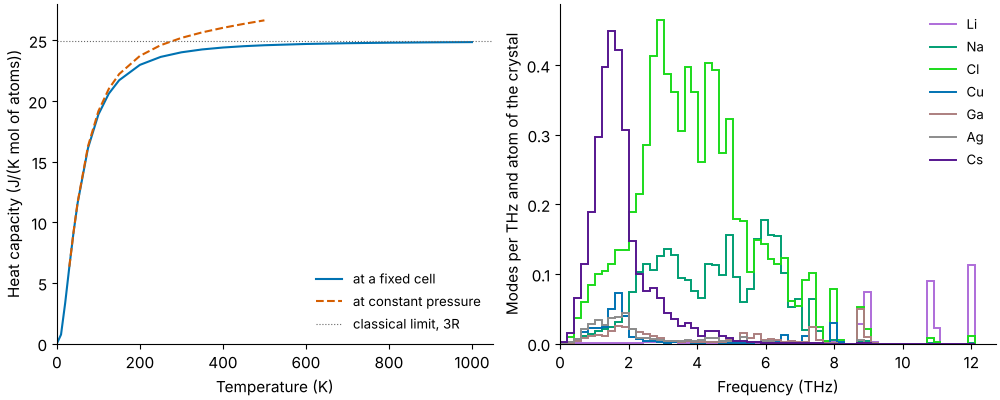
The lattice's heat capacity in F2 (left), and the density of the phonons from which it comes, divided among the elements by their shares of each mode's kinetic energy (right). The curve at constant pressure ends before the strain from warming passes 1.7% in the mean or 3% in one direction.

#### Stiffness

The cell was strained by ±0.6% in each of the six Voigt directions, with shears as engineering strains, and its atoms were relaxed each time. x, y and z are the Cartesian axes in which the conventional cell's unit vectors are a = (1.000, −0.001, −0.002), b = (−0.020, 1.000, −0.001), c = (−0.272, −0.195, 0.942). Stresses are in GPa, and positive in tension.

| Strain | xx | yy | zz | yz | xz | xy | Energy (meV/atom) | Largest shift (Å) |
| --- | --- | --- | --- | --- | --- | --- | --- | --- |
| +xx | 0.163 | 0.087 | 0.053 | −0.008 | −0.001 | −0.003 | 0.090 | 0.017 |
| −xx | −0.176 | −0.091 | −0.053 | 0.009 | 0.001 | 0.006 | 0.095 | 0.016 |
| +yy | 0.087 | 0.172 | 0.076 | 0.000 | 0.001 | 0.012 | 0.096 | 0.034 |
| −yy | −0.090 | −0.183 | −0.079 | 0.000 | −0.001 | −0.013 | 0.101 | 0.032 |
| +zz | 0.052 | 0.076 | 0.163 | −0.009 | −0.003 | −0.014 | 0.091 | 0.031 |
| −zz | −0.054 | −0.080 | −0.169 | 0.010 | 0.005 | 0.016 | 0.094 | 0.033 |
| +yz | −0.008 | 0.000 | −0.010 | 0.040 | −0.007 | 0.002 | 0.024 | 0.015 |
| −yz | 0.008 | 0.000 | 0.009 | −0.040 | 0.007 | −0.002 | 0.024 | 0.016 |
| +xz | −0.001 | 0.000 | −0.004 | −0.007 | 0.037 | −0.009 | 0.022 | 0.015 |
| −xz | 0.001 | −0.001 | 0.004 | 0.008 | −0.037 | 0.010 | 0.020 | 0.017 |
| +xy | −0.006 | 0.012 | −0.015 | 0.002 | −0.010 | 0.049 | 0.027 | 0.024 |
| −xy | 0.003 | −0.013 | 0.016 | −0.002 | 0.010 | −0.048 | 0.028 | 0.026 |

Each column of the stiffness is the difference between two such stresses over 0.012. So C₁₁ = (0.163 − (−0.176))/0.012 = 28.2 GPa. Making the matrix symmetric and giving it the relaxed structure's symmetry changes no entry by more than 0.1 GPa.

| C (GPa) | xx | yy | zz | yz | xz | xy |
| --- | --- | --- | --- | --- | --- | --- |
| xx | 28.2 | 14.8 | 8.9 | −1.3 | −0.1 | −0.8 |
| yy | 14.8 | 29.6 | 13.0 | 0.0 | 0.1 | 2.1 |
| zz | 8.9 | 13.0 | 27.7 | −1.6 | −0.7 | −2.5 |
| yz | −1.3 | 0.0 | −1.6 | 6.7 | −1.2 | 0.4 |
| xz | −0.1 | 0.1 | −0.7 | −1.2 | 6.2 | −1.6 |
| xy | −0.8 | 2.1 | −2.5 | 0.4 | −1.6 | 8.1 |

Its least eigenvalue is 4.2 GPa, so it resists every strain. Its inverse is the compliance S, and one over the sum of S's upper left nine entries is the static bulk modulus under even pressure, 17.0 GPa.

#### Grüneisen parameters

The force constants were calculated again in each of the twelve strained cells. A mode with eigenvector e and angular frequency ω then has γᵢ = −⟨e|∂D/∂εᵢ|e⟩/(2ω²) = −∂ln ω/∂εᵢ, where D is the dynamical matrix, and its volume parameter is the mean of γ along x, y and z. The optical modes at Γ are these. Modes within 0.005 THz share their mean. No separate long-range electric term is added to the phonons, so the splitting of longitudinal from transverse optical modes is missing at Γ and rough near it.

| Mode | THz | Mostly | γ xx | γ yy | γ zz | γ volume |
| --- | --- | --- | --- | --- | --- | --- |
| 4 | 0.76 | Cs 49% | 1.35 | −1.49 | 0.00 | −0.05 |
| 5 | 0.81 | Cs 63% | 1.59 | 1.19 | 0.81 | 1.19 |
| 6 | 0.93 | Cs 58% | 0.57 | 3.99 | −0.85 | 1.24 |
| 7 | 1.02 | Cs 44% | 0.18 | −0.10 | 1.63 | 0.57 |
| 8 | 1.07 | Cs 63% | 1.61 | 0.80 | 1.44 | 1.28 |
| 9 | 1.13 | Cs 62% | 0.59 | 0.78 | 1.66 | 1.01 |
| 10 | 1.17 | Cs 63% | −0.27 | 0.44 | 3.33 | 1.17 |
| 11 | 1.26 | Cs 68% | 1.28 | −0.27 | 1.99 | 1.00 |
| 12 | 1.29 | Cs 53% | 0.95 | 0.40 | 2.97 | 1.44 |
| 13 | 1.32 | Cs 64% | 2.17 | 0.79 | 1.09 | 1.35 |
| 14 | 1.36 | Cs 76% | 1.11 | 0.72 | 2.49 | 1.44 |
| 15 | 1.42 | Cs 71% | 0.95 | 0.76 | 2.27 | 1.33 |
| 16 | 1.44 | Cs 54% | 1.11 | 1.16 | 1.85 | 1.37 |
| 17 | 1.45 | Cs 72% | 0.76 | 1.59 | 2.54 | 1.63 |
| 18 | 1.54 | Cs 82% | 1.92 | 1.99 | 0.96 | 1.63 |
| 19 | 1.55 | Cs 53% | 2.54 | 1.55 | 1.37 | 1.82 |
| 20 | 1.58 | Cs 62% | 1.73 | 1.57 | 1.31 | 1.54 |
| 21 | 1.62 | Cs 49% | 1.12 | 1.43 | 1.04 | 1.20 |
| 22 | 1.65 | Cs 57% | 1.28 | 1.37 | 1.60 | 1.42 |
| 23 | 1.67 | Cs 66% | 1.46 | 1.27 | 1.49 | 1.40 |
| 24 | 1.76 | Cs 67% | 1.80 | 1.83 | 0.27 | 1.30 |
| 25 | 1.77 | Cs 62% | 1.63 | 1.32 | 1.45 | 1.47 |
| 26 | 1.82 | Cs 49% | 0.67 | 0.87 | 2.37 | 1.30 |
| 27 | 1.84 | Cs 62% | 1.65 | 1.48 | 1.61 | 1.58 |
| 28 | 1.87 | Cs 57% | 2.49 | 1.25 | 0.75 | 1.49 |
| 29 | 1.92 | Cs 67% | 1.66 | 0.81 | 0.85 | 1.11 |
| 30 | 1.96 | Cs 35% | 1.45 | 1.27 | 0.95 | 1.22 |
| 31 | 2.01 | Cs 69% | 2.15 | 0.81 | 0.79 | 1.25 |
| 32 | 2.08 | Cs 37% | 2.72 | 2.29 | −0.33 | 1.56 |
| 33 | 2.12 | Cl 39% | 2.90 | 1.13 | 1.65 | 1.89 |
| 34 | 2.18 | Cl 58% | 4.27 | 1.66 | 0.38 | 2.10 |
| 35 | 2.18 | Cl 50% | 4.27 | 1.66 | 0.38 | 2.10 |
| 36 | 2.27 | Cl 48% | 2.66 | 1.51 | 2.28 | 2.15 |
| 37 | 2.32 | Cl 52% | 4.68 | 1.21 | 1.76 | 2.55 |
| 38 | 2.37 | Cl 41% | 2.39 | 2.29 | 0.63 | 1.77 |
| 39 | 2.44 | Cl 53% | 1.33 | 1.36 | 1.05 | 1.25 |
| 40 | 2.49 | Cl 49% | 3.80 | 0.96 | −0.11 | 1.55 |
| 41 | 2.54 | Cl 63% | 1.57 | 1.77 | 0.89 | 1.41 |
| 42 | 2.60 | Cl 55% | 1.63 | 1.80 | 1.45 | 1.63 |
| 43 | 2.66 | Cl 68% | 2.30 | 1.62 | 1.00 | 1.64 |
| 44 | 2.68 | Cl 71% | 1.38 | 0.81 | 1.92 | 1.37 |
| 45 | 2.71 | Cl 64% | 2.19 | 1.13 | 1.18 | 1.50 |
| 46 | 2.74 | Cl 78% | 0.91 | 1.13 | 3.19 | 1.74 |
| 47 | 2.77 | Cl 64% | 1.92 | 1.61 | 1.55 | 1.69 |
| 48 | 2.81 | Cl 66% | 1.71 | 1.85 | 1.01 | 1.52 |
| 49 | 2.85 | Cl 70% | 2.00 | 1.47 | 1.90 | 1.79 |
| 50 | 2.88 | Cl 72% | 2.63 | 1.26 | 1.79 | 1.90 |
| 51 | 2.96 | Cl 64% | 1.19 | 1.91 | 1.62 | 1.57 |
| 52 | 3.01 | Cl 72% | 2.28 | 1.60 | 1.41 | 1.76 |
| 53 | 3.05 | Cl 63% | 1.48 | 1.41 | 1.20 | 1.36 |
| 54 | 3.07 | Cl 64% | 1.62 | 1.03 | 1.22 | 1.29 |
| 55 | 3.11 | Cl 69% | 2.23 | 1.84 | 1.28 | 1.78 |
| 56 | 3.14 | Cl 72% | 1.79 | 1.09 | 1.94 | 1.61 |
| 57 | 3.17 | Cl 68% | 2.17 | 1.34 | 1.71 | 1.74 |
| 58 | 3.23 | Cl 65% | 2.89 | 0.90 | 1.06 | 1.62 |
| 59 | 3.27 | Cl 62% | 2.79 | 1.39 | 1.15 | 1.78 |
| 60 | 3.30 | Cl 66% | 0.88 | 2.70 | 1.56 | 1.71 |
| 61 | 3.36 | Cl 59% | 0.81 | 1.40 | 1.75 | 1.32 |
| 62 | 3.39 | Cl 75% | 1.70 | 1.14 | 1.64 | 1.49 |
| 63 | 3.48 | Cl 64% | 1.82 | 1.00 | 1.11 | 1.31 |
| 64 | 3.51 | Cl 79% | 2.30 | 1.07 | 1.11 | 1.49 |
| 65 | 3.55 | Cl 69% | 1.40 | 1.50 | 1.41 | 1.44 |
| 66 | 3.61 | Cl 74% | 1.57 | 1.95 | 1.09 | 1.54 |
| 67 | 3.68 | Cl 69% | 1.54 | 1.39 | 0.72 | 1.22 |
| 68 | 3.76 | Cl 78% | 1.68 | 1.27 | 1.20 | 1.38 |
| 69 | 3.76 | Cl 81% | 2.29 | 1.24 | 0.70 | 1.41 |
| 70 | 3.83 | Cl 77% | 1.66 | 1.10 | 0.86 | 1.21 |
| 71 | 3.90 | Cl 83% | 1.79 | 0.77 | 0.89 | 1.15 |
| 72 | 3.93 | Cl 77% | 1.87 | 1.36 | 0.73 | 1.32 |
| 73 | 3.95 | Cl 69% | 1.54 | 1.24 | 0.80 | 1.19 |
| 74 | 4.02 | Cl 76% | 1.52 | 1.14 | 1.53 | 1.40 |
| 75 | 4.17 | Cl 78% | 1.67 | 1.21 | 0.98 | 1.29 |
| 76 | 4.22 | Cl 79% | 2.37 | 1.36 | 0.64 | 1.46 |
| 77 | 4.26 | Cl 72% | 1.52 | 1.65 | 0.91 | 1.36 |
| 78 | 4.30 | Cl 73% | 1.55 | 1.71 | 1.65 | 1.64 |
| 79 | 4.34 | Cl 70% | 1.78 | 1.45 | 0.83 | 1.35 |
| 80 | 4.41 | Cl 74% | 1.72 | 1.86 | 1.14 | 1.58 |
| 81 | 4.44 | Cl 74% | 2.02 | 1.39 | 1.32 | 1.58 |
| 82 | 4.47 | Cl 75% | 1.83 | 1.18 | 0.98 | 1.33 |
| 83 | 4.51 | Cl 60% | 1.92 | 1.07 | 1.81 | 1.60 |
| 84 | 4.53 | Cl 83% | 1.82 | 1.26 | 1.28 | 1.45 |
| 85 | 4.62 | Cl 78% | 1.72 | 0.95 | 1.87 | 1.51 |
| 86 | 4.67 | Cl 77% | 1.84 | 1.78 | 1.33 | 1.65 |
| 87 | 4.71 | Cl 55% | 1.97 | 1.52 | 2.09 | 1.86 |
| 88 | 4.80 | Cl 74% | 1.85 | 1.19 | 0.79 | 1.28 |
| 89 | 4.86 | Cl 65% | 2.04 | 1.79 | 1.07 | 1.64 |
| 90 | 4.88 | Cl 63% | 2.03 | 2.19 | 1.11 | 1.78 |
| 91 | 4.91 | Cl 65% | 1.33 | 1.85 | 1.47 | 1.55 |
| 92 | 4.99 | Cl 56% | 2.41 | 2.27 | 1.17 | 1.95 |
| 93 | 5.06 | Cl 64% | 2.49 | 1.55 | 1.03 | 1.69 |
| 94 | 5.08 | Cl 62% | 0.94 | 1.64 | 1.87 | 1.48 |
| 95 | 5.20 | Cl 76% | 1.24 | 1.21 | 0.98 | 1.14 |
| 96 | 5.35 | Cl 76% | 1.13 | 1.37 | 0.67 | 1.06 |
| 97 | 5.41 | Cl 65% | 0.98 | 1.08 | 1.16 | 1.07 |
| 98 | 5.55 | Na 71% | 1.69 | 3.64 | 0.99 | 2.11 |
| 99 | 5.61 | Cl 59% | 0.78 | 1.23 | 1.44 | 1.15 |
| 100 | 5.82 | Cl 55% | 0.54 | 1.69 | 1.57 | 1.27 |
| 101 | 5.84 | Na 67% | 1.48 | 0.45 | −0.14 | 0.60 |
| 102 | 5.86 | Cl 50% | 1.16 | 2.12 | 1.04 | 1.44 |
| 103 | 5.96 | Na 56% | 0.38 | 1.52 | 1.58 | 1.16 |
| 104 | 6.02 | Cl 51% | 0.68 | 1.67 | 1.15 | 1.17 |
| 105 | 6.11 | Na 52% | 0.64 | 1.54 | 1.04 | 1.07 |
| 106 | 6.14 | Na 56% | 0.35 | 1.42 | 0.89 | 0.89 |
| 107 | 6.19 | Na 61% | 0.29 | 1.87 | 1.13 | 1.10 |
| 108 | 6.31 | Na 59% | 0.08 | 1.68 | 1.82 | 1.19 |
| 109 | 6.45 | Cl 55% | 0.11 | 1.29 | 1.96 | 1.12 |
| 110 | 6.48 | Na 57% | 0.04 | 2.12 | 1.67 | 1.28 |
| 111 | 6.66 | Cl 50% | 0.14 | 1.65 | 1.37 | 1.05 |
| 112 | 6.90 | Na 54% | 0.44 | 2.31 | 1.72 | 1.49 |
| 113 | 7.20 | Cl 75% | 0.05 | 0.34 | 1.65 | 0.68 |
| 114 | 7.31 | Cl 60% | 0.30 | 0.87 | 1.14 | 0.77 |
| 115 | 7.36 | Na 49% | 0.09 | 2.12 | 1.56 | 1.26 |
| 116 | 8.00 | Cl 69% | 0.45 | −0.23 | 1.64 | 0.62 |
| 117 | 8.72 | Ga 44% | 0.50 | 0.60 | 0.54 | 0.55 |
| 118 | 8.81 | Li 81% | 0.42 | 0.38 | 0.85 | 0.55 |
| 119 | 10.83 | Li 91% | 0.99 | 0.18 | 2.44 | 1.20 |
| 120 | 12.00 | Li 92% | 0.72 | 0.79 | 1.34 | 0.95 |

Over the whole mesh, with the branches numbered by frequency at each wave vector:

| Branch | Range (THz) | Mean γ | Its standard deviation | Heat capacity at 300 K (k) | Mostly |
| --- | --- | --- | --- | --- | --- |
| 1 | 0.13 to 0.72 | −0.18 | 1.01 | 0.999 | Cs 53% |
| 2 | 0.15 to 0.81 | 0.53 | 0.79 | 0.999 | Cs 49% |
| 3 | 0.29 to 0.86 | 0.59 | 0.71 | 0.999 | Cs 49% |
| 4 | 0.64 to 0.93 | 0.86 | 0.45 | 0.999 | Cs 52% |
| 5 | 0.78 to 0.99 | 1.18 | 0.40 | 0.998 | Cs 55% |
| 6 | 0.89 to 1.04 | 1.26 | 0.38 | 0.998 | Cs 54% |
| 7 | 0.97 to 1.10 | 1.14 | 0.35 | 0.998 | Cs 57% |
| 8 | 1.03 to 1.15 | 1.35 | 0.34 | 0.997 | Cs 62% |
| 9 | 1.07 to 1.20 | 1.40 | 0.30 | 0.997 | Cs 63% |
| 10 | 1.13 to 1.24 | 1.48 | 0.24 | 0.997 | Cs 65% |
| 11 | 1.20 to 1.28 | 1.45 | 0.32 | 0.997 | Cs 66% |
| 12 | 1.25 to 1.34 | 1.49 | 0.28 | 0.996 | Cs 66% |
| 13 | 1.29 to 1.38 | 1.63 | 0.23 | 0.996 | Cs 69% |
| 14 | 1.33 to 1.41 | 1.61 | 0.23 | 0.996 | Cs 70% |
| 15 | 1.36 to 1.45 | 1.58 | 0.19 | 0.996 | Cs 69% |
| 16 | 1.42 to 1.48 | 1.50 | 0.17 | 0.996 | Cs 67% |
| 17 | 1.44 to 1.52 | 1.45 | 0.18 | 0.995 | Cs 65% |
| 18 | 1.48 to 1.55 | 1.51 | 0.20 | 0.995 | Cs 64% |
| 19 | 1.52 to 1.59 | 1.50 | 0.20 | 0.995 | Cs 65% |
| 20 | 1.55 to 1.62 | 1.41 | 0.21 | 0.995 | Cs 63% |
| 21 | 1.59 to 1.67 | 1.41 | 0.17 | 0.994 | Cs 61% |
| 22 | 1.63 to 1.69 | 1.45 | 0.18 | 0.994 | Cs 60% |
| 23 | 1.65 to 1.72 | 1.42 | 0.17 | 0.994 | Cs 59% |
| 24 | 1.67 to 1.76 | 1.42 | 0.16 | 0.994 | Cs 58% |
| 25 | 1.72 to 1.79 | 1.40 | 0.16 | 0.993 | Cs 55% |
| 26 | 1.75 to 1.82 | 1.47 | 0.14 | 0.993 | Cs 56% |
| 27 | 1.80 to 1.86 | 1.44 | 0.15 | 0.993 | Cs 55% |
| 28 | 1.84 to 1.91 | 1.44 | 0.16 | 0.993 | Cs 54% |
| 29 | 1.88 to 1.94 | 1.42 | 0.17 | 0.992 | Cs 55% |
| 30 | 1.90 to 1.99 | 1.38 | 0.18 | 0.992 | Cs 51% |
| 31 | 1.96 to 2.04 | 1.55 | 0.25 | 0.991 | Cs 44% |
| 32 | 2.02 to 2.10 | 1.50 | 0.23 | 0.991 | Cs 39% |
| 33 | 2.07 to 2.17 | 1.97 | 0.40 | 0.990 | Cl 42% |
| 34 | 2.14 to 2.22 | 2.07 | 0.32 | 0.990 | Cl 49% |
| 35 | 2.18 to 2.25 | 2.03 | 0.32 | 0.990 | Cl 47% |
| 36 | 2.23 to 2.30 | 1.88 | 0.36 | 0.989 | Cl 47% |
| 37 | 2.28 to 2.35 | 1.89 | 0.51 | 0.989 | Cl 46% |
| 38 | 2.34 to 2.42 | 1.52 | 0.31 | 0.988 | Cl 49% |
| 39 | 2.40 to 2.49 | 1.35 | 0.24 | 0.987 | Cl 54% |
| 40 | 2.44 to 2.52 | 1.40 | 0.16 | 0.987 | Cl 57% |
| 41 | 2.50 to 2.59 | 1.41 | 0.16 | 0.986 | Cl 56% |
| 42 | 2.55 to 2.63 | 1.43 | 0.15 | 0.986 | Cl 60% |
| 43 | 2.60 to 2.67 | 1.46 | 0.14 | 0.985 | Cl 61% |
| 44 | 2.63 to 2.73 | 1.54 | 0.17 | 0.985 | Cl 64% |
| 45 | 2.67 to 2.77 | 1.55 | 0.16 | 0.984 | Cl 64% |
| 46 | 2.71 to 2.79 | 1.58 | 0.13 | 0.984 | Cl 67% |
| 47 | 2.76 to 2.82 | 1.55 | 0.15 | 0.984 | Cl 73% |
| 48 | 2.80 to 2.87 | 1.55 | 0.20 | 0.983 | Cl 67% |
| 49 | 2.85 to 2.92 | 1.60 | 0.16 | 0.983 | Cl 69% |
| 50 | 2.88 to 2.95 | 1.67 | 0.17 | 0.982 | Cl 68% |
| 51 | 2.91 to 2.99 | 1.71 | 0.18 | 0.982 | Cl 70% |
| 52 | 2.95 to 3.02 | 1.68 | 0.21 | 0.981 | Cl 69% |
| 53 | 2.99 to 3.06 | 1.58 | 0.19 | 0.981 | Cl 69% |
| 54 | 3.00 to 3.09 | 1.51 | 0.12 | 0.980 | Cl 68% |
| 55 | 3.08 to 3.14 | 1.60 | 0.16 | 0.980 | Cl 65% |
| 56 | 3.12 to 3.18 | 1.56 | 0.20 | 0.979 | Cl 66% |
| 57 | 3.16 to 3.22 | 1.63 | 0.17 | 0.979 | Cl 68% |
| 58 | 3.19 to 3.26 | 1.60 | 0.15 | 0.978 | Cl 66% |
| 59 | 3.24 to 3.31 | 1.50 | 0.12 | 0.977 | Cl 67% |
| 60 | 3.28 to 3.36 | 1.56 | 0.14 | 0.977 | Cl 68% |
| 61 | 3.32 to 3.42 | 1.61 | 0.11 | 0.976 | Cl 68% |
| 62 | 3.39 to 3.47 | 1.67 | 0.13 | 0.975 | Cl 67% |
| 63 | 3.44 to 3.53 | 1.42 | 0.15 | 0.975 | Cl 69% |
| 64 | 3.50 to 3.59 | 1.35 | 0.12 | 0.974 | Cl 70% |
| 65 | 3.55 to 3.64 | 1.29 | 0.11 | 0.973 | Cl 72% |
| 66 | 3.59 to 3.68 | 1.35 | 0.12 | 0.972 | Cl 74% |
| 67 | 3.66 to 3.73 | 1.31 | 0.11 | 0.971 | Cl 74% |
| 68 | 3.71 to 3.78 | 1.21 | 0.10 | 0.971 | Cl 73% |
| 69 | 3.75 to 3.83 | 1.26 | 0.10 | 0.970 | Cl 77% |
| 70 | 3.79 to 3.88 | 1.31 | 0.10 | 0.969 | Cl 77% |
| 71 | 3.84 to 3.92 | 1.31 | 0.11 | 0.969 | Cl 78% |
| 72 | 3.88 to 3.95 | 1.26 | 0.09 | 0.968 | Cl 77% |
| 73 | 3.94 to 4.02 | 1.26 | 0.09 | 0.967 | Cl 76% |
| 74 | 3.99 to 4.10 | 1.36 | 0.09 | 0.966 | Cl 75% |
| 75 | 4.04 to 4.17 | 1.34 | 0.07 | 0.965 | Cl 80% |
| 76 | 4.16 to 4.25 | 1.35 | 0.11 | 0.963 | Cl 71% |
| 77 | 4.22 to 4.30 | 1.49 | 0.12 | 0.962 | Cl 70% |
| 78 | 4.28 to 4.35 | 1.50 | 0.11 | 0.961 | Cl 73% |
| 79 | 4.33 to 4.39 | 1.47 | 0.10 | 0.960 | Cl 73% |
| 80 | 4.37 to 4.43 | 1.49 | 0.10 | 0.960 | Cl 75% |
| 81 | 4.41 to 4.47 | 1.52 | 0.08 | 0.959 | Cl 75% |
| 82 | 4.44 to 4.51 | 1.45 | 0.11 | 0.958 | Cl 74% |
| 83 | 4.48 to 4.58 | 1.51 | 0.11 | 0.957 | Cl 76% |
| 84 | 4.53 to 4.61 | 1.64 | 0.13 | 0.957 | Cl 69% |
| 85 | 4.59 to 4.66 | 1.65 | 0.13 | 0.956 | Cl 72% |
| 86 | 4.63 to 4.70 | 1.63 | 0.09 | 0.955 | Cl 71% |
| 87 | 4.70 to 4.77 | 1.66 | 0.10 | 0.954 | Cl 71% |
| 88 | 4.78 to 4.84 | 1.58 | 0.13 | 0.952 | Cl 68% |
| 89 | 4.83 to 4.89 | 1.63 | 0.15 | 0.951 | Cl 63% |
| 90 | 4.87 to 4.93 | 1.59 | 0.12 | 0.950 | Cl 63% |
| 91 | 4.90 to 4.99 | 1.53 | 0.15 | 0.949 | Cl 70% |
| 92 | 4.95 to 5.05 | 1.57 | 0.21 | 0.948 | Cl 63% |
| 93 | 5.03 to 5.12 | 1.65 | 0.17 | 0.947 | Cl 60% |
| 94 | 5.06 to 5.23 | 1.53 | 0.18 | 0.945 | Cl 63% |
| 95 | 5.19 to 5.34 | 1.36 | 0.16 | 0.943 | Cl 65% |
| 96 | 5.33 to 5.44 | 1.20 | 0.15 | 0.940 | Cl 66% |
| 97 | 5.39 to 5.53 | 1.29 | 0.19 | 0.939 | Cl 65% |
| 98 | 5.55 to 5.66 | 1.52 | 0.24 | 0.936 | Cl 48% |
| 99 | 5.59 to 5.76 | 1.19 | 0.17 | 0.934 | Cl 54% |
| 100 | 5.73 to 5.85 | 1.26 | 0.10 | 0.931 | Na 53% |
| 101 | 5.80 to 5.89 | 1.24 | 0.14 | 0.930 | Na 53% |
| 102 | 5.86 to 5.95 | 1.09 | 0.12 | 0.929 | Na 51% |
| 103 | 5.94 to 6.02 | 1.11 | 0.13 | 0.927 | Na 56% |
| 104 | 6.01 to 6.12 | 1.11 | 0.06 | 0.925 | Na 52% |
| 105 | 6.09 to 6.20 | 1.07 | 0.12 | 0.923 | Na 55% |
| 106 | 6.14 to 6.32 | 1.05 | 0.08 | 0.921 | Na 50% |
| 107 | 6.21 to 6.39 | 1.14 | 0.07 | 0.920 | Na 58% |
| 108 | 6.31 to 6.45 | 1.21 | 0.08 | 0.917 | Na 55% |
| 109 | 6.44 to 6.56 | 1.17 | 0.09 | 0.915 | Cl 48% |
| 110 | 6.48 to 6.66 | 1.01 | 0.09 | 0.912 | Cl 54% |
| 111 | 6.65 to 6.85 | 1.04 | 0.06 | 0.909 | Cl 50% |
| 112 | 6.89 to 7.02 | 1.38 | 0.07 | 0.903 | Na 52% |
| 113 | 7.20 to 7.26 | 0.72 | 0.03 | 0.896 | Cl 73% |
| 114 | 7.29 to 7.40 | 0.93 | 0.15 | 0.893 | Cl 57% |
| 115 | 7.37 to 7.78 | 1.08 | 0.14 | 0.889 | Cl 47% |
| 116 | 7.99 to 8.09 | 0.63 | 0.01 | 0.873 | Cl 67% |
| 117 | 8.73 to 8.84 | 0.54 | 0.01 | 0.850 | Cl 40% |
| 118 | 8.82 to 9.13 | 0.53 | 0.01 | 0.845 | Li 68% |
| 119 | 10.82 to 10.97 | 1.20 | 0.01 | 0.782 | Li 91% |
| 120 | 12.00 to 12.11 | 0.94 | 0.01 | 0.741 | Li 91% |

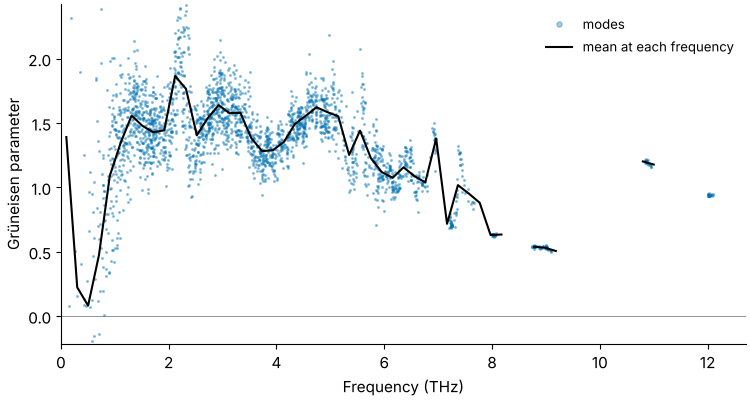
The volume Grüneisen parameters of 2,500 modes of F2 picked at random from the mesh, of which 29 lie outside the plot. A positive one softens as the crystal swells. Modes with a negative one hold 0.9% of the heat capacity at 300 K.

#### Expansion to first order

Warming at a fixed cell builds up a thermal pressure, positive in compression, whose slope with temperature is Σ c·γᵢ/V over the modes, where c is a mode's heat capacity. Letting the cell yield turns that into α = S·Σ c·γ/V. At 300 K, Cv = 2.8882 k per atom and V = 29.148 Å³ per atom, so Cv/V = 1.3681 MPa/K.

| Direction | γ, weighted by heat capacity | Thermal pressure's slope (MPa/K) | α (10⁻⁶/K) |
| --- | --- | --- | --- |
| xx | 1.532 | 2.095 | 47.49 |
| yy | 1.368 | 1.871 | 31.48 |
| zz | 1.248 | 1.707 | 26.15 |
| yz | −0.137 | −0.188 | −12.76 |
| xz | −0.025 | −0.034 | −17.56 |
| xy | −0.296 | −0.406 | −48.33 |

The first three add up to a volume coefficient of 105.1×10⁻⁶/K, and the shears are engineering strains. The tensor's principal values are 8.1, 31.8, 65.3×10⁻⁶/K. Zero-point motion alone swells the static cell by 0.96% in volume. The heat capacity at constant pressure adds T·V·α·C·α, which is 0.1429 k per atom at 300 K.

| T (K) | γ = αBV/Cv | α along a (10⁻⁶/K) | along b | along c | α volume | Volume over the static one (%) | Cp (J/(K mol of atoms)) |
| --- | --- | --- | --- | --- | --- | --- | --- |
| 30 | 1.220 | 12.42 | 12.12 | 6.29 | 25.86 | 0.984 | 6.339 |
| 40 | 1.278 | 19.83 | 15.31 | 9.85 | 39.10 | 1.016 | 9.164 |
| 50 | 1.302 | 25.87 | 18.23 | 13.17 | 50.55 | 1.061 | 11.652 |
| 75 | 1.317 | 35.42 | 23.79 | 19.64 | 71.14 | 1.216 | 16.279 |
| 100 | 1.317 | 40.26 | 27.14 | 23.81 | 83.34 | 1.410 | 19.160 |
| 125 | 1.315 | 42.92 | 29.09 | 26.50 | 90.75 | 1.629 | 20.994 |
| 150 | 1.312 | 44.52 | 30.27 | 28.30 | 95.47 | 1.862 | 22.220 |
| 200 | 1.309 | 46.24 | 31.52 | 30.42 | 100.81 | 2.354 | 23.719 |
| 250 | 1.308 | 47.09 | 32.12 | 31.56 | 103.55 | 2.866 | 24.601 |
| 300 | 1.306 | 47.58 | 32.45 | 32.22 | 105.13 | 3.388 | 25.202 |
| 350 | 1.306 | 47.87 | 32.65 | 32.64 | 106.11 | 3.916 | 25.658 |
| 400 | 1.305 | 48.07 | 32.78 | 32.93 | 106.76 | 4.448 | 26.032 |
| 450 | 1.305 | 48.21 | 32.86 | 33.12 | 107.21 | 4.983 | 26.357 |
| 500 | 1.305 | 48.30 | 32.93 | 33.27 | 107.53 | 5.520 | 26.650 |

Under 30 K the mesh is too coarse for the few modes that count. By 600 K the strain from warming has passed 1.7% in the mean or 3% in one direction, and a theory of first order gives no value.

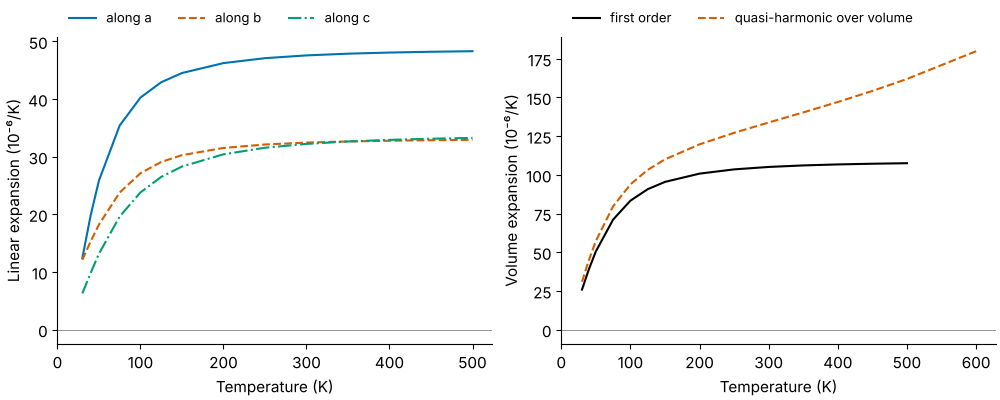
The coefficients of thermal expansion of F2, along the conventional cell's axes to first order (left) and of its volume (right). The first-order curves end before the strain from warming passes 1.7% in the mean or 3% in one direction. The quasi-harmonic curve ends where its least free energy leaves the volumes in the fit, or at 1,000 K.

#### The quasi-harmonic approximation over volume

At each of these volumes the cell's shape and the atoms were relaxed in the static potential, and the phonons were calculated again. Energies are in meV per atom, the static one being measured from the static minimum.

| Change (%) | Volume (Å³/atom) | Static energy | Static pressure (GPa) | Lowest mode (THz) | Mean (THz) | Phonons' free energy at 0 K | 300 K | 600 K | 900 K | In the fit |
| --- | --- | --- | --- | --- | --- | --- | --- | --- | --- | --- |
| −3.5 | 28.128 | 1.99 | 0.648 | 0.13 | 3.889 | 24.12 | −49.14 | −208.27 | −407.44 | yes |
| −2.0 | 28.565 | 0.63 | 0.353 | 0.13 | 3.813 | 23.65 | −50.78 | −211.46 | −412.19 | yes |
| −1.0 | 28.856 | 0.16 | 0.173 | 0.13 | 3.763 | 23.35 | −51.89 | −213.61 | −415.40 | yes |
| 0.0 | 29.148 | 0.00 | 0.000 | 0.13 | 3.716 | 23.05 | −52.84 | −215.47 | −418.17 | yes |
| 1.0 | 29.439 | 0.15 | −0.165 | 0.12 | 3.668 | 22.76 | −53.94 | −217.60 | −421.35 | yes |
| 2.0 | 29.731 | 0.59 | −0.321 | 0.12 | 3.622 | 22.47 | −54.98 | −219.63 | −424.38 | yes |
| 3.5 | 30.168 | 1.77 | −0.539 | 0.12 | 3.553 | 22.04 | −56.66 | −222.91 | −429.29 | yes |
| 5.0 | 30.605 | 3.52 | −0.739 | 0.11 | 3.487 | 21.63 | −58.30 | −226.12 | −434.08 | yes |
| 7.0 | 31.188 | 6.65 | −0.974 | 0.10 | 3.403 | 21.11 | −60.58 | −230.59 | −440.76 | yes |
| 9.5 | 31.917 | 11.65 | −1.213 | 0.07 | 3.322 | 20.61 | −63.05 | −235.46 | −448.03 | yes |

The static energy is fitted by a third-order Birch–Murnaghan curve, which gives the calculated pressures within 0.02 GPa, and the phonons' free energy by a parabola, which misses it at 300 K by at most 0.141 meV per atom. Their sum F is least at the equilibrium volume. There B = V·∂²F/∂V², α = (∂s/∂V)/B with s the entropy, and Cp = Cv + T·V·B·α².

| T (K) | Volume (Å³/atom) | B (GPa) | α volume (10⁻⁶/K) | The same to first order | Cp (J/(K mol of atoms)) |
| --- | --- | --- | --- | --- | --- |
| 0 | 29.4265 | 16.6 | 0.0 | 0.0 | 0.000 |
| 50 | 29.4625 | 16.4 | 57.3 | 50.6 | 11.819 |
| 75 | 29.5137 | 16.2 | 79.7 | 71.1 | 16.440 |
| 100 | 29.5781 | 15.9 | 93.8 | 83.3 | 19.305 |
| 125 | 29.6510 | 15.7 | 103.2 | 90.8 | 21.126 |
| 150 | 29.7306 | 15.4 | 110.0 | 95.5 | 22.347 |
| 200 | 29.9021 | 14.9 | 119.7 | 100.8 | 23.859 |
| 250 | 30.0877 | 14.4 | 127.2 | 103.6 | 24.783 |
| 300 | 30.2848 | 13.9 | 133.8 | 105.1 | 25.456 |
| 350 | 30.4922 | 13.4 | 140.4 | 106.1 | 26.014 |
| 400 | 30.7130 | 12.9 | 147.1 | 106.8 | 26.527 |
| 450 | 30.9451 | 12.3 | 154.2 | 107.2 | 27.030 |
| 500 | 31.1904 | 11.8 | 162.0 | 107.5 | 27.548 |
| 600 | 31.7266 | 10.7 | 179.9 | none | 28.700 |

By 700 K the least free energy has left the volumes in the fit, and no value is given.

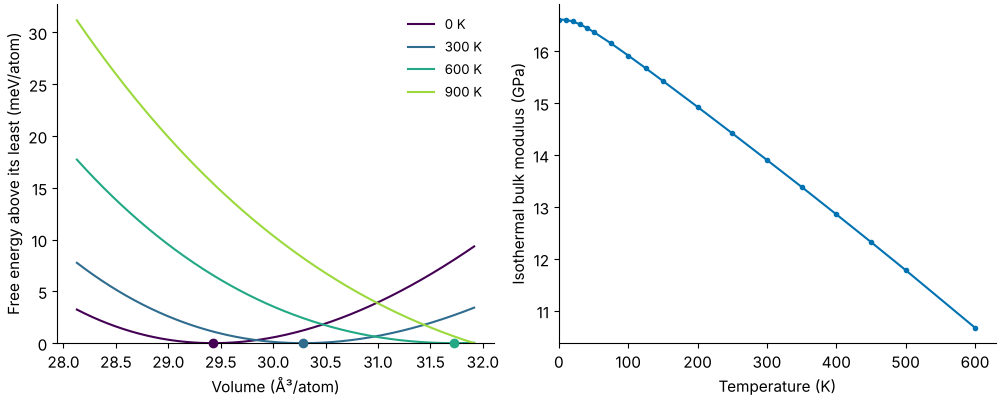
The fitted quasi-harmonic free energy of F2 against volume, each curve measured from its own lowest value, with a dot on each minimum that lies inside the range (left). The bulk modulus is the curvature at the minimum (right).

#### Error bars

The first-order calculation was repeated with a supercell of 600 atoms, a mesh of 6×6×4 and strains of ±1.0%. Its lowest mode is 0.12 THz. At 300 K the two runs give the following.

| Run | α along a (10⁻⁶/K) | along b | along c | α volume | γ = αBV/Cv | Static B (GPa) | Cp (J/(K mol of atoms)) | Entropy (J/(K mol of atoms)) |
| --- | --- | --- | --- | --- | --- | --- | --- | --- |
| Main | 47.58 | 32.45 | 32.22 | 105.13 | 1.31 | 17.00 | 25.20 | 42.90 |
| Repeated | 50.78 | 24.50 | 39.56 | 106.31 | 1.31 | 16.87 | 25.19 | 42.91 |

The fit over volume was repeated without an outer volume.

| Fit | B (GPa) | α volume (10⁻⁶/K) |
| --- | --- | --- |
| All volumes | 13.90 | 133.84 |
| Without the smallest | 13.92 | 133.71 |
| Without the largest | 13.53 | 140.93 |

The potential was tested against r²SCAN+rVV10 in a cell of 40 atoms of F2, at rest and with every atom moved at random by about 0.06 Å along each axis, one way and then the opposite way. The part of the forces that changes sign is harmonic, and the part that keeps its sign is anharmonic.

| Part | DFT's rms force (eV/Å) | The potential's over DFT's, by least squares | Rms miss |
| --- | --- | --- | --- |
| Harmonic | 0.2580 | 1.02 | 5% |
| Anharmonic | 0.0583 | 1.01 | 5% |

Scaling each set of constants to match DFT gives a further row. The expansion goes as the cubic constants over the square of the harmonic ones, γ as their plain ratio, B as the harmonic ones, and the entropy as −1.5R times their logarithm.

| Value | Source | Arithmetic | Change |
| --- | --- | --- | --- |
| Volume expansion, first order (10⁻⁶/K) | supercell, mesh and strain | 106.31 − 105.13 | 1.18 |
| Volume expansion, first order (10⁻⁶/K) | the two theories | 133.84 − 105.13 | 28.71 |
| Volume expansion, first order (10⁻⁶/K) | the potential against DFT | 105.13 × (1.02²/1.01 − 1) | 3.16 |
| Volume expansion, quasi-harmonic over volume (10⁻⁶/K) | the two theories | 105.13 − 133.84 | −28.71 |
| Volume expansion, quasi-harmonic over volume (10⁻⁶/K) | the fit's range | 140.93 − 133.84 | 7.09 |
| Volume expansion, quasi-harmonic over volume (10⁻⁶/K) | the potential against DFT | 133.84 × (1.02²/1.01 − 1) | 4.03 |
| Grüneisen parameter, αBV/Cv | supercell, mesh and strain | 1.31 − 1.31 | 0.00 |
| Grüneisen parameter, αBV/Cv | the two theories | 28.71 × 0.0124, which is BV/Cv in 10⁶ K | 0.36 |
| Grüneisen parameter, αBV/Cv | the potential against DFT | 1.31 × (1.02/1.01 − 1) | 0.01 |
| Cp (J/(K mol of atoms)) | supercell, mesh and strain | 25.19 − 25.20 | −0.01 |
| Cp (J/(K mol of atoms)) | the expansion's bar | 2 × 28.91/105.13 × 1.19, which is Cp − Cv | 0.65 |
| Vibrational entropy (J/(K mol of atoms)) | supercell, mesh and strain | 42.91 − 42.90 | 0.01 |
| Vibrational entropy (J/(K mol of atoms)) | the potential against DFT | 1.5R × ln 1.02 | 0.25 |
| Static bulk modulus (GPa) | supercell, mesh and strain | 16.87 − 17.00 | −0.13 |
| Static bulk modulus (GPa) | the potential against DFT | 17.00 × (1/1.02 − 1) | −0.33 |
| Bulk modulus, quasi-harmonic over volume (GPa) | the fit's range | 13.53 − 13.90 | −0.37 |
| Bulk modulus, quasi-harmonic over volume (GPa) | the potential against DFT | 13.90 × (1/1.02 − 1) | −0.27 |

A value's bar is the root of the sum of the squares of its changes, and at least one in the last place that is printed.

### The polymorph's values

| At 300 K | Value | Error bar | The bar covers |
| --- | --- | --- | --- |
| Volume expansion, first order (10⁻⁶/K) | 105.1 | ±28.9 | supercell, mesh and strain; the two theories; the potential against DFT |
| Volume expansion, quasi-harmonic over volume (10⁻⁶/K) | 133.8 | ±29.8 | the two theories; the fit's range; the potential against DFT |
| Grüneisen parameter, αBV/Cv | 1.31 | ±0.36 | supercell, mesh and strain; the two theories; the potential against DFT |
| Cp (J/(K mol of atoms)) | 25.20 | ±0.65 | supercell, mesh and strain; the expansion's bar |
| Vibrational entropy (J/(K mol of atoms)) | 42.90 | ±0.25 | supercell, mesh and strain; the potential against DFT |
| Static bulk modulus (GPa) | 17.0 | ±0.4 | supercell, mesh and strain; the potential against DFT |
| Bulk modulus, quasi-harmonic over volume (GPa) | 13.9 | ±0.5 | the fit's range; the potential against DFT |
| Cp (J/(g K)) | 0.457 | ±0.012 | supercell, mesh and strain; the expansion's bar |
| Debye temperature of the hot limit, from the mean square frequency (K) | 266 | not calculated | nothing |

The linear expansion of F2 at 300 K, to first order and in 10⁻⁶/K, is:

| Run | Along a | Along b | Along c | Least principal value | Middle | Greatest |
| --- | --- | --- | --- | --- | --- | --- |
| Main | 47.6 | 32.4 | 32.2 | 8.1 | 31.8 | 65.3 |
| Repeated with other settings | 50.8 | 24.5 | 39.6 | 7.7 | 38.9 | 59.7 |

As a test, six supercells were drawn from the harmonic phonons' own distribution of displacements, with zero-point motion. This is the rms force that the harmonic constants miss in them, as a share of the whole, at the first of 100, 300 and 600 K where it passes 40%. The test's supercell is smaller than the phonons', and has harmonic constants of its own. A large share need not shift an element's mean frequency much.

| T (K) | All atoms of F2 | Li | Na | Cl | Cu | Ga | Ag | Cs |
| --- | --- | --- | --- | --- | --- | --- | --- | --- |
| 100 | 29% | 26% | 30% | 28% | 44% | 19% | 32% | 24% |
| 300 | 46% | 46% | 49% | 45% | 59% | 31% | 45% | 40% |

No bar covers anharmonicity beyond the quasi-harmonic level or the functional's error. The test against DFT enters only as overall ratios of the forces in a fixed cell, and strains nothing, so the potential's error can be far over these bars, most of all in the bulk modulus. In F2 46% of the rms force at 300 K isn't harmonic, so its values at that temperature and above are rough. For Cu in F2 44% of the rms force isn't harmonic at 100 K, so that element's motion is rough from there. No separate long-range electric term is added to the phonons, so the splitting of longitudinal from transverse optical modes is missing at Γ and rough near it. Values above room temperature assume that the phase survives.

## Optical properties of Cs8Na8LiGaCuAgCl20 in polymorph F2

Values are for ordering F1-1 (P1) alone. It stands for 95% of this polymorph's weight at 300 K, which includes any orderings that have no DFT of their own or relax to nearly the same structure.

#### Set-up

The cell has 40 atoms, and these vectors in Å, which fix the axes x, y and z and all fractional coordinates: a₁ = (9.1862, -0.0395, -0.0679); a₂ = (-0.2619, 10.2370, -0.0372); a₃ = (-3.6840, -2.6410, 12.3607). The ground state is that of r²SCAN+rVV10 in VASP, at 600 eV on a 2×2×2 mesh, with 314 valence electrons.

```
       N       E                     dE             d eps       ncg     rms          rms(c)
DAV:   1    -0.474641266885E+03   -0.47464E+03   -0.12232E+01  4480   0.196E+01    0.841E+00
DAV:   2    -0.474246357446E+03    0.39491E+00   -0.47859E+00  4128   0.216E+01    0.506E+00
DAV:   3    -0.474228425443E+03    0.17932E-01   -0.11567E+00  5600   0.479E+00    0.313E+00
DAV:   4    -0.474227003443E+03    0.14220E-02   -0.93148E-02  4912   0.108E+00    0.205E+00
DAV:   5    -0.474226814183E+03    0.18926E-03   -0.44309E-02  5440   0.101E+00    0.121E+00
DAV:   6    -0.474225533015E+03    0.12812E-02   -0.23351E-02  5184   0.828E-01    0.703E-01
DAV:   7    -0.474224836698E+03    0.69632E-03   -0.13841E-02  5368   0.678E-01    0.236E-01
DAV:   8    -0.474224585694E+03    0.25100E-03   -0.37106E-03  4880   0.454E-01    0.258E-01
DAV:   9    -0.474224378574E+03    0.20712E-03   -0.72740E-04  4440   0.787E-02    0.995E-02
DAV:  10    -0.474224554865E+03   -0.17629E-03   -0.40304E-04  4272   0.103E-01    0.247E-01
DAV:  11    -0.474224460060E+03    0.94805E-04   -0.77592E-05  3800   0.320E-02    0.732E-02
DAV:  12    -0.474224457650E+03    0.24102E-05   -0.93514E-06  2688   0.265E-02
   1 F= -.47422446E+03 E0= -.47422446E+03  d E =-.923120E-15
```

Its density was then held while many empty bands were found on other meshes. ε₂ is the sum of the squared dipoles of all the vertical transitions at each energy, integrated by tetrahedra, and ε₁ follows from it by the Kramers–Kronig relation. This treats electrons and holes as independent, so it has no excitons, no local fields and no transitions that need a phonon. These are the optical run's main settings.

```
ENCUT = 600
NBANDS = 478
ISMEAR = -5
SIGMA = 0.03
METAGGA = R2SCAN
LUSE_VDW = True
BPARAM = 11.95
CPARAM = 0.0093
ICHARG = 11
LOPTICS = True
OMEGAMAX = 120
NEDOS = 12001
CSHIFT = 1e-06
```

#### Convergence

On the 2×2×2 mesh VASP's real part begins with the static tensor:

```
  frequency dependent      REAL DIELECTRIC FUNCTION (independent particle, no local field effects) density-density
     E(ev)        X           Y           Z          XY          YZ          ZX
    0.000000    2.853804    2.888623    2.877782    0.000445   -0.030359   -0.005085
```

On the 3×3×2 mesh VASP's real part begins with the static tensor:

```
  frequency dependent      REAL DIELECTRIC FUNCTION (independent particle, no local field effects) density-density
     E(ev)        X           Y           Z          XY          YZ          ZX
    0.000000    2.861971    2.900656    2.890758   -0.000138   -0.029624   -0.004340
```

| Mesh | Distinct points | Bands | Complete to (eV) | Least direct gap (eV) | ε₁(0) along x | Along y | Along z | Mean |
| --- | --- | --- | --- | --- | --- | --- | --- | --- |
| 2×2×2 | 8 | 480 | 20.89 | 3.049 | 2.854 | 2.889 | 2.878 | 2.873 |
| 3×3×2 | 10 | 480 | 20.9 | 3.082 | 2.862 | 2.901 | 2.891 | 2.885 |

A run is complete up to its top band's lowest level, measured from the valence top. VASP rounds the number of bands up to suit its processors, so two meshes can have unlike numbers. The finer mesh is the one used from here on. As a check, the static limit was also summed directly from the dipoles at the mesh's points, as ε = 1 + (8π e²/V) Σ w r²/ΔE, where r² is the squared dipole as a mean over x, y and z, with e² = 14.400 eV Å, V = 1158.75 Å³ and w each point's weight with its spins. That gives 2.873, against 2.885 from VASP. Up to 18 eV, where both runs are complete, this sum is 2.769 on the coarser mesh and 2.767 on the finer. The table shows how this sum and the oscillator strengths build up with the transitions' energy.

| Up to (eV) | ε₁(0) so far | Electrons' worth of strength |
| --- | --- | --- |
| 4 | 1.040 | 0.48 |
| 5 | 1.122 | 1.84 |
| 6 | 1.185 | 3.44 |
| 7 | 1.280 | 6.91 |
| 8 | 1.488 | 16.85 |
| 9 | 1.711 | 30.37 |
| 10 | 1.902 | 44.90 |
| 11 | 2.069 | 60.34 |
| 12 | 2.215 | 76.51 |
| 14 | 2.477 | 113.65 |
| 16 | 2.674 | 150.67 |
| 18 | 2.767 | 173.19 |
| 20 | 2.821 | 189.36 |
| 22 | 2.847 | 198.67 |
| 24 | 2.859 | 204.29 |
| 26 | 2.864 | 206.48 |
| 28 | 2.867 | 208.25 |
| 30 | 2.868 | 209.20 |
| all | 2.873 | 215.47 |

A complete set of bands would give about the cell's 314 electrons, so 99 are missing, all in transitions above 20.9 eV. One electron's strength at the energy ΔE adds (4π e² ħ²/mV)/ΔE² = 1.19 eV²/ΔE² to the static permittivity. So the permittivity here is too low, by at most 99 × 1.19/20.9² = 0.27, and by less as far as those transitions lie higher.

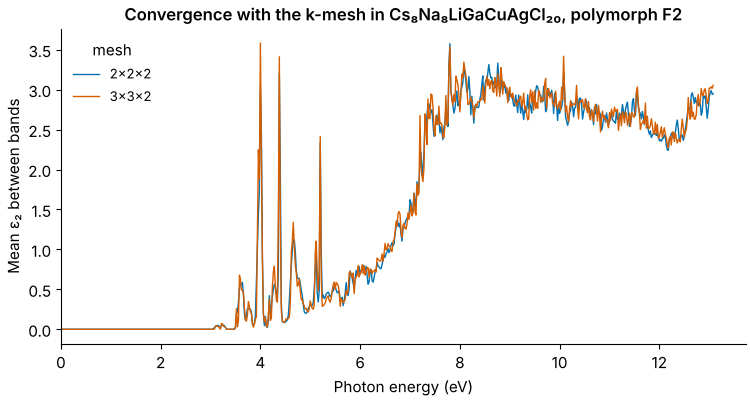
The mean ε₂ of transitions between bands on each k-mesh, as calculated, with no shift and no further smoothing.

#### The gap

The band edges were sought on the finer mesh and in a further run at the held density, at Γ and at the band edges' own points. These are VASP's levels in eV round the gap, where the edges and the least direct gap lie.

```
 k-point     1 :      -0.3333    0.3333    0.0000
  band No.  band energies     occupation
    156       1.5081      2.00000
    157       1.6330      2.00000
    158       4.7153      0.00000
    159       5.1552      0.00000
```

So r²SCAN+rVV10 has the valence top at (-0.333, 0.333, 0) and the conduction bottom at (-0.333, 0.333, 0), and its gap is 4.7153 − 1.6330 = 3.082 eV. The least direct gap is 3.082 eV, at (-0.333, 0.333, 0).

A semilocal functional tends to make gaps too narrow, so the levels were calculated again in the hybrid HSE06. A gap needs fewer k-points than a spectrum does. It was run at 500 eV on a 2×2×1 mesh, with the band edges' own points added at no weight where the mesh lacks them. r²SCAN was run first with the same settings and no rVV10, to give the starting orbitals and a gap to compare with.

```
 k-point     4 :       0.5000    0.5000    0.0000
  band No.  band energies     occupation
    156       1.5407      2.00000
    157       1.6650      2.00000
    158       4.7276      0.00000
    159       5.2266      0.00000
```

Its gap is 4.7276 − 1.6650 = 3.063 eV, and its least direct gap among these few points 3.063 eV. The hybrid then took these settings and cycles.

```
ENCUT = 500
NBANDS = 176
GGA = PE
LHFCALC = True
HFSCREEN = 0.20787
PRECFOCK = Fast
```

```
       N       E                     dE             d eps       ncg     rms          rms(c)
DAV:   1    -0.166004852261E+03   -0.16600E+03   -0.43332E+00  2920   0.120E+01    0.335E+01
DAV:   2    -0.166059009298E+03   -0.54157E-01   -0.54168E-01  2720   0.367E+00    0.282E+01
DAV:   3    -0.166054609032E+03    0.44003E-02   -0.47714E-02  3240   0.122E+00    0.230E+01
DAV:   4    -0.166052790061E+03    0.18190E-02   -0.10916E-02  2784   0.518E-01    0.176E+01
DAV:   5    -0.166052366180E+03    0.42388E-03   -0.24071E-03  1880   0.266E-01    0.135E+01
DAV:   6    -0.166052312787E+03    0.53393E-04   -0.10342E-03  1392   0.154E-01    0.103E+01
DAV:   7    -0.166052377858E+03   -0.65070E-04   -0.65677E-04  1336   0.136E-01
   1 F= -.16605238E+03 E0= -.16605238E+03  d E =-.215029E-31
```

These are its levels at every point that was run.

```
 k-point     1 :       0.0000    0.0000    0.0000
  band No.  band energies     occupation
    156       0.4787      2.00000
    157       0.6041      2.00000
    158       5.1266      0.00000
    159       5.4556      0.00000
 k-point     2 :       0.5000    0.0000    0.0000
  band No.  band energies     occupation
    156       0.5055      2.00000
    157       0.6251      2.00000
    158       5.0474      0.00000
    159       5.4253      0.00000
 k-point     3 :       0.0000    0.5000    0.0000
  band No.  band energies     occupation
    156       0.5077      2.00000
    157       0.6389      2.00000
    158       5.1331      0.00000
    159       5.4112      0.00000
 k-point     4 :       0.5000    0.5000    0.0000
  band No.  band energies     occupation
    156       0.5203      2.00000
    157       0.6584      2.00000
    158       5.0053      0.00000
    159       5.4399      0.00000
 k-point     5 :       0.3333    0.3333    0.0000
  band No.  band energies     occupation
    156       0.5132      2.00000
    157       0.6456      2.00000
    158       5.0592      0.00000
    159       5.4222      0.00000
 k-point     6 :      -0.3333    0.3333    0.0000
  band No.  band energies     occupation
    156       0.5135      2.00000
    157       0.6431      2.00000
    158       5.0364      0.00000
    159       5.4335      0.00000
```

The valence top lies at (0.5, 0.5, 0) and the conduction bottom at (0.5, 0.5, 0), so the gap is 5.0053 − 0.6584 = 4.347 eV. Among these points the least direct gap is 4.347 eV, at (0.5, 0.5, 0). At the same settings the hybrid thus changes the gap by +1.284 eV. Those settings, with no rVV10, a lower cutoff and fewer points, take the gap from r²SCAN+rVV10's 3.082 to 3.063 eV, which no error bar here covers. Against the gap of the spectrum's own bands, HSE06's lies 4.3469 − 3.0823 = 1.2646 eV higher. Moving all their empty levels up by that puts their least direct gap at 3.082 + 1.265 = 4.35 eV.

For an error bar both were run again on a 1×1×1 mesh. First r²SCAN, then HSE06:

```
 k-point     2 :       0.3333    0.3333    0.0000
  band No.  band energies     occupation
    156       1.5327      2.00000
    157       1.6576      2.00000
    158       4.7657      0.00000
    159       5.2026      0.00000
 k-point     3 :      -0.3333    0.3333    0.0000
  band No.  band energies     occupation
    156       1.5326      2.00000
    157       1.6574      2.00000
    158       4.7501      0.00000
    159       5.2114      0.00000
```

```
 k-point     2 :       0.3333    0.3333    0.0000
  band No.  band energies     occupation
    156       0.5099      2.00000
    157       0.6429      2.00000
    158       5.0423      0.00000
    159       5.4092      0.00000
 k-point     3 :      -0.3333    0.3333    0.0000
  band No.  band energies     occupation
    156       0.5101      2.00000
    157       0.6403      2.00000
    158       5.0197      0.00000
    159       5.4213      0.00000
```

Here the gaps are 4.7501 − 1.6576 = 3.092 eV and 5.0197 − 0.6429 = 4.377 eV, so the hybrid's change is +1.284 eV. HSE06's gaps on the two meshes differ by |4.3469 − 4.3768| = 0.0299 eV.

Spin–orbit coupling was left out, since no p, d or f shell of arsenic or a heavier element makes up 5% of either band edge.

#### Which transitions are allowed

A transition's oscillator strength along an axis is f = ΔE |r|² / (ħ²/2m), with r the dipole between its two states, read from VASP's file WAVEDER. It is added up over degenerate levels, for one spin. ħ²/2m is 3.810 eV Å². Here and below, physical constants are CODATA's. V1 is the highest filled band and C1 the lowest empty one. Here a transition counts as allowed if f reaches 0.05 along some axis, as forbidden if it stays under 0.001, and as weak in between. These are the lowest at the points of the further run, among those from at most the 11 highest filled bands to at most the 7 lowest empty ones, with r²SCAN+rVV10's own energies.

At (-0.333, 0.333, 0):

| ΔE (eV) | From | To | r² along x, y, z (Å²) | f along x | f along y | f along z | Kind |
| --- | --- | --- | --- | --- | --- | --- | --- |
| 3.082 | V1 (Cu d 87% and Cl p 10%) | C1 (Ga s 35%, Cl p 19% and Ag s 15%) | 0.0040, 0.0003, 0.0021 | 0.0032 | 0.0003 | 0.0017 | weak |
| 3.207 | V2 (Cu d 90%) | C1 (Ga s 35%, Cl p 19% and Ag s 15%) | 0.0150, 0.0023, 0.0019 | 0.0126 | 0.0020 | 0.0016 | weak |
| 3.522 | V1 (Cu d 87% and Cl p 10%) | C2 (Ga p 22%, Cl p 18% and Cs d 15%) | 0.0044, 0.0063, 0.0029 | 0.0041 | 0.0058 | 0.0027 | weak |
| 3.562 | V3 (Cu d 65%, Cl p 13% and Ag d 11%) | C1 (Ga s 35%, Cl p 19% and Ag s 15%) | 0.0849, 0.1151, 0.0282 | 0.0794 | 0.1076 | 0.0263 | allowed |
| 3.647 | V2 (Cu d 90%) | C2 (Ga p 22%, Cl p 18% and Cs d 15%) | 0.0018, 0.0016, 0.0012 | 0.0018 | 0.0015 | 0.0012 | weak |
| 3.657 | V4 (Cu d 93%) | C1 (Ga s 35%, Cl p 19% and Ag s 15%) | 0.0024, 0.0249, 0.0029 | 0.0023 | 0.0239 | 0.0028 | weak |
| 3.739 | V5 (Cu d 91%) | C1 (Ga s 35%, Cl p 19% and Ag s 15%) | 0.0567, 0.0014, 0.0018 | 0.0556 | 0.0014 | 0.0018 | allowed |
| 3.788 | V1 (Cu d 87% and Cl p 10%) | C3 (Ga p 27%, Cl p 19% and Cs d 11%) | 0.0007, 0.0028, 0.0006 | 0.0007 | 0.0028 | 0.0006 | weak |
| 3.913 | V2 (Cu d 90%) | C3 (Ga p 27%, Cl p 19% and Cs d 11%) | 0.0099, 0.0114, 0.0169 | 0.0101 | 0.0117 | 0.0174 | weak |
| 3.937 | V6 (Cu d 51%, Cl p 15%, Ga s 15% and Ag d 12%) | C1 (Ga s 35%, Cl p 19% and Ag s 15%) | 0.1277, 0.2245, 0.2064 | 0.1319 | 0.2320 | 0.2133 | allowed |
| 4.002 | V3 (Cu d 65%, Cl p 13% and Ag d 11%) | C2 (Ga p 22%, Cl p 18% and Cs d 15%) | 0.0065, 0.0892, 0.0595 | 0.0068 | 0.0937 | 0.0625 | allowed |
| 4.096 | V4 (Cu d 93%) | C2 (Ga p 22%, Cl p 18% and Cs d 15%) | 0.0059, 0.0002, 0.0083 | 0.0064 | 0.0002 | 0.0089 | weak |

At Γ:

| ΔE (eV) | From | To | r² along x, y, z (Å²) | f along x | f along y | f along z | Kind |
| --- | --- | --- | --- | --- | --- | --- | --- |
| 3.184 | V1 (Cu d 87% and Cl p 10%) | C1 (Ga s 29%, Cl p 20% and Ag s 13%) | 0.0058, 0.0156, 0.0074 | 0.0049 | 0.0130 | 0.0062 | weak |
| 3.313 | V2 (Cu d 90%) | C1 (Ga s 29%, Cl p 20% and Ag s 13%) | 0.0017, 0.0115, 0.0046 | 0.0015 | 0.0100 | 0.0040 | weak |
| 3.541 | V1 (Cu d 87% and Cl p 10%) | C2 (Ga p 20%, Cl p 19% and Cs d 16%) | 0.0036, 0.0047, 0.0013 | 0.0033 | 0.0044 | 0.0012 | weak |
| 3.669 | V2 (Cu d 90%) | C2 (Ga p 20%, Cl p 19% and Cs d 16%) | 0.0001, 0.0032, 0.0004 | 0.0001 | 0.0031 | 0.0004 | weak |
| 3.675 | V1 (Cu d 87% and Cl p 10%) | C3 (Cs s 21%, Cl s 20% and Ga s 16%) | 0.0000, 0.0175, 0.0327 | 0.0000 | 0.0169 | 0.0315 | weak |
| 3.693 | V3 (Cu d 72% and Cl p 11%) | C1 (Ga s 29%, Cl p 20% and Ag s 13%) | 0.0085, 0.0177, 0.0151 | 0.0082 | 0.0171 | 0.0146 | weak |
| 3.759 | V4 (Cu d 93%) | C1 (Ga s 29%, Cl p 20% and Ag s 13%) | 0.0045, 0.0231, 0.0048 | 0.0044 | 0.0228 | 0.0047 | weak |
| 3.803 | V2 (Cu d 90%) | C3 (Cs s 21%, Cl s 20% and Ga s 16%) | 0.0106, 0.0284, 0.0292 | 0.0106 | 0.0283 | 0.0292 | weak |
| 3.843 | V5 (Cu d 91%) | C1 (Ga s 29%, Cl p 20% and Ag s 13%) | 0.0714, 0.0003, 0.0045 | 0.0720 | 0.0003 | 0.0046 | allowed |
| 3.946 | V1 (Cu d 87% and Cl p 10%) | C4 (Ga p 32%, Cl p 22% and Cs d 16%) | 0.0007, 0.0071, 0.0000 | 0.0007 | 0.0073 | 0.0000 | weak |
| 4.050 | V3 (Cu d 72% and Cl p 11%) | C2 (Ga p 20%, Cl p 19% and Cs d 16%) | 0.0137, 0.0714, 0.0250 | 0.0145 | 0.0759 | 0.0266 | allowed |
| 4.071 | V6 (Cu d 43%, Ga s 18%, Cl p 17% and Ag d 15%) | C1 (Ga s 29%, Cl p 20% and Ag s 13%) | 0.0391, 0.0837, 0.2653 | 0.0418 | 0.0894 | 0.2835 | allowed |

The lowest transition, at (-0.333, 0.333, 0), goes from Cu d 87% and Cl p 10% to Ga s 35%, Cl p 19% and Ag s 15%. It is weak, with f = 0.003 along x. The lowest allowed one at the points listed lies 0.480 eV higher, at (-0.333, 0.333, 0).

#### The spectrum

These are rows of VASP's imaginary part, every 0.1 eV and then every 0.5, on the 3×3×2 mesh, from just under the gap, before any shift.

```
  frequency dependent IMAGINARY DIELECTRIC FUNCTION (independent particle, no local field effects) density-density
     E(ev)      X         Y         Z        XY        YZ        ZX
    2.800000    0.000000    0.000000    0.000000    0.000000    0.000000    0.000000
    2.900000    0.000000    0.000000    0.000000    0.000000    0.000000    0.000000
    3.000000    0.000000    0.000000    0.000000    0.000000    0.000000    0.000000
    3.100000    0.073574    0.032567    0.024022   -0.034022    0.022662   -0.037709
    3.200000    0.000000    0.000000    0.000000    0.000000    0.000000    0.000000
    3.300000    0.035693    0.031262    0.011707    0.024608   -0.017820   -0.017128
    3.400000    0.000000    0.000000    0.000000    0.000000    0.000000    0.000000
    3.500000    0.000000    0.000000    0.000000    0.000000    0.000000    0.000000
    3.600000    0.690697    0.874107    0.331173   -0.703588   -0.506069    0.447054
    3.700000    0.029070    0.234184    0.040951   -0.079690   -0.092978    0.033201
    3.800000    0.563669    0.037840    0.044992    0.042614    0.008955    0.086688
    3.900000    0.103098    0.128305    0.171692    0.111542   -0.144024   -0.129952
    4.000000    1.331829    6.615317    4.877762   -2.448759    1.297826    0.498780
    4.100000    0.156423    0.027681    0.283007   -0.007367    0.011025    0.190441
    4.200000    0.046922    0.093394    0.108049   -0.003600    0.029477   -0.029684
    4.300000    0.665173    0.337892    0.270719    0.362007   -0.210591   -0.276421
    4.400000    0.172755    1.129569    1.301908   -0.180143    0.977313   -0.251662
    4.500000    0.050625    0.078395    0.158193    0.026737   -0.020972    0.022650
    4.600000    0.296647    0.164841    0.243798    0.113769   -0.156479   -0.014432
    4.700000    1.279991    0.548812    0.582197    0.556670   -0.377084   -0.144769
    4.800000    0.195128    0.635093    0.690079    0.113572    0.431604   -0.010143
    4.900000    0.229147    0.241748    0.273742    0.066162   -0.023907    0.063818
    5.000000    0.223711    0.382557    0.482067    0.067267   -0.125825    0.060002
    5.100000    2.564708    0.393408    0.363710    0.350638   -0.136820   -0.143025
    5.200000    2.300524    3.770116    3.358699    2.510208   -3.174970   -2.296047
    5.300000    0.338643    0.297952    0.358086    0.018788    0.035318   -0.011746
    5.400000    0.424710    0.324078    0.241251    0.056558   -0.042172   -0.092813
    5.500000    0.400152    0.509704    0.548733    0.066486    0.134662   -0.050435
    5.600000    0.280271    0.263679    0.279212    0.013769   -0.060323   -0.024924
    5.700000    0.319501    0.479340    0.412658    0.062452    0.038814   -0.061422
    5.800000    0.684858    0.674220    0.524574    0.092166    0.031885    0.091623
    5.900000    0.428595    0.651233    0.615840    0.098874   -0.029422   -0.194893
    6.000000    0.641336    0.696691    0.922161   -0.021735   -0.086219   -0.174861
    6.100000    0.610304    0.554048    0.541308    0.014603   -0.109267    0.026966
    6.200000    0.765635    0.783735    0.863056   -0.051552    0.014424    0.124003
    6.300000    0.827471    0.713758    0.725615   -0.010743   -0.077135   -0.022492
    6.400000    0.848479    0.778295    0.887366   -0.004571    0.028536   -0.098959
    6.500000    1.486637    0.949884    0.926557   -0.208110   -0.148174    0.285863
    6.600000    1.026851    1.029161    0.903098   -0.059970   -0.028477    0.052089
    6.700000    1.272088    1.254444    1.135468   -0.050292    0.033575   -0.018507
    6.800000    1.488737    1.756876    1.526789   -0.363015   -0.133308    0.294697
    6.900000    1.279797    1.289891    1.303772   -0.053331   -0.155446    0.036916
    7.000000    1.184639    1.536673    1.531564    0.063432   -0.168296   -0.135273
    7.100000    1.404019    1.389846    1.498916    0.108812    0.043472   -0.223024
    7.200000    2.289777    4.429395    2.877665   -0.137616   -0.671247    0.474791
    7.300000    2.983566    2.559594    2.545273    0.153944    0.486604   -0.859110
    7.400000    2.374676    2.879783    2.820089    0.402160    0.817317   -0.082345
    7.500000    2.581223    2.293004    2.223136    0.284905    0.081271   -0.331687
    7.600000    2.626215    2.516329    2.311523   -0.122869    0.142182   -0.105138
    7.700000    2.685117    2.482079    2.378608    0.159313    0.307339    0.035479
    7.800000    2.496112    5.339692    3.557508    0.587207   -1.270646   -0.400841
    7.900000    2.855043    2.708930    2.762591   -0.125393    0.105837    0.149405
    8.000000    2.708343    2.580206    2.535655   -0.117919   -0.017275    0.001390
    8.100000    3.167566    3.457171    3.142581   -0.129481   -0.155932    0.235247
    8.200000    2.970712    2.931387    2.713455    0.057810    0.179230    0.399204
    8.300000    2.827508    2.457299    2.862174    0.009815    0.018728   -0.060676
    8.400000    2.818128    2.868896    2.840874    0.233537   -0.026461    0.036022
    8.500000    2.719199    2.692423    3.039515    0.094442    0.030661    0.110687
    8.600000    2.669135    2.954377    3.304846   -0.022702   -0.169897   -0.160109
    8.700000    2.810624    3.366315    3.411012    0.031719    0.124379   -0.189496
    8.800000    2.456567    2.972080    3.013599    0.104953    0.071038   -0.050460
    8.900000    2.943185    3.003866    3.288293    0.108178   -0.195470   -0.088729
    9.000000    2.743893    3.130635    3.173917    0.029419   -0.358925   -0.301441
    9.100000    2.662732    2.944459    3.022869   -0.032467   -0.183893   -0.040109
    9.200000    2.727592    2.857047    2.967449   -0.048023   -0.148315    0.159858
    9.300000    2.507783    2.785200    2.674837   -0.238247   -0.160975    0.061986
    9.400000    2.929047    2.938948    2.856500   -0.122046   -0.185592    0.029728
    9.500000    3.266153    3.146981    3.307890   -0.057715   -0.192992    0.115359
    9.600000    3.003192    2.880114    2.810752   -0.148783   -0.234497    0.091458
    9.700000    2.968486    3.090132    3.068458    0.108635   -0.062594   -0.013447
    9.800000    2.862241    3.057287    2.480034   -0.089840   -0.150435   -0.019463
    9.900000    2.747824    2.895492    2.731113   -0.026802   -0.026673    0.060280
   10.000000    3.068615    2.880963    2.867446   -0.137411   -0.155992    0.079731
   10.100000    2.843610    3.019623    3.123626   -0.307057    0.048668   -0.109790
   10.200000    2.807419    2.915903    2.709729   -0.222998   -0.073287   -0.063256
   10.300000    2.944273    2.835824    2.745932   -0.267289   -0.102010   -0.066329
   10.400000    2.921559    2.907991    2.746176   -0.164388   -0.038765   -0.119197
   10.500000    2.826092    2.806977    2.720609   -0.144869   -0.199669   -0.074565
   10.600000    2.664970    2.504683    2.609770   -0.096560    0.104415    0.031036
   10.700000    3.361320    2.581822    2.851685   -0.191342    0.008411   -0.176106
   10.800000    2.855531    2.501434    2.838648   -0.068815    0.048159   -0.025642
   10.900000    2.895451    2.526400    2.384785   -0.010381   -0.066789    0.059275
   11.000000    2.972333    2.710396    2.738892    0.005286    0.007087   -0.065009
   11.100000    2.781838    2.892607    2.733342   -0.145735    0.211832   -0.106001
   11.200000    2.700139    2.374682    2.723062    0.068497   -0.031264    0.148329
   11.300000    2.578440    2.593990    2.394169    0.147554    0.170239   -0.034053
   11.400000    2.968720    2.686974    2.579469    0.150474    0.219585    0.065646
   11.500000    2.662344    2.583343    2.631657    0.006030    0.181860   -0.124919
   11.600000    2.900183    2.780820    2.573653   -0.121920   -0.134646   -0.037205
   11.700000    2.445399    2.376991    2.476648    0.006275   -0.018430   -0.152726
   11.800000    2.598343    2.446818    2.645649    0.000239    0.276992   -0.184107
   11.900000    2.289588    2.400966    2.499752   -0.088155    0.307720   -0.208690
   12.000000    2.727831    2.364554    2.328433    0.060522    0.078355    0.059065
   12.100000    2.633598    2.562983    2.327750    0.088028    0.126953   -0.016207
   12.200000    2.393421    2.325414    2.633053    0.007164    0.110463    0.146624
   12.300000    2.281025    2.281560    2.414366    0.001044    0.058903    0.160520
   12.400000    2.320782    2.201574    2.615311    0.097836    0.012563    0.029109
   12.500000    2.424678    2.418972    2.312171    0.053722   -0.032869    0.008072
   12.600000    2.535180    2.675988    2.757001    0.179030   -0.440173    0.028559
   12.700000    2.540933    2.670352    2.625054    0.072711   -0.199825   -0.049805
   12.800000    2.543825    2.863288    2.876232    0.012524   -0.201212    0.024090
   12.900000    3.004431    3.056577    3.007703    0.091909   -0.282463   -0.238442
   13.000000    3.160573    2.958681    2.995956    0.252281   -0.056175   -0.080984
   13.500000    2.792337    2.943642    2.885995    0.191426    0.054620    0.112748
   14.000000    2.253182    2.302107    2.195885   -0.096533    0.000237   -0.022711
   14.500000    2.324894    2.863292    2.499095    0.061666    0.181315    0.168677
   15.000000    2.003656    2.232362    2.294712    0.058701    0.108115    0.095273
   15.500000    2.323514    2.529382    2.944632   -0.111635    0.002118    0.147533
   16.000000    1.719913    1.629448    1.708992   -0.057919   -0.038155    0.045777
   16.500000    1.289898    1.283534    1.341934    0.009021    0.000939   -0.067139
   17.000000    1.203673    1.195662    1.249471   -0.038814   -0.069330   -0.015581
   17.500000    1.056058    1.053973    0.994410    0.021826   -0.006324   -0.009570
   18.000000    0.995411    0.992738    0.945635    0.001599   -0.038740   -0.040254
   18.500000    0.963770    0.904035    0.919672    0.024316    0.038467   -0.021576
   19.000000    0.839388    0.788712    0.809827   -0.035901   -0.015847   -0.014139
   19.500000    0.739930    0.696542    0.670739    0.023701   -0.008855    0.011309
   20.000000    0.574638    0.588786    0.560813    0.008975    0.011254    0.026332
   20.500000    0.473257    0.477383    0.448075   -0.008081    0.009702    0.037754
```

Every transition under 30 eV was moved up by the 1.265 eV that brings the gap to HSE06's, with its dipole kept, and ε₁ was found again. That takes the mean static permittivity from 2.88 to 2.66, with principal values from 2.64 to 2.69.

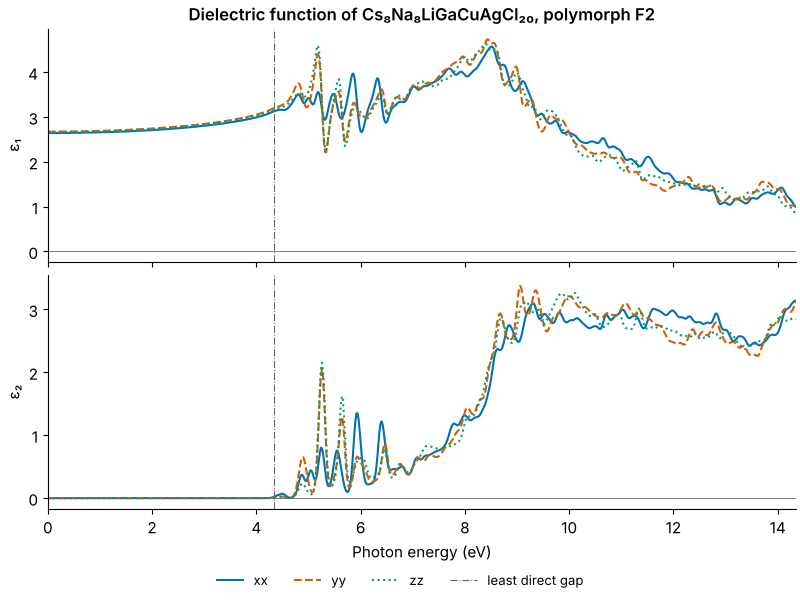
The real (top) and imaginary (bottom) diagonal parts of the dielectric tensor from independent transitions in r²SCAN+rVV10, moved up by 1.26 eV to HSE06's gap, smoothed by 0.05 eV.

The table gives the tensor that results, in the axes above, each value as a mean over 0.02 eV. The complex index is n + ik = √ε, the absorption coefficient is α = 4πk/λ, and the reflectance face on is |(√ε − 1)/(√ε + 1)|². In the table n, k and α are those of the mean of the tensor's diagonal, and R is the mean over its three principal polarisations.

| Energy (eV) | ε₁ xx | ε₁ yy | ε₁ zz | ε₁ xy | ε₁ xz | ε₁ yz | ε₂ xx | ε₂ yy | ε₂ zz | ε₂ xy | ε₂ xz | ε₂ yz | n | k | α (1/µm) | R (%) |
| --- | --- | --- | --- | --- | --- | --- | --- | --- | --- | --- | --- | --- | --- | --- | --- | --- |
| 0.0 | 2.64 | 2.68 | 2.67 | 0.00 | 0.00 | -0.02 | 0.00 | 0.00 | 0.00 | 0.00 | 0.00 | 0.00 | 1.632 | 0.000 | 0.00 | 5.8 |
| 0.5 | 2.65 | 2.68 | 2.67 | 0.00 | 0.00 | -0.02 | 0.00 | 0.00 | 0.00 | 0.00 | 0.00 | 0.00 | 1.633 | 0.000 | 0.00 | 5.8 |
| 1.0 | 2.66 | 2.69 | 2.68 | 0.00 | 0.00 | -0.02 | 0.00 | 0.00 | 0.00 | 0.00 | 0.00 | 0.00 | 1.637 | 0.000 | 0.00 | 5.8 |
| 1.5 | 2.68 | 2.71 | 2.70 | 0.00 | 0.00 | -0.02 | 0.00 | 0.00 | 0.00 | 0.00 | 0.00 | 0.00 | 1.643 | 0.000 | 0.00 | 5.9 |
| 2.0 | 2.71 | 2.74 | 2.74 | 0.00 | 0.00 | -0.03 | 0.00 | 0.00 | 0.00 | 0.00 | 0.00 | 0.00 | 1.652 | 0.000 | 0.00 | 6.0 |
| 2.5 | 2.75 | 2.79 | 2.78 | 0.00 | 0.00 | -0.03 | 0.00 | 0.00 | 0.00 | 0.00 | 0.00 | 0.00 | 1.665 | 0.000 | 0.00 | 6.2 |
| 3.0 | 2.81 | 2.85 | 2.84 | 0.00 | 0.00 | -0.03 | 0.00 | 0.00 | 0.00 | 0.00 | 0.00 | 0.00 | 1.682 | 0.000 | 0.00 | 6.5 |
| 3.4 | 2.86 | 2.91 | 2.90 | -0.01 | 0.00 | -0.04 | 0.00 | 0.00 | 0.00 | 0.00 | 0.00 | 0.00 | 1.700 | 0.000 | 0.00 | 6.7 |
| 3.5 | 2.88 | 2.93 | 2.92 | -0.01 | 0.00 | -0.04 | 0.00 | 0.00 | 0.00 | 0.00 | 0.00 | 0.00 | 1.706 | 0.000 | 0.00 | 6.8 |
| 3.6 | 2.90 | 2.95 | 2.94 | -0.01 | 0.00 | -0.04 | 0.00 | 0.00 | 0.00 | 0.00 | 0.00 | 0.00 | 1.711 | 0.000 | 0.00 | 6.9 |
| 3.7 | 2.92 | 2.97 | 2.96 | -0.01 | 0.00 | -0.05 | 0.00 | 0.00 | 0.00 | 0.00 | 0.00 | 0.00 | 1.718 | 0.000 | 0.00 | 7.0 |
| 3.8 | 2.94 | 3.00 | 2.98 | -0.01 | 0.00 | -0.05 | 0.00 | 0.00 | 0.00 | 0.00 | 0.00 | 0.00 | 1.724 | 0.000 | 0.00 | 7.1 |
| 3.9 | 2.97 | 3.02 | 3.00 | -0.02 | 0.00 | -0.05 | 0.00 | 0.00 | 0.00 | 0.00 | 0.00 | 0.00 | 1.732 | 0.000 | 0.00 | 7.2 |
| 4.0 | 2.99 | 3.05 | 3.03 | -0.02 | 0.01 | -0.06 | 0.00 | 0.00 | 0.00 | 0.00 | 0.00 | 0.00 | 1.740 | 0.000 | 0.00 | 7.3 |
| 4.1 | 3.02 | 3.09 | 3.06 | -0.03 | 0.01 | -0.06 | 0.00 | 0.00 | 0.00 | 0.00 | 0.00 | 0.00 | 1.749 | 0.000 | 0.00 | 7.4 |
| 4.2 | 3.06 | 3.13 | 3.10 | -0.03 | 0.01 | -0.07 | 0.00 | 0.00 | 0.00 | 0.00 | 0.00 | 0.00 | 1.759 | 0.000 | 0.00 | 7.6 |
| 4.3 | 3.11 | 3.18 | 3.14 | -0.04 | 0.00 | -0.07 | 0.00 | 0.00 | 0.00 | 0.00 | 0.00 | 0.00 | 1.773 | 0.000 | 0.00 | 7.8 |
| 4.4 | 3.13 | 3.22 | 3.18 | -0.03 | 0.02 | -0.09 | 0.05 | 0.04 | 0.03 | -0.03 | -0.03 | 0.03 | 1.783 | 0.011 | 0.48 | 7.9 |
| 4.5 | 3.15 | 3.28 | 3.22 | -0.05 | 0.05 | -0.12 | 0.14 | 0.04 | 0.02 | 0.07 | -0.06 | -0.03 | 1.794 | 0.019 | 0.88 | 8.1 |
| 4.6 | 3.19 | 3.34 | 3.28 | -0.11 | 0.07 | -0.11 | 0.00 | 0.00 | 0.00 | 0.00 | 0.00 | 0.00 | 1.809 | 0.000 | 0.00 | 8.3 |
| 4.7 | 3.32 | 3.51 | 3.39 | -0.17 | 0.09 | -0.15 | 0.00 | 0.00 | 0.00 | 0.00 | 0.00 | 0.00 | 1.845 | 0.000 | 0.00 | 8.8 |
| 4.8 | 3.53 | 3.71 | 3.47 | -0.30 | 0.31 | -0.47 | 0.05 | 0.12 | 0.07 | -0.07 | -0.05 | 0.09 | 1.890 | 0.022 | 1.05 | 9.4 |
| 4.9 | 3.15 | 3.39 | 3.44 | 0.17 | -0.06 | -0.07 | 0.37 | 0.80 | 0.31 | -0.44 | 0.25 | -0.42 | 1.829 | 0.135 | 6.70 | 9.1 |
| 5.0 | 3.79 | 3.21 | 3.57 | 0.17 | 0.06 | 0.01 | 0.20 | 0.22 | 0.05 | -0.05 | 0.06 | -0.08 | 1.878 | 0.042 | 2.13 | 9.3 |
| 5.1 | 3.00 | 3.73 | 3.94 | -0.14 | 0.05 | -0.28 | 0.22 | 0.03 | 0.04 | 0.02 | 0.03 | 0.00 | 1.887 | 0.026 | 1.32 | 9.4 |
| 5.2 | 4.10 | 5.32 | 5.63 | -1.21 | 1.14 | -1.33 | 0.59 | 1.05 | 1.13 | -0.65 | 0.66 | -1.08 | 2.249 | 0.205 | 10.82 | 14.5 |
| 5.3 | 2.52 | 0.77 | 1.11 | 1.43 | -0.85 | 0.70 | 0.48 | 1.37 | 1.74 | -0.72 | 0.62 | -0.81 | 1.295 | 0.463 | 24.85 | 13.7 |
| 5.4 | 3.38 | 2.94 | 2.86 | 0.51 | -0.64 | 0.50 | 0.01 | 0.04 | 0.05 | 0.00 | -0.01 | 0.01 | 1.749 | 0.009 | 0.51 | 7.3 |
| 5.5 | 3.94 | 3.51 | 3.54 | 0.90 | -0.63 | 0.17 | 0.64 | 0.37 | 0.29 | 0.38 | -0.30 | -0.19 | 1.918 | 0.113 | 6.31 | 9.9 |
| 5.6 | 2.91 | 4.19 | 4.72 | -0.09 | -0.18 | 1.65 | 0.55 | 0.28 | 0.21 | 0.31 | -0.21 | -0.21 | 1.988 | 0.087 | 4.96 | 10.7 |
| 5.7 | 3.13 | 2.04 | 1.83 | 0.38 | 0.15 | -0.99 | 0.07 | 0.14 | 0.19 | 0.05 | -0.02 | -0.01 | 1.528 | 0.045 | 2.58 | 5.0 |
| 5.8 | 3.67 | 3.06 | 2.98 | 0.43 | -0.09 | -0.36 | 0.07 | 0.10 | 0.23 | 0.03 | 0.05 | -0.02 | 1.799 | 0.036 | 2.14 | 8.1 |
| 5.9 | 4.11 | 3.46 | 3.37 | 0.55 | -0.17 | -0.24 | 1.77 | 0.85 | 0.59 | 1.02 | -0.50 | -0.55 | 1.930 | 0.277 | 16.58 | 11.2 |
| 6.0 | 2.38 | 3.04 | 3.19 | -0.42 | 0.25 | 0.41 | 0.85 | 0.38 | 0.50 | 0.28 | 0.03 | -0.27 | 1.702 | 0.170 | 10.33 | 7.5 |
| 6.1 | 3.05 | 2.93 | 2.91 | -0.09 | 0.01 | -0.13 | 0.15 | 0.42 | 0.55 | 0.01 | 0.00 | 0.35 | 1.726 | 0.108 | 6.66 | 7.4 |
| 6.2 | 3.33 | 3.15 | 3.12 | -0.01 | -0.05 | -0.20 | 0.27 | 0.20 | 0.24 | 0.04 | 0.07 | -0.08 | 1.790 | 0.066 | 4.16 | 8.1 |
| 6.3 | 3.78 | 3.32 | 3.23 | 0.05 | -0.11 | -0.12 | 0.22 | 0.26 | 0.33 | 0.01 | 0.07 | -0.14 | 1.857 | 0.072 | 4.60 | 9.1 |
| 6.4 | 2.67 | 3.60 | 3.55 | 0.09 | -0.22 | -0.27 | 1.50 | 0.42 | 0.47 | 0.10 | 0.02 | -0.12 | 1.823 | 0.219 | 14.20 | 9.5 |
| 6.5 | 2.59 | 2.60 | 2.58 | -0.60 | 0.44 | 0.82 | 0.37 | 0.46 | 0.28 | 0.12 | -0.07 | -0.15 | 1.614 | 0.114 | 7.51 | 6.1 |
| 6.6 | 3.22 | 3.35 | 3.27 | -0.12 | 0.02 | 0.25 | 0.56 | 0.31 | 0.32 | 0.00 | -0.04 | -0.05 | 1.814 | 0.109 | 7.29 | 8.5 |
| 6.7 | 3.29 | 3.58 | 3.59 | -0.06 | 0.04 | 0.35 | 0.46 | 0.51 | 0.42 | 0.03 | -0.10 | 0.14 | 1.872 | 0.124 | 8.39 | 9.4 |
| 6.8 | 3.37 | 3.34 | 3.38 | -0.08 | 0.11 | 0.00 | 0.63 | 0.52 | 0.57 | -0.01 | -0.03 | 0.17 | 1.841 | 0.156 | 10.73 | 9.0 |
| 6.9 | 3.42 | 3.48 | 3.49 | -0.02 | 0.00 | 0.05 | 0.36 | 0.35 | 0.39 | 0.04 | 0.02 | -0.01 | 1.864 | 0.099 | 6.91 | 9.2 |
| 7.0 | 3.73 | 3.69 | 3.69 | 0.00 | 0.03 | 0.03 | 0.49 | 0.42 | 0.44 | 0.08 | -0.07 | 0.05 | 1.928 | 0.117 | 8.28 | 10.2 |
| 7.1 | 3.51 | 3.63 | 3.77 | -0.08 | -0.09 | 0.05 | 0.67 | 0.67 | 0.60 | 0.13 | -0.06 | 0.04 | 1.914 | 0.169 | 12.20 | 10.2 |
| 7.2 | 3.82 | 3.64 | 3.86 | -0.12 | 0.01 | 0.02 | 0.74 | 0.53 | 0.74 | -0.05 | -0.14 | 0.06 | 1.950 | 0.172 | 12.55 | 10.7 |
| 7.3 | 3.69 | 3.77 | 3.73 | -0.02 | 0.11 | -0.03 | 0.71 | 0.82 | 0.83 | 0.03 | -0.04 | -0.03 | 1.942 | 0.203 | 15.02 | 10.7 |
| 7.4 | 3.78 | 3.79 | 3.73 | -0.08 | 0.11 | 0.07 | 0.74 | 0.68 | 0.86 | 0.08 | -0.02 | -0.04 | 1.951 | 0.195 | 14.62 | 10.8 |
| 7.5 | 3.82 | 3.90 | 3.72 | -0.02 | -0.07 | -0.01 | 0.80 | 0.62 | 0.70 | 0.01 | 0.13 | -0.04 | 1.961 | 0.181 | 13.72 | 10.9 |
| 7.6 | 3.98 | 4.11 | 3.94 | -0.07 | -0.03 | 0.10 | 0.84 | 0.81 | 0.90 | -0.04 | -0.14 | -0.07 | 2.014 | 0.211 | 16.27 | 11.8 |
| 7.7 | 4.16 | 4.06 | 3.82 | -0.11 | 0.14 | 0.02 | 1.07 | 0.90 | 0.81 | 0.03 | 0.04 | -0.03 | 2.017 | 0.229 | 17.91 | 11.9 |
| 7.8 | 3.91 | 4.24 | 4.05 | -0.06 | -0.02 | 0.13 | 1.16 | 0.99 | 0.85 | -0.13 | 0.05 | -0.04 | 2.031 | 0.246 | 19.48 | 12.2 |
| 7.9 | 4.12 | 4.22 | 4.17 | -0.02 | -0.07 | 0.11 | 1.03 | 1.06 | 0.84 | -0.12 | -0.01 | -0.08 | 2.055 | 0.238 | 19.03 | 12.5 |
| 8.0 | 3.90 | 4.40 | 4.43 | -0.01 | -0.07 | 0.18 | 1.38 | 1.40 | 1.13 | -0.22 | 0.11 | -0.07 | 2.084 | 0.313 | 25.36 | 13.3 |
| 8.1 | 3.94 | 4.09 | 4.25 | 0.21 | -0.15 | 0.01 | 1.06 | 1.31 | 1.12 | 0.01 | -0.02 | 0.12 | 2.043 | 0.285 | 23.37 | 12.5 |
| 8.2 | 4.09 | 4.44 | 4.45 | 0.19 | -0.15 | 0.08 | 1.28 | 1.31 | 1.31 | -0.05 | 0.03 | -0.11 | 2.103 | 0.310 | 25.77 | 13.5 |
| 8.3 | 4.25 | 4.32 | 4.42 | 0.11 | -0.07 | 0.18 | 1.24 | 1.65 | 1.46 | 0.11 | -0.05 | -0.05 | 2.109 | 0.344 | 28.94 | 13.8 |
| 8.4 | 4.44 | 4.72 | 4.80 | 0.06 | 0.16 | 0.20 | 1.47 | 1.59 | 2.12 | 0.00 | 0.10 | 0.09 | 2.193 | 0.395 | 33.60 | 15.2 |
| 8.5 | 4.46 | 4.27 | 4.27 | 0.14 | -0.30 | 0.53 | 1.69 | 2.02 | 2.14 | 0.11 | -0.12 | 0.26 | 2.131 | 0.457 | 39.39 | 14.8 |
| 8.6 | 4.14 | 4.78 | 4.58 | 0.26 | 0.23 | 0.32 | 2.38 | 2.53 | 2.18 | 0.30 | -0.42 | 0.35 | 2.189 | 0.540 | 47.06 | 16.3 |
| 8.7 | 4.08 | 3.89 | 3.97 | -0.19 | 0.11 | -0.51 | 2.27 | 3.24 | 3.30 | 0.03 | 0.10 | 0.07 | 2.112 | 0.695 | 61.27 | 17.1 |
| 8.8 | 4.06 | 3.78 | 3.70 | -0.19 | 0.00 | -0.23 | 2.67 | 2.53 | 2.56 | 0.34 | -0.51 | -0.02 | 2.060 | 0.629 | 56.08 | 15.7 |
| 8.9 | 3.58 | 3.78 | 3.72 | -0.07 | 0.29 | -0.10 | 2.70 | 2.56 | 2.43 | -0.15 | -0.04 | 0.06 | 2.024 | 0.634 | 57.19 | 15.2 |
| 9.0 | 3.48 | 3.98 | 4.04 | 0.04 | 0.02 | -0.29 | 2.34 | 2.97 | 2.62 | -0.07 | -0.05 | -0.04 | 2.060 | 0.641 | 58.46 | 15.7 |
| 9.1 | 3.89 | 2.88 | 3.41 | -0.26 | 0.40 | 0.29 | 2.45 | 2.99 | 3.24 | 0.33 | 0.09 | 0.27 | 1.981 | 0.730 | 67.32 | 16.1 |
| 9.2 | 3.60 | 3.36 | 3.27 | -0.12 | -0.01 | -0.11 | 2.91 | 2.93 | 3.55 | -0.05 | 0.28 | 0.19 | 2.005 | 0.781 | 72.81 | 16.9 |
| 9.3 | 3.38 | 3.56 | 3.44 | 0.04 | 0.10 | 0.01 | 3.39 | 3.26 | 2.77 | -0.02 | -0.23 | 0.06 | 2.016 | 0.778 | 73.30 | 16.9 |
| 9.4 | 2.79 | 2.67 | 2.93 | 0.11 | 0.05 | -0.11 | 2.80 | 3.35 | 3.11 | 0.05 | 0.11 | 0.05 | 1.865 | 0.827 | 78.79 | 16.1 |
| 9.5 | 3.09 | 2.61 | 2.98 | 0.01 | -0.08 | -0.13 | 3.09 | 2.84 | 2.68 | -0.01 | 0.19 | -0.09 | 1.866 | 0.769 | 74.03 | 15.2 |
| 9.6 | 2.84 | 3.06 | 3.17 | 0.05 | -0.16 | -0.20 | 2.88 | 2.61 | 2.90 | 0.08 | 0.09 | 0.02 | 1.889 | 0.740 | 71.98 | 15.1 |
| 9.7 | 2.90 | 3.05 | 3.17 | -0.06 | -0.08 | -0.10 | 2.62 | 2.89 | 3.12 | 0.11 | -0.05 | 0.08 | 1.900 | 0.757 | 74.39 | 15.4 |
| 9.8 | 2.84 | 3.00 | 2.97 | -0.12 | -0.17 | -0.19 | 3.24 | 2.90 | 3.30 | 0.11 | -0.03 | -0.01 | 1.903 | 0.826 | 82.09 | 16.5 |
| 9.9 | 2.63 | 2.87 | 2.60 | -0.10 | -0.12 | -0.13 | 2.92 | 3.15 | 3.26 | -0.03 | -0.08 | -0.21 | 1.846 | 0.843 | 84.55 | 16.2 |
| 10.0 | 2.80 | 2.62 | 2.51 | 0.00 | 0.05 | 0.00 | 2.84 | 3.10 | 2.93 | -0.06 | -0.17 | 0.01 | 1.818 | 0.813 | 82.40 | 15.5 |
| 10.1 | 2.66 | 2.31 | 2.31 | -0.07 | 0.09 | -0.26 | 2.91 | 3.20 | 3.47 | 0.25 | -0.05 | -0.13 | 1.794 | 0.890 | 91.11 | 16.6 |
| 10.2 | 2.43 | 2.34 | 2.10 | -0.20 | 0.02 | -0.14 | 2.93 | 3.03 | 3.12 | 0.14 | -0.04 | -0.10 | 1.745 | 0.867 | 89.67 | 15.8 |
| 10.3 | 2.43 | 2.36 | 2.06 | -0.22 | 0.30 | 0.12 | 2.79 | 3.03 | 2.89 | 0.09 | -0.07 | -0.13 | 1.729 | 0.840 | 87.68 | 15.3 |
| 10.4 | 2.54 | 2.24 | 2.07 | -0.18 | 0.17 | 0.05 | 2.67 | 2.94 | 2.80 | -0.01 | 0.11 | -0.21 | 1.717 | 0.816 | 85.99 | 14.7 |
| 10.5 | 2.44 | 2.13 | 2.04 | -0.16 | -0.04 | 0.04 | 2.67 | 2.81 | 2.97 | -0.17 | 0.09 | -0.11 | 1.700 | 0.828 | 88.08 | 14.8 |
| 10.6 | 2.38 | 2.10 | 1.98 | -0.05 | -0.01 | 0.03 | 2.57 | 2.89 | 2.70 | 0.05 | 0.05 | -0.10 | 1.676 | 0.811 | 87.12 | 14.3 |
| 10.7 | 2.39 | 2.24 | 2.07 | -0.07 | 0.07 | 0.06 | 3.12 | 2.87 | 2.65 | 0.13 | 0.11 | -0.05 | 1.713 | 0.840 | 91.04 | 15.0 |
| 10.8 | 2.30 | 2.08 | 2.15 | -0.22 | -0.08 | -0.05 | 2.77 | 2.89 | 2.80 | -0.08 | 0.04 | 0.04 | 1.694 | 0.832 | 91.11 | 14.8 |
| 10.9 | 2.24 | 2.03 | 2.13 | -0.07 | -0.04 | 0.08 | 2.99 | 2.80 | 2.87 | -0.24 | 0.13 | -0.24 | 1.692 | 0.854 | 94.30 | 15.1 |
| 11.0 | 2.22 | 2.03 | 1.66 | -0.22 | -0.08 | 0.03 | 2.85 | 2.94 | 2.76 | -0.15 | 0.03 | -0.22 | 1.648 | 0.865 | 96.45 | 15.1 |
| 11.1 | 1.96 | 1.84 | 1.90 | -0.07 | -0.04 | 0.19 | 2.96 | 3.21 | 2.68 | -0.25 | 0.04 | -0.09 | 1.644 | 0.898 | 100.98 | 15.6 |
| 11.2 | 2.03 | 1.66 | 1.86 | -0.12 | -0.02 | 0.19 | 2.99 | 2.96 | 2.61 | -0.04 | -0.13 | -0.15 | 1.620 | 0.881 | 99.99 | 15.3 |
| 11.3 | 1.97 | 1.93 | 2.13 | -0.13 | -0.14 | 0.24 | 3.02 | 2.95 | 2.92 | -0.18 | -0.01 | -0.09 | 1.672 | 0.886 | 101.51 | 15.7 |
| 11.4 | 1.85 | 1.53 | 1.50 | 0.03 | -0.03 | -0.09 | 2.63 | 2.89 | 2.81 | -0.15 | -0.19 | -0.09 | 1.557 | 0.892 | 103.09 | 15.1 |
| 11.5 | 2.13 | 1.55 | 1.70 | -0.02 | 0.02 | 0.07 | 2.80 | 2.91 | 2.71 | -0.10 | -0.05 | -0.17 | 1.601 | 0.876 | 102.15 | 15.1 |
| 11.6 | 2.06 | 1.50 | 1.55 | 0.11 | -0.08 | 0.13 | 3.29 | 2.90 | 2.83 | -0.10 | -0.08 | -0.13 | 1.606 | 0.936 | 110.05 | 16.3 |
| 11.7 | 1.88 | 1.49 | 1.66 | 0.04 | 0.11 | 0.11 | 3.07 | 2.69 | 2.80 | -0.19 | -0.13 | -0.06 | 1.578 | 0.903 | 107.12 | 15.4 |
| 11.8 | 1.72 | 1.28 | 1.59 | 0.12 | -0.01 | 0.23 | 2.98 | 2.68 | 2.71 | -0.19 | -0.09 | -0.02 | 1.534 | 0.908 | 108.64 | 15.4 |
| 11.9 | 1.84 | 1.36 | 1.57 | 0.18 | 0.03 | 0.08 | 2.97 | 2.52 | 2.67 | -0.09 | 0.16 | 0.13 | 1.540 | 0.883 | 106.49 | 14.8 |
| 12.0 | 1.61 | 1.35 | 1.48 | 0.18 | -0.02 | 0.11 | 2.96 | 2.57 | 2.72 | -0.09 | 0.01 | 0.04 | 1.517 | 0.906 | 110.21 | 15.2 |
| 12.1 | 1.63 | 1.64 | 1.52 | 0.11 | 0.05 | 0.08 | 2.81 | 2.41 | 2.61 | -0.04 | -0.08 | -0.02 | 1.526 | 0.855 | 104.84 | 14.2 |
| 12.2 | 1.41 | 1.52 | 1.57 | 0.08 | 0.00 | 0.24 | 2.95 | 2.30 | 2.63 | -0.10 | 0.07 | 0.06 | 1.504 | 0.873 | 107.90 | 14.5 |
| 12.3 | 1.56 | 1.70 | 1.47 | 0.15 | -0.03 | 0.18 | 3.08 | 2.59 | 2.50 | -0.06 | -0.04 | 0.01 | 1.537 | 0.886 | 110.50 | 14.9 |
| 12.4 | 1.45 | 1.41 | 1.45 | 0.29 | 0.13 | 0.13 | 2.78 | 2.74 | 2.68 | 0.06 | -0.11 | 0.29 | 1.504 | 0.909 | 114.29 | 15.3 |
| 12.5 | 1.42 | 1.62 | 1.33 | 0.15 | 0.01 | 0.21 | 2.83 | 2.48 | 2.43 | -0.07 | 0.02 | 0.06 | 1.487 | 0.867 | 109.84 | 14.3 |
| 12.6 | 1.48 | 1.27 | 1.39 | 0.10 | 0.02 | 0.05 | 2.73 | 2.63 | 2.74 | 0.23 | 0.03 | -0.02 | 1.485 | 0.908 | 115.98 | 15.1 |
| 12.7 | 1.34 | 1.58 | 1.50 | 0.07 | -0.03 | 0.18 | 2.74 | 2.67 | 2.61 | 0.11 | 0.01 | 0.19 | 1.504 | 0.888 | 114.29 | 14.8 |
| 12.8 | 1.57 | 1.47 | 1.41 | 0.02 | 0.04 | 0.01 | 3.10 | 2.91 | 2.73 | 0.29 | 0.14 | 0.36 | 1.542 | 0.945 | 122.59 | 16.0 |
| 12.9 | 1.04 | 1.12 | 1.44 | -0.05 | -0.18 | 0.07 | 2.71 | 2.59 | 2.37 | -0.18 | -0.03 | 0.08 | 1.419 | 0.901 | 117.74 | 14.9 |
| 13.0 | 1.19 | 1.06 | 1.16 | 0.11 | -0.01 | 0.10 | 2.65 | 2.44 | 2.68 | 0.03 | -0.24 | 0.18 | 1.408 | 0.920 | 121.24 | 15.2 |
| 13.1 | 1.03 | 1.25 | 1.25 | -0.06 | 0.09 | -0.11 | 2.61 | 2.58 | 2.66 | -0.05 | -0.18 | 0.31 | 1.423 | 0.920 | 122.09 | 15.3 |
| 13.2 | 1.24 | 1.11 | 1.13 | 0.05 | 0.32 | -0.19 | 2.50 | 2.47 | 2.48 | -0.10 | -0.03 | 0.11 | 1.397 | 0.890 | 119.02 | 14.7 |
| 13.3 | 1.11 | 1.28 | 1.15 | 0.08 | 0.08 | -0.08 | 2.57 | 2.44 | 2.56 | 0.01 | 0.02 | 0.03 | 1.408 | 0.895 | 120.71 | 14.7 |
| 13.4 | 0.97 | 1.07 | 1.29 | 0.07 | 0.20 | -0.15 | 2.56 | 2.37 | 2.29 | 0.02 | -0.06 | 0.03 | 1.371 | 0.878 | 119.19 | 14.3 |
| 13.5 | 1.29 | 1.29 | 1.26 | 0.11 | 0.02 | -0.21 | 2.43 | 2.18 | 2.39 | 0.08 | 0.02 | 0.04 | 1.404 | 0.830 | 113.62 | 13.2 |
| 13.6 | 1.11 | 1.30 | 1.34 | 0.15 | -0.06 | -0.25 | 2.54 | 2.25 | 2.44 | 0.02 | 0.09 | 0.05 | 1.408 | 0.855 | 117.87 | 13.9 |
| 13.7 | 1.34 | 1.76 | 1.38 | 0.12 | -0.06 | -0.32 | 2.54 | 2.45 | 2.42 | 0.06 | -0.05 | -0.15 | 1.480 | 0.835 | 115.94 | 13.7 |
| 13.8 | 1.37 | 1.58 | 1.56 | 0.11 | 0.01 | -0.30 | 2.47 | 2.45 | 2.56 | 0.14 | 0.10 | -0.18 | 1.485 | 0.839 | 117.36 | 13.7 |
| 13.9 | 1.26 | 1.48 | 1.28 | 0.00 | -0.07 | 0.11 | 2.67 | 2.83 | 2.91 | 0.13 | -0.07 | -0.39 | 1.491 | 0.940 | 132.49 | 15.8 |
| 14.0 | 1.37 | 1.47 | 1.42 | -0.01 | 0.04 | 0.19 | 2.55 | 2.68 | 2.80 | 0.06 | -0.05 | 0.03 | 1.492 | 0.897 | 127.28 | 15.0 |
| 14.1 | 1.56 | 1.26 | 1.02 | 0.08 | -0.06 | 0.14 | 2.98 | 3.08 | 2.87 | 0.08 | 0.09 | 0.00 | 1.503 | 0.990 | 141.45 | 17.1 |
| 14.2 | 1.15 | 0.93 | 0.93 | 0.01 | 0.03 | 0.28 | 3.01 | 3.06 | 2.77 | 0.14 | -0.09 | -0.15 | 1.435 | 1.026 | 147.71 | 17.8 |
| 14.3 | 1.02 | 1.08 | 0.87 | -0.02 | 0.13 | 0.08 | 3.18 | 2.94 | 2.98 | 0.19 | 0.01 | 0.19 | 1.446 | 1.048 | 151.90 | 18.3 |
| 14.5 | 0.65 | 0.72 | 0.77 | -0.04 | 0.12 | 0.04 | 3.19 | 2.64 | 2.82 | 0.30 | -0.03 | 0.00 | 1.358 | 1.063 | 156.20 | 18.7 |
| 15.0 | 0.06 | 0.55 | 0.61 | -0.21 | -0.06 | 0.21 | 2.72 | 2.59 | 2.60 | -0.10 | -0.15 | 0.24 | 1.240 | 1.063 | 161.61 | 19.6 |
| 15.5 | 0.06 | 0.49 | 0.45 | 0.08 | 0.14 | 0.08 | 2.43 | 2.49 | 2.59 | -0.06 | 0.02 | 0.16 | 1.195 | 1.046 | 164.34 | 19.3 |
| 16.0 | 0.15 | 0.33 | 0.35 | -0.08 | 0.08 | -0.07 | 2.13 | 2.56 | 2.46 | 0.21 | 0.07 | -0.02 | 1.157 | 1.030 | 166.99 | 19.0 |
| 16.5 | 0.03 | -0.15 | -0.06 | -0.05 | 0.03 | -0.04 | 2.13 | 2.51 | 2.61 | 0.05 | 0.13 | 0.03 | 1.085 | 1.114 | 186.24 | 22.3 |
| 17.0 | -0.49 | -0.70 | -0.82 | -0.12 | -0.09 | -0.13 | 2.05 | 2.01 | 2.04 | -0.08 | 0.02 | -0.14 | 0.857 | 1.185 | 204.13 | 29.6 |
| 17.5 | -0.50 | -0.63 | -0.59 | -0.05 | -0.04 | -0.03 | 1.57 | 1.45 | 1.60 | -0.04 | 0.03 | -0.07 | 0.732 | 1.054 | 186.91 | 28.9 |
| 18.0 | -0.33 | -0.51 | -0.52 | 0.06 | -0.03 | 0.01 | 1.32 | 1.22 | 1.28 | -0.01 | -0.02 | -0.06 | 0.671 | 0.951 | 173.46 | 27.5 |
| 18.5 | -0.35 | -0.27 | -0.38 | 0.00 | -0.02 | 0.06 | 1.12 | 1.15 | 1.19 | -0.01 | -0.02 | -0.05 | 0.658 | 0.877 | 164.48 | 25.2 |
| 19.0 | -0.20 | -0.31 | -0.30 | 0.00 | 0.02 | 0.09 | 1.03 | 1.06 | 1.02 | 0.01 | -0.05 | -0.06 | 0.633 | 0.820 | 157.93 | 24.1 |
| 19.5 | -0.19 | -0.22 | -0.22 | -0.02 | 0.03 | 0.04 | 1.02 | 0.98 | 0.97 | 0.00 | -0.02 | -0.03 | 0.633 | 0.781 | 154.37 | 22.7 |
| 20.0 | -0.22 | -0.23 | -0.31 | -0.02 | 0.03 | -0.01 | 0.90 | 0.87 | 0.84 | 0.00 | 0.00 | 0.03 | 0.570 | 0.761 | 154.24 | 25.1 |
| 20.5 | -0.23 | -0.22 | -0.23 | -0.01 | 0.01 | 0.01 | 0.83 | 0.72 | 0.76 | 0.02 | 0.03 | -0.01 | 0.535 | 0.719 | 149.38 | 25.6 |
| 21.0 | -0.18 | -0.20 | -0.18 | -0.02 | 0.00 | 0.03 | 0.63 | 0.61 | 0.62 | -0.01 | 0.01 | 0.00 | 0.479 | 0.645 | 137.25 | 26.4 |
| 21.5 | -0.17 | -0.12 | -0.15 | 0.00 | 0.01 | 0.04 | 0.53 | 0.55 | 0.49 | 0.02 | 0.01 | 0.04 | 0.444 | 0.587 | 127.98 | 27.1 |
| 22.0 | -0.06 | -0.05 | -0.06 | 0.00 | 0.00 | 0.01 | 0.43 | 0.41 | 0.44 | 0.00 | 0.00 | 0.03 | 0.433 | 0.495 | 110.31 | 24.7 |

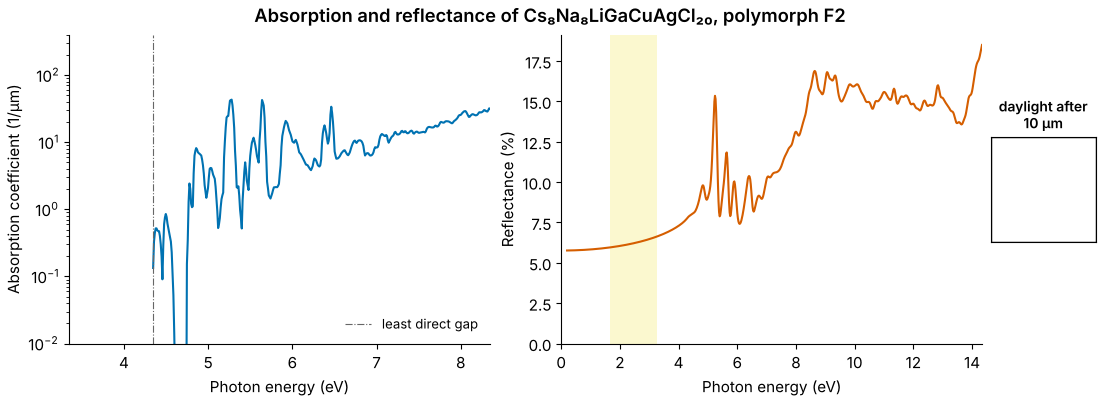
The absorption coefficient of the mean permittivity (left), and the reflectance face on as a mean over polarisations, smoothed by 0.05 eV (middle), moved up by 1.26 eV to HSE06's gap. Yellow marks the visible range. The square is the colour of daylight after 10 µm of the crystal, with no loss to reflection.

Daylight that has passed 10 µm of the crystal has the CIELAB coordinates L* 100, a* 0, b* 0, which is colourless. With no shift it has L* 100, a* 0, b* 0, which is colourless. Daylight and the eye are the CIE's standards, D65 and the observer of 1931. Excitons, which are left out, absorb below the gap, and so could colour it.

These are the most prominent peaks of the mean ε₂ between bands below 14 eV, after smoothing by 0.1 eV. The shares are those of the transitions within 0.25 eV of each, by the shells on which they start and end.

| Energy (eV) | ε₂ | Largest shares |
| --- | --- | --- |
| 5.26 | 0.99 | Cu d → Ga s 14% and Cu d → Cl p 12% |
| 5.62 | 0.73 | Cu d → Ga p 13%, Cu d → Cl p 11% and Cu d → Cs d 8% |
| 5.96 | 0.65 | Cu d → Cs d 10%, Cu d → Cl p 9% and Cu d → Ga p 9% |
| 6.44 | 0.67 | Cu d → Cs d 13% and Cl p → Ga s 8% |
| 10.02 | 3.06 | Cl p → Cs d 39% and Cl p → Cl p 10% |


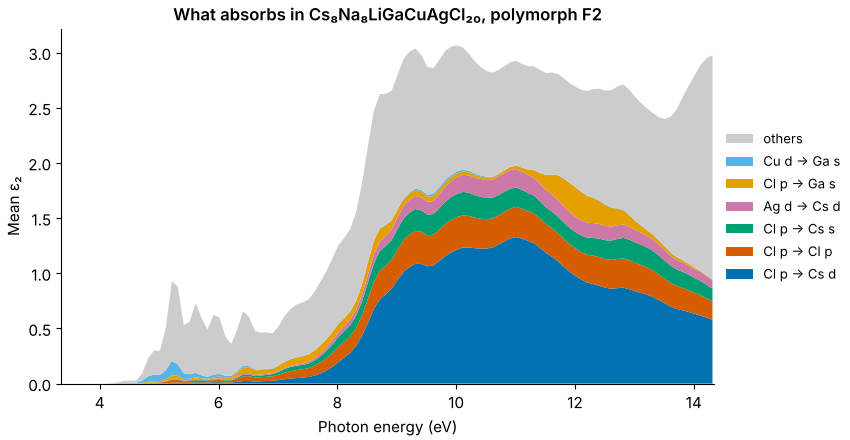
The mean ε₂, moved up by 1.26 eV to HSE06's gap, smoothed by 0.1 eV and split by the shells on which its transitions start and end. The shares are those at the coarser mesh's points, by the states' weights in the atoms' spheres.

#### Energy loss and films

A fast electron loses energy in proportion to −Im(1/ε), which peaks at a plasmon, where ε₁ passes through zero. A peak at which ε₁ stays far from zero comes from transitions between bands, and the main plasmon can lie above the range shown. Local fields, which are left out, move such peaks, and transitions above 30 eV count here only by their static part. The curve is highest near the end of its range, and isn't reliable there, since local fields can damp such a rise strongly and the calculated bands are running out.

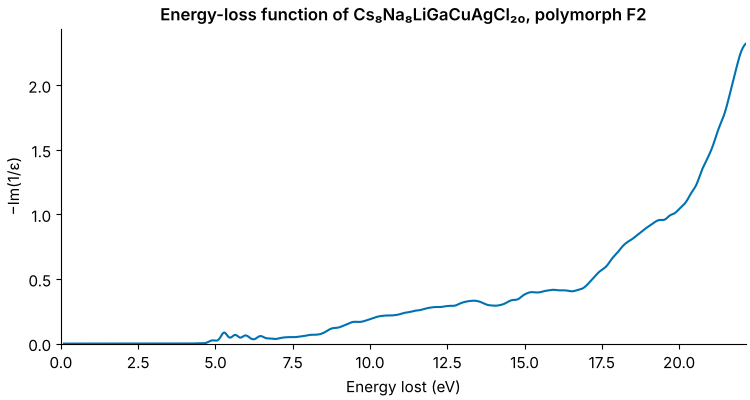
The loss function of the mean permittivity, as fast electrons would see it at small angles, moved up by 1.26 eV to HSE06's gap, smoothed by 0.1 eV.

A free-standing film of thickness d passes the share |(1 − r²) e^(iδ) / (1 − r² e^(2iδ))|² of the light, with r = (√ε − 1)/(√ε + 1) and δ = 2π √ε d/λ. The table gives it in %, for the mean permittivity.

| Wavelength (nm) | 50 nm | 200 nm | 1000 nm |
| --- | --- | --- | --- |
| 193 | 57.1 | 12.1 | 0.0 |
| 248 | 74.9 | 61.0 | 10.1 |
| 355 | 76.2 | 98.2 | 78.2 |
| 405 | 78.3 | 81.6 | 82.5 |
| 486 | 81.9 | 80.6 | 95.0 |
| 589 | 85.9 | 96.2 | 80.7 |
| 656 | 87.9 | 100.0 | 99.8 |
| 1064 | 94.6 | 81.3 | 98.4 |
| 1550 | 97.3 | 80.2 | 97.1 |
| 2500 | 98.9 | 87.8 | 85.1 |

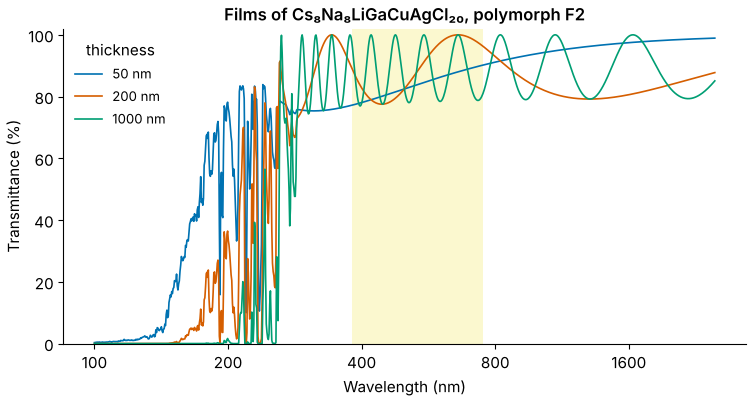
The transmittance of free-standing films of fine grains, with their interference fringes, moved up by 1.26 eV to HSE06's gap. Yellow marks the visible range.

#### Refractive index

Under the gap the principal indices are the roots of the tensor's eigenvalues, and the birefringence is the greatest less the least. The lattice's part, which lowers the index in the infrared, is left out.

| Wavelength (nm) | Least | Middle | Greatest | Mean | Birefringence |
| --- | --- | --- | --- | --- | --- |
| 355 | 1.695 | 1.699 | 1.722 | 1.705 | 0.026 |
| 405 | 1.676 | 1.679 | 1.699 | 1.685 | 0.022 |
| 486 | 1.659 | 1.662 | 1.679 | 1.667 | 0.019 |
| 589 | 1.648 | 1.650 | 1.666 | 1.655 | 0.018 |
| 656 | 1.643 | 1.645 | 1.661 | 1.650 | 0.017 |
| 1064 | 1.632 | 1.634 | 1.649 | 1.638 | 0.016 |
| 1550 | 1.629 | 1.631 | 1.645 | 1.635 | 0.016 |
| 2500 | 1.627 | 1.629 | 1.643 | 1.633 | 0.016 |
| 5000 | 1.626 | 1.628 | 1.642 | 1.632 | 0.016 |

The Abbe number is (n₅₈₉ − 1)/(n₄₈₆ − n₆₅₆) = 0.6546/0.01663 = 39. Infrared phonons and excitons, which are missing, would both lower it.

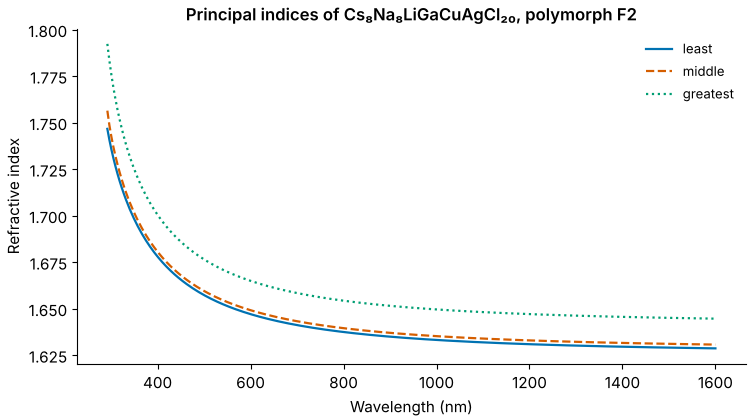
The three principal refractive indices where the crystal doesn't absorb by direct transitions, moved up by 1.26 eV to HSE06's gap. The lattice's part is left out.

Up to 3.26 eV the mean permittivity fits Sellmeier's form n² = 1.8003 + 0.8624 λ²/(λ² − 0.02776), with λ in µm, and misses by 1.1e-04 as a root mean square. From it come the group index, n − λ dn/dλ, and the dispersion of the group velocity, λ³/(2πc²) d²n/dλ². The lattice's part, which turns the dispersion negative in the infrared, is left out.

| Wavelength (nm) | Index | Group index | Dispersion (fs²/mm) |
| --- | --- | --- | --- |
| 405 | 1.685 | 1.810 | 337 |
| 486 | 1.667 | 1.745 | 234 |
| 589 | 1.655 | 1.704 | 171 |
| 656 | 1.650 | 1.688 | 146 |
| 1064 | 1.638 | 1.652 | 79 |
| 1550 | 1.635 | 1.641 | 52 |
| 2500 | 1.633 | 1.635 | 32 |

#### Error bars

Each value was found again from the coarser mesh's spectrum, and with the gap raised by its own error bar. Its error bar is the root of the sum of the two changes' squares. That covers the sampling of the Brillouin zone alone, and not along a₃, where both meshes have the same count. The last column has each value with r²SCAN+rVV10's own gap, and so shows how much it hangs on the functional. Neither covers excitons, local fields or the lattice's motion.

|  | Finer mesh | Coarser mesh | Gap raised by its error bar | ± | With no shift |
| --- | --- | --- | --- | --- | --- |
| Mean electronic permittivity after the shift | 2.663 | 2.654 | 2.658 | 0.010 | 2.884 |
| Least principal permittivity | 2.643 | 2.635 | 2.639 | 0.009 | 2.860 |
| Greatest principal permittivity | 2.695 | 2.685 | 2.690 | 0.010 | 2.926 |
| Mean index at 589 nm | 1.6546 | 1.6517 | 1.6530 | 0.0033 | 1.7374 |
| Birefringence at 589 nm without local fields | 0.0180 | 0.0178 | 0.0179 | 0.0002 | 0.0260 |
| Abbe number | 39.4 | 39.4 | 39.7 | 0.4 | 23.1 |
| Energy at which absorption first reaches 1 per µm (eV) | 4.765 | 4.769 | 4.795 | 0.030 | 3.506 |
| Absorption 0.5 eV above the least direct gap (1/µm) | 7.34 | 6.40 | 7.65 | 0.99 | 6.18 |
| Absorption 1 eV above the least direct gap (1/µm) | 2.07 | 1.73 | 1.98 | 0.35 | 1.23 |
| Reflectance at 589 nm (%) | 6.08 | 6.04 | 6.06 | 0.05 | 7.26 |

The error bar of HSE06's gaps is the 0.0299 eV between its two meshes, and covers the mesh alone.

#### Limits

The shift rests on HSE06. Another hybrid can give another gap, which the error bars don't cover.

Local fields differ between the axes, so they can change the birefringence by far more than its error bar here. A self-consistent response to a field includes them, and this spectrum doesn't.



Further known sources of error: the limited number of empty bands.

## The gap against temperature of Cs8Na8LiGaCuAgCl20 in polymorph F2

Structure: F1-1 (P1), 40 atoms, which stands for 95% of the polymorph's weight at 300 K; these results are for that ordering alone

Atoms move even at 0 K, and that moves the band edges. The shift is found here by freezing the motion. In a supercell every phonon is given its root mean square amplitude at a temperature, with a random sign, and DFT gives the levels of that one arrangement. Each pattern of signs is calculated forward and reversed, which cancels every term that is odd in the displacements, and several patterns show how much is left of the cross terms between modes. The same signs serve at every temperature. Freezing the atoms is sound between levels that lie far more than a phonon's energy apart, and is rough for closer ones.

The levels are from VASP with r²SCAN+rVV10 at a cutoff of 500 eV. The density is summed at the one wave vector (¼, ¼, ¼) of the supercell, which can split degenerate levels a little, and the wave vectors of the band edges are added with no weight. The weighted point alone sets the Fermi level, so the occupations that VASP prints at the others mean nothing, and the edges are found by counting bands. Only differences from the same supercell at rest are used. A single edge's shift is measured from the cell's mean electrostatic potential, and only the gap's is free of that reference.

### The supercells and their phonons

A displaced supercell samples only the phonons whose waves fit it, so it should be wide in every direction. Among the multiples of the cell of its size, the roundest was taken, and a smaller one to show how much the size matters.

| Supercell | Atoms | Rows, in the cell's vectors | Lengths (Å) | Volume (Å³) |
| --- | --- | --- | --- | --- |
| Main | 80 | 1 1 0; 1 0 1; 1 −1 0 | 13.55, 13.73, 13.96 | 2317 |
| Small | 40 | 1 0 0; 0 1 0; 0 0 1 | 9.19, 10.24, 13.17 | 1159 |

The phonons come from PET-MAD, a potential learned from r²SCAN, which is the one meant here unless another is named, by displacements of 0.02 Å at DFT's lattice. Its atoms were first relaxed, and moved by at most 0.075 Å. The modes are then laid on DFT's own positions. The main supercell has 237 modes besides the translations, all real. Their frequencies in THz are:

```
0.41 0.72 0.74 0.78 0.82 0.86 0.98 1.00 1.04 1.05 1.09 1.11 1.15 1.18 1.21 1.23
1.26 1.28 1.29 1.34 1.34 1.38 1.38 1.40 1.40 1.45 1.47 1.48 1.48 1.51 1.55 1.58
1.58 1.63 1.63 1.63 1.65 1.67 1.68 1.70 1.71 1.72 1.75 1.77 1.80 1.82 1.85 1.87
1.88 1.89 1.89 1.92 1.93 1.95 1.98 2.02 2.03 2.07 2.08 2.09 2.12 2.13 2.17 2.19
2.21 2.23 2.23 2.29 2.31 2.34 2.38 2.40 2.42 2.46 2.48 2.52 2.53 2.54 2.58 2.62
2.62 2.68 2.69 2.73 2.74 2.75 2.75 2.79 2.80 2.84 2.86 2.88 2.89 2.91 2.91 2.96
2.99 3.00 3.02 3.05 3.05 3.11 3.11 3.13 3.15 3.17 3.18 3.19 3.22 3.26 3.28 3.28
3.29 3.33 3.34 3.40 3.42 3.43 3.44 3.50 3.51 3.53 3.57 3.59 3.62 3.64 3.67 3.68
3.72 3.75 3.78 3.79 3.81 3.83 3.84 3.91 3.92 3.95 3.96 3.98 3.98 4.02 4.03 4.06
4.13 4.13 4.22 4.24 4.29 4.30 4.31 4.36 4.37 4.45 4.45 4.50 4.52 4.53 4.54 4.55
4.59 4.63 4.64 4.67 4.72 4.80 4.81 4.84 4.85 4.87 4.88 4.94 4.94 4.98 4.99 5.01
5.04 5.05 5.09 5.11 5.11 5.19 5.23 5.25 5.28 5.29 5.36 5.42 5.44 5.46 5.54 5.63
5.68 5.70 5.77 5.78 5.80 5.82 5.87 5.92 5.93 6.02 6.03 6.04 6.11 6.15 6.19 6.22
6.28 6.28 6.39 6.42 6.52 6.56 6.59 6.75 6.84 6.85 6.86 7.04 7.08 7.14 7.20 7.47
7.54 7.66 7.67 8.47 8.55 8.61 8.64 9.34 9.50 11.26 11.30 12.13 12.15
```

A mode of angular frequency ω has the mean square amplitude σ² = (ħ/2ω) coth(ħω/2kT), in coordinates weighted by the square root of the mass. Summed over the modes, that gives each element's root mean square displacement along one axis, in pm:

| T (K) | Li | Na | Cl | Cu | Ga | Ag | Cs |
| --- | --- | --- | --- | --- | --- | --- | --- |
| 0 | 9.4 | 7.6 | 6.6 | 6.2 | 5.2 | 5.2 | 4.9 |
| 75 | 10.9 | 9.3 | 8.7 | 9.5 | 7.5 | 8.5 | 8.0 |
| 150 | 13.1 | 12.0 | 11.5 | 13.0 | 10.2 | 11.8 | 11.1 |
| 300 | 17.2 | 16.5 | 15.9 | 18.3 | 14.2 | 16.6 | 15.6 |
| 600 | 23.8 | 23.2 | 22.3 | 25.8 | 20.1 | 23.4 | 21.9 |

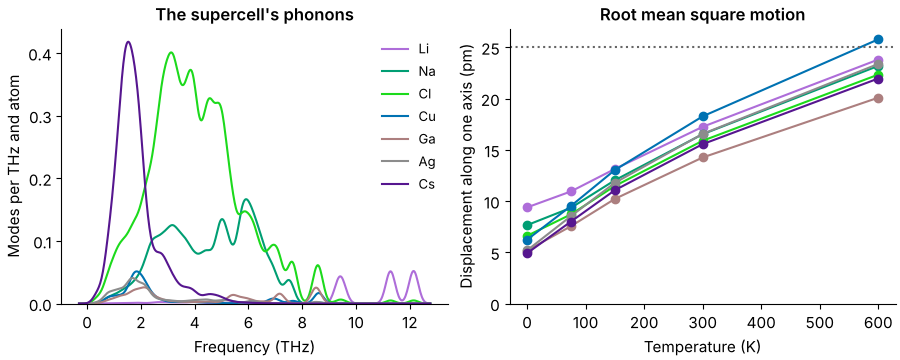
The phonons from which the supercell of 80 atoms is displaced, divided among the elements by their shares of each mode's kinetic energy (left), and each element's harmonic motion (right). Temperatures at which any element passes the dotted line aren't used.

Harmonic motion is taken as a guide only up to 25 pm, and the supercells are displaced as at 0, 150 and 300 K.

### The main supercell, of 80 atoms

At rest its 628 electrons fill 314 bands. VASP's settings, its cycles and its levels round the gap were:

```
ENCUT = 500
EDIFF = 2.4e-05
NBANDS = 386
ISMEAR = 0
SIGMA = 0.02
METAGGA = R2SCAN
LUSE_VDW = True
BPARAM = 11.95
CPARAM = 0.0093
ISYM = -1
```

```
       N       E                     dE             d eps       ncg     rms          rms(c)
DAV:   1    -0.948404585923E+03   -0.94840E+03   -0.15596E+01  2820   0.106E+01    0.750E+00
DAV:   2    -0.948372772279E+03    0.31814E-01   -0.11375E+00  3735   0.463E+00    0.548E+00
DAV:   3    -0.948370992915E+03    0.17794E-02   -0.26050E-01  3810   0.212E+00    0.329E+00
DAV:   4    -0.948371602522E+03   -0.60961E-03   -0.18242E-01  4080   0.158E+00    0.192E+00
DAV:   5    -0.948365963615E+03    0.56389E-02   -0.65799E-02  4065   0.946E-01    0.210E+00
DAV:   6    -0.948366934919E+03   -0.97130E-03   -0.53470E-03  3075   0.142E-01    0.272E+00
DAV:   7    -0.948364887599E+03    0.20473E-02   -0.86392E-03  3810   0.355E-01    0.125E+00
DAV:   8    -0.948364329768E+03    0.55783E-03   -0.22995E-03  3750   0.187E-01    0.999E-01
DAV:   9    -0.948364021879E+03    0.30789E-03   -0.44226E-04  3465   0.480E-02    0.807E-01
DAV:  10    -0.948363590130E+03    0.43175E-03   -0.71182E-05  2295   0.323E-02    0.373E-01
DAV:  11    -0.948363531653E+03    0.58478E-04   -0.24021E-04  3300   0.783E-02    0.321E-01
DAV:  12    -0.948363526359E+03    0.52936E-05   -0.52104E-05  2160   0.157E-02
   1 F= -.94836353E+03 E0= -.94836353E+03  d E =-.908862E-11
```

```
 k-point     2 :      -0.3334    0.3333    0.0000
  band No.  band energies     occupation
    309       1.1426      2.00000
    310       1.1590      2.00000
    311       1.5101      2.00000
    312       1.5145      2.00000
    313       1.6377      2.00000
    314       1.6393      2.00000
    315       4.7340      0.00000
    316       4.7966      0.00000
    317       5.1450      0.00000
    318       5.1524      0.00000
    319       5.4064      0.00000
    320       5.4637      0.00000
 k-point     3 :       0.0000   -0.3333    0.3334
  band No.  band energies     occupation
    309       1.1425      2.00000
    310       1.1581      2.00000
    311       1.5103      2.00000
    312       1.5144      2.00000
    313       1.6376      2.00000
    314       1.6391      2.00000
    315       4.7159      0.00000
    316       4.7904      0.00000
    317       5.1249      0.00000
    318       5.1556      0.00000
    319       5.4211      0.00000
    320       5.5037      0.00000
```

In the supercell's zone the valence edge lies at (−0.333, 0.333, 0), and the conduction edge at (0, −0.333, 0.333). The gap at rest is 4.7159 − 1.6393 = 3.0766 eV, the energy is −948.3635 eV, and the root mean square force 0.010 eV/Å.

Vibrations mix levels that are closer than a phonon's energy, which here reaches 50 meV. So each edge is followed as the mean of a group of levels, cut off at the widest spacing that starts within 50 meV of the edge and ends beyond 35 meV. That is the mean of 2 levels within 0.002 eV for the valence edge, at 1.6385 eV, and one level for the conduction edge, at 4.7159 eV. Their separation at rest is 3.0774 eV, and its change is taken as the gap's shift.

#### Main supercell at 0 K

Pattern 1, forward: 14 cycles, energy −947.4344 eV, root mean square force 0.161 eV/Å.

```
 k-point     2 :      -0.3334    0.3333    0.0000
  band No.  band energies     occupation
    309       1.1169      2.00000
    310       1.1377      2.00000
    311       1.4570      2.00000
    312       1.5301      2.00000
    313       1.5352      2.00000
    314       1.6748      2.00000
    315       4.6301      0.00000
    316       4.8128      0.00000
    317       5.0170      0.00000
    318       5.0992      0.00000
    319       5.3466      0.00000
    320       5.4417      0.00000
 k-point     3 :       0.0000   -0.3333    0.3334
  band No.  band energies     occupation
    309       1.1166      2.00000
    310       1.1371      2.00000
    311       1.4568      2.00000
    312       1.5306      2.00000
    313       1.5346      2.00000
    314       1.6746      2.00000
    315       4.6204      0.00000
    316       4.7991      0.00000
    317       5.0069      0.00000
    318       5.0901      0.00000
    319       5.3686      0.00000
    320       5.4702      0.00000
```

Pattern 1, reversed: 20 cycles, energy −947.3895 eV, root mean square force 0.178 eV/Å.

```
 k-point     2 :      -0.3334    0.3333    0.0000
  band No.  band energies     occupation
    309       1.1582      2.00000
    310       1.1914      2.00000
    311       1.4802      2.00000
    312       1.5490      2.00000
    313       1.5939      2.00000
    314       1.7385      2.00000
    315       4.6680      0.00000
    316       4.8658      0.00000
    317       5.1838      0.00000
    318       5.2406      0.00000
    319       5.4512      0.00000
    320       5.4689      0.00000
 k-point     3 :       0.0000   -0.3333    0.3334
  band No.  band energies     occupation
    309       1.1579      2.00000
    310       1.1907      2.00000
    311       1.4802      2.00000
    312       1.5493      2.00000
    313       1.5936      2.00000
    314       1.7386      2.00000
    315       4.6568      0.00000
    316       4.8485      0.00000
    317       5.1730      0.00000
    318       5.2468      0.00000
    319       5.4652      0.00000
    320       5.5124      0.00000
```

Pattern 2, forward: 32 cycles, energy −947.4168 eV, root mean square force 0.184 eV/Å.

```
 k-point     2 :      -0.3334    0.3333    0.0000
  band No.  band energies     occupation
    309       1.0682      2.00000
    310       1.1692      2.00000
    311       1.3151      2.00000
    312       1.4570      2.00000
    313       1.5110      2.00000
    314       1.6256      2.00000
    315       4.6830      0.00000
    316       4.7282      0.00000
    317       5.1702      0.00000
    318       5.2061      0.00000
    319       5.4419      0.00000
    320       5.5679      0.00000
 k-point     3 :       0.0000   -0.3333    0.3334
  band No.  band energies     occupation
    309       1.0675      2.00000
    310       1.1683      2.00000
    311       1.3151      2.00000
    312       1.4563      2.00000
    313       1.5108      2.00000
    314       1.6252      2.00000
    315       4.6697      0.00000
    316       4.7216      0.00000
    317       5.1610      0.00000
    318       5.1759      0.00000
    319       5.4723      0.00000
    320       5.6273      0.00000
```

Pattern 2, reversed: 14 cycles, energy −947.4237 eV, root mean square force 0.178 eV/Å.

```
 k-point     2 :      -0.3334    0.3333    0.0000
  band No.  band energies     occupation
    309       1.1780      2.00000
    310       1.2553      2.00000
    311       1.5125      2.00000
    312       1.6508      2.00000
    313       1.6549      2.00000
    314       1.7679      2.00000
    315       4.6869      0.00000
    316       4.7789      0.00000
    317       5.0714      0.00000
    318       5.1156      0.00000
    319       5.2779      0.00000
    320       5.4274      0.00000
 k-point     3 :       0.0000   -0.3333    0.3334
  band No.  band energies     occupation
    309       1.1775      2.00000
    310       1.2550      2.00000
    311       1.5126      2.00000
    312       1.6520      2.00000
    313       1.6539      2.00000
    314       1.7682      2.00000
    315       4.6707      0.00000
    316       4.7724      0.00000
    317       5.0537      0.00000
    318       5.1248      0.00000
    319       5.2935      0.00000
    320       5.4573      0.00000
```

Pattern 3, forward: 17 cycles, energy −947.4096 eV, root mean square force 0.184 eV/Å.

```
 k-point     2 :      -0.3334    0.3333    0.0000
  band No.  band energies     occupation
    309       1.2130      2.00000
    310       1.2364      2.00000
    311       1.5281      2.00000
    312       1.5984      2.00000
    313       1.6346      2.00000
    314       1.7606      2.00000
    315       4.6562      0.00000
    316       4.8111      0.00000
    317       5.0955      0.00000
    318       5.2583      0.00000
    319       5.3813      0.00000
    320       5.4592      0.00000
 k-point     3 :       0.0000   -0.3333    0.3334
  band No.  band energies     occupation
    309       1.2130      2.00000
    310       1.2353      2.00000
    311       1.5282      2.00000
    312       1.5982      2.00000
    313       1.6345      2.00000
    314       1.7606      2.00000
    315       4.6442      0.00000
    316       4.8014      0.00000
    317       5.0892      0.00000
    318       5.2705      0.00000
    319       5.3601      0.00000
    320       5.5014      0.00000
```

Pattern 3, reversed: 20 cycles, energy −947.4009 eV, root mean square force 0.184 eV/Å.

```
 k-point     2 :      -0.3334    0.3333    0.0000
  band No.  band energies     occupation
    309       1.1056      2.00000
    310       1.1611      2.00000
    311       1.3824      2.00000
    312       1.4883      2.00000
    313       1.5215      2.00000
    314       1.6784      2.00000
    315       4.6629      0.00000
    316       4.7249      0.00000
    317       4.8881      0.00000
    318       5.2236      0.00000
    319       5.4041      0.00000
    320       5.5716      0.00000
 k-point     3 :       0.0000   -0.3333    0.3334
  band No.  band energies     occupation
    309       1.1054      2.00000
    310       1.1613      2.00000
    311       1.3822      2.00000
    312       1.4885      2.00000
    313       1.5209      2.00000
    314       1.6783      2.00000
    315       4.6470      0.00000
    316       4.7181      0.00000
    317       4.8890      0.00000
    318       5.1999      0.00000
    319       5.4184      0.00000
    320       5.6508      0.00000
```

| Pattern | Separation, forward (eV) | Reversed (eV) | Their mean (eV) | Less that at rest (meV) | Valence edge's shift (meV) | Conduction edge's shift (meV) |
| --- | --- | --- | --- | --- | --- | --- |
| 1 | 3.0154 | 2.9906 | 3.0030 | −74.4 | −2.9 | −77.3 |
| 2 | 3.1014 | 2.9593 | 3.0303 | −47.1 | +1.3 | −45.7 |
| 3 | 2.9466 | 3.0471 | 2.9968 | −80.6 | +10.3 | −70.3 |

The mean shift of the gap is −67.3 meV, with a standard error of 10.3 meV over the 3 patterns.

#### Main supercell at 150 K

Pattern 1, forward: 19 cycles, energy −946.5933 eV, root mean square force 0.201 eV/Å.

```
 k-point     2 :      -0.3334    0.3333    0.0000
  band No.  band energies     occupation
    309       1.1562      2.00000
    310       1.2572      2.00000
    311       1.4961      2.00000
    312       1.5465      2.00000
    313       1.5929      2.00000
    314       1.6693      2.00000
    315       4.5743      0.00000
    316       4.8546      0.00000
    317       5.0007      0.00000
    318       5.0313      0.00000
    319       5.3232      0.00000
    320       5.4500      0.00000
 k-point     3 :       0.0000   -0.3333    0.3334
  band No.  band energies     occupation
    309       1.1557      2.00000
    310       1.2565      2.00000
    311       1.4962      2.00000
    312       1.5458      2.00000
    313       1.5930      2.00000
    314       1.6691      2.00000
    315       4.5660      0.00000
    316       4.8405      0.00000
    317       4.9845      0.00000
    318       5.0318      0.00000
    319       5.3484      0.00000
    320       5.4751      0.00000
```

Pattern 1, reversed: 17 cycles, energy −946.4248 eV, root mean square force 0.234 eV/Å.

```
 k-point     2 :      -0.3334    0.3333    0.0000
  band No.  band energies     occupation
    309       1.0863      2.00000
    310       1.2333      2.00000
    311       1.4356      2.00000
    312       1.5162      2.00000
    313       1.6212      2.00000
    314       1.6831      2.00000
    315       4.5453      0.00000
    316       4.9082      0.00000
    317       5.2139      0.00000
    318       5.2349      0.00000
    319       5.4304      0.00000
    320       5.4607      0.00000
 k-point     3 :       0.0000   -0.3333    0.3334
  band No.  band energies     occupation
    309       1.0858      2.00000
    310       1.2328      2.00000
    311       1.4357      2.00000
    312       1.5163      2.00000
    313       1.6211      2.00000
    314       1.6834      2.00000
    315       4.5376      0.00000
    316       4.8847      0.00000
    317       5.1929      0.00000
    318       5.2522      0.00000
    319       5.4551      0.00000
    320       5.5005      0.00000
```

Pattern 2, forward: 16 cycles, energy −946.5658 eV, root mean square force 0.225 eV/Å.

```
 k-point     2 :      -0.3334    0.3333    0.0000
  band No.  band energies     occupation
    309       1.0425      2.00000
    310       1.1634      2.00000
    311       1.2499      2.00000
    312       1.4238      2.00000
    313       1.5033      2.00000
    314       1.6215      2.00000
    315       4.6212      0.00000
    316       4.6620      0.00000
    317       5.1415      0.00000
    318       5.1822      0.00000
    319       5.4456      0.00000
    320       5.5812      0.00000
 k-point     3 :       0.0000   -0.3333    0.3334
  band No.  band energies     occupation
    309       1.0403      2.00000
    310       1.1622      2.00000
    311       1.2500      2.00000
    312       1.4231      2.00000
    313       1.5032      2.00000
    314       1.6209      2.00000
    315       4.6093      0.00000
    316       4.6545      0.00000
    317       5.1201      0.00000
    318       5.1593      0.00000
    319       5.4814      0.00000
    320       5.6454      0.00000
```

Pattern 2, reversed: 13 cycles, energy −946.5789 eV, root mean square force 0.219 eV/Å.

```
 k-point     2 :      -0.3334    0.3333    0.0000
  band No.  band energies     occupation
    309       1.2630      2.00000
    310       1.3517      2.00000
    311       1.5507      2.00000
    312       1.6787      2.00000
    313       1.7346      2.00000
    314       1.8234      2.00000
    315       4.6566      0.00000
    316       4.7414      0.00000
    317       5.0431      0.00000
    318       5.0984      0.00000
    319       5.2707      0.00000
    320       5.4126      0.00000
 k-point     3 :       0.0000   -0.3333    0.3334
  band No.  band energies     occupation
    309       1.2627      2.00000
    310       1.3515      2.00000
    311       1.5508      2.00000
    312       1.6788      2.00000
    313       1.7345      2.00000
    314       1.8238      2.00000
    315       4.6402      0.00000
    316       4.7400      0.00000
    317       5.0170      0.00000
    318       5.1147      0.00000
    319       5.2856      0.00000
    320       5.4409      0.00000
```

Pattern 3, forward: 15 cycles, energy −946.5271 eV, root mean square force 0.235 eV/Å.

```
 k-point     2 :      -0.3334    0.3333    0.0000
  band No.  band energies     occupation
    309       1.2860      2.00000
    310       1.3076      2.00000
    311       1.5681      2.00000
    312       1.6000      2.00000
    313       1.6762      2.00000
    314       1.8136      2.00000
    315       4.5579      0.00000
    316       4.8026      0.00000
    317       5.0534      0.00000
    318       5.1975      0.00000
    319       5.4203      0.00000
    320       5.4444      0.00000
 k-point     3 :       0.0000   -0.3333    0.3334
  band No.  band energies     occupation
    309       1.2860      2.00000
    310       1.3073      2.00000
    311       1.5682      2.00000
    312       1.5997      2.00000
    313       1.6761      2.00000
    314       1.8137      2.00000
    315       4.5512      0.00000
    316       4.7904      0.00000
    317       5.0473      0.00000
    318       5.2059      0.00000
    319       5.4137      0.00000
    320       5.4619      0.00000
```

Pattern 3, reversed: 15 cycles, energy −946.4849 eV, root mean square force 0.231 eV/Å.

```
 k-point     2 :      -0.3334    0.3333    0.0000
  band No.  band energies     occupation
    309       1.0867      2.00000
    310       1.1833      2.00000
    311       1.3543      2.00000
    312       1.4507      2.00000
    313       1.4756      2.00000
    314       1.6845      2.00000
    315       4.6170      0.00000
    316       4.6623      0.00000
    317       4.8093      0.00000
    318       5.2787      0.00000
    319       5.3879      0.00000
    320       5.5764      0.00000
 k-point     3 :       0.0000   -0.3333    0.3334
  band No.  band energies     occupation
    309       1.0861      2.00000
    310       1.1846      2.00000
    311       1.3539      2.00000
    312       1.4510      2.00000
    313       1.4746      2.00000
    314       1.6843      2.00000
    315       4.5931      0.00000
    316       4.6679      0.00000
    317       4.8087      0.00000
    318       5.2447      0.00000
    319       5.4030      0.00000
    320       5.6756      0.00000
```

| Pattern | Separation, forward (eV) | Reversed (eV) | Their mean (eV) | Less that at rest (meV) | Valence edge's shift (meV) | Conduction edge's shift (meV) |
| --- | --- | --- | --- | --- | --- | --- |
| 1 | 2.9349 | 2.8855 | 2.9102 | −167.2 | +3.1 | −164.1 |
| 2 | 3.0469 | 2.8612 | 2.9541 | −123.4 | +32.2 | −91.1 |
| 3 | 2.8063 | 3.0130 | 2.9097 | −167.7 | +24.0 | −143.8 |

The mean shift of the gap is −152.8 meV, with a standard error of 14.7 meV over the 3 patterns.

#### Main supercell at 300 K

Pattern 1, forward: 14 cycles, energy −945.0527 eV, root mean square force 0.286 eV/Å.

```
 k-point     2 :      -0.3334    0.3333    0.0000
  band No.  band energies     occupation
    309       1.2100      2.00000
    310       1.3744      2.00000
    311       1.4865      2.00000
    312       1.5576      2.00000
    313       1.6185      2.00000
    314       1.6811      2.00000
    315       4.5115      0.00000
    316       4.8247      0.00000
    317       4.9378      0.00000
    318       4.9781      0.00000
    319       5.2927      0.00000
    320       5.4572      0.00000
 k-point     3 :       0.0000   -0.3333    0.3334
  band No.  band energies     occupation
    309       1.2099      2.00000
    310       1.3736      2.00000
    311       1.4867      2.00000
    312       1.5568      2.00000
    313       1.6182      2.00000
    314       1.6809      2.00000
    315       4.5046      0.00000
    316       4.8131      0.00000
    317       4.9233      0.00000
    318       4.9773      0.00000
    319       5.3203      0.00000
    320       5.4812      0.00000
```

Pattern 1, reversed: 12 cycles, energy −944.6055 eV, root mean square force 0.349 eV/Å.

```
 k-point     2 :      -0.3334    0.3333    0.0000
  band No.  band energies     occupation
    309       1.1062      2.00000
    310       1.2631      2.00000
    311       1.3756      2.00000
    312       1.5251      2.00000
    313       1.6325      2.00000
    314       1.6729      2.00000
    315       4.4450      0.00000
    316       4.9340      0.00000
    317       5.2032      0.00000
    318       5.2524      0.00000
    319       5.4068      0.00000
    320       5.4527      0.00000
 k-point     3 :       0.0000   -0.3333    0.3334
  band No.  band energies     occupation
    309       1.1047      2.00000
    310       1.2628      2.00000
    311       1.3755      2.00000
    312       1.5253      2.00000
    313       1.6324      2.00000
    314       1.6734      2.00000
    315       4.4392      0.00000
    316       4.9042      0.00000
    317       5.1903      0.00000
    318       5.2700      0.00000
    319       5.4453      0.00000
    320       5.4833      0.00000
```

Pattern 2, forward: 17 cycles, energy −945.0621 eV, root mean square force 0.308 eV/Å.

```
 k-point     2 :      -0.3334    0.3333    0.0000
  band No.  band energies     occupation
    309       1.0326      2.00000
    310       1.1460      2.00000
    311       1.1714      2.00000
    312       1.3602      2.00000
    313       1.4927      2.00000
    314       1.6111      2.00000
    315       4.5509      0.00000
    316       4.5880      0.00000
    317       5.1067      0.00000
    318       5.1793      0.00000
    319       5.4506      0.00000
    320       5.5806      0.00000
 k-point     3 :       0.0000   -0.3333    0.3334
  band No.  band energies     occupation
    309       1.0308      2.00000
    310       1.1452      2.00000
    311       1.1710      2.00000
    312       1.3593      2.00000
    313       1.4925      2.00000
    314       1.6105      2.00000
    315       4.5423      0.00000
    316       4.5783      0.00000
    317       5.0789      0.00000
    318       5.1590      0.00000
    319       5.4856      0.00000
    320       5.6438      0.00000
```

Pattern 2, reversed: 17 cycles, energy −945.0896 eV, root mean square force 0.297 eV/Å.

```
 k-point     2 :      -0.3334    0.3333    0.0000
  band No.  band energies     occupation
    309       1.3499      2.00000
    310       1.4535      2.00000
    311       1.5696      2.00000
    312       1.6951      2.00000
    313       1.8011      2.00000
    314       1.8886      2.00000
    315       4.5762      0.00000
    316       4.6605      0.00000
    317       4.9759      0.00000
    318       5.0657      0.00000
    319       5.2632      0.00000
    320       5.3954      0.00000
 k-point     3 :       0.0000   -0.3333    0.3334
  band No.  band energies     occupation
    309       1.3503      2.00000
    310       1.4535      2.00000
    311       1.5696      2.00000
    312       1.6952      2.00000
    313       1.8010      2.00000
    314       1.8890      2.00000
    315       4.5614      0.00000
    316       4.6635      0.00000
    317       4.9446      0.00000
    318       5.0844      0.00000
    319       5.2756      0.00000
    320       5.4256      0.00000
```

Pattern 3, forward: 14 cycles, energy −944.9539 eV, root mean square force 0.328 eV/Å.

```
 k-point     2 :      -0.3334    0.3333    0.0000
  band No.  band energies     occupation
    309       1.3777      2.00000
    310       1.3990      2.00000
    311       1.5912      2.00000
    312       1.5960      2.00000
    313       1.7266      2.00000
    314       1.8739      2.00000
    315       4.4188      0.00000
    316       4.7998      0.00000
    317       5.0010      0.00000
    318       5.1310      0.00000
    319       5.3769      0.00000
    320       5.5009      0.00000
 k-point     3 :       0.0000   -0.3333    0.3334
  band No.  band energies     occupation
    309       1.3774      2.00000
    310       1.3997      2.00000
    311       1.5915      2.00000
    312       1.5956      2.00000
    313       1.7264      2.00000
    314       1.8742      2.00000
    315       4.4158      0.00000
    316       4.7820      0.00000
    317       4.9977      0.00000
    318       5.1401      0.00000
    319       5.4080      0.00000
    320       5.4716      0.00000
```

Pattern 3, reversed: 15 cycles, energy −944.7871 eV, root mean square force 0.333 eV/Å.

```
 k-point     2 :      -0.3334    0.3333    0.0000
  band No.  band energies     occupation
    309       1.0734      2.00000
    310       1.1764      2.00000
    311       1.3330      2.00000
    312       1.4215      2.00000
    313       1.4338      2.00000
    314       1.7034      2.00000
    315       4.5296      0.00000
    316       4.5763      0.00000
    317       4.7443      0.00000
    318       5.3125      0.00000
    319       5.3779      0.00000
    320       5.5609      0.00000
 k-point     3 :       0.0000   -0.3333    0.3334
  band No.  band energies     occupation
    309       1.0727      2.00000
    310       1.1784      2.00000
    311       1.3325      2.00000
    312       1.4223      2.00000
    313       1.4317      2.00000
    314       1.7032      2.00000
    315       4.5058      0.00000
    316       4.5878      0.00000
    317       4.7409      0.00000
    318       5.2703      0.00000
    319       5.3911      0.00000
    320       5.6619      0.00000
```

| Pattern | Separation, forward (eV) | Reversed (eV) | Their mean (eV) | Less that at rest (meV) | Valence edge's shift (meV) | Conduction edge's shift (meV) |
| --- | --- | --- | --- | --- | --- | --- |
| 1 | 2.8548 | 2.7865 | 2.8206 | −256.8 | +12.8 | −244.0 |
| 2 | 2.9904 | 2.7165 | 2.8535 | −223.9 | +59.9 | −164.1 |
| 3 | 2.6155 | 2.9372 | 2.7764 | −301.0 | +45.9 | −255.1 |

The mean shift of the gap is −260.6 meV, with a standard error of 22.3 meV over the 3 patterns.

### The small supercell, of 40 atoms

At rest its 314 electrons fill 157 bands. VASP's settings, its cycles and its levels round the gap were:

```
ENCUT = 500
EDIFF = 1.2e-05
NBANDS = 193
ISMEAR = 0
SIGMA = 0.02
METAGGA = R2SCAN
LUSE_VDW = True
BPARAM = 11.95
CPARAM = 0.0093
ISYM = -1
```

```
       N       E                     dE             d eps       ncg     rms          rms(c)
DAV:   1    -0.474584034267E+03   -0.47458E+03   -0.12100E+01  1710   0.175E+01    0.844E+00
DAV:   2    -0.474212197179E+03    0.37184E+00   -0.48453E+00  1530   0.203E+01    0.515E+00
DAV:   3    -0.474179705539E+03    0.32492E-01   -0.10950E+00  1875   0.417E+00    0.308E+00
DAV:   4    -0.474180829551E+03   -0.11240E-02   -0.10728E-01  1815   0.115E+00    0.227E+00
DAV:   5    -0.474181322771E+03   -0.49322E-03   -0.54478E-02  1950   0.106E+00    0.141E+00
DAV:   6    -0.474182204144E+03   -0.88137E-03   -0.62658E-02  1680   0.116E+00    0.749E-01
DAV:   7    -0.474177999463E+03    0.42047E-02   -0.24617E-02  1455   0.867E-01    0.109E-01
DAV:   8    -0.474178443286E+03   -0.44382E-03   -0.29463E-03  1605   0.181E-01    0.379E-01
DAV:   9    -0.474178503082E+03   -0.59796E-04   -0.22969E-04  1485   0.349E-02    0.452E-01
DAV:  10    -0.474178517729E+03   -0.14647E-04   -0.23153E-05  1185   0.270E-02    0.504E-01
DAV:  11    -0.474178522589E+03   -0.48606E-05   -0.52157E-06   960   0.123E-02    0.521E-01
DAV:  12    -0.474178390580E+03    0.13201E-03   -0.48644E-04  1860   0.112E-01    0.271E-01
DAV:  13    -0.474178353982E+03    0.36598E-04   -0.21236E-04  1320   0.324E-02    0.232E-01
DAV:  14    -0.474178309250E+03    0.44732E-04   -0.13378E-05   990   0.166E-02    0.200E-01
DAV:  15    -0.474178235783E+03    0.73468E-04   -0.11630E-04  1470   0.297E-02    0.129E-01
DAV:  16    -0.474178206804E+03    0.28979E-04   -0.29379E-05  1080   0.194E-02    0.809E-02
DAV:  17    -0.474178195186E+03    0.11618E-04   -0.12470E-05   810   0.153E-02
   1 F= -.47417820E+03 E0= -.47417820E+03  d E =-.130025-146
```

```
 k-point     2 :       0.3333    0.3333    0.0000
  band No.  band energies     occupation
    152       0.7818      2.00000
    153       0.9803      2.00000
    154       1.0661      2.00000
    155       1.1590      2.00000
    156       1.5147      2.00000
    157       1.6398      2.00000
    158       4.7341      0.00000
    159       5.1463      0.00000
    160       5.4075      0.00000
    161       5.9161      0.00000
    162       6.2149      0.00000
    163       6.3126      0.00000
 k-point     3 :      -0.3333    0.3333    0.0000
  band No.  band energies     occupation
    152       0.7817      2.00000
    153       0.9822      2.00000
    154       1.0656      2.00000
    155       1.1582      2.00000
    156       1.5146      2.00000
    157       1.6396      2.00000
    158       4.7160      0.00000
    159       5.1569      0.00000
    160       5.4222      0.00000
    161       5.8789      0.00000
    162       6.1398      0.00000
    163       6.2893      0.00000
```

In the supercell's zone the valence edge lies at (0.333, 0.333, 0), and the conduction edge at (−0.333, 0.333, 0). The gap at rest is 4.7160 − 1.6398 = 3.0762 eV, the energy is −474.1782 eV, and the root mean square force 0.008 eV/Å.

Vibrations mix levels that are closer than a phonon's energy, which here reaches 50 meV. So each edge is followed as the mean of a group of levels, cut off at the widest spacing that starts within 50 meV of the edge and ends beyond 35 meV. That is one level for the valence edge, at 1.6398 eV, and one level for the conduction edge, at 4.7160 eV. Their separation at rest is 3.0762 eV, and its change is taken as the gap's shift.

#### Small supercell at 300 K

Pattern 1, forward: 12 cycles, energy −472.6114 eV, root mean square force 0.292 eV/Å.

```
 k-point     2 :       0.3333    0.3333    0.0000
  band No.  band energies     occupation
    152       0.8745      2.00000
    153       1.0591      2.00000
    154       1.1023      2.00000
    155       1.2714      2.00000
    156       1.5082      2.00000
    157       1.7588      2.00000
    158       4.7270      0.00000
    159       5.2131      0.00000
    160       5.4765      0.00000
    161       6.0345      0.00000
    162       6.1838      0.00000
    163       6.2910      0.00000
 k-point     3 :      -0.3333    0.3333    0.0000
  band No.  band energies     occupation
    152       0.8749      2.00000
    153       1.0600      2.00000
    154       1.1015      2.00000
    155       1.2704      2.00000
    156       1.5081      2.00000
    157       1.7589      2.00000
    158       4.7173      0.00000
    159       5.2046      0.00000
    160       5.5142      0.00000
    161       5.8723      0.00000
    162       6.2063      0.00000
    163       6.2986      0.00000
```

Pattern 1, reversed: 12 cycles, energy −472.3332 eV, root mean square force 0.366 eV/Å.

```
 k-point     2 :       0.3333    0.3333    0.0000
  band No.  band energies     occupation
    152       0.4826      2.00000
    153       0.7828      2.00000
    154       0.9078      2.00000
    155       0.9788      2.00000
    156       1.4053      2.00000
    157       1.4371      2.00000
    158       4.3542      0.00000
    159       4.7135      0.00000
    160       5.4534      0.00000
    161       5.7188      0.00000
    162       6.0662      0.00000
    163       6.2062      0.00000
 k-point     3 :      -0.3333    0.3333    0.0000
  band No.  band energies     occupation
    152       0.4820      2.00000
    153       0.7844      2.00000
    154       0.9069      2.00000
    155       0.9803      2.00000
    156       1.4044      2.00000
    157       1.4372      2.00000
    158       4.3419      0.00000
    159       4.7195      0.00000
    160       5.4751      0.00000
    161       5.7151      0.00000
    162       5.9878      0.00000
    163       6.1117      0.00000
```

Pattern 2, forward: 13 cycles, energy −472.5605 eV, root mean square force 0.295 eV/Å.

```
 k-point     2 :       0.3333    0.3333    0.0000
  band No.  band energies     occupation
    152       0.8888      2.00000
    153       1.0534      2.00000
    154       1.1177      2.00000
    155       1.2429      2.00000
    156       1.5950      2.00000
    157       1.6984      2.00000
    158       4.6987      0.00000
    159       5.0687      0.00000
    160       5.5586      0.00000
    161       5.9324      0.00000
    162       6.0727      0.00000
    163       6.1689      0.00000
 k-point     3 :      -0.3333    0.3333    0.0000
  band No.  band energies     occupation
    152       0.8889      2.00000
    153       1.0557      2.00000
    154       1.1175      2.00000
    155       1.2421      2.00000
    156       1.5942      2.00000
    157       1.6982      2.00000
    158       4.6847      0.00000
    159       5.0688      0.00000
    160       5.6120      0.00000
    161       5.8294      0.00000
    162       6.0190      0.00000
    163       6.1961      0.00000
```

Pattern 2, reversed: 12 cycles, energy −472.5573 eV, root mean square force 0.288 eV/Å.

```
 k-point     2 :       0.3333    0.3333    0.0000
  band No.  band energies     occupation
    152       0.5316      2.00000
    153       0.7312      2.00000
    154       0.8017      2.00000
    155       0.8849      2.00000
    156       1.0821      2.00000
    157       1.3535      2.00000
    158       4.4288      0.00000
    159       5.1056      0.00000
    160       5.1647      0.00000
    161       5.6428      0.00000
    162       5.9867      0.00000
    163       6.2220      0.00000
 k-point     3 :      -0.3333    0.3333    0.0000
  band No.  band energies     occupation
    152       0.5313      2.00000
    153       0.7318      2.00000
    154       0.8010      2.00000
    155       0.8838      2.00000
    156       1.0823      2.00000
    157       1.3537      2.00000
    158       4.4176      0.00000
    159       5.1046      0.00000
    160       5.1855      0.00000
    161       5.6403      0.00000
    162       5.9059      0.00000
    163       6.1938      0.00000
```

| Pattern | Separation, forward (eV) | Reversed (eV) | Their mean (eV) | Less that at rest (meV) | Valence edge's shift (meV) | Conduction edge's shift (meV) |
| --- | --- | --- | --- | --- | --- | --- |
| 1 | 2.9585 | 2.9048 | 2.9316 | −144.6 | −41.8 | −186.4 |
| 2 | 2.9863 | 3.0641 | 3.0252 | −51.0 | −113.9 | −164.9 |

The mean shift of the gap is −97.8 meV, with a standard error of 46.8 meV over the 2 patterns.

### Wider groups of levels

Displacements also make the edge's levels repel those a little further out. That narrows the gap in the real crystal too, but a supercell holds only a few of those levels, and one that happens to lie close can push far too hard. In a flat band the outermost level is also just that of the site which the displacements favour most. The mean of a wider group, cut off at the widest spacing between 0.15 and 0.35 eV from the edge, has none of these effects among its own levels, real or not, though it keeps those with deeper ones, and may take in other bands that move differently. Its difference from the edge's own shift is counted as an error. In the main supercell the wide groups have 4 and 2 of the valence and conduction levels, whose means lie 3.1777 eV apart at rest. In the small supercell the wide groups have 2 and 1 of the valence and conduction levels, whose means lie 3.1388 eV apart at rest.

| Supercell | T (K) | Pattern | Separation, forward (eV) | Reversed (eV) | Their mean less that at rest (meV) |
| --- | --- | --- | --- | --- | --- |
| Main | 0 | 1 | 3.1605 | 3.1622 | −16.4 |
| Main | 0 | 2 | 3.2185 | 3.0750 | −31.0 |
| Main | 0 | 3 | 3.0924 | 3.1649 | −49.1 |
| Main | 150 | 1 | 3.1270 | 3.1471 | −40.7 |
| Main | 150 | 2 | 3.1823 | 2.9933 | −90.0 |
| Main | 150 | 3 | 3.0063 | 3.1392 | −105.0 |
| Main | 300 | 1 | 3.0729 | 3.1202 | −81.2 |
| Main | 300 | 2 | 3.1514 | 2.8739 | −165.1 |
| Main | 300 | 3 | 2.9020 | 3.0739 | −189.8 |
| Small | 300 | 1 | 3.0838 | 2.9207 | −136.5 |
| Small | 300 | 2 | 3.0380 | 3.1998 | −19.9 |

### The amplitudes against DFT's forces

The displaced supercells also test the amplitudes. DFT's forces F do the work W = −F·u against the displacements u, which for harmonic motion is twice the energy E above rest. So 2E − W/2 is the quadratic part of DFT's energy, which should equal the potential's harmonic energy, and W/2 − E is the quartic part.

| T (K) | Pattern | Potential's harmonic energy (eV) | E, mean of the pair (eV) | W, mean of the pair (eV) | Quadratic part (eV) | Quartic part (eV) |
| --- | --- | --- | --- | --- | --- | --- |
| 0 | 1 | 0.938 | 0.952 | 1.938 | 0.934 | 0.018 |
| 0 | 2 | 0.938 | 0.943 | 1.891 | 0.941 | 0.002 |
| 0 | 3 | 0.938 | 0.958 | 1.940 | 0.946 | 0.012 |
| 150 | 1 | 1.768 | 1.854 | 3.924 | 1.747 | 0.108 |
| 150 | 2 | 1.768 | 1.791 | 3.646 | 1.759 | 0.032 |
| 150 | 3 | 1.768 | 1.858 | 3.885 | 1.773 | 0.085 |
| 300 | 1 | 3.188 | 3.534 | 7.922 | 3.108 | 0.427 |
| 300 | 2 | 3.188 | 3.288 | 6.809 | 3.171 | 0.117 |
| 300 | 3 | 3.188 | 3.493 | 7.593 | 3.189 | 0.304 |

The mean work over twice the potential's mean harmonic energy is r = 1.025 at 0 K, r = 1.080 at 150 K and r = 1.167 at 300 K. A ratio above 1, from either part, means that DFT's own amplitudes would be smaller. Their squares, and with them the shift, go as 1/√r at 0 K and nearer to 1/r when warm.

### Polar waves longer than the supercell

The Born charges haven't been calculated, so the part of the polar phonons whose waves are longer than the supercell isn't given. It would narrow the gap further.

### Thermal expansion

The supercells keep the static lattice. In the calculation of compression and biaxial strain, VASP's relaxations under pressure changed this polymorph's gap by dE/d ln V = −1.40 eV. The calculation of thermal expansion and heat capacity works to first order in the phonons' Grüneisen tensors, in the structure search's learned potential, which isn't PET-MAD. It gave the volume's expansion coefficient, in 10⁻⁶/K, as 83.3 at 100 K, 100.8 at 200 K and 105.1 at 300 K. That is joined by straight lines from zero at 0 K and integrated. This leaves out the expansion by zero-point motion, and takes the cell to swell in the shape in which it shrinks under pressure.

| T (K) | ΔV/V | Shift of the gap (meV) |
| --- | --- | --- |
| 150 | 0.00855 | −1.40 eV × 0.00855 = −12.0 |
| 300 | 0.02366 | −1.40 eV × 0.02366 = −33.2 |

### Error bars and the sum

The sampling error is the standard error over the patterns. The error from the choice of levels is the difference from the wide groups' mean shifts, of −32.2 meV at 0 K, −78.5 meV at 150 K and −145.4 meV at 300 K. The error from the size is the difference between the two supercells' wide groups at 300 K, |−145.4 − (−78.2)| = 67.2 meV, or that difference's standard error of 67.0 meV if it is more. It includes the smaller supercell's sampling noise and its coarser sum over the electrons' wave vectors, and tests no direction in which the two are equally long. At another temperature it is multiplied by the ratio of the wide groups' shifts, capped at 2. The error from the amplitudes is the shift times |1/√r − 1| at 0 K, and times |1/r − 1| above.

| T (K) | Sampling (meV) | Choice of levels (meV) | Supercell's size, by the wider groups (meV) | Amplitudes (meV) | In quadrature (meV) | DFT's restoring work over the harmonic one |
| --- | --- | --- | --- | --- | --- | --- |
| 0 | 10.3 | 35.2 | 14.9 | 0.8 | 39.6 | 1.03 |
| 150 | 14.7 | 74.2 | 36.3 | 11.3 | 84.7 | 1.08 |
| 300 | 22.3 | 115.2 | 67.2 | 37.3 | 140.3 | 1.17 |

The parts add up as follows, and their bars in quadrature.

| T (K) | In the supercell (meV) | By expansion (meV) | In all (meV) |
| --- | --- | --- | --- |
| 0 | −67 ± 40 | 0 | −67 ± 40 |
| 150 | −153 ± 85 | −12 | −165 ± 85 |
| 300 | −261 ± 140 | −33 | −294 ± 140 |

Between 150 and 300 K the slope is (−294 − (−165))/150 = −0.860 meV/K. The patterns' own slopes in the supercell are −0.597, −0.671 and −0.889 meV/K, with a standard error of 0.088. The errors from the levels, the size and the amplitudes change between those temperatures by 0.273, 0.206 and 0.173 meV/K, and all four in quadrature give ±0.393 meV/K.

If one phonon of energy E did it all, the supercell's shift would be A coth(E/2kT). A least-squares fit to the three temperatures gives A = −70.2 meV and E = 14.0 meV, and misses by at most 10.7 meV. Fitted one at a time, the patterns give 16.2, 11.2 and 14.3 meV, a standard error of 1.5. Fitted in the same way, the wider groups of levels give 11.7. The supercell's mean phonon has 15.8 meV.

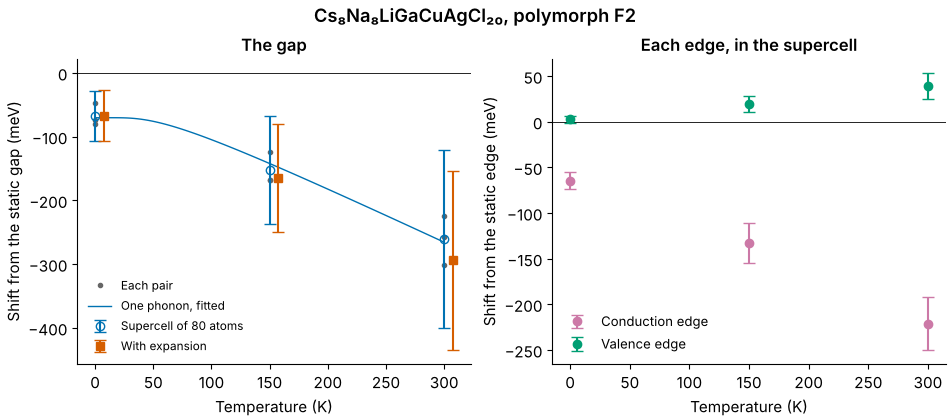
The gap's shift from its value with the atoms at rest, with its error bars (left), and each edge's shift in the main supercell, with its standard error (right). Points of one temperature are set a little apart.

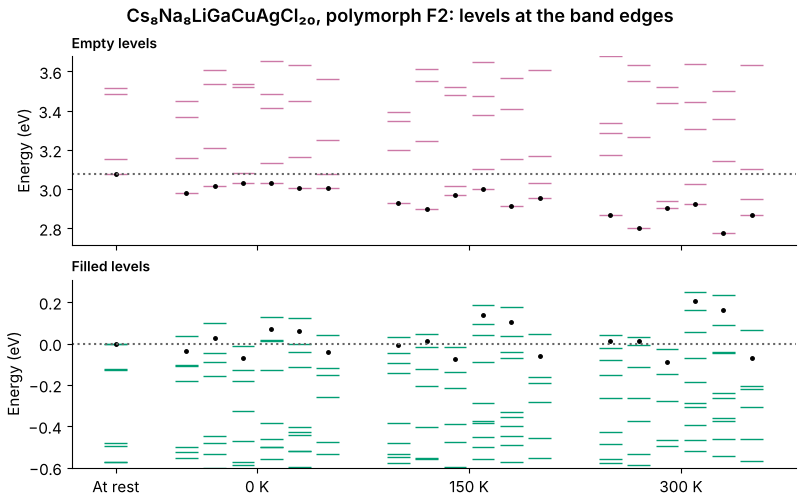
The levels at each band edge's wave vector in the main supercell, at rest and in each displaced arrangement that is used, measured from the highest filled level at rest. Black dots are the means that stand for the edges, and the dotted lines are those at rest.

### Limits

No bar covers the functional's error in the coupling, or the error of the expansion's part. Self-trapping and spin–orbit coupling are left out. Each edge is followed at one wave vector, and another may pass it.

The polar waves longer than the supercell are left out, and would narrow the gap further.

The expansion by zero-point motion is left out.

Harmonic motion would pass 25 pm at 600 K, so no harmonic displacements were made above 300 K.

### Wall time and hardware

Phonons by finite displacements in PET-MAD, supercells of 80 and 40 atoms: 92 s of wall time on 16 virtual x86-64 CPUs (AMD EPYC), loading included
